# Simulated properties of KRbTlV3Cl9, polymorph F1 (part 3 of 7)

The nominal charges in KRbTlV3Cl9 are K +1, Rb +1, Tl +1, V +2 and Cl -1. A structure search gave the polymorphs and their orderings their names. “The learned potential” is the interatomic potential of that search. Our DFT code, like VASP, is a plane-wave DFT code. These logs supplement a report on the compound, whose other calculations supply the inputs that aren't derived here.

F1-1996, an ordering of polymorph F1, as relaxed in r²SCAN+rVV10 with no U, in fractional coordinates:
P1; a 9.261, b 13.255, c 14.188, α 65.6, β 77.0, γ 71.6
Rb 0.225 0.089 0.975
K 0.281 0.415 0.031
Rb 0.380 0.591 0.631
K 0.111 0.917 0.360
Rb 0.052 0.587 0.301
K 0.778 0.916 0.027
Rb 0.621 0.411 0.369
K 0.720 0.586 0.970
Tl 0.442 0.913 0.694
Tl 0.892 0.086 0.642
Tl 0.946 0.415 0.698
Tl 0.559 0.088 0.307
V 0.055 0.751 0.808
V 0.610 0.253 0.859
V 0.225 0.749 0.974
V 0.442 0.249 0.694
V 0.724 0.754 0.473
V 0.276 0.248 0.527
V 0.888 0.753 0.641
V 0.113 0.247 0.359
V 0.393 0.749 0.141
V 0.945 0.249 0.193
V 0.560 0.752 0.306
V 0.777 0.251 0.026
Cl 0.328 0.666 0.838
Cl 0.781 0.835 0.778
Cl 0.336 0.336 0.829
Cl 0.005 0.666 0.000
Cl 0.024 0.587 0.780
Cl 0.638 0.418 0.889
Cl 0.083 0.916 0.837
Cl 0.104 0.838 0.615
Cl 0.883 0.168 0.890
Cl 0.584 0.085 0.834
Cl 0.559 0.169 0.052
Cl 0.660 0.334 0.666
Cl 0.998 0.671 0.504
Cl 0.450 0.838 0.440
Cl 0.002 0.331 0.496
Cl 0.672 0.669 0.665
Cl 0.699 0.588 0.446
Cl 0.302 0.413 0.555
Cl 0.751 0.919 0.501
Cl 0.774 0.838 0.279
Cl 0.550 0.164 0.560
Cl 0.250 0.082 0.499
Cl 0.225 0.165 0.720
Cl 0.329 0.331 0.335
Cl 0.667 0.667 0.170
Cl 0.118 0.833 0.110
Cl 0.672 0.334 0.163
Cl 0.341 0.669 0.333
Cl 0.365 0.583 0.111
Cl 0.976 0.413 0.220
Cl 0.421 0.915 0.167
Cl 0.444 0.831 0.948
Cl 0.219 0.165 0.222
Cl 0.917 0.084 0.166
Cl 0.897 0.163 0.386
Cl 0.994 0.336 0.001
K has 9 Cl at 3.22–3.50 Å; Rb has 9 Cl at 3.23–3.50 Å; Tl has 9 Cl at 3.22–3.49 Å; V has 6 Cl at 2.46–2.50 Å.
By those neighbours, the K polyhedra share corners and edges with one another and form sheets; the Rb polyhedra share corners and edges with one another and form sheets; the Tl polyhedra share corners and edges with one another and form sheets; the V polyhedra share faces with one another and form chains. All the bonds between cations and anions together form a three-dimensional network.

F1-975, an ordering of polymorph F1, as relaxed in r²SCAN+rVV10 with no U, in fractional coordinates:
P1; a 9.264, b 13.301, c 14.183, α 65.3, β 77.0, γ 71.3
Rb 0.226 0.090 0.975
Rb 0.381 0.590 0.631
K 0.891 0.085 0.640
K 0.946 0.416 0.696
Rb 0.053 0.587 0.301
K 0.556 0.086 0.305
K 0.780 0.916 0.027
Rb 0.618 0.413 0.368
Tl 0.443 0.912 0.694
Tl 0.283 0.416 0.032
Tl 0.109 0.914 0.360
Tl 0.718 0.587 0.968
V 0.055 0.751 0.808
V 0.611 0.250 0.859
V 0.224 0.752 0.974
V 0.444 0.248 0.694
V 0.725 0.753 0.473
V 0.278 0.246 0.527
V 0.889 0.753 0.641
V 0.112 0.247 0.360
V 0.393 0.752 0.140
V 0.943 0.249 0.194
V 0.559 0.753 0.307
V 0.776 0.251 0.026
Cl 0.329 0.667 0.839
Cl 0.781 0.837 0.776
Cl 0.337 0.335 0.828
Cl 0.006 0.668 0.001
Cl 0.026 0.586 0.780
Cl 0.639 0.417 0.886
Cl 0.081 0.917 0.834
Cl 0.105 0.837 0.615
Cl 0.884 0.168 0.890
Cl 0.587 0.084 0.834
Cl 0.560 0.167 0.053
Cl 0.663 0.331 0.666
Cl 0.998 0.668 0.506
Cl 0.451 0.839 0.441
Cl 0.003 0.330 0.497
Cl 0.673 0.669 0.666
Cl 0.698 0.588 0.446
Cl 0.303 0.413 0.554
Cl 0.750 0.919 0.499
Cl 0.775 0.838 0.280
Cl 0.552 0.162 0.560
Cl 0.251 0.082 0.500
Cl 0.227 0.166 0.720
Cl 0.330 0.329 0.334
Cl 0.667 0.669 0.170
Cl 0.118 0.836 0.109
Cl 0.669 0.333 0.163
Cl 0.342 0.669 0.333
Cl 0.365 0.586 0.113
Cl 0.973 0.413 0.220
Cl 0.422 0.917 0.166
Cl 0.442 0.834 0.947
Cl 0.218 0.164 0.224
Cl 0.914 0.085 0.167
Cl 0.895 0.164 0.387
Cl 0.993 0.336 0.001
K has 9 Cl at 3.19–3.48 Å; Rb has 9 Cl at 3.20–3.50 Å; Tl has 9 Cl at 3.20–3.52 Å; V has 6 Cl at 2.46–2.49 Å.
By those neighbours, the K polyhedra share corners and edges with one another and form chains; the Rb polyhedra share corners and edges with one another and form sheets; the Tl polyhedra share corners and edges with one another and form sheets; the V polyhedra share faces with one another and form chains. All the bonds between cations and anions together form a three-dimensional network.

F1-355, an ordering of polymorph F1, as relaxed in r²SCAN+rVV10 with no U, in fractional coordinates:
P1; a 9.271, b 13.143, c 14.176, α 66.3, β 77.0, γ 72.1
Rb 0.225 0.088 0.976
Rb 0.445 0.915 0.690
K 0.391 0.585 0.638
Rb 0.894 0.090 0.642
K 0.111 0.916 0.361
K 0.051 0.589 0.301
K 0.613 0.415 0.363
Rb 0.717 0.589 0.966
Tl 0.282 0.412 0.033
Tl 0.950 0.414 0.698
Tl 0.558 0.087 0.308
Tl 0.774 0.912 0.026
V 0.061 0.749 0.806
V 0.609 0.249 0.860
V 0.225 0.749 0.975
V 0.443 0.253 0.692
V 0.725 0.748 0.474
V 0.277 0.257 0.523
V 0.896 0.748 0.639
V 0.110 0.255 0.358
V 0.388 0.750 0.142
V 0.942 0.252 0.193
V 0.555 0.749 0.309
V 0.775 0.247 0.029
Cl 0.333 0.664 0.837
Cl 0.790 0.833 0.776
Cl 0.338 0.336 0.830
Cl 0.007 0.665 0.998
Cl 0.034 0.584 0.775
Cl 0.639 0.412 0.892
Cl 0.089 0.914 0.837
Cl 0.114 0.831 0.614
Cl 0.881 0.164 0.891
Cl 0.580 0.085 0.829
Cl 0.558 0.163 0.053
Cl 0.661 0.337 0.669
Cl 0.997 0.666 0.500
Cl 0.451 0.833 0.447
Cl 0.005 0.341 0.494
Cl 0.677 0.664 0.666
Cl 0.691 0.583 0.445
Cl 0.309 0.420 0.556
Cl 0.758 0.914 0.501
Cl 0.774 0.832 0.282
Cl 0.550 0.173 0.552
Cl 0.249 0.090 0.494
Cl 0.224 0.171 0.715
Cl 0.328 0.340 0.332
Cl 0.660 0.665 0.172
Cl 0.115 0.831 0.112
Cl 0.669 0.333 0.166
Cl 0.336 0.666 0.333
Cl 0.359 0.584 0.112
Cl 0.971 0.419 0.222
Cl 0.416 0.915 0.173
Cl 0.442 0.833 0.951
Cl 0.216 0.169 0.222
Cl 0.914 0.084 0.168
Cl 0.893 0.170 0.385
Cl 0.992 0.334 0.002
K has 9 Cl at 3.17–3.50 Å; Rb has 9 Cl at 3.21–3.53 Å; Tl has 9 Cl at 3.19–3.50 Å; V has 6 Cl at 2.46–2.49 Å.
By those neighbours, the K polyhedra share corners and edges with one another and form sheets; the Rb polyhedra share corners and edges with one another and form sheets; the Tl polyhedra share corners and edges with one another and form chains; the V polyhedra share faces with one another and form chains. All the bonds between cations and anions together form a three-dimensional network.

A calculation below may use another cell or other axes, or relax the structure again.

## Vibrations at the zone centre, in DFT: polymorph F1 of KRbTlV3Cl9

Polymorph F1 of KRbTlV3Cl9 has several orderings, and each that is calculated stands for those nearest to it. At 300 K, ordering F1-1996 (P1) stands for 44%, ordering F1-975 (P1) stands for 29% and ordering F1-355 (P1) stands for 21% of the polymorph. Orderings that stand for the other 6% weren't taken further.

### Ordering F1-355 (P1)

#### The relaxed cell

A calculation with spin can converge on a state that isn't the lowest. With a U, here 3.74 eV on V, several fillings of a partly filled shell can each be self-consistent too. So a single point in r²SCAN+rVV10+U came before the relaxation, on a coarse k-mesh and with scf.lower_state_search set to standard. At that setting our DFT code can try other magnetic orders of the same cell and keep a lower one. It doesn't always try any, and no setting proves that a state is the lowest.

That run ended at an energy of -139168.0708 eV, with a net moment of 0.00 μB in its cell. The relaxed cell has a net moment of 0.00 μB, with opposed moments (6 V up, 6 V down).

Frequencies are curvatures of the energy at its minimum, and a low one moves a lot with a small error in the structure. So the cell and the atoms were relaxed again with the settings that give the forces: r²SCAN+rVV10 with a Hubbard U of 3.74 eV on V in our DFT code, with projector-augmented waves up to 500 eV and a mesh of 3×2×2 k-points through Γ. All the runs here are without spin–orbit coupling. Our DFT code's steps follow, between which the energy can also shift slightly as the basis follows the cell. The aim was forces under 0.004 eV/Å and stresses under 0.01 GPa.

| Step | Energy above the lowest (meV/atom) | Largest force component (eV/Å) | Pressure (GPa) |
| --- | --- | --- | --- |
| 1 | 5.725 | 0.3909 | 1.556 |
| 2 | 0.383 | 0.0730 | 0.048 |
| 3 | 0.038 | 0.0081 | 0.049 |
| 4 | 0.001 | 0.0028 | -0.001 |
| 5 | 0.000 | 0.0007 | 0.000 |

The volume went from 24.921 to 25.546 Å³ per atom. The total energy at rest is -2319.4735 eV per atom, which compares only with runs of the same build and settings and the same U. The space group is P1 and the point group 1. The gap on this mesh is 4.61 eV. The primitive cell that it returned, averaged over that symmetry, has these vectors, as rows in Å. They fix the Cartesian axes x, y and z of every tensor below:

```
 9.3510  -0.0037  -0.0288
 4.0700  12.6116  -0.0043
 3.1821   4.9946  12.9887
```

| Atom | Fractional coordinates in the primitive cell | Moment (μB) |
| --- | --- | --- |
| Cl1 | 0.33365 0.66257 0.83598 | 0.00 |
| Cl2 | 0.78577 0.83407 0.77500 | 0.00 |
| Cl3 | 0.33711 0.33658 0.83195 | 0.00 |
| Cl4 | 0.00508 0.66418 0.99813 | 0.00 |
| Cl5 | 0.03264 0.58123 0.77517 | 0.00 |
| Cl6 | 0.63939 0.41476 0.89190 | 0.00 |
| Cl7 | 0.08735 0.91608 0.83462 | 0.00 |
| Cl8 | 0.11408 0.83226 0.61169 | 0.00 |
| Cl9 | 0.88486 0.16239 0.89200 | 0.00 |
| Cl10 | 0.58189 0.08291 0.83107 | 0.00 |
| Cl11 | 0.55890 0.16182 0.05551 | 0.00 |
| Cl12 | 0.66379 0.33730 0.66931 | 0.00 |
| Cl13 | 0.99776 0.66384 0.49954 | 0.00 |
| Cl14 | 0.44776 0.83445 0.44531 | 0.00 |
| Cl15 | 0.00413 0.34220 0.49563 | 0.00 |
| Cl16 | 0.67349 0.66275 0.66572 | 0.00 |
| Cl17 | 0.69030 0.58116 0.44430 | 0.00 |
| Cl18 | 0.30901 0.42225 0.55664 | 0.00 |
| Cl19 | 0.75589 0.91657 0.49884 | 0.00 |
| Cl20 | 0.77404 0.83348 0.27914 | 0.00 |
| Cl21 | 0.55271 0.17122 0.55344 | 0.00 |
| Cl22 | 0.25043 0.08791 0.49671 | 0.00 |
| Cl23 | 0.22354 0.16975 0.71794 | 0.00 |
| Cl24 | 0.33022 0.34090 0.33272 | 0.00 |
| Cl25 | 0.66159 0.66457 0.17015 | 0.00 |
| Cl26 | 0.11192 0.83282 0.11121 | 0.00 |
| Cl27 | 0.66879 0.33402 0.16676 | 0.00 |
| Cl28 | 0.33304 0.66553 0.33294 | 0.00 |
| Cl29 | 0.35901 0.58180 0.11185 | 0.00 |
| Cl30 | 0.97225 0.42141 0.22199 | 0.00 |
| Cl31 | 0.41409 0.91712 0.17061 | 0.00 |
| Cl32 | 0.44178 0.83451 0.94789 | 0.00 |
| Cl33 | 0.21934 0.16748 0.22313 | 0.00 |
| Cl34 | 0.91654 0.08161 0.16991 | 0.00 |
| Cl35 | 0.89271 0.16903 0.38726 | 0.00 |
| Cl36 | 0.99535 0.33506 0.00157 | 0.00 |
| Rb1 | 0.22510 0.08825 0.97512 | 0.00 |
| Rb2 | 0.44455 0.91439 0.69021 | 0.00 |
| Rb3 | 0.89391 0.09033 0.64190 | 0.00 |
| Rb4 | 0.71672 0.58923 0.96614 | 0.00 |
| V1 | 0.05990 0.74867 0.80552 | -2.53 |
| V2 | 0.61061 0.24896 0.86165 | 2.52 |
| V3 | 0.22372 0.74888 0.97349 | 2.52 |
| V4 | 0.44419 0.25280 0.69307 | -2.52 |
| V5 | 0.72356 0.74845 0.47264 | -2.53 |
| V6 | 0.27789 0.25625 0.52497 | 2.53 |
| V7 | 0.89377 0.74845 0.63800 | 2.53 |
| V8 | 0.11150 0.25483 0.35890 | -2.53 |
| V9 | 0.38758 0.74980 0.14094 | -2.53 |
| V10 | 0.94357 0.25205 0.19441 | 2.53 |
| V11 | 0.55354 0.74958 0.30758 | 2.52 |
| V12 | 0.77711 0.24754 0.02965 | -2.53 |
| Tl1 | 0.28154 0.41238 0.03274 | 0.00 |
| Tl2 | 0.94968 0.41304 0.69828 | 0.00 |
| Tl3 | 0.55792 0.08739 0.30766 | 0.00 |
| Tl4 | 0.77525 0.91214 0.02699 | 0.00 |
| K1 | 0.39021 0.58549 0.63812 | 0.00 |
| K2 | 0.11147 0.91586 0.36106 | 0.00 |
| K3 | 0.05156 0.58918 0.30091 | 0.00 |
| K4 | 0.61322 0.41503 0.36245 | 0.00 |

The spins are collinear and not all parallel, with 0.0 μB in the cell: opposed moments (6 V up, 6 V down); the magnetic calculations found this polymorph's lowest order in another arrangement of its atoms, so it isn't used here.

The U is the same as in the magnetic calculations, where it is calculated by linear response. A U belongs to its program's projectors, so this one is our DFT code's alone.

The tensors are averaged over the crystal's symmetry without its spins, which this order may break slightly.

#### Displaced cells and force constants

Each atom that symmetry doesn't relate to an earlier one was moved by 0.015 Å, in as many directions as its site's symmetry needs, and in both senses unless symmetry turns one into the other. That takes 360 cells, where there would be 360 without symmetry. Our DFT code returned these energies in eV (at zero smearing) and forces along x, y and z in eV/Å, with the shifts in Å:

```
at rest; energy -139168.411685
Cl1 0.00004 0.00006 0.00035
Cl2 0.00015 -0.00024 0.00029
Cl3 0.00015 -0.00004 0.00029
Cl4 0.00024 -0.00031 0.00039
Cl5 0.00010 0.00010 0.00014
Cl6 -0.00003 -0.00004 0.00030
Cl7 0.00018 -0.00007 0.00045
Cl8 0.00006 0.00014 -0.00007
Cl9 -0.00002 -0.00011 0.00031
Cl10 0.00023 0.00007 0.00015
Cl11 0.00015 -0.00011 0.00041
Cl12 0.00028 0.00002 -0.00011
Cl13 -0.00035 -0.00006 -0.00026
Cl14 -0.00001 -0.00013 -0.00028
Cl15 -0.00012 -0.00008 -0.00023
Cl16 -0.00040 -0.00012 -0.00005
Cl17 0.00014 -0.00030 -0.00038
Cl18 -0.00026 -0.00012 -0.00022
Cl19 -0.00032 -0.00008 -0.00013
Cl20 -0.00005 -0.00016 -0.00039
Cl21 -0.00024 0.00021 -0.00019
Cl22 -0.00015 0.00016 -0.00039
Cl23 -0.00024 -0.00021 -0.00002
Cl24 -0.00001 0.00014 -0.00025
Cl25 0.00005 -0.00029 0.00003
Cl26 -0.00010 -0.00021 0.00005
Cl27 0.00008 0.00022 0.00005
Cl28 0.00007 -0.00023 -0.00029
Cl29 0.00013 -0.00018 0.00011
Cl30 0.00007 0.00032 -0.00006
Cl31 -0.00002 -0.00012 0.00001
Cl32 -0.00023 -0.00012 0.00044
Cl33 0.00008 -0.00004 -0.00005
Cl34 0.00015 0.00013 -0.00013
Cl35 0.00026 0.00027 -0.00053
Cl36 -0.00002 0.00015 0.00034
Rb1 0.00008 0.00001 -0.00044
Rb2 0.00017 0.00007 -0.00003
Rb3 -0.00022 -0.00031 0.00005
Rb4 0.00017 0.00010 -0.00033
V1 -0.00017 0.00015 -0.00014
V2 -0.00017 0.00018 -0.00035
V3 -0.00034 0.00044 -0.00071
V4 -0.00012 -0.00002 -0.00006
V5 0.00068 0.00014 0.00054
V6 0.00037 0.00018 0.00044
V7 0.00019 0.00010 -0.00001
V8 -0.00007 -0.00068 0.00053
V9 0.00015 0.00037 0.00013
V10 -0.00018 -0.00049 0.00005
V11 0.00006 0.00020 0.00024
V12 -0.00034 -0.00025 -0.00032
Tl1 -0.00028 -0.00007 -0.00070
Tl2 0.00006 0.00017 -0.00034
Tl3 -0.00021 -0.00005 0.00021
Tl4 0.00022 0.00043 -0.00010
K1 0.00013 0.00013 0.00027
K2 0.00007 0.00008 0.00043
K3 0.00014 0.00044 0.00042
K4 -0.00031 0.00001 0.00016

Cl1 moved by 0.01500 -0.00001 -0.00005; energy -139168.411141
Cl1 -0.07209 0.02711 0.00325
Cl2 0.00406 -0.00162 0.00168
Cl3 -0.00009 0.00002 0.00026
Cl4 0.00593 -0.00398 -0.00657
Cl5 0.00536 0.00268 0.00201
Cl6 0.00198 -0.00420 0.00149
Cl7 -0.00053 -0.00418 -0.00045
Cl8 0.00106 -0.00025 0.00328
Cl9 0.00014 -0.00063 0.00023
Cl10 0.00030 -0.00006 0.00008
Cl11 -0.00002 -0.00019 0.00057
Cl12 0.00036 -0.00008 -0.00022
Cl13 0.00016 0.00012 -0.00015
Cl14 -0.00023 -0.00005 -0.00030
Cl15 -0.00016 -0.00006 -0.00016
Cl16 0.00431 -0.00133 -0.00427
Cl17 0.00012 -0.00037 -0.00047
Cl18 -0.00029 -0.00011 -0.00021
Cl19 0.00016 -0.00005 0.00008
Cl20 -0.00006 -0.00013 -0.00054
Cl21 -0.00013 0.00032 -0.00026
Cl22 -0.00036 0.00015 -0.00047
Cl23 -0.00038 -0.00015 -0.00001
Cl24 -0.00011 0.00005 -0.00018
Cl25 0.00052 -0.00039 -0.00002
Cl26 -0.00176 0.00003 0.00018
Cl27 0.00017 0.00018 0.00022
Cl28 0.00010 -0.00016 -0.00010
Cl29 -0.00037 0.00054 0.00227
Cl30 0.00011 0.00046 -0.00019
Cl31 0.00009 0.00004 0.00017
Cl32 0.00073 0.00335 0.00317
Cl33 0.00016 0.00010 -0.00017
Cl34 0.00026 0.00011 0.00002
Cl35 0.00031 0.00023 -0.00045
Cl36 0.00020 0.00021 0.00030
Rb1 0.00022 -0.00021 -0.00040
Rb2 0.00086 0.00023 -0.00005
Rb3 -0.00033 0.00026 -0.00022
Rb4 -0.00262 0.00007 -0.00092
V1 0.04222 -0.01509 0.00365
V2 0.00037 0.00088 -0.00025
V3 0.01001 -0.00524 -0.00552
V4 -0.00005 -0.00006 -0.00007
V5 0.00062 -0.00014 0.00142
V6 0.00044 0.00014 0.00045
V7 -0.00214 -0.00061 -0.00153
V8 0.00007 -0.00069 0.00059
V9 0.00008 0.00013 -0.00076
V10 -0.00041 -0.00056 -0.00005
V11 -0.00002 0.00023 0.00025
V12 -0.00070 0.00018 -0.00106
Tl1 0.00142 0.00044 -0.00160
Tl2 -0.00074 -0.00013 -0.00041
Tl3 -0.00019 -0.00004 0.00015
Tl4 -0.00024 0.00119 0.00026
K1 0.00117 0.00080 0.00140
K2 0.00007 0.00000 0.00004
K3 0.00035 0.00045 0.00047
K4 -0.00039 0.00006 0.00011

Cl1 moved by -0.01500 0.00001 0.00005; energy -139168.411124
Cl1 0.07538 -0.02833 -0.00182
Cl2 -0.00381 0.00119 -0.00111
Cl3 0.00037 -0.00010 0.00033
Cl4 -0.00555 0.00344 0.00747
Cl5 -0.00525 -0.00252 -0.00175
Cl6 -0.00202 0.00405 -0.00087
Cl7 0.00094 0.00399 0.00134
Cl8 -0.00090 0.00052 -0.00343
Cl9 -0.00017 0.00041 0.00038
Cl10 0.00016 0.00021 0.00022
Cl11 0.00031 -0.00003 0.00026
Cl12 0.00019 0.00012 0.00000
Cl13 -0.00086 -0.00024 -0.00037
Cl14 0.00020 -0.00022 -0.00026
Cl15 -0.00009 -0.00009 -0.00029
Cl16 -0.00502 0.00103 0.00405
Cl17 0.00015 -0.00023 -0.00028
Cl18 -0.00022 -0.00013 -0.00024
Cl19 -0.00080 -0.00010 -0.00034
Cl20 -0.00003 -0.00019 -0.00025
Cl21 -0.00034 0.00011 -0.00013
Cl22 0.00006 0.00016 -0.00032
Cl23 -0.00011 -0.00026 -0.00003
Cl24 0.00008 0.00022 -0.00032
Cl25 -0.00043 -0.00019 0.00007
Cl26 0.00154 -0.00045 -0.00009
Cl27 -0.00003 0.00026 -0.00011
Cl28 0.00004 -0.00030 -0.00049
Cl29 0.00061 -0.00089 -0.00206
Cl30 0.00003 0.00019 0.00008
Cl31 -0.00014 -0.00026 -0.00016
Cl32 -0.00118 -0.00352 -0.00224
Cl33 0.00000 -0.00018 0.00006
Cl34 0.00005 0.00015 -0.00028
Cl35 0.00022 0.00030 -0.00062
Cl36 -0.00023 0.00009 0.00038
Rb1 -0.00007 0.00022 -0.00049
Rb2 -0.00048 -0.00005 -0.00003
Rb3 -0.00011 -0.00087 0.00032
Rb4 0.00295 0.00014 0.00025
V1 -0.04585 0.01688 -0.00450
V2 -0.00071 -0.00052 -0.00046
V3 -0.01058 0.00596 0.00396
V4 -0.00018 0.00001 -0.00005
V5 0.00074 0.00042 -0.00033
V6 0.00030 0.00022 0.00043
V7 0.00250 0.00082 0.00152
V8 -0.00021 -0.00067 0.00046
V9 0.00023 0.00062 0.00101
V10 0.00005 -0.00043 0.00016
V11 0.00014 0.00018 0.00022
V12 0.00002 -0.00066 0.00041
Tl1 -0.00197 -0.00061 0.00023
Tl2 0.00087 0.00049 -0.00027
Tl3 -0.00024 -0.00007 0.00027
Tl4 0.00067 -0.00032 -0.00045
K1 -0.00087 -0.00054 -0.00086
K2 0.00008 0.00017 0.00082
K3 -0.00007 0.00042 0.00037
K4 -0.00022 -0.00004 0.00022

Cl1 moved by 0.00461 0.01428 0.00000; energy -139168.411320
Cl1 0.00370 -0.05260 -0.02259
Cl2 0.00008 -0.00208 0.00002
Cl3 0.00019 0.00109 0.00048
Cl4 -0.00024 -0.00301 -0.00053
Cl5 0.00476 -0.00028 0.00134
Cl6 -0.00243 0.00287 -0.00092
Cl7 -0.00642 0.00860 0.00045
Cl8 -0.00035 -0.00072 -0.00031
Cl9 -0.00030 0.00081 0.00041
Cl10 0.00024 0.00080 -0.00006
Cl11 -0.00016 0.00070 0.00030
Cl12 0.00028 0.00044 -0.00004
Cl13 -0.00034 -0.00010 0.00005
Cl14 -0.00002 -0.00019 0.00000
Cl15 -0.00016 0.00007 -0.00019
Cl16 -0.00098 -0.00096 0.00025
Cl17 0.00010 -0.00035 -0.00004
Cl18 -0.00009 0.00034 -0.00007
Cl19 -0.00023 -0.00029 -0.00013
Cl20 -0.00013 -0.00007 0.00002
Cl21 -0.00018 0.00059 -0.00030
Cl22 -0.00029 0.00036 -0.00079
Cl23 -0.00008 0.00036 -0.00022
Cl24 -0.00010 0.00005 -0.00036
Cl25 0.00037 -0.00043 0.00038
Cl26 -0.00049 0.00088 0.00292
Cl27 0.00009 0.00009 -0.00011
Cl28 0.00017 -0.00026 0.00028
Cl29 0.00046 -0.00224 0.00129
Cl30 0.00043 0.00001 -0.00047
Cl31 0.00017 0.00027 0.00044
Cl32 0.00265 0.00334 0.00347
Cl33 0.00049 0.00064 -0.00102
Cl34 0.00012 0.00052 -0.00027
Cl35 0.00032 0.00027 -0.00074
Cl36 0.00042 0.00038 0.00016
Rb1 -0.00009 -0.00114 -0.00041
Rb2 0.00129 0.00288 -0.00078
Rb3 0.00009 -0.00064 0.00065
Rb4 -0.00016 0.00123 -0.00009
V1 -0.00166 0.01173 0.00030
V2 0.00019 -0.00109 -0.00040
V3 -0.00193 0.02633 0.01601
V4 -0.00027 -0.00099 -0.00032
V5 0.00066 0.00029 0.00000
V6 0.00035 -0.00025 0.00068
V7 0.00017 0.00131 -0.00046
V8 0.00001 -0.00067 0.00103
V9 -0.00060 0.00054 -0.00170
V10 -0.00058 -0.00062 0.00040
V11 -0.00012 0.00018 -0.00032
V12 -0.00019 -0.00090 0.00028
Tl1 -0.00051 0.00042 0.00060
Tl2 -0.00001 -0.00055 -0.00070
Tl3 -0.00008 -0.00027 0.00048
Tl4 0.00077 -0.00022 -0.00055
K1 0.00074 0.00180 0.00193
K2 0.00002 -0.00016 0.00027
K3 0.00035 0.00073 -0.00002
K4 -0.00039 0.00013 0.00003

Cl1 moved by -0.00461 -0.01428 0.00000; energy -139168.411323
Cl1 -0.00358 0.05170 0.02225
Cl2 0.00024 0.00160 0.00058
Cl3 0.00009 -0.00120 0.00010
Cl4 0.00081 0.00238 0.00124
Cl5 -0.00465 0.00050 -0.00109
Cl6 0.00242 -0.00299 0.00154
Cl7 0.00663 -0.00855 0.00046
Cl8 0.00049 0.00099 0.00021
Cl9 0.00027 -0.00103 0.00020
Cl10 0.00023 -0.00066 0.00037
Cl11 0.00045 -0.00092 0.00052
Cl12 0.00028 -0.00040 -0.00018
Cl13 -0.00037 -0.00003 -0.00056
Cl14 0.00000 -0.00008 -0.00055
Cl15 -0.00009 -0.00021 -0.00026
Cl16 0.00015 0.00073 -0.00032
Cl17 0.00017 -0.00024 -0.00071
Cl18 -0.00043 -0.00058 -0.00039
Cl19 -0.00041 0.00014 -0.00012
Cl20 0.00004 -0.00025 -0.00081
Cl21 -0.00029 -0.00017 -0.00008
Cl22 -0.00001 -0.00005 0.00001
Cl23 -0.00041 -0.00078 0.00018
Cl24 0.00007 0.00022 -0.00014
Cl25 -0.00028 -0.00015 -0.00033
Cl26 0.00027 -0.00130 -0.00279
Cl27 0.00006 0.00035 0.00022
Cl28 -0.00004 -0.00020 -0.00086
Cl29 -0.00020 0.00187 -0.00111
Cl30 -0.00030 0.00064 0.00036
Cl31 -0.00022 -0.00051 -0.00043
Cl32 -0.00306 -0.00350 -0.00253
Cl33 -0.00034 -0.00073 0.00093
Cl34 0.00019 -0.00026 0.00001
Cl35 0.00020 0.00026 -0.00032
Cl36 -0.00046 -0.00009 0.00052
Rb1 0.00024 0.00116 -0.00048
Rb2 -0.00083 -0.00255 0.00057
Rb3 -0.00053 0.00003 -0.00055
Rb4 0.00050 -0.00104 -0.00056
V1 0.00150 -0.01160 -0.00057
V2 -0.00054 0.00146 -0.00030
V3 0.00102 -0.02446 -0.01622
V4 0.00003 0.00095 0.00022
V5 0.00069 0.00000 0.00107
V6 0.00039 0.00062 0.00020
V7 0.00019 -0.00112 0.00043
V8 -0.00015 -0.00070 0.00002
V9 0.00089 0.00022 0.00195
V10 0.00023 -0.00036 -0.00030
V11 0.00025 0.00022 0.00080
V12 -0.00049 0.00041 -0.00092
Tl1 -0.00006 -0.00062 -0.00195
Tl2 0.00014 0.00089 0.00003
Tl3 -0.00035 0.00016 -0.00007
Tl4 -0.00034 0.00110 0.00035
K1 -0.00048 -0.00164 -0.00154
K2 0.00012 0.00033 0.00059
K3 -0.00007 0.00015 0.00086
K4 -0.00022 -0.00011 0.00029

Cl1 moved by 0.00334 0.00525 0.01365; energy -139168.411182
Cl1 -0.00432 -0.03922 -0.05841
Cl2 0.00180 -0.00175 -0.00115
Cl3 0.00012 0.00062 -0.00028
Cl4 -0.00666 0.00087 0.00159
Cl5 0.00417 0.00104 0.00037
Cl6 -0.00017 -0.00030 -0.00067
Cl7 -0.00264 0.00162 -0.00261
Cl8 0.00404 -0.00179 0.00301
Cl9 -0.00009 0.00021 -0.00004
Cl10 0.00017 0.00049 -0.00035
Cl11 0.00030 -0.00013 0.00023
Cl12 0.00032 0.00044 -0.00034
Cl13 -0.00036 0.00034 0.00050
Cl14 -0.00008 -0.00003 0.00064
Cl15 -0.00012 0.00010 0.00015
Cl16 -0.00386 0.00046 0.00206
Cl17 0.00020 -0.00008 0.00031
Cl18 -0.00003 0.00049 -0.00001
Cl19 0.00004 -0.00041 0.00052
Cl20 -0.00013 -0.00004 0.00045
Cl21 -0.00024 0.00015 -0.00007
Cl22 -0.00016 -0.00016 -0.00003
Cl23 -0.00019 0.00001 -0.00019
Cl24 -0.00010 -0.00009 0.00031
Cl25 0.00040 -0.00005 0.00067
Cl26 -0.00046 0.00281 0.00264
Cl27 0.00017 -0.00007 0.00008
Cl28 0.00029 0.00004 0.00074
Cl29 0.00144 0.00020 0.00588
Cl30 -0.00003 0.00009 0.00031
Cl31 0.00035 0.00032 0.00059
Cl32 0.00294 0.00309 0.00158
Cl33 -0.00002 -0.00027 0.00049
Cl34 0.00008 0.00036 -0.00006
Cl35 0.00021 0.00012 -0.00016
Cl36 -0.00034 0.00005 0.00005
Rb1 0.00000 -0.00077 -0.00002
Rb2 0.00022 0.00078 0.00125
Rb3 -0.00014 0.00010 0.00030
Rb4 -0.00066 0.00092 0.00063
V1 0.00752 0.00211 0.01038
V2 0.00024 -0.00039 0.00029
V3 -0.00367 0.02761 0.03031
V4 -0.00014 -0.00055 0.00014
V5 0.00057 0.00001 -0.00098
V6 0.00026 0.00005 0.00007
V7 -0.00055 0.00057 -0.00043
V8 -0.00005 -0.00053 -0.00022
V9 -0.00129 -0.00063 -0.00163
V10 -0.00017 -0.00036 -0.00013
V11 -0.00033 -0.00022 -0.00108
V12 -0.00024 -0.00041 0.00016
Tl1 0.00015 0.00115 0.00125
Tl2 -0.00016 -0.00099 -0.00031
Tl3 -0.00025 0.00023 -0.00048
Tl4 0.00064 -0.00037 0.00012
K1 0.00099 0.00173 0.00334
K2 0.00006 -0.00004 -0.00069
K3 0.00051 0.00037 -0.00066
K4 -0.00044 0.00008 -0.00046

Cl1 moved by -0.00334 -0.00525 -0.01365; energy -139168.411183
Cl1 0.00490 0.03738 0.05725
Cl2 -0.00150 0.00128 0.00176
Cl3 0.00017 -0.00070 0.00087
Cl4 0.00712 -0.00149 -0.00084
Cl5 -0.00402 -0.00084 -0.00007
Cl6 0.00009 0.00024 0.00126
Cl7 0.00303 -0.00187 0.00347
Cl8 -0.00401 0.00212 -0.00321
Cl9 0.00005 -0.00043 0.00065
Cl10 0.00030 -0.00035 0.00066
Cl11 -0.00001 -0.00009 0.00059
Cl12 0.00024 -0.00040 0.00011
Cl13 -0.00035 -0.00046 -0.00102
Cl14 0.00006 -0.00023 -0.00120
Cl15 -0.00012 -0.00025 -0.00060
Cl16 0.00311 -0.00071 -0.00216
Cl17 0.00008 -0.00052 -0.00107
Cl18 -0.00049 -0.00075 -0.00045
Cl19 -0.00069 0.00026 -0.00078
Cl20 0.00004 -0.00029 -0.00124
Cl21 -0.00024 0.00027 -0.00031
Cl22 -0.00014 0.00047 -0.00075
Cl23 -0.00030 -0.00043 0.00016
Cl24 0.00008 0.00037 -0.00082
Cl25 -0.00030 -0.00053 -0.00062
Cl26 0.00023 -0.00317 -0.00251
Cl27 -0.00002 0.00051 0.00003
Cl28 -0.00015 -0.00050 -0.00133
Cl29 -0.00115 -0.00053 -0.00552
Cl30 0.00016 0.00055 -0.00043
Cl31 -0.00039 -0.00054 -0.00058
Cl32 -0.00336 -0.00328 -0.00069
Cl33 0.00018 0.00019 -0.00060
Cl34 0.00023 -0.00009 -0.00020
Cl35 0.00031 0.00041 -0.00091
Cl36 0.00031 0.00025 0.00063
Rb1 0.00015 0.00079 -0.00086
Rb2 0.00013 -0.00064 -0.00130
Rb3 -0.00030 -0.00071 -0.00022
Rb4 0.00100 -0.00072 -0.00128
V1 -0.00784 -0.00184 -0.01066
V2 -0.00058 0.00075 -0.00101
V3 0.00258 -0.02450 -0.02961
V4 -0.00009 0.00052 -0.00026
V5 0.00077 0.00027 0.00205
V6 0.00048 0.00032 0.00080
V7 0.00093 -0.00037 0.00039
V8 -0.00009 -0.00083 0.00128
V9 0.00157 0.00138 0.00189
V10 -0.00019 -0.00063 0.00024
V11 0.00045 0.00063 0.00156
V12 -0.00043 -0.00008 -0.00079
Tl1 -0.00072 -0.00133 -0.00262
Tl2 0.00028 0.00134 -0.00037
Tl3 -0.00018 -0.00034 0.00089
Tl4 -0.00021 0.00124 -0.00031
K1 -0.00077 -0.00175 -0.00317
K2 0.00008 0.00020 0.00155
K3 -0.00023 0.00051 0.00150
K4 -0.00017 -0.00005 0.00078

Cl2 moved by 0.01500 -0.00001 -0.00005; energy -139168.411095
Cl1 0.00400 -0.00131 0.00173
Cl2 -0.07929 0.02698 0.00207
Cl3 0.00031 -0.00043 0.00023
Cl4 0.00127 -0.00075 0.00384
Cl5 -0.00086 -0.00471 -0.00097
Cl6 0.00007 -0.00004 0.00027
Cl7 0.00546 0.00224 0.00223
Cl8 0.00568 -0.00385 -0.00770
Cl9 -0.00017 0.00006 0.00035
Cl10 -0.00024 -0.00177 -0.00036
Cl11 0.00013 -0.00017 0.00039
Cl12 0.00010 -0.00002 -0.00008
Cl13 -0.00199 0.00025 -0.00007
Cl14 0.00060 -0.00025 -0.00036
Cl15 -0.00001 -0.00008 -0.00031
Cl16 0.00078 0.00354 0.00266
Cl17 0.00023 -0.00015 -0.00019
Cl18 -0.00022 -0.00031 -0.00025
Cl19 -0.00065 0.00072 0.00210
Cl20 -0.00001 -0.00011 -0.00016
Cl21 -0.00009 -0.00026 0.00003
Cl22 0.00026 0.00005 -0.00011
Cl23 0.00006 -0.00035 -0.00011
Cl24 0.00007 0.00009 -0.00017
Cl25 -0.00014 -0.00029 0.00000
Cl26 0.00036 -0.00002 0.00022
Cl27 0.00006 0.00032 0.00001
Cl28 0.00008 -0.00022 -0.00036
Cl29 0.00061 -0.00008 0.00036
Cl30 0.00001 0.00018 0.00012
Cl31 -0.00007 -0.00018 -0.00007
Cl32 0.00375 -0.00103 -0.00324
Cl33 0.00012 -0.00012 0.00005
Cl34 0.00011 0.00012 -0.00008
Cl35 0.00016 0.00025 -0.00055
Cl36 -0.00015 0.00013 0.00043
Rb1 -0.00022 0.00014 -0.00042
Rb2 0.00368 -0.00043 0.00174
Rb3 0.00183 0.00057 -0.00062
Rb4 0.00126 0.00035 -0.00070
V1 0.04396 -0.01619 0.00360
V2 0.00017 0.00060 -0.00028
V3 -0.00270 -0.00028 -0.00227
V4 -0.00031 0.00063 -0.00008
V5 0.00060 -0.00014 -0.00040
V6 0.00002 0.00038 0.00032
V7 0.01148 -0.00519 -0.00430
V8 -0.00019 -0.00058 0.00042
V9 0.00002 0.00010 0.00097
V10 -0.00008 -0.00043 0.00001
V11 -0.00001 0.00028 0.00024
V12 -0.00023 -0.00034 -0.00043
Tl1 -0.00046 0.00058 -0.00104
Tl2 0.00061 0.00026 -0.00007
Tl3 -0.00043 0.00006 -0.00010
Tl4 0.00110 -0.00001 -0.00026
K1 -0.00060 0.00071 0.00058
K2 0.00032 0.00008 0.00089
K3 0.00011 0.00037 0.00020
K4 -0.00027 0.00003 0.00007

Cl2 moved by -0.01500 0.00001 0.00005; energy -139168.411105
Cl1 -0.00387 0.00139 -0.00102
Cl2 0.07669 -0.02623 -0.00200
Cl3 -0.00003 0.00036 0.00036
Cl4 -0.00081 0.00014 -0.00306
Cl5 0.00099 0.00496 0.00125
Cl6 -0.00013 -0.00003 0.00033
Cl7 -0.00502 -0.00235 -0.00130
Cl8 -0.00546 0.00405 0.00742
Cl9 0.00013 -0.00028 0.00026
Cl10 0.00071 0.00191 0.00066
Cl11 0.00016 -0.00005 0.00044
Cl12 0.00046 0.00007 -0.00015
Cl13 0.00128 -0.00036 -0.00043
Cl14 -0.00062 -0.00001 -0.00019
Cl15 -0.00024 -0.00007 -0.00013
Cl16 -0.00159 -0.00385 -0.00280
Cl17 0.00005 -0.00045 -0.00056
Cl18 -0.00029 0.00007 -0.00020
Cl19 0.00004 -0.00087 -0.00234
Cl20 -0.00008 -0.00021 -0.00063
Cl21 -0.00038 0.00069 -0.00042
Cl22 -0.00056 0.00027 -0.00069
Cl23 -0.00054 -0.00006 0.00007
Cl24 -0.00010 0.00018 -0.00033
Cl25 0.00023 -0.00029 0.00005
Cl26 -0.00057 -0.00040 -0.00012
Cl27 0.00009 0.00012 0.00010
Cl28 0.00006 -0.00024 -0.00021
Cl29 -0.00034 -0.00028 -0.00013
Cl30 0.00013 0.00047 -0.00023
Cl31 0.00002 -0.00005 0.00008
Cl32 -0.00428 0.00083 0.00423
Cl33 0.00004 0.00004 -0.00016
Cl34 0.00020 0.00014 -0.00017
Cl35 0.00036 0.00028 -0.00051
Cl36 0.00013 0.00017 0.00025
Rb1 0.00037 -0.00013 -0.00046
Rb2 -0.00375 0.00065 -0.00194
Rb3 -0.00224 -0.00112 0.00067
Rb4 -0.00093 -0.00015 0.00007
V1 -0.04103 0.01503 -0.00332
V2 -0.00051 -0.00024 -0.00043
V3 0.00203 0.00115 0.00084
V4 0.00008 -0.00068 -0.00004
V5 0.00074 0.00042 0.00148
V6 0.00073 -0.00002 0.00056
V7 -0.01122 0.00556 0.00442
V8 0.00005 -0.00078 0.00063
V9 0.00027 0.00065 -0.00073
V10 -0.00028 -0.00055 0.00010
V11 0.00013 0.00013 0.00023
V12 -0.00045 -0.00015 -0.00021
Tl1 -0.00009 -0.00073 -0.00035
Tl2 -0.00049 0.00007 -0.00061
Tl3 0.00000 -0.00016 0.00051
Tl4 -0.00066 0.00088 0.00007
K1 0.00088 -0.00045 -0.00004
K2 -0.00018 0.00008 -0.00003
K3 0.00017 0.00050 0.00064
K4 -0.00034 -0.00001 0.00025

Cl2 moved by 0.00461 0.01428 0.00000; energy -139168.411291
Cl1 -0.00010 -0.00176 0.00005
Cl2 0.00133 -0.05530 -0.02053
Cl3 -0.00029 0.00083 0.00024
Cl4 -0.00018 -0.00111 0.00028
Cl5 -0.00544 0.00853 0.00067
Cl6 0.00027 0.00054 0.00020
Cl7 0.00492 -0.00062 0.00185
Cl8 -0.00020 -0.00269 -0.00130
Cl9 0.00013 0.00035 0.00034
Cl10 -0.00096 0.00622 0.00127
Cl11 0.00021 0.00027 0.00063
Cl12 0.00053 0.00064 -0.00024
Cl13 -0.00053 0.00107 0.00250
Cl14 0.00030 -0.00027 0.00002
Cl15 0.00001 0.00038 -0.00033
Cl16 0.00255 0.00337 0.00281
Cl17 0.00037 0.00002 -0.00002
Cl18 -0.00037 0.00040 -0.00033
Cl19 0.00024 -0.00180 0.00095
Cl20 0.00004 -0.00023 0.00047
Cl21 -0.00065 0.00044 -0.00051
Cl22 -0.00003 0.00005 -0.00061
Cl23 -0.00036 0.00017 -0.00021
Cl24 -0.00001 0.00016 -0.00038
Cl25 0.00003 -0.00046 0.00021
Cl26 0.00008 -0.00029 0.00040
Cl27 0.00010 0.00040 -0.00009
Cl28 -0.00002 -0.00020 0.00000
Cl29 0.00025 -0.00045 0.00022
Cl30 0.00004 0.00036 -0.00011
Cl31 -0.00005 -0.00015 0.00033
Cl32 -0.00059 -0.00079 0.00081
Cl33 0.00010 -0.00005 -0.00009
Cl34 0.00016 0.00021 -0.00007
Cl35 0.00023 0.00020 -0.00089
Cl36 0.00001 0.00040 0.00011
Rb1 0.00022 -0.00033 -0.00070
Rb2 0.00107 0.00079 0.00070
Rb3 0.00080 0.00126 -0.00030
Rb4 0.00116 0.00321 -0.00245
V1 -0.00246 0.01135 -0.00023
V2 -0.00074 -0.00113 -0.00049
V3 -0.00042 0.00159 -0.00130
V4 0.00030 -0.00105 0.00065
V5 -0.00003 0.00039 -0.00123
V6 0.00055 -0.00014 0.00068
V7 -0.00089 0.02798 0.01825
V8 -0.00011 -0.00078 0.00075
V9 0.00000 0.00054 -0.00041
V10 -0.00014 -0.00057 0.00038
V11 -0.00005 0.00026 -0.00023
V12 -0.00050 -0.00076 -0.00038
Tl1 -0.00018 -0.00010 -0.00049
Tl2 -0.00035 -0.00164 -0.00036
Tl3 -0.00038 0.00018 -0.00004
Tl4 -0.00009 -0.00010 -0.00206
K1 0.00015 -0.00015 0.00014
K2 0.00025 0.00033 0.00015
K3 0.00013 0.00019 0.00008
K4 -0.00033 -0.00018 0.00026

Cl2 moved by -0.00461 -0.01428 0.00000; energy -139168.411293
Cl1 0.00016 0.00189 0.00064
Cl2 -0.00122 0.05569 0.02238
Cl3 0.00057 -0.00090 0.00035
Cl4 0.00065 0.00050 0.00046
Cl5 0.00578 -0.00852 -0.00041
Cl6 -0.00033 -0.00060 0.00040
Cl7 -0.00448 0.00046 -0.00094
Cl8 0.00025 0.00298 0.00122
Cl9 -0.00017 -0.00057 0.00027
Cl10 0.00136 -0.00588 -0.00093
Cl11 0.00008 -0.00048 0.00020
Cl12 0.00003 -0.00059 0.00001
Cl13 -0.00017 -0.00120 -0.00304
Cl14 -0.00033 0.00001 -0.00057
Cl15 -0.00025 -0.00052 -0.00012
Cl16 -0.00340 -0.00369 -0.00297
Cl17 -0.00010 -0.00061 -0.00073
Cl18 -0.00015 -0.00064 -0.00012
Cl19 -0.00088 0.00166 -0.00117
Cl20 -0.00013 -0.00009 -0.00125
Cl21 0.00017 -0.00002 0.00012
Cl22 -0.00026 0.00026 -0.00018
Cl23 -0.00013 -0.00058 0.00017
Cl24 -0.00002 0.00011 -0.00013
Cl25 0.00007 -0.00012 -0.00015
Cl26 -0.00029 -0.00012 -0.00031
Cl27 0.00005 0.00003 0.00020
Cl28 0.00016 -0.00026 -0.00059
Cl29 0.00002 0.00009 0.00000
Cl30 0.00009 0.00029 0.00000
Cl31 0.00000 -0.00008 -0.00031
Cl32 0.00016 0.00054 0.00006
Cl33 0.00006 -0.00003 -0.00001
Cl34 0.00014 0.00005 -0.00019
Cl35 0.00029 0.00033 -0.00018
Cl36 -0.00003 -0.00010 0.00057
Rb1 -0.00006 0.00034 -0.00018
Rb2 -0.00071 -0.00062 -0.00074
Rb3 -0.00112 -0.00171 0.00028
Rb4 -0.00089 -0.00313 0.00198
V1 0.00192 -0.01088 -0.00008
V2 0.00039 0.00148 -0.00022
V3 -0.00025 -0.00070 -0.00011
V4 -0.00052 0.00100 -0.00075
V5 0.00138 -0.00011 0.00230
V6 0.00019 0.00051 0.00020
V7 0.00152 -0.02882 -0.01956
V8 -0.00003 -0.00059 0.00031
V9 0.00030 0.00021 0.00067
V10 -0.00021 -0.00042 -0.00027
V11 0.00018 0.00014 0.00070
V12 -0.00017 0.00027 -0.00026
Tl1 -0.00038 -0.00006 -0.00090
Tl2 0.00048 0.00198 -0.00033
Tl3 -0.00005 -0.00029 0.00045
Tl4 0.00052 0.00098 0.00185
K1 0.00012 0.00039 0.00039
K2 -0.00011 -0.00016 0.00071
K3 0.00014 0.00068 0.00076
K4 -0.00028 0.00020 0.00006

Cl2 moved by 0.00334 0.00525 0.01365; energy -139168.411195
Cl1 0.00168 -0.00144 -0.00113
Cl2 -0.00639 -0.03760 -0.05555
Cl3 -0.00008 0.00031 0.00000
Cl4 0.00421 -0.00219 0.00339
Cl5 -0.00235 0.00155 -0.00264
Cl6 0.00006 -0.00008 0.00003
Cl7 0.00401 0.00062 0.00060
Cl8 -0.00643 0.00132 0.00098
Cl9 0.00011 0.00032 0.00013
Cl10 -0.00068 0.00398 -0.00005
Cl11 0.00016 0.00022 0.00075
Cl12 0.00045 0.00029 -0.00049
Cl13 -0.00037 0.00313 0.00237
Cl14 0.00024 0.00004 0.00043
Cl15 -0.00011 0.00004 -0.00016
Cl16 0.00284 0.00318 0.00107
Cl17 0.00055 0.00021 0.00013
Cl18 -0.00036 0.00014 -0.00045
Cl19 0.00166 0.00037 0.00596
Cl20 0.00015 0.00005 0.00111
Cl21 -0.00018 -0.00013 -0.00043
Cl22 -0.00009 -0.00017 -0.00025
Cl23 -0.00028 -0.00002 -0.00043
Cl24 -0.00002 0.00000 -0.00006
Cl25 0.00002 -0.00004 0.00075
Cl26 0.00007 0.00000 0.00072
Cl27 0.00005 -0.00003 0.00039
Cl28 -0.00003 -0.00009 0.00039
Cl29 0.00031 -0.00041 0.00055
Cl30 0.00007 0.00005 0.00034
Cl31 0.00000 0.00004 0.00062
Cl32 -0.00287 0.00037 0.00221
Cl33 0.00020 -0.00016 0.00028
Cl34 0.00017 0.00011 0.00023
Cl35 0.00012 0.00001 -0.00021
Cl36 -0.00001 0.00005 0.00037
Rb1 0.00014 -0.00044 -0.00056
Rb2 0.00256 0.00030 0.00226
Rb3 -0.00040 -0.00055 0.00168
Rb4 0.00021 0.00016 0.00115
V1 0.00681 0.00158 0.00924
V2 -0.00047 -0.00046 -0.00017
V3 -0.00105 0.00081 -0.00102
V4 0.00013 -0.00029 0.00112
V5 -0.00077 -0.00087 -0.00124
V6 0.00031 0.00026 0.00059
V7 -0.00246 0.02761 0.03235
V8 -0.00010 -0.00047 0.00006
V9 -0.00006 0.00021 -0.00114
V10 -0.00025 -0.00028 -0.00036
V11 -0.00021 -0.00020 -0.00095
V12 -0.00043 -0.00032 -0.00056
Tl1 -0.00034 0.00070 -0.00077
Tl2 0.00000 -0.00100 0.00031
Tl3 -0.00066 0.00053 -0.00100
Tl4 -0.00008 -0.00130 -0.00235
K1 0.00003 -0.00031 0.00069
K2 0.00047 0.00017 -0.00055
K3 0.00013 0.00011 -0.00053
K4 -0.00032 0.00002 -0.00017

Cl2 moved by -0.00334 -0.00525 -0.01365; energy -139168.411174
Cl1 -0.00161 0.00155 0.00180
Cl2 0.00641 0.03956 0.05848
Cl3 0.00036 -0.00038 0.00058
Cl4 -0.00363 0.00152 -0.00255
Cl5 0.00251 -0.00125 0.00295
Cl6 -0.00012 0.00001 0.00057
Cl7 -0.00361 -0.00077 0.00027
Cl8 0.00657 -0.00104 -0.00109
Cl9 -0.00015 -0.00054 0.00048
Cl10 0.00113 -0.00379 0.00033
Cl11 0.00013 -0.00043 0.00007
Cl12 0.00011 -0.00025 0.00026
Cl13 -0.00033 -0.00331 -0.00291
Cl14 -0.00027 -0.00030 -0.00097
Cl15 -0.00014 -0.00019 -0.00028
Cl16 -0.00367 -0.00346 -0.00117
Cl17 -0.00027 -0.00080 -0.00088
Cl18 -0.00015 -0.00039 0.00000
Cl19 -0.00233 -0.00054 -0.00635
Cl20 -0.00024 -0.00037 -0.00189
Cl21 -0.00030 0.00055 0.00004
Cl22 -0.00021 0.00048 -0.00054
Cl23 -0.00021 -0.00040 0.00040
Cl24 -0.00001 0.00027 -0.00044
Cl25 0.00007 -0.00053 -0.00070
Cl26 -0.00028 -0.00042 -0.00062
Cl27 0.00010 0.00047 -0.00028
Cl28 0.00016 -0.00036 -0.00097
Cl29 -0.00004 0.00005 -0.00033
Cl30 0.00007 0.00060 -0.00045
Cl31 -0.00005 -0.00027 -0.00060
Cl32 0.00237 -0.00060 -0.00133
Cl33 -0.00005 0.00008 -0.00038
Cl34 0.00013 0.00015 -0.00049
Cl35 0.00040 0.00052 -0.00085
Cl36 -0.00002 0.00025 0.00030
Rb1 0.00001 0.00045 -0.00032
Rb2 -0.00231 -0.00012 -0.00231
Rb3 -0.00004 -0.00006 -0.00158
Rb4 0.00011 0.00002 -0.00177
V1 -0.00720 -0.00126 -0.00954
V2 0.00013 0.00082 -0.00053
V3 0.00036 0.00007 -0.00038
V4 -0.00036 0.00024 -0.00123
V5 0.00214 0.00116 0.00231
V6 0.00043 0.00010 0.00029
V7 0.00326 -0.02982 -0.03463
V8 -0.00004 -0.00090 0.00099
V9 0.00036 0.00054 0.00139
V10 -0.00010 -0.00071 0.00047
V11 0.00033 0.00060 0.00142
V12 -0.00025 -0.00017 -0.00007
Tl1 -0.00022 -0.00084 -0.00062
Tl2 0.00012 0.00134 -0.00100
Tl3 0.00023 -0.00064 0.00141
Tl4 0.00051 0.00215 0.00213
K1 0.00024 0.00056 -0.00016
K2 -0.00033 -0.00001 0.00140
K3 0.00015 0.00077 0.00137
K4 -0.00029 0.00001 0.00049

Cl3 moved by 0.01500 -0.00001 -0.00005; energy -139168.411122
Cl1 -0.00019 0.00018 0.00033
Cl2 0.00032 -0.00074 0.00021
Cl3 -0.07582 0.02828 0.00217
Cl4 0.00023 -0.00042 0.00025
Cl5 0.00247 -0.00397 0.00144
Cl6 0.00534 0.00227 0.00220
Cl7 0.00023 -0.00021 0.00033
Cl8 -0.00003 -0.00001 0.00002
Cl9 0.00382 -0.00160 0.00173
Cl10 -0.00061 -0.00390 -0.00063
Cl11 0.00094 -0.00048 0.00376
Cl12 0.00683 -0.00358 -0.00737
Cl13 -0.00023 -0.00010 -0.00011
Cl14 -0.00004 -0.00011 -0.00024
Cl15 0.00034 -0.00010 -0.00019
Cl16 -0.00008 -0.00014 -0.00010
Cl17 0.00016 -0.00015 -0.00050
Cl18 -0.00051 0.00063 0.00183
Cl19 -0.00018 -0.00015 0.00007
Cl20 -0.00002 -0.00017 -0.00025
Cl21 -0.00183 0.00047 -0.00004
Cl22 -0.00012 0.00031 -0.00017
Cl23 0.00088 0.00295 0.00264
Cl24 0.00000 0.00022 -0.00008
Cl25 -0.00003 -0.00034 0.00009
Cl26 0.00007 -0.00012 0.00001
Cl27 0.00051 0.00038 0.00022
Cl28 -0.00002 -0.00029 -0.00019
Cl29 0.00004 -0.00028 0.00012
Cl30 0.00003 0.00027 -0.00008
Cl31 -0.00024 -0.00011 -0.00006
Cl32 -0.00036 -0.00006 0.00047
Cl33 -0.00009 0.00002 -0.00004
Cl34 0.00058 0.00014 0.00009
Cl35 0.00026 0.00028 -0.00061
Cl36 0.00422 -0.00089 -0.00349
Rb1 0.00093 0.00055 -0.00079
Rb2 0.00032 -0.00010 0.00004
Rb3 -0.00057 0.00023 0.00034
Rb4 -0.00026 -0.00005 -0.00032
V1 0.00036 0.00080 0.00008
V2 0.04596 -0.01706 0.00359
V3 -0.00030 0.00041 -0.00075
V4 0.00959 -0.00528 -0.00465
V5 0.00049 0.00010 0.00043
V6 0.00031 -0.00002 -0.00035
V7 -0.00023 0.00048 -0.00070
V8 -0.00015 -0.00065 0.00051
V9 0.00021 0.00036 0.00011
V10 -0.00021 -0.00072 0.00080
V11 0.00022 0.00017 0.00024
V12 -0.00243 -0.00088 -0.00194
Tl1 0.00094 0.00098 0.00079
Tl2 -0.00328 -0.00005 -0.00083
Tl3 -0.00019 -0.00013 -0.00036
Tl4 0.00005 0.00122 -0.00054
K1 0.00147 0.00057 -0.00044
K2 0.00006 0.00010 0.00036
K3 0.00006 0.00047 0.00035
K4 -0.00011 0.00001 0.00021

Cl3 moved by -0.01500 0.00001 0.00005; energy -139168.411134
Cl1 0.00027 -0.00006 0.00036
Cl2 -0.00002 0.00028 0.00038
Cl3 0.07287 -0.02698 -0.00231
Cl4 0.00026 -0.00019 0.00052
Cl5 -0.00230 0.00426 -0.00118
Cl6 -0.00530 -0.00231 -0.00157
Cl7 0.00012 0.00006 0.00056
Cl8 0.00015 0.00028 -0.00017
Cl9 -0.00381 0.00135 -0.00110
Cl10 0.00101 0.00410 0.00093
Cl11 -0.00067 0.00027 -0.00294
Cl12 -0.00618 0.00354 0.00701
Cl13 -0.00047 -0.00003 -0.00041
Cl14 0.00002 -0.00016 -0.00031
Cl15 -0.00058 -0.00005 -0.00026
Cl16 -0.00073 -0.00010 0.00001
Cl17 0.00011 -0.00045 -0.00025
Cl18 0.00003 -0.00088 -0.00227
Cl19 -0.00047 0.00000 -0.00033
Cl20 -0.00007 -0.00015 -0.00054
Cl21 0.00136 -0.00003 -0.00033
Cl22 -0.00018 0.00001 -0.00062
Cl23 -0.00138 -0.00342 -0.00273
Cl24 -0.00002 0.00006 -0.00042
Cl25 0.00012 -0.00024 -0.00004
Cl26 -0.00028 -0.00030 0.00009
Cl27 -0.00037 0.00005 -0.00011
Cl28 0.00015 -0.00016 -0.00040
Cl29 0.00022 -0.00008 0.00010
Cl30 0.00011 0.00038 -0.00003
Cl31 0.00019 -0.00011 0.00007
Cl32 -0.00009 -0.00018 0.00041
Cl33 0.00025 -0.00010 -0.00006
Cl34 -0.00028 0.00011 -0.00035
Cl35 0.00026 0.00025 -0.00045
Cl36 -0.00434 0.00122 0.00430
Rb1 -0.00081 -0.00058 -0.00006
Rb2 0.00002 0.00024 -0.00009
Rb3 0.00014 -0.00085 -0.00025
Rb4 0.00061 0.00025 -0.00033
V1 -0.00071 -0.00050 -0.00036
V2 -0.04301 0.01589 -0.00375
V3 -0.00039 0.00046 -0.00066
V4 -0.00993 0.00540 0.00471
V5 0.00087 0.00019 0.00064
V6 0.00042 0.00037 0.00124
V7 0.00061 -0.00027 0.00069
V8 0.00001 -0.00071 0.00055
V9 0.00008 0.00039 0.00014
V10 -0.00015 -0.00026 -0.00071
V11 -0.00010 0.00024 0.00023
V12 0.00177 0.00038 0.00129
Tl1 -0.00153 -0.00114 -0.00221
Tl2 0.00343 0.00039 0.00017
Tl3 -0.00024 0.00002 0.00078
Tl4 0.00039 -0.00035 0.00035
K1 -0.00120 -0.00029 0.00094
K2 0.00008 0.00006 0.00050
K3 0.00022 0.00040 0.00048
K4 -0.00050 0.00001 0.00011

Cl3 moved by 0.00461 0.01428 0.00000; energy -139168.411318
Cl1 0.00003 0.00123 0.00059
Cl2 -0.00018 0.00060 0.00034
Cl3 0.00350 -0.05242 -0.02145
Cl4 0.00001 0.00043 0.00027
Cl5 -0.00287 0.00308 -0.00126
Cl6 0.00469 -0.00076 0.00145
Cl7 0.00017 0.00064 0.00018
Cl8 -0.00001 0.00046 -0.00026
Cl9 -0.00020 -0.00192 -0.00002
Cl10 -0.00617 0.00869 -0.00013
Cl11 -0.00040 -0.00094 -0.00005
Cl12 -0.00021 -0.00280 -0.00106
Cl13 -0.00033 -0.00024 -0.00037
Cl14 0.00006 -0.00002 -0.00046
Cl15 0.00020 -0.00020 0.00014
Cl16 -0.00021 -0.00009 -0.00031
Cl17 0.00017 -0.00042 -0.00042
Cl18 0.00025 -0.00196 0.00083
Cl19 -0.00038 0.00019 -0.00024
Cl20 -0.00005 -0.00014 -0.00060
Cl21 -0.00043 0.00127 0.00277
Cl22 0.00010 0.00045 0.00013
Cl23 0.00282 0.00287 0.00296
Cl24 0.00013 0.00012 0.00060
Cl25 0.00010 -0.00005 0.00006
Cl26 -0.00018 0.00030 -0.00005
Cl27 0.00017 0.00007 0.00034
Cl28 0.00008 -0.00021 -0.00016
Cl29 0.00103 0.00166 0.00045
Cl30 -0.00051 0.00036 0.00080
Cl31 -0.00011 0.00012 -0.00027
Cl32 0.00004 0.00048 0.00018
Cl33 -0.00013 -0.00054 0.00058
Cl34 0.00021 -0.00020 -0.00010
Cl35 0.00013 0.00027 -0.00009
Cl36 -0.00045 -0.00071 0.00048
Rb1 0.00143 0.00322 -0.00147
Rb2 -0.00001 -0.00094 0.00007
Rb3 0.00014 -0.00071 -0.00031
Rb4 0.00008 -0.00034 -0.00042
V1 0.00025 -0.00105 0.00005
V2 -0.00203 0.01218 -0.00006
V3 -0.00043 -0.00078 -0.00074
V4 -0.00150 0.02516 0.01629
V5 0.00055 0.00009 0.00083
V6 -0.00046 0.00033 -0.00154
V7 0.00037 -0.00044 0.00067
V8 -0.00023 -0.00059 -0.00040
V9 -0.00004 -0.00050 0.00019
V10 -0.00003 -0.00010 -0.00040
V11 0.00009 0.00009 0.00035
V12 -0.00030 0.00110 -0.00068
Tl1 0.00040 0.00048 0.00012
Tl2 -0.00028 0.00169 0.00011
Tl3 -0.00030 -0.00006 -0.00015
Tl4 0.00074 -0.00012 0.00081
K1 0.00047 0.00108 0.00063
K2 0.00011 0.00008 0.00048
K3 0.00011 0.00031 0.00012
K4 -0.00011 0.00014 -0.00041

Cl3 moved by -0.00461 -0.01428 0.00000; energy -139168.411313
Cl1 0.00005 -0.00109 0.00011
Cl2 0.00047 -0.00106 0.00025
Cl3 -0.00323 0.05339 0.02313
Cl4 0.00047 -0.00104 0.00051
Cl5 0.00300 -0.00284 0.00152
Cl6 -0.00466 0.00068 -0.00083
Cl7 0.00018 -0.00077 0.00071
Cl8 0.00013 -0.00018 0.00011
Cl9 0.00013 0.00170 0.00062
Cl10 0.00678 -0.00874 0.00041
Cl11 0.00067 0.00072 0.00083
Cl12 0.00068 0.00287 0.00091
Cl13 -0.00038 0.00011 -0.00014
Cl14 -0.00008 -0.00025 -0.00009
Cl15 -0.00044 0.00005 -0.00059
Cl16 -0.00060 -0.00016 0.00022
Cl17 0.00010 -0.00018 -0.00033
Cl18 -0.00075 0.00174 -0.00123
Cl19 -0.00027 -0.00033 -0.00002
Cl20 -0.00004 -0.00018 -0.00019
Cl21 -0.00003 -0.00084 -0.00318
Cl22 -0.00039 -0.00013 -0.00092
Cl23 -0.00336 -0.00335 -0.00306
Cl24 -0.00015 0.00016 -0.00110
Cl25 -0.00001 -0.00053 -0.00001
Cl26 -0.00004 -0.00072 0.00015
Cl27 -0.00002 0.00036 -0.00024
Cl28 0.00006 -0.00024 -0.00042
Cl29 -0.00075 -0.00200 -0.00023
Cl30 0.00063 0.00029 -0.00090
Cl31 0.00006 -0.00035 0.00029
Cl32 -0.00049 -0.00071 0.00070
Cl33 0.00028 0.00044 -0.00068
Cl34 0.00009 0.00046 -0.00016
Cl35 0.00040 0.00027 -0.00097
Cl36 0.00045 0.00099 0.00018
Rb1 -0.00142 -0.00341 0.00076
Rb2 0.00035 0.00109 -0.00012
Rb3 -0.00057 0.00008 0.00040
Rb4 0.00026 0.00054 -0.00023
V1 -0.00059 0.00133 -0.00034
V2 0.00151 -0.01165 -0.00065
V3 -0.00026 0.00164 -0.00068
V4 0.00149 -0.02619 -0.01763
V5 0.00080 0.00020 0.00024
V6 0.00121 0.00003 0.00241
V7 0.00001 0.00065 -0.00068
V8 0.00009 -0.00078 0.00144
V9 0.00033 0.00123 0.00006
V10 -0.00032 -0.00087 0.00051
V11 0.00004 0.00032 0.00012
V12 -0.00036 -0.00158 0.00005
Tl1 -0.00094 -0.00057 -0.00143
Tl2 0.00041 -0.00133 -0.00079
Tl3 -0.00013 -0.00005 0.00057
Tl4 -0.00030 0.00097 -0.00100
K1 -0.00018 -0.00075 -0.00018
K2 0.00004 0.00008 0.00038
K3 0.00017 0.00056 0.00071
K4 -0.00050 -0.00012 0.00072

Cl3 moved by 0.00334 0.00525 0.01365; energy -139168.411186
Cl1 -0.00002 0.00069 -0.00021
Cl2 -0.00001 -0.00002 0.00004
Cl3 -0.00515 -0.03736 -0.05732
Cl4 -0.00010 0.00055 -0.00016
Cl5 -0.00006 -0.00080 -0.00078
Cl6 0.00378 0.00033 0.00018
Cl7 0.00014 0.00039 -0.00011
Cl8 0.00004 0.00016 -0.00030
Cl9 0.00142 -0.00150 -0.00133
Cl10 -0.00288 0.00254 -0.00302
Cl11 0.00364 -0.00195 0.00308
Cl12 -0.00728 0.00137 0.00145
Cl13 -0.00018 -0.00037 -0.00018
Cl14 -0.00001 -0.00024 0.00002
Cl15 0.00022 0.00016 0.00061
Cl16 -0.00038 -0.00033 -0.00023
Cl17 0.00009 -0.00060 0.00003
Cl18 0.00167 0.00063 0.00597
Cl19 -0.00026 0.00001 0.00010
Cl20 -0.00007 -0.00027 -0.00010
Cl21 -0.00032 0.00336 0.00280
Cl22 0.00021 0.00068 0.00039
Cl23 0.00329 0.00290 0.00138
Cl24 0.00024 0.00044 0.00122
Cl25 0.00013 -0.00010 0.00033
Cl26 -0.00024 -0.00006 0.00011
Cl27 0.00014 0.00031 0.00070
Cl28 0.00000 -0.00038 0.00041
Cl29 0.00145 0.00247 0.00061
Cl30 -0.00064 0.00055 0.00132
Cl31 0.00005 -0.00029 0.00027
Cl32 -0.00002 0.00017 0.00008
Cl33 -0.00013 -0.00036 0.00103
Cl34 0.00028 -0.00015 0.00028
Cl35 0.00012 0.00034 0.00035
Cl36 -0.00301 0.00048 0.00202
Rb1 -0.00018 0.00018 0.00120
Rb2 0.00003 -0.00081 0.00036
Rb3 0.00013 -0.00101 0.00009
Rb4 0.00000 -0.00040 -0.00002
V1 0.00040 -0.00015 0.00069
V2 0.00857 0.00151 0.01006
V3 -0.00032 -0.00051 -0.00006
V4 -0.00314 0.02468 0.02926
V5 0.00051 0.00037 0.00031
V6 -0.00130 -0.00101 -0.00177
V7 0.00024 0.00014 0.00026
V8 -0.00041 -0.00098 -0.00123
V9 -0.00018 -0.00040 -0.00028
V10 -0.00007 -0.00029 -0.00110
V11 0.00000 0.00038 -0.00049
V12 -0.00080 0.00039 -0.00035
Tl1 0.00061 0.00040 0.00216
Tl2 -0.00097 0.00153 0.00070
Tl3 -0.00029 -0.00005 -0.00130
Tl4 0.00045 0.00062 0.00050
K1 0.00041 0.00115 0.00155
K2 0.00010 0.00026 -0.00001
K3 0.00005 0.00031 -0.00041
K4 0.00009 -0.00007 -0.00115

Cl3 moved by -0.00334 -0.00525 -0.01365; energy -139168.411165
Cl1 0.00011 -0.00057 0.00090
Cl2 0.00031 -0.00045 0.00055
Cl3 0.00495 0.03939 0.05997
Cl4 0.00058 -0.00114 0.00092
Cl5 0.00028 0.00097 0.00107
Cl6 -0.00379 -0.00041 0.00040
Cl7 0.00021 -0.00053 0.00100
Cl8 0.00008 0.00012 0.00015
Cl9 -0.00148 0.00128 0.00191
Cl10 0.00330 -0.00228 0.00335
Cl11 -0.00327 0.00168 -0.00222
Cl12 0.00785 -0.00131 -0.00163
Cl13 -0.00053 0.00024 -0.00033
Cl14 -0.00002 -0.00002 -0.00056
Cl15 -0.00047 -0.00030 -0.00105
Cl16 -0.00043 0.00008 0.00014
Cl17 0.00018 0.00000 -0.00078
Cl18 -0.00221 -0.00089 -0.00656
Cl19 -0.00039 -0.00016 -0.00036
Cl20 -0.00002 -0.00005 -0.00069
Cl21 -0.00014 -0.00299 -0.00322
Cl22 -0.00051 -0.00037 -0.00117
Cl23 -0.00380 -0.00334 -0.00142
Cl24 -0.00027 -0.00017 -0.00172
Cl25 -0.00003 -0.00047 -0.00028
Cl26 0.00002 -0.00034 -0.00001
Cl27 0.00002 0.00012 -0.00060
Cl28 0.00014 -0.00007 -0.00099
Cl29 -0.00115 -0.00277 -0.00038
Cl30 0.00075 0.00010 -0.00141
Cl31 -0.00010 0.00007 -0.00026
Cl32 -0.00043 -0.00040 0.00079
Cl33 0.00028 0.00027 -0.00112
Cl34 0.00002 0.00040 -0.00054
Cl35 0.00041 0.00018 -0.00141
Cl36 0.00293 -0.00019 -0.00134
Rb1 0.00032 -0.00017 -0.00207
Rb2 0.00031 0.00096 -0.00041
Rb3 -0.00057 0.00039 -0.00001
Rb4 0.00034 0.00061 -0.00062
V1 -0.00074 0.00045 -0.00096
V2 -0.00892 -0.00113 -0.01077
V3 -0.00037 0.00136 -0.00133
V4 0.00330 -0.02708 -0.03165
V5 0.00084 -0.00008 0.00076
V6 0.00206 0.00137 0.00264
V7 0.00014 0.00007 -0.00029
V8 0.00028 -0.00038 0.00227
V9 0.00046 0.00112 0.00053
V10 -0.00027 -0.00069 0.00122
V11 0.00012 0.00003 0.00096
V12 0.00013 -0.00087 -0.00026
Tl1 -0.00112 -0.00035 -0.00327
Tl2 0.00110 -0.00118 -0.00139
Tl3 -0.00015 -0.00005 0.00171
Tl4 -0.00001 0.00023 -0.00068
K1 -0.00013 -0.00085 -0.00106
K2 0.00004 -0.00009 0.00087
K3 0.00023 0.00055 0.00124
K4 -0.00071 0.00009 0.00147

Cl4 moved by 0.01500 -0.00001 -0.00005; energy -139168.411079
Cl1 0.00583 -0.00236 -0.00779
Cl2 0.00119 -0.00100 0.00460
Cl3 0.00013 -0.00027 0.00001
Cl4 -0.08144 -0.02223 0.02014
Cl5 -0.00025 0.00096 0.00218
Cl6 0.00050 0.00023 0.00038
Cl7 -0.00063 0.00278 -0.00344
Cl8 -0.00160 0.00004 0.00015
Cl9 -0.00022 -0.00025 0.00057
Cl10 0.00051 -0.00001 0.00033
Cl11 0.00063 -0.00117 0.00041
Cl12 0.00038 0.00004 -0.00011
Cl13 -0.00034 0.00003 -0.00010
Cl14 0.00001 -0.00021 -0.00033
Cl15 -0.00021 -0.00003 -0.00028
Cl16 0.00015 -0.00009 -0.00020
Cl17 0.00014 -0.00032 -0.00051
Cl18 -0.00027 -0.00010 -0.00023
Cl19 -0.00022 -0.00009 0.00008
Cl20 -0.00022 -0.00017 -0.00065
Cl21 -0.00016 0.00019 -0.00021
Cl22 -0.00023 0.00019 -0.00051
Cl23 -0.00016 -0.00003 -0.00014
Cl24 -0.00014 0.00001 -0.00008
Cl25 0.00398 -0.00212 -0.00314
Cl26 0.00071 0.00259 0.00227
Cl27 0.00036 0.00028 -0.00008
Cl28 0.00060 -0.00022 -0.00006
Cl29 0.00522 -0.00098 0.00273
Cl30 -0.00052 0.00131 -0.00139
Cl31 0.00060 -0.00001 0.00015
Cl32 0.00378 0.00174 0.00059
Cl33 -0.00017 -0.00013 0.00025
Cl34 0.00011 0.00037 -0.00019
Cl35 0.00026 0.00037 -0.00063
Cl36 -0.00008 0.00068 0.00019
Rb1 0.00000 -0.00056 -0.00039
Rb2 -0.00052 -0.00010 0.00059
Rb3 0.00012 -0.00025 0.00017
Rb4 0.00559 0.00229 0.00089
V1 0.01119 0.00125 -0.00704
V2 -0.00032 0.00031 -0.00044
V3 0.04468 0.01569 -0.00907
V4 -0.00029 0.00007 -0.00001
V5 0.00060 0.00014 0.00067
V6 0.00040 0.00014 0.00046
V7 0.00016 -0.00030 -0.00083
V8 0.00041 -0.00102 0.00074
V9 -0.00215 -0.00018 -0.00156
V10 -0.00027 -0.00101 0.00031
V11 -0.00011 0.00089 0.00067
V12 -0.00058 -0.00034 -0.00028
Tl1 0.00177 0.00021 -0.00072
Tl2 -0.00009 -0.00014 -0.00046
Tl3 -0.00033 0.00005 0.00019
Tl4 0.00102 0.00190 -0.00011
K1 0.00035 0.00044 0.00065
K2 0.00008 -0.00002 0.00026
K3 0.00074 0.00056 0.00009
K4 -0.00060 -0.00005 0.00024

Cl4 moved by -0.01500 0.00001 0.00005; energy -139168.411086
Cl1 -0.00565 0.00244 0.00833
Cl2 -0.00090 0.00054 -0.00408
Cl3 0.00016 0.00020 0.00057
Cl4 0.07911 0.02040 -0.01891
Cl5 0.00047 -0.00074 -0.00188
Cl6 -0.00057 -0.00031 0.00022
Cl7 0.00092 -0.00296 0.00436
Cl8 0.00172 0.00024 -0.00027
Cl9 0.00018 0.00003 0.00004
Cl10 -0.00004 0.00015 -0.00003
Cl11 -0.00034 0.00095 0.00041
Cl12 0.00018 0.00000 -0.00011
Cl13 -0.00037 -0.00016 -0.00041
Cl14 -0.00003 -0.00005 -0.00021
Cl15 -0.00003 -0.00011 -0.00017
Cl16 -0.00095 -0.00016 0.00011
Cl17 0.00013 -0.00027 -0.00024
Cl18 -0.00025 -0.00015 -0.00022
Cl19 -0.00042 -0.00006 -0.00034
Cl20 0.00013 -0.00015 -0.00014
Cl21 -0.00031 0.00023 -0.00017
Cl22 -0.00007 0.00012 -0.00028
Cl23 -0.00034 -0.00039 0.00011
Cl24 0.00011 0.00026 -0.00043
Cl25 -0.00397 0.00159 0.00330
Cl26 -0.00095 -0.00300 -0.00217
Cl27 -0.00021 0.00015 0.00019
Cl28 -0.00047 -0.00023 -0.00052
Cl29 -0.00487 0.00062 -0.00247
Cl30 0.00066 -0.00066 0.00127
Cl31 -0.00065 -0.00021 -0.00013
Cl32 -0.00419 -0.00192 0.00029
Cl33 0.00033 0.00005 -0.00036
Cl34 0.00019 -0.00011 -0.00007
Cl35 0.00026 0.00016 -0.00043
Cl36 0.00006 -0.00039 0.00049
Rb1 0.00015 0.00057 -0.00049
Rb2 0.00087 0.00025 -0.00064
Rb3 -0.00056 -0.00037 -0.00008
Rb4 -0.00576 -0.00227 -0.00162
V1 -0.01166 -0.00098 0.00696
V2 -0.00003 0.00005 -0.00027
V3 -0.04202 -0.01332 0.00710
V4 0.00007 -0.00012 -0.00010
V5 0.00075 0.00014 0.00040
V6 0.00035 0.00023 0.00042
V7 0.00020 0.00052 0.00080
V8 -0.00055 -0.00035 0.00031
V9 0.00246 0.00092 0.00180
V10 -0.00009 0.00003 -0.00020
V11 0.00023 -0.00050 -0.00021
V12 -0.00010 -0.00014 -0.00036
Tl1 -0.00229 -0.00043 -0.00066
Tl2 0.00022 0.00048 -0.00022
Tl3 -0.00010 -0.00016 0.00022
Tl4 -0.00060 -0.00104 -0.00008
K1 -0.00008 -0.00019 -0.00012
K2 0.00006 0.00018 0.00060
K3 -0.00047 0.00031 0.00075
K4 -0.00001 0.00007 0.00008

Cl4 moved by 0.00461 0.01428 0.00000; energy -139168.411301
Cl1 -0.00177 -0.00222 0.00060
Cl2 0.00006 -0.00115 0.00007
Cl3 0.00003 0.00065 0.00082
Cl4 -0.04536 -0.03910 0.01479
Cl5 0.00069 0.00116 0.00469
Cl6 -0.00026 0.00072 0.00072
Cl7 0.00395 0.00523 -0.00807
Cl8 -0.00053 -0.00137 0.00016
Cl9 0.00008 0.00094 0.00013
Cl10 -0.00010 0.00081 -0.00058
Cl11 -0.00056 0.00223 0.00045
Cl12 0.00038 0.00025 -0.00011
Cl13 -0.00028 -0.00008 0.00010
Cl14 0.00001 -0.00007 -0.00013
Cl15 -0.00020 -0.00006 -0.00041
Cl16 -0.00028 -0.00019 0.00021
Cl17 0.00017 -0.00044 -0.00025
Cl18 -0.00028 0.00000 -0.00022
Cl19 -0.00022 -0.00011 -0.00003
Cl20 -0.00014 -0.00016 0.00043
Cl21 -0.00026 0.00027 -0.00034
Cl22 -0.00029 0.00027 -0.00071
Cl23 -0.00004 0.00023 -0.00035
Cl24 -0.00019 0.00005 -0.00042
Cl25 0.00041 -0.00134 -0.00018
Cl26 0.00347 0.00293 0.00232
Cl27 0.00020 0.00046 -0.00012
Cl28 0.00025 -0.00037 0.00007
Cl29 0.00048 -0.00234 0.00111
Cl30 0.00023 0.00229 -0.00366
Cl31 -0.00014 0.00005 0.00060
Cl32 0.00291 -0.00043 0.00049
Cl33 0.00020 0.00055 -0.00063
Cl34 0.00023 0.00082 -0.00020
Cl35 0.00039 0.00048 -0.00087
Cl36 0.00053 0.00099 0.00015
Rb1 -0.00008 -0.00103 -0.00036
Rb2 -0.00024 0.00036 0.00051
Rb3 0.00009 -0.00048 0.00068
Rb4 0.00388 0.00208 0.00053
V1 0.00422 0.00971 -0.00513
V2 0.00008 -0.00096 -0.00039
V3 0.02766 0.01899 -0.00650
V4 -0.00013 -0.00066 0.00005
V5 0.00061 0.00016 -0.00002
V6 0.00045 0.00007 0.00083
V7 -0.00014 0.00091 -0.00065
V8 0.00048 -0.00104 0.00123
V9 -0.00129 0.00120 -0.00094
V10 -0.00064 -0.00140 0.00054
V11 0.00004 0.00064 -0.00008
V12 -0.00072 -0.00129 -0.00030
Tl1 0.00100 -0.00065 -0.00068
Tl2 -0.00021 -0.00055 -0.00058
Tl3 -0.00012 -0.00050 0.00031
Tl4 0.00102 0.00124 -0.00023
K1 0.00033 0.00017 0.00002
K2 0.00005 -0.00028 0.00017
K3 0.00045 0.00109 0.00010
K4 -0.00051 0.00024 0.00029

Cl4 moved by -0.00461 -0.01428 0.00000; energy -139168.411313
Cl1 0.00176 0.00237 0.00015
Cl2 0.00027 0.00067 0.00056
Cl3 0.00025 -0.00074 -0.00024
Cl4 0.04443 0.03792 -0.01389
Cl5 -0.00050 -0.00097 -0.00449
Cl6 0.00020 -0.00079 -0.00013
Cl7 -0.00349 -0.00527 0.00877
Cl8 0.00066 0.00164 -0.00027
Cl9 -0.00012 -0.00115 0.00047
Cl10 0.00056 -0.00067 0.00087
Cl11 0.00085 -0.00244 0.00038
Cl12 0.00017 -0.00020 -0.00012
Cl13 -0.00043 -0.00005 -0.00061
Cl14 -0.00004 -0.00020 -0.00041
Cl15 -0.00004 -0.00008 -0.00003
Cl16 -0.00053 -0.00006 -0.00030
Cl17 0.00010 -0.00016 -0.00050
Cl18 -0.00023 -0.00024 -0.00023
Cl19 -0.00042 -0.00004 -0.00022
Cl20 0.00004 -0.00016 -0.00121
Cl21 -0.00021 0.00015 -0.00004
Cl22 0.00000 0.00004 -0.00007
Cl23 -0.00045 -0.00064 0.00031
Cl24 0.00017 0.00022 -0.00008
Cl25 -0.00029 0.00075 0.00021
Cl26 -0.00360 -0.00329 -0.00219
Cl27 -0.00005 -0.00002 0.00023
Cl28 -0.00012 -0.00008 -0.00066
Cl29 -0.00026 0.00199 -0.00090
Cl30 -0.00009 -0.00167 0.00363
Cl31 0.00009 -0.00028 -0.00058
Cl32 -0.00333 0.00019 0.00038
Cl33 -0.00005 -0.00063 0.00053
Cl34 0.00008 -0.00056 -0.00006
Cl35 0.00013 0.00005 -0.00019
Cl36 -0.00057 -0.00072 0.00053
Rb1 0.00023 0.00105 -0.00052
Rb2 0.00058 -0.00020 -0.00057
Rb3 -0.00053 -0.00013 -0.00059
Rb4 -0.00375 -0.00193 -0.00120
V1 -0.00463 -0.00950 0.00506
V2 -0.00043 0.00133 -0.00030
V3 -0.02675 -0.01765 0.00485
V4 -0.00010 0.00062 -0.00016
V5 0.00074 0.00012 0.00109
V6 0.00029 0.00029 0.00005
V7 0.00051 -0.00072 0.00062
V8 -0.00062 -0.00033 -0.00019
V9 0.00159 -0.00044 0.00119
V10 0.00029 0.00042 -0.00044
V11 0.00009 -0.00022 0.00056
V12 0.00005 0.00080 -0.00034
Tl1 -0.00153 0.00043 -0.00070
Tl2 0.00034 0.00090 -0.00009
Tl3 -0.00032 0.00040 0.00009
Tl4 -0.00065 -0.00019 0.00006
K1 -0.00006 0.00008 0.00051
K2 0.00009 0.00045 0.00068
K3 -0.00018 -0.00023 0.00075
K4 -0.00010 -0.00022 0.00003

Cl4 moved by 0.00334 0.00525 0.01365; energy -139168.411196
Cl1 -0.00635 0.00017 0.00187
Cl2 0.00336 -0.00174 0.00329
Cl3 -0.00002 0.00012 -0.00002
Cl4 -0.00770 -0.00886 -0.06618
Cl5 0.00197 0.00385 0.00478
Cl6 0.00005 0.00040 -0.00001
Cl7 -0.00224 -0.00302 -0.00071
Cl8 -0.00006 -0.00033 0.00395
Cl9 0.00015 0.00030 -0.00022
Cl10 -0.00003 0.00035 -0.00060
Cl11 0.00006 0.00070 0.00026
Cl12 0.00046 0.00016 -0.00017
Cl13 -0.00013 0.00043 0.00067
Cl14 -0.00010 0.00012 0.00035
Cl15 -0.00007 0.00004 0.00030
Cl16 -0.00011 0.00017 0.00054
Cl17 0.00028 -0.00011 0.00014
Cl18 -0.00028 0.00004 -0.00002
Cl19 0.00014 -0.00023 0.00072
Cl20 -0.00007 0.00006 0.00037
Cl21 -0.00018 0.00008 -0.00005
Cl22 -0.00013 -0.00016 0.00002
Cl23 -0.00039 -0.00022 0.00002
Cl24 0.00003 -0.00004 0.00010
Cl25 -0.00260 0.00059 0.00161
Cl26 0.00382 0.00339 0.00090
Cl27 0.00006 0.00006 -0.00013
Cl28 0.00007 -0.00005 0.00039
Cl29 0.00395 -0.00086 0.00052
Cl30 -0.00070 -0.00300 0.00304
Cl31 0.00005 0.00023 0.00036
Cl32 0.00141 -0.00004 -0.00165
Cl33 0.00023 -0.00008 -0.00006
Cl34 0.00009 0.00040 -0.00020
Cl35 0.00015 -0.00008 -0.00008
Cl36 0.00004 0.00039 -0.00014
Rb1 0.00005 -0.00044 0.00010
Rb2 0.00010 0.00059 -0.00009
Rb3 -0.00022 0.00044 -0.00026
Rb4 0.00336 0.00154 0.00155
V1 -0.00313 0.00143 0.04216
V2 -0.00006 -0.00025 0.00009
V3 0.00718 0.00572 0.00705
V4 -0.00004 -0.00022 0.00007
V5 0.00032 -0.00018 -0.00062
V6 0.00027 0.00025 0.00002
V7 -0.00127 -0.00028 -0.00197
V8 -0.00056 -0.00019 -0.00034
V9 -0.00058 0.00005 0.00010
V10 -0.00003 0.00004 0.00050
V11 -0.00013 -0.00035 -0.00087
V12 -0.00047 -0.00058 0.00023
Tl1 -0.00032 0.00110 0.00091
Tl2 -0.00049 -0.00100 -0.00063
Tl3 -0.00025 -0.00003 -0.00031
Tl4 0.00099 -0.00074 0.00147
K1 0.00054 -0.00055 -0.00031
K2 0.00007 -0.00012 -0.00057
K3 -0.00024 0.00029 -0.00190
K4 -0.00022 0.00022 -0.00036

Cl4 moved by -0.00334 -0.00525 -0.01365; energy -139168.411173
Cl1 0.00645 -0.00004 -0.00115
Cl2 -0.00309 0.00130 -0.00273
Cl3 0.00031 -0.00019 0.00061
Cl4 0.00788 0.00808 0.07026
Cl5 -0.00179 -0.00372 -0.00461
Cl6 -0.00011 -0.00047 0.00061
Cl7 0.00255 0.00283 0.00169
Cl8 0.00020 0.00062 -0.00416
Cl9 -0.00019 -0.00052 0.00083
Cl10 0.00050 -0.00020 0.00089
Cl11 0.00022 -0.00091 0.00056
Cl12 0.00009 -0.00012 -0.00005
Cl13 -0.00058 -0.00056 -0.00118
Cl14 0.00008 -0.00039 -0.00090
Cl15 -0.00017 -0.00019 -0.00075
Cl16 -0.00070 -0.00042 -0.00063
Cl17 -0.00001 -0.00049 -0.00089
Cl18 -0.00023 -0.00029 -0.00043
Cl19 -0.00079 0.00009 -0.00098
Cl20 -0.00003 -0.00038 -0.00116
Cl21 -0.00030 0.00034 -0.00033
Cl22 -0.00016 0.00047 -0.00081
Cl23 -0.00010 -0.00020 -0.00005
Cl24 -0.00005 0.00031 -0.00060
Cl25 0.00264 -0.00116 -0.00155
Cl26 -0.00393 -0.00372 -0.00080
Cl27 0.00009 0.00038 0.00023
Cl28 0.00007 -0.00040 -0.00097
Cl29 -0.00362 0.00049 -0.00032
Cl30 0.00081 0.00359 -0.00312
Cl31 -0.00010 -0.00045 -0.00035
Cl32 -0.00187 -0.00020 0.00251
Cl33 -0.00007 -0.00001 -0.00005
Cl34 0.00021 -0.00013 -0.00006
Cl35 0.00037 0.00061 -0.00099
Cl36 -0.00007 -0.00009 0.00081
Rb1 0.00010 0.00045 -0.00098
Rb2 0.00024 -0.00044 0.00003
Rb3 -0.00022 -0.00106 0.00035
Rb4 -0.00312 -0.00136 -0.00217
V1 0.00323 -0.00087 -0.04572
V2 -0.00028 0.00061 -0.00080
V3 -0.00791 -0.00487 -0.00846
V4 -0.00019 0.00017 -0.00018
V5 0.00103 0.00047 0.00169
V6 0.00047 0.00012 0.00085
V7 0.00166 0.00049 0.00194
V8 0.00042 -0.00117 0.00139
V9 0.00088 0.00070 0.00016
V10 -0.00033 -0.00102 -0.00038
V11 0.00026 0.00075 0.00134
V12 -0.00020 0.00009 -0.00087
Tl1 -0.00024 -0.00126 -0.00229
Tl2 0.00062 0.00135 -0.00005
Tl3 -0.00018 -0.00008 0.00072
Tl4 -0.00056 0.00161 -0.00164
K1 -0.00027 0.00080 0.00084
K2 0.00007 0.00028 0.00143
K3 0.00051 0.00058 0.00272
K4 -0.00039 -0.00019 0.00068

Cl5 moved by 0.01500 -0.00001 -0.00005; energy -139168.411360
Cl1 0.00541 0.00335 0.00233
Cl2 -0.00076 -0.00584 0.00001
Cl3 0.00254 -0.00393 0.00101
Cl4 -0.00012 0.00041 0.00223
Cl5 -0.04353 -0.00792 -0.01934
Cl6 0.00042 0.00015 0.00008
Cl7 0.00005 0.00253 0.00112
Cl8 -0.00067 0.00527 -0.00522
Cl9 0.00018 0.00031 -0.00016
Cl10 0.00034 -0.00017 -0.00003
Cl11 0.00033 -0.00011 0.00046
Cl12 0.00164 0.00034 -0.00032
Cl13 -0.00074 0.00043 0.00122
Cl14 0.00049 -0.00021 -0.00016
Cl15 -0.00022 0.00092 0.00090
Cl16 0.00456 -0.00119 0.00312
Cl17 0.00047 -0.00021 -0.00020
Cl18 -0.00061 -0.00042 -0.00030
Cl19 -0.00044 -0.00141 0.00186
Cl20 0.00003 -0.00014 0.00003
Cl21 -0.00022 0.00016 -0.00024
Cl22 -0.00005 0.00044 -0.00049
Cl23 -0.00072 0.00038 -0.00017
Cl24 -0.00008 0.00014 -0.00013
Cl25 0.00004 -0.00035 0.00010
Cl26 -0.00005 0.00004 0.00041
Cl27 0.00009 0.00024 0.00004
Cl28 0.00006 -0.00021 -0.00014
Cl29 0.00050 -0.00018 0.00046
Cl30 0.00001 0.00025 0.00020
Cl31 0.00004 -0.00008 0.00015
Cl32 0.00025 0.00008 0.00059
Cl33 0.00004 -0.00008 0.00014
Cl34 0.00011 0.00016 -0.00009
Cl35 0.00021 0.00029 -0.00049
Cl36 -0.00054 0.00047 -0.00042
Rb1 0.00015 -0.00007 -0.00045
Rb2 -0.00061 0.00009 0.00041
Rb3 0.00007 -0.00079 0.00020
Rb4 0.00141 -0.00009 -0.00087
V1 0.01348 0.01378 0.00136
V2 -0.00108 0.00006 -0.00010
V3 -0.00089 -0.00039 -0.00209
V4 -0.00031 0.00034 0.00056
V5 0.00021 -0.00002 -0.00078
V6 0.00076 -0.00003 0.00026
V7 0.01664 -0.01024 0.01273
V8 0.00003 -0.00109 0.00016
V9 -0.00012 0.00030 -0.00013
V10 -0.00016 -0.00043 0.00005
V11 -0.00017 0.00027 0.00002
V12 -0.00032 -0.00038 -0.00009
Tl1 -0.00069 0.00068 -0.00192
Tl2 0.00265 0.00278 0.00108
Tl3 -0.00046 0.00008 -0.00007
Tl4 0.00052 0.00002 -0.00027
K1 -0.00022 0.00068 0.00080
K2 0.00035 0.00017 0.00059
K3 0.00019 0.00036 -0.00005
K4 -0.00038 0.00002 0.00005

Cl5 moved by -0.01500 0.00001 0.00005; energy -139168.411357
Cl1 -0.00519 -0.00311 -0.00159
Cl2 0.00109 0.00536 0.00058
Cl3 -0.00223 0.00377 -0.00041
Cl4 0.00059 -0.00104 -0.00148
Cl5 0.04369 0.00729 0.02011
Cl6 -0.00048 -0.00022 0.00052
Cl7 0.00028 -0.00267 -0.00023
Cl8 0.00076 -0.00498 0.00508
Cl9 -0.00022 -0.00053 0.00077
Cl10 0.00013 0.00031 0.00034
Cl11 -0.00004 -0.00011 0.00037
Cl12 -0.00109 -0.00030 0.00009
Cl13 0.00005 -0.00055 -0.00170
Cl14 -0.00052 -0.00005 -0.00039
Cl15 -0.00002 -0.00108 -0.00137
Cl16 -0.00549 0.00099 -0.00332
Cl17 -0.00019 -0.00038 -0.00056
Cl18 0.00010 0.00018 -0.00015
Cl19 -0.00018 0.00127 -0.00212
Cl20 -0.00012 -0.00018 -0.00082
Cl21 -0.00025 0.00026 -0.00015
Cl22 -0.00025 -0.00013 -0.00029
Cl23 0.00024 -0.00080 0.00013
Cl24 0.00006 0.00013 -0.00038
Cl25 0.00005 -0.00023 -0.00005
Cl26 -0.00016 -0.00046 -0.00032
Cl27 0.00007 0.00019 0.00007
Cl28 0.00008 -0.00024 -0.00045
Cl29 -0.00024 -0.00017 -0.00024
Cl30 0.00013 0.00040 -0.00031
Cl31 -0.00009 -0.00015 -0.00014
Cl32 -0.00070 -0.00031 0.00029
Cl33 0.00012 0.00000 -0.00024
Cl34 0.00019 0.00010 -0.00016
Cl35 0.00032 0.00024 -0.00057
Cl36 0.00051 -0.00016 0.00108
Rb1 0.00000 0.00009 -0.00044
Rb2 0.00095 0.00006 -0.00046
Rb3 -0.00051 0.00019 -0.00011
Rb4 -0.00115 0.00033 0.00032
V1 -0.01369 -0.01299 -0.00154
V2 0.00074 0.00030 -0.00062
V3 0.00022 0.00125 0.00068
V4 0.00008 -0.00038 -0.00067
V5 0.00112 0.00030 0.00186
V6 -0.00002 0.00040 0.00062
V7 -0.01640 0.01080 -0.01323
V8 -0.00017 -0.00027 0.00090
V9 0.00041 0.00045 0.00039
V10 -0.00020 -0.00055 0.00006
V11 0.00029 0.00014 0.00045
V12 -0.00035 -0.00011 -0.00055
Tl1 0.00013 -0.00083 0.00052
Tl2 -0.00256 -0.00255 -0.00180
Tl3 0.00003 -0.00018 0.00048
Tl4 -0.00008 0.00085 0.00008
K1 0.00062 -0.00045 -0.00034
K2 -0.00020 -0.00001 0.00026
K3 0.00008 0.00051 0.00089
K4 -0.00023 0.00000 0.00027

Cl5 moved by 0.00461 0.01428 0.00000; energy -139168.410940
Cl1 0.00414 -0.00015 0.00178
Cl2 -0.00478 0.00811 -0.00106
Cl3 -0.00301 0.00298 -0.00106
Cl4 0.00095 0.00071 0.00441
Cl5 -0.02116 -0.09840 0.01214
Cl6 0.00040 -0.00040 -0.00022
Cl7 0.00244 0.00364 0.00207
Cl8 0.00252 0.00663 -0.00808
Cl9 0.00019 0.00090 -0.00077
Cl10 0.00002 0.00137 -0.00019
Cl11 0.00024 0.00015 -0.00011
Cl12 0.00295 0.00116 -0.00028
Cl13 0.00017 -0.00220 0.00117
Cl14 0.00032 -0.00042 -0.00044
Cl15 -0.00023 0.00205 0.00219
Cl16 0.00041 -0.00235 0.00117
Cl17 0.00022 -0.00079 -0.00004
Cl18 -0.00050 0.00042 0.00030
Cl19 -0.00188 -0.00083 -0.00176
Cl20 -0.00001 -0.00025 -0.00021
Cl21 -0.00044 0.00089 -0.00005
Cl22 0.00002 0.00107 -0.00069
Cl23 -0.00083 0.00126 -0.00019
Cl24 -0.00013 0.00033 0.00006
Cl25 0.00002 -0.00027 0.00031
Cl26 0.00004 0.00019 0.00060
Cl27 0.00022 0.00008 -0.00017
Cl28 0.00004 -0.00035 0.00004
Cl29 0.00035 -0.00065 0.00062
Cl30 0.00006 0.00003 0.00021
Cl31 -0.00001 0.00007 0.00010
Cl32 0.00010 0.00017 0.00094
Cl33 -0.00011 0.00013 -0.00010
Cl34 0.00018 0.00050 -0.00054
Cl35 0.00034 0.00054 -0.00079
Cl36 0.00042 0.00157 -0.00335
Rb1 0.00007 -0.00091 -0.00009
Rb2 0.00013 -0.00056 0.00057
Rb3 -0.00022 -0.00232 0.00066
Rb4 0.00017 0.00196 -0.00018
V1 0.01808 0.04798 0.00360
V2 0.00009 -0.00049 0.00065
V3 -0.00176 0.00003 -0.00249
V4 -0.00036 -0.00144 -0.00002
V5 0.00072 0.00121 0.00046
V6 0.00082 -0.00108 -0.00012
V7 -0.00388 0.02298 -0.01332
V8 0.00000 -0.00167 0.00000
V9 -0.00008 0.00030 -0.00053
V10 -0.00019 -0.00030 0.00103
V11 -0.00003 0.00050 -0.00005
V12 -0.00082 -0.00048 0.00037
Tl1 0.00014 0.00152 -0.00038
Tl2 0.00229 0.00337 0.00089
Tl3 -0.00012 -0.00047 0.00070
Tl4 0.00060 -0.00091 -0.00050
K1 0.00070 0.00203 0.00011
K2 0.00018 0.00013 0.00122
K3 0.00018 0.00068 -0.00031
K4 -0.00031 0.00005 -0.00025

Cl5 moved by -0.00461 -0.01428 0.00000; energy -139168.410956
Cl1 -0.00407 0.00024 -0.00109
Cl2 0.00499 -0.00847 0.00164
Cl3 0.00337 -0.00311 0.00168
Cl4 -0.00048 -0.00135 -0.00363
Cl5 0.02013 0.09482 -0.01189
Cl6 -0.00047 0.00034 0.00083
Cl7 -0.00205 -0.00374 -0.00115
Cl8 -0.00236 -0.00627 0.00780
Cl9 -0.00024 -0.00112 0.00141
Cl10 0.00044 -0.00124 0.00050
Cl11 0.00005 -0.00037 0.00094
Cl12 -0.00246 -0.00114 0.00006
Cl13 -0.00086 0.00211 -0.00165
Cl14 -0.00035 0.00016 -0.00011
Cl15 -0.00001 -0.00224 -0.00270
Cl16 -0.00118 0.00213 -0.00124
Cl17 0.00005 0.00020 -0.00071
Cl18 0.00000 -0.00067 -0.00076
Cl19 0.00124 0.00066 0.00152
Cl20 -0.00008 -0.00007 -0.00057
Cl21 -0.00003 -0.00048 -0.00034
Cl22 -0.00031 -0.00077 -0.00010
Cl23 0.00036 -0.00168 0.00016
Cl24 0.00011 -0.00006 -0.00057
Cl25 0.00007 -0.00031 -0.00026
Cl26 -0.00025 -0.00061 -0.00050
Cl27 -0.00007 0.00036 0.00028
Cl28 0.00010 -0.00010 -0.00063
Cl29 -0.00008 0.00029 -0.00041
Cl30 0.00007 0.00062 -0.00033
Cl31 -0.00004 -0.00030 -0.00008
Cl32 -0.00056 -0.00041 -0.00006
Cl33 0.00027 -0.00022 -0.00001
Cl34 0.00013 -0.00024 0.00029
Cl35 0.00018 -0.00001 -0.00027
Cl36 -0.00045 -0.00129 0.00411
Rb1 0.00007 0.00093 -0.00080
Rb2 0.00021 0.00072 -0.00062
Rb3 -0.00021 0.00173 -0.00056
Rb4 0.00016 -0.00177 -0.00045
V1 -0.01666 -0.04383 -0.00321
V2 -0.00042 0.00085 -0.00138
V3 0.00107 0.00086 0.00107
V4 0.00013 0.00141 -0.00010
V5 0.00062 -0.00093 0.00060
V6 -0.00010 0.00146 0.00101
V7 0.00392 -0.02259 0.01282
V8 -0.00014 0.00033 0.00107
V9 0.00037 0.00045 0.00079
V10 -0.00016 -0.00068 -0.00093
V11 0.00016 -0.00010 0.00052
V12 0.00015 -0.00002 -0.00102
Tl1 -0.00069 -0.00169 -0.00100
Tl2 -0.00239 -0.00335 -0.00171
Tl3 -0.00032 0.00037 -0.00029
Tl4 -0.00016 0.00180 0.00030
K1 -0.00041 -0.00181 0.00041
K2 -0.00004 0.00004 -0.00037
K3 0.00009 0.00019 0.00115
K4 -0.00030 -0.00004 0.00058

Cl5 moved by 0.00334 0.00525 0.01365; energy -139168.411262
Cl1 0.00386 0.00096 0.00065
Cl2 -0.00276 0.00300 -0.00311
Cl3 0.00041 -0.00104 -0.00070
Cl4 0.00235 0.00401 0.00491
Cl5 -0.03025 -0.01976 -0.04720
Cl6 0.00014 -0.00050 -0.00029
Cl7 0.00155 0.00293 -0.00013
Cl8 -0.00232 -0.00383 -0.00108
Cl9 0.00018 0.00039 -0.00059
Cl10 0.00017 0.00045 -0.00025
Cl11 0.00018 -0.00017 0.00040
Cl12 0.00199 0.00071 -0.00058
Cl13 0.00183 -0.00034 0.00512
Cl14 0.00034 -0.00024 0.00009
Cl15 -0.00016 0.00114 0.00116
Cl16 0.00268 -0.00072 0.00041
Cl17 0.00049 -0.00018 0.00012
Cl18 -0.00041 0.00055 -0.00014
Cl19 0.00104 -0.00240 0.00119
Cl20 0.00016 -0.00020 0.00050
Cl21 -0.00035 0.00039 -0.00029
Cl22 -0.00015 0.00025 -0.00031
Cl23 -0.00066 0.00065 -0.00039
Cl24 -0.00007 0.00018 0.00017
Cl25 -0.00002 0.00008 0.00069
Cl26 0.00009 0.00026 0.00063
Cl27 -0.00003 0.00002 0.00035
Cl28 -0.00007 -0.00015 0.00037
Cl29 0.00037 -0.00009 0.00072
Cl30 0.00014 0.00019 0.00053
Cl31 0.00007 -0.00002 0.00042
Cl32 0.00011 0.00028 0.00068
Cl33 0.00019 -0.00015 0.00043
Cl34 0.00002 -0.00007 0.00019
Cl35 0.00025 0.00024 -0.00014
Cl36 -0.00101 -0.00203 0.00291
Rb1 0.00004 -0.00014 -0.00028
Rb2 -0.00007 0.00005 0.00093
Rb3 -0.00022 -0.00088 0.00067
Rb4 0.00031 0.00091 0.00045
V1 0.00929 0.02165 0.00964
V2 -0.00053 0.00015 0.00045
V3 -0.00183 -0.00038 -0.00159
V4 -0.00017 -0.00050 0.00097
V5 -0.00074 0.00036 -0.00043
V6 0.00058 -0.00046 0.00018
V7 0.01170 -0.00973 0.02477
V8 -0.00016 -0.00107 -0.00038
V9 -0.00009 0.00000 -0.00079
V10 -0.00024 -0.00045 -0.00081
V11 -0.00016 0.00006 -0.00072
V12 0.00017 0.00014 -0.00014
Tl1 -0.00119 0.00124 -0.00185
Tl2 0.00272 0.00359 0.00213
Tl3 -0.00036 0.00026 -0.00052
Tl4 0.00061 -0.00065 -0.00052
K1 -0.00009 0.00073 0.00166
K2 0.00035 0.00039 -0.00013
K3 0.00011 0.00008 -0.00076
K4 -0.00029 -0.00012 -0.00037

Cl5 moved by -0.00334 -0.00525 -0.01365; energy -139168.411256
Cl1 -0.00375 -0.00083 0.00003
Cl2 0.00307 -0.00355 0.00369
Cl3 -0.00015 0.00099 0.00127
Cl4 -0.00181 -0.00448 -0.00402
Cl5 0.03073 0.01827 0.04820
Cl6 -0.00020 0.00044 0.00089
Cl7 -0.00119 -0.00305 0.00099
Cl8 0.00242 0.00404 0.00099
Cl9 -0.00023 -0.00061 0.00121
Cl10 0.00029 -0.00031 0.00055
Cl11 0.00011 -0.00005 0.00042
Cl12 -0.00146 -0.00067 0.00036
Cl13 -0.00260 0.00024 -0.00580
Cl14 -0.00037 -0.00002 -0.00064
Cl15 -0.00008 -0.00130 -0.00163
Cl16 -0.00350 0.00049 -0.00050
Cl17 -0.00022 -0.00042 -0.00087
Cl18 -0.00010 -0.00080 -0.00032
Cl19 -0.00169 0.00227 -0.00144
Cl20 -0.00025 -0.00012 -0.00128
Cl21 -0.00013 0.00003 -0.00010
Cl22 -0.00015 0.00005 -0.00048
Cl23 0.00018 -0.00107 0.00035
Cl24 0.00005 0.00009 -0.00067
Cl25 0.00012 -0.00065 -0.00063
Cl26 -0.00030 -0.00067 -0.00053
Cl27 0.00018 0.00041 -0.00024
Cl28 0.00021 -0.00030 -0.00095
Cl29 -0.00010 -0.00027 -0.00050
Cl30 0.00000 0.00046 -0.00064
Cl31 -0.00012 -0.00021 -0.00040
Cl32 -0.00056 -0.00051 0.00020
Cl33 -0.00003 0.00006 -0.00053
Cl34 0.00028 0.00033 -0.00045
Cl35 0.00027 0.00029 -0.00092
Cl36 0.00095 0.00229 -0.00220
Rb1 0.00011 0.00015 -0.00061
Rb2 0.00041 0.00010 -0.00098
Rb3 -0.00021 0.00028 -0.00058
Rb4 -0.00004 -0.00068 -0.00103
V1 -0.00915 -0.02029 -0.00987
V2 0.00020 0.00021 -0.00117
V3 0.00114 0.00125 0.00019
V4 -0.00006 0.00046 -0.00109
V5 0.00209 -0.00008 0.00149
V6 0.00016 0.00083 0.00071
V7 -0.01183 0.01072 -0.02553
V8 0.00002 -0.00029 0.00143
V9 0.00038 0.00075 0.00104
V10 -0.00012 -0.00054 0.00092
V11 0.00029 0.00034 0.00119
V12 -0.00084 -0.00064 -0.00050
Tl1 0.00062 -0.00138 0.00045
Tl2 -0.00274 -0.00346 -0.00285
Tl3 -0.00007 -0.00037 0.00093
Tl4 -0.00017 0.00152 0.00033
K1 0.00040 -0.00049 -0.00114
K2 -0.00021 -0.00023 0.00098
K3 0.00017 0.00079 0.00160
K4 -0.00032 0.00014 0.00069

Cl6 moved by 0.01500 -0.00001 -0.00005; energy -139168.411346
Cl1 0.00203 -0.00310 0.00094
Cl2 0.00025 0.00005 0.00027
Cl3 0.00540 0.00309 0.00190
Cl4 0.00078 -0.00072 0.00051
Cl5 0.00055 0.00042 0.00010
Cl6 -0.04528 -0.01246 -0.02161
Cl7 0.00027 -0.00041 0.00045
Cl8 0.00020 0.00020 0.00001
Cl9 -0.00074 -0.00595 0.00009
Cl10 0.00010 0.00255 0.00078
Cl11 -0.00050 0.00431 -0.00424
Cl12 -0.00024 0.00070 0.00173
Cl13 -0.00031 0.00030 -0.00054
Cl14 -0.00008 -0.00014 -0.00027
Cl15 -0.00018 -0.00070 -0.00085
Cl16 -0.00086 0.00019 -0.00081
Cl17 0.00005 -0.00037 -0.00032
Cl18 0.00048 -0.00032 -0.00015
Cl19 -0.00038 0.00003 -0.00013
Cl20 -0.00015 -0.00020 -0.00049
Cl21 -0.00011 0.00036 0.00011
Cl22 -0.00010 0.00013 -0.00035
Cl23 0.00043 -0.00043 0.00016
Cl24 -0.00005 0.00013 -0.00031
Cl25 0.00002 -0.00007 0.00021
Cl26 -0.00012 -0.00032 -0.00006
Cl27 -0.00023 0.00076 0.00178
Cl28 0.00007 -0.00023 -0.00034
Cl29 -0.00023 -0.00039 0.00005
Cl30 0.00084 0.00040 -0.00061
Cl31 0.00006 0.00006 -0.00010
Cl32 -0.00035 0.00002 0.00038
Cl33 0.00067 0.00026 -0.00041
Cl34 0.00007 -0.00113 0.00194
Cl35 0.00036 0.00032 -0.00027
Cl36 0.00654 -0.00069 0.00385
Rb1 -0.00070 0.00010 -0.00013
Rb2 0.00020 0.00001 -0.00013
Rb3 0.00002 -0.00044 -0.00008
Rb4 0.00383 0.00567 0.00211
V1 -0.00084 -0.00006 -0.00036
V2 0.01464 0.01652 0.00190
V3 -0.00029 0.00082 -0.00036
V4 -0.00080 -0.00067 -0.00147
V5 0.00080 0.00014 0.00069
V6 0.00002 0.00038 0.00045
V7 0.00016 -0.00026 0.00007
V8 -0.00024 -0.00055 0.00087
V9 0.00026 0.00036 0.00017
V10 -0.00098 -0.00095 -0.00114
V11 0.00014 0.00009 0.00025
V12 0.01527 -0.01030 0.01232
Tl1 -0.00137 0.00034 0.00025
Tl2 0.00038 0.00077 0.00059
Tl3 0.00022 0.00007 0.00039
Tl4 0.00069 0.00021 0.00003
K1 -0.00025 0.00057 -0.00061
K2 -0.00013 0.00011 0.00034
K3 0.00012 0.00051 0.00057
K4 -0.00034 -0.00010 -0.00008

Cl6 moved by -0.01500 0.00001 0.00005; energy -139168.411347
Cl1 -0.00197 0.00329 -0.00025
Cl2 0.00005 -0.00052 0.00032
Cl3 -0.00525 -0.00329 -0.00136
Cl4 -0.00030 0.00012 0.00027
Cl5 -0.00035 -0.00022 0.00018
Cl6 0.04523 0.01321 0.02170
Cl7 0.00008 0.00028 0.00045
Cl8 -0.00007 0.00008 -0.00016
Cl9 0.00066 0.00573 0.00054
Cl10 0.00039 -0.00241 -0.00047
Cl11 0.00082 -0.00453 0.00505
Cl12 0.00082 -0.00064 -0.00193
Cl13 -0.00040 -0.00042 0.00002
Cl14 0.00006 -0.00012 -0.00028
Cl15 -0.00007 0.00054 0.00039
Cl16 0.00005 -0.00045 0.00074
Cl17 0.00022 -0.00022 -0.00044
Cl18 -0.00098 0.00008 -0.00030
Cl19 -0.00027 -0.00017 -0.00013
Cl20 0.00005 -0.00012 -0.00030
Cl21 -0.00036 0.00006 -0.00050
Cl22 -0.00020 0.00018 -0.00044
Cl23 -0.00091 0.00002 -0.00019
Cl24 0.00002 0.00014 -0.00020
Cl25 0.00007 -0.00050 -0.00015
Cl26 -0.00009 -0.00009 0.00016
Cl27 0.00035 -0.00033 -0.00171
Cl28 0.00007 -0.00023 -0.00024
Cl29 0.00050 0.00003 0.00017
Cl30 -0.00072 0.00025 0.00051
Cl31 -0.00010 -0.00028 0.00011
Cl32 -0.00011 -0.00025 0.00050
Cl33 -0.00051 -0.00035 0.00031
Cl34 0.00021 0.00139 -0.00219
Cl35 0.00016 0.00021 -0.00079
Cl36 -0.00645 0.00093 -0.00306
Rb1 0.00085 -0.00008 -0.00076
Rb2 0.00014 0.00013 0.00008
Rb3 -0.00046 -0.00018 0.00018
Rb4 -0.00343 -0.00526 -0.00269
V1 0.00050 0.00036 0.00008
V2 -0.01511 -0.01672 -0.00272
V3 -0.00040 0.00005 -0.00106
V4 0.00055 0.00063 0.00136
V5 0.00055 0.00015 0.00038
V6 0.00072 -0.00001 0.00043
V7 0.00023 0.00047 -0.00009
V8 0.00010 -0.00081 0.00017
V9 0.00004 0.00039 0.00008
V10 0.00065 -0.00003 0.00124
V11 -0.00002 0.00031 0.00023
V12 -0.01580 0.00946 -0.01249
Tl1 0.00071 -0.00047 -0.00159
Tl2 -0.00019 -0.00044 -0.00133
Tl3 -0.00066 -0.00018 0.00003
Tl4 -0.00025 0.00065 -0.00022
K1 0.00052 -0.00031 0.00115
K2 0.00027 0.00005 0.00052
K3 0.00015 0.00036 0.00027
K4 -0.00027 0.00012 0.00040

Cl6 moved by 0.00461 0.01428 0.00000; energy -139168.410880
Cl1 -0.00331 0.00330 -0.00042
Cl2 0.00017 0.00043 0.00001
Cl3 0.00396 -0.00047 0.00119
Cl4 0.00067 0.00024 0.00056
Cl5 0.00042 -0.00023 -0.00025
Cl6 -0.02558 -0.10384 0.00922
Cl7 -0.00003 0.00105 0.00040
Cl8 0.00009 0.00035 -0.00040
Cl9 -0.00458 0.00789 -0.00091
Cl10 0.00242 0.00346 0.00153
Cl11 0.00235 0.00565 -0.00690
Cl12 0.00068 0.00079 0.00362
Cl13 -0.00023 -0.00027 -0.00048
Cl14 -0.00013 -0.00003 -0.00054
Cl15 -0.00017 -0.00023 -0.00017
Cl16 0.00034 0.00135 -0.00401
Cl17 0.00003 -0.00060 -0.00034
Cl18 0.00009 -0.00040 0.00016
Cl19 -0.00035 0.00036 -0.00062
Cl20 -0.00004 -0.00005 -0.00086
Cl21 -0.00005 0.00051 0.00027
Cl22 -0.00005 0.00029 -0.00036
Cl23 0.00016 -0.00020 0.00041
Cl24 -0.00001 0.00004 0.00003
Cl25 0.00014 0.00045 0.00049
Cl26 -0.00036 0.00032 0.00011
Cl27 0.00072 -0.00162 0.00195
Cl28 0.00009 -0.00012 -0.00020
Cl29 -0.00017 0.00028 0.00051
Cl30 0.00011 0.00015 0.00019
Cl31 0.00016 0.00050 -0.00028
Cl32 -0.00022 0.00070 0.00044
Cl33 0.00025 -0.00040 0.00005
Cl34 -0.00112 -0.00083 -0.00141
Cl35 0.00029 0.00019 -0.00038
Cl36 0.00103 -0.00192 0.00178
Rb1 -0.00001 -0.00027 0.00003
Rb2 0.00011 -0.00084 0.00019
Rb3 0.00003 -0.00109 -0.00038
Rb4 0.00665 0.00967 0.00352
V1 0.00049 -0.00057 0.00009
V2 0.01924 0.05003 0.00413
V3 -0.00016 -0.00089 -0.00109
V4 -0.00145 -0.00023 -0.00158
V5 0.00066 0.00035 0.00182
V6 0.00010 0.00015 -0.00006
V7 -0.00040 -0.00031 0.00058
V8 -0.00015 -0.00051 0.00032
V9 0.00014 -0.00053 -0.00018
V10 -0.00019 0.00036 -0.00024
V11 0.00008 -0.00015 0.00030
V12 -0.00472 0.02292 -0.01427
Tl1 0.00123 0.00194 -0.00137
Tl2 -0.00025 0.00292 0.00053
Tl3 -0.00009 0.00011 0.00111
Tl4 0.00042 -0.00157 0.00075
K1 0.00058 0.00101 0.00078
K2 0.00011 -0.00006 0.00074
K3 0.00018 0.00042 0.00023
K4 -0.00030 0.00005 -0.00036

Cl6 moved by -0.00461 -0.01428 0.00000; energy -139168.410862
Cl1 0.00331 -0.00313 0.00109
Cl2 0.00013 -0.00089 0.00057
Cl3 -0.00367 0.00041 -0.00061
Cl4 -0.00017 -0.00085 0.00022
Cl5 -0.00022 0.00042 0.00052
Cl6 0.02671 0.10745 -0.00858
Cl7 0.00038 -0.00119 0.00049
Cl8 0.00004 -0.00008 0.00025
Cl9 0.00463 -0.00824 0.00154
Cl10 -0.00199 -0.00337 -0.00125
Cl11 -0.00210 -0.00596 0.00785
Cl12 -0.00012 -0.00072 -0.00385
Cl13 -0.00048 0.00013 -0.00003
Cl14 0.00010 -0.00023 -0.00001
Cl15 -0.00007 0.00009 -0.00027
Cl16 -0.00114 -0.00157 0.00383
Cl17 0.00024 0.00000 -0.00041
Cl18 -0.00061 0.00016 -0.00061
Cl19 -0.00029 -0.00050 0.00036
Cl20 -0.00005 -0.00026 0.00007
Cl21 -0.00042 -0.00009 -0.00066
Cl22 -0.00025 0.00003 -0.00044
Cl23 -0.00065 -0.00020 -0.00045
Cl24 -0.00001 0.00023 -0.00054
Cl25 -0.00004 -0.00101 -0.00043
Cl26 0.00015 -0.00073 -0.00001
Cl27 -0.00058 0.00203 -0.00188
Cl28 0.00004 -0.00033 -0.00038
Cl29 0.00043 -0.00064 -0.00028
Cl30 0.00002 0.00049 -0.00031
Cl31 -0.00021 -0.00072 0.00029
Cl32 -0.00024 -0.00093 0.00045
Cl33 -0.00009 0.00032 -0.00016
Cl34 0.00142 0.00111 0.00114
Cl35 0.00023 0.00035 -0.00069
Cl36 -0.00109 0.00221 -0.00111
Rb1 0.00016 0.00027 -0.00091
Rb2 0.00024 0.00098 -0.00024
Rb3 -0.00047 0.00046 0.00048
Rb4 -0.00589 -0.00886 -0.00391
V1 -0.00083 0.00087 -0.00037
V2 -0.02146 -0.05369 -0.00556
V3 -0.00053 0.00175 -0.00033
V4 0.00123 0.00017 0.00148
V5 0.00069 -0.00006 -0.00074
V6 0.00065 0.00021 0.00094
V7 0.00078 0.00052 -0.00059
V8 0.00001 -0.00086 0.00074
V9 0.00016 0.00127 0.00043
V10 -0.00015 -0.00134 0.00036
V11 0.00005 0.00055 0.00017
V12 0.00436 -0.02357 0.01407
Tl1 -0.00179 -0.00205 -0.00003
Tl2 0.00039 -0.00255 -0.00122
Tl3 -0.00035 -0.00023 -0.00069
Tl4 0.00001 0.00242 -0.00095
K1 -0.00031 -0.00074 -0.00025
K2 0.00004 0.00022 0.00013
K3 0.00010 0.00046 0.00061
K4 -0.00031 -0.00003 0.00068

Cl6 moved by 0.00334 0.00525 0.01365; energy -139168.411229
Cl1 0.00013 -0.00065 -0.00050
Cl2 0.00014 -0.00005 -0.00004
Cl3 0.00383 0.00068 0.00008
Cl4 0.00053 0.00023 -0.00001
Cl5 0.00006 -0.00042 -0.00037
Cl6 -0.03461 -0.02453 -0.04921
Cl7 0.00016 0.00021 0.00014
Cl8 0.00000 0.00009 -0.00012
Cl9 -0.00274 0.00294 -0.00304
Cl10 0.00152 0.00295 -0.00066
Cl11 -0.00221 -0.00394 -0.00039
Cl12 0.00216 0.00433 0.00435
Cl13 -0.00042 -0.00048 0.00017
Cl14 0.00007 -0.00031 0.00006
Cl15 -0.00018 0.00065 0.00083
Cl16 -0.00128 -0.00213 0.00230
Cl17 0.00020 -0.00048 0.00011
Cl18 -0.00037 0.00011 0.00049
Cl19 -0.00034 -0.00038 0.00027
Cl20 -0.00008 -0.00032 -0.00012
Cl21 -0.00004 0.00068 0.00039
Cl22 -0.00005 0.00034 0.00008
Cl23 -0.00011 0.00043 0.00016
Cl24 -0.00014 0.00027 0.00045
Cl25 0.00009 0.00019 0.00039
Cl26 -0.00022 -0.00012 -0.00010
Cl27 0.00216 -0.00013 0.00651
Cl28 0.00005 -0.00021 0.00004
Cl29 -0.00003 0.00044 0.00013
Cl30 0.00028 0.00067 0.00064
Cl31 0.00002 -0.00023 0.00007
Cl32 -0.00022 0.00029 0.00012
Cl33 0.00044 -0.00017 0.00050
Cl34 0.00148 -0.00222 0.00132
Cl35 0.00050 0.00029 0.00035
Cl36 0.00324 -0.00066 0.00105
Rb1 -0.00023 0.00022 0.00053
Rb2 0.00008 -0.00012 0.00004
Rb3 0.00003 -0.00101 -0.00029
Rb4 0.00527 0.00724 0.00303
V1 -0.00018 0.00010 0.00037
V2 0.01084 0.02427 0.01022
V3 -0.00026 -0.00005 0.00012
V4 -0.00145 -0.00078 -0.00070
V5 0.00050 0.00032 -0.00022
V6 0.00021 -0.00039 -0.00056
V7 0.00061 0.00047 0.00011
V8 -0.00032 -0.00106 -0.00061
V9 0.00011 -0.00008 0.00002
V10 -0.00161 -0.00038 -0.00116
V11 -0.00005 0.00021 -0.00037
V12 0.01151 -0.01019 0.02447
Tl1 -0.00005 0.00042 0.00070
Tl2 0.00126 0.00067 -0.00039
Tl3 0.00023 0.00052 -0.00078
Tl4 0.00029 0.00006 0.00075
K1 -0.00052 0.00105 -0.00055
K2 -0.00002 0.00037 -0.00007
K3 0.00016 0.00026 -0.00010
K4 -0.00032 -0.00049 -0.00098

Cl6 moved by -0.00334 -0.00525 -0.01365; energy -139168.411223
Cl1 -0.00002 0.00074 0.00121
Cl2 0.00015 -0.00042 0.00063
Cl3 -0.00357 -0.00077 0.00053
Cl4 -0.00004 -0.00084 0.00079
Cl5 0.00013 0.00062 0.00066
Cl6 0.03429 0.02612 0.04904
Cl7 0.00019 -0.00035 0.00075
Cl8 0.00012 0.00019 -0.00003
Cl9 0.00268 -0.00308 0.00366
Cl10 -0.00106 -0.00283 0.00099
Cl11 0.00252 0.00377 0.00115
Cl12 -0.00167 -0.00444 -0.00471
Cl13 -0.00028 0.00035 -0.00068
Cl14 -0.00010 0.00005 -0.00062
Cl15 -0.00006 -0.00080 -0.00129
Cl16 0.00050 0.00193 -0.00242
Cl17 0.00007 -0.00012 -0.00086
Cl18 -0.00014 -0.00035 -0.00095
Cl19 -0.00031 0.00023 -0.00053
Cl20 -0.00001 0.00000 -0.00067
Cl21 -0.00043 -0.00026 -0.00078
Cl22 -0.00025 -0.00003 -0.00087
Cl23 -0.00038 -0.00084 -0.00019
Cl24 0.00012 0.00000 -0.00095
Cl25 0.00000 -0.00076 -0.00034
Cl26 0.00001 -0.00029 0.00020
Cl27 -0.00195 0.00054 -0.00622
Cl28 0.00009 -0.00024 -0.00063
Cl29 0.00030 -0.00079 0.00009
Cl30 -0.00015 -0.00002 -0.00075
Cl31 -0.00007 0.00000 -0.00006
Cl32 -0.00024 -0.00052 0.00077
Cl33 -0.00028 0.00009 -0.00061
Cl34 -0.00117 0.00245 -0.00158
Cl35 0.00003 0.00024 -0.00141
Cl36 -0.00326 0.00093 -0.00037
Rb1 0.00038 -0.00021 -0.00142
Rb2 0.00027 0.00026 -0.00009
Rb3 -0.00047 0.00040 0.00038
Rb4 -0.00471 -0.00670 -0.00362
V1 -0.00017 0.00019 -0.00065
V2 -0.01169 -0.02501 -0.01096
V3 -0.00042 0.00092 -0.00153
V4 0.00123 0.00074 0.00057
V5 0.00086 -0.00003 0.00129
V6 0.00054 0.00076 0.00144
V7 -0.00023 -0.00026 -0.00013
V8 0.00018 -0.00030 0.00166
V9 0.00018 0.00083 0.00024
V10 0.00125 -0.00060 0.00128
V11 0.00017 0.00020 0.00085
V12 -0.01168 0.00892 -0.02437
Tl1 -0.00053 -0.00055 -0.00208
Tl2 -0.00110 -0.00034 -0.00033
Tl3 -0.00065 -0.00062 0.00120
Tl4 0.00015 0.00079 -0.00094
K1 0.00079 -0.00080 0.00109
K2 0.00016 -0.00021 0.00094
K3 0.00012 0.00061 0.00094
K4 -0.00029 0.00051 0.00131

Cl7 moved by 0.01500 -0.00001 -0.00005; energy -139168.411354
Cl1 -0.00071 -0.00657 -0.00003
Cl2 0.00533 0.00296 0.00193
Cl3 0.00020 -0.00006 0.00025
Cl4 -0.00051 0.00387 -0.00366
Cl5 0.00000 0.00249 0.00076
Cl6 0.00006 -0.00028 0.00036
Cl7 -0.04440 -0.00570 -0.02017
Cl8 -0.00037 0.00073 0.00141
Cl9 -0.00049 -0.00125 -0.00021
Cl10 0.00065 -0.00014 0.00024
Cl11 0.00023 -0.00063 0.00043
Cl12 0.00047 -0.00011 -0.00014
Cl13 -0.00030 0.00015 -0.00001
Cl14 -0.00001 -0.00013 -0.00023
Cl15 -0.00033 -0.00008 -0.00014
Cl16 0.00007 -0.00002 -0.00004
Cl17 0.00022 -0.00023 -0.00032
Cl18 -0.00015 0.00005 -0.00029
Cl19 0.00004 -0.00021 0.00000
Cl20 -0.00010 -0.00010 -0.00106
Cl21 0.00015 0.00021 -0.00023
Cl22 -0.00042 0.00018 -0.00053
Cl23 0.00137 0.00255 -0.00183
Cl24 -0.00010 0.00000 -0.00015
Cl25 0.00072 -0.00005 0.00007
Cl26 -0.00064 0.00052 0.00185
Cl27 0.00016 0.00010 0.00005
Cl28 0.00022 -0.00012 0.00008
Cl29 -0.00005 -0.00169 0.00225
Cl30 0.00000 0.00039 -0.00015
Cl31 0.00072 0.00009 -0.00004
Cl32 0.00525 -0.00141 0.00415
Cl33 0.00004 -0.00007 0.00001
Cl34 0.00009 0.00022 -0.00010
Cl35 0.00023 0.00024 -0.00024
Cl36 -0.00010 0.00018 0.00029
Rb1 -0.00036 -0.00111 -0.00086
Rb2 0.00157 -0.00032 -0.00041
Rb3 0.00289 -0.00199 0.00423
Rb4 -0.00064 0.00027 0.00002
V1 0.01572 0.01587 0.00250
V2 -0.00016 0.00057 -0.00037
V3 0.01406 -0.00930 0.01044
V4 -0.00090 0.00001 -0.00019
V5 0.00047 0.00010 0.00067
V6 0.00040 0.00020 0.00088
V7 -0.00030 -0.00061 -0.00117
V8 0.00023 -0.00071 0.00048
V9 -0.00055 -0.00006 -0.00150
V10 -0.00022 -0.00051 -0.00007
V11 -0.00031 0.00005 0.00026
V12 -0.00029 -0.00007 -0.00022
Tl1 0.00026 0.00033 -0.00083
Tl2 0.00003 -0.00027 -0.00041
Tl3 -0.00030 0.00010 0.00023
Tl4 0.00053 0.00067 0.00096
K1 0.00036 0.00014 0.00047
K2 0.00008 -0.00002 0.00011
K3 0.00042 0.00046 0.00017
K4 -0.00045 0.00008 0.00006

Cl7 moved by -0.01500 0.00001 0.00005; energy -139168.411349
Cl1 0.00076 0.00668 0.00073
Cl2 -0.00516 -0.00354 -0.00138
Cl3 0.00009 -0.00001 0.00033
Cl4 0.00103 -0.00449 0.00443
Cl5 0.00022 -0.00229 -0.00047
Cl6 -0.00012 0.00021 0.00024
Cl7 0.04467 0.00651 0.02093
Cl8 0.00051 -0.00044 -0.00153
Cl9 0.00046 0.00101 0.00081
Cl10 -0.00019 0.00029 0.00006
Cl11 0.00006 0.00042 0.00039
Cl12 0.00008 0.00015 -0.00008
Cl13 -0.00040 -0.00028 -0.00050
Cl14 -0.00001 -0.00014 -0.00032
Cl15 0.00009 -0.00007 -0.00032
Cl16 -0.00088 -0.00024 -0.00005
Cl17 0.00005 -0.00036 -0.00043
Cl18 -0.00036 -0.00029 -0.00016
Cl19 -0.00068 0.00006 -0.00026
Cl20 0.00001 -0.00022 0.00029
Cl21 -0.00063 0.00022 -0.00016
Cl22 0.00012 0.00013 -0.00026
Cl23 -0.00185 -0.00291 0.00176
Cl24 0.00007 0.00027 -0.00036
Cl25 -0.00062 -0.00053 -0.00001
Cl26 0.00041 -0.00094 -0.00178
Cl27 -0.00001 0.00033 0.00006
Cl28 -0.00008 -0.00034 -0.00066
Cl29 0.00030 0.00132 -0.00202
Cl30 0.00013 0.00026 0.00003
Cl31 -0.00078 -0.00032 0.00005
Cl32 -0.00557 0.00113 -0.00315
Cl33 0.00012 -0.00001 -0.00011
Cl34 0.00022 0.00004 -0.00016
Cl35 0.00030 0.00029 -0.00083
Cl36 0.00007 0.00012 0.00039
Rb1 0.00051 0.00112 -0.00002
Rb2 -0.00105 0.00042 0.00024
Rb3 -0.00338 0.00146 -0.00429
Rb4 0.00098 -0.00006 -0.00067
V1 -0.01619 -0.01612 -0.00288
V2 -0.00019 -0.00022 -0.00034
V3 -0.01462 0.00986 -0.01142
V4 0.00067 -0.00007 0.00008
V5 0.00088 0.00019 0.00040
V6 0.00035 0.00017 0.00000
V7 0.00065 0.00082 0.00115
V8 -0.00037 -0.00066 0.00057
V9 0.00086 0.00082 0.00174
V10 -0.00013 -0.00048 0.00018
V11 0.00044 0.00036 0.00021
V12 -0.00038 -0.00043 -0.00042
Tl1 -0.00082 -0.00048 -0.00056
Tl2 0.00009 0.00061 -0.00028
Tl3 -0.00013 -0.00021 0.00018
Tl4 -0.00015 0.00022 -0.00111
K1 -0.00009 0.00011 0.00006
K2 0.00006 0.00018 0.00074
K3 -0.00015 0.00042 0.00067
K4 -0.00016 -0.00006 0.00027

Cl7 moved by 0.00461 0.01428 0.00000; energy -139168.410956
Cl1 -0.00403 0.00779 -0.00076
Cl2 0.00395 -0.00047 0.00147
Cl3 0.00004 0.00070 0.00051
Cl4 0.00270 0.00530 -0.00620
Cl5 0.00252 0.00370 0.00172
Cl6 -0.00033 0.00112 0.00022
Cl7 -0.01857 -0.09540 0.01499
Cl8 0.00074 0.00089 0.00356
Cl9 -0.00206 0.00663 0.00232
Cl10 0.00014 0.00005 0.00024
Cl11 -0.00010 0.00023 0.00069
Cl12 0.00046 0.00046 -0.00021
Cl13 -0.00017 0.00035 0.00015
Cl14 -0.00012 -0.00015 -0.00002
Cl15 -0.00021 0.00017 -0.00046
Cl16 -0.00022 0.00013 0.00032
Cl17 0.00019 -0.00013 -0.00031
Cl18 -0.00007 0.00051 -0.00054
Cl19 0.00005 -0.00038 0.00033
Cl20 -0.00006 -0.00020 0.00008
Cl21 -0.00022 0.00013 -0.00048
Cl22 -0.00021 -0.00005 -0.00084
Cl23 0.00340 0.00419 -0.00316
Cl24 -0.00002 0.00018 -0.00063
Cl25 0.00008 -0.00073 0.00008
Cl26 0.00051 -0.00195 0.00177
Cl27 0.00008 0.00050 0.00016
Cl28 0.00008 -0.00029 -0.00023
Cl29 -0.00118 -0.00111 -0.00124
Cl30 0.00011 0.00071 -0.00049
Cl31 -0.00010 -0.00027 0.00034
Cl32 0.00090 -0.00211 0.00188
Cl33 0.00013 0.00010 -0.00022
Cl34 0.00024 0.00022 0.00012
Cl35 0.00028 0.00023 -0.00084
Cl36 0.00032 0.00068 0.00029
Rb1 -0.00111 -0.00121 -0.00160
Rb2 -0.00073 0.00180 0.00029
Rb3 -0.00073 0.00070 -0.00077
Rb4 -0.00035 -0.00012 0.00015
V1 0.01875 0.04922 0.00399
V2 0.00084 -0.00068 -0.00035
V3 -0.00525 0.02244 -0.01499
V4 -0.00120 -0.00063 -0.00002
V5 0.00053 0.00008 0.00000
V6 0.00037 0.00012 0.00182
V7 -0.00111 -0.00017 -0.00149
V8 0.00011 -0.00084 0.00102
V9 0.00024 0.00115 0.00002
V10 -0.00034 -0.00085 0.00016
V11 0.00006 0.00031 -0.00001
V12 -0.00039 -0.00132 -0.00137
Tl1 -0.00015 -0.00156 -0.00010
Tl2 -0.00027 -0.00175 -0.00026
Tl3 -0.00027 0.00010 0.00006
Tl4 0.00155 0.00171 -0.00181
K1 0.00039 -0.00079 -0.00030
K2 0.00004 0.00018 -0.00013
K3 0.00019 0.00049 0.00066
K4 -0.00034 -0.00013 0.00041

Cl7 moved by -0.00461 -0.01428 0.00000; energy -139168.410935
Cl1 0.00420 -0.00780 0.00148
Cl2 -0.00365 0.00003 -0.00088
Cl3 0.00025 -0.00077 0.00008
Cl4 -0.00226 -0.00601 0.00710
Cl5 -0.00237 -0.00355 -0.00147
Cl6 0.00027 -0.00118 0.00038
Cl7 0.02041 0.09926 -0.01388
Cl8 -0.00060 -0.00059 -0.00371
Cl9 0.00195 -0.00664 -0.00165
Cl10 0.00032 0.00009 0.00006
Cl11 0.00039 -0.00045 0.00014
Cl12 0.00010 -0.00041 -0.00001
Cl13 -0.00054 -0.00047 -0.00067
Cl14 0.00010 -0.00012 -0.00053
Cl15 -0.00004 -0.00032 0.00001
Cl16 -0.00059 -0.00038 -0.00041
Cl17 0.00008 -0.00047 -0.00045
Cl18 -0.00044 -0.00075 0.00009
Cl19 -0.00069 0.00023 -0.00059
Cl20 -0.00004 -0.00013 -0.00087
Cl21 -0.00026 0.00029 0.00009
Cl22 -0.00009 0.00035 0.00005
Cl23 -0.00377 -0.00447 0.00302
Cl24 0.00000 0.00009 0.00012
Cl25 0.00001 0.00015 -0.00004
Cl26 -0.00074 0.00152 -0.00169
Cl27 0.00007 -0.00006 -0.00006
Cl28 0.00005 -0.00017 -0.00036
Cl29 0.00145 0.00077 0.00145
Cl30 0.00002 -0.00006 0.00037
Cl31 0.00006 0.00004 -0.00033
Cl32 -0.00138 0.00186 -0.00101
Cl33 0.00003 -0.00019 0.00011
Cl34 0.00007 0.00004 -0.00037
Cl35 0.00024 0.00030 -0.00022
Cl36 -0.00035 -0.00038 0.00039
Rb1 0.00124 0.00122 0.00070
Rb2 0.00107 -0.00163 -0.00035
Rb3 0.00030 -0.00131 0.00088
Rb4 0.00069 0.00031 -0.00080
V1 -0.02091 -0.05289 -0.00493
V2 -0.00117 0.00104 -0.00036
V3 0.00486 -0.02172 0.01399
V4 0.00095 0.00059 -0.00010
V5 0.00082 0.00021 0.00108
V6 0.00037 0.00025 -0.00092
V7 0.00149 0.00036 0.00148
V8 -0.00025 -0.00052 0.00003
V9 0.00006 -0.00040 0.00024
V10 -0.00002 -0.00013 -0.00006
V11 0.00006 0.00010 0.00049
V12 -0.00028 0.00082 0.00071
Tl1 -0.00041 0.00140 -0.00130
Tl2 0.00040 0.00209 -0.00041
Tl3 -0.00016 -0.00020 0.00035
Tl4 -0.00111 -0.00081 0.00161
K1 -0.00012 0.00104 0.00084
K2 0.00010 -0.00001 0.00099
K3 0.00008 0.00038 0.00019
K4 -0.00027 0.00015 -0.00009

Cl7 moved by 0.00334 0.00525 0.01365; energy -139168.411255
Cl1 -0.00239 0.00250 -0.00304
Cl2 0.00372 0.00084 0.00038
Cl3 0.00000 0.00001 -0.00008
Cl4 -0.00246 -0.00465 -0.00020
Cl5 0.00159 0.00303 -0.00042
Cl6 -0.00013 0.00032 -0.00001
Cl7 -0.03063 -0.01576 -0.04998
Cl8 0.00222 0.00437 0.00417
Cl9 -0.00115 0.00342 0.00031
Cl10 0.00024 0.00014 -0.00062
Cl11 0.00007 0.00042 0.00039
Cl12 0.00042 -0.00010 -0.00042
Cl13 -0.00007 0.00045 0.00038
Cl14 -0.00019 0.00018 0.00038
Cl15 -0.00023 -0.00024 0.00010
Cl16 -0.00004 0.00024 0.00020
Cl17 0.00030 -0.00024 0.00006
Cl18 -0.00028 -0.00013 -0.00018
Cl19 0.00009 -0.00003 0.00057
Cl20 -0.00014 0.00002 0.00079
Cl21 0.00006 -0.00010 -0.00013
Cl22 -0.00034 -0.00029 0.00032
Cl23 -0.00051 -0.00037 -0.00090
Cl24 -0.00016 -0.00009 0.00018
Cl25 0.00022 -0.00060 0.00062
Cl26 0.00162 -0.00051 0.00603
Cl27 0.00020 0.00010 0.00021
Cl28 0.00026 -0.00022 0.00050
Cl29 0.00136 -0.00281 0.00141
Cl30 0.00013 0.00005 0.00025
Cl31 -0.00012 0.00020 0.00074
Cl32 0.00340 -0.00078 0.00107
Cl33 0.00011 0.00007 0.00026
Cl34 0.00016 0.00046 0.00008
Cl35 0.00028 0.00018 0.00018
Cl36 0.00002 0.00027 0.00023
Rb1 -0.00060 -0.00132 -0.00031
Rb2 -0.00041 0.00072 0.00144
Rb3 0.00342 -0.00212 0.00541
Rb4 -0.00016 0.00044 0.00057
V1 0.01092 0.02314 0.01176
V2 0.00032 0.00007 0.00031
V3 0.01038 -0.01015 0.02278
V4 -0.00010 0.00006 0.00031
V5 0.00044 -0.00022 -0.00047
V6 0.00051 0.00073 0.00027
V7 -0.00143 -0.00080 -0.00083
V8 -0.00011 -0.00036 -0.00032
V9 -0.00117 0.00048 -0.00099
V10 -0.00035 -0.00056 -0.00038
V11 -0.00012 0.00000 -0.00092
V12 -0.00043 -0.00061 -0.00040
Tl1 -0.00012 0.00038 -0.00017
Tl2 -0.00024 -0.00044 -0.00017
Tl3 -0.00012 -0.00016 -0.00058
Tl4 0.00131 -0.00001 0.00033
K1 0.00047 -0.00048 0.00010
K2 0.00003 -0.00026 -0.00081
K3 0.00038 0.00079 -0.00043
K4 -0.00039 0.00030 -0.00031

Cl7 moved by -0.00334 -0.00525 -0.01365; energy -139168.411241
Cl1 0.00245 -0.00229 0.00374
Cl2 -0.00344 -0.00132 0.00023
Cl3 0.00028 -0.00009 0.00067
Cl4 0.00297 0.00409 0.00092
Cl5 -0.00140 -0.00285 0.00072
Cl6 0.00007 -0.00038 0.00061
Cl7 0.03123 0.01737 0.05033
Cl8 -0.00216 -0.00423 -0.00442
Cl9 0.00109 -0.00359 0.00028
Cl10 0.00022 0.00000 0.00092
Cl11 0.00022 -0.00064 0.00043
Cl12 0.00013 0.00015 0.00020
Cl13 -0.00064 -0.00058 -0.00089
Cl14 0.00016 -0.00045 -0.00093
Cl15 -0.00002 0.00009 -0.00055
Cl16 -0.00077 -0.00049 -0.00029
Cl17 -0.00003 -0.00036 -0.00081
Cl18 -0.00023 -0.00011 -0.00027
Cl19 -0.00074 -0.00012 -0.00083
Cl20 0.00005 -0.00034 -0.00158
Cl21 -0.00054 0.00053 -0.00026
Cl22 0.00004 0.00060 -0.00111
Cl23 0.00000 -0.00007 0.00087
Cl24 0.00014 0.00036 -0.00069
Cl25 -0.00013 0.00002 -0.00056
Cl26 -0.00177 0.00007 -0.00575
Cl27 -0.00005 0.00033 -0.00011
Cl28 -0.00012 -0.00023 -0.00108
Cl29 -0.00108 0.00242 -0.00119
Cl30 0.00000 0.00060 -0.00036
Cl31 0.00006 -0.00043 -0.00072
Cl32 -0.00383 0.00053 -0.00019
Cl33 0.00004 -0.00015 -0.00037
Cl34 0.00014 -0.00020 -0.00034
Cl35 0.00025 0.00035 -0.00125
Cl36 -0.00005 0.00003 0.00045
Rb1 0.00075 0.00133 -0.00057
Rb2 0.00080 -0.00057 -0.00151
Rb3 -0.00404 0.00167 -0.00554
Rb4 0.00049 -0.00024 -0.00122
V1 -0.01176 -0.02394 -0.01208
V2 -0.00067 0.00029 -0.00102
V3 -0.01059 0.01025 -0.02345
V4 -0.00012 -0.00010 -0.00043
V5 0.00091 0.00050 0.00153
V6 0.00024 -0.00037 0.00060
V7 0.00181 0.00100 0.00079
V8 -0.00003 -0.00101 0.00138
V9 0.00146 0.00028 0.00125
V10 -0.00001 -0.00043 0.00049
V11 0.00025 0.00041 0.00140
V12 -0.00024 0.00011 -0.00023
Tl1 -0.00044 -0.00054 -0.00122
Tl2 0.00037 0.00078 -0.00051
Tl3 -0.00031 0.00005 0.00099
Tl4 -0.00091 0.00090 -0.00048
K1 -0.00020 0.00074 0.00042
K2 0.00011 0.00043 0.00167
K3 -0.00011 0.00009 0.00127
K4 -0.00022 -0.00028 0.00063

Cl8 moved by 0.01500 -0.00001 -0.00005; energy -139168.411141
Cl1 0.00102 -0.00070 0.00485
Cl2 0.00567 -0.00225 -0.00736
Cl3 0.00005 -0.00008 0.00031
Cl4 -0.00142 -0.00040 0.00066
Cl5 -0.00058 0.00294 -0.00338
Cl6 0.00010 -0.00005 0.00020
Cl7 -0.00028 0.00076 0.00262
Cl8 -0.07205 -0.01778 0.02165
Cl9 -0.00005 0.00004 0.00025
Cl10 0.00025 -0.00011 0.00012
Cl11 0.00018 -0.00012 0.00043
Cl12 0.00046 -0.00006 -0.00008
Cl13 0.00081 0.00262 0.00197
Cl14 0.00571 -0.00233 -0.00526
Cl15 -0.00025 0.00026 -0.00008
Cl16 0.00355 0.00188 0.00004
Cl17 0.00061 -0.00020 -0.00019
Cl18 -0.00035 -0.00006 -0.00020
Cl19 0.00487 -0.00075 0.00292
Cl20 0.00051 -0.00023 -0.00020
Cl21 0.00005 0.00011 -0.00017
Cl22 0.00145 0.00343 -0.00222
Cl23 -0.00019 0.00005 0.00008
Cl24 0.00010 0.00034 -0.00043
Cl25 0.00004 -0.00039 -0.00004
Cl26 -0.00012 -0.00011 0.00022
Cl27 0.00011 0.00021 0.00000
Cl28 -0.00016 -0.00029 -0.00024
Cl29 0.00020 -0.00018 0.00032
Cl30 -0.00004 0.00035 -0.00009
Cl31 -0.00006 -0.00013 -0.00012
Cl32 0.00026 -0.00006 0.00031
Cl33 0.00006 -0.00008 -0.00014
Cl34 0.00015 0.00013 -0.00013
Cl35 0.00000 0.00017 -0.00047
Cl36 -0.00004 0.00022 0.00015
Rb1 0.00003 -0.00009 -0.00044
Rb2 -0.00267 -0.00035 -0.00044
Rb3 0.00117 -0.00133 -0.00020
Rb4 -0.00017 -0.00006 0.00026
V1 0.01030 0.00098 -0.00741
V2 -0.00010 0.00025 -0.00032
V3 -0.00040 0.00001 -0.00152
V4 -0.00031 0.00003 -0.00010
V5 -0.00182 -0.00034 -0.00112
V6 0.00001 -0.00059 0.00009
V7 0.04257 0.01333 -0.00768
V8 0.00057 -0.00107 0.00098
V9 0.00009 0.00035 0.00017
V10 -0.00008 -0.00046 0.00011
V11 0.00002 0.00108 0.00074
V12 -0.00038 -0.00028 -0.00031
Tl1 -0.00004 0.00025 -0.00083
Tl2 -0.00008 -0.00086 -0.00021
Tl3 -0.00106 0.00013 0.00001
Tl4 0.00048 0.00045 -0.00004
K1 0.00033 0.00094 0.00025
K2 0.00119 0.00027 0.00148
K3 0.00016 0.00017 0.00007
K4 -0.00036 0.00002 0.00012

Cl8 moved by -0.01500 0.00001 0.00005; energy -139168.411123
Cl1 -0.00094 0.00081 -0.00408
Cl2 -0.00547 0.00181 0.00810
Cl3 0.00023 0.00001 0.00027
Cl4 0.00190 -0.00022 0.00009
Cl5 0.00084 -0.00270 0.00363
Cl6 -0.00016 -0.00002 0.00040
Cl7 0.00060 -0.00091 -0.00173
Cl8 0.07539 0.01952 -0.02214
Cl9 0.00001 -0.00026 0.00036
Cl10 0.00021 0.00025 0.00018
Cl11 0.00011 -0.00010 0.00039
Cl12 0.00009 0.00010 -0.00015
Cl13 -0.00149 -0.00275 -0.00249
Cl14 -0.00561 0.00200 0.00455
Cl15 0.00000 -0.00041 -0.00036
Cl16 -0.00440 -0.00217 -0.00012
Cl17 -0.00033 -0.00041 -0.00057
Cl18 -0.00017 -0.00019 -0.00026
Cl19 -0.00559 0.00061 -0.00322
Cl20 -0.00060 -0.00009 -0.00060
Cl21 -0.00052 0.00031 -0.00022
Cl22 -0.00174 -0.00306 0.00140
Cl23 -0.00030 -0.00046 -0.00012
Cl24 -0.00013 -0.00007 -0.00008
Cl25 0.00006 -0.00019 0.00009
Cl26 -0.00010 -0.00031 -0.00013
Cl27 0.00005 0.00023 0.00011
Cl28 0.00029 -0.00016 -0.00034
Cl29 0.00007 -0.00018 -0.00009
Cl30 0.00017 0.00030 -0.00002
Cl31 0.00001 -0.00010 0.00013
Cl32 -0.00071 -0.00017 0.00057
Cl33 0.00009 0.00000 0.00003
Cl34 0.00015 0.00013 -0.00013
Cl35 0.00052 0.00036 -0.00059
Cl36 0.00001 0.00008 0.00052
Rb1 0.00012 0.00011 -0.00045
Rb2 0.00300 0.00049 0.00039
Rb3 -0.00160 0.00074 0.00030
Rb4 0.00051 0.00026 -0.00091
V1 -0.01052 -0.00068 0.00691
V2 -0.00024 0.00012 -0.00039
V3 -0.00027 0.00085 0.00011
V4 0.00008 -0.00008 -0.00001
V5 0.00316 0.00063 0.00221
V6 0.00074 0.00095 0.00079
V7 -0.04556 -0.01460 0.00827
V8 -0.00070 -0.00029 0.00008
V9 0.00020 0.00040 0.00008
V10 -0.00028 -0.00053 -0.00001
V11 0.00011 -0.00066 -0.00026
V12 -0.00029 -0.00021 -0.00033
Tl1 -0.00051 -0.00040 -0.00057
Tl2 0.00021 0.00120 -0.00048
Tl3 0.00063 -0.00024 0.00041
Tl4 -0.00005 0.00042 -0.00016
K1 -0.00003 -0.00072 0.00029
K2 -0.00102 -0.00011 -0.00062
K3 0.00012 0.00070 0.00076
K4 -0.00025 0.00000 0.00020

Cl8 moved by 0.00461 0.01428 0.00000; energy -139168.411323
Cl1 -0.00004 -0.00091 0.00004
Cl2 -0.00186 -0.00249 0.00067
Cl3 -0.00002 0.00031 0.00021
Cl4 -0.00036 -0.00181 0.00057
Cl5 0.00468 0.00578 -0.00802
Cl6 0.00007 0.00016 0.00013
Cl7 0.00062 0.00075 0.00530
Cl8 -0.03954 -0.03799 0.01325
Cl9 -0.00006 0.00024 0.00029
Cl10 0.00013 0.00028 0.00028
Cl11 0.00015 -0.00002 0.00034
Cl12 0.00029 0.00068 -0.00008
Cl13 0.00325 0.00293 0.00194
Cl14 0.00028 -0.00141 -0.00046
Cl15 -0.00011 0.00061 -0.00010
Cl16 0.00248 -0.00025 0.00000
Cl17 0.00043 -0.00011 -0.00008
Cl18 -0.00015 0.00066 -0.00014
Cl19 0.00008 -0.00180 0.00111
Cl20 0.00017 -0.00031 0.00006
Cl21 -0.00029 0.00049 -0.00015
Cl22 0.00281 0.00440 -0.00294
Cl23 -0.00014 0.00026 0.00009
Cl24 0.00019 0.00049 -0.00052
Cl25 0.00004 -0.00030 0.00015
Cl26 -0.00005 -0.00024 0.00038
Cl27 0.00005 0.00022 -0.00011
Cl28 -0.00006 -0.00024 0.00001
Cl29 0.00020 -0.00028 0.00020
Cl30 0.00002 0.00047 -0.00022
Cl31 0.00000 -0.00019 0.00013
Cl32 -0.00008 -0.00018 0.00067
Cl33 0.00010 -0.00009 -0.00033
Cl34 0.00014 0.00011 -0.00023
Cl35 0.00008 0.00038 -0.00114
Cl36 0.00005 0.00034 -0.00016
Rb1 -0.00001 -0.00022 -0.00052
Rb2 -0.00152 0.00034 -0.00033
Rb3 0.00008 0.00061 0.00026
Rb4 -0.00008 0.00041 0.00014
V1 0.00374 0.00929 -0.00505
V2 -0.00002 -0.00023 -0.00033
V3 -0.00070 0.00129 -0.00133
V4 -0.00015 -0.00071 -0.00010
V5 -0.00086 0.00078 -0.00061
V6 0.00000 -0.00123 0.00004
V7 0.02657 0.01855 -0.00543
V8 0.00025 -0.00138 0.00132
V9 0.00006 0.00043 -0.00027
V10 -0.00013 -0.00044 0.00071
V11 0.00006 0.00052 0.00002
V12 -0.00041 -0.00046 -0.00018
Tl1 -0.00016 0.00000 -0.00035
Tl2 -0.00047 -0.00153 -0.00034
Tl3 -0.00065 0.00037 0.00036
Tl4 0.00048 0.00039 -0.00055
K1 0.00008 0.00164 0.00007
K2 0.00056 0.00097 0.00119
K3 0.00013 0.00000 -0.00002
K4 -0.00029 -0.00033 0.00015

Cl8 moved by -0.00461 -0.01428 0.00000; energy -139168.411315
Cl1 0.00010 0.00103 0.00063
Cl2 0.00223 0.00200 -0.00014
Cl3 0.00031 -0.00039 0.00037
Cl4 0.00085 0.00120 0.00019
Cl5 -0.00460 -0.00570 0.00850
Cl6 -0.00013 -0.00022 0.00047
Cl7 -0.00026 -0.00088 -0.00432
Cl8 0.04116 0.03856 -0.01359
Cl9 0.00002 -0.00046 0.00032
Cl10 0.00033 -0.00013 0.00003
Cl11 0.00014 -0.00020 0.00048
Cl12 0.00026 -0.00063 -0.00014
Cl13 -0.00404 -0.00311 -0.00248
Cl14 -0.00033 0.00115 -0.00006
Cl15 -0.00013 -0.00075 -0.00035
Cl16 -0.00331 0.00001 -0.00009
Cl17 -0.00016 -0.00048 -0.00068
Cl18 -0.00036 -0.00090 -0.00031
Cl19 -0.00068 0.00166 -0.00135
Cl20 -0.00027 -0.00001 -0.00085
Cl21 -0.00019 -0.00006 -0.00023
Cl22 -0.00301 -0.00396 0.00206
Cl23 -0.00035 -0.00067 -0.00013
Cl24 -0.00021 -0.00021 0.00001
Cl25 0.00006 -0.00027 -0.00010
Cl26 -0.00016 -0.00018 -0.00028
Cl27 0.00010 0.00022 0.00021
Cl28 0.00020 -0.00021 -0.00060
Cl29 0.00006 -0.00008 0.00002
Cl30 0.00012 0.00018 0.00011
Cl31 -0.00005 -0.00004 -0.00012
Cl32 -0.00037 -0.00005 0.00021
Cl33 0.00006 0.00001 0.00022
Cl34 0.00016 0.00015 -0.00003
Cl35 0.00044 0.00015 0.00007
Cl36 -0.00008 -0.00004 0.00084
Rb1 0.00016 0.00023 -0.00037
Rb2 0.00185 -0.00018 0.00027
Rb3 -0.00057 -0.00105 -0.00015
Rb4 0.00042 -0.00022 -0.00079
V1 -0.00402 -0.00892 0.00454
V2 -0.00032 0.00059 -0.00039
V3 0.00002 -0.00040 -0.00008
V4 -0.00008 0.00066 -0.00001
V5 0.00220 -0.00050 0.00168
V6 0.00074 0.00158 0.00083
V7 -0.02773 -0.01876 0.00567
V8 -0.00038 0.00001 -0.00026
V9 0.00023 0.00032 0.00052
V10 -0.00023 -0.00054 -0.00060
V11 0.00006 -0.00011 0.00046
V12 -0.00026 -0.00003 -0.00046
Tl1 -0.00039 -0.00016 -0.00104
Tl2 0.00060 0.00187 -0.00034
Tl3 0.00022 -0.00047 0.00006
Tl4 -0.00004 0.00049 0.00036
K1 0.00027 -0.00151 0.00048
K2 -0.00040 -0.00079 -0.00031
K3 0.00015 0.00087 0.00086
K4 -0.00032 0.00035 0.00018

Cl8 moved by 0.00334 0.00525 0.01365; energy -139168.411184
Cl1 0.00320 -0.00163 0.00358
Cl2 -0.00688 -0.00027 0.00191
Cl3 0.00015 -0.00012 0.00010
Cl4 0.00003 -0.00073 0.00447
Cl5 -0.00294 -0.00353 -0.00088
Cl6 0.00010 -0.00030 0.00029
Cl7 0.00165 0.00340 0.00531
Cl8 -0.00294 -0.00945 -0.06960
Cl9 -0.00007 0.00028 0.00040
Cl10 0.00017 0.00037 0.00002
Cl11 0.00017 -0.00008 0.00081
Cl12 0.00021 0.00022 -0.00036
Cl13 0.00363 0.00340 0.00046
Cl14 -0.00424 0.00090 0.00203
Cl15 -0.00011 -0.00004 -0.00044
Cl16 0.00120 0.00011 -0.00216
Cl17 0.00041 0.00022 -0.00020
Cl18 -0.00028 0.00019 -0.00053
Cl19 0.00357 -0.00054 0.00051
Cl20 -0.00008 0.00002 0.00065
Cl21 -0.00030 0.00013 -0.00054
Cl22 -0.00044 -0.00028 -0.00112
Cl23 -0.00010 0.00006 -0.00044
Cl24 -0.00003 0.00001 -0.00016
Cl25 -0.00004 0.00003 0.00074
Cl26 0.00010 0.00024 0.00101
Cl27 0.00010 0.00002 0.00041
Cl28 0.00001 0.00018 0.00048
Cl29 0.00050 -0.00024 0.00087
Cl30 -0.00002 0.00000 0.00039
Cl31 -0.00007 0.00012 0.00075
Cl32 0.00012 0.00017 0.00112
Cl33 0.00005 -0.00047 0.00041
Cl34 0.00036 -0.00017 0.00055
Cl35 0.00022 -0.00037 -0.00011
Cl36 -0.00012 -0.00003 0.00068
Rb1 -0.00006 -0.00033 -0.00079
Rb2 -0.00072 -0.00002 0.00131
Rb3 -0.00014 0.00051 0.00178
Rb4 0.00043 0.00058 -0.00071
V1 -0.00345 0.00132 0.04124
V2 -0.00011 0.00009 -0.00031
V3 -0.00179 0.00008 -0.00280
V4 -0.00008 -0.00021 0.00061
V5 0.00005 -0.00050 0.00060
V6 0.00040 0.00027 0.00081
V7 0.00756 0.00540 0.00914
V8 0.00017 -0.00017 0.00024
V9 -0.00023 -0.00005 -0.00120
V10 -0.00021 -0.00011 -0.00065
V11 0.00003 -0.00059 -0.00104
V12 -0.00042 -0.00012 -0.00098
Tl1 -0.00022 0.00100 -0.00142
Tl2 0.00016 -0.00012 0.00066
Tl3 -0.00037 0.00067 -0.00074
Tl4 0.00082 -0.00038 -0.00126
K1 0.00040 0.00022 0.00195
K2 0.00084 0.00073 0.00266
K3 0.00010 -0.00003 -0.00049
K4 -0.00035 -0.00008 -0.00002

Cl8 moved by -0.00334 -0.00525 -0.01365; energy -139168.411196
Cl1 -0.00308 0.00172 -0.00286
Cl2 0.00715 -0.00020 -0.00135
Cl3 0.00013 0.00004 0.00048
Cl4 0.00044 0.00011 -0.00364
Cl5 0.00318 0.00379 0.00107
Cl6 -0.00016 0.00024 0.00030
Cl7 -0.00128 -0.00347 -0.00430
Cl8 0.00352 0.00989 0.06664
Cl9 0.00003 -0.00049 0.00021
Cl10 0.00029 -0.00023 0.00028
Cl11 0.00012 -0.00014 0.00001
Cl12 0.00034 -0.00018 0.00013
Cl13 -0.00443 -0.00360 -0.00097
Cl14 0.00428 -0.00116 -0.00258
Cl15 -0.00013 -0.00010 -0.00001
Cl16 -0.00199 -0.00035 0.00209
Cl17 -0.00014 -0.00082 -0.00055
Cl18 -0.00023 -0.00044 0.00008
Cl19 -0.00426 0.00040 -0.00075
Cl20 -0.00001 -0.00034 -0.00144
Cl21 -0.00017 0.00029 0.00016
Cl22 0.00013 0.00058 0.00034
Cl23 -0.00039 -0.00047 0.00041
Cl24 0.00000 0.00026 -0.00034
Cl25 0.00013 -0.00061 -0.00069
Cl26 -0.00031 -0.00066 -0.00091
Cl27 0.00005 0.00042 -0.00031
Cl28 0.00013 -0.00063 -0.00106
Cl29 -0.00023 -0.00012 -0.00066
Cl30 0.00016 0.00064 -0.00050
Cl31 0.00002 -0.00035 -0.00074
Cl32 -0.00057 -0.00040 -0.00024
Cl33 0.00011 0.00039 -0.00052
Cl34 -0.00006 0.00044 -0.00081
Cl35 0.00030 0.00090 -0.00096
Cl36 0.00010 0.00033 0.00000
Rb1 0.00021 0.00034 -0.00009
Rb2 0.00106 0.00017 -0.00136
Rb3 -0.00030 -0.00108 -0.00169
Rb4 -0.00009 -0.00038 0.00007
V1 0.00271 -0.00124 -0.03839
V2 -0.00023 0.00028 -0.00040
V3 0.00109 0.00079 0.00139
V4 -0.00015 0.00016 -0.00072
V5 0.00130 0.00078 0.00045
V6 0.00034 0.00010 0.00007
V7 -0.00715 -0.00516 -0.00918
V8 -0.00031 -0.00120 0.00081
V9 0.00052 0.00080 0.00146
V10 -0.00014 -0.00088 0.00076
V11 0.00009 0.00100 0.00152
V12 -0.00025 -0.00037 0.00035
Tl1 -0.00034 -0.00114 0.00003
Tl2 -0.00003 0.00046 -0.00135
Tl3 -0.00006 -0.00079 0.00115
Tl4 -0.00038 0.00124 0.00107
K1 -0.00012 0.00003 -0.00142
K2 -0.00076 -0.00058 -0.00219
K3 0.00017 0.00090 0.00132
K4 -0.00026 0.00010 0.00034

Cl9 moved by 0.01500 -0.00001 -0.00005; energy -139168.411110
Cl1 0.00020 -0.00029 0.00037
Cl2 0.00000 -0.00003 0.00040
Cl3 0.00394 -0.00142 0.00148
Cl4 0.00004 -0.00013 0.00056
Cl5 0.00030 0.00026 0.00025
Cl6 -0.00070 -0.00467 -0.00072
Cl7 -0.00031 -0.00203 0.00009
Cl8 0.00003 0.00010 -0.00011
Cl9 -0.07616 0.02739 0.00224
Cl10 0.00531 0.00228 0.00159
Cl11 0.00596 -0.00389 -0.00745
Cl12 0.00102 -0.00064 0.00318
Cl13 -0.00031 0.00036 -0.00060
Cl14 0.00002 -0.00016 -0.00029
Cl15 -0.00030 -0.00026 -0.00045
Cl16 -0.00066 0.00015 0.00000
Cl17 0.00005 -0.00043 -0.00029
Cl18 0.00036 -0.00009 -0.00004
Cl19 -0.00044 0.00001 -0.00019
Cl20 -0.00017 -0.00021 -0.00076
Cl21 0.00028 0.00034 -0.00004
Cl22 -0.00012 0.00006 -0.00053
Cl23 0.00394 -0.00094 -0.00399
Cl24 0.00001 0.00014 -0.00035
Cl25 0.00041 -0.00002 -0.00030
Cl26 -0.00014 -0.00068 0.00026
Cl27 -0.00152 0.00051 0.00023
Cl28 0.00019 -0.00026 -0.00029
Cl29 0.00017 -0.00036 0.00009
Cl30 0.00019 0.00049 0.00001
Cl31 0.00050 -0.00027 0.00021
Cl32 0.00011 -0.00027 0.00039
Cl33 0.00060 -0.00014 -0.00017
Cl34 -0.00021 0.00094 0.00193
Cl35 0.00028 0.00033 -0.00035
Cl36 0.00130 0.00369 0.00293
Rb1 0.00445 -0.00055 0.00163
Rb2 -0.00013 0.00017 -0.00004
Rb3 0.00048 -0.00060 -0.00007
Rb4 0.00044 0.00004 -0.00024
V1 0.00016 0.00050 -0.00023
V2 0.04015 -0.01477 0.00288
V3 -0.00049 0.00109 -0.00082
V4 -0.00243 -0.00066 -0.00165
V5 0.00085 0.00010 0.00070
V6 0.00022 -0.00003 0.00127
V7 0.00028 -0.00018 -0.00015
V8 -0.00013 -0.00060 0.00064
V9 -0.00029 0.00057 0.00004
V10 -0.00026 -0.00082 -0.00080
V11 -0.00010 0.00033 0.00034
V12 0.01074 -0.00573 -0.00466
Tl1 -0.00125 0.00064 -0.00023
Tl2 0.00093 -0.00086 0.00059
Tl3 0.00012 -0.00004 0.00087
Tl4 0.00238 0.00048 -0.00010
K1 -0.00003 0.00056 0.00000
K2 -0.00008 0.00013 0.00029
K3 0.00020 0.00045 0.00045
K4 -0.00035 -0.00007 0.00002

Cl9 moved by -0.01500 0.00001 0.00005; energy -139168.411097
Cl1 -0.00011 0.00041 0.00033
Cl2 0.00030 -0.00044 0.00020
Cl3 -0.00370 0.00138 -0.00092
Cl4 0.00045 -0.00048 0.00021
Cl5 -0.00011 -0.00007 0.00003
Cl6 0.00070 0.00455 0.00132
Cl7 0.00064 0.00189 0.00081
Cl8 0.00009 0.00017 -0.00004
Cl9 0.07889 -0.02881 -0.00115
Cl10 -0.00494 -0.00217 -0.00132
Cl11 -0.00577 0.00375 0.00841
Cl12 -0.00043 0.00068 -0.00341
Cl13 -0.00040 -0.00049 0.00009
Cl14 -0.00004 -0.00010 -0.00026
Cl15 0.00005 0.00011 -0.00001
Cl16 -0.00015 -0.00040 -0.00009
Cl17 0.00022 -0.00017 -0.00046
Cl18 -0.00087 -0.00015 -0.00041
Cl19 -0.00021 -0.00016 -0.00007
Cl20 0.00008 -0.00011 -0.00003
Cl21 -0.00075 0.00009 -0.00035
Cl22 -0.00018 0.00025 -0.00027
Cl23 -0.00434 0.00049 0.00384
Cl24 -0.00004 0.00013 -0.00016
Cl25 -0.00032 -0.00056 0.00035
Cl26 -0.00007 0.00026 -0.00016
Cl27 0.00167 -0.00009 -0.00014
Cl28 -0.00005 -0.00019 -0.00030
Cl29 0.00010 0.00000 0.00013
Cl30 -0.00006 0.00015 -0.00012
Cl31 -0.00054 0.00004 -0.00019
Cl32 -0.00056 0.00003 0.00050
Cl33 -0.00044 0.00006 0.00006
Cl34 0.00049 -0.00067 -0.00220
Cl35 0.00025 0.00020 -0.00072
Cl36 -0.00133 -0.00333 -0.00220
Rb1 -0.00387 0.00049 -0.00236
Rb2 0.00047 -0.00002 -0.00001
Rb3 -0.00092 -0.00003 0.00016
Rb4 -0.00009 0.00017 -0.00042
V1 -0.00050 -0.00020 -0.00005
V2 -0.04376 0.01661 -0.00416
V3 -0.00019 -0.00021 -0.00059
V4 0.00218 0.00062 0.00155
V5 0.00050 0.00019 0.00037
V6 0.00052 0.00039 -0.00037
V7 0.00010 0.00039 0.00013
V8 -0.00001 -0.00076 0.00041
V9 0.00059 0.00019 0.00021
V10 -0.00008 -0.00015 0.00091
V11 0.00023 0.00008 0.00013
V12 -0.01130 0.00508 0.00389
Tl1 0.00068 -0.00079 -0.00117
Tl2 -0.00078 0.00120 -0.00127
Tl3 -0.00056 -0.00007 -0.00045
Tl4 -0.00197 0.00033 -0.00005
K1 0.00029 -0.00031 0.00053
K2 0.00022 0.00003 0.00057
K3 0.00008 0.00042 0.00039
K4 -0.00026 0.00010 0.00030

Cl9 moved by 0.00461 0.01428 0.00000; energy -139168.411315
Cl1 -0.00041 0.00103 0.00040
Cl2 0.00026 0.00023 0.00058
Cl3 -0.00008 -0.00183 0.00007
Cl4 0.00005 0.00083 0.00048
Cl5 0.00056 0.00103 0.00026
Cl6 -0.00587 0.00851 0.00072
Cl7 -0.00101 0.00620 0.00156
Cl8 0.00019 0.00043 0.00017
Cl9 0.00291 -0.05283 -0.02369
Cl10 0.00476 -0.00064 0.00142
Cl11 -0.00001 -0.00294 -0.00078
Cl12 -0.00021 -0.00083 -0.00015
Cl13 -0.00024 0.00063 -0.00088
Cl14 -0.00008 -0.00025 -0.00042
Cl15 -0.00013 -0.00057 -0.00046
Cl16 -0.00052 0.00047 -0.00034
Cl17 0.00003 -0.00021 -0.00062
Cl18 0.00018 -0.00049 -0.00028
Cl19 -0.00033 -0.00002 -0.00009
Cl20 -0.00016 -0.00037 -0.00150
Cl21 -0.00014 0.00013 0.00013
Cl22 -0.00013 0.00006 -0.00011
Cl23 -0.00054 -0.00099 0.00032
Cl24 -0.00005 0.00016 -0.00006
Cl25 0.00079 0.00071 -0.00093
Cl26 -0.00057 -0.00002 -0.00027
Cl27 -0.00023 0.00127 0.00292
Cl28 0.00018 -0.00017 -0.00058
Cl29 0.00015 0.00053 0.00001
Cl30 0.00024 0.00074 0.00021
Cl31 0.00050 -0.00039 -0.00052
Cl32 -0.00010 0.00017 0.00034
Cl33 0.00042 -0.00020 0.00015
Cl34 0.00071 -0.00148 0.00095
Cl35 0.00034 0.00021 0.00000
Cl36 0.00304 0.00357 0.00311
Rb1 0.00091 0.00077 0.00023
Rb2 0.00030 -0.00023 -0.00040
Rb3 -0.00045 -0.00069 -0.00152
Rb4 -0.00011 -0.00126 -0.00042
V1 -0.00074 -0.00128 -0.00054
V2 -0.00220 0.01107 -0.00024
V3 0.00009 -0.00059 -0.00013
V4 -0.00024 0.00117 -0.00078
V5 0.00088 -0.00002 0.00123
V6 0.00018 0.00046 -0.00002
V7 -0.00001 -0.00067 -0.00019
V8 -0.00024 -0.00057 0.00032
V9 -0.00005 0.00002 0.00046
V10 -0.00090 -0.00037 -0.00153
V11 -0.00005 0.00023 0.00101
V12 -0.00173 0.02761 0.01850
Tl1 -0.00028 -0.00069 -0.00093
Tl2 0.00011 0.00158 -0.00021
Tl3 0.00006 0.00043 -0.00015
Tl4 0.00008 0.00022 0.00157
K1 0.00020 0.00004 0.00045
K2 -0.00010 0.00029 0.00039
K3 0.00016 0.00016 0.00074
K4 -0.00033 -0.00037 0.00003

Cl9 moved by -0.00461 -0.01428 0.00000; energy -139168.411322
Cl1 0.00049 -0.00092 0.00030
Cl2 0.00003 -0.00070 0.00001
Cl3 0.00038 0.00175 0.00052
Cl4 0.00044 -0.00146 0.00029
Cl5 -0.00037 -0.00084 0.00002
Cl6 0.00567 -0.00839 -0.00008
Cl7 0.00142 -0.00655 -0.00071
Cl8 -0.00007 -0.00016 -0.00032
Cl9 -0.00276 0.05176 0.02306
Cl10 -0.00439 0.00081 -0.00115
Cl11 0.00038 0.00270 0.00152
Cl12 0.00079 0.00087 -0.00004
Cl13 -0.00046 -0.00075 0.00037
Cl14 0.00005 -0.00002 -0.00013
Cl15 -0.00012 0.00042 0.00001
Cl16 -0.00029 -0.00072 0.00025
Cl17 0.00024 -0.00039 -0.00013
Cl18 -0.00069 0.00024 -0.00017
Cl19 -0.00031 -0.00013 -0.00018
Cl20 0.00007 0.00005 0.00073
Cl21 -0.00033 0.00030 -0.00051
Cl22 -0.00017 0.00025 -0.00068
Cl23 0.00002 0.00059 -0.00033
Cl24 0.00003 0.00011 -0.00044
Cl25 -0.00072 -0.00130 0.00100
Cl26 0.00036 -0.00040 0.00037
Cl27 0.00037 -0.00084 -0.00279
Cl28 -0.00005 -0.00028 0.00000
Cl29 0.00012 -0.00089 0.00021
Cl30 -0.00011 -0.00010 -0.00032
Cl31 -0.00056 0.00017 0.00054
Cl32 -0.00035 -0.00040 0.00054
Cl33 -0.00026 0.00012 -0.00026
Cl34 -0.00041 0.00173 -0.00126
Cl35 0.00018 0.00031 -0.00107
Cl36 -0.00303 -0.00321 -0.00236
Rb1 -0.00078 -0.00079 -0.00112
Rb2 0.00003 0.00037 0.00036
Rb3 0.00001 0.00006 0.00162
Rb4 0.00045 0.00148 -0.00023
V1 0.00040 0.00159 0.00026
V2 0.00203 -0.01086 -0.00045
V3 -0.00079 0.00147 -0.00129
V4 0.00000 -0.00123 0.00066
V5 0.00048 0.00031 -0.00016
V6 0.00056 -0.00010 0.00089
V7 0.00039 0.00088 0.00016
V8 0.00010 -0.00079 0.00074
V9 0.00036 0.00073 -0.00021
V10 0.00055 -0.00060 0.00165
V11 0.00018 0.00018 -0.00055
V12 0.00081 -0.02706 -0.01788
Tl1 -0.00028 0.00056 -0.00046
Tl2 0.00006 -0.00115 -0.00058
Tl3 -0.00049 -0.00054 0.00057
Tl4 0.00029 0.00054 -0.00171
K1 0.00006 0.00023 0.00008
K2 0.00025 -0.00014 0.00047
K3 0.00012 0.00072 0.00009
K4 -0.00028 0.00039 0.00029

Cl9 moved by 0.00334 0.00525 0.01365; energy -139168.411195
Cl1 -0.00017 0.00050 0.00000
Cl2 0.00021 -0.00002 0.00022
Cl3 0.00176 -0.00157 -0.00131
Cl4 0.00039 -0.00011 -0.00005
Cl5 -0.00013 -0.00044 -0.00025
Cl6 -0.00243 0.00141 -0.00256
Cl7 -0.00078 0.00408 0.00018
Cl8 0.00006 0.00024 0.00012
Cl9 -0.00596 -0.04025 -0.05570
Cl10 0.00407 0.00084 0.00003
Cl11 -0.00653 0.00107 0.00189
Cl12 0.00378 -0.00197 0.00255
Cl13 -0.00037 -0.00056 0.00029
Cl14 0.00002 -0.00030 0.00003
Cl15 -0.00013 0.00029 0.00054
Cl16 -0.00023 -0.00050 0.00004
Cl17 0.00017 -0.00056 0.00005
Cl18 -0.00020 -0.00015 0.00029
Cl19 -0.00021 -0.00028 0.00033
Cl20 -0.00017 -0.00043 -0.00023
Cl21 -0.00021 0.00051 0.00047
Cl22 -0.00013 0.00037 0.00024
Cl23 -0.00304 0.00013 0.00188
Cl24 -0.00010 0.00033 0.00040
Cl25 0.00003 -0.00020 0.00015
Cl26 -0.00012 -0.00055 -0.00018
Cl27 -0.00011 0.00322 0.00279
Cl28 0.00003 -0.00031 -0.00005
Cl29 0.00007 0.00017 -0.00008
Cl30 0.00050 0.00085 0.00040
Cl31 0.00008 -0.00048 0.00017
Cl32 -0.00023 -0.00004 0.00001
Cl33 0.00043 0.00024 0.00050
Cl34 0.00179 0.00070 0.00552
Cl35 0.00047 0.00053 0.00057
Cl36 0.00338 0.00335 0.00138
Rb1 0.00264 0.00026 0.00183
Rb2 0.00022 -0.00032 -0.00018
Rb3 -0.00049 -0.00167 -0.00178
Rb4 0.00014 -0.00065 0.00022
V1 -0.00040 -0.00035 0.00010
V2 0.00684 0.00170 0.00890
V3 -0.00012 0.00016 0.00048
V4 -0.00080 0.00026 -0.00031
V5 0.00048 0.00048 0.00006
V6 0.00017 -0.00013 -0.00082
V7 0.00013 0.00034 -0.00027
V8 -0.00039 -0.00117 -0.00060
V9 0.00010 0.00045 0.00026
V10 -0.00163 -0.00156 -0.00157
V11 0.00000 0.00044 -0.00026
V12 -0.00339 0.02869 0.03346
Tl1 -0.00054 -0.00073 -0.00011
Tl2 0.00089 0.00198 -0.00003
Tl3 0.00039 0.00018 -0.00120
Tl4 0.00014 0.00042 0.00198
K1 0.00011 0.00063 0.00024
K2 -0.00019 0.00048 -0.00034
K3 0.00012 0.00039 0.00003
K4 -0.00030 -0.00038 -0.00077

Cl9 moved by -0.00334 -0.00525 -0.01365; energy -139168.411202
Cl1 0.00026 -0.00039 0.00070
Cl2 0.00008 -0.00045 0.00038
Cl3 -0.00147 0.00150 0.00191
Cl4 0.00009 -0.00050 0.00083
Cl5 0.00033 0.00065 0.00054
Cl6 0.00240 -0.00158 0.00313
Cl7 0.00115 -0.00427 0.00073
Cl8 0.00006 0.00003 -0.00026
Cl9 0.00620 0.03771 0.05401
Cl10 -0.00366 -0.00069 0.00028
Cl11 0.00680 -0.00130 -0.00110
Cl12 -0.00332 0.00208 -0.00283
Cl13 -0.00033 0.00044 -0.00081
Cl14 -0.00004 0.00004 -0.00059
Cl15 -0.00012 -0.00043 -0.00099
Cl16 -0.00058 0.00025 -0.00013
Cl17 0.00011 -0.00004 -0.00081
Cl18 -0.00032 -0.00009 -0.00074
Cl19 -0.00044 0.00013 -0.00059
Cl20 0.00007 0.00010 -0.00057
Cl21 -0.00026 -0.00008 -0.00086
Cl22 -0.00017 -0.00005 -0.00103
Cl23 0.00261 -0.00054 -0.00192
Cl24 0.00008 -0.00006 -0.00091
Cl25 0.00007 -0.00037 -0.00010
Cl26 -0.00010 0.00013 0.00028
Cl27 0.00025 -0.00274 -0.00266
Cl28 0.00011 -0.00014 -0.00053
Cl29 0.00020 -0.00053 0.00030
Cl30 -0.00036 -0.00020 -0.00052
Cl31 -0.00012 0.00025 -0.00016
Cl32 -0.00022 -0.00019 0.00088
Cl33 -0.00027 -0.00032 -0.00061
Cl34 -0.00146 -0.00041 -0.00566
Cl35 0.00006 0.00000 -0.00164
Cl36 -0.00338 -0.00302 -0.00070
Rb1 -0.00240 -0.00028 -0.00272
Rb2 0.00012 0.00047 0.00013
Rb3 0.00006 0.00106 0.00187
Rb4 0.00020 0.00086 -0.00087
V1 0.00006 0.00065 -0.00039
V2 -0.00713 -0.00136 -0.00960
V3 -0.00056 0.00072 -0.00190
V4 0.00058 -0.00032 0.00018
V5 0.00088 -0.00020 0.00102
V6 0.00057 0.00049 0.00170
V7 0.00025 -0.00013 0.00025
V8 0.00025 -0.00020 0.00166
V9 0.00020 0.00029 0.00000
V10 0.00126 0.00057 0.00168
V11 0.00012 -0.00004 0.00075
V12 0.00231 -0.02682 -0.03187
Tl1 -0.00002 0.00059 -0.00128
Tl2 -0.00077 -0.00164 -0.00067
Tl3 -0.00082 -0.00029 0.00161
Tl4 0.00029 0.00043 -0.00218
K1 0.00016 -0.00037 0.00029
K2 0.00033 -0.00032 0.00121
K3 0.00016 0.00049 0.00081
K4 -0.00031 0.00040 0.00109

Cl10 moved by 0.01500 -0.00001 -0.00005; energy -139168.411361
Cl1 0.00011 0.00004 0.00027
Cl2 -0.00033 -0.00130 -0.00017
Cl3 -0.00065 -0.00659 -0.00038
Cl4 0.00052 -0.00074 0.00020
Cl5 0.00021 -0.00016 0.00015
Cl6 -0.00019 0.00232 0.00085
Cl7 0.00060 -0.00030 0.00044
Cl8 0.00008 0.00003 -0.00010
Cl9 0.00517 0.00310 0.00211
Cl10 -0.04346 -0.00881 -0.01528
Cl11 -0.00031 0.00046 0.00191
Cl12 -0.00046 0.00413 -0.00397
Cl13 -0.00021 -0.00016 -0.00021
Cl14 -0.00010 -0.00007 -0.00018
Cl15 0.00035 -0.00015 -0.00002
Cl16 -0.00037 -0.00012 -0.00004
Cl17 0.00008 -0.00031 -0.00041
Cl18 -0.00029 -0.00161 0.00182
Cl19 -0.00032 0.00007 -0.00001
Cl20 -0.00011 -0.00010 0.00080
Cl21 -0.00058 0.00087 0.00173
Cl22 0.00020 0.00043 -0.00016
Cl23 0.00496 -0.00168 0.00327
Cl24 0.00009 0.00024 0.00017
Cl25 -0.00043 -0.00060 0.00029
Cl26 0.00100 -0.00045 0.00011
Cl27 0.00012 0.00041 0.00034
Cl28 -0.00005 -0.00035 -0.00012
Cl29 0.00022 -0.00014 0.00001
Cl30 0.00017 0.00031 0.00006
Cl31 -0.00040 -0.00002 -0.00008
Cl32 0.00175 0.00282 -0.00169
Cl33 0.00008 0.00001 0.00004
Cl34 0.00050 0.00013 0.00003
Cl35 0.00024 0.00034 -0.00053
Cl36 0.00044 0.00022 0.00036
Rb1 0.00134 -0.00044 -0.00068
Rb2 -0.00026 -0.00111 -0.00041
Rb3 0.00157 -0.00070 -0.00106
Rb4 0.00020 -0.00009 -0.00029
V1 -0.00013 0.00054 0.00006
V2 0.01614 0.01696 0.00244
V3 -0.00127 0.00058 -0.00068
V4 0.01315 -0.00840 0.00920
V5 0.00063 0.00013 0.00011
V6 -0.00030 -0.00013 -0.00111
V7 0.00012 0.00023 0.00007
V8 -0.00035 -0.00076 0.00032
V9 0.00009 0.00050 0.00064
V10 -0.00038 -0.00057 -0.00003
V11 0.00053 0.00019 -0.00001
V12 -0.00075 -0.00096 -0.00143
Tl1 0.00000 0.00007 -0.00042
Tl2 -0.00103 0.00055 0.00018
Tl3 -0.00013 -0.00035 -0.00032
Tl4 0.00181 0.00022 0.00121
K1 0.00052 0.00038 0.00018
K2 0.00001 0.00007 0.00037
K3 -0.00003 0.00065 0.00020
K4 -0.00004 0.00015 -0.00017

Cl10 moved by -0.01500 0.00001 0.00005; energy -139168.411354
Cl1 -0.00003 0.00007 0.00043
Cl2 0.00062 0.00085 0.00077
Cl3 0.00097 0.00651 0.00096
Cl4 -0.00003 0.00012 0.00058
Cl5 -0.00001 0.00035 0.00013
Cl6 0.00010 -0.00239 -0.00025
Cl7 -0.00025 0.00016 0.00045
Cl8 0.00004 0.00025 -0.00004
Cl9 -0.00508 -0.00321 -0.00145
Cl10 0.04399 0.00799 0.01577
Cl11 0.00058 -0.00069 -0.00111
Cl12 0.00098 -0.00409 0.00376
Cl13 -0.00050 0.00003 -0.00030
Cl14 0.00008 -0.00019 -0.00037
Cl15 -0.00059 0.00000 -0.00043
Cl16 -0.00043 -0.00013 -0.00005
Cl17 0.00019 -0.00029 -0.00034
Cl18 -0.00020 0.00138 -0.00228
Cl19 -0.00033 -0.00021 -0.00025
Cl20 0.00002 -0.00022 -0.00158
Cl21 0.00012 -0.00044 -0.00209
Cl22 -0.00050 -0.00011 -0.00064
Cl23 -0.00557 0.00132 -0.00341
Cl24 -0.00011 0.00003 -0.00067
Cl25 0.00052 0.00002 -0.00024
Cl26 -0.00121 0.00003 -0.00001
Cl27 0.00003 0.00003 -0.00024
Cl28 0.00018 -0.00010 -0.00046
Cl29 0.00005 -0.00022 0.00021
Cl30 -0.00003 0.00034 -0.00018
Cl31 0.00035 -0.00021 0.00009
Cl32 -0.00221 -0.00311 0.00261
Cl33 0.00007 -0.00010 -0.00015
Cl34 -0.00020 0.00014 -0.00028
Cl35 0.00029 0.00019 -0.00054
Cl36 -0.00046 0.00008 0.00032
Rb1 -0.00137 0.00050 -0.00009
Rb2 0.00060 0.00125 0.00036
Rb3 -0.00191 0.00004 0.00104
Rb4 0.00014 0.00030 -0.00036
V1 -0.00021 -0.00023 -0.00034
V2 -0.01636 -0.01604 -0.00303
V3 0.00058 0.00030 -0.00073
V4 -0.01352 0.00866 -0.00970
V5 0.00072 0.00016 0.00096
V6 0.00103 0.00049 0.00200
V7 0.00026 -0.00002 -0.00010
V8 0.00021 -0.00061 0.00074
V9 0.00020 0.00024 -0.00039
V10 0.00002 -0.00042 0.00014
V11 -0.00040 0.00022 0.00048
V12 0.00010 0.00046 0.00079
Tl1 -0.00056 -0.00021 -0.00098
Tl2 0.00116 -0.00021 -0.00086
Tl3 -0.00030 0.00023 0.00074
Tl4 -0.00135 0.00060 -0.00134
K1 -0.00025 -0.00011 0.00035
K2 0.00014 0.00010 0.00049
K3 0.00031 0.00023 0.00063
K4 -0.00057 -0.00012 0.00049

Cl10 moved by 0.00461 0.01428 0.00000; energy -139168.410939
Cl1 -0.00007 0.00082 0.00050
Cl2 -0.00170 0.00595 0.00207
Cl3 -0.00395 0.00795 -0.00029
Cl4 0.00025 0.00033 0.00034
Cl5 -0.00010 0.00139 0.00007
Cl6 0.00231 0.00337 0.00190
Cl7 0.00010 -0.00009 0.00055
Cl8 -0.00010 0.00036 0.00017
Cl9 0.00367 -0.00056 0.00167
Cl10 -0.02194 -0.09836 0.01146
Cl11 0.00084 0.00038 0.00428
Cl12 0.00300 0.00582 -0.00644
Cl13 -0.00036 0.00030 -0.00026
Cl14 -0.00003 -0.00013 -0.00035
Cl15 0.00002 -0.00040 -0.00038
Cl16 -0.00013 0.00044 -0.00015
Cl17 0.00018 0.00017 -0.00087
Cl18 -0.00160 -0.00101 -0.00168
Cl19 -0.00019 -0.00008 0.00018
Cl20 0.00000 -0.00024 -0.00146
Cl21 0.00038 -0.00157 0.00137
Cl22 -0.00017 -0.00006 -0.00012
Cl23 0.00072 -0.00216 0.00128
Cl24 0.00002 0.00008 -0.00026
Cl25 0.00006 -0.00001 -0.00037
Cl26 -0.00072 -0.00008 -0.00034
Cl27 0.00018 0.00049 0.00053
Cl28 0.00008 -0.00014 -0.00071
Cl29 0.00044 0.00074 -0.00018
Cl30 0.00004 0.00053 0.00004
Cl31 -0.00008 -0.00038 -0.00036
Cl32 0.00380 0.00429 -0.00287
Cl33 0.00004 -0.00011 0.00015
Cl34 0.00043 -0.00025 0.00029
Cl35 0.00024 0.00021 -0.00029
Cl36 0.00023 0.00026 0.00071
Rb1 -0.00072 0.00178 -0.00024
Rb2 -0.00103 -0.00105 -0.00123
Rb3 0.00060 0.00078 -0.00088
Rb4 0.00001 -0.00113 -0.00022
V1 0.00079 -0.00078 -0.00014
V2 0.02085 0.05338 0.00457
V3 -0.00140 -0.00033 -0.00078
V4 -0.00480 0.02155 -0.01371
V5 0.00055 -0.00023 0.00090
V6 0.00042 0.00097 0.00043
V7 0.00012 -0.00101 -0.00101
V8 -0.00009 -0.00053 0.00043
V9 0.00026 0.00023 0.00152
V10 -0.00031 -0.00048 -0.00041
V11 0.00010 0.00002 0.00083
V12 -0.00153 -0.00030 -0.00189
Tl1 0.00001 -0.00149 -0.00158
Tl2 -0.00084 -0.00024 0.00022
Tl3 -0.00029 0.00026 -0.00057
Tl4 0.00130 0.00088 0.00126
K1 0.00028 -0.00093 0.00075
K2 0.00005 0.00025 0.00038
K3 0.00012 0.00016 0.00076
K4 -0.00025 -0.00002 0.00046

Cl10 moved by -0.00461 -0.01428 0.00000; energy -139168.410956
Cl1 0.00015 -0.00071 0.00020
Cl2 0.00207 -0.00662 -0.00154
Cl3 0.00416 -0.00791 0.00086
Cl4 0.00023 -0.00094 0.00044
Cl5 0.00029 -0.00121 0.00021
Cl6 -0.00233 -0.00338 -0.00128
Cl7 0.00025 -0.00005 0.00034
Cl8 0.00023 -0.00009 -0.00032
Cl9 -0.00372 0.00032 -0.00106
Cl10 0.02093 0.09449 -0.01141
Cl11 -0.00056 -0.00062 -0.00346
Cl12 -0.00240 -0.00569 0.00610
Cl13 -0.00035 -0.00044 -0.00026
Cl14 0.00001 -0.00013 -0.00020
Cl15 -0.00026 0.00025 -0.00006
Cl16 -0.00067 -0.00069 0.00006
Cl17 0.00009 -0.00077 0.00012
Cl18 0.00109 0.00075 0.00124
Cl19 -0.00046 -0.00006 -0.00045
Cl20 -0.00009 -0.00008 0.00068
Cl21 -0.00084 0.00201 -0.00172
Cl22 -0.00013 0.00038 -0.00067
Cl23 -0.00118 0.00176 -0.00130
Cl24 -0.00005 0.00019 -0.00024
Cl25 0.00004 -0.00056 0.00042
Cl26 0.00051 -0.00034 0.00045
Cl27 -0.00003 -0.00006 -0.00042
Cl28 0.00006 -0.00031 0.00013
Cl29 -0.00018 -0.00111 0.00041
Cl30 0.00010 0.00011 -0.00015
Cl31 0.00003 0.00016 0.00037
Cl32 -0.00439 -0.00467 0.00387
Cl33 0.00012 0.00002 -0.00025
Cl34 -0.00013 0.00051 -0.00055
Cl35 0.00028 0.00033 -0.00078
Cl36 -0.00026 0.00003 -0.00003
Rb1 0.00087 -0.00178 -0.00064
Rb2 0.00139 0.00120 0.00120
Rb3 -0.00105 -0.00141 0.00099
Rb4 0.00033 0.00134 -0.00043
V1 -0.00115 0.00108 -0.00014
V2 -0.01935 -0.04906 -0.00457
V3 0.00074 0.00120 -0.00063
V4 0.00427 -0.02142 0.01317
V5 0.00080 0.00052 0.00018
V6 0.00031 -0.00062 0.00044
V7 0.00026 0.00122 0.00101
V8 -0.00005 -0.00084 0.00062
V9 0.00003 0.00052 -0.00129
V10 -0.00005 -0.00050 0.00051
V11 0.00003 0.00039 -0.00036
V12 0.00085 -0.00017 0.00124
Tl1 -0.00056 0.00135 0.00018
Tl2 0.00096 0.00061 -0.00090
Tl3 -0.00014 -0.00037 0.00099
Tl4 -0.00090 -0.00002 -0.00149
K1 -0.00001 0.00120 -0.00022
K2 0.00010 -0.00009 0.00048
K3 0.00016 0.00072 0.00007
K4 -0.00036 0.00005 -0.00014

Cl10 moved by 0.00334 0.00525 0.01365; energy -139168.411274
Cl1 -0.00005 0.00015 -0.00002
Cl2 -0.00105 0.00314 0.00037
Cl3 -0.00214 0.00208 -0.00300
Cl4 0.00044 -0.00087 -0.00015
Cl5 -0.00013 0.00027 -0.00014
Cl6 0.00137 0.00262 -0.00047
Cl7 0.00027 -0.00005 -0.00033
Cl8 -0.00002 0.00033 -0.00016
Cl9 0.00323 0.00088 0.00023
Cl10 -0.02688 -0.02165 -0.04557
Cl11 0.00230 0.00391 0.00487
Cl12 -0.00263 -0.00445 -0.00064
Cl13 -0.00015 -0.00015 -0.00004
Cl14 -0.00006 -0.00004 0.00009
Cl15 0.00022 -0.00027 0.00019
Cl16 -0.00030 -0.00006 -0.00003
Cl17 0.00015 -0.00064 0.00004
Cl18 0.00118 -0.00266 0.00115
Cl19 -0.00015 0.00017 0.00028
Cl20 -0.00010 -0.00011 0.00130
Cl21 0.00187 -0.00013 0.00598
Cl22 -0.00001 0.00053 0.00026
Cl23 0.00355 -0.00095 0.00073
Cl24 0.00020 0.00023 0.00058
Cl25 -0.00037 -0.00075 0.00050
Cl26 0.00124 -0.00080 0.00025
Cl27 0.00025 0.00061 0.00060
Cl28 -0.00007 -0.00047 0.00020
Cl29 0.00016 -0.00024 0.00012
Cl30 0.00019 0.00033 0.00037
Cl31 -0.00014 -0.00042 0.00047
Cl32 -0.00026 -0.00019 -0.00073
Cl33 0.00001 0.00025 0.00048
Cl34 0.00040 0.00033 0.00040
Cl35 0.00015 0.00041 0.00026
Cl36 0.00032 0.00041 0.00047
Rb1 -0.00097 0.00066 0.00137
Rb2 -0.00074 -0.00143 -0.00004
Rb3 -0.00036 -0.00027 0.00156
Rb4 0.00007 -0.00017 -0.00005
V1 0.00051 0.00005 0.00063
V2 0.01205 0.02578 0.01161
V3 -0.00065 0.00063 -0.00011
V4 0.00826 -0.00770 0.01985
V5 0.00051 0.00015 -0.00025
V6 -0.00128 0.00020 -0.00087
V7 0.00015 -0.00026 -0.00031
V8 -0.00030 -0.00089 -0.00047
V9 0.00007 0.00096 0.00013
V10 -0.00040 -0.00083 -0.00074
V11 0.00024 0.00051 -0.00072
V12 -0.00164 -0.00099 -0.00088
Tl1 0.00007 -0.00064 -0.00083
Tl2 -0.00033 0.00085 0.00069
Tl3 -0.00018 -0.00056 -0.00143
Tl4 0.00169 0.00044 0.00241
K1 0.00026 0.00055 0.00056
K2 0.00009 -0.00005 -0.00009
K3 0.00001 0.00081 -0.00014
K4 -0.00002 0.00040 -0.00079

Cl10 moved by -0.00334 -0.00525 -0.01365; energy -139168.411269
Cl1 0.00014 -0.00004 0.00072
Cl2 0.00137 -0.00365 0.00024
Cl3 0.00245 -0.00225 0.00357
Cl4 0.00005 0.00025 0.00092
Cl5 0.00033 -0.00008 0.00042
Cl6 -0.00143 -0.00267 0.00104
Cl7 0.00008 -0.00010 0.00122
Cl8 0.00014 -0.00006 0.00001
Cl9 -0.00326 -0.00109 0.00035
Cl10 0.02705 0.02000 0.04644
Cl11 -0.00195 -0.00399 -0.00394
Cl12 0.00316 0.00444 0.00047
Cl13 -0.00056 0.00002 -0.00047
Cl14 0.00003 -0.00022 -0.00064
Cl15 -0.00046 0.00012 -0.00063
Cl16 -0.00050 -0.00019 -0.00006
Cl17 0.00012 0.00003 -0.00078
Cl18 -0.00169 0.00245 -0.00159
Cl19 -0.00049 -0.00032 -0.00054
Cl20 0.00001 -0.00021 -0.00207
Cl21 -0.00240 0.00059 -0.00653
Cl22 -0.00028 -0.00022 -0.00105
Cl23 -0.00406 0.00055 -0.00076
Cl24 -0.00023 0.00005 -0.00109
Cl25 0.00045 0.00016 -0.00045
Cl26 -0.00143 0.00037 -0.00015
Cl27 -0.00010 -0.00018 -0.00050
Cl28 0.00021 0.00001 -0.00078
Cl29 0.00011 -0.00012 0.00010
Cl30 -0.00005 0.00031 -0.00049
Cl31 0.00009 0.00020 -0.00046
Cl32 -0.00016 -0.00001 0.00160
Cl33 0.00014 -0.00033 -0.00059
Cl34 -0.00010 -0.00007 -0.00066
Cl35 0.00037 0.00012 -0.00133
Cl36 -0.00035 -0.00012 0.00021
Rb1 0.00107 -0.00064 -0.00223
Rb2 0.00109 0.00158 -0.00001
Rb3 0.00000 -0.00038 -0.00154
Rb4 0.00027 0.00038 -0.00060
V1 -0.00085 0.00025 -0.00091
V2 -0.01186 -0.02429 -0.01227
V3 -0.00005 0.00024 -0.00129
V4 -0.00893 0.00835 -0.02064
V5 0.00084 0.00014 0.00131
V6 0.00203 0.00016 0.00174
V7 0.00023 0.00047 0.00028
V8 0.00016 -0.00048 0.00152
V9 0.00022 -0.00021 0.00013
V10 0.00005 -0.00016 0.00086
V11 -0.00011 -0.00010 0.00119
V12 0.00096 0.00050 0.00026
Tl1 -0.00063 0.00050 -0.00056
Tl2 0.00046 -0.00050 -0.00138
Tl3 -0.00025 0.00045 0.00184
Tl4 -0.00116 0.00033 -0.00248
K1 0.00001 -0.00029 -0.00003
K2 0.00005 0.00022 0.00095
K3 0.00026 0.00007 0.00098
K4 -0.00059 -0.00038 0.00111

Cl11 moved by 0.01500 -0.00001 -0.00005; energy -139168.411136
Cl1 -0.00012 -0.00021 0.00065
Cl2 0.00013 -0.00016 0.00029
Cl3 0.00095 -0.00086 0.00416
Cl4 0.00073 -0.00120 0.00053
Cl5 0.00028 0.00015 0.00012
Cl6 -0.00072 0.00252 -0.00311
Cl7 0.00026 -0.00036 0.00046
Cl8 0.00010 0.00013 -0.00006
Cl9 0.00590 -0.00222 -0.00774
Cl10 -0.00020 0.00094 0.00225
Cl11 -0.07388 -0.02061 0.02192
Cl12 -0.00136 -0.00007 0.00015
Cl13 -0.00031 -0.00002 -0.00033
Cl14 -0.00015 -0.00022 -0.00037
Cl15 -0.00014 -0.00019 -0.00033
Cl16 -0.00040 -0.00001 -0.00020
Cl17 0.00003 -0.00027 -0.00044
Cl18 -0.00013 -0.00009 -0.00006
Cl19 -0.00037 -0.00004 -0.00013
Cl20 -0.00030 -0.00027 -0.00035
Cl21 -0.00021 0.00028 -0.00002
Cl22 -0.00023 0.00018 -0.00044
Cl23 0.00024 -0.00018 -0.00016
Cl24 -0.00021 0.00015 -0.00022
Cl25 -0.00022 -0.00016 0.00021
Cl26 0.00016 -0.00035 0.00004
Cl27 0.00092 0.00266 0.00234
Cl28 0.00017 0.00002 -0.00052
Cl29 -0.00023 -0.00055 0.00000
Cl30 0.00070 0.00049 -0.00014
Cl31 0.00200 0.00378 -0.00217
Cl32 -0.00020 -0.00001 0.00056
Cl33 0.00445 -0.00210 -0.00380
Cl34 0.00482 -0.00030 0.00278
Cl35 0.00076 0.00028 -0.00031
Cl36 0.00418 0.00235 0.00038
Rb1 -0.00258 -0.00026 -0.00083
Rb2 0.00013 0.00002 -0.00008
Rb3 -0.00001 -0.00023 0.00014
Rb4 0.00009 -0.00057 -0.00022
V1 -0.00019 0.00030 -0.00026
V2 0.00975 0.00126 -0.00701
V3 -0.00048 0.00075 -0.00082
V4 -0.00021 -0.00038 -0.00081
V5 0.00079 0.00017 0.00059
V6 0.00029 0.00015 0.00049
V7 0.00011 0.00006 -0.00005
V8 -0.00006 -0.00005 0.00098
V9 -0.00011 -0.00025 -0.00023
V10 -0.00241 -0.00119 -0.00150
V11 0.00076 -0.00017 0.00070
V12 0.04490 0.01474 -0.00862
Tl1 -0.00036 0.00164 -0.00071
Tl2 -0.00037 -0.00011 0.00041
Tl3 0.00112 0.00028 0.00153
Tl4 0.00188 -0.00036 -0.00047
K1 0.00030 0.00026 0.00018
K2 -0.00043 0.00023 0.00030
K3 0.00007 0.00048 0.00046
K4 -0.00029 -0.00026 -0.00013

Cl11 moved by -0.01500 0.00001 0.00005; energy -139168.411147
Cl1 0.00021 0.00033 0.00003
Cl2 0.00016 -0.00031 0.00030
Cl3 -0.00066 0.00079 -0.00365
Cl4 -0.00024 0.00060 0.00025
Cl5 -0.00009 0.00005 0.00016
Cl6 0.00060 -0.00263 0.00374
Cl7 0.00009 0.00022 0.00043
Cl8 0.00002 0.00014 -0.00009
Cl9 -0.00584 0.00197 0.00820
Cl10 0.00068 -0.00079 -0.00194
Cl11 0.07097 0.01896 -0.02074
Cl12 0.00191 0.00012 -0.00035
Cl13 -0.00040 -0.00010 -0.00018
Cl14 0.00012 -0.00004 -0.00018
Cl15 -0.00010 0.00004 -0.00011
Cl16 -0.00040 -0.00024 0.00012
Cl17 0.00024 -0.00033 -0.00031
Cl18 -0.00038 -0.00015 -0.00039
Cl19 -0.00028 -0.00010 -0.00013
Cl20 0.00021 -0.00005 -0.00045
Cl21 -0.00026 0.00014 -0.00036
Cl22 -0.00007 0.00013 -0.00034
Cl23 -0.00073 -0.00023 0.00012
Cl24 0.00019 0.00013 -0.00029
Cl25 0.00032 -0.00041 -0.00016
Cl26 -0.00038 -0.00006 0.00006
Cl27 -0.00080 -0.00223 -0.00223
Cl28 -0.00003 -0.00048 -0.00007
Cl29 0.00051 0.00020 0.00023
Cl30 -0.00057 0.00017 0.00003
Cl31 -0.00207 -0.00408 0.00223
Cl32 -0.00025 -0.00023 0.00032
Cl33 -0.00440 0.00207 0.00383
Cl34 -0.00444 0.00055 -0.00300
Cl35 -0.00024 0.00026 -0.00075
Cl36 -0.00416 -0.00201 0.00029
Rb1 0.00273 0.00028 -0.00005
Rb2 0.00021 0.00013 0.00003
Rb3 -0.00042 -0.00039 -0.00005
Rb4 0.00025 0.00077 -0.00043
V1 -0.00016 0.00000 -0.00002
V2 -0.01021 -0.00091 0.00651
V3 -0.00020 0.00012 -0.00059
V4 -0.00004 0.00034 0.00069
V5 0.00056 0.00011 0.00048
V6 0.00046 0.00022 0.00039
V7 0.00027 0.00015 0.00003
V8 -0.00008 -0.00132 0.00006
V9 0.00040 0.00100 0.00049
V10 0.00207 0.00020 0.00160
V11 -0.00064 0.00058 -0.00023
V12 -0.04226 -0.01374 0.00739
Tl1 -0.00022 -0.00180 -0.00069
Tl2 0.00051 0.00046 -0.00110
Tl3 -0.00158 -0.00039 -0.00114
Tl4 -0.00144 0.00119 0.00028
K1 -0.00003 -0.00001 0.00035
K2 0.00058 -0.00006 0.00055
K3 0.00021 0.00040 0.00038
K4 -0.00032 0.00029 0.00045

Cl11 moved by 0.00461 0.01428 0.00000; energy -139168.411313
Cl1 -0.00009 0.00081 0.00012
Cl2 0.00009 0.00018 0.00049
Cl3 0.00005 -0.00101 -0.00003
Cl4 -0.00061 0.00207 0.00049
Cl5 0.00015 0.00037 -0.00002
Cl6 0.00401 0.00526 -0.00762
Cl7 -0.00029 0.00034 0.00093
Cl8 0.00007 0.00022 -0.00007
Cl9 -0.00189 -0.00239 0.00066
Cl10 0.00065 0.00066 0.00462
Cl11 -0.04165 -0.03878 0.01405
Cl12 -0.00034 -0.00149 -0.00007
Cl13 -0.00036 -0.00003 -0.00044
Cl14 -0.00011 -0.00035 -0.00050
Cl15 -0.00010 -0.00010 -0.00016
Cl16 -0.00028 0.00007 -0.00053
Cl17 0.00005 -0.00015 -0.00059
Cl18 -0.00014 -0.00019 -0.00018
Cl19 -0.00030 -0.00016 -0.00009
Cl20 -0.00019 -0.00028 -0.00112
Cl21 -0.00017 0.00015 0.00012
Cl22 -0.00010 0.00009 -0.00023
Cl23 -0.00009 -0.00036 0.00021
Cl24 -0.00004 0.00007 0.00001
Cl25 0.00040 0.00058 -0.00040
Cl26 -0.00073 0.00016 -0.00008
Cl27 0.00332 0.00310 0.00246
Cl28 0.00028 0.00017 -0.00063
Cl29 0.00050 0.00105 0.00027
Cl30 0.00011 0.00065 0.00051
Cl31 0.00340 0.00459 -0.00286
Cl32 0.00000 0.00025 0.00058
Cl33 0.00034 -0.00101 -0.00015
Cl34 0.00053 -0.00151 0.00114
Cl35 0.00045 0.00017 -0.00009
Cl36 0.00266 -0.00014 0.00040
Rb1 -0.00148 0.00046 -0.00073
Rb2 0.00009 -0.00015 -0.00019
Rb3 -0.00005 -0.00025 -0.00034
Rb4 -0.00017 -0.00116 -0.00029
V1 0.00010 -0.00055 -0.00029
V2 0.00377 0.00891 -0.00533
V3 -0.00017 -0.00063 -0.00078
V4 -0.00043 0.00086 -0.00061
V5 0.00073 0.00024 0.00119
V6 0.00024 0.00023 0.00009
V7 0.00012 -0.00019 0.00002
V8 -0.00021 -0.00040 0.00025
V9 -0.00023 -0.00107 -0.00023
V10 -0.00154 0.00008 -0.00113
V11 0.00041 -0.00024 0.00119
V12 0.02794 0.01869 -0.00613
Tl1 -0.00019 0.00073 -0.00101
Tl2 -0.00030 0.00059 0.00029
Tl3 0.00040 0.00107 0.00120
Tl4 0.00156 -0.00035 0.00022
K1 0.00024 0.00014 0.00058
K2 -0.00020 0.00045 0.00054
K3 0.00015 0.00000 0.00049
K4 -0.00028 -0.00051 -0.00020

Cl11 moved by -0.00461 -0.01428 0.00000; energy -139168.411319
Cl1 0.00017 -0.00070 0.00057
Cl2 0.00020 -0.00065 0.00009
Cl3 0.00027 0.00092 0.00064
Cl4 0.00110 -0.00270 0.00027
Cl5 0.00004 -0.00018 0.00031
Cl6 -0.00396 -0.00522 0.00803
Cl7 0.00065 -0.00048 -0.00005
Cl8 0.00006 0.00005 -0.00008
Cl9 0.00177 0.00220 0.00001
Cl10 -0.00020 -0.00052 -0.00441
Cl11 0.04043 0.03823 -0.01304
Cl12 0.00090 0.00153 -0.00013
Cl13 -0.00035 -0.00010 -0.00007
Cl14 0.00009 0.00009 -0.00005
Cl15 -0.00015 -0.00005 -0.00029
Cl16 -0.00052 -0.00032 0.00043
Cl17 0.00023 -0.00045 -0.00016
Cl18 -0.00038 -0.00005 -0.00027
Cl19 -0.00034 0.00002 -0.00017
Cl20 0.00010 -0.00003 0.00034
Cl21 -0.00030 0.00027 -0.00050
Cl22 -0.00020 0.00023 -0.00056
Cl23 -0.00040 -0.00005 -0.00025
Cl24 0.00002 0.00020 -0.00051
Cl25 -0.00031 -0.00117 0.00046
Cl26 0.00053 -0.00058 0.00018
Cl27 -0.00309 -0.00262 -0.00232
Cl28 -0.00014 -0.00063 0.00006
Cl29 -0.00023 -0.00142 -0.00005
Cl30 0.00002 -0.00001 -0.00062
Cl31 -0.00358 -0.00496 0.00299
Cl32 -0.00046 -0.00048 0.00030
Cl33 -0.00015 0.00092 0.00001
Cl34 -0.00027 0.00177 -0.00141
Cl35 0.00008 0.00036 -0.00097
Cl36 -0.00267 0.00042 0.00028
Rb1 0.00163 -0.00046 -0.00014
Rb2 0.00025 0.00029 0.00014
Rb3 -0.00038 -0.00037 0.00044
Rb4 0.00051 0.00137 -0.00036
V1 -0.00044 0.00085 0.00002
V2 -0.00417 -0.00863 0.00482
V3 -0.00053 0.00151 -0.00062
V4 0.00019 -0.00093 0.00048
V5 0.00062 0.00005 -0.00012
V6 0.00050 0.00013 0.00078
V7 0.00026 0.00040 -0.00004
V8 0.00007 -0.00096 0.00080
V9 0.00053 0.00183 0.00049
V10 0.00118 -0.00105 0.00124
V11 -0.00030 0.00065 -0.00073
V12 -0.02702 -0.01871 0.00522
Tl1 -0.00044 -0.00074 -0.00040
Tl2 0.00043 -0.00023 -0.00098
Tl3 -0.00085 -0.00121 -0.00079
Tl4 -0.00110 0.00108 -0.00044
K1 0.00003 0.00012 -0.00005
K2 0.00035 -0.00029 0.00032
K3 0.00013 0.00088 0.00035
K4 -0.00033 0.00054 0.00052

Cl11 moved by 0.00334 0.00525 0.01365; energy -139168.411217
Cl1 0.00011 0.00015 0.00015
Cl2 0.00011 0.00014 0.00063
Cl3 0.00324 -0.00188 0.00303
Cl4 -0.00002 0.00050 0.00028
Cl5 0.00018 -0.00031 0.00026
Cl6 -0.00288 -0.00354 -0.00045
Cl7 0.00003 0.00031 0.00050
Cl8 0.00009 0.00009 0.00036
Cl9 -0.00725 0.00005 0.00236
Cl10 0.00172 0.00361 0.00480
Cl11 -0.00395 -0.00982 -0.06382
Cl12 0.00000 -0.00054 0.00398
Cl13 -0.00024 -0.00043 0.00006
Cl14 -0.00030 -0.00104 0.00010
Cl15 -0.00023 0.00044 0.00051
Cl16 -0.00049 -0.00048 0.00042
Cl17 0.00005 -0.00071 -0.00004
Cl18 0.00013 -0.00004 0.00060
Cl19 0.00081 -0.00152 0.00182
Cl20 -0.00008 -0.00090 -0.00052
Cl21 0.00000 0.00095 0.00108
Cl22 -0.00085 0.00088 0.00076
Cl23 0.00008 0.00007 0.00080
Cl24 -0.00024 0.00092 0.00026
Cl25 0.00022 -0.00003 -0.00038
Cl26 -0.00051 -0.00017 -0.00037
Cl27 0.00353 0.00322 0.00072
Cl28 0.00002 -0.00030 -0.00035
Cl29 0.00007 0.00008 -0.00017
Cl30 0.00033 0.00083 -0.00004
Cl31 -0.00029 -0.00051 -0.00100
Cl32 -0.00004 0.00014 0.00009
Cl33 -0.00308 0.00111 0.00145
Cl34 0.00340 -0.00013 0.00021
Cl35 0.00040 0.00057 0.00007
Cl36 0.00138 0.00022 -0.00174
Rb1 -0.00087 -0.00010 0.00076
Rb2 0.00004 -0.00026 -0.00073
Rb3 0.00018 -0.00100 -0.00098
Rb4 0.00024 -0.00013 0.00026
V1 -0.00010 0.00000 -0.00034
V2 -0.00300 0.00103 0.03618
V3 -0.00029 0.00010 -0.00023
V4 -0.00163 -0.00052 -0.00237
V5 0.00061 0.00107 -0.00002
V6 0.00004 -0.00070 -0.00097
V7 -0.00005 0.00062 -0.00115
V8 -0.00005 -0.00160 -0.00016
V9 0.00021 0.00038 0.00057
V10 -0.00080 -0.00102 0.00042
V11 0.00033 0.00083 0.00041
V12 0.00816 0.00545 0.00821
Tl1 -0.00021 0.00009 0.00128
Tl2 0.00059 0.00089 -0.00103
Tl3 0.00077 0.00131 0.00159
Tl4 0.00068 0.00038 0.00226
K1 0.00013 0.00092 -0.00032
K2 -0.00007 0.00059 0.00013
K3 0.00011 0.00029 0.00038
K4 -0.00037 -0.00058 -0.00057

Cl11 moved by -0.00334 -0.00525 -0.01365; energy -139168.411194
Cl1 -0.00003 -0.00004 0.00055
Cl2 0.00019 -0.00061 -0.00003
Cl3 -0.00297 0.00183 -0.00247
Cl4 0.00051 -0.00112 0.00050
Cl5 0.00002 0.00051 0.00003
Cl6 0.00278 0.00341 0.00115
Cl7 0.00032 -0.00045 0.00040
Cl8 0.00003 0.00018 -0.00050
Cl9 0.00723 -0.00026 -0.00171
Cl10 -0.00127 -0.00353 -0.00461
Cl11 0.00377 0.00936 0.06747
Cl12 0.00057 0.00060 -0.00426
Cl13 -0.00046 0.00029 -0.00058
Cl14 0.00026 0.00076 -0.00065
Cl15 -0.00002 -0.00058 -0.00096
Cl16 -0.00032 0.00022 -0.00050
Cl17 0.00022 0.00012 -0.00072
Cl18 -0.00065 -0.00020 -0.00104
Cl19 -0.00143 0.00133 -0.00204
Cl20 -0.00001 0.00057 -0.00028
Cl21 -0.00047 -0.00051 -0.00146
Cl22 0.00053 -0.00056 -0.00154
Cl23 -0.00057 -0.00048 -0.00082
Cl24 0.00021 -0.00063 -0.00077
Cl25 -0.00012 -0.00054 0.00042
Cl26 0.00029 -0.00024 0.00047
Cl27 -0.00329 -0.00272 -0.00062
Cl28 0.00011 -0.00015 -0.00024
Cl29 0.00019 -0.00044 0.00039
Cl30 -0.00020 -0.00018 -0.00008
Cl31 0.00026 0.00031 0.00100
Cl32 -0.00041 -0.00037 0.00079
Cl33 0.00317 -0.00119 -0.00156
Cl34 -0.00306 0.00038 -0.00049
Cl35 0.00013 -0.00003 -0.00114
Cl36 -0.00143 0.00006 0.00240
Rb1 0.00102 0.00010 -0.00165
Rb2 0.00030 0.00041 0.00066
Rb3 -0.00062 0.00038 0.00107
Rb4 0.00010 0.00035 -0.00090
V1 -0.00025 0.00030 0.00004
V2 0.00303 -0.00041 -0.03999
V3 -0.00040 0.00078 -0.00119
V4 0.00142 0.00047 0.00225
V5 0.00074 -0.00076 0.00108
V6 0.00071 0.00105 0.00184
V7 0.00042 -0.00040 0.00111
V8 -0.00008 0.00022 0.00123
V9 0.00009 0.00037 -0.00031
V10 0.00045 0.00004 -0.00028
V11 -0.00020 -0.00042 0.00009
V12 -0.00883 -0.00595 -0.00883
Tl1 -0.00035 -0.00021 -0.00266
Tl2 -0.00046 -0.00054 0.00033
Tl3 -0.00115 -0.00137 -0.00089
Tl4 -0.00023 0.00043 -0.00244
K1 0.00014 -0.00067 0.00084
K2 0.00021 -0.00043 0.00074
K3 0.00017 0.00058 0.00047
K4 -0.00024 0.00060 0.00090

Cl12 moved by 0.01500 -0.00001 -0.00005; energy -139168.411137
Cl1 0.00013 0.00003 0.00038
Cl2 -0.00003 0.00009 0.00041
Cl3 0.00660 -0.00259 -0.00855
Cl4 0.00034 -0.00023 0.00054
Cl5 0.00148 0.00254 0.00079
Cl6 -0.00057 0.00053 0.00229
Cl7 0.00037 0.00006 0.00051
Cl8 0.00025 0.00010 -0.00017
Cl9 0.00070 -0.00087 0.00435
Cl10 -0.00046 0.00318 -0.00406
Cl11 -0.00149 -0.00023 0.00052
Cl12 -0.07280 -0.01694 0.01868
Cl13 -0.00014 0.00035 -0.00086
Cl14 -0.00013 -0.00005 -0.00030
Cl15 0.00397 -0.00181 -0.00371
Cl16 -0.00043 0.00042 -0.00024
Cl17 -0.00048 0.00038 -0.00150
Cl18 0.00628 -0.00113 0.00208
Cl19 -0.00040 0.00031 -0.00025
Cl20 -0.00008 -0.00006 -0.00063
Cl21 0.00109 0.00295 0.00223
Cl22 0.00031 0.00030 -0.00018
Cl23 0.00413 0.00089 0.00006
Cl24 0.00052 0.00012 -0.00004
Cl25 -0.00003 -0.00028 -0.00004
Cl26 -0.00010 -0.00019 0.00002
Cl27 0.00006 0.00029 0.00023
Cl28 -0.00002 -0.00034 -0.00020
Cl29 0.00008 -0.00028 0.00011
Cl30 0.00010 0.00027 -0.00018
Cl31 -0.00011 -0.00007 -0.00012
Cl32 -0.00008 0.00008 0.00033
Cl33 0.00012 -0.00010 -0.00009
Cl34 0.00020 0.00012 0.00006
Cl35 0.00007 0.00025 -0.00051
Cl36 0.00046 0.00014 0.00041
Rb1 -0.00066 -0.00013 0.00012
Rb2 0.00004 -0.00059 0.00005
Rb3 0.00095 -0.00124 -0.00010
Rb4 0.00020 -0.00014 -0.00053
V1 -0.00048 -0.00050 -0.00032
V2 0.01089 0.00140 -0.00642
V3 -0.00056 0.00039 -0.00078
V4 0.03755 0.01238 -0.00704
V5 0.00074 -0.00030 0.00094
V6 -0.00204 -0.00013 -0.00103
V7 0.00017 -0.00059 0.00027
V8 -0.00020 0.00007 0.00094
V9 0.00018 0.00035 0.00020
V10 -0.00022 -0.00049 -0.00002
V11 0.00042 0.00000 0.00049
V12 -0.00019 -0.00054 -0.00104
Tl1 -0.00007 0.00055 -0.00019
Tl2 0.00130 0.00041 0.00082
Tl3 -0.00020 -0.00026 0.00004
Tl4 0.00078 0.00040 0.00021
K1 0.00148 0.00010 0.00026
K2 -0.00001 0.00004 0.00050
K3 -0.00009 0.00043 0.00057
K4 0.00019 0.00017 -0.00030

Cl12 moved by -0.01500 0.00001 0.00005; energy -139168.411114
Cl1 -0.00004 0.00009 0.00032
Cl2 0.00032 -0.00055 0.00019
Cl3 -0.00640 0.00254 0.00930
Cl4 0.00015 -0.00038 0.00024
Cl5 -0.00126 -0.00227 -0.00049
Cl6 0.00048 -0.00062 -0.00170
Cl7 -0.00002 -0.00020 0.00038
Cl8 -0.00012 0.00018 0.00002
Cl9 -0.00075 0.00064 -0.00367
Cl10 0.00099 -0.00299 0.00432
Cl11 0.00178 0.00001 0.00027
Cl12 0.07631 0.01825 -0.01932
Cl13 -0.00057 -0.00046 0.00033
Cl14 0.00011 -0.00022 -0.00025
Cl15 -0.00413 0.00162 0.00315
Cl16 -0.00039 -0.00067 0.00015
Cl17 0.00074 -0.00099 0.00076
Cl18 -0.00686 0.00088 -0.00258
Cl19 -0.00024 -0.00045 -0.00001
Cl20 -0.00002 -0.00026 -0.00017
Cl21 -0.00153 -0.00253 -0.00262
Cl22 -0.00060 0.00001 -0.00061
Cl23 -0.00466 -0.00135 -0.00009
Cl24 -0.00054 0.00015 -0.00047
Cl25 0.00013 -0.00030 0.00009
Cl26 -0.00011 -0.00023 0.00008
Cl27 0.00009 0.00014 -0.00013
Cl28 0.00016 -0.00011 -0.00039
Cl29 0.00019 -0.00008 0.00011
Cl30 0.00003 0.00038 0.00007
Cl31 0.00007 -0.00015 0.00013
Cl32 -0.00036 -0.00031 0.00056
Cl33 0.00003 0.00001 -0.00001
Cl34 0.00010 0.00014 -0.00032
Cl35 0.00045 0.00028 -0.00056
Cl36 -0.00049 0.00015 0.00028
Rb1 0.00080 0.00015 -0.00101
Rb2 0.00030 0.00074 -0.00010
Rb3 -0.00137 0.00059 0.00019
Rb4 0.00014 0.00034 -0.00012
V1 0.00013 0.00078 0.00003
V2 -0.01113 -0.00101 0.00555
V3 -0.00013 0.00048 -0.00063
V4 -0.04108 -0.01387 0.00745
V5 0.00063 0.00059 0.00014
V6 0.00277 0.00051 0.00192
V7 0.00022 0.00078 -0.00029
V8 0.00006 -0.00142 0.00012
V9 0.00011 0.00040 0.00006
V10 -0.00013 -0.00049 0.00012
V11 -0.00030 0.00041 -0.00001
V12 -0.00046 0.00005 0.00040
Tl1 -0.00050 -0.00069 -0.00120
Tl2 -0.00088 0.00001 -0.00145
Tl3 -0.00023 0.00015 0.00038
Tl4 -0.00034 0.00046 -0.00040
K1 -0.00125 0.00024 0.00026
K2 0.00015 0.00012 0.00036
K3 0.00037 0.00044 0.00028
K4 -0.00080 -0.00015 0.00061

Cl12 moved by 0.00461 0.01428 0.00000; energy -139168.411316
Cl1 -0.00003 0.00050 0.00065
Cl2 0.00005 0.00050 0.00038
Cl3 -0.00120 -0.00259 0.00042
Cl4 0.00029 -0.00006 0.00049
Cl5 0.00083 0.00190 0.00058
Cl6 0.00047 0.00069 0.00518
Cl7 0.00011 0.00045 0.00018
Cl8 0.00004 0.00081 -0.00014
Cl9 -0.00044 -0.00098 -0.00019
Cl10 0.00385 0.00546 -0.00837
Cl11 -0.00045 -0.00162 0.00044
Cl12 -0.03862 -0.03914 0.01382
Cl13 -0.00019 0.00027 -0.00065
Cl14 -0.00009 0.00018 -0.00049
Cl15 0.00019 -0.00117 -0.00051
Cl16 0.00029 0.00077 -0.00030
Cl17 0.00035 0.00163 -0.00410
Cl18 0.00082 -0.00237 0.00046
Cl19 -0.00030 0.00056 -0.00028
Cl20 0.00002 0.00009 -0.00088
Cl21 0.00351 0.00320 0.00222
Cl22 0.00005 0.00029 -0.00005
Cl23 0.00317 -0.00107 0.00004
Cl24 0.00018 0.00005 0.00008
Cl25 -0.00001 -0.00025 -0.00022
Cl26 -0.00022 -0.00011 -0.00008
Cl27 0.00012 0.00019 0.00038
Cl28 -0.00005 -0.00030 -0.00042
Cl29 0.00013 -0.00007 0.00011
Cl30 0.00009 0.00023 0.00006
Cl31 -0.00014 -0.00001 -0.00028
Cl32 0.00005 0.00027 0.00016
Cl33 0.00010 -0.00006 0.00010
Cl34 0.00021 0.00004 -0.00003
Cl35 0.00014 0.00026 -0.00007
Cl36 0.00009 0.00003 0.00069
Rb1 -0.00037 0.00032 0.00002
Rb2 -0.00002 -0.00087 0.00005
Rb3 -0.00056 0.00335 0.00015
Rb4 0.00008 -0.00034 -0.00057
V1 -0.00020 -0.00094 -0.00025
V2 0.00416 0.01017 -0.00569
V3 -0.00047 -0.00004 -0.00071
V4 0.02354 0.01732 -0.00512
V5 0.00040 -0.00074 0.00118
V6 -0.00119 0.00102 -0.00049
V7 -0.00019 -0.00090 0.00019
V8 -0.00008 -0.00032 0.00032
V9 0.00022 0.00026 0.00049
V10 -0.00023 -0.00041 -0.00045
V11 0.00057 -0.00025 0.00088
V12 -0.00052 0.00074 -0.00087
Tl1 -0.00004 0.00002 -0.00100
Tl2 0.00068 0.00127 0.00047
Tl3 -0.00020 -0.00043 -0.00004
Tl4 0.00076 0.00007 0.00083
K1 0.00037 0.00104 0.00039
K2 0.00007 -0.00015 0.00051
K3 -0.00005 0.00061 0.00058
K4 -0.00006 0.00063 -0.00021

Cl12 moved by -0.00461 -0.01428 0.00000; energy -139168.411308
Cl1 0.00011 -0.00038 0.00005
Cl2 0.00024 -0.00096 0.00022
Cl3 0.00158 0.00248 0.00010
Cl4 0.00020 -0.00055 0.00029
Cl5 -0.00063 -0.00168 -0.00029
Cl6 -0.00052 -0.00075 -0.00448
Cl7 0.00024 -0.00058 0.00071
Cl8 0.00008 -0.00053 -0.00001
Cl9 0.00037 0.00077 0.00078
Cl10 -0.00349 -0.00543 0.00886
Cl11 0.00074 0.00141 0.00036
Cl12 0.04058 0.03980 -0.01413
Cl13 -0.00051 -0.00040 0.00013
Cl14 0.00007 -0.00045 -0.00006
Cl15 -0.00046 0.00102 0.00008
Cl16 -0.00108 -0.00099 0.00021
Cl17 -0.00007 -0.00220 0.00327
Cl18 -0.00126 0.00212 -0.00091
Cl19 -0.00035 -0.00071 0.00002
Cl20 -0.00011 -0.00041 0.00009
Cl21 -0.00406 -0.00283 -0.00264
Cl22 -0.00035 0.00002 -0.00074
Cl23 -0.00368 0.00066 -0.00007
Cl24 -0.00021 0.00022 -0.00058
Cl25 0.00010 -0.00032 0.00027
Cl26 0.00001 -0.00030 0.00018
Cl27 0.00003 0.00025 -0.00028
Cl28 0.00018 -0.00015 -0.00016
Cl29 0.00014 -0.00029 0.00011
Cl30 0.00005 0.00042 -0.00017
Cl31 0.00009 -0.00022 0.00029
Cl32 -0.00051 -0.00050 0.00073
Cl33 0.00005 -0.00002 -0.00020
Cl34 0.00009 0.00022 -0.00023
Cl35 0.00038 0.00027 -0.00100
Cl36 -0.00011 0.00026 -0.00001
Rb1 0.00052 -0.00032 -0.00090
Rb2 0.00036 0.00102 -0.00010
Rb3 0.00023 -0.00425 -0.00009
Rb4 0.00026 0.00054 -0.00009
V1 -0.00015 0.00123 -0.00004
V2 -0.00443 -0.00972 0.00477
V3 -0.00021 0.00091 -0.00070
V4 -0.02531 -0.01782 0.00522
V5 0.00095 0.00102 -0.00010
V6 0.00193 -0.00067 0.00137
V7 0.00056 0.00111 -0.00021
V8 -0.00005 -0.00105 0.00074
V9 0.00008 0.00049 -0.00023
V10 -0.00012 -0.00057 0.00056
V11 -0.00045 0.00065 -0.00040
V12 -0.00014 -0.00122 0.00024
Tl1 -0.00051 -0.00016 -0.00039
Tl2 -0.00046 -0.00090 -0.00113
Tl3 -0.00023 0.00032 0.00046
Tl4 -0.00032 0.00079 -0.00102
K1 -0.00017 -0.00068 0.00013
K2 0.00007 0.00031 0.00035
K3 0.00032 0.00026 0.00026
K4 -0.00055 -0.00060 0.00053

Cl12 moved by 0.00334 0.00525 0.01365; energy -139168.411176
Cl1 -0.00008 0.00032 0.00022
Cl2 0.00012 -0.00006 0.00001
Cl3 -0.00619 -0.00009 0.00205
Cl4 0.00027 -0.00020 0.00038
Cl5 0.00033 0.00092 -0.00001
Cl6 0.00178 0.00336 0.00532
Cl7 0.00015 0.00005 0.00009
Cl8 0.00010 0.00040 -0.00037
Cl9 0.00293 -0.00155 0.00293
Cl10 -0.00199 -0.00242 -0.00135
Cl11 -0.00002 -0.00074 0.00455
Cl12 -0.00525 -0.00846 -0.07050
Cl13 -0.00032 -0.00009 -0.00068
Cl14 0.00002 -0.00033 -0.00021
Cl15 -0.00297 0.00056 0.00137
Cl16 -0.00032 0.00008 -0.00054
Cl17 -0.00065 -0.00361 0.00282
Cl18 0.00419 -0.00072 0.00014
Cl19 -0.00034 0.00009 -0.00016
Cl20 -0.00020 -0.00047 0.00009
Cl21 0.00380 0.00362 0.00087
Cl22 -0.00001 0.00058 -0.00010
Cl23 0.00161 -0.00027 -0.00199
Cl24 -0.00003 0.00039 0.00046
Cl25 0.00006 -0.00032 0.00050
Cl26 -0.00001 -0.00031 0.00022
Cl27 0.00023 0.00061 0.00097
Cl28 0.00015 -0.00039 0.00010
Cl29 0.00021 0.00005 0.00036
Cl30 0.00012 0.00052 0.00053
Cl31 0.00002 -0.00042 0.00041
Cl32 -0.00027 -0.00015 0.00051
Cl33 0.00004 0.00017 0.00054
Cl34 0.00045 0.00003 0.00061
Cl35 0.00023 0.00051 0.00023
Cl36 0.00027 0.00034 0.00093
Rb1 -0.00001 0.00047 -0.00047
Rb2 0.00009 -0.00041 0.00051
Rb3 -0.00007 0.00031 0.00122
Rb4 -0.00007 -0.00050 -0.00051
V1 -0.00010 -0.00028 0.00018
V2 -0.00383 0.00064 0.04557
V3 -0.00035 0.00027 -0.00073
V4 0.00608 0.00482 0.00764
V5 0.00100 0.00080 0.00101
V6 -0.00046 -0.00022 0.00038
V7 0.00018 -0.00020 0.00060
V8 -0.00021 -0.00128 -0.00056
V9 -0.00001 0.00042 -0.00032
V10 -0.00048 -0.00077 -0.00107
V11 -0.00044 0.00078 -0.00070
V12 -0.00161 -0.00042 -0.00213
Tl1 0.00023 -0.00089 -0.00153
Tl2 0.00213 0.00146 0.00193
Tl3 -0.00016 -0.00028 -0.00110
Tl4 0.00029 0.00133 -0.00056
K1 -0.00008 0.00134 0.00145
K2 0.00002 0.00007 0.00017
K3 0.00025 0.00065 -0.00011
K4 -0.00073 -0.00012 -0.00218

Cl12 moved by -0.00334 -0.00525 -0.01365; energy -139168.411192
Cl1 0.00016 -0.00020 0.00047
Cl2 0.00017 -0.00041 0.00059
Cl3 0.00647 0.00000 -0.00150
Cl4 0.00022 -0.00041 0.00039
Cl5 -0.00013 -0.00072 0.00030
Cl6 -0.00182 -0.00336 -0.00459
Cl7 0.00020 -0.00019 0.00081
Cl8 0.00002 -0.00013 0.00022
Cl9 -0.00294 0.00131 -0.00229
Cl10 0.00249 0.00263 0.00156
Cl11 0.00030 0.00050 -0.00367
Cl12 0.00613 0.00875 0.06700
Cl13 -0.00038 -0.00004 0.00017
Cl14 -0.00005 0.00006 -0.00034
Cl15 0.00277 -0.00071 -0.00182
Cl16 -0.00049 -0.00033 0.00046
Cl17 0.00095 0.00308 -0.00361
Cl18 -0.00475 0.00048 -0.00057
Cl19 -0.00031 -0.00024 -0.00010
Cl20 0.00011 0.00015 -0.00088
Cl21 -0.00438 -0.00328 -0.00126
Cl22 -0.00029 -0.00027 -0.00069
Cl23 -0.00209 -0.00013 0.00197
Cl24 0.00000 -0.00012 -0.00097
Cl25 0.00004 -0.00025 -0.00045
Cl26 -0.00020 -0.00010 -0.00013
Cl27 -0.00008 -0.00018 -0.00087
Cl28 -0.00001 -0.00006 -0.00069
Cl29 0.00006 -0.00041 -0.00014
Cl30 0.00002 0.00013 -0.00064
Cl31 -0.00007 0.00019 -0.00040
Cl32 -0.00018 -0.00008 0.00037
Cl33 0.00011 -0.00025 -0.00065
Cl34 -0.00015 0.00023 -0.00087
Cl35 0.00030 0.00001 -0.00129
Cl36 -0.00030 -0.00005 -0.00026
Rb1 0.00015 -0.00045 -0.00040
Rb2 0.00025 0.00056 -0.00057
Rb3 -0.00035 -0.00096 -0.00113
Rb4 0.00041 0.00070 -0.00014
V1 -0.00025 0.00057 -0.00046
V2 0.00305 -0.00060 -0.04307
V3 -0.00034 0.00060 -0.00068
V4 -0.00627 -0.00485 -0.00777
V5 0.00035 -0.00052 0.00005
V6 0.00121 0.00058 0.00049
V7 0.00020 0.00040 -0.00063
V8 0.00007 -0.00008 0.00162
V9 0.00030 0.00033 0.00058
V10 0.00013 -0.00022 0.00119
V11 0.00057 -0.00037 0.00118
V12 0.00093 -0.00007 0.00149
Tl1 -0.00078 0.00075 0.00014
Tl2 -0.00194 -0.00110 -0.00264
Tl3 -0.00027 0.00017 0.00151
Tl4 0.00015 -0.00046 0.00037
K1 0.00034 -0.00108 -0.00093
K2 0.00012 0.00010 0.00070
K3 0.00003 0.00022 0.00095
K4 0.00012 0.00015 0.00252

Cl13 moved by 0.01500 -0.00001 -0.00005; energy -139168.411119
Cl1 0.00055 -0.00009 0.00028
Cl2 -0.00149 0.00009 0.00053
Cl3 0.00027 -0.00005 0.00046
Cl4 0.00026 -0.00023 0.00059
Cl5 -0.00030 0.00077 0.00239
Cl6 0.00002 0.00008 0.00016
Cl7 0.00022 0.00010 0.00068
Cl8 0.00122 0.00362 0.00277
Cl9 0.00003 -0.00001 0.00023
Cl10 0.00038 0.00002 0.00036
Cl11 0.00019 -0.00013 0.00053
Cl12 0.00050 0.00012 -0.00017
Cl13 -0.07465 0.02941 0.00250
Cl14 0.00391 -0.00163 0.00114
Cl15 -0.00037 0.00003 -0.00026
Cl16 0.00483 -0.00357 -0.00705
Cl17 0.00509 0.00196 0.00127
Cl18 0.00202 -0.00452 0.00109
Cl19 -0.00124 -0.00425 -0.00084
Cl20 0.00105 -0.00075 0.00321
Cl21 -0.00007 -0.00030 -0.00025
Cl22 -0.00010 0.00003 -0.00051
Cl23 -0.00045 -0.00018 0.00013
Cl24 -0.00005 -0.00007 -0.00037
Cl25 0.00059 -0.00015 0.00014
Cl26 -0.00033 -0.00012 0.00002
Cl27 0.00002 0.00015 0.00010
Cl28 0.00556 -0.00170 -0.00523
Cl29 0.00010 -0.00027 0.00000
Cl30 0.00001 0.00034 -0.00002
Cl31 0.00043 -0.00004 0.00021
Cl32 -0.00023 -0.00009 0.00033
Cl33 0.00019 -0.00001 -0.00008
Cl34 -0.00004 0.00012 -0.00018
Cl35 0.00014 0.00030 -0.00054
Cl36 -0.00010 0.00008 0.00041
Rb1 0.00009 -0.00001 -0.00048
Rb2 -0.00014 0.00059 0.00024
Rb3 -0.00009 -0.00055 0.00009
Rb4 0.00038 0.00014 -0.00025
V1 -0.00029 -0.00009 -0.00110
V2 -0.00040 0.00012 -0.00044
V3 -0.00040 0.00049 -0.00068
V4 -0.00050 0.00039 -0.00085
V5 0.04550 -0.01601 0.00378
V6 0.00096 0.00090 0.00056
V7 0.01025 -0.00523 -0.00470
V8 0.00004 -0.00070 0.00053
V9 0.00009 0.00007 0.00107
V10 -0.00014 -0.00051 0.00006
V11 -0.00232 -0.00048 -0.00135
V12 -0.00021 -0.00024 -0.00027
Tl1 -0.00036 0.00001 -0.00077
Tl2 0.00182 0.00062 -0.00119
Tl3 -0.00038 0.00073 -0.00018
Tl4 0.00023 0.00032 -0.00069
K1 -0.00248 0.00012 -0.00027
K2 0.00006 -0.00082 0.00118
K3 0.00116 0.00116 0.00156
K4 -0.00083 -0.00012 0.00014

Cl13 moved by -0.01500 0.00001 0.00005; energy -139168.411112
Cl1 -0.00047 0.00021 0.00042
Cl2 0.00178 -0.00057 0.00004
Cl3 0.00002 -0.00003 0.00013
Cl4 0.00023 -0.00038 0.00018
Cl5 0.00048 -0.00056 -0.00211
Cl6 -0.00008 -0.00015 0.00043
Cl7 0.00013 -0.00025 0.00022
Cl8 -0.00109 -0.00328 -0.00286
Cl9 -0.00007 -0.00021 0.00038
Cl10 0.00008 0.00012 -0.00006
Cl11 0.00010 -0.00009 0.00029
Cl12 0.00007 -0.00008 -0.00005
Cl13 0.07727 -0.03089 -0.00231
Cl14 -0.00398 0.00140 -0.00171
Cl15 0.00012 -0.00017 -0.00019
Cl16 -0.00574 0.00339 0.00709
Cl17 -0.00490 -0.00258 -0.00205
Cl18 -0.00251 0.00418 -0.00152
Cl19 0.00066 0.00404 0.00058
Cl20 -0.00111 0.00043 -0.00401
Cl21 -0.00040 0.00071 -0.00013
Cl22 -0.00020 0.00028 -0.00027
Cl23 -0.00004 -0.00023 -0.00016
Cl24 0.00002 0.00034 -0.00013
Cl25 -0.00049 -0.00043 -0.00010
Cl26 0.00011 -0.00029 0.00008
Cl27 0.00013 0.00029 0.00001
Cl28 -0.00531 0.00120 0.00450
Cl29 0.00016 -0.00010 0.00022
Cl30 0.00013 0.00031 -0.00009
Cl31 -0.00048 -0.00018 -0.00020
Cl32 -0.00022 -0.00014 0.00054
Cl33 -0.00004 -0.00007 -0.00003
Cl34 0.00034 0.00014 -0.00008
Cl35 0.00038 0.00023 -0.00052
Cl36 0.00007 0.00022 0.00027
Rb1 0.00006 0.00002 -0.00040
Rb2 0.00048 -0.00045 -0.00029
Rb3 -0.00035 -0.00007 0.00000
Rb4 -0.00004 0.00007 -0.00040
V1 -0.00004 0.00039 0.00081
V2 0.00005 0.00024 -0.00027
V3 -0.00028 0.00038 -0.00073
V4 0.00027 -0.00043 0.00073
V5 -0.04759 0.01785 -0.00321
V6 -0.00021 -0.00053 0.00032
V7 -0.00975 0.00527 0.00451
V8 -0.00017 -0.00067 0.00053
V9 0.00021 0.00067 -0.00080
V10 -0.00021 -0.00048 0.00005
V11 0.00243 0.00089 0.00184
V12 -0.00046 -0.00025 -0.00037
Tl1 -0.00019 -0.00015 -0.00063
Tl2 -0.00169 -0.00030 0.00053
Tl3 -0.00006 -0.00083 0.00059
Tl4 0.00020 0.00054 0.00049
K1 0.00273 0.00014 0.00078
K2 0.00012 0.00100 -0.00033
K3 -0.00086 -0.00028 -0.00072
K4 0.00021 0.00015 0.00019

Cl13 moved by 0.00461 0.01428 0.00000; energy -139168.411324
Cl1 0.00037 -0.00008 0.00074
Cl2 -0.00007 0.00091 0.00328
Cl3 0.00015 -0.00020 0.00010
Cl4 0.00034 -0.00033 0.00096
Cl5 0.00044 -0.00201 0.00128
Cl6 0.00032 -0.00031 -0.00014
Cl7 0.00040 0.00032 0.00087
Cl8 0.00300 0.00342 0.00301
Cl9 0.00040 0.00048 -0.00055
Cl10 0.00019 0.00045 -0.00001
Cl11 0.00020 -0.00009 0.00006
Cl12 0.00072 0.00027 -0.00033
Cl13 0.00494 -0.05218 -0.02609
Cl14 -0.00007 -0.00198 -0.00059
Cl15 -0.00007 0.00125 0.00000
Cl16 -0.00092 -0.00294 -0.00101
Cl17 0.00452 -0.00093 0.00062
Cl18 -0.00270 0.00264 -0.00145
Cl19 -0.00745 0.00948 -0.00032
Cl20 -0.00047 -0.00108 -0.00055
Cl21 -0.00055 0.00107 -0.00004
Cl22 -0.00014 0.00087 -0.00055
Cl23 -0.00060 0.00055 -0.00006
Cl24 -0.00009 0.00059 -0.00012
Cl25 0.00008 -0.00032 0.00032
Cl26 -0.00012 -0.00028 0.00035
Cl27 0.00009 0.00033 -0.00002
Cl28 -0.00040 -0.00132 -0.00012
Cl29 0.00009 -0.00020 0.00042
Cl30 0.00026 0.00078 0.00011
Cl31 0.00006 -0.00036 0.00005
Cl32 -0.00029 -0.00004 0.00077
Cl33 0.00000 0.00029 -0.00013
Cl34 0.00004 0.00032 -0.00050
Cl35 0.00050 0.00078 -0.00071
Cl36 -0.00006 0.00008 0.00019
Rb1 0.00016 -0.00013 -0.00023
Rb2 0.00053 -0.00041 -0.00037
Rb3 -0.00041 -0.00146 0.00008
Rb4 0.00037 0.00037 -0.00075
V1 -0.00096 0.00032 -0.00201
V2 -0.00055 0.00004 0.00009
V3 -0.00051 0.00040 -0.00124
V4 0.00005 -0.00066 0.00054
V5 -0.00097 0.01203 0.00099
V6 0.00082 -0.00110 0.00030
V7 -0.00118 0.02697 0.01800
V8 -0.00021 -0.00166 0.00017
V9 0.00012 0.00049 -0.00037
V10 -0.00025 -0.00090 0.00031
V11 0.00002 0.00144 -0.00024
V12 -0.00031 -0.00024 0.00022
Tl1 -0.00036 0.00007 -0.00082
Tl2 -0.00008 0.00055 0.00104
Tl3 0.00033 -0.00054 0.00118
Tl4 0.00017 0.00015 -0.00029
K1 -0.00022 0.00119 0.00051
K2 0.00001 0.00113 0.00107
K3 0.00079 0.00213 0.00211
K4 -0.00036 -0.00044 -0.00011

Cl13 moved by -0.00461 -0.01428 0.00000; energy -139168.411334
Cl1 -0.00029 0.00020 -0.00005
Cl2 0.00035 -0.00138 -0.00266
Cl3 0.00014 0.00013 0.00049
Cl4 0.00015 -0.00029 -0.00019
Cl5 -0.00026 0.00219 -0.00104
Cl6 -0.00039 0.00024 0.00074
Cl7 -0.00005 -0.00047 0.00002
Cl8 -0.00284 -0.00308 -0.00309
Cl9 -0.00044 -0.00071 0.00117
Cl10 0.00028 -0.00031 0.00031
Cl11 0.00009 -0.00013 0.00077
Cl12 -0.00017 -0.00022 0.00011
Cl13 -0.00559 0.05103 0.02442
Cl14 0.00007 0.00171 0.00005
Cl15 -0.00018 -0.00143 -0.00046
Cl16 0.00019 0.00266 0.00084
Cl17 -0.00433 0.00035 -0.00140
Cl18 0.00224 -0.00293 0.00102
Cl19 0.00664 -0.00942 0.00009
Cl20 0.00040 0.00076 -0.00019
Cl21 0.00008 -0.00065 -0.00035
Cl22 -0.00016 -0.00056 -0.00024
Cl23 0.00011 -0.00097 0.00003
Cl24 0.00007 -0.00033 -0.00038
Cl25 0.00002 -0.00026 -0.00026
Cl26 -0.00009 -0.00014 -0.00025
Cl27 0.00006 0.00010 0.00013
Cl28 0.00050 0.00088 -0.00044
Cl29 0.00018 -0.00016 -0.00020
Cl30 -0.00012 -0.00014 -0.00022
Cl31 -0.00011 0.00013 -0.00004
Cl32 -0.00016 -0.00019 0.00011
Cl33 0.00016 -0.00037 0.00002
Cl34 0.00027 -0.00006 0.00024
Cl35 0.00003 -0.00026 -0.00035
Cl36 0.00003 0.00022 0.00050
Rb1 -0.00001 0.00015 -0.00066
Rb2 -0.00019 0.00057 0.00032
Rb3 -0.00002 0.00085 0.00001
Rb4 -0.00003 -0.00017 0.00010
V1 0.00062 -0.00002 0.00173
V2 0.00021 0.00033 -0.00080
V3 -0.00018 0.00048 -0.00017
V4 -0.00028 0.00062 -0.00066
V5 0.00251 -0.01191 0.00009
V6 -0.00008 0.00147 0.00058
V7 0.00136 -0.02573 -0.01676
V8 0.00007 0.00031 0.00089
V9 0.00017 0.00025 0.00062
V10 -0.00011 -0.00008 -0.00020
V11 0.00009 -0.00105 0.00071
V12 -0.00036 -0.00026 -0.00087
Tl1 -0.00020 -0.00022 -0.00057
Tl2 0.00020 -0.00026 -0.00167
Tl3 -0.00076 0.00045 -0.00077
Tl4 0.00027 0.00072 0.00008
K1 0.00049 -0.00094 0.00002
K2 0.00021 -0.00085 -0.00029
K3 -0.00053 -0.00135 -0.00142
K4 -0.00025 0.00046 0.00044

Cl13 moved by 0.00334 0.00525 0.01365; energy -139168.411155
Cl1 0.00032 0.00025 0.00112
Cl2 0.00005 0.00284 0.00303
Cl3 0.00029 -0.00025 0.00034
Cl4 0.00043 -0.00001 0.00140
Cl5 0.00154 0.00033 0.00566
Cl6 -0.00014 -0.00026 0.00066
Cl7 0.00049 0.00041 0.00108
Cl8 0.00331 0.00319 0.00101
Cl9 -0.00017 -0.00038 0.00080
Cl10 0.00027 0.00019 0.00033
Cl11 0.00010 -0.00026 0.00069
Cl12 -0.00008 -0.00008 -0.00041
Cl13 -0.00453 -0.04160 -0.06071
Cl14 0.00158 -0.00171 -0.00174
Cl15 -0.00014 0.00071 -0.00077
Cl16 -0.00752 0.00098 0.00142
Cl17 0.00382 0.00032 -0.00037
Cl18 -0.00027 -0.00051 -0.00115
Cl19 -0.00332 0.00197 -0.00332
Cl20 0.00410 -0.00238 0.00303
Cl21 -0.00037 0.00042 -0.00042
Cl22 -0.00014 0.00051 -0.00081
Cl23 -0.00004 -0.00035 -0.00028
Cl24 -0.00005 0.00052 -0.00042
Cl25 -0.00004 0.00002 0.00085
Cl26 -0.00009 -0.00008 0.00094
Cl27 0.00007 0.00028 0.00033
Cl28 -0.00395 0.00037 0.00212
Cl29 0.00022 0.00015 0.00079
Cl30 0.00024 0.00095 0.00020
Cl31 0.00020 -0.00041 0.00059
Cl32 -0.00029 0.00003 0.00123
Cl33 0.00002 -0.00011 0.00008
Cl34 0.00018 -0.00021 0.00017
Cl35 0.00038 0.00043 -0.00071
Cl36 -0.00008 -0.00002 0.00085
Rb1 0.00004 0.00019 -0.00087
Rb2 0.00046 -0.00048 0.00013
Rb3 -0.00031 -0.00108 0.00043
Rb4 0.00052 0.00002 -0.00139
V1 -0.00166 -0.00086 -0.00195
V2 -0.00018 0.00035 -0.00051
V3 -0.00069 -0.00005 -0.00199
V4 -0.00004 -0.00017 0.00038
V5 0.00819 0.00228 0.01084
V6 0.00083 -0.00039 0.00106
V7 -0.00295 0.02888 0.03288
V8 -0.00012 -0.00123 0.00061
V9 0.00005 0.00021 -0.00143
V10 -0.00026 -0.00060 -0.00023
V11 -0.00052 0.00080 -0.00016
V12 -0.00035 -0.00006 -0.00099
Tl1 -0.00039 -0.00004 -0.00148
Tl2 0.00049 0.00151 0.00165
Tl3 -0.00008 0.00050 0.00060
Tl4 0.00024 0.00038 -0.00169
K1 -0.00061 0.00094 0.00114
K2 0.00040 0.00120 0.00157
K3 0.00102 0.00213 0.00358
K4 -0.00041 -0.00072 0.00020

Cl13 moved by -0.00334 -0.00525 -0.01365; energy -139168.411177
Cl1 -0.00024 -0.00013 -0.00043
Cl2 0.00023 -0.00325 -0.00241
Cl3 -0.00001 0.00017 0.00024
Cl4 0.00006 -0.00060 -0.00063
Cl5 -0.00132 -0.00011 -0.00525
Cl6 0.00009 0.00019 -0.00006
Cl7 -0.00013 -0.00055 -0.00019
Cl8 -0.00316 -0.00288 -0.00116
Cl9 0.00013 0.00016 -0.00019
Cl10 0.00019 -0.00004 -0.00003
Cl11 0.00019 0.00004 0.00013
Cl12 0.00063 0.00012 0.00019
Cl13 0.00424 0.03942 0.05823
Cl14 -0.00159 0.00145 0.00121
Cl15 -0.00011 -0.00087 0.00033
Cl16 0.00668 -0.00124 -0.00153
Cl17 -0.00359 -0.00090 -0.00037
Cl18 -0.00026 0.00028 0.00069
Cl19 0.00272 -0.00223 0.00303
Cl20 -0.00429 0.00212 -0.00388
Cl21 -0.00011 0.00000 0.00003
Cl22 -0.00016 -0.00021 0.00002
Cl23 -0.00045 -0.00006 0.00024
Cl24 0.00003 -0.00025 -0.00008
Cl25 0.00013 -0.00059 -0.00080
Cl26 -0.00012 -0.00034 -0.00084
Cl27 0.00008 0.00015 -0.00023
Cl28 0.00414 -0.00083 -0.00271
Cl29 0.00005 -0.00051 -0.00057
Cl30 -0.00012 -0.00031 -0.00031
Cl31 -0.00025 0.00019 -0.00057
Cl32 -0.00016 -0.00026 -0.00035
Cl33 0.00013 0.00002 -0.00019
Cl34 0.00012 0.00047 -0.00043
Cl35 0.00015 0.00010 -0.00036
Cl36 0.00005 0.00032 -0.00017
Rb1 0.00011 -0.00018 -0.00001
Rb2 -0.00012 0.00063 -0.00017
Rb3 -0.00012 0.00046 -0.00033
Rb4 -0.00018 0.00018 0.00075
V1 0.00130 0.00116 0.00167
V2 -0.00017 0.00001 -0.00020
V3 0.00000 0.00092 0.00058
V4 -0.00019 0.00013 -0.00049
V5 -0.00679 -0.00204 -0.00975
V6 -0.00009 0.00075 -0.00019
V7 0.00297 -0.02632 -0.03066
V8 -0.00002 -0.00012 0.00044
V9 0.00024 0.00054 0.00168
V10 -0.00009 -0.00038 0.00034
V11 0.00064 -0.00040 0.00062
V12 -0.00032 -0.00043 0.00036
Tl1 -0.00017 -0.00010 0.00008
Tl2 -0.00038 -0.00120 -0.00230
Tl3 -0.00036 -0.00060 -0.00020
Tl4 0.00020 0.00049 0.00149
K1 0.00088 -0.00069 -0.00060
K2 -0.00025 -0.00104 -0.00073
K3 -0.00080 -0.00154 -0.00311
K4 -0.00020 0.00074 0.00012

Cl14 moved by 0.01500 -0.00001 -0.00005; energy -139168.411121
Cl1 -0.00017 0.00011 0.00030
Cl2 0.00075 -0.00010 0.00038
Cl3 0.00011 0.00004 0.00027
Cl4 0.00027 -0.00029 0.00028
Cl5 0.00060 0.00029 0.00033
Cl6 -0.00010 -0.00013 0.00045
Cl7 0.00018 -0.00019 0.00030
Cl8 0.00566 -0.00134 -0.00550
Cl9 0.00001 -0.00019 0.00036
Cl10 0.00014 0.00008 0.00012
Cl11 0.00001 -0.00017 0.00016
Cl12 0.00016 -0.00002 -0.00003
Cl13 0.00362 -0.00143 0.00105
Cl14 -0.07562 0.02816 0.00320
Cl15 0.00004 -0.00044 -0.00028
Cl16 0.00081 -0.00077 0.00338
Cl17 -0.00096 -0.00477 -0.00147
Cl18 -0.00016 -0.00011 -0.00027
Cl19 0.00486 0.00215 0.00117
Cl20 0.00503 -0.00378 -0.00800
Cl21 -0.00039 0.00036 -0.00014
Cl22 -0.00065 -0.00167 -0.00068
Cl23 -0.00025 -0.00034 -0.00008
Cl24 -0.00019 0.00036 -0.00015
Cl25 -0.00163 0.00006 0.00026
Cl26 0.00046 -0.00034 -0.00002
Cl27 0.00041 0.00050 -0.00021
Cl28 0.00124 0.00333 0.00247
Cl29 0.00024 0.00005 0.00029
Cl30 0.00013 0.00019 -0.00007
Cl31 -0.00042 0.00079 0.00248
Cl32 -0.00021 -0.00005 0.00069
Cl33 0.00006 -0.00056 0.00022
Cl34 0.00062 0.00004 0.00000
Cl35 0.00059 0.00014 -0.00057
Cl36 0.00010 0.00013 0.00039
Rb1 -0.00007 0.00013 -0.00067
Rb2 0.00089 -0.00018 -0.00012
Rb3 -0.00053 -0.00008 0.00006
Rb4 0.00013 -0.00004 -0.00053
V1 -0.00025 -0.00017 0.00097
V2 -0.00009 0.00022 -0.00035
V3 -0.00041 0.00048 -0.00069
V4 0.00004 -0.00011 -0.00013
V5 0.04349 -0.01613 0.00383
V6 0.00070 0.00062 0.00046
V7 -0.00242 -0.00074 -0.00154
V8 -0.00027 -0.00002 0.00044
V9 0.00004 0.00001 -0.00087
V10 -0.00063 -0.00036 -0.00007
V11 0.01115 -0.00521 -0.00398
V12 -0.00047 -0.00015 -0.00028
Tl1 -0.00021 -0.00012 -0.00080
Tl2 -0.00016 0.00080 -0.00064
Tl3 0.00189 -0.00003 0.00019
Tl4 0.00057 0.00049 0.00051
K1 0.00106 -0.00047 0.00092
K2 0.00085 0.00011 0.00118
K3 -0.00056 0.00092 0.00074
K4 0.00001 -0.00007 0.00033

Cl14 moved by -0.01500 0.00001 0.00005; energy -139168.411136
Cl1 0.00026 0.00000 0.00040
Cl2 -0.00047 -0.00037 0.00022
Cl3 0.00017 -0.00012 0.00031
Cl4 0.00022 -0.00032 0.00050
Cl5 -0.00041 -0.00009 -0.00005
Cl6 0.00004 0.00006 0.00015
Cl7 0.00018 0.00005 0.00060
Cl8 -0.00566 0.00167 0.00551
Cl9 -0.00005 -0.00003 0.00025
Cl10 0.00032 0.00006 0.00018
Cl11 0.00028 -0.00005 0.00066
Cl12 0.00040 0.00006 -0.00020
Cl13 -0.00428 0.00126 -0.00154
Cl14 0.07276 -0.02722 -0.00430
Cl15 -0.00029 0.00030 -0.00018
Cl16 -0.00165 0.00053 -0.00346
Cl17 0.00117 0.00423 0.00072
Cl18 -0.00035 -0.00014 -0.00018
Cl19 -0.00542 -0.00227 -0.00140
Cl20 -0.00504 0.00339 0.00708
Cl21 -0.00009 0.00006 -0.00024
Cl22 0.00037 0.00197 -0.00011
Cl23 -0.00024 -0.00007 0.00005
Cl24 0.00017 -0.00008 -0.00036
Cl25 0.00173 -0.00062 -0.00019
Cl26 -0.00067 -0.00008 0.00011
Cl27 -0.00026 -0.00006 0.00032
Cl28 -0.00110 -0.00385 -0.00310
Cl29 0.00003 -0.00040 -0.00007
Cl30 0.00000 0.00046 -0.00004
Cl31 0.00040 -0.00102 -0.00245
Cl32 -0.00025 -0.00018 0.00020
Cl33 0.00010 0.00048 -0.00033
Cl34 -0.00033 0.00022 -0.00026
Cl35 -0.00007 0.00040 -0.00049
Cl36 -0.00013 0.00016 0.00030
Rb1 0.00022 -0.00012 -0.00022
Rb2 -0.00055 0.00033 0.00008
Rb3 0.00009 -0.00054 0.00003
Rb4 0.00021 0.00024 -0.00012
V1 -0.00010 0.00047 -0.00128
V2 -0.00025 0.00014 -0.00036
V3 -0.00028 0.00039 -0.00073
V4 -0.00028 0.00006 0.00001
V5 -0.03889 0.01493 -0.00226
V6 0.00005 -0.00026 0.00042
V7 0.00282 0.00095 0.00150
V8 0.00013 -0.00135 0.00061
V9 0.00024 0.00073 0.00112
V10 0.00027 -0.00063 0.00018
V11 -0.01114 0.00579 0.00460
V12 -0.00020 -0.00034 -0.00035
Tl1 -0.00034 -0.00003 -0.00059
Tl2 0.00030 -0.00045 -0.00004
Tl3 -0.00229 -0.00002 0.00018
Tl4 -0.00013 0.00038 -0.00072
K1 -0.00081 0.00072 -0.00037
K2 -0.00100 0.00011 -0.00042
K3 0.00084 -0.00005 0.00010
K4 -0.00063 0.00009 0.00000

Cl14 moved by 0.00461 0.01428 0.00000; energy -139168.411322
Cl1 0.00006 0.00000 0.00045
Cl2 0.00022 -0.00030 0.00057
Cl3 0.00016 0.00009 0.00012
Cl4 0.00018 -0.00021 0.00060
Cl5 0.00018 -0.00011 0.00020
Cl6 -0.00006 0.00004 0.00012
Cl7 0.00018 -0.00012 0.00074
Cl8 -0.00024 -0.00095 0.00004
Cl9 -0.00004 -0.00024 0.00019
Cl10 0.00026 0.00005 0.00023
Cl11 0.00001 -0.00033 -0.00052
Cl12 0.00032 0.00030 -0.00042
Cl13 -0.00060 -0.00185 -0.00063
Cl14 0.00335 -0.05165 -0.02386
Cl15 -0.00061 0.00086 -0.00020
Cl16 -0.00099 -0.00096 -0.00030
Cl17 -0.00569 0.00849 0.00032
Cl18 0.00008 0.00056 -0.00032
Cl19 0.00417 -0.00087 0.00094
Cl20 -0.00052 -0.00288 -0.00126
Cl21 -0.00013 0.00063 0.00005
Cl22 -0.00117 0.00617 0.00047
Cl23 -0.00017 0.00008 0.00019
Cl24 -0.00012 0.00114 -0.00020
Cl25 -0.00026 0.00082 0.00304
Cl26 0.00026 -0.00032 0.00037
Cl27 0.00081 0.00120 -0.00084
Cl28 0.00303 0.00305 0.00264
Cl29 0.00041 0.00035 0.00045
Cl30 0.00001 0.00094 -0.00016
Cl31 0.00055 -0.00184 0.00122
Cl32 -0.00013 -0.00013 0.00105
Cl33 -0.00029 0.00013 -0.00040
Cl34 0.00070 -0.00017 -0.00062
Cl35 0.00035 0.00053 -0.00063
Cl36 0.00009 0.00020 0.00011
Rb1 -0.00006 0.00028 -0.00056
Rb2 -0.00008 -0.00031 -0.00151
Rb3 -0.00009 -0.00056 -0.00029
Rb4 0.00015 -0.00029 -0.00052
V1 -0.00027 0.00024 -0.00054
V2 -0.00016 0.00014 0.00017
V3 -0.00051 0.00038 -0.00109
V4 -0.00026 -0.00055 -0.00011
V5 -0.00107 0.01121 0.00073
V6 -0.00012 -0.00116 0.00009
V7 0.00013 0.00126 -0.00052
V8 0.00037 -0.00165 0.00112
V9 -0.00062 0.00044 -0.00170
V10 -0.00040 -0.00081 0.00034
V11 -0.00097 0.02740 0.01783
V12 -0.00044 -0.00017 0.00037
Tl1 -0.00031 -0.00050 -0.00046
Tl2 0.00017 0.00004 -0.00004
Tl3 -0.00053 -0.00023 0.00191
Tl4 0.00049 0.00093 -0.00059
K1 0.00032 0.00145 0.00043
K2 0.00046 0.00117 0.00090
K3 0.00020 -0.00001 0.00023
K4 -0.00063 -0.00143 0.00007

Cl14 moved by -0.00461 -0.01428 0.00000; energy -139168.411322
Cl1 0.00003 0.00012 0.00024
Cl2 0.00007 -0.00018 0.00002
Cl3 0.00013 -0.00017 0.00046
Cl4 0.00031 -0.00040 0.00017
Cl5 0.00002 0.00031 0.00008
Cl6 0.00000 -0.00011 0.00048
Cl7 0.00017 -0.00002 0.00016
Cl8 0.00040 0.00121 -0.00022
Cl9 0.00000 0.00002 0.00042
Cl10 0.00020 0.00009 0.00007
Cl11 0.00027 0.00010 0.00132
Cl12 0.00024 -0.00025 0.00020
Cl13 -0.00013 0.00173 0.00011
Cl14 -0.00357 0.05229 0.02458
Cl15 0.00037 -0.00099 -0.00025
Cl16 0.00016 0.00071 0.00017
Cl17 0.00611 -0.00928 -0.00111
Cl18 -0.00059 -0.00080 -0.00013
Cl19 -0.00472 0.00070 -0.00118
Cl20 0.00036 0.00259 0.00054
Cl21 -0.00034 -0.00021 -0.00043
Cl22 0.00082 -0.00567 -0.00122
Cl23 -0.00032 -0.00049 -0.00022
Cl24 0.00009 -0.00086 -0.00030
Cl25 0.00037 -0.00139 -0.00301
Cl26 -0.00047 -0.00009 -0.00027
Cl27 -0.00064 -0.00074 0.00092
Cl28 -0.00293 -0.00357 -0.00329
Cl29 -0.00014 -0.00070 -0.00023
Cl30 0.00013 -0.00029 0.00004
Cl31 -0.00058 0.00163 -0.00116
Cl32 -0.00032 -0.00009 -0.00016
Cl33 0.00044 -0.00021 0.00029
Cl34 -0.00039 0.00042 0.00035
Cl35 0.00018 0.00000 -0.00043
Cl36 -0.00012 0.00010 0.00057
Rb1 0.00020 -0.00027 -0.00033
Rb2 0.00042 0.00047 0.00145
Rb3 -0.00034 -0.00005 0.00038
Rb4 0.00019 0.00049 -0.00013
V1 -0.00007 0.00006 0.00026
V2 -0.00018 0.00022 -0.00087
V3 -0.00017 0.00049 -0.00032
V4 0.00003 0.00050 -0.00001
V5 0.00225 -0.01077 0.00033
V6 0.00086 0.00151 0.00078
V7 0.00026 -0.00104 0.00050
V8 -0.00051 0.00028 -0.00005
V9 0.00092 0.00029 0.00195
V10 0.00004 -0.00017 -0.00022
V11 0.00133 -0.02805 -0.01865
V12 -0.00024 -0.00032 -0.00099
Tl1 -0.00025 0.00035 -0.00093
Tl2 -0.00004 0.00029 -0.00063
Tl3 0.00015 0.00021 -0.00154
Tl4 -0.00005 -0.00006 0.00039
K1 -0.00009 -0.00128 0.00022
K2 -0.00031 -0.00099 -0.00004
K3 0.00008 0.00087 0.00060
K4 0.00001 0.00144 0.00025

Cl14 moved by 0.00334 0.00525 0.01365; energy -139168.411194
Cl1 0.00001 0.00031 0.00120
Cl2 0.00017 0.00006 0.00101
Cl3 0.00018 -0.00017 0.00058
Cl4 0.00017 -0.00012 0.00104
Cl5 0.00029 -0.00015 0.00060
Cl6 -0.00005 -0.00028 0.00069
Cl7 0.00021 0.00013 0.00109
Cl8 -0.00392 0.00082 0.00229
Cl9 -0.00004 -0.00030 0.00064
Cl10 0.00032 -0.00003 0.00056
Cl11 0.00000 -0.00038 0.00051
Cl12 0.00025 -0.00008 -0.00008
Cl13 0.00128 -0.00160 -0.00178
Cl14 -0.00375 -0.03927 -0.05514
Cl15 -0.00032 0.00026 -0.00051
Cl16 0.00379 -0.00227 0.00292
Cl17 -0.00238 0.00118 -0.00320
Cl18 -0.00016 -0.00011 -0.00046
Cl19 0.00338 0.00066 -0.00041
Cl20 -0.00632 0.00095 0.00098
Cl21 -0.00018 0.00049 -0.00024
Cl22 -0.00094 0.00402 -0.00081
Cl23 -0.00015 -0.00011 0.00017
Cl24 0.00018 0.00033 -0.00063
Cl25 -0.00015 0.00268 0.00274
Cl26 0.00021 0.00002 0.00069
Cl27 0.00006 0.00029 0.00015
Cl28 0.00328 0.00280 0.00085
Cl29 0.00057 0.00043 0.00061
Cl30 -0.00007 0.00062 -0.00026
Cl31 0.00163 0.00056 0.00597
Cl32 -0.00004 0.00014 0.00155
Cl33 0.00003 -0.00041 -0.00028
Cl34 0.00024 -0.00020 -0.00004
Cl35 0.00026 0.00038 -0.00097
Cl36 -0.00002 0.00007 0.00051
Rb1 -0.00018 0.00038 -0.00116
Rb2 -0.00018 -0.00144 -0.00188
Rb3 -0.00014 -0.00076 -0.00013
Rb4 0.00017 -0.00025 -0.00126
V1 -0.00034 -0.00008 -0.00154
V2 -0.00023 0.00041 -0.00072
V3 -0.00067 -0.00007 -0.00186
V4 -0.00020 -0.00007 -0.00032
V5 0.00650 0.00211 0.00963
V6 0.00004 -0.00048 0.00063
V7 -0.00049 0.00053 -0.00031
V8 0.00014 -0.00095 0.00169
V9 -0.00126 -0.00072 -0.00156
V10 -0.00020 -0.00041 0.00025
V11 -0.00238 0.02763 0.03273
V12 -0.00037 -0.00004 -0.00074
Tl1 -0.00029 -0.00012 -0.00115
Tl2 -0.00003 0.00101 -0.00041
Tl3 -0.00028 -0.00012 0.00234
Tl4 0.00079 0.00066 -0.00144
K1 0.00068 0.00124 0.00074
K2 0.00126 0.00056 0.00244
K3 0.00001 0.00001 0.00084
K4 -0.00030 -0.00077 0.00065

Cl14 moved by -0.00334 -0.00525 -0.01365; energy -139168.411188
Cl1 0.00007 -0.00019 -0.00050
Cl2 0.00013 -0.00053 -0.00041
Cl3 0.00011 0.00009 0.00000
Cl4 0.00032 -0.00049 -0.00026
Cl5 -0.00009 0.00035 -0.00032
Cl6 -0.00001 0.00020 -0.00009
Cl7 0.00013 -0.00028 -0.00020
Cl8 0.00398 -0.00055 -0.00243
Cl9 0.00000 0.00008 -0.00002
Cl10 0.00014 0.00018 -0.00026
Cl11 0.00029 0.00017 0.00032
Cl12 0.00030 0.00012 -0.00015
Cl13 -0.00200 0.00146 0.00124
Cl14 0.00348 0.04137 0.05692
Cl15 0.00008 -0.00041 0.00006
Cl16 -0.00450 0.00197 -0.00295
Cl17 0.00261 -0.00168 0.00248
Cl18 -0.00035 -0.00013 0.00000
Cl19 -0.00398 -0.00081 0.00014
Cl20 0.00625 -0.00127 -0.00174
Cl21 -0.00030 -0.00006 -0.00015
Cl22 0.00062 -0.00366 0.00000
Cl23 -0.00033 -0.00030 -0.00020
Cl24 -0.00020 -0.00006 0.00012
Cl25 0.00026 -0.00330 -0.00272
Cl26 -0.00043 -0.00043 -0.00058
Cl27 0.00009 0.00014 -0.00004
Cl28 -0.00317 -0.00328 -0.00143
Cl29 -0.00031 -0.00079 -0.00039
Cl30 0.00021 0.00003 0.00015
Cl31 -0.00171 -0.00081 -0.00609
Cl32 -0.00042 -0.00037 -0.00066
Cl33 0.00013 0.00032 0.00017
Cl34 0.00006 0.00046 -0.00021
Cl35 0.00026 0.00015 -0.00010
Cl36 -0.00001 0.00022 0.00017
Rb1 0.00034 -0.00037 0.00027
Rb2 0.00052 0.00159 0.00183
Rb3 -0.00030 0.00014 0.00022
Rb4 0.00017 0.00046 0.00060
V1 0.00000 0.00037 0.00125
V2 -0.00011 -0.00005 0.00001
V3 -0.00002 0.00094 0.00044
V4 -0.00003 0.00002 0.00020
V5 -0.00523 -0.00178 -0.00856
V6 0.00071 0.00084 0.00025
V7 0.00087 -0.00031 0.00030
V8 -0.00028 -0.00042 -0.00063
V9 0.00157 0.00147 0.00181
V10 -0.00015 -0.00057 -0.00014
V11 0.00289 -0.02963 -0.03453
V12 -0.00030 -0.00045 0.00010
Tl1 -0.00027 -0.00003 -0.00025
Tl2 0.00016 -0.00065 -0.00027
Tl3 -0.00015 0.00003 -0.00192
Tl4 -0.00036 0.00020 0.00124
K1 -0.00042 -0.00099 -0.00018
K2 -0.00119 -0.00037 -0.00158
K3 0.00027 0.00086 -0.00001
K4 -0.00031 0.00078 -0.00033

Cl15 moved by 0.01500 -0.00001 -0.00005; energy -139168.411118
Cl1 0.00000 0.00004 0.00037
Cl2 0.00026 -0.00014 0.00025
Cl3 0.00061 0.00015 0.00048
Cl4 0.00015 -0.00036 0.00049
Cl5 0.00000 0.00001 0.00015
Cl6 -0.00008 -0.00007 0.00026
Cl7 -0.00003 -0.00009 0.00039
Cl8 -0.00006 0.00019 -0.00005
Cl9 -0.00019 -0.00006 0.00032
Cl10 0.00070 0.00007 0.00041
Cl11 0.00012 -0.00008 0.00029
Cl12 0.00428 -0.00093 -0.00383
Cl13 -0.00060 0.00007 -0.00027
Cl14 0.00015 -0.00070 -0.00032
Cl15 -0.07606 0.02854 0.00107
Cl16 -0.00048 -0.00018 -0.00018
Cl17 0.00260 -0.00480 0.00076
Cl18 0.00451 0.00220 0.00171
Cl19 -0.00026 -0.00022 -0.00019
Cl20 -0.00012 -0.00040 -0.00026
Cl21 0.00374 -0.00126 0.00122
Cl22 -0.00095 -0.00383 -0.00128
Cl23 0.00054 -0.00051 0.00334
Cl24 0.00597 -0.00399 -0.00757
Cl25 0.00020 -0.00033 0.00019
Cl26 -0.00013 -0.00017 0.00007
Cl27 0.00060 0.00007 -0.00005
Cl28 0.00038 -0.00007 -0.00038
Cl29 0.00013 -0.00004 -0.00005
Cl30 -0.00034 0.00126 0.00230
Cl31 0.00009 -0.00015 0.00015
Cl32 -0.00020 -0.00014 0.00053
Cl33 -0.00154 0.00024 0.00014
Cl34 0.00029 0.00025 0.00004
Cl35 0.00127 0.00374 0.00210
Cl36 0.00000 0.00020 0.00052
Rb1 0.00008 -0.00005 -0.00081
Rb2 0.00007 0.00066 -0.00032
Rb3 0.00043 -0.00014 0.00002
Rb4 0.00008 0.00013 -0.00038
V1 -0.00011 0.00013 -0.00016
V2 -0.00024 -0.00008 0.00039
V3 -0.00019 0.00041 -0.00067
V4 -0.00230 -0.00067 -0.00170
V5 0.00127 0.00089 0.00069
V6 0.04711 -0.01702 0.00444
V7 0.00027 0.00007 -0.00006
V8 0.00992 -0.00591 -0.00391
V9 -0.00006 0.00029 0.00008
V10 -0.00032 -0.00076 -0.00083
V11 -0.00040 0.00063 -0.00051
V12 -0.00042 -0.00019 -0.00030
Tl1 0.00003 -0.00009 -0.00069
Tl2 0.00140 0.00115 0.00125
Tl3 -0.00068 0.00078 0.00058
Tl4 0.00021 0.00049 -0.00021
K1 -0.00036 -0.00005 0.00025
K2 0.00022 -0.00012 0.00048
K3 0.00155 0.00099 -0.00041
K4 -0.00301 -0.00008 -0.00036

Cl15 moved by -0.01500 0.00001 0.00005; energy -139168.411138
Cl1 0.00008 0.00008 0.00033
Cl2 0.00003 -0.00033 0.00035
Cl3 -0.00032 -0.00023 0.00011
Cl4 0.00033 -0.00025 0.00029
Cl5 0.00020 0.00019 0.00013
Cl6 0.00002 0.00000 0.00034
Cl7 0.00039 -0.00005 0.00050
Cl8 0.00019 0.00009 -0.00010
Cl9 0.00015 -0.00016 0.00029
Cl10 -0.00024 0.00008 -0.00011
Cl11 0.00017 -0.00014 0.00054
Cl12 -0.00381 0.00101 0.00373
Cl13 -0.00011 -0.00020 -0.00025
Cl14 -0.00018 0.00044 -0.00023
Cl15 0.07254 -0.02732 -0.00223
Cl16 -0.00033 -0.00007 0.00009
Cl17 -0.00236 0.00431 -0.00154
Cl18 -0.00494 -0.00242 -0.00214
Cl19 -0.00039 0.00007 -0.00007
Cl20 0.00003 0.00008 -0.00053
Cl21 -0.00417 0.00165 -0.00159
Cl22 0.00060 0.00419 0.00048
Cl23 -0.00106 0.00010 -0.00337
Cl24 -0.00589 0.00418 0.00694
Cl25 -0.00010 -0.00025 -0.00014
Cl26 -0.00009 -0.00025 0.00003
Cl27 -0.00045 0.00036 0.00016
Cl28 -0.00024 -0.00038 -0.00021
Cl29 0.00014 -0.00032 0.00028
Cl30 0.00050 -0.00062 -0.00241
Cl31 -0.00014 -0.00008 -0.00014
Cl32 -0.00026 -0.00009 0.00036
Cl33 0.00170 -0.00031 -0.00022
Cl34 0.00001 0.00001 -0.00030
Cl35 -0.00075 -0.00327 -0.00321
Cl36 -0.00002 0.00009 0.00016
Rb1 0.00007 0.00007 -0.00007
Rb2 0.00028 -0.00051 0.00027
Rb3 -0.00090 -0.00051 0.00010
Rb4 0.00026 0.00007 -0.00027
V1 -0.00024 0.00016 -0.00013
V2 -0.00011 0.00045 -0.00112
V3 -0.00050 0.00047 -0.00075
V4 0.00209 0.00062 0.00157
V5 0.00008 -0.00061 0.00038
V6 -0.04302 0.01586 -0.00301
V7 0.00011 0.00014 0.00004
V8 -0.01017 0.00471 0.00513
V9 0.00036 0.00046 0.00017
V10 -0.00005 -0.00023 0.00094
V11 0.00053 -0.00023 0.00100
V12 -0.00025 -0.00030 -0.00034
Tl1 -0.00059 -0.00006 -0.00072
Tl2 -0.00130 -0.00082 -0.00195
Tl3 0.00026 -0.00089 -0.00016
Tl4 0.00023 0.00038 0.00001
K1 0.00064 0.00030 0.00028
K2 -0.00008 0.00029 0.00038
K3 -0.00128 -0.00009 0.00122
K4 0.00242 0.00010 0.00070

Cl15 moved by 0.00461 0.01428 0.00000; energy -139168.411322
Cl1 0.00005 0.00019 0.00048
Cl2 0.00017 0.00025 0.00023
Cl3 0.00027 -0.00010 0.00064
Cl4 0.00026 -0.00033 0.00053
Cl5 0.00102 0.00193 0.00048
Cl6 -0.00064 -0.00001 0.00118
Cl7 0.00010 0.00017 0.00016
Cl8 0.00034 0.00074 -0.00034
Cl9 -0.00025 -0.00054 0.00090
Cl10 0.00030 -0.00023 0.00016
Cl11 0.00003 -0.00009 0.00093
Cl12 -0.00010 -0.00085 0.00000
Cl13 -0.00033 0.00131 0.00004
Cl14 -0.00031 0.00073 -0.00025
Cl15 0.00354 -0.05177 -0.02184
Cl16 -0.00063 0.00055 -0.00020
Cl17 -0.00265 0.00269 -0.00158
Cl18 0.00389 -0.00082 0.00089
Cl19 -0.00036 0.00072 -0.00045
Cl20 -0.00013 0.00027 -0.00062
Cl21 -0.00035 -0.00166 -0.00055
Cl22 -0.00648 0.00848 -0.00042
Cl23 -0.00082 -0.00111 -0.00052
Cl24 -0.00063 -0.00271 -0.00117
Cl25 0.00009 -0.00044 -0.00012
Cl26 -0.00005 -0.00008 -0.00016
Cl27 0.00040 0.00016 0.00053
Cl28 0.00024 -0.00008 -0.00060
Cl29 0.00016 -0.00035 0.00006
Cl30 0.00053 -0.00142 0.00133
Cl31 -0.00009 0.00022 -0.00013
Cl32 -0.00024 -0.00010 0.00035
Cl33 -0.00027 0.00110 0.00299
Cl34 0.00038 0.00043 0.00041
Cl35 0.00320 0.00373 0.00241
Cl36 0.00009 0.00012 0.00123
Rb1 0.00000 -0.00004 -0.00076
Rb2 0.00051 -0.00029 0.00055
Rb3 0.00075 0.00230 -0.00049
Rb4 0.00014 0.00001 -0.00066
V1 -0.00039 -0.00070 -0.00012
V2 -0.00003 0.00054 -0.00084
V3 -0.00029 0.00036 -0.00060
V4 -0.00011 0.00129 -0.00040
V5 0.00114 -0.00116 0.00078
V6 -0.00122 0.01190 0.00081
V7 0.00010 -0.00114 -0.00006
V8 -0.00130 0.02451 0.01636
V9 0.00003 0.00031 0.00044
V10 -0.00095 -0.00042 -0.00202
V11 0.00017 -0.00043 0.00093
V12 -0.00048 -0.00018 -0.00128
Tl1 0.00007 0.00014 -0.00153
Tl2 0.00067 0.00073 0.00060
Tl3 0.00037 -0.00066 -0.00029
Tl4 0.00027 0.00040 -0.00005
K1 0.00006 -0.00030 0.00012
K2 -0.00009 -0.00099 0.00055
K3 0.00058 0.00162 0.00054
K4 -0.00064 0.00104 0.00043

Cl15 moved by -0.00461 -0.01428 0.00000; energy -139168.411320
Cl1 0.00003 -0.00007 0.00022
Cl2 0.00012 -0.00072 0.00036
Cl3 0.00002 0.00002 -0.00006
Cl4 0.00023 -0.00029 0.00025
Cl5 -0.00082 -0.00171 -0.00019
Cl6 0.00057 -0.00006 -0.00057
Cl7 0.00025 -0.00031 0.00073
Cl8 -0.00022 -0.00046 0.00019
Cl9 0.00021 0.00031 -0.00028
Cl10 0.00016 0.00038 0.00014
Cl11 0.00026 -0.00013 -0.00010
Cl12 0.00068 0.00088 -0.00024
Cl13 -0.00037 -0.00140 -0.00055
Cl14 0.00029 -0.00100 -0.00030
Cl15 -0.00379 0.05270 0.02253
Cl16 -0.00018 -0.00079 0.00010
Cl17 0.00286 -0.00324 0.00080
Cl18 -0.00432 0.00055 -0.00132
Cl19 -0.00029 -0.00086 0.00019
Cl20 0.00004 -0.00059 -0.00017
Cl21 -0.00015 0.00208 0.00015
Cl22 0.00632 -0.00836 -0.00039
Cl23 0.00031 0.00070 0.00045
Cl24 0.00052 0.00301 0.00074
Cl25 0.00001 -0.00014 0.00017
Cl26 -0.00016 -0.00034 0.00025
Cl27 -0.00025 0.00028 -0.00042
Cl28 -0.00010 -0.00037 0.00001
Cl29 0.00011 -0.00001 0.00016
Cl30 -0.00038 0.00209 -0.00139
Cl31 0.00004 -0.00045 0.00014
Cl32 -0.00022 -0.00013 0.00053
Cl33 0.00044 -0.00118 -0.00312
Cl34 -0.00008 -0.00017 -0.00067
Cl35 -0.00272 -0.00327 -0.00354
Cl36 -0.00012 0.00017 -0.00054
Rb1 0.00015 0.00006 -0.00012
Rb2 -0.00017 0.00043 -0.00060
Rb3 -0.00130 -0.00310 0.00074
Rb4 0.00020 0.00019 0.00001
V1 0.00004 0.00098 -0.00017
V2 -0.00030 -0.00017 0.00013
V3 -0.00039 0.00051 -0.00081
V4 -0.00011 -0.00132 0.00029
V5 0.00022 0.00144 0.00029
V6 0.00178 -0.01137 0.00006
V7 0.00028 0.00134 0.00003
V8 0.00138 -0.02692 -0.01654
V9 0.00027 0.00044 -0.00018
V10 0.00059 -0.00057 0.00213
V11 -0.00005 0.00084 -0.00045
V12 -0.00019 -0.00031 0.00063
Tl1 -0.00063 -0.00029 0.00012
Tl2 -0.00053 -0.00034 -0.00119
Tl3 -0.00080 0.00053 0.00071
Tl4 0.00016 0.00046 -0.00015
K1 0.00021 0.00055 0.00041
K2 0.00023 0.00114 0.00031
K3 -0.00028 -0.00066 0.00021
K4 0.00003 -0.00101 -0.00011

Cl15 moved by 0.00334 0.00525 0.01365; energy -139168.411184
Cl1 0.00010 0.00012 0.00075
Cl2 0.00009 -0.00011 0.00037
Cl3 0.00028 0.00029 0.00113
Cl4 0.00019 -0.00049 0.00105
Cl5 0.00147 0.00280 0.00064
Cl6 -0.00083 0.00020 0.00174
Cl7 0.00021 -0.00023 0.00074
Cl8 0.00028 0.00045 -0.00045
Cl9 -0.00032 -0.00043 0.00140
Cl10 0.00050 -0.00025 0.00062
Cl11 0.00000 -0.00001 0.00131
Cl12 -0.00256 0.00032 0.00160
Cl13 -0.00041 0.00068 -0.00079
Cl14 -0.00015 0.00016 -0.00056
Cl15 -0.00583 -0.03686 -0.05721
Cl16 -0.00078 0.00077 -0.00061
Cl17 0.00011 -0.00095 -0.00130
Cl18 0.00302 0.00025 -0.00019
Cl19 -0.00043 0.00051 -0.00076
Cl20 -0.00007 -0.00002 -0.00056
Cl21 0.00122 -0.00125 -0.00182
Cl22 -0.00312 0.00234 -0.00335
Cl23 0.00351 -0.00207 0.00258
Cl24 -0.00771 0.00168 0.00140
Cl25 0.00019 -0.00062 0.00012
Cl26 -0.00007 -0.00027 0.00032
Cl27 0.00043 0.00057 0.00094
Cl28 0.00006 -0.00029 -0.00054
Cl29 0.00012 -0.00042 0.00049
Cl30 0.00181 0.00132 0.00652
Cl31 -0.00007 0.00013 0.00012
Cl32 -0.00026 -0.00023 0.00079
Cl33 -0.00023 0.00303 0.00287
Cl34 0.00056 0.00060 0.00058
Cl35 0.00359 0.00363 0.00073
Cl36 0.00021 0.00041 0.00182
Rb1 -0.00002 -0.00005 -0.00153
Rb2 0.00032 0.00029 0.00036
Rb3 -0.00041 -0.00005 0.00168
Rb4 0.00009 0.00000 -0.00117
V1 -0.00054 -0.00062 -0.00056
V2 -0.00008 0.00036 -0.00159
V3 -0.00038 0.00062 -0.00140
V4 -0.00071 0.00054 -0.00013
V5 0.00126 -0.00031 0.00136
V6 0.00931 0.00150 0.01108
V7 0.00022 -0.00090 0.00065
V8 -0.00280 0.02344 0.02860
V9 0.00000 0.00053 -0.00006
V10 -0.00169 -0.00172 -0.00213
V11 0.00009 0.00011 0.00056
V12 -0.00067 -0.00055 -0.00208
Tl1 0.00040 -0.00022 -0.00253
Tl2 0.00094 0.00061 0.00287
Tl3 0.00033 -0.00106 0.00028
Tl4 0.00027 0.00072 -0.00077
K1 -0.00004 -0.00042 0.00050
K2 -0.00005 -0.00083 0.00082
K3 0.00039 0.00136 0.00183
K4 -0.00120 0.00089 0.00088

Cl15 moved by -0.00334 -0.00525 -0.01365; energy -139168.411179
Cl1 -0.00002 0.00000 -0.00005
Cl2 0.00020 -0.00035 0.00022
Cl3 0.00001 -0.00038 -0.00055
Cl4 0.00029 -0.00012 -0.00027
Cl5 -0.00125 -0.00254 -0.00035
Cl6 0.00075 -0.00027 -0.00112
Cl7 0.00014 0.00010 0.00015
Cl8 -0.00015 -0.00017 0.00029
Cl9 0.00028 0.00019 -0.00078
Cl10 -0.00004 0.00040 -0.00033
Cl11 0.00029 -0.00021 -0.00048
Cl12 0.00306 -0.00028 -0.00183
Cl13 -0.00030 -0.00081 0.00026
Cl14 0.00012 -0.00042 0.00001
Cl15 0.00511 0.03879 0.05869
Cl16 -0.00003 -0.00100 0.00050
Cl17 0.00018 0.00033 0.00056
Cl18 -0.00350 -0.00052 -0.00028
Cl19 -0.00022 -0.00065 0.00050
Cl20 -0.00002 -0.00030 -0.00023
Cl21 -0.00171 0.00167 0.00141
Cl22 0.00278 -0.00192 0.00259
Cl23 -0.00390 0.00160 -0.00257
Cl24 0.00771 -0.00139 -0.00187
Cl25 -0.00010 0.00005 -0.00007
Cl26 -0.00015 -0.00014 -0.00022
Cl27 -0.00028 -0.00013 -0.00082
Cl28 0.00008 -0.00017 -0.00004
Cl29 0.00015 0.00006 -0.00026
Cl30 -0.00170 -0.00070 -0.00677
Cl31 0.00003 -0.00036 -0.00010
Cl32 -0.00019 0.00000 0.00010
Cl33 0.00040 -0.00316 -0.00300
Cl34 -0.00026 -0.00034 -0.00083
Cl35 -0.00309 -0.00314 -0.00179
Cl36 -0.00024 -0.00012 -0.00112
Rb1 0.00017 0.00007 0.00064
Rb2 0.00003 -0.00015 -0.00040
Rb3 -0.00004 -0.00058 -0.00157
Rb4 0.00026 0.00020 0.00051
V1 0.00019 0.00090 0.00028
V2 -0.00026 0.00002 0.00089
V3 -0.00031 0.00025 -0.00002
V4 0.00049 -0.00058 0.00004
V5 0.00009 0.00060 -0.00027
V6 -0.00857 -0.00111 -0.01020
V7 0.00016 0.00109 -0.00065
V8 0.00303 -0.02712 -0.02971
V9 0.00029 0.00022 0.00031
V10 0.00135 0.00074 0.00223
V11 0.00004 0.00030 -0.00010
V12 0.00000 0.00006 0.00142
Tl1 -0.00096 0.00007 0.00113
Tl2 -0.00076 -0.00006 -0.00323
Tl3 -0.00075 0.00094 0.00012
Tl4 0.00017 0.00016 0.00057
K1 0.00031 0.00067 0.00005
K2 0.00019 0.00099 0.00003
K3 -0.00010 -0.00043 -0.00104
K4 0.00059 -0.00086 -0.00056

Cl16 moved by 0.01500 -0.00001 -0.00005; energy -139168.411112
Cl1 0.00466 -0.00201 -0.00376
Cl2 0.00131 0.00250 0.00253
Cl3 0.00047 0.00006 0.00020
Cl4 0.00079 -0.00036 0.00060
Cl5 0.00516 -0.00069 0.00263
Cl6 -0.00048 0.00090 -0.00094
Cl7 0.00065 -0.00003 0.00072
Cl8 0.00406 0.00192 0.00003
Cl9 -0.00028 -0.00014 0.00057
Cl10 0.00026 0.00035 0.00015
Cl11 0.00014 0.00002 0.00027
Cl12 0.00026 0.00075 -0.00030
Cl13 0.00498 -0.00237 -0.00855
Cl14 0.00122 -0.00112 0.00431
Cl15 -0.00020 -0.00028 -0.00054
Cl16 -0.07642 -0.01780 0.01986
Cl17 -0.00018 0.00068 0.00202
Cl18 0.00025 0.00010 -0.00018
Cl19 -0.00135 0.00251 -0.00399
Cl20 -0.00168 -0.00027 0.00004
Cl21 -0.00027 0.00030 -0.00013
Cl22 0.00000 0.00008 -0.00039
Cl23 0.00019 -0.00079 -0.00005
Cl24 0.00004 0.00014 -0.00030
Cl25 0.00008 -0.00020 0.00025
Cl26 -0.00008 -0.00030 0.00000
Cl27 -0.00001 0.00022 -0.00002
Cl28 0.00070 -0.00017 -0.00046
Cl29 0.00013 -0.00019 -0.00003
Cl30 0.00007 0.00037 -0.00010
Cl31 0.00008 -0.00012 0.00028
Cl32 -0.00040 -0.00019 0.00043
Cl33 0.00010 -0.00005 -0.00013
Cl34 0.00005 0.00016 -0.00022
Cl35 0.00035 0.00040 -0.00068
Cl36 -0.00009 0.00009 0.00050
Rb1 0.00000 0.00006 -0.00054
Rb2 0.00115 0.00008 -0.00008
Rb3 -0.00028 -0.00084 0.00012
Rb4 0.00085 0.00024 -0.00060
V1 -0.00267 -0.00026 -0.00183
V2 -0.00031 -0.00041 -0.00007
V3 -0.00045 0.00133 -0.00020
V4 -0.00056 -0.00027 -0.00005
V5 0.01194 0.00124 -0.00602
V6 0.00031 0.00024 0.00055
V7 0.04199 0.01393 -0.00818
V8 -0.00020 -0.00062 0.00063
V9 0.00006 0.00035 0.00019
V10 -0.00016 -0.00054 0.00011
V11 -0.00007 -0.00018 -0.00072
V12 0.00010 -0.00059 -0.00009
Tl1 -0.00069 -0.00026 -0.00048
Tl2 0.00233 0.00008 -0.00026
Tl3 0.00030 0.00010 0.00041
Tl4 0.00024 0.00035 -0.00040
K1 0.00234 0.00110 0.00098
K2 -0.00064 -0.00008 0.00101
K3 0.00040 0.00071 0.00080
K4 -0.00045 -0.00025 0.00011

Cl16 moved by -0.01500 0.00001 0.00005; energy -139168.411138
Cl1 -0.00467 0.00219 0.00458
Cl2 -0.00105 -0.00297 -0.00193
Cl3 -0.00018 -0.00014 0.00038
Cl4 -0.00031 -0.00025 0.00019
Cl5 -0.00488 0.00088 -0.00231
Cl6 0.00043 -0.00097 0.00153
Cl7 -0.00030 -0.00011 0.00017
Cl8 -0.00389 -0.00160 -0.00018
Cl9 0.00024 -0.00008 0.00004
Cl10 0.00020 -0.00020 0.00015
Cl11 0.00015 -0.00024 0.00056
Cl12 0.00030 -0.00071 0.00007
Cl13 -0.00559 0.00221 0.00789
Cl14 -0.00125 0.00087 -0.00494
Cl15 -0.00005 0.00014 0.00009
Cl16 0.07285 0.01635 -0.01952
Cl17 0.00048 -0.00126 -0.00277
Cl18 -0.00077 -0.00035 -0.00027
Cl19 0.00065 -0.00269 0.00376
Cl20 0.00159 -0.00005 -0.00080
Cl21 -0.00020 0.00012 -0.00026
Cl22 -0.00030 0.00023 -0.00041
Cl23 -0.00068 0.00038 0.00002
Cl24 -0.00007 0.00013 -0.00020
Cl25 0.00001 -0.00037 -0.00020
Cl26 -0.00013 -0.00011 0.00011
Cl27 0.00016 0.00021 0.00012
Cl28 -0.00056 -0.00028 -0.00012
Cl29 0.00014 -0.00017 0.00025
Cl30 0.00007 0.00028 -0.00001
Cl31 -0.00012 -0.00011 -0.00026
Cl32 -0.00005 -0.00004 0.00045
Cl33 0.00006 -0.00004 0.00003
Cl34 0.00025 0.00010 -0.00003
Cl35 0.00017 0.00012 -0.00038
Cl36 0.00006 0.00021 0.00019
Rb1 0.00015 -0.00005 -0.00035
Rb2 -0.00082 0.00008 0.00004
Rb3 -0.00015 0.00023 -0.00002
Rb4 -0.00051 -0.00004 -0.00004
V1 0.00234 0.00054 0.00153
V2 -0.00004 0.00077 -0.00064
V3 -0.00024 -0.00047 -0.00122
V4 0.00033 0.00023 -0.00006
V5 -0.01070 -0.00098 0.00731
V6 0.00044 0.00012 0.00033
V7 -0.03844 -0.01233 0.00757
V8 0.00006 -0.00075 0.00042
V9 0.00023 0.00039 0.00006
V10 -0.00019 -0.00044 -0.00001
V11 0.00018 0.00059 0.00120
V12 -0.00077 0.00010 -0.00055
Tl1 0.00013 0.00012 -0.00092
Tl2 -0.00217 0.00019 -0.00041
Tl3 -0.00074 -0.00021 0.00000
Tl4 0.00020 0.00052 0.00019
K1 -0.00245 -0.00098 -0.00049
K2 0.00079 0.00025 -0.00014
K3 -0.00012 0.00016 0.00004
K4 -0.00016 0.00027 0.00022

Cl16 moved by 0.00461 0.01428 0.00000; energy -139168.411317
Cl1 0.00037 -0.00107 0.00012
Cl2 0.00408 0.00303 0.00269
Cl3 0.00023 0.00003 0.00004
Cl4 0.00045 -0.00040 0.00078
Cl5 0.00058 -0.00204 0.00125
Cl6 0.00013 0.00160 -0.00276
Cl7 0.00043 0.00016 0.00080
Cl8 0.00323 -0.00008 0.00002
Cl9 0.00016 0.00039 -0.00026
Cl10 0.00025 0.00072 0.00000
Cl11 0.00026 0.00009 -0.00008
Cl12 0.00078 0.00094 -0.00035
Cl13 -0.00208 -0.00248 -0.00011
Cl14 -0.00024 -0.00108 -0.00066
Cl15 -0.00019 0.00055 0.00035
Cl16 -0.04021 -0.03846 0.01316
Cl17 0.00064 0.00051 0.00427
Cl18 -0.00046 0.00038 0.00019
Cl19 0.00304 0.00501 -0.00868
Cl20 -0.00063 -0.00166 -0.00029
Cl21 -0.00036 0.00089 -0.00006
Cl22 -0.00021 0.00070 -0.00063
Cl23 -0.00092 0.00133 0.00008
Cl24 0.00000 0.00035 -0.00014
Cl25 0.00011 -0.00033 0.00035
Cl26 -0.00008 -0.00018 0.00015
Cl27 0.00004 0.00022 -0.00019
Cl28 0.00021 -0.00034 -0.00009
Cl29 0.00014 -0.00031 0.00020
Cl30 0.00009 0.00044 -0.00005
Cl31 0.00004 -0.00018 0.00007
Cl32 -0.00033 -0.00009 0.00087
Cl33 -0.00004 0.00008 -0.00018
Cl34 0.00004 0.00025 -0.00047
Cl35 0.00053 0.00068 -0.00080
Cl36 -0.00013 0.00004 0.00014
Rb1 0.00014 -0.00026 -0.00024
Rb2 0.00000 0.00322 0.00001
Rb3 -0.00044 -0.00139 0.00011
Rb4 0.00048 0.00077 -0.00077
V1 -0.00178 0.00079 -0.00134
V2 -0.00058 -0.00060 0.00028
V3 -0.00035 0.00074 -0.00091
V4 -0.00028 -0.00079 -0.00002
V5 0.00497 0.00971 -0.00385
V6 0.00061 -0.00070 0.00003
V7 0.02509 0.01744 -0.00555
V8 -0.00015 -0.00125 0.00048
V9 0.00007 0.00043 -0.00027
V10 -0.00015 -0.00063 0.00043
V11 -0.00022 0.00116 -0.00032
V12 0.00010 -0.00054 0.00042
Tl1 -0.00052 0.00024 -0.00050
Tl2 0.00121 0.00020 -0.00049
Tl3 0.00035 -0.00044 0.00114
Tl4 0.00021 -0.00002 -0.00029
K1 0.00192 0.00176 0.00076
K2 -0.00036 0.00031 0.00101
K3 0.00033 0.00055 0.00021
K4 -0.00046 -0.00039 -0.00006

Cl16 moved by -0.00461 -0.01428 0.00000; energy -139168.411330
Cl1 -0.00026 0.00118 0.00054
Cl2 -0.00370 -0.00344 -0.00206
Cl3 0.00006 -0.00011 0.00055
Cl4 0.00004 -0.00022 0.00000
Cl5 -0.00043 0.00224 -0.00098
Cl6 -0.00019 -0.00169 0.00343
Cl7 -0.00008 -0.00030 0.00009
Cl8 -0.00308 0.00034 -0.00017
Cl9 -0.00020 -0.00061 0.00088
Cl10 0.00022 -0.00058 0.00030
Cl11 0.00003 -0.00031 0.00091
Cl12 -0.00024 -0.00092 0.00013
Cl13 0.00129 0.00238 -0.00034
Cl14 0.00025 0.00080 0.00014
Cl15 -0.00005 -0.00070 -0.00080
Cl16 0.03807 0.03763 -0.01315
Cl17 -0.00038 -0.00112 -0.00511
Cl18 -0.00004 -0.00063 -0.00065
Cl19 -0.00359 -0.00506 0.00824
Cl20 0.00055 0.00134 -0.00047
Cl21 -0.00011 -0.00047 -0.00033
Cl22 -0.00008 -0.00039 -0.00016
Cl23 0.00044 -0.00175 -0.00012
Cl24 -0.00002 -0.00008 -0.00037
Cl25 -0.00002 -0.00025 -0.00029
Cl26 -0.00013 -0.00023 -0.00005
Cl27 0.00011 0.00021 0.00030
Cl28 -0.00007 -0.00011 -0.00049
Cl29 0.00013 -0.00005 0.00002
Cl30 0.00004 0.00021 -0.00007
Cl31 -0.00009 -0.00004 -0.00006
Cl32 -0.00013 -0.00014 0.00002
Cl33 0.00019 -0.00017 0.00008
Cl34 0.00026 0.00001 0.00022
Cl35 -0.00001 -0.00015 -0.00026
Cl36 0.00010 0.00025 0.00054
Rb1 0.00001 0.00028 -0.00065
Rb2 0.00025 -0.00281 -0.00003
Rb3 0.00001 0.00078 -0.00001
Rb4 -0.00014 -0.00057 0.00012
V1 0.00143 -0.00048 0.00105
V2 0.00024 0.00096 -0.00100
V3 -0.00033 0.00013 -0.00050
V4 0.00005 0.00075 -0.00009
V5 -0.00368 -0.00950 0.00515
V6 0.00014 0.00107 0.00086
V7 -0.02322 -0.01680 0.00528
V8 0.00001 -0.00011 0.00058
V9 0.00022 0.00031 0.00052
V10 -0.00021 -0.00035 -0.00033
V11 0.00033 -0.00078 0.00078
V12 -0.00078 0.00005 -0.00107
Tl1 -0.00003 -0.00039 -0.00090
Tl2 -0.00104 0.00007 -0.00018
Tl3 -0.00078 0.00035 -0.00073
Tl4 0.00023 0.00089 0.00008
K1 -0.00182 -0.00156 -0.00024
K2 0.00050 -0.00014 -0.00016
K3 -0.00005 0.00032 0.00062
K4 -0.00015 0.00040 0.00039

Cl16 moved by 0.00334 0.00525 0.01365; energy -139168.411193
Cl1 -0.00313 0.00090 0.00228
Cl2 0.00424 0.00326 0.00117
Cl3 0.00016 -0.00024 0.00010
Cl4 0.00024 -0.00005 0.00106
Cl5 0.00379 -0.00057 0.00047
Cl6 -0.00072 -0.00287 0.00292
Cl7 0.00032 0.00036 0.00072
Cl8 0.00172 0.00027 -0.00219
Cl9 0.00006 -0.00023 0.00031
Cl10 0.00025 0.00024 0.00014
Cl11 0.00004 -0.00044 0.00087
Cl12 0.00029 0.00026 -0.00061
Cl13 -0.00681 -0.00002 0.00149
Cl14 0.00314 -0.00181 0.00272
Cl15 -0.00028 0.00003 -0.00053
Cl16 -0.00542 -0.00924 -0.06652
Cl17 0.00198 0.00317 0.00435
Cl18 -0.00016 0.00021 -0.00054
Cl19 -0.00274 -0.00282 -0.00118
Cl20 -0.00012 -0.00080 0.00389
Cl21 -0.00024 0.00033 -0.00047
Cl22 -0.00016 0.00019 -0.00071
Cl23 -0.00023 0.00006 -0.00024
Cl24 0.00004 0.00015 -0.00023
Cl25 0.00021 0.00017 0.00104
Cl26 -0.00014 0.00006 0.00064
Cl27 0.00007 0.00012 0.00051
Cl28 0.00037 0.00002 0.00035
Cl29 0.00026 0.00005 0.00062
Cl30 0.00002 0.00048 0.00022
Cl31 0.00032 -0.00021 0.00079
Cl32 -0.00024 0.00016 0.00118
Cl33 0.00014 -0.00024 0.00019
Cl34 0.00017 -0.00019 0.00026
Cl35 0.00018 0.00020 -0.00046
Cl36 0.00002 -0.00005 0.00068
Rb1 0.00005 0.00001 -0.00071
Rb2 0.00039 0.00055 0.00118
Rb3 -0.00029 -0.00077 0.00057
Rb4 -0.00020 -0.00007 -0.00273
V1 -0.00093 -0.00031 -0.00015
V2 -0.00002 0.00076 0.00008
V3 -0.00046 -0.00022 -0.00178
V4 -0.00018 -0.00020 0.00051
V5 -0.00159 0.00144 0.04253
V6 0.00048 -0.00006 0.00071
V7 0.00598 0.00474 0.00808
V8 -0.00006 -0.00076 0.00047
V9 -0.00020 0.00002 -0.00105
V10 -0.00029 -0.00038 -0.00037
V11 -0.00129 -0.00002 -0.00176
V12 -0.00078 0.00030 -0.00115
Tl1 -0.00008 0.00025 -0.00142
Tl2 -0.00005 0.00169 0.00123
Tl3 -0.00018 0.00095 -0.00034
Tl4 0.00027 0.00021 -0.00144
K1 0.00203 0.00124 0.00208
K2 -0.00005 0.00057 0.00039
K3 0.00052 -0.00020 -0.00020
K4 -0.00062 -0.00067 -0.00006

Cl16 moved by -0.00334 -0.00525 -0.01365; energy -139168.411184
Cl1 0.00316 -0.00078 -0.00158
Cl2 -0.00385 -0.00365 -0.00058
Cl3 0.00013 0.00016 0.00048
Cl4 0.00025 -0.00056 -0.00029
Cl5 -0.00354 0.00076 -0.00020
Cl6 0.00064 0.00275 -0.00230
Cl7 0.00003 -0.00051 0.00017
Cl8 -0.00160 0.00000 0.00202
Cl9 -0.00010 0.00001 0.00030
Cl10 0.00022 -0.00009 0.00015
Cl11 0.00025 0.00022 -0.00004
Cl12 0.00027 -0.00022 0.00038
Cl13 0.00612 -0.00010 -0.00198
Cl14 -0.00319 0.00157 -0.00329
Cl15 0.00003 -0.00017 0.00009
Cl16 0.00437 0.00878 0.06972
Cl17 -0.00173 -0.00383 -0.00522
Cl18 -0.00035 -0.00045 0.00008
Cl19 0.00207 0.00263 0.00100
Cl20 0.00004 0.00050 -0.00474
Cl21 -0.00024 0.00009 0.00008
Cl22 -0.00013 0.00012 -0.00007
Cl23 -0.00026 -0.00047 0.00020
Cl24 -0.00007 0.00012 -0.00027
Cl25 -0.00012 -0.00074 -0.00098
Cl26 -0.00007 -0.00048 -0.00054
Cl27 0.00008 0.00031 -0.00040
Cl28 -0.00024 -0.00047 -0.00092
Cl29 0.00001 -0.00041 -0.00040
Cl30 0.00011 0.00017 -0.00033
Cl31 -0.00036 -0.00001 -0.00078
Cl32 -0.00021 -0.00039 -0.00030
Cl33 0.00001 0.00015 -0.00029
Cl34 0.00013 0.00045 -0.00052
Cl35 0.00034 0.00033 -0.00060
Cl36 -0.00005 0.00034 0.00000
Rb1 0.00010 0.00000 -0.00017
Rb2 -0.00006 -0.00038 -0.00123
Rb3 -0.00015 0.00015 -0.00047
Rb4 0.00054 0.00027 0.00207
V1 0.00058 0.00062 -0.00012
V2 -0.00032 -0.00040 -0.00079
V3 -0.00022 0.00109 0.00037
V4 -0.00005 0.00016 -0.00062
V5 0.00333 -0.00088 -0.04473
V6 0.00027 0.00043 0.00017
V7 -0.00568 -0.00456 -0.00808
V8 -0.00008 -0.00060 0.00058
V9 0.00050 0.00072 0.00129
V10 -0.00007 -0.00060 0.00047
V11 0.00143 0.00042 0.00223
V12 0.00010 -0.00079 0.00051
Tl1 -0.00047 -0.00040 0.00002
Tl2 0.00017 -0.00134 -0.00189
Tl3 -0.00026 -0.00106 0.00074
Tl4 0.00017 0.00065 0.00124
K1 -0.00184 -0.00101 -0.00152
K2 0.00020 -0.00041 0.00046
K3 -0.00025 0.00107 0.00103
K4 0.00001 0.00069 0.00038

Cl17 moved by 0.01500 -0.00001 -0.00005; energy -139168.411367
Cl1 0.00003 0.00003 0.00043
Cl2 0.00024 -0.00002 0.00064
Cl3 0.00017 -0.00001 0.00022
Cl4 0.00025 -0.00027 0.00053
Cl5 0.00043 0.00008 0.00045
Cl6 -0.00011 -0.00012 0.00042
Cl7 0.00026 -0.00004 0.00059
Cl8 0.00053 0.00029 0.00006
Cl9 -0.00011 -0.00019 0.00039
Cl10 0.00018 0.00014 0.00015
Cl11 0.00004 -0.00017 0.00036
Cl12 -0.00032 0.00046 -0.00103
Cl13 0.00470 0.00302 0.00145
Cl14 -0.00106 -0.00600 -0.00050
Cl15 0.00238 -0.00381 0.00055
Cl16 -0.00074 0.00050 0.00180
Cl17 -0.04266 -0.00784 -0.02107
Cl18 0.00057 0.00044 -0.00055
Cl19 -0.00042 0.00244 0.00038
Cl20 -0.00089 0.00459 -0.00532
Cl21 -0.00015 0.00051 -0.00026
Cl22 -0.00003 -0.00014 -0.00045
Cl23 -0.00004 -0.00021 -0.00001
Cl24 0.00038 0.00024 -0.00032
Cl25 -0.00046 0.00020 0.00188
Cl26 0.00038 -0.00025 0.00023
Cl27 0.00003 0.00046 0.00022
Cl28 0.00543 -0.00161 0.00320
Cl29 0.00045 0.00008 0.00028
Cl30 -0.00016 0.00018 -0.00017
Cl31 -0.00020 -0.00154 0.00212
Cl32 -0.00015 -0.00006 0.00086
Cl33 0.00007 -0.00016 -0.00015
Cl34 0.00024 0.00028 -0.00021
Cl35 0.00019 0.00040 -0.00063
Cl36 -0.00001 0.00014 0.00036
Rb1 -0.00009 0.00014 -0.00062
Rb2 0.00039 -0.00013 -0.00015
Rb3 -0.00017 -0.00041 -0.00004
Rb4 0.00021 -0.00007 -0.00072
V1 -0.00043 0.00008 -0.00037
V2 -0.00016 0.00024 -0.00020
V3 -0.00057 0.00041 -0.00092
V4 -0.00014 -0.00040 0.00026
V5 0.01510 0.01461 0.00215
V6 -0.00044 -0.00016 0.00038
V7 -0.00037 -0.00063 -0.00132
V8 -0.00016 -0.00033 0.00101
V9 -0.00034 0.00009 -0.00140
V10 -0.00006 -0.00055 0.00005
V11 0.01633 -0.00981 0.01269
V12 -0.00025 -0.00034 -0.00040
Tl1 -0.00036 -0.00011 -0.00073
Tl2 -0.00035 0.00090 -0.00138
Tl3 0.00032 -0.00037 0.00036
Tl4 0.00060 0.00062 0.00005
K1 0.00076 0.00037 0.00070
K2 -0.00070 0.00028 0.00085
K3 -0.00062 0.00085 0.00120
K4 0.00216 0.00265 0.00166

Cl17 moved by -0.01500 0.00001 0.00005; energy -139168.411363
Cl1 0.00005 0.00009 0.00027
Cl2 0.00006 -0.00045 -0.00005
Cl3 0.00012 -0.00007 0.00036
Cl4 0.00023 -0.00034 0.00025
Cl5 -0.00023 0.00012 -0.00017
Cl6 0.00005 0.00005 0.00018
Cl7 0.00009 -0.00010 0.00030
Cl8 -0.00041 -0.00002 -0.00021
Cl9 0.00007 -0.00003 0.00022
Cl10 0.00028 0.00001 0.00015
Cl11 0.00025 -0.00005 0.00046
Cl12 0.00089 -0.00040 0.00078
Cl13 -0.00528 -0.00305 -0.00192
Cl14 0.00106 0.00572 -0.00006
Cl15 -0.00259 0.00357 -0.00099
Cl16 -0.00008 -0.00076 -0.00191
Cl17 0.04288 0.00640 0.02078
Cl18 -0.00109 -0.00070 0.00010
Cl19 -0.00024 -0.00258 -0.00064
Cl20 0.00077 -0.00489 0.00453
Cl21 -0.00032 -0.00009 -0.00012
Cl22 -0.00027 0.00044 -0.00034
Cl23 -0.00045 -0.00020 -0.00003
Cl24 -0.00040 0.00003 -0.00018
Cl25 0.00057 -0.00077 -0.00180
Cl26 -0.00059 -0.00016 -0.00013
Cl27 0.00012 -0.00003 -0.00011
Cl28 -0.00542 0.00120 -0.00389
Cl29 -0.00018 -0.00043 -0.00007
Cl30 0.00030 0.00047 0.00006
Cl31 0.00017 0.00132 -0.00211
Cl32 -0.00030 -0.00017 0.00003
Cl33 0.00008 0.00008 0.00005
Cl34 0.00006 -0.00002 -0.00004
Cl35 0.00033 0.00013 -0.00044
Cl36 -0.00002 0.00015 0.00032
Rb1 0.00024 -0.00013 -0.00026
Rb2 -0.00005 0.00028 0.00010
Rb3 -0.00027 -0.00021 0.00014
Rb4 0.00013 0.00027 0.00007
V1 0.00009 0.00022 0.00009
V2 -0.00019 0.00012 -0.00050
V3 -0.00012 0.00046 -0.00049
V4 -0.00009 0.00036 -0.00038
V5 -0.01359 -0.01377 -0.00098
V6 0.00118 0.00053 0.00050
V7 0.00076 0.00083 0.00129
V8 0.00002 -0.00103 0.00005
V9 0.00062 0.00066 0.00166
V10 -0.00029 -0.00044 0.00006
V11 -0.01632 0.01056 -0.01266
V12 -0.00042 -0.00015 -0.00024
Tl1 -0.00020 -0.00004 -0.00066
Tl2 0.00048 -0.00055 0.00069
Tl3 -0.00075 0.00027 0.00005
Tl4 -0.00016 0.00025 -0.00025
K1 -0.00055 -0.00009 -0.00010
K2 0.00083 -0.00012 0.00001
K3 0.00099 0.00001 -0.00042
K4 -0.00282 -0.00277 -0.00139

Cl17 moved by 0.00461 0.01428 0.00000; energy -139168.410937
Cl1 -0.00003 0.00002 0.00063
Cl2 0.00032 0.00010 0.00079
Cl3 0.00029 -0.00020 -0.00001
Cl4 0.00022 -0.00043 0.00069
Cl5 0.00028 -0.00043 0.00054
Cl6 -0.00013 -0.00033 0.00027
Cl7 0.00026 0.00009 0.00048
Cl8 0.00031 0.00033 0.00043
Cl9 -0.00017 0.00000 0.00004
Cl10 0.00020 0.00057 -0.00037
Cl11 0.00014 0.00001 -0.00010
Cl12 0.00073 0.00185 -0.00466
Cl13 0.00334 -0.00048 0.00088
Cl14 -0.00467 0.00840 -0.00176
Cl15 -0.00366 0.00313 -0.00126
Cl16 0.00042 0.00058 0.00376
Cl17 -0.02039 -0.09869 0.01327
Cl18 0.00056 -0.00001 -0.00070
Cl19 0.00191 0.00325 0.00110
Cl20 0.00203 0.00567 -0.00789
Cl21 -0.00022 0.00091 -0.00043
Cl22 -0.00034 0.00134 -0.00044
Cl23 -0.00013 0.00000 -0.00039
Cl24 0.00023 0.00072 -0.00004
Cl25 0.00075 -0.00233 0.00217
Cl26 0.00014 -0.00047 0.00000
Cl27 0.00021 0.00089 0.00040
Cl28 0.00131 -0.00243 0.00119
Cl29 0.00020 -0.00037 0.00034
Cl30 -0.00020 0.00118 0.00055
Cl31 -0.00139 -0.00109 -0.00139
Cl32 -0.00016 -0.00018 0.00059
Cl33 -0.00019 0.00051 0.00001
Cl34 0.00034 0.00076 -0.00043
Cl35 0.00031 0.00108 -0.00053
Cl36 0.00002 0.00026 0.00042
Rb1 0.00009 -0.00017 -0.00012
Rb2 0.00038 -0.00077 -0.00045
Rb3 -0.00024 -0.00130 0.00029
Rb4 0.00015 0.00015 -0.00089
V1 -0.00037 0.00013 -0.00074
V2 -0.00019 0.00034 0.00107
V3 -0.00041 0.00059 -0.00091
V4 -0.00075 -0.00064 0.00068
V5 0.01955 0.04794 0.00422
V6 0.00100 -0.00076 0.00061
V7 -0.00113 -0.00012 -0.00159
V8 0.00017 -0.00212 0.00018
V9 0.00003 0.00126 -0.00014
V10 -0.00029 -0.00148 -0.00023
V11 -0.00501 0.02493 -0.01500
V12 -0.00032 -0.00059 -0.00018
Tl1 -0.00016 -0.00006 -0.00097
Tl2 0.00061 0.00172 0.00027
Tl3 0.00000 -0.00205 0.00109
Tl4 0.00039 0.00058 0.00086
K1 -0.00007 0.00222 0.00092
K2 0.00007 -0.00023 0.00094
K3 0.00111 0.00195 0.00000
K4 0.00258 0.00427 0.00196

Cl17 moved by -0.00461 -0.01428 0.00000; energy -139168.410963
Cl1 0.00011 0.00010 0.00006
Cl2 -0.00003 -0.00057 -0.00020
Cl3 -0.00001 0.00012 0.00060
Cl4 0.00027 -0.00018 0.00009
Cl5 -0.00009 0.00063 -0.00026
Cl6 0.00007 0.00027 0.00032
Cl7 0.00009 -0.00023 0.00041
Cl8 -0.00018 -0.00006 -0.00058
Cl9 0.00013 -0.00022 0.00057
Cl10 0.00026 -0.00043 0.00068
Cl11 0.00015 -0.00024 0.00092
Cl12 -0.00018 -0.00183 0.00452
Cl13 -0.00405 0.00033 -0.00140
Cl14 0.00455 -0.00853 0.00119
Cl15 0.00349 -0.00333 0.00083
Cl16 -0.00124 -0.00085 -0.00385
Cl17 0.01945 0.09451 -0.01397
Cl18 -0.00109 -0.00024 0.00026
Cl19 -0.00252 -0.00335 -0.00133
Cl20 -0.00208 -0.00591 0.00698
Cl21 -0.00026 -0.00049 0.00005
Cl22 0.00005 -0.00104 -0.00035
Cl23 -0.00036 -0.00041 0.00036
Cl24 -0.00027 -0.00045 -0.00046
Cl25 -0.00064 0.00178 -0.00208
Cl26 -0.00035 0.00006 0.00010
Cl27 -0.00006 -0.00047 -0.00030
Cl28 -0.00114 0.00199 -0.00175
Cl29 0.00007 0.00002 -0.00012
Cl30 0.00034 -0.00054 -0.00067
Cl31 0.00134 0.00084 0.00141
Cl32 -0.00029 -0.00005 0.00030
Cl33 0.00034 -0.00059 -0.00012
Cl34 -0.00004 -0.00051 0.00017
Cl35 0.00022 -0.00056 -0.00053
Cl36 -0.00005 0.00004 0.00026
Rb1 0.00006 0.00019 -0.00077
Rb2 -0.00004 0.00093 0.00039
Rb3 -0.00020 0.00069 -0.00020
Rb4 0.00019 0.00004 0.00024
V1 0.00003 0.00017 0.00046
V2 -0.00016 0.00002 -0.00179
V3 -0.00028 0.00028 -0.00050
V4 0.00052 0.00059 -0.00081
V5 -0.01642 -0.04396 -0.00254
V6 -0.00026 0.00113 0.00026
V7 0.00151 0.00034 0.00156
V8 -0.00031 0.00077 0.00088
V9 0.00026 -0.00052 0.00038
V10 -0.00007 0.00050 0.00035
V11 0.00479 -0.02433 0.01500
V12 -0.00036 0.00010 -0.00045
Tl1 -0.00040 -0.00009 -0.00042
Tl2 -0.00048 -0.00139 -0.00095
Tl3 -0.00043 0.00196 -0.00068
Tl4 0.00005 0.00029 -0.00107
K1 0.00032 -0.00198 -0.00037
K2 0.00007 0.00041 -0.00007
K3 -0.00083 -0.00110 0.00083
K4 -0.00349 -0.00466 -0.00184

Cl17 moved by 0.00334 0.00525 0.01365; energy -139168.411253
Cl1 -0.00007 0.00039 0.00104
Cl2 0.00039 0.00020 0.00087
Cl3 0.00009 -0.00010 0.00061
Cl4 0.00012 -0.00019 0.00100
Cl5 0.00037 0.00017 0.00067
Cl6 -0.00002 -0.00014 0.00077
Cl7 0.00027 0.00004 0.00087
Cl8 0.00038 0.00046 0.00017
Cl9 0.00000 -0.00034 0.00072
Cl10 0.00019 -0.00020 0.00055
Cl11 0.00008 -0.00026 0.00064
Cl12 -0.00065 -0.00248 0.00281
Cl13 0.00307 0.00060 -0.00022
Cl14 -0.00282 0.00331 -0.00383
Cl15 -0.00013 -0.00075 -0.00115
Cl16 0.00209 0.00406 0.00442
Cl17 -0.03095 -0.01817 -0.04826
Cl18 -0.00010 -0.00039 -0.00068
Cl19 0.00099 0.00267 -0.00098
Cl20 -0.00236 -0.00404 -0.00122
Cl21 -0.00024 0.00040 -0.00048
Cl22 -0.00017 0.00043 -0.00067
Cl23 -0.00021 -0.00036 -0.00006
Cl24 0.00026 0.00042 -0.00056
Cl25 0.00224 -0.00089 0.00667
Cl26 0.00028 -0.00026 0.00045
Cl27 0.00016 0.00066 0.00034
Cl28 0.00364 -0.00100 0.00043
Cl29 0.00052 0.00021 0.00056
Cl30 -0.00020 0.00121 0.00011
Cl31 0.00129 -0.00253 0.00134
Cl32 0.00000 -0.00010 0.00126
Cl33 -0.00007 0.00001 -0.00020
Cl34 0.00021 0.00004 -0.00009
Cl35 0.00029 0.00065 -0.00086
Cl36 0.00001 0.00019 0.00063
Rb1 -0.00003 0.00027 -0.00091
Rb2 0.00043 -0.00058 -0.00039
Rb3 -0.00031 -0.00043 0.00011
Rb4 0.00010 -0.00038 -0.00143
V1 -0.00041 -0.00022 -0.00102
V2 -0.00022 0.00023 -0.00116
V3 -0.00057 0.00016 -0.00160
V4 0.00034 0.00021 0.00001
V5 0.01033 0.02144 0.01045
V6 0.00035 0.00008 0.00085
V7 -0.00134 -0.00061 -0.00072
V8 0.00014 -0.00116 0.00135
V9 -0.00144 0.00046 -0.00101
V10 -0.00027 -0.00098 0.00000
V11 0.01148 -0.00934 0.02494
V12 -0.00044 -0.00028 -0.00087
Tl1 -0.00019 -0.00034 -0.00130
Tl2 -0.00084 0.00142 -0.00129
Tl3 -0.00016 -0.00038 0.00109
Tl4 0.00066 0.00104 -0.00104
K1 0.00076 0.00074 0.00067
K2 -0.00019 0.00026 0.00134
K3 0.00049 0.00075 0.00144
K4 0.00247 0.00367 0.00278

Cl17 moved by -0.00334 -0.00525 -0.01365; energy -139168.411265
Cl1 0.00015 -0.00027 -0.00034
Cl2 -0.00009 -0.00067 -0.00028
Cl3 0.00020 0.00002 -0.00002
Cl4 0.00037 -0.00042 -0.00023
Cl5 -0.00017 0.00003 -0.00039
Cl6 -0.00004 0.00007 -0.00017
Cl7 0.00008 -0.00019 0.00002
Cl8 -0.00025 -0.00018 -0.00032
Cl9 -0.00004 0.00012 -0.00011
Cl10 0.00028 0.00035 -0.00025
Cl11 0.00021 0.00004 0.00018
Cl12 0.00118 0.00247 -0.00300
Cl13 -0.00376 -0.00073 -0.00032
Cl14 0.00281 -0.00364 0.00326
Cl15 -0.00014 0.00063 0.00069
Cl16 -0.00283 -0.00417 -0.00439
Cl17 0.03150 0.01598 0.04826
Cl18 -0.00040 0.00014 0.00023
Cl19 -0.00163 -0.00279 0.00069
Cl20 0.00224 0.00366 0.00049
Cl21 -0.00024 0.00002 0.00009
Cl22 -0.00013 -0.00013 -0.00012
Cl23 -0.00028 -0.00005 0.00003
Cl24 -0.00029 -0.00015 0.00006
Cl25 -0.00220 0.00035 -0.00681
Cl26 -0.00049 -0.00015 -0.00035
Cl27 -0.00001 -0.00022 -0.00024
Cl28 -0.00352 0.00056 -0.00101
Cl29 -0.00026 -0.00057 -0.00034
Cl30 0.00034 -0.00057 -0.00023
Cl31 -0.00134 0.00233 -0.00132
Cl32 -0.00046 -0.00013 -0.00038
Cl33 0.00023 -0.00010 0.00010
Cl34 0.00009 0.00022 -0.00016
Cl35 0.00024 -0.00012 -0.00021
Cl36 -0.00004 0.00010 0.00005
Rb1 0.00018 -0.00026 0.00003
Rb2 -0.00009 0.00072 0.00034
Rb3 -0.00013 -0.00018 -0.00001
Rb4 0.00024 0.00058 0.00078
V1 0.00007 0.00051 0.00073
V2 -0.00013 0.00013 0.00044
V3 -0.00012 0.00071 0.00019
V4 -0.00056 -0.00026 -0.00012
V5 -0.00852 -0.02017 -0.00935
V6 0.00040 0.00029 0.00003
V7 0.00171 0.00082 0.00071
V8 -0.00028 -0.00020 -0.00030
V9 0.00174 0.00029 0.00125
V10 -0.00009 0.00000 0.00011
V11 -0.01183 0.01053 -0.02518
V12 -0.00024 -0.00021 0.00023
Tl1 -0.00037 0.00020 -0.00010
Tl2 0.00096 -0.00107 0.00060
Tl3 -0.00027 0.00028 -0.00068
Tl4 -0.00022 -0.00018 0.00084
K1 -0.00054 -0.00046 -0.00007
K2 0.00033 -0.00010 -0.00048
K3 -0.00019 0.00011 -0.00062
K4 -0.00326 -0.00391 -0.00252

Cl18 moved by 0.01500 -0.00001 -0.00005; energy -139168.411362
Cl1 0.00001 0.00025 0.00053
Cl2 0.00019 -0.00036 0.00022
Cl3 -0.00014 0.00057 0.00222
Cl4 0.00023 -0.00033 0.00038
Cl5 -0.00025 -0.00005 0.00011
Cl6 0.00069 0.00010 -0.00005
Cl7 0.00028 0.00009 0.00033
Cl8 -0.00003 0.00028 -0.00013
Cl9 0.00059 0.00014 0.00013
Cl10 0.00018 -0.00133 0.00227
Cl11 0.00027 -0.00003 0.00077
Cl12 0.00691 -0.00104 0.00364
Cl13 0.00189 -0.00334 0.00045
Cl14 0.00008 0.00019 -0.00032
Cl15 0.00455 0.00266 0.00111
Cl16 0.00011 -0.00051 0.00008
Cl17 0.00097 0.00031 -0.00065
Cl18 -0.04289 -0.00711 -0.02128
Cl19 -0.00022 -0.00036 -0.00017
Cl20 0.00009 -0.00003 -0.00034
Cl21 -0.00109 -0.00591 -0.00039
Cl22 -0.00031 0.00249 0.00027
Cl23 -0.00077 0.00426 -0.00456
Cl24 -0.00046 0.00079 0.00146
Cl25 0.00007 -0.00026 -0.00008
Cl26 -0.00012 -0.00023 0.00004
Cl27 0.00005 0.00014 0.00005
Cl28 -0.00053 0.00025 -0.00128
Cl29 0.00010 -0.00025 0.00019
Cl30 0.00032 0.00027 0.00024
Cl31 -0.00005 -0.00003 -0.00001
Cl32 -0.00032 -0.00017 0.00040
Cl33 0.00011 0.00014 0.00026
Cl34 0.00018 0.00019 -0.00005
Cl35 0.00069 0.00040 -0.00045
Cl36 -0.00007 0.00017 0.00037
Rb1 0.00039 0.00007 -0.00037
Rb2 0.00052 -0.00007 0.00006
Rb3 -0.00102 -0.00016 0.00039
Rb4 0.00015 0.00021 -0.00028
V1 -0.00011 0.00011 -0.00014
V2 -0.00096 -0.00022 -0.00175
V3 -0.00025 0.00036 -0.00072
V4 0.01550 -0.01026 0.01240
V5 -0.00002 -0.00025 0.00030
V6 0.01448 0.01439 0.00220
V7 0.00024 0.00044 0.00033
V8 -0.00059 -0.00137 -0.00070
V9 0.00014 0.00044 0.00034
V10 -0.00037 -0.00053 -0.00005
V11 0.00001 -0.00021 0.00057
V12 -0.00050 -0.00030 -0.00025
Tl1 -0.00029 -0.00029 -0.00116
Tl2 -0.00133 0.00069 0.00055
Tl3 0.00007 -0.00036 0.00006
Tl4 -0.00006 0.00053 -0.00028
K1 0.00273 0.00319 0.00190
K2 0.00012 -0.00006 0.00036
K3 -0.00018 0.00093 -0.00033
K4 0.00011 0.00035 0.00080

Cl18 moved by -0.01500 0.00001 0.00005; energy -139168.411369
Cl1 0.00007 -0.00013 0.00017
Cl2 0.00011 -0.00010 0.00037
Cl3 0.00041 -0.00066 -0.00167
Cl4 0.00025 -0.00028 0.00040
Cl5 0.00045 0.00025 0.00017
Cl6 -0.00077 -0.00017 0.00066
Cl7 0.00007 -0.00023 0.00056
Cl8 0.00015 0.00000 -0.00001
Cl9 -0.00064 -0.00037 0.00049
Cl10 0.00026 0.00146 -0.00197
Cl11 0.00001 -0.00019 0.00005
Cl12 -0.00624 0.00102 -0.00376
Cl13 -0.00263 0.00330 -0.00098
Cl14 -0.00011 -0.00045 -0.00024
Cl15 -0.00491 -0.00291 -0.00160
Cl16 -0.00091 0.00027 -0.00018
Cl17 -0.00069 -0.00090 -0.00011
Cl18 0.04243 0.00768 0.02036
Cl19 -0.00043 0.00022 -0.00009
Cl20 -0.00018 -0.00029 -0.00046
Cl21 0.00059 0.00634 0.00001
Cl22 0.00003 -0.00219 -0.00106
Cl23 0.00031 -0.00469 0.00453
Cl24 0.00046 -0.00050 -0.00195
Cl25 0.00002 -0.00031 0.00013
Cl26 -0.00009 -0.00019 0.00006
Cl27 0.00010 0.00029 0.00006
Cl28 0.00066 -0.00072 0.00072
Cl29 0.00017 -0.00011 0.00003
Cl30 -0.00018 0.00038 -0.00035
Cl31 -0.00001 -0.00019 0.00002
Cl32 -0.00013 -0.00006 0.00049
Cl33 0.00005 -0.00022 -0.00036
Cl34 0.00012 0.00007 -0.00020
Cl35 -0.00017 0.00013 -0.00061
Cl36 0.00004 0.00012 0.00032
Rb1 -0.00025 -0.00006 -0.00051
Rb2 -0.00017 0.00021 -0.00011
Rb3 0.00059 -0.00045 -0.00029
Rb4 0.00019 0.00000 -0.00037
V1 -0.00023 0.00019 -0.00015
V2 0.00064 0.00059 0.00103
V3 -0.00043 0.00051 -0.00070
V4 -0.01562 0.00989 -0.01208
V5 0.00137 0.00053 0.00077
V6 -0.01389 -0.01457 -0.00143
V7 0.00013 -0.00024 -0.00036
V8 0.00044 0.00001 0.00176
V9 0.00016 0.00031 -0.00009
V10 0.00001 -0.00045 0.00016
V11 0.00012 0.00061 -0.00009
V12 -0.00017 -0.00019 -0.00040
Tl1 -0.00027 0.00015 -0.00024
Tl2 0.00136 -0.00032 -0.00117
Tl3 -0.00050 0.00024 0.00035
Tl4 0.00050 0.00034 0.00009
K1 -0.00239 -0.00278 -0.00130
K2 0.00002 0.00022 0.00050
K3 0.00045 -0.00006 0.00117
K4 -0.00067 -0.00035 -0.00054

Cl18 moved by 0.00461 0.01428 0.00000; energy -139168.410949
Cl1 0.00004 0.00058 0.00088
Cl2 -0.00002 0.00031 0.00037
Cl3 0.00078 -0.00194 0.00229
Cl4 0.00027 -0.00020 0.00051
Cl5 -0.00030 0.00069 0.00067
Cl6 0.00000 -0.00021 0.00056
Cl7 0.00037 0.00056 0.00014
Cl8 0.00009 0.00094 -0.00007
Cl9 0.00020 -0.00040 0.00035
Cl10 -0.00121 -0.00077 -0.00136
Cl11 0.00021 -0.00016 0.00063
Cl12 0.00133 -0.00224 0.00137
Cl13 -0.00384 0.00306 -0.00103
Cl14 0.00003 0.00065 -0.00055
Cl15 0.00354 -0.00060 0.00059
Cl16 -0.00003 0.00019 0.00012
Cl17 0.00094 -0.00018 -0.00085
Cl18 -0.01985 -0.09593 0.01347
Cl19 -0.00051 0.00111 -0.00028
Cl20 -0.00001 0.00023 -0.00086
Cl21 -0.00498 0.00865 -0.00146
Cl22 0.00197 0.00338 0.00117
Cl23 0.00228 0.00530 -0.00701
Cl24 0.00060 0.00106 0.00340
Cl25 0.00025 -0.00044 -0.00031
Cl26 -0.00032 -0.00012 -0.00025
Cl27 0.00004 0.00024 0.00031
Cl28 0.00068 0.00172 -0.00510
Cl29 0.00002 -0.00051 0.00014
Cl30 0.00032 0.00004 0.00043
Cl31 0.00004 0.00032 -0.00044
Cl32 -0.00023 0.00000 0.00003
Cl33 0.00017 0.00026 0.00050
Cl34 0.00016 0.00032 -0.00003
Cl35 0.00051 0.00048 -0.00007
Cl36 -0.00005 0.00008 0.00064
Rb1 0.00018 0.00009 0.00017
Rb2 0.00026 -0.00136 0.00050
Rb3 -0.00028 -0.00062 0.00058
Rb4 0.00021 0.00013 -0.00055
V1 -0.00026 -0.00079 -0.00047
V2 -0.00019 0.00104 -0.00065
V3 -0.00029 0.00012 -0.00064
V4 -0.00480 0.02507 -0.01507
V5 0.00130 -0.00083 0.00075
V6 0.01702 0.04408 0.00387
V7 0.00043 -0.00131 -0.00035
V8 -0.00138 -0.00093 -0.00101
V9 0.00011 0.00064 0.00156
V10 -0.00036 -0.00058 -0.00055
V11 -0.00066 -0.00042 0.00098
V12 -0.00041 -0.00013 -0.00057
Tl1 -0.00023 -0.00001 -0.00143
Tl2 0.00148 0.00244 -0.00094
Tl3 0.00016 -0.00121 -0.00029
Tl4 0.00027 0.00015 0.00042
K1 0.00387 0.00538 0.00257
K2 0.00004 -0.00090 0.00063
K3 0.00053 0.00140 0.00086
K4 -0.00044 0.00209 0.00070

Cl18 moved by -0.00461 -0.01428 0.00000; energy -139168.410936
Cl1 0.00004 -0.00045 -0.00017
Cl2 0.00031 -0.00077 0.00022
Cl3 -0.00050 0.00184 -0.00174
Cl4 0.00022 -0.00041 0.00027
Cl5 0.00049 -0.00049 -0.00037
Cl6 -0.00006 0.00014 0.00004
Cl7 -0.00002 -0.00070 0.00075
Cl8 0.00002 -0.00066 -0.00007
Cl9 -0.00024 0.00018 0.00025
Cl10 0.00167 0.00093 0.00165
Cl11 0.00008 -0.00006 0.00019
Cl12 -0.00080 0.00227 -0.00161
Cl13 0.00305 -0.00314 0.00049
Cl14 -0.00005 -0.00091 -0.00001
Cl15 -0.00378 0.00048 -0.00104
Cl16 -0.00077 -0.00044 -0.00021
Cl17 -0.00066 -0.00043 0.00009
Cl18 0.02045 0.09924 -0.01394
Cl19 -0.00013 -0.00124 0.00001
Cl20 -0.00008 -0.00055 0.00007
Cl21 0.00460 -0.00837 0.00109
Cl22 -0.00230 -0.00312 -0.00198
Cl23 -0.00281 -0.00581 0.00710
Cl24 -0.00061 -0.00076 -0.00391
Cl25 -0.00015 -0.00014 0.00035
Cl26 0.00011 -0.00030 0.00034
Cl27 0.00011 0.00019 -0.00020
Cl28 -0.00054 -0.00215 0.00441
Cl29 0.00024 0.00015 0.00008
Cl30 -0.00019 0.00060 -0.00054
Cl31 -0.00009 -0.00054 0.00045
Cl32 -0.00022 -0.00023 0.00085
Cl33 -0.00002 -0.00034 -0.00061
Cl34 0.00014 -0.00006 -0.00023
Cl35 0.00001 0.00006 -0.00100
Cl36 0.00002 0.00021 0.00004
Rb1 -0.00003 -0.00008 -0.00105
Rb2 0.00008 0.00149 -0.00056
Rb3 -0.00015 -0.00001 -0.00048
Rb4 0.00013 0.00008 -0.00010
V1 -0.00009 0.00108 0.00018
V2 -0.00014 -0.00067 -0.00005
V3 -0.00040 0.00075 -0.00078
V4 0.00492 -0.02532 0.01547
V5 0.00005 0.00111 0.00032
V6 -0.01802 -0.04737 -0.00366
V7 -0.00005 0.00150 0.00032
V8 0.00124 -0.00045 0.00207
V9 0.00018 0.00011 -0.00129
V10 0.00001 -0.00040 0.00065
V11 0.00078 0.00083 -0.00049
V12 -0.00027 -0.00036 -0.00006
Tl1 -0.00033 -0.00012 0.00003
Tl2 -0.00135 -0.00206 0.00026
Tl3 -0.00059 0.00109 0.00071
Tl4 0.00016 0.00071 -0.00061
K1 -0.00328 -0.00469 -0.00182
K2 0.00011 0.00106 0.00023
K3 -0.00026 -0.00051 -0.00003
K4 -0.00016 -0.00205 -0.00039

Cl18 moved by 0.00334 0.00525 0.01365; energy -139168.411251
Cl1 0.00005 0.00042 0.00072
Cl2 0.00007 -0.00014 0.00014
Cl3 0.00226 -0.00031 0.00701
Cl4 0.00025 -0.00027 0.00063
Cl5 -0.00016 0.00083 0.00024
Cl6 0.00013 0.00026 0.00093
Cl7 0.00020 -0.00010 0.00049
Cl8 0.00009 0.00052 -0.00042
Cl9 0.00030 -0.00029 0.00081
Cl10 0.00157 -0.00240 0.00151
Cl11 0.00034 -0.00013 0.00132
Cl12 0.00352 -0.00096 0.00068
Cl13 -0.00017 -0.00086 -0.00106
Cl14 -0.00003 0.00011 -0.00057
Cl15 0.00348 0.00052 -0.00035
Cl16 -0.00017 0.00034 -0.00044
Cl17 0.00022 -0.00055 -0.00082
Cl18 -0.03158 -0.01673 -0.04920
Cl19 -0.00038 0.00025 -0.00042
Cl20 -0.00012 -0.00009 -0.00032
Cl21 -0.00318 0.00392 -0.00370
Cl22 0.00120 0.00290 -0.00091
Cl23 -0.00249 -0.00369 -0.00120
Cl24 0.00212 0.00433 0.00399
Cl25 -0.00007 -0.00044 0.00031
Cl26 0.00007 -0.00029 0.00036
Cl27 -0.00001 0.00057 0.00070
Cl28 -0.00088 -0.00286 0.00278
Cl29 0.00030 -0.00012 0.00060
Cl30 0.00024 0.00039 0.00059
Cl31 -0.00015 -0.00031 0.00036
Cl32 -0.00029 -0.00020 0.00075
Cl33 0.00023 0.00029 0.00058
Cl34 0.00023 0.00021 0.00029
Cl35 0.00057 0.00059 -0.00028
Cl36 -0.00010 0.00025 0.00096
Rb1 0.00036 0.00035 -0.00106
Rb2 0.00023 -0.00022 0.00059
Rb3 -0.00048 -0.00012 0.00098
Rb4 0.00021 -0.00006 -0.00074
V1 -0.00026 -0.00035 -0.00018
V2 -0.00155 0.00037 -0.00158
V3 -0.00045 0.00036 -0.00122
V4 0.01190 -0.01071 0.02550
V5 0.00062 -0.00002 0.00098
V6 0.00946 0.02065 0.01046
V7 0.00034 -0.00041 0.00087
V8 -0.00162 -0.00138 -0.00033
V9 0.00008 0.00035 -0.00071
V10 -0.00035 -0.00079 -0.00079
V11 0.00060 0.00039 0.00030
V12 -0.00057 -0.00045 -0.00129
Tl1 -0.00030 -0.00084 -0.00221
Tl2 0.00036 0.00075 0.00111
Tl3 0.00020 -0.00098 -0.00033
Tl4 0.00007 0.00080 -0.00080
K1 0.00361 0.00458 0.00313
K2 -0.00002 -0.00005 0.00049
K3 -0.00059 0.00128 -0.00046
K4 0.00056 0.00051 0.00024

Cl18 moved by -0.00334 -0.00525 -0.01365; energy -139168.411260
Cl1 0.00003 -0.00030 -0.00002
Cl2 0.00023 -0.00032 0.00046
Cl3 -0.00192 0.00020 -0.00624
Cl4 0.00024 -0.00034 0.00014
Cl5 0.00035 -0.00063 0.00005
Cl6 -0.00019 -0.00033 -0.00033
Cl7 0.00015 -0.00004 0.00040
Cl8 0.00003 -0.00024 0.00027
Cl9 -0.00034 0.00007 -0.00021
Cl10 -0.00110 0.00252 -0.00122
Cl11 -0.00004 -0.00009 -0.00050
Cl12 -0.00295 0.00098 -0.00092
Cl13 -0.00051 0.00072 0.00056
Cl14 0.00001 -0.00037 0.00001
Cl15 -0.00375 -0.00068 -0.00009
Cl16 -0.00063 -0.00059 0.00035
Cl17 0.00005 -0.00005 0.00007
Cl18 0.03082 0.01810 0.04803
Cl19 -0.00027 -0.00040 0.00017
Cl20 0.00003 -0.00024 -0.00047
Cl21 0.00269 -0.00343 0.00334
Cl22 -0.00150 -0.00261 0.00014
Cl23 0.00203 0.00333 0.00111
Cl24 -0.00221 -0.00419 -0.00460
Cl25 0.00017 -0.00013 -0.00026
Cl26 -0.00028 -0.00012 -0.00026
Cl27 0.00016 -0.00014 -0.00060
Cl28 0.00104 0.00247 -0.00340
Cl29 -0.00003 -0.00024 -0.00038
Cl30 -0.00011 0.00026 -0.00070
Cl31 0.00010 0.00009 -0.00035
Cl32 -0.00017 -0.00003 0.00013
Cl33 -0.00008 -0.00038 -0.00068
Cl34 0.00007 0.00004 -0.00055
Cl35 -0.00005 -0.00006 -0.00078
Cl36 0.00007 0.00005 -0.00028
Rb1 -0.00020 -0.00034 0.00018
Rb2 0.00010 0.00036 -0.00064
Rb3 0.00004 -0.00050 -0.00089
Rb4 0.00013 0.00026 0.00009
V1 -0.00009 0.00065 -0.00010
V2 0.00119 0.00000 0.00088
V3 -0.00023 0.00050 -0.00019
V4 -0.01167 0.00989 -0.02492
V5 0.00073 0.00030 0.00009
V6 -0.00920 -0.02133 -0.00964
V7 0.00004 0.00061 -0.00089
V8 0.00149 0.00002 0.00137
V9 0.00022 0.00040 0.00097
V10 0.00000 -0.00019 0.00090
V11 -0.00048 0.00002 0.00017
V12 -0.00011 -0.00004 0.00066
Tl1 -0.00026 0.00069 0.00082
Tl2 -0.00025 -0.00038 -0.00177
Tl3 -0.00063 0.00088 0.00073
Tl4 0.00036 0.00006 0.00060
K1 -0.00315 -0.00404 -0.00253
K2 0.00017 0.00021 0.00037
K3 0.00088 -0.00041 0.00130
K4 -0.00113 -0.00051 0.00003

Cl19 moved by 0.01500 -0.00001 -0.00005; energy -139168.411362
Cl1 0.00052 0.00000 0.00065
Cl2 -0.00021 0.00046 0.00227
Cl3 0.00029 -0.00014 0.00037
Cl4 0.00034 -0.00023 0.00084
Cl5 -0.00004 -0.00149 0.00229
Cl6 -0.00009 -0.00004 0.00030
Cl7 0.00053 0.00020 0.00071
Cl8 0.00536 -0.00118 0.00350
Cl9 -0.00013 -0.00008 0.00045
Cl10 0.00024 0.00021 0.00028
Cl11 0.00011 -0.00008 0.00162
Cl12 0.00020 0.00007 -0.00013
Cl13 -0.00132 -0.00717 -0.00060
Cl14 0.00507 0.00282 0.00133
Cl15 -0.00006 -0.00013 -0.00033
Cl16 -0.00139 0.00371 -0.00392
Cl17 0.00005 0.00205 0.00019
Cl18 -0.00015 -0.00036 -0.00022
Cl19 -0.04288 -0.00734 -0.01749
Cl20 -0.00046 0.00051 0.00127
Cl21 -0.00069 -0.00066 -0.00058
Cl22 0.00028 -0.00008 -0.00042
Cl23 -0.00020 -0.00033 -0.00005
Cl24 0.00025 -0.00030 -0.00044
Cl25 0.00011 -0.00010 0.00033
Cl26 -0.00010 -0.00015 0.00017
Cl27 -0.00043 -0.00012 0.00034
Cl28 0.00057 -0.00012 -0.00026
Cl29 0.00022 -0.00018 0.00025
Cl30 0.00017 0.00043 -0.00017
Cl31 0.00030 -0.00009 0.00022
Cl32 -0.00024 -0.00004 0.00047
Cl33 0.00118 -0.00033 0.00004
Cl34 -0.00025 0.00026 -0.00030
Cl35 0.00212 0.00324 -0.00252
Cl36 -0.00010 0.00005 0.00050
Rb1 -0.00001 0.00000 -0.00053
Rb2 0.00168 -0.00025 -0.00084
Rb3 -0.00064 -0.00148 -0.00034
Rb4 0.00044 0.00023 -0.00065
V1 -0.00081 -0.00018 -0.00183
V2 -0.00020 0.00018 -0.00078
V3 -0.00061 0.00035 -0.00096
V4 -0.00017 0.00008 0.00002
V5 0.01706 0.01586 0.00273
V6 0.00042 0.00056 0.00065
V7 0.01380 -0.00846 0.00971
V8 -0.00103 -0.00053 0.00061
V9 -0.00007 0.00027 0.00001
V10 -0.00025 -0.00040 0.00060
V11 -0.00039 -0.00050 -0.00090
V12 0.00014 -0.00028 -0.00059
Tl1 -0.00047 0.00022 -0.00099
Tl2 0.00066 0.00059 -0.00050
Tl3 0.00170 -0.00037 0.00172
Tl4 0.00032 0.00016 -0.00067
K1 -0.00064 0.00036 0.00065
K2 -0.00005 0.00004 0.00110
K3 0.00036 0.00050 0.00062
K4 -0.00029 -0.00022 0.00019

Cl19 moved by -0.01500 0.00001 0.00005; energy -139168.411371
Cl1 -0.00044 0.00012 0.00004
Cl2 0.00048 -0.00093 -0.00170
Cl3 0.00000 0.00006 0.00022
Cl4 0.00014 -0.00038 -0.00007
Cl5 0.00022 0.00168 -0.00200
Cl6 0.00003 -0.00002 0.00030
Cl7 -0.00018 -0.00035 0.00019
Cl8 -0.00511 0.00140 -0.00354
Cl9 0.00009 -0.00013 0.00016
Cl10 0.00023 -0.00007 0.00002
Cl11 0.00018 -0.00014 -0.00082
Cl12 0.00036 -0.00003 -0.00010
Cl13 0.00058 0.00704 0.00009
Cl14 -0.00522 -0.00320 -0.00193
Cl15 -0.00019 -0.00001 -0.00011
Cl16 0.00061 -0.00395 0.00381
Cl17 0.00024 -0.00265 -0.00094
Cl18 -0.00036 0.00011 -0.00023
Cl19 0.04224 0.00817 0.01699
Cl20 0.00039 -0.00082 -0.00203
Cl21 0.00022 0.00106 0.00019
Cl22 -0.00058 0.00040 -0.00037
Cl23 -0.00028 -0.00008 0.00002
Cl24 -0.00028 0.00058 -0.00006
Cl25 -0.00001 -0.00048 -0.00028
Cl26 -0.00011 -0.00026 -0.00007
Cl27 0.00059 0.00056 -0.00024
Cl28 -0.00043 -0.00034 -0.00032
Cl29 0.00004 -0.00018 -0.00003
Cl30 -0.00004 0.00022 0.00005
Cl31 -0.00034 -0.00014 -0.00021
Cl32 -0.00022 -0.00019 0.00041
Cl33 -0.00104 0.00026 -0.00015
Cl34 0.00056 -0.00001 0.00004
Cl35 -0.00158 -0.00265 0.00142
Cl36 0.00007 0.00025 0.00018
Rb1 0.00016 0.00001 -0.00036
Rb2 -0.00143 0.00044 0.00090
Rb3 0.00021 0.00086 0.00043
Rb4 -0.00010 -0.00003 0.00000
V1 0.00048 0.00048 0.00154
V2 -0.00014 0.00018 0.00007
V3 -0.00008 0.00052 -0.00045
V4 -0.00006 -0.00013 -0.00013
V5 -0.01586 -0.01616 -0.00178
V6 0.00032 -0.00020 0.00023
V7 -0.01328 0.00836 -0.00932
V8 0.00089 -0.00084 0.00044
V9 0.00037 0.00048 0.00024
V10 -0.00010 -0.00058 -0.00049
V11 0.00050 0.00092 0.00137
V12 -0.00082 -0.00021 -0.00004
Tl1 -0.00009 -0.00037 -0.00040
Tl2 -0.00053 -0.00025 -0.00017
Tl3 -0.00217 0.00031 -0.00140
Tl4 0.00012 0.00071 0.00047
K1 0.00091 -0.00010 -0.00012
K2 0.00033 0.00009 -0.00032
K3 -0.00008 0.00037 0.00021
K4 -0.00032 0.00024 0.00013

Cl19 moved by 0.00461 0.01428 0.00000; energy -139168.410981
Cl1 0.00021 -0.00019 0.00017
Cl2 0.00080 -0.00200 0.00194
Cl3 0.00012 0.00021 0.00031
Cl4 0.00026 -0.00031 0.00037
Cl5 -0.00122 -0.00071 -0.00120
Cl6 0.00005 0.00037 -0.00020
Cl7 0.00016 -0.00025 0.00071
Cl8 0.00101 -0.00179 0.00125
Cl9 0.00003 -0.00007 0.00010
Cl10 0.00037 0.00006 0.00044
Cl11 0.00016 -0.00020 -0.00068
Cl12 0.00061 0.00056 -0.00023
Cl13 -0.00455 0.00841 -0.00132
Cl14 0.00368 -0.00066 0.00105
Cl15 -0.00024 0.00075 0.00006
Cl16 0.00173 0.00525 -0.00626
Cl17 0.00248 0.00293 0.00108
Cl18 -0.00050 0.00107 -0.00030
Cl19 -0.02006 -0.09129 0.01205
Cl20 0.00082 0.00046 0.00368
Cl21 -0.00189 0.00580 0.00143
Cl22 -0.00023 0.00016 -0.00025
Cl23 -0.00051 0.00017 0.00024
Cl24 0.00003 0.00067 -0.00025
Cl25 0.00016 0.00001 0.00053
Cl26 -0.00015 -0.00024 0.00027
Cl27 0.00009 0.00048 -0.00036
Cl28 0.00028 -0.00008 0.00015
Cl29 0.00021 0.00008 0.00016
Cl30 0.00028 0.00105 -0.00041
Cl31 0.00026 -0.00052 0.00046
Cl32 -0.00023 -0.00016 0.00069
Cl33 -0.00050 0.00014 -0.00052
Cl34 0.00008 -0.00010 -0.00060
Cl35 0.00416 0.00471 -0.00360
Cl36 0.00001 0.00022 -0.00011
Rb1 0.00006 0.00018 -0.00045
Rb2 0.00096 0.00113 -0.00092
Rb3 -0.00137 -0.00144 -0.00115
Rb4 0.00023 0.00007 0.00002
V1 -0.00012 0.00088 -0.00015
V2 -0.00034 -0.00015 0.00003
V3 -0.00037 0.00051 -0.00079
V4 -0.00015 -0.00106 -0.00101
V5 0.01923 0.04737 0.00355
V6 0.00133 -0.00076 0.00031
V7 -0.00402 0.02096 -0.01296
V8 -0.00113 -0.00144 0.00043
V9 -0.00002 0.00034 -0.00040
V10 -0.00009 -0.00064 0.00148
V11 -0.00115 0.00016 -0.00135
V12 -0.00028 -0.00039 0.00037
Tl1 -0.00037 -0.00045 -0.00024
Tl2 0.00021 -0.00143 0.00030
Tl3 0.00088 0.00036 0.00153
Tl4 0.00015 0.00074 -0.00091
K1 -0.00044 -0.00013 0.00075
K2 -0.00093 0.00195 0.00072
K3 0.00037 -0.00052 -0.00021
K4 -0.00049 -0.00126 0.00021

Cl19 moved by -0.00461 -0.01428 0.00000; energy -139168.410965
Cl1 -0.00013 0.00031 0.00052
Cl2 -0.00052 0.00152 -0.00137
Cl3 0.00017 -0.00029 0.00028
Cl4 0.00023 -0.00030 0.00040
Cl5 0.00142 0.00094 0.00148
Cl6 -0.00010 -0.00043 0.00080
Cl7 0.00019 0.00010 0.00018
Cl8 -0.00091 0.00205 -0.00141
Cl9 -0.00006 -0.00015 0.00051
Cl10 0.00010 0.00008 -0.00014
Cl11 0.00013 -0.00002 0.00149
Cl12 -0.00005 -0.00051 0.00001
Cl13 0.00393 -0.00868 0.00082
Cl14 -0.00370 0.00042 -0.00159
Cl15 0.00000 -0.00089 -0.00051
Cl16 -0.00257 -0.00558 0.00628
Cl17 -0.00225 -0.00357 -0.00186
Cl18 -0.00002 -0.00131 -0.00015
Cl19 0.02087 0.09507 -0.01215
Cl20 -0.00090 -0.00077 -0.00447
Cl21 0.00136 -0.00521 -0.00176
Cl22 -0.00007 0.00015 -0.00053
Cl23 0.00002 -0.00058 -0.00027
Cl24 -0.00006 -0.00040 -0.00026
Cl25 -0.00006 -0.00058 -0.00048
Cl26 -0.00007 -0.00018 -0.00017
Cl27 0.00006 -0.00004 0.00046
Cl28 -0.00014 -0.00037 -0.00073
Cl29 0.00006 -0.00043 0.00006
Cl30 -0.00014 -0.00039 0.00029
Cl31 -0.00031 0.00029 -0.00044
Cl32 -0.00022 -0.00007 0.00019
Cl33 0.00065 -0.00023 0.00041
Cl34 0.00022 0.00035 0.00034
Cl35 -0.00350 -0.00404 0.00243
Cl36 -0.00004 0.00008 0.00079
Rb1 0.00009 -0.00016 -0.00044
Rb2 -0.00061 -0.00097 0.00086
Rb3 0.00092 0.00082 0.00123
Rb4 0.00011 0.00012 -0.00066
V1 -0.00021 -0.00058 -0.00012
V2 0.00000 0.00051 -0.00074
V3 -0.00031 0.00036 -0.00061
V4 -0.00008 0.00101 0.00088
V5 -0.01971 -0.05094 -0.00306
V6 -0.00058 0.00113 0.00057
V7 0.00468 -0.02090 0.01333
V8 0.00097 0.00008 0.00062
V9 0.00031 0.00041 0.00065
V10 -0.00026 -0.00034 -0.00135
V11 0.00128 0.00024 0.00183
V12 -0.00039 -0.00010 -0.00100
Tl1 -0.00019 0.00030 -0.00116
Tl2 -0.00009 0.00176 -0.00099
Tl3 -0.00128 -0.00047 -0.00108
Tl4 0.00028 0.00013 0.00071
K1 0.00071 0.00037 -0.00021
K2 0.00108 -0.00177 0.00013
K3 -0.00009 0.00139 0.00105
K4 -0.00012 0.00128 0.00012

Cl19 moved by 0.00334 0.00525 0.01365; energy -139168.411275
Cl1 0.00035 -0.00011 0.00095
Cl2 0.00242 -0.00046 0.00673
Cl3 0.00033 -0.00012 0.00055
Cl4 0.00046 -0.00028 0.00122
Cl5 0.00142 -0.00255 0.00158
Cl6 -0.00001 -0.00036 0.00070
Cl7 0.00033 0.00030 0.00109
Cl8 0.00379 -0.00044 0.00064
Cl9 -0.00007 -0.00003 0.00070
Cl10 0.00039 0.00035 0.00055
Cl11 0.00015 -0.00010 0.00205
Cl12 0.00028 0.00012 -0.00012
Cl13 -0.00269 0.00236 -0.00370
Cl14 0.00307 0.00063 -0.00041
Cl15 -0.00021 -0.00007 -0.00063
Cl16 -0.00324 -0.00465 -0.00036
Cl17 0.00145 0.00216 -0.00110
Cl18 -0.00037 0.00017 -0.00049
Cl19 -0.02825 -0.01765 -0.04619
Cl20 0.00223 0.00390 0.00402
Cl21 -0.00126 0.00314 -0.00021
Cl22 -0.00002 0.00017 -0.00118
Cl23 -0.00029 -0.00003 -0.00010
Cl24 0.00019 -0.00045 -0.00073
Cl25 0.00026 0.00010 0.00057
Cl26 -0.00019 0.00008 0.00060
Cl27 -0.00036 -0.00029 0.00053
Cl28 0.00042 0.00002 -0.00014
Cl29 0.00027 -0.00015 0.00050
Cl30 0.00003 0.00026 -0.00005
Cl31 0.00026 0.00007 0.00051
Cl32 -0.00031 0.00003 0.00122
Cl33 0.00134 -0.00070 0.00022
Cl34 0.00004 -0.00026 0.00047
Cl35 0.00032 0.00029 -0.00169
Cl36 -0.00016 -0.00009 0.00080
Rb1 0.00009 -0.00012 -0.00096
Rb2 0.00008 0.00010 0.00145
Rb3 -0.00107 -0.00175 0.00005
Rb4 0.00045 0.00048 -0.00127
V1 -0.00182 0.00018 -0.00149
V2 -0.00034 0.00018 -0.00110
V3 -0.00055 0.00021 -0.00171
V4 -0.00015 -0.00040 -0.00029
V5 0.01173 0.02277 0.01183
V6 0.00097 0.00007 0.00115
V7 0.00928 -0.00841 0.02098
V8 -0.00039 -0.00045 0.00109
V9 -0.00009 0.00003 -0.00067
V10 -0.00019 0.00015 0.00010
V11 -0.00129 -0.00046 -0.00027
V12 -0.00021 0.00008 -0.00130
Tl1 -0.00037 0.00045 -0.00142
Tl2 0.00023 0.00085 0.00007
Tl3 0.00140 -0.00011 0.00282
Tl4 0.00024 -0.00005 -0.00174
K1 -0.00014 0.00055 0.00101
K2 -0.00018 0.00056 0.00187
K3 0.00041 0.00000 0.00032
K4 -0.00041 -0.00029 0.00040

Cl19 moved by -0.00334 -0.00525 -0.01365; energy -139168.411281
Cl1 -0.00027 0.00022 -0.00026
Cl2 -0.00207 -0.00003 -0.00596
Cl3 -0.00004 0.00004 0.00003
Cl4 0.00003 -0.00034 -0.00045
Cl5 -0.00122 0.00272 -0.00131
Cl6 -0.00005 0.00029 -0.00010
Cl7 0.00003 -0.00044 -0.00020
Cl8 -0.00365 0.00070 -0.00080
Cl9 0.00003 -0.00019 -0.00009
Cl10 0.00007 -0.00020 -0.00025
Cl11 0.00014 -0.00012 -0.00125
Cl12 0.00027 -0.00007 -0.00011
Cl13 0.00195 -0.00239 0.00319
Cl14 -0.00310 -0.00091 -0.00012
Cl15 -0.00003 -0.00008 0.00019
Cl16 0.00245 0.00444 0.00021
Cl17 -0.00118 -0.00277 0.00037
Cl18 -0.00014 -0.00041 0.00004
Cl19 0.02784 0.01919 0.04529
Cl20 -0.00239 -0.00437 -0.00492
Cl21 0.00077 -0.00268 -0.00019
Cl22 -0.00028 0.00014 0.00039
Cl23 -0.00020 -0.00038 0.00007
Cl24 -0.00022 0.00074 0.00023
Cl25 -0.00016 -0.00068 -0.00052
Cl26 -0.00003 -0.00050 -0.00050
Cl27 0.00051 0.00073 -0.00043
Cl28 -0.00029 -0.00048 -0.00043
Cl29 0.00000 -0.00021 -0.00028
Cl30 0.00010 0.00039 -0.00006
Cl31 -0.00030 -0.00030 -0.00049
Cl32 -0.00014 -0.00026 -0.00033
Cl33 -0.00121 0.00062 -0.00032
Cl34 0.00026 0.00052 -0.00074
Cl35 0.00018 0.00021 0.00063
Cl36 0.00013 0.00038 -0.00012
Rb1 0.00006 0.00014 0.00008
Rb2 0.00019 0.00007 -0.00143
Rb3 0.00063 0.00113 0.00005
Rb4 -0.00011 -0.00028 0.00062
V1 0.00147 0.00012 0.00122
V2 -0.00001 0.00018 0.00040
V3 -0.00014 0.00066 0.00030
V4 -0.00008 0.00035 0.00018
V5 -0.01086 -0.02349 -0.01078
V6 -0.00022 0.00030 -0.00027
V7 -0.00845 0.00791 -0.02028
V8 0.00026 -0.00092 -0.00005
V9 0.00038 0.00072 0.00092
V10 -0.00017 -0.00114 0.00001
V11 0.00142 0.00087 0.00073
V12 -0.00046 -0.00057 0.00067
Tl1 -0.00019 -0.00060 0.00002
Tl2 -0.00010 -0.00051 -0.00074
Tl3 -0.00193 0.00010 -0.00254
Tl4 0.00020 0.00091 0.00154
K1 0.00041 -0.00030 -0.00048
K2 0.00036 -0.00040 -0.00104
K3 -0.00013 0.00087 0.00051
K4 -0.00020 0.00031 -0.00008

Cl20 moved by 0.01500 -0.00001 -0.00005; energy -139168.411137
Cl1 0.00003 -0.00003 0.00028
Cl2 0.00018 -0.00016 0.00046
Cl3 0.00017 -0.00005 0.00026
Cl4 0.00007 -0.00035 0.00042
Cl5 0.00017 0.00011 0.00035
Cl6 -0.00013 0.00001 0.00026
Cl7 0.00012 -0.00007 0.00035
Cl8 0.00062 0.00019 -0.00027
Cl9 -0.00014 -0.00019 0.00023
Cl10 0.00017 0.00015 0.00008
Cl11 -0.00011 -0.00018 0.00046
Cl12 0.00025 0.00010 -0.00031
Cl13 0.00073 -0.00088 0.00443
Cl14 0.00498 -0.00221 -0.00755
Cl15 -0.00020 -0.00014 -0.00021
Cl16 -0.00204 -0.00022 0.00027
Cl17 -0.00066 0.00217 -0.00365
Cl18 -0.00012 -0.00013 -0.00034
Cl19 -0.00076 0.00095 0.00210
Cl20 -0.07243 -0.01908 0.01985
Cl21 -0.00029 0.00030 -0.00025
Cl22 -0.00008 -0.00005 -0.00042
Cl23 -0.00021 -0.00023 -0.00007
Cl24 0.00019 -0.00010 -0.00025
Cl25 0.00107 0.00232 0.00237
Cl26 0.00479 -0.00224 -0.00429
Cl27 -0.00017 0.00040 0.00027
Cl28 0.00405 0.00171 -0.00015
Cl29 0.00059 -0.00005 0.00032
Cl30 0.00000 0.00039 -0.00002
Cl31 0.00485 -0.00061 0.00285
Cl32 0.00027 -0.00014 0.00067
Cl33 0.00033 -0.00015 -0.00002
Cl34 0.00203 0.00405 -0.00211
Cl35 0.00035 0.00041 -0.00043
Cl36 0.00012 0.00040 0.00016
Rb1 -0.00041 0.00011 -0.00054
Rb2 0.00039 0.00013 0.00009
Rb3 -0.00028 -0.00039 0.00006
Rb4 0.00020 -0.00013 -0.00064
V1 -0.00025 0.00011 -0.00006
V2 -0.00007 0.00019 -0.00029
V3 -0.00040 0.00123 -0.00024
V4 -0.00014 -0.00008 -0.00001
V5 0.01076 0.00098 -0.00656
V6 0.00043 0.00027 0.00053
V7 0.00007 -0.00034 -0.00082
V8 -0.00031 -0.00060 0.00047
V9 -0.00214 -0.00017 -0.00156
V10 -0.00052 -0.00131 -0.00033
V11 0.04344 0.01378 -0.00807
V12 0.00032 -0.00066 0.00013
Tl1 -0.00037 -0.00007 -0.00077
Tl2 0.00029 0.00050 -0.00047
Tl3 0.00147 -0.00086 -0.00017
Tl4 0.00161 0.00070 0.00162
K1 -0.00014 -0.00003 0.00083
K2 -0.00260 -0.00032 0.00002
K3 0.00032 0.00118 0.00039
K4 -0.00036 -0.00062 0.00028

Cl20 moved by -0.01500 0.00001 0.00005; energy -139168.411122
Cl1 0.00005 0.00014 0.00041
Cl2 0.00011 -0.00031 0.00013
Cl3 0.00012 -0.00003 0.00032
Cl4 0.00041 -0.00026 0.00035
Cl5 0.00002 0.00009 -0.00006
Cl6 0.00007 -0.00007 0.00033
Cl7 0.00023 -0.00008 0.00054
Cl8 -0.00050 0.00009 0.00012
Cl9 0.00010 -0.00003 0.00038
Cl10 0.00030 0.00000 0.00022
Cl11 0.00040 -0.00004 0.00036
Cl12 0.00031 -0.00005 0.00008
Cl13 -0.00144 0.00073 -0.00486
Cl14 -0.00509 0.00197 0.00714
Cl15 -0.00005 -0.00001 -0.00024
Cl16 0.00123 -0.00003 -0.00039
Cl17 0.00100 -0.00273 0.00287
Cl18 -0.00039 -0.00012 -0.00011
Cl19 0.00009 -0.00110 -0.00236
Cl20 0.07562 0.02022 -0.02102
Cl21 -0.00018 0.00013 -0.00014
Cl22 -0.00021 0.00036 -0.00037
Cl23 -0.00028 -0.00018 0.00003
Cl24 -0.00022 0.00036 -0.00026
Cl25 -0.00095 -0.00290 -0.00232
Cl26 -0.00489 0.00177 0.00425
Cl27 0.00031 0.00004 -0.00016
Cl28 -0.00396 -0.00220 -0.00043
Cl29 -0.00032 -0.00031 -0.00010
Cl30 0.00014 0.00026 -0.00009
Cl31 -0.00499 0.00039 -0.00288
Cl32 -0.00072 -0.00009 0.00021
Cl33 -0.00016 0.00007 -0.00009
Cl34 -0.00171 -0.00372 0.00181
Cl35 0.00017 0.00012 -0.00063
Cl36 -0.00015 -0.00011 0.00052
Rb1 0.00055 -0.00010 -0.00034
Rb2 -0.00005 0.00002 -0.00013
Rb3 -0.00015 -0.00023 0.00004
Rb4 0.00014 0.00033 -0.00001
V1 -0.00009 0.00019 -0.00022
V2 -0.00027 0.00017 -0.00042
V3 -0.00028 -0.00034 -0.00116
V4 -0.00009 0.00003 -0.00010
V5 -0.00929 -0.00068 0.00739
V6 0.00031 0.00009 0.00035
V7 0.00032 0.00054 0.00080
V8 0.00017 -0.00076 0.00058
V9 0.00242 0.00092 0.00183
V10 0.00016 0.00031 0.00043
V11 -0.04671 -0.01485 0.00919
V12 -0.00098 0.00017 -0.00077
Tl1 -0.00019 -0.00007 -0.00063
Tl2 -0.00015 -0.00015 -0.00021
Tl3 -0.00190 0.00079 0.00058
Tl4 -0.00114 0.00017 -0.00180
K1 0.00041 0.00029 -0.00030
K2 0.00272 0.00047 0.00083
K3 -0.00001 -0.00034 0.00045
K4 -0.00026 0.00064 0.00004

Cl20 moved by 0.00461 0.01428 0.00000; energy -139168.411322
Cl1 0.00007 0.00012 0.00042
Cl2 0.00021 -0.00030 0.00059
Cl3 0.00014 -0.00002 0.00017
Cl4 0.00018 -0.00031 0.00063
Cl5 0.00014 0.00001 0.00019
Cl6 -0.00010 0.00009 0.00008
Cl7 0.00022 -0.00012 0.00061
Cl8 0.00017 0.00002 0.00012
Cl9 -0.00011 -0.00033 0.00009
Cl10 0.00027 0.00000 0.00021
Cl11 -0.00004 -0.00022 -0.00028
Cl12 0.00036 0.00026 -0.00060
Cl13 -0.00060 -0.00105 -0.00077
Cl14 -0.00183 -0.00242 0.00007
Cl15 -0.00037 0.00041 -0.00021
Cl16 -0.00101 -0.00162 -0.00005
Cl17 0.00432 0.00473 -0.00808
Cl18 -0.00009 0.00023 -0.00035
Cl19 0.00020 0.00066 0.00462
Cl20 -0.04071 -0.03744 0.01205
Cl21 -0.00026 0.00061 0.00005
Cl22 -0.00064 0.00051 0.00014
Cl23 -0.00024 -0.00010 0.00004
Cl24 -0.00048 0.00157 -0.00003
Cl25 0.00390 0.00292 0.00266
Cl26 0.00006 -0.00120 0.00006
Cl27 0.00042 0.00103 -0.00039
Cl28 0.00309 -0.00036 -0.00020
Cl29 0.00050 0.00024 0.00040
Cl30 0.00013 0.00120 -0.00001
Cl31 0.00033 -0.00181 0.00124
Cl32 -0.00004 -0.00017 0.00089
Cl33 -0.00042 0.00026 -0.00024
Cl34 0.00340 0.00475 -0.00275
Cl35 0.00044 0.00057 -0.00040
Cl36 0.00021 0.00049 -0.00003
Rb1 -0.00017 0.00036 -0.00035
Rb2 0.00032 0.00015 -0.00041
Rb3 -0.00027 -0.00051 -0.00014
Rb4 0.00017 -0.00040 -0.00067
V1 -0.00027 0.00019 -0.00046
V2 -0.00015 0.00027 0.00026
V3 -0.00043 0.00056 -0.00095
V4 -0.00022 -0.00033 -0.00006
V5 0.00444 0.00891 -0.00387
V6 0.00056 -0.00046 0.00008
V7 -0.00010 0.00105 -0.00052
V8 0.00023 -0.00147 0.00047
V9 -0.00135 0.00083 -0.00107
V10 -0.00057 -0.00177 -0.00024
V11 0.02643 0.01858 -0.00558
V12 0.00000 -0.00062 0.00067
Tl1 -0.00030 -0.00063 -0.00057
Tl2 0.00020 0.00015 0.00000
Tl3 0.00108 -0.00089 0.00044
Tl4 0.00076 0.00160 0.00070
K1 -0.00015 0.00040 0.00080
K2 -0.00136 0.00048 0.00017
K3 0.00012 0.00167 0.00022
K4 -0.00073 -0.00131 0.00017

Cl20 moved by -0.00461 -0.01428 0.00000; energy -139168.411323
Cl1 0.00001 0.00000 0.00027
Cl2 0.00008 -0.00017 0.00000
Cl3 0.00015 -0.00006 0.00042
Cl4 0.00031 -0.00030 0.00014
Cl5 0.00005 0.00019 0.00009
Cl6 0.00004 -0.00016 0.00051
Cl7 0.00013 -0.00002 0.00028
Cl8 -0.00004 0.00025 -0.00027
Cl9 0.00007 0.00011 0.00052
Cl10 0.00019 0.00015 0.00010
Cl11 0.00033 0.00000 0.00110
Cl12 0.00020 -0.00022 0.00038
Cl13 -0.00013 0.00092 0.00023
Cl14 0.00189 0.00213 -0.00067
Cl15 0.00013 -0.00055 -0.00024
Cl16 0.00020 0.00137 -0.00007
Cl17 -0.00415 -0.00543 0.00751
Cl18 -0.00042 -0.00047 -0.00010
Cl19 -0.00084 -0.00079 -0.00478
Cl20 0.04209 0.03744 -0.01301
Cl21 -0.00021 -0.00018 -0.00043
Cl22 0.00033 -0.00019 -0.00091
Cl23 -0.00025 -0.00031 -0.00007
Cl24 0.00044 -0.00127 -0.00046
Cl25 -0.00390 -0.00356 -0.00264
Cl26 -0.00031 0.00079 0.00007
Cl27 -0.00027 -0.00058 0.00049
Cl28 -0.00298 -0.00007 -0.00038
Cl29 -0.00023 -0.00059 -0.00018
Cl30 0.00001 -0.00054 -0.00011
Cl31 -0.00033 0.00158 -0.00121
Cl32 -0.00042 -0.00006 0.00000
Cl33 0.00056 -0.00034 0.00013
Cl34 -0.00297 -0.00434 0.00239
Cl35 0.00008 -0.00004 -0.00066
Cl36 -0.00023 -0.00019 0.00071
Rb1 0.00032 -0.00034 -0.00053
Rb2 0.00002 0.00001 0.00035
Rb3 -0.00016 -0.00011 0.00023
Rb4 0.00017 0.00060 0.00002
V1 -0.00008 0.00011 0.00018
V2 -0.00019 0.00010 -0.00096
V3 -0.00026 0.00031 -0.00046
V4 -0.00001 0.00028 -0.00005
V5 -0.00304 -0.00855 0.00471
V6 0.00018 0.00081 0.00078
V7 0.00049 -0.00082 0.00051
V8 -0.00036 0.00010 0.00058
V9 0.00164 -0.00009 0.00133
V10 0.00021 0.00077 0.00034
V11 -0.02786 -0.01859 0.00633
V12 -0.00067 0.00013 -0.00129
Tl1 -0.00026 0.00048 -0.00082
Tl2 -0.00007 0.00019 -0.00068
Tl3 -0.00153 0.00088 -0.00001
Tl4 -0.00031 -0.00071 -0.00087
K1 0.00041 -0.00015 -0.00026
K2 0.00149 -0.00030 0.00068
K3 0.00025 -0.00093 0.00063
K4 0.00012 0.00132 0.00015

Cl20 moved by 0.00334 0.00525 0.01365; energy -139168.411171
Cl1 -0.00008 0.00051 0.00107
Cl2 0.00039 0.00050 0.00157
Cl3 0.00028 -0.00027 0.00060
Cl4 -0.00003 0.00054 0.00097
Cl5 0.00051 0.00011 0.00096
Cl6 -0.00015 -0.00040 0.00067
Cl7 -0.00042 0.00056 0.00157
Cl8 0.00035 0.00048 0.00083
Cl9 -0.00039 -0.00115 0.00084
Cl10 0.00131 -0.00130 0.00209
Cl11 0.00010 -0.00087 0.00031
Cl12 0.00010 -0.00028 0.00037
Cl13 0.00299 -0.00176 0.00320
Cl14 -0.00701 0.00015 0.00155
Cl15 -0.00010 -0.00016 -0.00032
Cl16 -0.00042 -0.00074 0.00425
Cl17 -0.00285 -0.00380 -0.00123
Cl18 -0.00013 -0.00045 -0.00004
Cl19 0.00135 0.00376 0.00469
Cl20 -0.00481 -0.00994 -0.07041
Cl21 -0.00026 0.00055 0.00014
Cl22 -0.00029 0.00051 -0.00037
Cl23 -0.00012 -0.00036 0.00040
Cl24 -0.00014 0.00063 -0.00039
Cl25 0.00401 0.00300 0.00075
Cl26 -0.00353 0.00075 0.00185
Cl27 0.00025 0.00047 -0.00034
Cl28 0.00160 -0.00011 -0.00246
Cl29 0.00039 0.00041 0.00016
Cl30 0.00001 0.00067 -0.00038
Cl31 0.00330 -0.00044 0.00019
Cl32 -0.00009 0.00018 0.00106
Cl33 -0.00027 -0.00003 -0.00050
Cl34 -0.00001 -0.00015 -0.00110
Cl35 0.00043 0.00051 -0.00092
Cl36 -0.00003 0.00008 0.00030
Rb1 -0.00006 0.00054 -0.00078
Rb2 0.00056 -0.00062 -0.00106
Rb3 -0.00031 -0.00060 -0.00064
Rb4 0.00009 -0.00052 -0.00112
V1 -0.00052 -0.00067 -0.00166
V2 -0.00019 0.00107 -0.00095
V3 -0.00031 -0.00050 -0.00152
V4 -0.00038 0.00047 -0.00121
V5 -0.00243 0.00074 0.04245
V6 0.00037 0.00008 0.00026
V7 -0.00135 -0.00045 -0.00239
V8 0.00004 -0.00091 0.00111
V9 -0.00042 -0.00012 0.00055
V10 -0.00014 -0.00049 0.00047
V11 0.00817 0.00572 0.00905
V12 -0.00007 0.00037 -0.00018
Tl1 -0.00033 -0.00033 -0.00078
Tl2 0.00010 0.00137 -0.00119
Tl3 0.00023 -0.00022 0.00254
Tl4 0.00110 0.00187 0.00089
K1 0.00047 0.00061 -0.00028
K2 -0.00075 -0.00006 0.00162
K3 0.00024 0.00072 0.00206
K4 -0.00024 -0.00020 0.00083

Cl20 moved by -0.00334 -0.00525 -0.01365; energy -139168.411196
Cl1 0.00016 -0.00040 -0.00038
Cl2 -0.00010 -0.00098 -0.00099
Cl3 0.00001 0.00020 -0.00002
Cl4 0.00052 -0.00116 -0.00019
Cl5 -0.00032 0.00009 -0.00068
Cl6 0.00009 0.00033 -0.00007
Cl7 0.00079 -0.00071 -0.00069
Cl8 -0.00022 -0.00021 -0.00099
Cl9 0.00036 0.00095 -0.00023
Cl10 -0.00088 0.00149 -0.00183
Cl11 0.00019 0.00066 0.00052
Cl12 0.00046 0.00033 -0.00060
Cl13 -0.00367 0.00161 -0.00370
Cl14 0.00696 -0.00043 -0.00214
Cl15 -0.00015 0.00002 -0.00014
Cl16 -0.00040 0.00047 -0.00429
Cl17 0.00317 0.00326 0.00038
Cl18 -0.00039 0.00021 -0.00041
Cl19 -0.00197 -0.00383 -0.00483
Cl20 0.00515 0.00984 0.06664
Cl21 -0.00022 -0.00013 -0.00053
Cl22 0.00000 -0.00020 -0.00043
Cl23 -0.00037 -0.00005 -0.00044
Cl24 0.00012 -0.00036 -0.00012
Cl25 -0.00402 -0.00365 -0.00069
Cl26 0.00338 -0.00117 -0.00174
Cl27 -0.00011 -0.00004 0.00045
Cl28 -0.00144 -0.00033 0.00190
Cl29 -0.00012 -0.00077 0.00007
Cl30 0.00013 -0.00002 0.00027
Cl31 -0.00338 0.00022 -0.00015
Cl32 -0.00037 -0.00041 -0.00017
Cl33 0.00043 -0.00005 0.00039
Cl34 0.00030 0.00039 0.00086
Cl35 0.00010 0.00002 -0.00015
Cl36 0.00000 0.00021 0.00039
Rb1 0.00021 -0.00053 -0.00012
Rb2 -0.00021 0.00076 0.00102
Rb3 -0.00013 -0.00002 0.00075
Rb4 0.00025 0.00073 0.00047
V1 0.00017 0.00098 0.00139
V2 -0.00015 -0.00072 0.00025
V3 -0.00039 0.00137 0.00009
V4 0.00015 -0.00053 0.00112
V5 0.00341 -0.00069 -0.03813
V6 0.00038 0.00029 0.00063
V7 0.00172 0.00067 0.00238
V8 -0.00018 -0.00045 -0.00006
V9 0.00071 0.00086 -0.00033
V10 -0.00021 -0.00049 -0.00037
V11 -0.00801 -0.00528 -0.00860
V12 -0.00061 -0.00087 -0.00047
Tl1 -0.00023 0.00019 -0.00063
Tl2 0.00002 -0.00103 0.00052
Tl3 -0.00067 0.00017 -0.00214
Tl4 -0.00071 -0.00104 -0.00138
K1 -0.00020 -0.00035 0.00083
K2 0.00090 0.00024 -0.00076
K3 0.00005 0.00014 -0.00123
K4 -0.00038 0.00021 -0.00051

Cl21 moved by 0.01500 -0.00001 -0.00005; energy -139168.411104
Cl1 0.00015 0.00008 0.00031
Cl2 0.00029 -0.00071 0.00051
Cl3 -0.00146 0.00025 0.00045
Cl4 0.00032 -0.00036 0.00045
Cl5 0.00011 -0.00013 0.00010
Cl6 0.00009 0.00012 0.00042
Cl7 0.00057 -0.00018 0.00073
Cl8 0.00035 -0.00001 -0.00016
Cl9 0.00049 -0.00018 0.00023
Cl10 -0.00013 0.00082 0.00227
Cl11 0.00017 -0.00005 0.00064
Cl12 0.00159 0.00360 0.00272
Cl13 -0.00019 -0.00045 -0.00029
Cl14 -0.00016 0.00002 -0.00023
Cl15 0.00381 -0.00144 0.00094
Cl16 -0.00044 -0.00024 0.00001
Cl17 0.00022 -0.00030 -0.00039
Cl18 -0.00107 -0.00491 -0.00141
Cl19 -0.00078 -0.00164 -0.00053
Cl20 -0.00010 -0.00017 -0.00040
Cl21 -0.07679 0.02741 0.00260
Cl22 0.00513 0.00247 0.00134
Cl23 0.00522 -0.00398 -0.00719
Cl24 0.00111 -0.00023 0.00322
Cl25 0.00002 -0.00022 0.00001
Cl26 -0.00003 -0.00025 0.00010
Cl27 -0.00015 0.00023 0.00003
Cl28 -0.00006 -0.00028 -0.00017
Cl29 0.00010 -0.00031 0.00030
Cl30 0.00055 0.00046 0.00018
Cl31 -0.00007 -0.00012 0.00005
Cl32 -0.00032 -0.00014 0.00043
Cl33 0.00059 0.00012 0.00007
Cl34 0.00007 0.00007 -0.00022
Cl35 0.00533 -0.00112 -0.00516
Cl36 0.00001 0.00017 0.00024
Rb1 0.00029 0.00000 -0.00004
Rb2 0.00213 0.00082 -0.00062
Rb3 0.00297 -0.00075 0.00170
Rb4 0.00021 0.00013 -0.00040
V1 -0.00051 0.00037 -0.00025
V2 -0.00021 -0.00011 -0.00126
V3 -0.00046 0.00054 -0.00081
V4 0.01112 -0.00570 -0.00473
V5 0.00098 0.00053 0.00056
V6 0.04147 -0.01489 0.00334
V7 0.00000 0.00077 -0.00003
V8 -0.00259 -0.00148 -0.00100
V9 0.00022 0.00044 0.00005
V10 -0.00024 -0.00079 0.00104
V11 0.00022 0.00013 0.00013
V12 -0.00039 -0.00022 -0.00030
Tl1 -0.00032 -0.00017 -0.00095
Tl2 -0.00102 0.00102 0.00013
Tl3 0.00070 -0.00049 0.00001
Tl4 0.00003 0.00054 -0.00038
K1 0.00048 0.00014 0.00045
K2 -0.00023 0.00026 0.00044
K3 -0.00004 0.00088 0.00014
K4 0.00069 -0.00036 0.00057

Cl21 moved by -0.01500 0.00001 0.00005; energy -139168.411097
Cl1 -0.00006 0.00004 0.00038
Cl2 0.00000 0.00024 0.00008
Cl3 0.00174 -0.00034 0.00011
Cl4 0.00017 -0.00026 0.00032
Cl5 0.00009 0.00032 0.00018
Cl6 -0.00015 -0.00019 0.00018
Cl7 -0.00021 0.00003 0.00017
Cl8 -0.00023 0.00028 0.00001
Cl9 -0.00053 -0.00004 0.00038
Cl10 0.00057 -0.00067 -0.00199
Cl11 0.00012 -0.00017 0.00018
Cl12 -0.00103 -0.00350 -0.00289
Cl13 -0.00051 0.00032 -0.00022
Cl14 0.00014 -0.00029 -0.00032
Cl15 -0.00410 0.00133 -0.00141
Cl16 -0.00037 -0.00001 -0.00010
Cl17 0.00005 -0.00029 -0.00036
Cl18 0.00062 0.00461 0.00095
Cl19 0.00013 0.00150 0.00027
Cl20 0.00001 -0.00015 -0.00039
Cl21 0.07919 -0.02819 -0.00245
Cl22 -0.00552 -0.00219 -0.00216
Cl23 -0.00580 0.00364 0.00729
Cl24 -0.00110 0.00050 -0.00374
Cl25 0.00008 -0.00035 0.00004
Cl26 -0.00019 -0.00016 -0.00001
Cl27 0.00029 0.00020 0.00007
Cl28 0.00019 -0.00017 -0.00041
Cl29 0.00016 -0.00005 -0.00008
Cl30 -0.00042 0.00019 -0.00029
Cl31 0.00002 -0.00010 -0.00003
Cl32 -0.00013 -0.00009 0.00045
Cl33 -0.00043 -0.00021 -0.00018
Cl34 0.00023 0.00019 -0.00004
Cl35 -0.00470 0.00160 0.00396
Cl36 -0.00004 0.00012 0.00044
Rb1 -0.00015 0.00001 -0.00084
Rb2 -0.00181 -0.00073 0.00061
Rb3 -0.00303 0.00006 -0.00147
Rb4 0.00013 0.00007 -0.00025
V1 0.00017 -0.00006 -0.00004
V2 -0.00012 0.00048 0.00055
V3 -0.00023 0.00033 -0.00061
V4 -0.01123 0.00550 0.00447
V5 0.00037 -0.00025 0.00051
V6 -0.04407 0.01676 -0.00300
V7 0.00038 -0.00056 0.00000
V8 0.00243 0.00011 0.00207
V9 0.00008 0.00031 0.00021
V10 -0.00011 -0.00020 -0.00091
V11 -0.00009 0.00027 0.00035
V12 -0.00028 -0.00028 -0.00034
Tl1 -0.00023 0.00003 -0.00044
Tl2 0.00114 -0.00068 -0.00082
Tl3 -0.00113 0.00038 0.00039
Tl4 0.00041 0.00032 0.00019
K1 -0.00020 0.00012 0.00008
K2 0.00037 -0.00009 0.00042
K3 0.00031 0.00000 0.00070
K4 -0.00129 0.00038 -0.00027

Cl21 moved by 0.00461 0.01428 0.00000; energy -139168.411313
Cl1 0.00017 0.00041 0.00011
Cl2 -0.00026 0.00000 -0.00003
Cl3 -0.00011 0.00103 0.00325
Cl4 0.00024 -0.00025 0.00025
Cl5 0.00005 0.00073 0.00006
Cl6 0.00015 0.00026 0.00070
Cl7 0.00029 -0.00018 0.00023
Cl8 0.00005 0.00040 -0.00028
Cl9 0.00026 -0.00026 0.00061
Cl10 0.00074 -0.00170 0.00102
Cl11 0.00022 -0.00017 0.00126
Cl12 0.00332 0.00332 0.00292
Cl13 -0.00078 0.00083 -0.00032
Cl14 0.00008 0.00029 -0.00015
Cl15 -0.00028 -0.00192 -0.00050
Cl16 -0.00033 0.00048 -0.00018
Cl17 0.00044 0.00031 -0.00049
Cl18 -0.00641 0.00891 0.00071
Cl19 -0.00125 0.00513 0.00075
Cl20 0.00002 0.00020 -0.00020
Cl21 0.00229 -0.05312 -0.02378
Cl22 0.00459 -0.00038 0.00098
Cl23 -0.00029 -0.00300 -0.00132
Cl24 -0.00053 -0.00072 -0.00037
Cl25 0.00008 -0.00015 -0.00009
Cl26 -0.00010 -0.00023 0.00001
Cl27 0.00005 0.00006 0.00025
Cl28 0.00013 0.00004 -0.00055
Cl29 0.00015 -0.00006 0.00007
Cl30 0.00013 0.00008 0.00009
Cl31 0.00000 -0.00002 0.00006
Cl32 -0.00026 -0.00018 0.00010
Cl33 0.00025 -0.00015 0.00032
Cl34 0.00011 0.00009 0.00019
Cl35 -0.00014 -0.00062 -0.00020
Cl36 -0.00008 0.00018 0.00063
Rb1 0.00024 0.00025 -0.00073
Rb2 0.00098 0.00135 -0.00017
Rb3 0.00057 0.00048 0.00073
Rb4 0.00015 -0.00009 -0.00023
V1 -0.00004 -0.00019 0.00014
V2 -0.00080 0.00048 -0.00212
V3 -0.00037 0.00037 -0.00045
V4 -0.00168 0.02815 0.01926
V5 0.00019 -0.00117 0.00042
V6 -0.00166 0.01133 0.00040
V7 0.00058 -0.00094 0.00064
V8 -0.00014 0.00050 -0.00007
V9 0.00015 0.00028 0.00046
V10 -0.00030 -0.00033 -0.00046
V11 -0.00011 -0.00034 0.00020
V12 -0.00045 -0.00019 -0.00081
Tl1 -0.00028 -0.00047 -0.00117
Tl2 0.00006 -0.00025 -0.00057
Tl3 -0.00052 -0.00061 -0.00178
Tl4 0.00008 0.00065 -0.00033
K1 -0.00013 -0.00106 0.00026
K2 0.00019 -0.00024 0.00017
K3 0.00024 0.00041 0.00060
K4 0.00016 0.00202 -0.00052

Cl21 moved by -0.00461 -0.01428 0.00000; energy -139168.411313
Cl1 -0.00009 -0.00030 0.00059
Cl2 0.00056 -0.00047 0.00062
Cl3 0.00038 -0.00111 -0.00264
Cl4 0.00024 -0.00036 0.00053
Cl5 0.00014 -0.00054 0.00023
Cl6 -0.00021 -0.00034 -0.00010
Cl7 0.00006 0.00004 0.00066
Cl8 0.00007 -0.00012 0.00013
Cl9 -0.00030 0.00003 0.00000
Cl10 -0.00029 0.00183 -0.00077
Cl11 0.00007 -0.00005 -0.00044
Cl12 -0.00272 -0.00321 -0.00308
Cl13 0.00008 -0.00097 -0.00019
Cl14 -0.00011 -0.00056 -0.00040
Cl15 0.00006 0.00177 0.00006
Cl16 -0.00048 -0.00074 0.00009
Cl17 -0.00017 -0.00091 -0.00026
Cl18 0.00575 -0.00895 -0.00112
Cl19 0.00065 -0.00545 -0.00105
Cl20 -0.00011 -0.00053 -0.00059
Cl21 -0.00253 0.05276 0.02212
Cl22 -0.00498 0.00071 -0.00179
Cl23 -0.00013 0.00256 0.00122
Cl24 0.00052 0.00099 -0.00010
Cl25 0.00002 -0.00043 0.00014
Cl26 -0.00011 -0.00019 0.00009
Cl27 0.00010 0.00038 -0.00014
Cl28 0.00001 -0.00049 -0.00004
Cl29 0.00011 -0.00030 0.00015
Cl30 0.00001 0.00057 -0.00020
Cl31 -0.00005 -0.00021 -0.00005
Cl32 -0.00019 -0.00005 0.00079
Cl33 -0.00010 0.00008 -0.00043
Cl34 0.00020 0.00017 -0.00045
Cl35 0.00064 0.00117 -0.00085
Cl36 0.00005 0.00012 0.00005
Rb1 -0.00009 -0.00024 -0.00014
Rb2 -0.00073 -0.00134 0.00022
Rb3 -0.00102 -0.00111 -0.00064
Rb4 0.00019 0.00030 -0.00043
V1 -0.00030 0.00049 -0.00043
V2 0.00046 -0.00010 0.00141
V3 -0.00031 0.00050 -0.00097
V4 0.00120 -0.02724 -0.01814
V5 0.00117 0.00146 0.00065
V6 0.00261 -0.01113 0.00050
V7 -0.00021 0.00115 -0.00068
V8 -0.00001 -0.00188 0.00112
V9 0.00014 0.00047 -0.00020
V10 -0.00005 -0.00065 0.00057
V11 0.00024 0.00075 0.00027
V12 -0.00023 -0.00030 0.00017
Tl1 -0.00028 0.00033 -0.00024
Tl2 0.00006 0.00062 -0.00011
Tl3 0.00010 0.00050 0.00222
Tl4 0.00036 0.00021 0.00014
K1 0.00040 0.00132 0.00027
K2 -0.00005 0.00040 0.00070
K3 0.00004 0.00048 0.00024
K4 -0.00073 -0.00191 0.00071

Cl21 moved by 0.00334 0.00525 0.01365; energy -139168.411175
Cl1 0.00005 0.00011 0.00042
Cl2 0.00021 -0.00057 0.00006
Cl3 0.00001 0.00321 0.00331
Cl4 0.00023 -0.00043 0.00054
Cl5 0.00004 0.00046 -0.00004
Cl6 0.00033 0.00045 0.00084
Cl7 0.00023 -0.00038 0.00057
Cl8 0.00011 0.00025 -0.00052
Cl9 0.00028 0.00009 0.00094
Cl10 0.00215 0.00043 0.00625
Cl11 0.00034 0.00012 0.00188
Cl12 0.00376 0.00324 0.00120
Cl13 -0.00055 0.00039 -0.00056
Cl14 0.00005 0.00025 -0.00036
Cl15 0.00153 -0.00165 -0.00183
Cl16 -0.00032 0.00020 -0.00042
Cl17 0.00020 -0.00029 -0.00061
Cl18 -0.00276 0.00143 -0.00307
Cl19 -0.00106 0.00332 -0.00039
Cl20 -0.00007 0.00022 -0.00007
Cl21 -0.00563 -0.04008 -0.05840
Cl22 0.00365 0.00085 -0.00026
Cl23 -0.00657 0.00094 0.00093
Cl24 0.00407 -0.00162 0.00270
Cl25 0.00003 -0.00051 0.00032
Cl26 0.00004 -0.00029 0.00031
Cl27 0.00006 0.00048 0.00081
Cl28 0.00011 -0.00031 -0.00026
Cl29 0.00021 -0.00032 0.00053
Cl30 0.00020 0.00014 0.00049
Cl31 0.00001 -0.00009 0.00034
Cl32 -0.00037 -0.00036 0.00074
Cl33 0.00018 0.00010 0.00072
Cl34 0.00014 0.00030 0.00048
Cl35 -0.00309 0.00093 0.00152
Cl36 -0.00008 0.00028 0.00100
Rb1 0.00048 0.00006 -0.00142
Rb2 0.00003 -0.00013 0.00162
Rb3 0.00196 -0.00004 0.00232
Rb4 0.00016 0.00014 -0.00064
V1 -0.00027 0.00021 0.00005
V2 -0.00159 -0.00083 -0.00220
V3 -0.00037 0.00066 -0.00111
V4 -0.00353 0.02972 0.03537
V5 0.00047 -0.00054 0.00073
V6 0.00699 0.00179 0.00978
V7 0.00040 -0.00021 0.00112
V8 -0.00078 -0.00026 0.00020
V9 0.00005 0.00054 -0.00028
V10 -0.00032 -0.00064 -0.00123
V11 -0.00001 0.00007 0.00000
V12 -0.00061 -0.00066 -0.00151
Tl1 -0.00024 -0.00059 -0.00200
Tl2 -0.00018 -0.00050 0.00019
Tl3 -0.00053 -0.00185 -0.00206
Tl4 -0.00020 0.00096 -0.00125
K1 0.00011 -0.00066 0.00074
K2 0.00012 -0.00039 0.00031
K3 0.00008 0.00095 0.00035
K4 0.00016 0.00090 0.00081

Cl21 moved by -0.00334 -0.00525 -0.01365; energy -139168.411194
Cl1 0.00004 0.00001 0.00027
Cl2 0.00008 0.00011 0.00053
Cl3 0.00026 -0.00324 -0.00269
Cl4 0.00025 -0.00018 0.00023
Cl5 0.00016 -0.00026 0.00032
Cl6 -0.00039 -0.00052 -0.00024
Cl7 0.00012 0.00024 0.00032
Cl8 0.00001 0.00003 0.00038
Cl9 -0.00032 -0.00031 -0.00033
Cl10 -0.00167 -0.00026 -0.00583
Cl11 -0.00005 -0.00034 -0.00107
Cl12 -0.00317 -0.00316 -0.00142
Cl13 -0.00016 -0.00052 0.00005
Cl14 -0.00008 -0.00052 -0.00018
Cl15 -0.00176 0.00151 0.00140
Cl16 -0.00049 -0.00045 0.00033
Cl17 0.00008 -0.00031 -0.00014
Cl18 0.00228 -0.00177 0.00258
Cl19 0.00044 -0.00350 0.00015
Cl20 -0.00002 -0.00054 -0.00072
Cl21 0.00545 0.03810 0.05559
Cl22 -0.00400 -0.00054 -0.00051
Cl23 0.00607 -0.00137 -0.00099
Cl24 -0.00419 0.00195 -0.00326
Cl25 0.00006 -0.00007 -0.00027
Cl26 -0.00025 -0.00013 -0.00021
Cl27 0.00009 -0.00005 -0.00070
Cl28 0.00003 -0.00015 -0.00032
Cl29 0.00006 -0.00003 -0.00031
Cl30 -0.00007 0.00051 -0.00060
Cl31 -0.00006 -0.00014 -0.00033
Cl32 -0.00008 0.00013 0.00014
Cl33 -0.00004 -0.00018 -0.00083
Cl34 0.00016 -0.00004 -0.00074
Cl35 0.00367 -0.00040 -0.00258
Cl36 0.00005 0.00002 -0.00032
Rb1 -0.00032 -0.00005 0.00054
Rb2 0.00031 0.00027 -0.00168
Rb3 -0.00230 -0.00061 -0.00222
Rb4 0.00018 0.00007 -0.00001
V1 -0.00007 0.00008 -0.00033
V2 0.00124 0.00119 0.00150
V3 -0.00032 0.00021 -0.00030
V4 0.00286 -0.02735 -0.03313
V5 0.00088 0.00083 0.00034
V6 -0.00619 -0.00146 -0.00889
V7 -0.00003 0.00042 -0.00115
V8 0.00064 -0.00111 0.00083
V9 0.00025 0.00020 0.00053
V10 -0.00004 -0.00034 0.00134
V11 0.00013 0.00034 0.00047
V12 -0.00006 0.00017 0.00088
Tl1 -0.00032 0.00043 0.00060
Tl2 0.00030 0.00085 -0.00087
Tl3 0.00010 0.00176 0.00249
Tl4 0.00064 -0.00009 0.00106
K1 0.00016 0.00092 -0.00020
K2 0.00002 0.00056 0.00055
K3 0.00020 -0.00008 0.00048
K4 -0.00076 -0.00086 -0.00053

Cl22 moved by 0.01500 -0.00001 -0.00005; energy -139168.411347
Cl1 -0.00017 -0.00002 0.00042
Cl2 0.00056 -0.00025 0.00026
Cl3 0.00017 0.00021 0.00058
Cl4 0.00017 -0.00043 0.00047
Cl5 0.00020 0.00024 0.00006
Cl6 0.00002 0.00006 0.00036
Cl7 -0.00009 -0.00005 0.00029
Cl8 0.00165 0.00266 -0.00174
Cl9 0.00001 -0.00010 0.00032
Cl10 0.00058 -0.00006 0.00026
Cl11 0.00006 -0.00003 -0.00037
Cl12 0.00073 0.00009 -0.00009
Cl13 -0.00030 -0.00007 -0.00025
Cl14 -0.00053 -0.00101 -0.00067
Cl15 -0.00088 -0.00655 -0.00078
Cl16 -0.00025 -0.00024 -0.00005
Cl17 0.00026 -0.00054 -0.00034
Cl18 -0.00044 0.00217 0.00042
Cl19 0.00011 -0.00030 0.00000
Cl20 0.00002 -0.00070 -0.00036
Cl21 0.00515 0.00358 0.00145
Cl22 -0.04504 -0.00576 -0.02058
Cl23 -0.00080 0.00049 0.00149
Cl24 -0.00089 0.00414 -0.00418
Cl25 0.00015 -0.00042 0.00002
Cl26 -0.00013 -0.00023 0.00005
Cl27 0.00080 0.00053 0.00007
Cl28 0.00007 -0.00017 -0.00036
Cl29 0.00007 -0.00015 -0.00004
Cl30 -0.00002 -0.00107 0.00220
Cl31 -0.00009 -0.00003 0.00003
Cl32 -0.00027 -0.00014 0.00071
Cl33 -0.00037 0.00066 0.00203
Cl34 0.00105 0.00036 -0.00025
Cl35 0.00568 -0.00103 0.00302
Cl36 0.00012 0.00025 0.00069
Rb1 0.00009 -0.00011 -0.00073
Rb2 0.00326 -0.00160 0.00415
Rb3 0.00102 -0.00065 -0.00021
Rb4 0.00002 0.00018 -0.00042
V1 -0.00017 0.00018 0.00033
V2 -0.00038 0.00011 -0.00020
V3 -0.00005 0.00045 -0.00069
V4 -0.00054 -0.00070 -0.00127
V5 0.00073 0.00054 0.00047
V6 0.01620 0.01581 0.00295
V7 -0.00062 0.00014 -0.00017
V8 0.01444 -0.01022 0.01138
V9 0.00008 0.00038 0.00004
V10 -0.00096 -0.00102 -0.00158
V11 0.00010 0.00038 0.00031
V12 -0.00071 -0.00043 -0.00021
Tl1 0.00015 -0.00004 -0.00109
Tl2 0.00037 0.00021 -0.00004
Tl3 0.00041 0.00000 0.00087
Tl4 0.00014 0.00060 -0.00004
K1 0.00013 -0.00014 0.00022
K2 -0.00041 -0.00104 -0.00002
K3 0.00050 0.00072 0.00033
K4 -0.00108 0.00018 0.00051

Cl22 moved by -0.01500 0.00001 0.00005; energy -139168.411351
Cl1 0.00025 0.00014 0.00028
Cl2 -0.00026 -0.00022 0.00033
Cl3 0.00011 -0.00029 0.00000
Cl4 0.00032 -0.00018 0.00031
Cl5 0.00000 -0.00004 0.00022
Cl6 -0.00008 -0.00013 0.00024
Cl7 0.00044 -0.00009 0.00060
Cl8 -0.00154 -0.00243 0.00163
Cl9 -0.00004 -0.00012 0.00029
Cl10 -0.00012 0.00021 0.00004
Cl11 0.00023 -0.00019 0.00118
Cl12 -0.00018 -0.00004 -0.00013
Cl13 -0.00041 -0.00006 -0.00026
Cl14 0.00049 0.00077 0.00012
Cl15 0.00067 0.00641 0.00032
Cl16 -0.00055 -0.00001 -0.00004
Cl17 0.00001 -0.00006 -0.00041
Cl18 -0.00009 -0.00241 -0.00087
Cl19 -0.00076 0.00015 -0.00025
Cl20 -0.00011 0.00037 -0.00042
Cl21 -0.00549 -0.00304 -0.00179
Cl22 0.04482 0.00510 0.01997
Cl23 0.00029 -0.00093 -0.00155
Cl24 0.00083 -0.00387 0.00369
Cl25 -0.00005 -0.00016 0.00004
Cl26 -0.00008 -0.00019 0.00005
Cl27 -0.00065 -0.00009 0.00003
Cl28 0.00007 -0.00029 -0.00022
Cl29 0.00019 -0.00021 0.00026
Cl30 0.00017 0.00173 -0.00232
Cl31 0.00004 -0.00019 -0.00002
Cl32 -0.00019 -0.00009 0.00018
Cl33 0.00054 -0.00074 -0.00211
Cl34 -0.00074 -0.00010 -0.00001
Cl35 -0.00529 0.00162 -0.00419
Cl36 -0.00014 0.00004 -0.00001
Rb1 0.00006 0.00012 -0.00015
Rb2 -0.00286 0.00166 -0.00405
Rb3 -0.00163 0.00008 0.00042
Rb4 0.00032 0.00002 -0.00023
V1 -0.00018 0.00012 -0.00062
V2 0.00003 0.00025 -0.00050
V3 -0.00064 0.00043 -0.00072
V4 0.00033 0.00064 0.00115
V5 0.00062 -0.00025 0.00061
V6 -0.01533 -0.01491 -0.00198
V7 0.00099 0.00008 0.00015
V8 -0.01472 0.00919 -0.01078
V9 0.00022 0.00037 0.00021
V10 0.00059 0.00003 0.00169
V11 0.00003 0.00003 0.00016
V12 0.00004 -0.00006 -0.00043
Tl1 -0.00071 -0.00011 -0.00031
Tl2 -0.00024 0.00014 -0.00063
Tl3 -0.00078 -0.00014 -0.00052
Tl4 0.00029 0.00027 -0.00016
K1 0.00014 0.00039 0.00032
K2 0.00055 0.00121 0.00089
K3 -0.00023 0.00016 0.00050
K4 0.00048 -0.00016 -0.00019

Cl22 moved by 0.00461 0.01428 0.00000; energy -139168.410956
Cl1 -0.00003 0.00024 -0.00003
Cl2 0.00017 -0.00031 0.00000
Cl3 0.00030 0.00028 0.00080
Cl4 0.00025 -0.00024 0.00004
Cl5 0.00040 0.00097 -0.00016
Cl6 -0.00004 0.00013 0.00046
Cl7 0.00012 -0.00027 0.00001
Cl8 0.00358 0.00404 -0.00297
Cl9 -0.00010 -0.00017 0.00058
Cl10 0.00060 -0.00027 0.00063
Cl11 0.00014 -0.00016 0.00095
Cl12 0.00056 0.00013 0.00027
Cl13 -0.00046 0.00068 -0.00014
Cl14 -0.00186 0.00597 0.00152
Cl15 -0.00422 0.00765 -0.00095
Cl16 -0.00043 0.00040 -0.00021
Cl17 -0.00010 0.00090 -0.00050
Cl18 0.00194 0.00314 0.00135
Cl19 -0.00042 -0.00006 -0.00006
Cl20 -0.00022 0.00009 -0.00013
Cl21 0.00362 -0.00005 0.00097
Cl22 -0.01985 -0.09657 0.01364
Cl23 0.00038 0.00079 0.00383
Cl24 0.00250 0.00564 -0.00689
Cl25 0.00006 0.00000 0.00014
Cl26 -0.00012 -0.00014 -0.00001
Cl27 0.00010 -0.00028 0.00013
Cl28 0.00037 0.00032 -0.00036
Cl29 0.00015 0.00021 -0.00035
Cl30 -0.00131 -0.00069 -0.00143
Cl31 0.00007 -0.00001 0.00027
Cl32 -0.00022 -0.00014 0.00016
Cl33 0.00077 -0.00183 0.00190
Cl34 0.00001 -0.00004 0.00025
Cl35 0.00142 -0.00177 0.00088
Cl36 -0.00002 0.00007 0.00044
Rb1 0.00006 0.00013 -0.00100
Rb2 -0.00023 0.00107 -0.00073
Rb3 -0.00110 0.00143 0.00035
Rb4 0.00015 -0.00007 -0.00009
V1 -0.00024 0.00001 0.00127
V2 -0.00033 0.00019 -0.00095
V3 -0.00017 0.00027 -0.00022
V4 -0.00138 -0.00015 -0.00161
V5 0.00172 -0.00078 0.00057
V6 0.02040 0.05160 0.00480
V7 -0.00090 -0.00058 0.00011
V8 -0.00528 0.02131 -0.01396
V9 0.00001 0.00000 0.00024
V10 -0.00010 0.00032 -0.00007
V11 -0.00003 -0.00090 -0.00077
V12 -0.00033 -0.00009 -0.00063
Tl1 -0.00022 0.00000 -0.00046
Tl2 0.00040 -0.00126 -0.00120
Tl3 0.00121 0.00121 -0.00160
Tl4 0.00016 0.00059 -0.00028
K1 -0.00005 -0.00110 0.00038
K2 -0.00114 -0.00114 -0.00073
K3 0.00031 -0.00056 0.00091
K4 -0.00090 -0.00020 0.00065

Cl22 moved by -0.00461 -0.01428 0.00000; energy -139168.410974
Cl1 0.00011 -0.00013 0.00073
Cl2 0.00012 -0.00016 0.00060
Cl3 -0.00001 -0.00036 -0.00021
Cl4 0.00024 -0.00037 0.00074
Cl5 -0.00021 -0.00078 0.00045
Cl6 -0.00002 -0.00020 0.00014
Cl7 0.00023 0.00013 0.00089
Cl8 -0.00357 -0.00389 0.00293
Cl9 0.00006 -0.00005 0.00003
Cl10 -0.00013 0.00042 -0.00033
Cl11 0.00015 -0.00006 -0.00012
Cl12 0.00000 -0.00009 -0.00050
Cl13 -0.00025 -0.00082 -0.00038
Cl14 0.00191 -0.00644 -0.00213
Cl15 0.00390 -0.00767 0.00049
Cl16 -0.00038 -0.00066 0.00013
Cl17 0.00038 -0.00151 -0.00026
Cl18 -0.00242 -0.00333 -0.00177
Cl19 -0.00023 -0.00008 -0.00021
Cl20 0.00013 -0.00041 -0.00067
Cl21 -0.00409 0.00045 -0.00136
Cl22 0.01810 0.09294 -0.01463
Cl23 -0.00088 -0.00123 -0.00386
Cl24 -0.00248 -0.00527 0.00626
Cl25 0.00004 -0.00058 -0.00009
Cl26 -0.00009 -0.00027 0.00011
Cl27 0.00005 0.00071 -0.00002
Cl28 -0.00024 -0.00077 -0.00023
Cl29 0.00011 -0.00057 0.00057
Cl30 0.00144 0.00131 0.00132
Cl31 -0.00012 -0.00022 -0.00026
Cl32 -0.00023 -0.00009 0.00073
Cl33 -0.00060 0.00177 -0.00199
Cl34 0.00029 0.00030 -0.00051
Cl35 -0.00087 0.00232 -0.00193
Cl36 -0.00001 0.00022 0.00024
Rb1 0.00010 -0.00012 0.00012
Rb2 0.00057 -0.00092 0.00067
Rb3 0.00067 -0.00206 -0.00025
Rb4 0.00019 0.00027 -0.00057
V1 -0.00010 0.00028 -0.00157
V2 -0.00001 0.00017 0.00024
V3 -0.00052 0.00060 -0.00119
V4 0.00115 0.00012 0.00149
V5 -0.00039 0.00107 0.00050
V6 -0.01788 -0.04735 -0.00330
V7 0.00130 0.00079 -0.00013
V8 0.00485 -0.02253 0.01461
V9 0.00029 0.00075 0.00002
V10 -0.00026 -0.00131 0.00017
V11 0.00015 0.00132 0.00127
V12 -0.00035 -0.00040 -0.00001
Tl1 -0.00034 -0.00014 -0.00095
Tl2 -0.00027 0.00162 0.00052
Tl3 -0.00165 -0.00135 0.00203
Tl4 0.00028 0.00027 0.00009
K1 0.00032 0.00136 0.00014
K2 0.00130 0.00131 0.00161
K3 -0.00004 0.00144 -0.00007
K4 0.00029 0.00023 -0.00033

Cl22 moved by 0.00334 0.00525 0.01365; energy -139168.411242
Cl1 -0.00008 -0.00024 0.00073
Cl2 0.00047 -0.00055 0.00037
Cl3 0.00041 0.00054 0.00107
Cl4 0.00013 -0.00057 0.00081
Cl5 0.00013 0.00019 0.00022
Cl6 0.00001 0.00006 0.00082
Cl7 0.00000 -0.00053 0.00116
Cl8 -0.00009 0.00003 -0.00096
Cl9 -0.00016 0.00018 0.00095
Cl10 0.00063 0.00012 0.00087
Cl11 0.00009 0.00005 0.00162
Cl12 0.00063 0.00033 0.00017
Cl13 -0.00050 0.00009 -0.00055
Cl14 -0.00101 0.00292 -0.00032
Cl15 -0.00250 0.00224 -0.00342
Cl16 -0.00039 -0.00017 -0.00035
Cl17 0.00002 0.00009 -0.00067
Cl18 0.00113 0.00264 -0.00077
Cl19 -0.00033 0.00005 -0.00092
Cl20 -0.00013 0.00038 -0.00045
Cl21 0.00336 0.00130 -0.00017
Cl22 -0.03079 -0.01662 -0.05067
Cl23 0.00202 0.00474 0.00478
Cl24 -0.00275 -0.00423 -0.00081
Cl25 0.00018 -0.00042 0.00016
Cl26 -0.00008 -0.00012 0.00034
Cl27 0.00022 -0.00011 0.00067
Cl28 0.00016 -0.00010 -0.00044
Cl29 0.00016 -0.00047 0.00040
Cl30 0.00129 -0.00206 0.00126
Cl31 -0.00001 0.00022 0.00020
Cl32 -0.00022 -0.00020 0.00112
Cl33 0.00187 -0.00041 0.00616
Cl34 -0.00006 0.00044 0.00064
Cl35 0.00376 -0.00041 -0.00003
Cl36 0.00012 0.00014 0.00112
Rb1 0.00004 -0.00035 -0.00165
Rb2 0.00384 -0.00175 0.00534
Rb3 -0.00085 0.00035 0.00151
Rb4 0.00009 0.00038 -0.00080
V1 -0.00009 0.00071 -0.00033
V2 -0.00038 -0.00017 -0.00139
V3 -0.00038 0.00082 -0.00153
V4 -0.00171 -0.00088 -0.00093
V5 0.00120 -0.00003 0.00117
V6 0.01139 0.02317 0.01216
V7 0.00019 0.00011 0.00032
V8 0.01035 -0.01047 0.02320
V9 -0.00002 0.00033 -0.00026
V10 -0.00141 -0.00039 -0.00099
V11 -0.00004 -0.00017 0.00023
V12 -0.00051 -0.00044 -0.00151
Tl1 0.00014 0.00041 -0.00189
Tl2 0.00055 -0.00077 -0.00061
Tl3 0.00067 -0.00035 0.00093
Tl4 0.00029 0.00033 -0.00086
K1 -0.00004 -0.00025 0.00037
K2 -0.00061 -0.00121 0.00057
K3 0.00026 0.00072 0.00081
K4 -0.00061 0.00034 0.00106

Cl22 moved by -0.00334 -0.00525 -0.01365; energy -139168.411253
Cl1 0.00016 0.00036 -0.00003
Cl2 -0.00017 0.00008 0.00022
Cl3 -0.00012 -0.00062 -0.00049
Cl4 0.00035 -0.00005 -0.00004
Cl5 0.00006 0.00001 0.00006
Cl6 -0.00007 -0.00013 -0.00022
Cl7 0.00034 0.00039 -0.00026
Cl8 0.00023 0.00027 0.00080
Cl9 0.00012 -0.00040 -0.00034
Cl10 -0.00016 0.00002 -0.00057
Cl11 0.00020 -0.00027 -0.00080
Cl12 -0.00007 -0.00029 -0.00040
Cl13 -0.00021 -0.00022 0.00004
Cl14 0.00101 -0.00322 -0.00021
Cl15 0.00228 -0.00247 0.00297
Cl16 -0.00042 -0.00008 0.00025
Cl17 0.00026 -0.00069 -0.00008
Cl18 -0.00164 -0.00287 0.00029
Cl19 -0.00031 -0.00020 0.00066
Cl20 0.00004 -0.00071 -0.00034
Cl21 -0.00382 -0.00087 -0.00023
Cl22 0.03026 0.01520 0.05040
Cl23 -0.00245 -0.00500 -0.00469
Cl24 0.00270 0.00446 0.00037
Cl25 -0.00009 -0.00015 -0.00011
Cl26 -0.00013 -0.00030 -0.00024
Cl27 -0.00007 0.00055 -0.00056
Cl28 -0.00002 -0.00035 -0.00014
Cl29 0.00011 0.00011 -0.00017
Cl30 -0.00117 0.00274 -0.00137
Cl31 -0.00004 -0.00045 -0.00018
Cl32 -0.00023 -0.00003 -0.00023
Cl33 -0.00178 0.00036 -0.00646
Cl34 0.00037 -0.00018 -0.00091
Cl35 -0.00326 0.00096 -0.00102
Cl36 -0.00016 0.00016 -0.00044
Rb1 0.00011 0.00036 0.00077
Rb2 -0.00332 0.00173 -0.00516
Rb3 0.00037 -0.00097 -0.00138
Rb4 0.00024 -0.00017 0.00015
V1 -0.00025 -0.00041 0.00005
V2 0.00004 0.00053 0.00069
V3 -0.00031 0.00005 0.00011
V4 0.00147 0.00083 0.00083
V5 0.00015 0.00032 -0.00010
V6 -0.01017 -0.02176 -0.01125
V7 0.00018 0.00010 -0.00034
V8 -0.01097 0.00986 -0.02286
V9 0.00031 0.00042 0.00051
V10 0.00106 -0.00060 0.00109
V11 0.00017 0.00058 0.00024
V12 -0.00016 -0.00006 0.00088
Tl1 -0.00070 -0.00057 0.00049
Tl2 -0.00042 0.00112 -0.00006
Tl3 -0.00106 0.00022 -0.00057
Tl4 0.00014 0.00054 0.00066
K1 0.00031 0.00051 0.00016
K2 0.00075 0.00138 0.00029
K3 0.00001 0.00016 0.00002
K4 0.00000 -0.00032 -0.00074

Cl23 moved by 0.01500 -0.00001 -0.00005; energy -139168.411132
Cl1 -0.00010 0.00028 0.00035
Cl2 0.00044 -0.00045 0.00026
Cl3 0.00126 0.00283 0.00280
Cl4 0.00033 -0.00012 0.00013
Cl5 -0.00038 -0.00037 -0.00002
Cl6 0.00064 0.00017 0.00021
Cl7 0.00178 0.00316 -0.00146
Cl8 0.00011 0.00023 0.00004
Cl9 0.00408 -0.00172 -0.00313
Cl10 0.00554 -0.00064 0.00333
Cl11 0.00063 -0.00011 0.00065
Cl12 0.00470 0.00223 0.00001
Cl13 -0.00056 -0.00037 0.00013
Cl14 -0.00002 -0.00005 -0.00021
Cl15 0.00068 -0.00091 0.00393
Cl16 0.00003 -0.00097 0.00019
Cl17 0.00034 -0.00024 -0.00041
Cl18 -0.00082 0.00272 -0.00366
Cl19 -0.00028 -0.00037 -0.00007
Cl20 -0.00001 -0.00016 -0.00027
Cl21 0.00532 -0.00166 -0.00785
Cl22 -0.00068 0.00099 0.00186
Cl23 -0.07405 -0.01962 0.01990
Cl24 -0.00174 0.00004 -0.00008
Cl25 0.00008 -0.00030 0.00000
Cl26 -0.00010 -0.00026 -0.00006
Cl27 0.00006 0.00013 -0.00002
Cl28 0.00009 -0.00010 -0.00047
Cl29 0.00009 -0.00007 0.00005
Cl30 0.00010 0.00039 0.00017
Cl31 -0.00001 -0.00011 0.00003
Cl32 -0.00049 -0.00024 0.00050
Cl33 0.00007 0.00002 0.00011
Cl34 0.00012 0.00012 -0.00021
Cl35 0.00076 0.00027 -0.00069
Cl36 -0.00021 0.00013 0.00035
Rb1 0.00104 0.00024 0.00053
Rb2 0.00155 -0.00088 -0.00030
Rb3 -0.00293 -0.00057 -0.00033
Rb4 0.00011 0.00016 -0.00024
V1 -0.00049 -0.00034 -0.00039
V2 -0.00247 -0.00055 -0.00197
V3 0.00030 0.00014 -0.00018
V4 0.04485 0.01435 -0.00793
V5 0.00066 0.00028 0.00025
V6 0.01086 0.00115 -0.00627
V7 0.00015 0.00049 -0.00011
V8 -0.00011 -0.00107 -0.00023
V9 0.00021 0.00039 0.00017
V10 -0.00023 -0.00052 0.00014
V11 -0.00003 0.00015 0.00017
V12 -0.00037 0.00035 0.00011
Tl1 -0.00027 -0.00055 -0.00114
Tl2 0.00027 0.00141 -0.00031
Tl3 0.00004 0.00006 0.00022
Tl4 -0.00055 0.00069 -0.00039
K1 -0.00002 -0.00065 0.00034
K2 0.00004 0.00005 0.00035
K3 0.00031 0.00056 0.00030
K4 -0.00064 -0.00021 0.00078

Cl23 moved by -0.01500 0.00001 0.00005; energy -139168.411155
Cl1 0.00018 -0.00016 0.00034
Cl2 -0.00016 -0.00001 0.00033
Cl3 -0.00100 -0.00291 -0.00221
Cl4 0.00015 -0.00050 0.00064
Cl5 0.00058 0.00058 0.00031
Cl6 -0.00070 -0.00024 0.00040
Cl7 -0.00144 -0.00335 0.00238
Cl8 0.00001 0.00004 -0.00019
Cl9 -0.00420 0.00155 0.00386
Cl10 -0.00499 0.00078 -0.00299
Cl11 -0.00035 -0.00011 0.00018
Cl12 -0.00409 -0.00214 -0.00024
Cl13 -0.00015 0.00025 -0.00065
Cl14 -0.00001 -0.00021 -0.00034
Cl15 -0.00092 0.00078 -0.00446
Cl16 -0.00085 0.00074 -0.00029
Cl17 -0.00007 -0.00035 -0.00035
Cl18 0.00025 -0.00301 0.00323
Cl19 -0.00036 0.00022 -0.00019
Cl20 -0.00008 -0.00016 -0.00052
Cl21 -0.00571 0.00205 0.00733
Cl22 0.00041 -0.00066 -0.00264
Cl23 0.07030 0.01778 -0.01959
Cl24 0.00171 0.00023 -0.00041
Cl25 0.00001 -0.00028 0.00005
Cl26 -0.00011 -0.00016 0.00016
Cl27 0.00009 0.00030 0.00013
Cl28 0.00005 -0.00036 -0.00011
Cl29 0.00018 -0.00029 0.00017
Cl30 0.00003 0.00026 -0.00028
Cl31 -0.00004 -0.00012 -0.00002
Cl32 0.00004 0.00001 0.00038
Cl33 0.00009 -0.00010 -0.00022
Cl34 0.00019 0.00013 -0.00005
Cl35 -0.00024 0.00026 -0.00037
Cl36 0.00018 0.00017 0.00033
Rb1 -0.00092 -0.00022 -0.00141
Rb2 -0.00121 0.00099 0.00024
Rb3 0.00249 -0.00004 0.00043
Rb4 0.00023 0.00004 -0.00041
V1 0.00015 0.00064 0.00011
V2 0.00215 0.00090 0.00125
V3 -0.00099 0.00073 -0.00124
V4 -0.04170 -0.01293 0.00724
V5 0.00069 0.00000 0.00082
V6 -0.01024 -0.00079 0.00736
V7 0.00023 -0.00029 0.00010
V8 -0.00005 -0.00029 0.00128
V9 0.00009 0.00036 0.00008
V10 -0.00013 -0.00047 -0.00003
V11 0.00016 0.00026 0.00031
V12 -0.00031 -0.00086 -0.00076
Tl1 -0.00028 0.00041 -0.00026
Tl2 -0.00018 -0.00105 -0.00037
Tl3 -0.00047 -0.00017 0.00018
Tl4 0.00099 0.00019 0.00019
K1 0.00030 0.00091 0.00019
K2 0.00010 0.00011 0.00051
K3 -0.00004 0.00032 0.00054
K4 0.00004 0.00023 -0.00046

Cl23 moved by 0.00461 0.01428 0.00000; energy -139168.411298
Cl1 0.00005 0.00068 0.00035
Cl2 0.00010 0.00012 0.00036
Cl3 0.00357 0.00300 0.00278
Cl4 0.00044 0.00013 0.00012
Cl5 0.00052 0.00124 0.00035
Cl6 -0.00004 0.00009 0.00096
Cl7 0.00321 0.00436 -0.00223
Cl8 0.00032 0.00055 0.00003
Cl9 0.00058 -0.00118 -0.00004
Cl10 0.00040 -0.00164 0.00125
Cl11 0.00032 -0.00028 0.00083
Cl12 0.00270 -0.00053 0.00005
Cl13 -0.00039 0.00059 -0.00059
Cl14 -0.00015 0.00022 -0.00025
Cl15 -0.00015 -0.00115 -0.00046
Cl16 -0.00083 0.00133 -0.00022
Cl17 0.00020 -0.00008 -0.00063
Cl18 0.00388 0.00500 -0.00770
Cl19 -0.00043 0.00025 -0.00006
Cl20 -0.00005 -0.00005 -0.00056
Cl21 -0.00221 -0.00196 0.00022
Cl22 0.00037 0.00119 0.00487
Cl23 -0.04091 -0.04091 0.01337
Cl24 -0.00064 -0.00141 -0.00001
Cl25 0.00003 -0.00027 -0.00015
Cl26 -0.00011 -0.00025 -0.00024
Cl27 0.00009 0.00019 0.00020
Cl28 0.00016 -0.00002 -0.00083
Cl29 0.00013 0.00009 -0.00003
Cl30 0.00010 0.00023 0.00010
Cl31 -0.00004 -0.00009 -0.00014
Cl32 -0.00040 -0.00001 -0.00016
Cl33 0.00013 -0.00010 0.00031
Cl34 0.00018 0.00006 -0.00002
Cl35 0.00041 0.00021 -0.00028
Cl36 -0.00008 0.00008 0.00062
Rb1 0.00059 0.00071 0.00068
Rb2 0.00041 0.00127 0.00025
Rb3 -0.00198 -0.00007 -0.00028
Rb4 0.00018 -0.00028 -0.00041
V1 -0.00063 -0.00143 -0.00054
V2 -0.00149 0.00102 -0.00160
V3 -0.00002 -0.00029 0.00015
V4 0.02838 0.01888 -0.00564
V5 0.00093 -0.00041 0.00082
V6 0.00446 0.00926 -0.00555
V7 -0.00004 -0.00089 -0.00004
V8 -0.00044 0.00022 -0.00014
V9 0.00019 0.00037 0.00082
V10 -0.00026 -0.00043 -0.00032
V11 0.00002 -0.00009 0.00045
V12 -0.00043 0.00021 -0.00057
Tl1 -0.00023 -0.00072 -0.00135
Tl2 -0.00051 0.00255 -0.00076
Tl3 0.00010 -0.00016 -0.00026
Tl4 -0.00019 0.00076 0.00013
K1 -0.00008 -0.00088 0.00029
K2 -0.00005 -0.00020 0.00038
K3 0.00023 0.00053 0.00072
K4 -0.00051 0.00037 0.00059

Cl23 moved by -0.00461 -0.01428 0.00000; energy -139168.411309
Cl1 0.00003 -0.00056 0.00034
Cl2 0.00019 -0.00059 0.00024
Cl3 -0.00320 -0.00302 -0.00216
Cl4 0.00005 -0.00074 0.00067
Cl5 -0.00032 -0.00105 -0.00007
Cl6 -0.00002 -0.00017 -0.00036
Cl7 -0.00296 -0.00463 0.00322
Cl8 -0.00019 -0.00028 -0.00018
Cl9 -0.00060 0.00096 0.00063
Cl10 0.00002 0.00179 -0.00097
Cl11 -0.00003 0.00006 -0.00001
Cl12 -0.00213 0.00055 -0.00028
Cl13 -0.00031 -0.00072 0.00007
Cl14 0.00012 -0.00048 -0.00030
Cl15 -0.00006 0.00099 0.00003
Cl16 0.00002 -0.00158 0.00012
Cl17 0.00007 -0.00052 -0.00013
Cl18 -0.00427 -0.00513 0.00706
Cl19 -0.00022 -0.00040 -0.00020
Cl20 -0.00004 -0.00027 -0.00023
Cl21 0.00166 0.00240 -0.00055
Cl22 -0.00068 -0.00090 -0.00576
Cl23 0.03895 0.04023 -0.01324
Cl24 0.00062 0.00168 -0.00047
Cl25 0.00006 -0.00031 0.00021
Cl26 -0.00010 -0.00016 0.00034
Cl27 0.00006 0.00025 -0.00009
Cl28 -0.00003 -0.00043 0.00025
Cl29 0.00014 -0.00045 0.00025
Cl30 0.00003 0.00041 -0.00021
Cl31 0.00000 -0.00014 0.00015
Cl32 -0.00005 -0.00022 0.00105
Cl33 0.00003 0.00003 -0.00041
Cl34 0.00013 0.00020 -0.00024
Cl35 0.00011 0.00033 -0.00078
Cl36 0.00006 0.00021 0.00006
Rb1 -0.00045 -0.00072 -0.00158
Rb2 -0.00001 -0.00133 -0.00032
Rb3 0.00156 -0.00056 0.00038
Rb4 0.00016 0.00048 -0.00025
V1 0.00029 0.00174 0.00026
V2 0.00115 -0.00065 0.00089
V3 -0.00068 0.00117 -0.00158
V4 -0.02708 -0.01850 0.00529
V5 0.00042 0.00070 0.00026
V6 -0.00378 -0.00898 0.00665
V7 0.00041 0.00110 0.00002
V8 0.00030 -0.00161 0.00119
V9 0.00011 0.00038 -0.00057
V10 -0.00009 -0.00056 0.00042
V11 0.00011 0.00049 0.00003
V12 -0.00025 -0.00070 -0.00007
Tl1 -0.00032 0.00058 -0.00006
Tl2 0.00054 -0.00204 0.00007
Tl3 -0.00053 0.00004 0.00068
Tl4 0.00063 0.00009 -0.00033
K1 0.00036 0.00114 0.00025
K2 0.00019 0.00037 0.00049
K3 0.00005 0.00035 0.00012
K4 -0.00010 -0.00034 -0.00027

Cl23 moved by 0.00334 0.00525 0.01365; energy -139168.411170
Cl1 0.00004 0.00012 0.00024
Cl2 0.00008 -0.00028 -0.00002
Cl3 0.00401 0.00351 0.00148
Cl4 0.00021 -0.00040 0.00043
Cl5 0.00006 0.00034 -0.00009
Cl6 0.00020 0.00039 0.00053
Cl7 -0.00014 -0.00048 -0.00032
Cl8 0.00025 0.00038 -0.00050
Cl9 -0.00293 0.00077 0.00201
Cl10 0.00394 -0.00039 0.00080
Cl11 0.00014 0.00009 0.00133
Cl12 0.00170 0.00009 -0.00206
Cl13 -0.00026 0.00006 -0.00060
Cl14 -0.00012 0.00022 -0.00014
Cl15 0.00300 -0.00200 0.00251
Cl16 -0.00054 0.00042 -0.00033
Cl17 0.00019 -0.00057 -0.00038
Cl18 -0.00297 -0.00339 -0.00134
Cl19 -0.00039 0.00027 -0.00027
Cl20 -0.00009 -0.00005 -0.00003
Cl21 -0.00692 0.00012 0.00135
Cl22 0.00137 0.00382 0.00489
Cl23 -0.00537 -0.01031 -0.06961
Cl24 -0.00024 -0.00024 0.00385
Cl25 0.00008 -0.00048 0.00034
Cl26 -0.00010 -0.00054 0.00035
Cl27 -0.00001 0.00052 0.00073
Cl28 0.00001 -0.00041 0.00006
Cl29 0.00016 -0.00038 0.00054
Cl30 0.00037 0.00030 0.00078
Cl31 0.00024 -0.00044 0.00070
Cl32 -0.00028 -0.00064 0.00078
Cl33 0.00024 0.00036 0.00097
Cl34 0.00005 0.00039 0.00056
Cl35 0.00057 0.00054 0.00013
Cl36 -0.00004 0.00052 0.00097
Rb1 0.00119 0.00080 0.00419
Rb2 0.00017 0.00106 0.00168
Rb3 -0.00106 -0.00039 0.00135
Rb4 0.00013 0.00005 -0.00049
V1 -0.00013 0.00021 0.00026
V2 -0.00086 -0.00034 -0.00042
V3 -0.00012 0.00090 -0.00090
V4 0.00781 0.00536 0.00874
V5 0.00082 -0.00002 0.00067
V6 -0.00287 0.00115 0.04023
V7 0.00010 -0.00020 0.00057
V8 -0.00157 -0.00098 -0.00152
V9 0.00007 0.00074 -0.00053
V10 -0.00049 -0.00091 -0.00115
V11 0.00001 0.00032 -0.00042
V12 -0.00041 -0.00095 -0.00141
Tl1 -0.00027 -0.00073 -0.00190
Tl2 0.00027 0.00021 0.00158
Tl3 0.00042 -0.00090 -0.00095
Tl4 0.00008 0.00103 -0.00088
K1 0.00024 -0.00007 0.00093
K2 -0.00009 -0.00029 0.00009
K3 0.00012 0.00116 -0.00009
K4 0.00000 0.00050 -0.00026

Cl23 moved by -0.00334 -0.00525 -0.01365; energy -139168.411163
Cl1 0.00005 0.00000 0.00045
Cl2 0.00021 -0.00018 0.00061
Cl3 -0.00363 -0.00351 -0.00089
Cl4 0.00028 -0.00021 0.00035
Cl5 0.00013 -0.00015 0.00037
Cl6 -0.00026 -0.00046 0.00006
Cl7 0.00051 0.00036 0.00120
Cl8 -0.00013 -0.00010 0.00035
Cl9 0.00284 -0.00099 -0.00139
Cl10 -0.00344 0.00053 -0.00051
Cl11 0.00015 -0.00031 -0.00051
Cl12 -0.00116 -0.00006 0.00181
Cl13 -0.00045 -0.00019 0.00009
Cl14 0.00010 -0.00049 -0.00041
Cl15 -0.00327 0.00188 -0.00299
Cl16 -0.00026 -0.00067 0.00024
Cl17 0.00008 -0.00003 -0.00037
Cl18 0.00242 0.00309 0.00097
Cl19 -0.00026 -0.00041 0.00001
Cl20 0.00000 -0.00027 -0.00075
Cl21 0.00646 0.00031 -0.00170
Cl22 -0.00169 -0.00359 -0.00581
Cl23 0.00437 0.00968 0.07237
Cl24 0.00023 0.00053 -0.00442
Cl25 0.00001 -0.00010 -0.00029
Cl26 -0.00012 0.00012 -0.00025
Cl27 0.00016 -0.00009 -0.00062
Cl28 0.00013 -0.00005 -0.00064
Cl29 0.00011 0.00002 -0.00032
Cl30 -0.00024 0.00035 -0.00089
Cl31 -0.00028 0.00020 -0.00068
Cl32 -0.00017 0.00041 0.00010
Cl33 -0.00009 -0.00044 -0.00107
Cl34 0.00025 -0.00013 -0.00081
Cl35 -0.00005 -0.00001 -0.00119
Cl36 0.00001 -0.00022 -0.00029
Rb1 -0.00097 -0.00076 -0.00462
Rb2 0.00019 -0.00096 -0.00172
Rb3 0.00062 -0.00024 -0.00125
Rb4 0.00021 0.00015 -0.00016
V1 -0.00021 0.00008 -0.00054
V2 0.00052 0.00070 -0.00027
V3 -0.00056 -0.00002 -0.00050
V4 -0.00807 -0.00543 -0.00884
V5 0.00053 0.00030 0.00040
V6 0.00403 -0.00050 -0.04250
V7 0.00028 0.00041 -0.00060
V8 0.00144 -0.00039 0.00257
V9 0.00022 0.00001 0.00078
V10 0.00014 -0.00008 0.00126
V11 0.00012 0.00009 0.00088
V12 -0.00025 0.00045 0.00078
Tl1 -0.00029 0.00058 0.00050
Tl2 -0.00014 0.00013 -0.00225
Tl3 -0.00086 0.00079 0.00136
Tl4 0.00036 -0.00016 0.00069
K1 0.00003 0.00033 -0.00039
K2 0.00023 0.00045 0.00077
K3 0.00016 -0.00029 0.00093
K4 -0.00061 -0.00048 0.00058

Cl24 moved by 0.01500 -0.00001 -0.00005; energy -139168.411120
Cl1 -0.00006 0.00000 0.00029
Cl2 0.00023 -0.00026 0.00028
Cl3 0.00016 0.00010 0.00051
Cl4 0.00012 -0.00045 0.00052
Cl5 0.00003 -0.00001 0.00013
Cl6 -0.00007 -0.00003 0.00016
Cl7 0.00009 -0.00005 0.00029
Cl8 0.00018 0.00031 -0.00018
Cl9 0.00001 -0.00016 0.00021
Cl10 0.00033 0.00008 0.00036
Cl11 -0.00006 -0.00008 0.00020
Cl12 0.00080 0.00005 -0.00027
Cl13 -0.00039 -0.00014 -0.00026
Cl14 -0.00020 -0.00019 0.00000
Cl15 0.00575 -0.00257 -0.00911
Cl16 -0.00035 -0.00013 0.00000
Cl17 0.00053 -0.00016 -0.00022
Cl18 -0.00073 0.00064 0.00195
Cl19 -0.00006 -0.00011 0.00005
Cl20 0.00016 -0.00071 -0.00038
Cl21 0.00087 -0.00070 0.00445
Cl22 -0.00098 0.00309 -0.00431
Cl23 -0.00197 -0.00031 0.00015
Cl24 -0.07480 -0.01850 0.02066
Cl25 0.00035 -0.00026 -0.00014
Cl26 -0.00022 -0.00015 0.00004
Cl27 0.00500 -0.00232 -0.00425
Cl28 0.00021 0.00050 -0.00046
Cl29 -0.00060 0.00063 -0.00134
Cl30 0.00530 -0.00005 0.00275
Cl31 -0.00006 0.00016 -0.00007
Cl32 -0.00021 -0.00004 0.00031
Cl33 0.00087 0.00261 0.00219
Cl34 0.00080 0.00026 0.00004
Cl35 0.00423 0.00213 -0.00040
Cl36 0.00052 0.00015 0.00054
Rb1 0.00007 -0.00015 -0.00060
Rb2 0.00053 0.00014 0.00011
Rb3 -0.00093 -0.00050 0.00071
Rb4 -0.00012 0.00007 -0.00022
V1 -0.00017 0.00016 -0.00009
V2 -0.00024 0.00012 -0.00025
V3 0.00010 0.00022 -0.00038
V4 -0.00011 -0.00043 -0.00093
V5 0.00062 0.00020 0.00033
V6 0.01193 0.00138 -0.00641
V7 0.00002 0.00014 -0.00005
V8 0.03939 0.01194 -0.00725
V9 -0.00002 -0.00009 0.00049
V10 -0.00264 -0.00116 -0.00170
V11 -0.00018 0.00007 0.00025
V12 -0.00043 0.00053 0.00022
Tl1 0.00060 0.00014 -0.00132
Tl2 0.00041 0.00076 0.00025
Tl3 0.00066 0.00129 0.00016
Tl4 0.00014 0.00049 -0.00003
K1 0.00003 -0.00007 0.00014
K2 -0.00003 -0.00058 0.00046
K3 0.00175 0.00047 0.00034
K4 0.00291 0.00147 0.00106

Cl24 moved by -0.01500 0.00001 0.00005; energy -139168.411107
Cl1 0.00014 0.00012 0.00040
Cl2 0.00006 -0.00021 0.00031
Cl3 0.00013 -0.00018 0.00007
Cl4 0.00037 -0.00016 0.00025
Cl5 0.00017 0.00021 0.00015
Cl6 0.00000 -0.00004 0.00044
Cl7 0.00026 -0.00009 0.00060
Cl8 -0.00005 -0.00003 0.00003
Cl9 -0.00004 -0.00006 0.00039
Cl10 0.00013 0.00007 -0.00006
Cl11 0.00035 -0.00014 0.00062
Cl12 -0.00025 -0.00001 0.00005
Cl13 -0.00032 0.00001 -0.00025
Cl14 0.00017 -0.00007 -0.00055
Cl15 -0.00610 0.00246 0.00882
Cl16 -0.00046 -0.00011 -0.00009
Cl17 -0.00025 -0.00043 -0.00053
Cl18 0.00019 -0.00090 -0.00241
Cl19 -0.00059 -0.00004 -0.00031
Cl20 -0.00025 0.00039 -0.00041
Cl21 -0.00135 0.00111 -0.00476
Cl22 0.00075 -0.00273 0.00349
Cl23 0.00148 -0.00010 -0.00022
Cl24 0.07756 0.02001 -0.02159
Cl25 -0.00026 -0.00031 0.00019
Cl26 0.00001 -0.00027 0.00005
Cl27 -0.00475 0.00269 0.00421
Cl28 -0.00008 -0.00095 -0.00012
Cl29 0.00086 -0.00100 0.00158
Cl30 -0.00525 0.00070 -0.00290
Cl31 0.00001 -0.00039 0.00008
Cl32 -0.00024 -0.00019 0.00057
Cl33 -0.00069 -0.00269 -0.00230
Cl34 -0.00049 -0.00001 -0.00030
Cl35 -0.00375 -0.00164 -0.00065
Cl36 -0.00054 0.00014 0.00014
Rb1 0.00008 0.00016 -0.00028
Rb2 -0.00018 0.00000 -0.00016
Rb3 0.00048 -0.00011 -0.00062
Rb4 0.00046 0.00013 -0.00042
V1 -0.00018 0.00014 -0.00019
V2 -0.00010 0.00024 -0.00046
V3 -0.00079 0.00065 -0.00103
V4 -0.00010 0.00038 0.00082
V5 0.00072 0.00008 0.00074
V6 -0.01107 -0.00099 0.00706
V7 0.00036 0.00007 0.00003
V8 -0.04276 -0.01476 0.00888
V9 0.00032 0.00083 -0.00024
V10 0.00227 0.00019 0.00182
V11 0.00031 0.00033 0.00022
V12 -0.00024 -0.00101 -0.00085
Tl1 -0.00115 -0.00029 -0.00008
Tl2 -0.00029 -0.00040 -0.00093
Tl3 -0.00107 -0.00140 0.00025
Tl4 0.00029 0.00038 -0.00017
K1 0.00024 0.00033 0.00039
K2 0.00016 0.00075 0.00040
K3 -0.00151 0.00047 0.00048
K4 -0.00310 -0.00130 -0.00068

Cl24 moved by 0.00461 0.01428 0.00000; energy -139168.411329
Cl1 -0.00007 -0.00002 0.00013
Cl2 0.00013 -0.00020 0.00015
Cl3 0.00023 -0.00004 0.00068
Cl4 0.00009 -0.00040 0.00030
Cl5 0.00008 0.00026 0.00011
Cl6 -0.00004 -0.00012 0.00044
Cl7 0.00002 0.00002 0.00016
Cl8 0.00029 0.00048 -0.00039
Cl9 -0.00001 -0.00010 0.00047
Cl10 0.00036 -0.00001 0.00031
Cl11 0.00009 -0.00016 0.00118
Cl12 0.00043 -0.00005 0.00013
Cl13 -0.00056 0.00044 -0.00001
Cl14 0.00014 0.00078 -0.00039
Cl15 -0.00214 -0.00247 0.00016
Cl16 -0.00038 0.00008 -0.00010
Cl17 0.00036 0.00029 -0.00026
Cl18 0.00023 0.00083 0.00452
Cl19 -0.00066 0.00058 -0.00085
Cl20 -0.00020 0.00115 -0.00039
Cl21 -0.00026 -0.00080 -0.00029
Cl22 0.00332 0.00522 -0.00860
Cl23 -0.00087 -0.00175 0.00024
Cl24 -0.04097 -0.03669 0.01559
Cl25 0.00036 -0.00004 -0.00012
Cl26 -0.00027 0.00015 -0.00012
Cl27 0.00033 -0.00108 -0.00022
Cl28 0.00094 0.00111 -0.00057
Cl29 0.00033 0.00205 -0.00442
Cl30 0.00042 -0.00155 0.00099
Cl31 0.00011 0.00057 -0.00006
Cl32 -0.00011 0.00012 0.00012
Cl33 0.00314 0.00264 0.00204
Cl34 0.00004 0.00019 0.00048
Cl35 0.00330 -0.00003 -0.00048
Cl36 0.00011 0.00000 0.00069
Rb1 0.00008 -0.00028 -0.00076
Rb2 0.00048 -0.00001 0.00057
Rb3 -0.00063 0.00003 0.00056
Rb4 -0.00008 0.00027 -0.00016
V1 -0.00012 0.00006 0.00022
V2 -0.00025 0.00022 -0.00089
V3 0.00032 -0.00006 -0.00001
V4 -0.00049 0.00085 -0.00082
V5 0.00088 -0.00079 0.00071
V6 0.00497 0.00998 -0.00548
V7 0.00017 -0.00045 0.00016
V8 0.02556 0.01704 -0.00521
V9 -0.00032 -0.00068 0.00076
V10 -0.00163 0.00026 -0.00102
V11 -0.00078 -0.00079 0.00025
V12 -0.00035 0.00026 -0.00060
Tl1 0.00029 0.00090 -0.00103
Tl2 0.00040 0.00012 -0.00066
Tl3 0.00078 0.00060 -0.00004
Tl4 0.00024 0.00010 -0.00016
K1 -0.00008 -0.00037 0.00011
K2 -0.00003 -0.00085 0.00050
K3 0.00096 0.00069 0.00064
K4 0.00140 0.00143 0.00075

Cl24 moved by -0.00461 -0.01428 0.00000; energy -139168.411320
Cl1 0.00015 0.00013 0.00056
Cl2 0.00016 -0.00026 0.00045
Cl3 0.00006 -0.00004 -0.00010
Cl4 0.00040 -0.00021 0.00048
Cl5 0.00012 -0.00006 0.00017
Cl6 -0.00002 0.00005 0.00016
Cl7 0.00033 -0.00016 0.00073
Cl8 -0.00017 -0.00020 0.00025
Cl9 -0.00003 -0.00012 0.00014
Cl10 0.00010 0.00016 -0.00002
Cl11 0.00019 -0.00005 -0.00036
Cl12 0.00013 0.00009 -0.00036
Cl13 -0.00015 -0.00057 -0.00050
Cl14 -0.00017 -0.00105 -0.00016
Cl15 0.00198 0.00229 -0.00068
Cl16 -0.00043 -0.00033 0.00001
Cl17 -0.00009 -0.00089 -0.00049
Cl18 -0.00074 -0.00107 -0.00489
Cl19 0.00002 -0.00073 0.00060
Cl20 0.00011 -0.00149 -0.00040
Cl21 -0.00024 0.00123 -0.00012
Cl22 -0.00373 -0.00502 0.00800
Cl23 0.00038 0.00134 -0.00030
Cl24 0.04237 0.03747 -0.01620
Cl25 -0.00026 -0.00054 0.00017
Cl26 0.00005 -0.00056 0.00022
Cl27 -0.00021 0.00153 0.00036
Cl28 -0.00079 -0.00153 -0.00002
Cl29 -0.00006 -0.00237 0.00455
Cl30 -0.00023 0.00220 -0.00109
Cl31 -0.00016 -0.00079 0.00007
Cl32 -0.00034 -0.00035 0.00076
Cl33 -0.00307 -0.00277 -0.00217
Cl34 0.00027 0.00008 -0.00074
Cl35 -0.00280 0.00057 -0.00058
Cl36 -0.00014 0.00030 -0.00001
Rb1 0.00007 0.00029 -0.00012
Rb2 -0.00014 0.00015 -0.00061
Rb3 0.00019 -0.00065 -0.00046
Rb4 0.00041 -0.00006 -0.00048
V1 -0.00023 0.00024 -0.00050
V2 -0.00009 0.00014 0.00019
V3 -0.00100 0.00093 -0.00140
V4 0.00027 -0.00087 0.00072
V5 0.00047 0.00107 0.00035
V6 -0.00416 -0.00953 0.00612
V7 0.00021 0.00066 -0.00018
V8 -0.02724 -0.01887 0.00651
V9 0.00061 0.00143 -0.00050
V10 0.00127 -0.00126 0.00113
V11 0.00090 0.00119 0.00022
V12 -0.00032 -0.00076 -0.00004
Tl1 -0.00084 -0.00104 -0.00037
Tl2 -0.00027 0.00024 -0.00001
Tl3 -0.00116 -0.00088 0.00043
Tl4 0.00019 0.00076 -0.00003
K1 0.00035 0.00063 0.00042
K2 0.00017 0.00100 0.00036
K3 -0.00074 0.00028 0.00018
K4 -0.00186 -0.00137 -0.00041

Cl24 moved by 0.00334 0.00525 0.01365; energy -139168.411166
Cl1 0.00006 -0.00010 0.00086
Cl2 0.00023 -0.00037 0.00046
Cl3 0.00033 0.00074 0.00159
Cl4 0.00033 -0.00057 0.00076
Cl5 0.00019 0.00041 0.00042
Cl6 -0.00008 0.00022 0.00094
Cl7 0.00021 -0.00043 0.00088
Cl8 0.00000 0.00008 0.00000
Cl9 -0.00010 0.00010 0.00095
Cl10 0.00068 -0.00009 0.00102
Cl11 0.00014 0.00011 0.00109
Cl12 0.00059 0.00025 0.00053
Cl13 -0.00054 0.00027 -0.00038
Cl14 0.00012 0.00021 -0.00069
Cl15 -0.00683 -0.00001 0.00171
Cl16 -0.00043 0.00007 -0.00008
Cl17 0.00020 0.00015 -0.00070
Cl18 0.00144 0.00334 0.00456
Cl19 -0.00059 0.00022 -0.00084
Cl20 -0.00008 0.00047 -0.00061
Cl21 0.00307 -0.00143 0.00294
Cl22 -0.00251 -0.00275 -0.00166
Cl23 -0.00051 -0.00063 0.00416
Cl24 -0.00457 -0.00647 -0.07284
Cl25 0.00009 -0.00048 -0.00018
Cl26 -0.00004 -0.00035 0.00009
Cl27 -0.00316 0.00131 0.00190
Cl28 0.00028 0.00017 -0.00085
Cl29 -0.00068 -0.00355 0.00358
Cl30 0.00370 0.00002 0.00049
Cl31 -0.00007 0.00015 -0.00010
Cl32 -0.00037 -0.00046 0.00086
Cl33 0.00336 0.00296 0.00071
Cl34 0.00022 0.00046 0.00018
Cl35 0.00189 0.00037 -0.00262
Cl36 0.00012 0.00040 0.00100
Rb1 0.00008 -0.00020 -0.00140
Rb2 0.00020 0.00087 -0.00037
Rb3 -0.00029 0.00023 -0.00004
Rb4 0.00026 0.00029 -0.00084
V1 -0.00038 0.00024 -0.00062
V2 -0.00045 -0.00019 -0.00152
V3 -0.00081 0.00100 -0.00153
V4 -0.00156 -0.00040 -0.00226
V5 0.00086 -0.00034 0.00094
V6 -0.00286 0.00119 0.04796
V7 0.00027 -0.00016 0.00002
V8 0.00674 0.00414 0.00816
V9 0.00033 0.00091 0.00070
V10 -0.00079 -0.00092 0.00012
V11 -0.00015 -0.00015 0.00085
V12 -0.00059 -0.00083 -0.00139
Tl1 -0.00057 -0.00040 -0.00343
Tl2 0.00066 -0.00089 -0.00125
Tl3 0.00059 -0.00121 0.00174
Tl4 0.00016 0.00052 -0.00058
K1 -0.00020 -0.00060 0.00001
K2 0.00004 -0.00036 0.00096
K3 0.00020 0.00130 0.00168
K4 0.00170 0.00111 0.00199

Cl24 moved by -0.00334 -0.00525 -0.01365; energy -139168.411186
Cl1 0.00003 0.00022 -0.00017
Cl2 0.00007 -0.00010 0.00013
Cl3 -0.00004 -0.00082 -0.00102
Cl4 0.00015 -0.00004 0.00001
Cl5 0.00000 -0.00021 -0.00014
Cl6 0.00003 -0.00029 -0.00034
Cl7 0.00014 0.00028 0.00001
Cl8 0.00012 0.00020 -0.00015
Cl9 0.00006 -0.00032 -0.00034
Cl10 -0.00021 0.00023 -0.00072
Cl11 0.00015 -0.00033 -0.00026
Cl12 -0.00003 -0.00021 -0.00076
Cl13 -0.00016 -0.00040 -0.00014
Cl14 -0.00014 -0.00048 0.00014
Cl15 0.00657 -0.00015 -0.00219
Cl16 -0.00037 -0.00032 -0.00001
Cl17 0.00008 -0.00075 -0.00005
Cl18 -0.00193 -0.00352 -0.00490
Cl19 -0.00005 -0.00037 0.00058
Cl20 -0.00001 -0.00079 -0.00018
Cl21 -0.00352 0.00182 -0.00330
Cl22 0.00224 0.00311 0.00078
Cl23 0.00000 0.00020 -0.00414
Cl24 0.00483 0.00692 0.06892
Cl25 0.00001 -0.00010 0.00024
Cl26 -0.00018 -0.00007 0.00001
Cl27 0.00337 -0.00088 -0.00180
Cl28 -0.00014 -0.00063 0.00027
Cl29 0.00098 0.00326 -0.00339
Cl30 -0.00362 0.00063 -0.00058
Cl31 0.00003 -0.00038 0.00011
Cl32 -0.00008 0.00023 0.00002
Cl33 -0.00330 -0.00311 -0.00081
Cl34 0.00008 -0.00020 -0.00043
Cl35 -0.00135 0.00017 0.00158
Cl36 -0.00016 -0.00011 -0.00032
Rb1 0.00007 0.00022 0.00051
Rb2 0.00014 -0.00072 0.00033
Rb3 -0.00015 -0.00085 0.00014
Rb4 0.00008 -0.00009 0.00019
V1 0.00004 0.00006 0.00034
V2 0.00010 0.00055 0.00082
V3 0.00012 -0.00013 0.00012
V4 0.00131 0.00035 0.00215
V5 0.00049 0.00062 0.00013
V6 0.00317 -0.00111 -0.04368
V7 0.00011 0.00037 -0.00004
V8 -0.00682 -0.00549 -0.00712
V9 -0.00003 -0.00016 -0.00045
V10 0.00044 -0.00007 -0.00003
V11 0.00027 0.00055 -0.00038
V12 -0.00008 0.00034 0.00075
Tl1 0.00002 0.00025 0.00206
Tl2 -0.00053 0.00124 0.00058
Tl3 -0.00102 0.00109 -0.00135
Tl4 0.00028 0.00035 0.00039
K1 0.00047 0.00085 0.00052
K2 0.00010 0.00052 -0.00010
K3 0.00007 -0.00042 -0.00085
K4 -0.00222 -0.00106 -0.00169

Cl25 moved by 0.01500 -0.00001 -0.00005; energy -139168.411144
Cl1 0.00052 0.00025 0.00053
Cl2 -0.00004 -0.00020 0.00030
Cl3 0.00007 0.00004 0.00037
Cl4 0.00426 -0.00124 -0.00318
Cl5 0.00009 0.00007 0.00007
Cl6 -0.00006 0.00007 0.00031
Cl7 0.00085 -0.00025 0.00054
Cl8 0.00005 0.00013 -0.00017
Cl9 0.00035 0.00057 -0.00007
Cl10 -0.00025 0.00024 -0.00025
Cl11 -0.00012 0.00035 0.00049
Cl12 0.00020 -0.00001 -0.00007
Cl13 0.00018 -0.00021 -0.00043
Cl14 -0.00169 0.00006 -0.00019
Cl15 0.00003 -0.00008 -0.00010
Cl16 -0.00037 -0.00007 0.00010
Cl17 -0.00039 0.00059 0.00182
Cl18 -0.00023 0.00008 -0.00044
Cl19 -0.00027 0.00002 0.00005
Cl20 0.00097 0.00364 0.00235
Cl21 -0.00027 0.00026 -0.00022
Cl22 -0.00005 0.00013 -0.00026
Cl23 -0.00021 -0.00023 0.00002
Cl24 0.00029 0.00036 -0.00037
Cl25 -0.07162 0.02720 0.00123
Cl26 0.00417 -0.00173 0.00157
Cl27 -0.00014 0.00042 0.00007
Cl28 0.00580 -0.00404 -0.00722
Cl29 0.00546 0.00248 0.00206
Cl30 0.00234 -0.00396 0.00096
Cl31 -0.00072 -0.00436 -0.00075
Cl32 0.00083 -0.00060 0.00399
Cl33 0.00024 -0.00053 -0.00015
Cl34 0.00024 0.00003 -0.00016
Cl35 0.00018 0.00014 -0.00043
Cl36 0.00010 0.00011 0.00025
Rb1 -0.00010 0.00064 -0.00081
Rb2 0.00017 0.00006 -0.00041
Rb3 -0.00023 -0.00026 0.00006
Rb4 0.00107 0.00069 0.00078
V1 -0.00022 -0.00002 0.00056
V2 0.00002 -0.00007 -0.00024
V3 -0.00264 -0.00012 -0.00240
V4 0.00008 -0.00017 0.00009
V5 0.00060 -0.00004 -0.00027
V6 0.00018 0.00007 0.00046
V7 0.00012 0.00019 0.00004
V8 -0.00056 -0.00034 -0.00013
V9 0.04270 -0.01475 0.00349
V10 0.00035 0.00013 0.00021
V11 0.01043 -0.00508 -0.00421
V12 -0.00034 -0.00051 -0.00048
Tl1 -0.00105 -0.00059 -0.00078
Tl2 -0.00009 0.00011 -0.00029
Tl3 0.00002 -0.00036 0.00020
Tl4 0.00021 -0.00081 0.00093
K1 0.00035 0.00009 0.00037
K2 -0.00027 0.00072 0.00072
K3 -0.00258 0.00033 -0.00008
K4 0.00108 0.00033 -0.00042

Cl25 moved by -0.01500 0.00001 0.00005; energy -139168.411126
Cl1 -0.00043 -0.00013 0.00016
Cl2 0.00033 -0.00027 0.00029
Cl3 0.00022 -0.00012 0.00022
Cl4 -0.00369 0.00058 0.00384
Cl5 0.00010 0.00013 0.00021
Cl6 0.00000 -0.00014 0.00029
Cl7 -0.00049 0.00011 0.00035
Cl8 0.00007 0.00015 0.00001
Cl9 -0.00038 -0.00078 0.00067
Cl10 0.00071 -0.00009 0.00055
Cl11 0.00041 -0.00056 0.00034
Cl12 0.00036 0.00005 -0.00015
Cl13 -0.00089 0.00008 -0.00008
Cl14 0.00167 -0.00034 -0.00038
Cl15 -0.00027 -0.00007 -0.00035
Cl16 -0.00044 -0.00018 -0.00020
Cl17 0.00064 -0.00119 -0.00258
Cl18 -0.00028 -0.00033 -0.00001
Cl19 -0.00038 -0.00017 -0.00031
Cl20 -0.00106 -0.00389 -0.00308
Cl21 -0.00021 0.00017 -0.00017
Cl22 -0.00025 0.00018 -0.00053
Cl23 -0.00028 -0.00018 -0.00006
Cl24 -0.00031 -0.00009 -0.00014
Cl25 0.07503 -0.02910 -0.00048
Cl26 -0.00443 0.00135 -0.00150
Cl27 0.00029 0.00002 0.00003
Cl28 -0.00576 0.00366 0.00677
Cl29 -0.00528 -0.00287 -0.00187
Cl30 -0.00219 0.00452 -0.00105
Cl31 0.00073 0.00408 0.00077
Cl32 -0.00126 0.00036 -0.00311
Cl33 -0.00008 0.00044 0.00005
Cl34 0.00006 0.00024 -0.00010
Cl35 0.00034 0.00040 -0.00063
Cl36 -0.00013 0.00018 0.00043
Rb1 0.00025 -0.00063 -0.00008
Rb2 0.00018 0.00009 0.00036
Rb3 -0.00021 -0.00036 0.00004
Rb4 -0.00070 -0.00048 -0.00142
V1 -0.00012 0.00032 -0.00083
V2 -0.00036 0.00042 -0.00046
V3 0.00194 0.00099 0.00100
V4 -0.00031 0.00012 -0.00020
V5 0.00076 0.00033 0.00134
V6 0.00057 0.00029 0.00042
V7 0.00026 0.00001 -0.00006
V8 0.00041 -0.00102 0.00118
V9 -0.04574 0.01700 -0.00379
V10 -0.00069 -0.00111 -0.00011
V11 -0.01019 0.00533 0.00452
V12 -0.00033 0.00001 -0.00016
Tl1 0.00049 0.00045 -0.00062
Tl2 0.00022 0.00024 -0.00038
Tl3 -0.00045 0.00026 0.00021
Tl4 0.00026 0.00167 -0.00112
K1 -0.00008 0.00016 0.00017
K2 0.00041 -0.00056 0.00014
K3 0.00284 0.00055 0.00090
K4 -0.00168 -0.00033 0.00077

Cl25 moved by 0.00461 0.01428 0.00000; energy -139168.411300
Cl1 0.00009 0.00001 0.00072
Cl2 0.00009 -0.00040 0.00062
Cl3 0.00008 0.00024 0.00042
Cl4 -0.00031 -0.00105 0.00085
Cl5 0.00004 0.00013 0.00050
Cl6 0.00017 0.00066 0.00049
Cl7 0.00061 -0.00064 0.00029
Cl8 -0.00004 0.00015 0.00025
Cl9 0.00035 0.00103 -0.00015
Cl10 -0.00021 0.00049 -0.00052
Cl11 0.00018 0.00087 0.00036
Cl12 0.00026 0.00004 -0.00015
Cl13 -0.00005 -0.00018 0.00000
Cl14 -0.00020 0.00093 0.00243
Cl15 -0.00011 -0.00021 -0.00047
Cl16 -0.00031 -0.00017 0.00048
Cl17 0.00044 -0.00224 0.00036
Cl18 -0.00023 -0.00022 -0.00040
Cl19 -0.00013 0.00019 0.00020
Cl20 0.00278 0.00347 0.00241
Cl21 -0.00019 0.00035 -0.00049
Cl22 -0.00024 0.00048 -0.00059
Cl23 -0.00024 -0.00019 -0.00021
Cl24 0.00011 0.00044 -0.00059
Cl25 0.00424 -0.05527 -0.02707
Cl26 0.00039 -0.00226 0.00002
Cl27 0.00022 0.00169 0.00034
Cl28 -0.00003 -0.00318 -0.00154
Cl29 0.00496 -0.00041 0.00148
Cl30 -0.00273 0.00358 -0.00120
Cl31 -0.00612 0.00794 0.00001
Cl32 -0.00054 -0.00100 0.00048
Cl33 -0.00023 0.00084 -0.00001
Cl34 0.00020 0.00084 -0.00025
Cl35 0.00022 0.00065 -0.00074
Cl36 0.00004 0.00065 0.00045
Rb1 0.00029 -0.00022 -0.00002
Rb2 0.00012 0.00001 -0.00028
Rb3 -0.00021 -0.00033 0.00028
Rb4 0.00093 0.00227 0.00239
V1 -0.00015 0.00047 -0.00076
V2 -0.00006 -0.00056 -0.00012
V3 -0.00055 0.00183 -0.00144
V4 0.00002 -0.00023 0.00027
V5 -0.00001 0.00038 -0.00106
V6 0.00030 0.00009 0.00087
V7 0.00005 0.00012 -0.00052
V8 0.00014 -0.00139 0.00135
V9 -0.00244 0.01231 0.00029
V10 0.00012 -0.00196 0.00007
V11 -0.00183 0.02861 0.01986
V12 -0.00056 -0.00149 -0.00081
Tl1 -0.00033 -0.00105 -0.00116
Tl2 -0.00004 0.00010 -0.00041
Tl3 -0.00035 -0.00141 0.00038
Tl4 0.00051 0.00220 0.00027
K1 0.00029 0.00026 -0.00009
K2 0.00037 -0.00022 0.00013
K3 0.00000 0.00136 0.00083
K4 -0.00009 0.00061 0.00087

Cl25 moved by -0.00461 -0.01428 0.00000; energy -139168.411312
Cl1 -0.00001 0.00011 -0.00002
Cl2 0.00020 -0.00007 -0.00003
Cl3 0.00021 -0.00032 0.00016
Cl4 0.00078 0.00046 -0.00006
Cl5 0.00015 0.00007 -0.00022
Cl6 -0.00023 -0.00073 0.00011
Cl7 -0.00025 0.00050 0.00060
Cl8 0.00016 0.00012 -0.00040
Cl9 -0.00039 -0.00123 0.00075
Cl10 0.00067 -0.00035 0.00082
Cl11 0.00010 -0.00108 0.00047
Cl12 0.00029 0.00000 -0.00007
Cl13 -0.00065 0.00005 -0.00052
Cl14 0.00016 -0.00120 -0.00295
Cl15 -0.00013 0.00006 0.00003
Cl16 -0.00050 -0.00008 -0.00058
Cl17 -0.00018 0.00163 -0.00117
Cl18 -0.00029 -0.00002 -0.00005
Cl19 -0.00052 -0.00034 -0.00045
Cl20 -0.00283 -0.00372 -0.00312
Cl21 -0.00029 0.00007 0.00011
Cl22 -0.00005 -0.00017 -0.00020
Cl23 -0.00025 -0.00022 0.00017
Cl24 -0.00013 -0.00017 0.00008
Cl25 -0.00408 0.05370 0.02599
Cl26 -0.00058 0.00183 0.00009
Cl27 -0.00008 -0.00128 -0.00024
Cl28 0.00024 0.00271 0.00089
Cl29 -0.00478 0.00006 -0.00128
Cl30 0.00293 -0.00298 0.00111
Cl31 0.00593 -0.00798 0.00003
Cl32 0.00011 0.00076 0.00045
Cl33 0.00039 -0.00092 -0.00009
Cl34 0.00011 -0.00058 -0.00001
Cl35 0.00030 -0.00012 -0.00032
Cl36 -0.00007 -0.00035 0.00023
Rb1 -0.00014 0.00024 -0.00087
Rb2 0.00022 0.00014 0.00022
Rb3 -0.00023 -0.00028 -0.00018
Rb4 -0.00061 -0.00216 -0.00321
V1 -0.00019 -0.00017 0.00048
V2 -0.00028 0.00092 -0.00059
V3 -0.00015 -0.00097 0.00002
V4 -0.00025 0.00018 -0.00038
V5 0.00136 -0.00009 0.00214
V6 0.00045 0.00027 0.00001
V7 0.00033 0.00009 0.00050
V8 -0.00028 0.00003 -0.00031
V9 0.00292 -0.01173 -0.00003
V10 -0.00048 0.00098 0.00004
V11 0.00172 -0.02717 -0.01812
V12 -0.00011 0.00101 0.00017
Tl1 -0.00023 0.00090 -0.00024
Tl2 0.00017 0.00025 -0.00026
Tl3 -0.00008 0.00131 0.00003
Tl4 0.00001 -0.00119 -0.00058
K1 -0.00002 -0.00001 0.00063
K2 -0.00023 0.00039 0.00073
K3 0.00027 -0.00050 0.00001
K4 -0.00055 -0.00067 -0.00047

Cl25 moved by 0.00334 0.00525 0.01365; energy -139168.411130
Cl1 0.00007 0.00042 0.00103
Cl2 0.00009 -0.00011 0.00108
Cl3 0.00017 0.00009 0.00063
Cl4 -0.00242 0.00007 0.00217
Cl5 0.00015 0.00036 0.00081
Cl6 0.00020 0.00061 0.00055
Cl7 0.00045 -0.00026 0.00097
Cl8 -0.00003 0.00028 0.00071
Cl9 -0.00014 -0.00045 0.00062
Cl10 0.00026 -0.00021 0.00046
Cl11 0.00030 -0.00017 0.00014
Cl12 0.00021 -0.00019 0.00045
Cl13 -0.00007 0.00012 0.00052
Cl14 -0.00006 0.00313 0.00233
Cl15 0.00005 -0.00031 -0.00017
Cl16 -0.00015 0.00010 0.00103
Cl17 0.00190 0.00059 0.00598
Cl18 -0.00034 -0.00042 0.00010
Cl19 0.00003 0.00043 0.00033
Cl20 0.00325 0.00344 0.00041
Cl21 -0.00023 0.00016 0.00004
Cl22 -0.00018 0.00039 -0.00036
Cl23 -0.00026 -0.00037 0.00030
Cl24 -0.00008 0.00019 -0.00053
Cl25 -0.00561 -0.04386 -0.06343
Cl26 0.00132 -0.00153 -0.00142
Cl27 0.00012 0.00098 -0.00034
Cl28 -0.00702 0.00102 0.00081
Cl29 0.00391 0.00066 0.00029
Cl30 -0.00006 -0.00007 -0.00099
Cl31 -0.00273 0.00173 -0.00301
Cl32 0.00364 -0.00202 0.00340
Cl33 -0.00005 0.00023 -0.00034
Cl34 0.00013 0.00047 -0.00058
Cl35 0.00029 0.00033 -0.00076
Cl36 -0.00003 0.00051 0.00013
Rb1 0.00018 0.00038 -0.00017
Rb2 0.00014 -0.00009 -0.00107
Rb3 -0.00023 -0.00018 -0.00036
Rb4 0.00141 0.00339 0.00499
V1 -0.00031 -0.00001 -0.00147
V2 -0.00034 0.00010 -0.00074
V3 -0.00109 0.00077 -0.00103
V4 -0.00011 0.00021 -0.00071
V5 -0.00093 -0.00103 -0.00112
V6 0.00026 0.00034 0.00032
V7 -0.00016 -0.00033 -0.00127
V8 0.00002 -0.00081 0.00099
V9 0.00824 0.00208 0.01071
V10 0.00024 -0.00097 0.00059
V11 -0.00365 0.02933 0.03397
V12 -0.00033 -0.00067 -0.00008
Tl1 -0.00052 -0.00105 -0.00064
Tl2 -0.00006 0.00029 -0.00117
Tl3 -0.00034 -0.00125 0.00089
Tl4 0.00047 0.00172 0.00123
K1 0.00051 0.00007 -0.00084
K2 0.00039 -0.00053 0.00056
K3 -0.00065 0.00123 0.00127
K4 -0.00014 0.00067 0.00182

Cl25 moved by -0.00334 -0.00525 -0.01365; energy -139168.411144
Cl1 0.00001 -0.00030 -0.00033
Cl2 0.00021 -0.00036 -0.00049
Cl3 0.00012 -0.00017 -0.00005
Cl4 0.00295 -0.00068 -0.00140
Cl5 0.00005 -0.00016 -0.00053
Cl6 -0.00027 -0.00069 0.00005
Cl7 -0.00010 0.00012 -0.00007
Cl8 0.00015 0.00000 -0.00086
Cl9 0.00010 0.00023 -0.00001
Cl10 0.00020 0.00035 -0.00015
Cl11 -0.00001 -0.00005 0.00069
Cl12 0.00035 0.00023 -0.00067
Cl13 -0.00063 -0.00025 -0.00104
Cl14 0.00002 -0.00334 -0.00285
Cl15 -0.00029 0.00016 -0.00028
Cl16 -0.00065 -0.00035 -0.00113
Cl17 -0.00160 -0.00116 -0.00658
Cl18 -0.00017 0.00018 -0.00055
Cl19 -0.00068 -0.00058 -0.00060
Cl20 -0.00331 -0.00372 -0.00119
Cl21 -0.00024 0.00026 -0.00042
Cl22 -0.00012 -0.00007 -0.00043
Cl23 -0.00023 -0.00004 -0.00034
Cl24 0.00006 0.00009 0.00002
Cl25 0.00621 0.04124 0.06157
Cl26 -0.00152 0.00112 0.00154
Cl27 0.00003 -0.00055 0.00045
Cl28 0.00713 -0.00149 -0.00142
Cl29 -0.00368 -0.00101 -0.00005
Cl30 0.00018 0.00073 0.00087
Cl31 0.00272 -0.00206 0.00299
Cl32 -0.00419 0.00184 -0.00257
Cl33 0.00021 -0.00032 0.00023
Cl34 0.00017 -0.00022 0.00032
Cl35 0.00024 0.00021 -0.00030
Cl36 0.00000 -0.00022 0.00055
Rb1 -0.00003 -0.00036 -0.00072
Rb2 0.00020 0.00024 0.00102
Rb3 -0.00021 -0.00044 0.00045
Rb4 -0.00114 -0.00352 -0.00609
V1 -0.00004 0.00030 0.00119
V2 -0.00001 0.00027 0.00003
V3 0.00040 0.00010 -0.00040
V4 -0.00012 -0.00025 0.00060
V5 0.00226 0.00132 0.00220
V6 0.00048 0.00002 0.00057
V7 0.00053 0.00054 0.00126
V8 -0.00016 -0.00056 0.00007
V9 -0.00790 -0.00136 -0.01044
V10 -0.00060 -0.00002 -0.00049
V11 0.00336 -0.02654 -0.03126
V12 -0.00034 0.00018 -0.00056
Tl1 -0.00004 0.00090 -0.00076
Tl2 0.00019 0.00007 0.00049
Tl3 -0.00009 0.00114 -0.00047
Tl4 -0.00004 -0.00086 -0.00143
K1 -0.00024 0.00019 0.00138
K2 -0.00025 0.00070 0.00031
K3 0.00092 -0.00036 -0.00043
K4 -0.00048 -0.00069 -0.00147

Cl26 moved by 0.01500 -0.00001 -0.00005; energy -139168.411129
Cl1 -0.00161 0.00019 0.00032
Cl2 0.00061 -0.00019 0.00035
Cl3 0.00032 -0.00017 0.00016
Cl4 0.00108 0.00310 0.00309
Cl5 0.00015 0.00023 0.00029
Cl6 -0.00005 -0.00030 0.00028
Cl7 -0.00034 0.00075 0.00211
Cl8 0.00005 0.00020 0.00013
Cl9 -0.00005 -0.00058 0.00048
Cl10 0.00133 -0.00091 0.00171
Cl11 0.00041 -0.00085 0.00020
Cl12 0.00029 -0.00010 0.00003
Cl13 -0.00057 -0.00001 -0.00021
Cl14 0.00055 0.00007 -0.00014
Cl15 -0.00014 -0.00001 -0.00020
Cl16 -0.00038 -0.00011 -0.00010
Cl17 0.00062 -0.00020 -0.00011
Cl18 -0.00027 -0.00034 0.00006
Cl19 -0.00032 -0.00012 -0.00020
Cl20 0.00474 -0.00150 -0.00479
Cl21 -0.00016 0.00019 -0.00005
Cl22 -0.00017 0.00015 -0.00036
Cl23 -0.00024 -0.00021 0.00000
Cl24 -0.00013 0.00001 -0.00010
Cl25 0.00437 -0.00119 0.00089
Cl26 -0.07448 0.02634 0.00332
Cl27 0.00021 -0.00017 -0.00001
Cl28 0.00144 -0.00070 0.00337
Cl29 -0.00060 -0.00559 -0.00103
Cl30 0.00013 0.00028 -0.00006
Cl31 0.00602 0.00218 0.00106
Cl32 0.00591 -0.00379 -0.00721
Cl33 0.00001 0.00010 0.00000
Cl34 -0.00032 -0.00139 -0.00055
Cl35 0.00022 0.00021 -0.00055
Cl36 -0.00020 0.00009 0.00035
Rb1 0.00167 0.00050 -0.00081
Rb2 0.00031 0.00002 0.00041
Rb3 -0.00023 -0.00029 -0.00022
Rb4 -0.00057 0.00063 0.00003
V1 -0.00001 -0.00009 -0.00090
V2 -0.00033 0.00077 -0.00054
V3 0.01074 -0.00465 -0.00471
V4 -0.00047 0.00040 -0.00049
V5 0.00058 -0.00019 0.00137
V6 0.00040 0.00026 0.00030
V7 0.00016 0.00005 -0.00009
V8 0.00008 -0.00072 0.00040
V9 0.04082 -0.01457 0.00343
V10 0.00008 -0.00016 0.00006
V11 -0.00241 -0.00063 -0.00113
V12 -0.00030 0.00040 -0.00025
Tl1 0.00023 0.00027 -0.00039
Tl2 0.00014 0.00025 -0.00050
Tl3 -0.00058 0.00020 0.00030
Tl4 -0.00007 0.00122 0.00062
K1 0.00009 0.00011 0.00003
K2 0.00061 -0.00034 0.00017
K3 0.00121 0.00035 0.00051
K4 -0.00050 0.00050 -0.00014

Cl26 moved by -0.01500 0.00001 0.00005; energy -139168.411148
Cl1 0.00169 -0.00006 0.00040
Cl2 -0.00032 -0.00028 0.00024
Cl3 -0.00003 0.00010 0.00043
Cl4 -0.00058 -0.00378 -0.00237
Cl5 0.00005 -0.00003 0.00000
Cl6 -0.00001 0.00023 0.00032
Cl7 0.00072 -0.00090 -0.00120
Cl8 0.00007 0.00007 -0.00027
Cl9 0.00002 0.00037 0.00012
Cl10 -0.00089 0.00109 -0.00146
Cl11 -0.00012 0.00065 0.00063
Cl12 0.00027 0.00014 -0.00026
Cl13 -0.00013 -0.00012 -0.00030
Cl14 -0.00058 -0.00033 -0.00041
Cl15 -0.00010 -0.00014 -0.00025
Cl16 -0.00043 -0.00014 0.00001
Cl17 -0.00035 -0.00040 -0.00064
Cl18 -0.00024 0.00010 -0.00051
Cl19 -0.00032 -0.00003 -0.00005
Cl20 -0.00494 0.00123 0.00414
Cl21 -0.00032 0.00023 -0.00034
Cl22 -0.00013 0.00017 -0.00043
Cl23 -0.00025 -0.00020 -0.00003
Cl24 0.00010 0.00027 -0.00041
Cl25 -0.00423 0.00057 -0.00081
Cl26 0.07129 -0.02556 -0.00377
Cl27 -0.00006 0.00061 0.00011
Cl28 -0.00135 0.00025 -0.00395
Cl29 0.00080 0.00529 0.00125
Cl30 0.00000 0.00037 -0.00005
Cl31 -0.00601 -0.00238 -0.00100
Cl32 -0.00629 0.00349 0.00797
Cl33 0.00015 -0.00018 -0.00010
Cl34 0.00064 0.00163 0.00028
Cl35 0.00031 0.00032 -0.00052
Cl36 0.00018 0.00021 0.00033
Rb1 -0.00149 -0.00043 -0.00012
Rb2 0.00004 0.00013 -0.00046
Rb3 -0.00021 -0.00032 0.00032
Rb4 0.00092 -0.00042 -0.00068
V1 -0.00036 0.00038 0.00062
V2 -0.00001 -0.00043 -0.00016
V3 -0.01154 0.00566 0.00340
V4 0.00025 -0.00046 0.00039
V5 0.00076 0.00048 -0.00032
V6 0.00035 0.00010 0.00058
V7 0.00022 0.00016 0.00007
V8 -0.00022 -0.00064 0.00065
V9 -0.03725 0.01393 -0.00265
V10 -0.00043 -0.00083 0.00005
V11 0.00255 0.00103 0.00158
V12 -0.00038 -0.00090 -0.00039
Tl1 -0.00080 -0.00043 -0.00101
Tl2 -0.00001 0.00009 -0.00018
Tl3 0.00014 -0.00032 0.00011
Tl4 0.00027 -0.00034 -0.00089
K1 0.00018 0.00014 0.00050
K2 -0.00046 0.00051 0.00070
K3 -0.00096 0.00051 0.00036
K4 -0.00011 -0.00048 0.00046

Cl26 moved by 0.00461 0.01428 0.00000; energy -139168.411307
Cl1 -0.00022 0.00112 0.00301
Cl2 0.00047 -0.00036 0.00055
Cl3 0.00028 0.00041 0.00019
Cl4 0.00314 0.00296 0.00339
Cl5 0.00035 0.00047 0.00049
Cl6 -0.00015 0.00045 0.00019
Cl7 0.00072 -0.00177 0.00126
Cl8 0.00015 0.00010 0.00046
Cl9 -0.00048 0.00008 -0.00002
Cl10 0.00035 -0.00003 0.00000
Cl11 0.00008 0.00007 0.00026
Cl12 0.00030 0.00007 -0.00022
Cl13 -0.00034 -0.00014 -0.00009
Cl14 0.00004 -0.00015 0.00006
Cl15 -0.00009 0.00006 -0.00034
Cl16 -0.00049 -0.00006 0.00022
Cl17 0.00024 -0.00052 -0.00024
Cl18 -0.00028 -0.00010 -0.00026
Cl19 -0.00027 -0.00013 0.00016
Cl20 -0.00045 -0.00097 -0.00016
Cl21 -0.00026 0.00020 -0.00022
Cl22 -0.00018 0.00023 -0.00032
Cl23 -0.00029 -0.00024 -0.00033
Cl24 0.00001 0.00043 -0.00049
Cl25 -0.00011 -0.00213 -0.00014
Cl26 0.00199 -0.05328 -0.02242
Cl27 -0.00034 0.00107 0.00000
Cl28 -0.00035 -0.00111 -0.00032
Cl29 -0.00573 0.00863 0.00076
Cl30 0.00036 0.00089 -0.00015
Cl31 0.00470 -0.00064 0.00122
Cl32 -0.00032 -0.00291 -0.00090
Cl33 0.00023 0.00040 -0.00003
Cl34 -0.00113 0.00644 0.00093
Cl35 0.00037 0.00052 -0.00035
Cl36 0.00022 0.00073 0.00021
Rb1 0.00093 0.00128 -0.00063
Rb2 0.00035 0.00032 -0.00029
Rb3 -0.00031 -0.00013 -0.00007
Rb4 0.00024 -0.00013 -0.00045
V1 -0.00083 0.00038 -0.00173
V2 -0.00001 -0.00011 -0.00017
V3 -0.00199 0.02813 0.01747
V4 -0.00014 -0.00010 0.00014
V5 0.00055 0.00024 0.00004
V6 0.00040 0.00012 0.00074
V7 0.00001 0.00011 -0.00043
V8 -0.00021 -0.00114 0.00050
V9 -0.00169 0.01104 0.00009
V10 -0.00078 -0.00181 -0.00005
V11 -0.00006 0.00124 -0.00039
V12 0.00014 -0.00122 0.00040
Tl1 -0.00072 -0.00179 -0.00070
Tl2 0.00000 -0.00012 -0.00025
Tl3 0.00005 -0.00044 -0.00015
Tl4 0.00129 0.00149 0.00072
K1 0.00014 -0.00015 -0.00005
K2 -0.00025 -0.00050 -0.00109
K3 0.00062 0.00247 -0.00029
K4 -0.00021 0.00000 0.00034

Cl26 moved by -0.00461 -0.01428 0.00000; energy -139168.411310
Cl1 0.00032 -0.00100 -0.00234
Cl2 -0.00018 -0.00010 0.00005
Cl3 0.00001 -0.00048 0.00039
Cl4 -0.00270 -0.00365 -0.00269
Cl5 -0.00016 -0.00027 -0.00020
Cl6 0.00009 -0.00052 0.00041
Cl7 -0.00036 0.00164 -0.00032
Cl8 -0.00003 0.00018 -0.00060
Cl9 0.00043 -0.00030 0.00062
Cl10 0.00012 0.00018 0.00030
Cl11 0.00020 -0.00030 0.00056
Cl12 0.00026 -0.00003 -0.00001
Cl13 -0.00037 0.00001 -0.00042
Cl14 -0.00006 -0.00012 -0.00061
Cl15 -0.00015 -0.00021 -0.00011
Cl16 -0.00032 -0.00018 -0.00031
Cl17 0.00003 -0.00008 -0.00051
Cl18 -0.00023 -0.00015 -0.00020
Cl19 -0.00038 -0.00002 -0.00042
Cl20 0.00039 0.00063 -0.00065
Cl21 -0.00022 0.00022 -0.00016
Cl22 -0.00012 0.00008 -0.00047
Cl23 -0.00020 -0.00017 0.00029
Cl24 -0.00003 -0.00016 -0.00001
Cl25 0.00018 0.00155 0.00019
Cl26 -0.00245 0.05367 0.02379
Cl27 0.00048 -0.00063 0.00011
Cl28 0.00047 0.00066 -0.00030
Cl29 0.00614 -0.00919 -0.00057
Cl30 -0.00023 -0.00023 0.00004
Cl31 -0.00466 0.00040 -0.00118
Cl32 -0.00020 0.00270 0.00185
Cl33 -0.00007 -0.00048 -0.00007
Cl34 0.00138 -0.00598 -0.00115
Cl35 0.00015 0.00002 -0.00071
Cl36 -0.00025 -0.00043 0.00047
Rb1 -0.00069 -0.00113 -0.00035
Rb2 -0.00001 -0.00017 0.00023
Rb3 -0.00013 -0.00048 0.00016
Rb4 0.00010 0.00032 -0.00020
V1 0.00049 -0.00009 0.00145
V2 -0.00034 0.00047 -0.00054
V3 0.00157 -0.02825 -0.02012
V4 -0.00009 0.00005 -0.00025
V5 0.00080 0.00004 0.00104
V6 0.00034 0.00024 0.00014
V7 0.00036 0.00010 0.00041
V8 0.00007 -0.00022 0.00055
V9 0.00178 -0.01013 0.00014
V10 0.00041 0.00082 0.00016
V11 0.00020 -0.00082 0.00087
V12 -0.00080 0.00072 -0.00103
Tl1 0.00016 0.00164 -0.00069
Tl2 0.00013 0.00047 -0.00043
Tl3 -0.00047 0.00034 0.00055
Tl4 -0.00082 -0.00060 -0.00090
K1 0.00013 0.00040 0.00058
K2 0.00039 0.00067 0.00194
K3 -0.00039 -0.00169 0.00126
K4 -0.00040 0.00001 -0.00001

Cl26 moved by 0.00334 0.00525 0.01365; energy -139168.411195
Cl1 -0.00010 0.00313 0.00282
Cl2 0.00047 0.00001 0.00092
Cl3 0.00018 0.00002 0.00034
Cl4 0.00341 0.00277 0.00158
Cl5 0.00053 0.00067 0.00062
Cl6 -0.00018 0.00020 0.00010
Cl7 0.00198 0.00049 0.00590
Cl8 0.00026 0.00039 0.00097
Cl9 0.00000 -0.00046 0.00007
Cl10 0.00045 -0.00047 0.00060
Cl11 0.00014 -0.00025 -0.00004
Cl12 0.00026 -0.00009 0.00009
Cl13 -0.00040 0.00021 0.00060
Cl14 0.00001 0.00021 0.00039
Cl15 -0.00010 -0.00022 0.00008
Cl16 -0.00048 0.00001 0.00061
Cl17 0.00039 -0.00047 0.00010
Cl18 -0.00028 -0.00042 0.00021
Cl19 -0.00020 0.00008 0.00042
Cl20 -0.00358 0.00064 0.00147
Cl21 -0.00019 0.00015 0.00008
Cl22 -0.00016 0.00012 -0.00005
Cl23 -0.00036 -0.00046 0.00029
Cl24 -0.00002 0.00007 -0.00022
Cl25 0.00185 -0.00155 -0.00159
Cl26 -0.00439 -0.03896 -0.05513
Cl27 -0.00012 0.00062 -0.00021
Cl28 0.00447 -0.00219 0.00280
Cl29 -0.00226 0.00115 -0.00275
Cl30 0.00016 0.00030 -0.00030
Cl31 0.00419 0.00057 -0.00021
Cl32 -0.00627 0.00089 0.00124
Cl33 0.00019 0.00031 -0.00018
Cl34 -0.00084 0.00435 -0.00036
Cl35 0.00031 0.00041 -0.00033
Cl36 0.00014 0.00040 -0.00003
Rb1 -0.00022 -0.00025 0.00125
Rb2 0.00055 0.00015 -0.00098
Rb3 -0.00045 0.00004 -0.00066
Rb4 0.00010 -0.00033 0.00009
V1 -0.00154 -0.00089 -0.00170
V2 -0.00018 0.00038 -0.00024
V3 -0.00387 0.02822 0.03225
V4 -0.00021 0.00028 -0.00060
V5 0.00051 -0.00010 -0.00074
V6 0.00031 0.00040 0.00003
V7 -0.00015 -0.00040 -0.00116
V8 -0.00010 -0.00071 0.00033
V9 0.00595 0.00206 0.00931
V10 -0.00057 -0.00121 0.00019
V11 -0.00078 0.00047 0.00001
V12 0.00003 -0.00049 0.00089
Tl1 -0.00036 -0.00109 -0.00003
Tl2 0.00006 0.00017 -0.00080
Tl3 -0.00003 -0.00067 0.00007
Tl4 0.00155 0.00112 0.00251
K1 0.00013 -0.00022 -0.00065
K2 -0.00037 -0.00148 -0.00144
K3 0.00063 0.00135 0.00107
K4 -0.00039 0.00055 0.00011

Cl26 moved by -0.00334 -0.00525 -0.01365; energy -139168.411183
Cl1 0.00020 -0.00306 -0.00216
Cl2 -0.00018 -0.00048 -0.00032
Cl3 0.00011 -0.00010 0.00025
Cl4 -0.00295 -0.00343 -0.00081
Cl5 -0.00034 -0.00047 -0.00034
Cl6 0.00012 -0.00027 0.00050
Cl7 -0.00165 -0.00067 -0.00514
Cl8 -0.00013 -0.00012 -0.00111
Cl9 -0.00004 0.00024 0.00054
Cl10 0.00001 0.00062 -0.00031
Cl11 0.00015 0.00003 0.00086
Cl12 0.00030 0.00013 -0.00032
Cl13 -0.00031 -0.00034 -0.00111
Cl14 -0.00003 -0.00047 -0.00094
Cl15 -0.00015 0.00007 -0.00053
Cl16 -0.00033 -0.00026 -0.00070
Cl17 -0.00012 -0.00013 -0.00085
Cl18 -0.00024 0.00017 -0.00066
Cl19 -0.00045 -0.00023 -0.00068
Cl20 0.00343 -0.00096 -0.00226
Cl21 -0.00029 0.00027 -0.00047
Cl22 -0.00014 0.00019 -0.00074
Cl23 -0.00013 0.00005 -0.00032
Cl24 0.00000 0.00020 -0.00028
Cl25 -0.00177 0.00096 0.00162
Cl26 0.00383 0.04092 0.05756
Cl27 0.00027 -0.00018 0.00032
Cl28 -0.00423 0.00168 -0.00332
Cl29 0.00249 -0.00141 0.00300
Cl30 -0.00003 0.00035 0.00018
Cl31 -0.00419 -0.00080 0.00021
Cl32 0.00583 -0.00110 -0.00033
Cl33 -0.00003 -0.00039 0.00007
Cl34 0.00112 -0.00403 0.00008
Cl35 0.00021 0.00013 -0.00074
Cl36 -0.00017 -0.00011 0.00071
Rb1 0.00037 0.00028 -0.00212
Rb2 -0.00021 0.00000 0.00092
Rb3 0.00001 -0.00066 0.00076
Rb4 0.00024 0.00053 -0.00074
V1 0.00121 0.00119 0.00141
V2 -0.00017 -0.00002 -0.00047
V3 0.00365 -0.02973 -0.03593
V4 -0.00002 -0.00033 0.00048
V5 0.00084 0.00038 0.00181
V6 0.00044 -0.00004 0.00085
V7 0.00053 0.00061 0.00114
V8 -0.00004 -0.00065 0.00073
V9 -0.00570 -0.00129 -0.00905
V10 0.00021 0.00023 -0.00008
V11 0.00090 -0.00005 0.00048
V12 -0.00070 0.00000 -0.00152
Tl1 -0.00020 0.00094 -0.00137
Tl2 0.00007 0.00018 0.00012
Tl3 -0.00040 0.00056 0.00034
Tl4 -0.00117 -0.00023 -0.00270
K1 0.00014 0.00048 0.00119
K2 0.00050 0.00163 0.00229
K3 -0.00036 -0.00049 -0.00020
K4 -0.00022 -0.00052 0.00022

Cl27 moved by 0.01500 -0.00001 -0.00005; energy -139168.411121
Cl1 0.00014 0.00005 0.00043
Cl2 0.00013 -0.00020 0.00025
Cl3 0.00059 -0.00009 0.00026
Cl4 0.00052 -0.00026 0.00029
Cl5 0.00011 0.00025 -0.00003
Cl6 -0.00031 0.00073 0.00232
Cl7 0.00026 -0.00010 0.00057
Cl8 0.00009 0.00010 -0.00004
Cl9 -0.00161 0.00009 0.00042
Cl10 0.00028 0.00017 0.00030
Cl11 0.00101 0.00294 0.00274
Cl12 0.00026 0.00007 0.00004
Cl13 -0.00041 -0.00003 -0.00026
Cl14 0.00032 0.00052 -0.00062
Cl15 0.00040 0.00010 -0.00003
Cl16 -0.00049 -0.00013 -0.00003
Cl17 0.00009 -0.00014 -0.00033
Cl18 -0.00028 -0.00016 -0.00030
Cl19 -0.00083 0.00011 -0.00055
Cl20 -0.00028 0.00028 -0.00031
Cl21 -0.00046 0.00026 -0.00018
Cl22 0.00057 -0.00005 -0.00033
Cl23 -0.00026 -0.00019 -0.00011
Cl24 0.00481 -0.00112 -0.00448
Cl25 -0.00017 -0.00007 0.00004
Cl26 0.00003 -0.00068 -0.00001
Cl27 -0.07580 0.02925 0.00236
Cl28 0.00006 -0.00029 -0.00034
Cl29 0.00214 -0.00356 0.00117
Cl30 0.00527 0.00272 0.00153
Cl31 0.00008 -0.00022 -0.00001
Cl32 -0.00031 -0.00022 0.00052
Cl33 0.00443 -0.00153 0.00134
Cl34 -0.00050 -0.00434 -0.00082
Cl35 0.00151 -0.00024 0.00311
Cl36 0.00608 -0.00336 -0.00681
Rb1 -0.00028 0.00060 -0.00015
Rb2 0.00017 0.00012 0.00000
Rb3 -0.00024 -0.00033 -0.00035
Rb4 0.00142 0.00058 -0.00112
V1 -0.00033 0.00008 -0.00016
V2 -0.00022 0.00003 -0.00103
V3 -0.00070 0.00072 -0.00128
V4 -0.00016 0.00001 -0.00003
V5 0.00084 -0.00012 0.00065
V6 0.00035 -0.00002 0.00117
V7 0.00036 0.00000 0.00015
V8 -0.00250 -0.00128 -0.00116
V9 0.00062 0.00088 0.00022
V10 0.04628 -0.01688 0.00390
V11 0.00008 -0.00008 0.00004
V12 0.00949 -0.00527 -0.00446
Tl1 -0.00355 -0.00036 -0.00101
Tl2 0.00030 0.00013 -0.00025
Tl3 -0.00011 -0.00105 0.00112
Tl4 0.00042 0.00016 -0.00010
K1 0.00005 0.00009 0.00029
K2 -0.00012 0.00072 0.00006
K3 -0.00034 0.00016 0.00035
K4 0.00067 0.00045 0.00101

Cl27 moved by -0.01500 0.00001 0.00005; energy -139168.411136
Cl1 -0.00006 0.00007 0.00026
Cl2 0.00016 -0.00027 0.00034
Cl3 -0.00030 0.00000 0.00032
Cl4 -0.00004 -0.00035 0.00049
Cl5 0.00009 -0.00006 0.00032
Cl6 0.00027 -0.00080 -0.00170
Cl7 0.00009 -0.00004 0.00032
Cl8 0.00003 0.00018 -0.00011
Cl9 0.00157 -0.00029 0.00021
Cl10 0.00019 -0.00002 0.00000
Cl11 -0.00072 -0.00322 -0.00196
Cl12 0.00029 -0.00003 -0.00026
Cl13 -0.00030 -0.00010 -0.00025
Cl14 -0.00035 -0.00079 0.00008
Cl15 -0.00065 -0.00024 -0.00041
Cl16 -0.00032 -0.00012 -0.00006
Cl17 0.00018 -0.00046 -0.00042
Cl18 -0.00023 -0.00009 -0.00014
Cl19 0.00019 -0.00026 0.00030
Cl20 0.00019 -0.00060 -0.00048
Cl21 -0.00002 0.00017 -0.00021
Cl22 -0.00087 0.00036 -0.00045
Cl23 -0.00023 -0.00022 0.00008
Cl24 -0.00494 0.00145 0.00411
Cl25 0.00026 -0.00051 0.00000
Cl26 -0.00024 0.00027 0.00011
Cl27 0.07256 -0.02750 -0.00297
Cl28 0.00008 -0.00016 -0.00024
Cl29 -0.00189 0.00328 -0.00097
Cl30 -0.00506 -0.00205 -0.00161
Cl31 -0.00013 -0.00001 0.00002
Cl32 -0.00014 -0.00001 0.00036
Cl33 -0.00422 0.00141 -0.00142
Cl34 0.00074 0.00465 0.00056
Cl35 -0.00101 0.00078 -0.00417
Cl36 -0.00602 0.00358 0.00737
Rb1 0.00044 -0.00059 -0.00074
Rb2 0.00017 0.00003 -0.00006
Rb3 -0.00020 -0.00029 0.00045
Rb4 -0.00108 -0.00036 0.00044
V1 -0.00001 0.00022 -0.00013
V2 -0.00014 0.00033 0.00032
V3 0.00002 0.00015 -0.00013
V4 -0.00008 -0.00006 -0.00008
V5 0.00051 0.00041 0.00041
V6 0.00039 0.00038 -0.00031
V7 0.00002 0.00021 -0.00018
V8 0.00238 -0.00009 0.00220
V9 -0.00033 -0.00013 0.00003
V10 -0.04321 0.01441 -0.00325
V11 0.00004 0.00049 0.00044
V12 -0.01028 0.00493 0.00398
Tl1 0.00302 0.00020 -0.00037
Tl2 -0.00016 0.00022 -0.00044
Tl3 -0.00036 0.00094 -0.00071
Tl4 0.00001 0.00071 -0.00010
K1 0.00022 0.00016 0.00024
K2 0.00027 -0.00055 0.00080
K3 0.00062 0.00071 0.00049
K4 -0.00130 -0.00043 -0.00069

Cl27 moved by 0.00461 0.01428 0.00000; energy -139168.411322
Cl1 0.00003 -0.00007 0.00013
Cl2 0.00024 -0.00007 -0.00006
Cl3 0.00043 -0.00025 0.00042
Cl4 0.00039 -0.00007 0.00009
Cl5 0.00012 -0.00001 -0.00006
Cl6 0.00041 -0.00178 0.00124
Cl7 0.00009 0.00024 0.00027
Cl8 0.00006 0.00013 -0.00027
Cl9 -0.00021 0.00091 0.00300
Cl10 0.00043 0.00032 0.00048
Cl11 0.00272 0.00291 0.00283
Cl12 0.00035 -0.00002 0.00035
Cl13 -0.00044 0.00008 -0.00022
Cl14 0.00035 0.00095 -0.00070
Cl15 -0.00010 -0.00004 0.00024
Cl16 -0.00043 -0.00012 -0.00014
Cl17 0.00036 0.00036 -0.00019
Cl18 -0.00033 -0.00009 0.00012
Cl19 -0.00080 0.00035 -0.00085
Cl20 0.00006 0.00072 -0.00043
Cl21 -0.00029 0.00006 0.00015
Cl22 0.00036 -0.00050 -0.00057
Cl23 -0.00033 -0.00020 0.00029
Cl24 -0.00089 -0.00080 0.00035
Cl25 0.00018 0.00122 0.00024
Cl26 -0.00044 0.00062 0.00016
Cl27 0.00417 -0.05232 -0.02212
Cl28 0.00007 0.00027 -0.00016
Cl29 -0.00244 0.00267 -0.00117
Cl30 0.00494 -0.00006 0.00104
Cl31 0.00003 0.00057 -0.00007
Cl32 -0.00028 0.00028 0.00027
Cl33 0.00054 -0.00214 -0.00005
Cl34 -0.00614 0.00829 -0.00043
Cl35 0.00012 -0.00074 -0.00034
Cl36 -0.00035 -0.00265 -0.00084
Rb1 0.00036 -0.00026 -0.00075
Rb2 0.00019 0.00006 0.00021
Rb3 -0.00028 -0.00037 -0.00023
Rb4 0.00057 0.00125 -0.00043
V1 -0.00026 0.00006 0.00026
V2 -0.00088 0.00040 -0.00185
V3 -0.00012 -0.00025 0.00006
V4 -0.00027 -0.00001 -0.00052
V5 0.00075 -0.00057 0.00082
V6 0.00041 0.00049 -0.00026
V7 0.00033 -0.00006 0.00040
V8 -0.00029 0.00075 -0.00027
V9 0.00049 -0.00105 0.00011
V10 -0.00253 0.01154 0.00035
V11 -0.00018 -0.00104 -0.00028
V12 -0.00200 0.02609 0.01694
Tl1 -0.00047 0.00129 -0.00004
Tl2 0.00032 0.00034 -0.00079
Tl3 0.00013 0.00205 0.00055
Tl4 0.00008 -0.00090 0.00003
K1 0.00005 0.00008 0.00022
K2 0.00032 -0.00006 0.00087
K3 0.00012 -0.00021 0.00013
K4 0.00028 0.00135 0.00146

Cl27 moved by -0.00461 -0.01428 0.00000; energy -139168.411310
Cl1 0.00005 0.00018 0.00057
Cl2 0.00006 -0.00040 0.00065
Cl3 -0.00015 0.00017 0.00017
Cl4 0.00010 -0.00054 0.00069
Cl5 0.00007 0.00020 0.00035
Cl6 -0.00046 0.00173 -0.00059
Cl7 0.00026 -0.00038 0.00062
Cl8 0.00006 0.00014 0.00012
Cl9 0.00019 -0.00113 -0.00242
Cl10 0.00004 -0.00017 -0.00018
Cl11 -0.00247 -0.00320 -0.00207
Cl12 0.00021 0.00006 -0.00057
Cl13 -0.00027 -0.00021 -0.00029
Cl14 -0.00038 -0.00122 0.00016
Cl15 -0.00015 -0.00011 -0.00069
Cl16 -0.00038 -0.00013 0.00005
Cl17 -0.00008 -0.00095 -0.00056
Cl18 -0.00018 -0.00016 -0.00057
Cl19 0.00017 -0.00050 0.00059
Cl20 -0.00014 -0.00105 -0.00036
Cl21 -0.00019 0.00036 -0.00054
Cl22 -0.00067 0.00081 -0.00022
Cl23 -0.00016 -0.00021 -0.00033
Cl24 0.00089 0.00106 -0.00088
Cl25 -0.00008 -0.00177 -0.00018
Cl26 0.00022 -0.00103 -0.00007
Cl27 -0.00408 0.05378 0.02335
Cl28 0.00007 -0.00072 -0.00042
Cl29 0.00265 -0.00298 0.00137
Cl30 -0.00472 0.00070 -0.00113
Cl31 -0.00008 -0.00080 0.00008
Cl32 -0.00017 -0.00051 0.00061
Cl33 -0.00041 0.00207 -0.00007
Cl34 0.00660 -0.00822 0.00014
Cl35 0.00038 0.00128 -0.00077
Cl36 0.00024 0.00297 0.00159
Rb1 -0.00021 0.00026 -0.00013
Rb2 0.00016 0.00009 -0.00026
Rb3 -0.00016 -0.00025 0.00033
Rb4 -0.00021 -0.00096 -0.00032
V1 -0.00008 0.00024 -0.00054
V2 0.00053 -0.00005 0.00113
V3 -0.00056 0.00112 -0.00147
V4 0.00004 -0.00004 0.00040
V5 0.00060 0.00085 0.00025
V6 0.00034 -0.00012 0.00114
V7 0.00005 0.00027 -0.00043
V8 0.00016 -0.00210 0.00132
V9 -0.00019 0.00179 0.00014
V10 0.00197 -0.01236 -0.00025
V11 0.00031 0.00144 0.00075
V12 0.00155 -0.02762 -0.01881
Tl1 -0.00008 -0.00142 -0.00136
Tl2 -0.00019 0.00001 0.00010
Tl3 -0.00066 -0.00231 -0.00001
Tl4 0.00035 0.00176 -0.00022
K1 0.00021 0.00018 0.00030
K2 -0.00017 0.00021 -0.00001
K3 0.00016 0.00108 0.00071
K4 -0.00088 -0.00123 -0.00099

Cl27 moved by 0.00334 0.00525 0.01365; energy -139168.411186
Cl1 0.00020 -0.00020 0.00034
Cl2 0.00014 -0.00030 0.00055
Cl3 0.00044 0.00011 0.00086
Cl4 0.00020 -0.00034 0.00016
Cl5 0.00009 -0.00013 0.00042
Cl6 0.00169 0.00070 0.00626
Cl7 0.00015 0.00014 0.00051
Cl8 0.00001 -0.00001 0.00028
Cl9 -0.00009 0.00293 0.00295
Cl10 0.00057 0.00054 0.00063
Cl11 0.00326 0.00295 0.00111
Cl12 0.00047 0.00028 0.00085
Cl13 -0.00035 -0.00009 0.00006
Cl14 -0.00008 -0.00042 -0.00003
Cl15 -0.00015 0.00044 0.00068
Cl16 -0.00048 -0.00034 0.00047
Cl17 0.00037 0.00025 -0.00016
Cl18 -0.00029 0.00013 0.00045
Cl19 -0.00029 -0.00037 0.00015
Cl20 0.00016 -0.00027 -0.00066
Cl21 -0.00030 0.00035 0.00062
Cl22 0.00014 -0.00005 0.00013
Cl23 -0.00034 -0.00005 0.00072
Cl24 -0.00368 0.00062 0.00192
Cl25 0.00009 0.00056 -0.00040
Cl26 -0.00027 0.00001 -0.00015
Cl27 -0.00453 -0.03768 -0.05731
Cl28 -0.00002 0.00012 -0.00049
Cl29 -0.00012 -0.00065 -0.00078
Cl30 0.00386 0.00095 -0.00022
Cl31 -0.00006 0.00019 -0.00043
Cl32 -0.00020 -0.00006 0.00022
Cl33 0.00152 -0.00132 -0.00163
Cl34 -0.00266 0.00204 -0.00322
Cl35 0.00450 -0.00179 0.00253
Cl36 -0.00713 0.00131 0.00172
Rb1 0.00038 -0.00056 -0.00032
Rb2 0.00016 0.00021 -0.00045
Rb3 -0.00025 -0.00047 -0.00102
Rb4 0.00020 0.00046 0.00154
V1 -0.00028 0.00029 -0.00034
V2 -0.00165 -0.00087 -0.00190
V3 -0.00025 0.00031 -0.00029
V4 -0.00047 -0.00048 -0.00128
V5 0.00044 0.00012 0.00020
V6 0.00029 -0.00003 -0.00097
V7 0.00020 0.00036 -0.00061
V8 -0.00076 -0.00032 0.00022
V9 0.00063 -0.00008 0.00067
V10 0.00778 0.00147 0.01043
V11 0.00006 -0.00020 0.00044
V12 -0.00358 0.02505 0.02918
Tl1 -0.00124 0.00109 0.00055
Tl2 0.00061 0.00005 -0.00175
Tl3 -0.00002 0.00122 0.00159
Tl4 0.00008 -0.00072 0.00055
K1 0.00001 0.00023 -0.00033
K2 0.00022 0.00049 0.00073
K3 0.00002 -0.00021 0.00049
K4 0.00063 0.00204 0.00353

Cl27 moved by -0.00334 -0.00525 -0.01365; energy -139168.411170
Cl1 -0.00012 0.00032 0.00035
Cl2 0.00016 -0.00017 0.00004
Cl3 -0.00016 -0.00019 -0.00027
Cl4 0.00028 -0.00027 0.00061
Cl5 0.00010 0.00033 -0.00014
Cl6 -0.00178 -0.00080 -0.00580
Cl7 0.00020 -0.00029 0.00038
Cl8 0.00011 0.00028 -0.00043
Cl9 0.00006 -0.00321 -0.00238
Cl10 -0.00011 -0.00040 -0.00033
Cl11 -0.00300 -0.00321 -0.00029
Cl12 0.00009 -0.00023 -0.00108
Cl13 -0.00036 -0.00004 -0.00057
Cl14 0.00006 0.00016 -0.00052
Cl15 -0.00010 -0.00059 -0.00113
Cl16 -0.00032 0.00009 -0.00056
Cl17 -0.00009 -0.00084 -0.00059
Cl18 -0.00022 -0.00038 -0.00090
Cl19 -0.00035 0.00023 -0.00042
Cl20 -0.00025 -0.00005 -0.00014
Cl21 -0.00018 0.00007 -0.00100
Cl22 -0.00043 0.00035 -0.00092
Cl23 -0.00015 -0.00037 -0.00075
Cl24 0.00359 -0.00034 -0.00242
Cl25 0.00001 -0.00113 0.00045
Cl26 0.00006 -0.00042 0.00025
Cl27 0.00420 0.04012 0.05933
Cl28 0.00015 -0.00057 -0.00010
Cl29 0.00040 0.00027 0.00101
Cl30 -0.00368 -0.00031 0.00009
Cl31 0.00001 -0.00042 0.00044
Cl32 -0.00025 -0.00017 0.00066
Cl33 -0.00138 0.00123 0.00150
Cl34 0.00292 -0.00167 0.00299
Cl35 -0.00388 0.00227 -0.00353
Cl36 0.00713 -0.00100 -0.00101
Rb1 -0.00023 0.00057 -0.00057
Rb2 0.00019 -0.00006 0.00040
Rb3 -0.00019 -0.00014 0.00111
Rb4 0.00015 -0.00022 -0.00222
V1 -0.00006 0.00001 0.00005
V2 0.00132 0.00124 0.00119
V3 -0.00043 0.00056 -0.00113
V4 0.00024 0.00044 0.00116
V5 0.00091 0.00016 0.00088
V6 0.00046 0.00040 0.00184
V7 0.00017 -0.00015 0.00059
V8 0.00062 -0.00104 0.00085
V9 -0.00033 0.00083 -0.00041
V10 -0.00818 -0.00242 -0.01034
V11 0.00006 0.00060 0.00004
V12 0.00330 -0.02784 -0.03196
Tl1 0.00069 -0.00123 -0.00195
Tl2 -0.00049 0.00030 0.00107
Tl3 -0.00041 -0.00132 -0.00117
Tl4 0.00035 0.00159 -0.00075
K1 0.00026 0.00002 0.00087
K2 -0.00007 -0.00033 0.00013
K3 0.00026 0.00108 0.00036
K4 -0.00119 -0.00174 -0.00286

Cl28 moved by 0.01500 -0.00001 -0.00005; energy -139168.411107
Cl1 0.00007 0.00016 0.00054
Cl2 0.00016 -0.00033 0.00023
Cl3 0.00006 0.00000 0.00022
Cl4 0.00078 -0.00028 0.00025
Cl5 0.00009 0.00007 0.00000
Cl6 -0.00003 -0.00001 0.00027
Cl7 0.00033 -0.00011 0.00063
Cl8 -0.00016 0.00007 -0.00006
Cl9 0.00010 -0.00003 0.00020
Cl10 0.00012 0.00012 0.00000
Cl11 0.00024 0.00008 0.00026
Cl12 0.00019 -0.00007 0.00003
Cl13 0.00502 -0.00226 -0.00511
Cl14 0.00114 0.00261 0.00192
Cl15 0.00019 0.00000 -0.00034
Cl16 0.00022 -0.00018 0.00016
Cl17 0.00560 -0.00076 0.00243
Cl18 -0.00084 0.00073 -0.00148
Cl19 0.00018 -0.00002 0.00011
Cl20 0.00398 0.00175 -0.00043
Cl21 -0.00036 0.00032 -0.00016
Cl22 -0.00015 0.00048 -0.00042
Cl23 -0.00023 -0.00011 -0.00013
Cl24 0.00014 0.00100 -0.00039
Cl25 0.00587 -0.00231 -0.00847
Cl26 0.00129 -0.00108 0.00477
Cl27 0.00006 0.00022 -0.00004
Cl28 -0.07761 -0.02021 0.02119
Cl29 -0.00024 0.00080 0.00236
Cl30 0.00046 0.00051 0.00006
Cl31 -0.00080 0.00285 -0.00411
Cl32 -0.00193 -0.00023 0.00069
Cl33 0.00001 0.00014 0.00001
Cl34 0.00032 0.00012 -0.00013
Cl35 0.00038 0.00016 -0.00052
Cl36 0.00007 0.00018 0.00031
Rb1 0.00040 0.00010 -0.00030
Rb2 0.00015 -0.00006 -0.00024
Rb3 -0.00026 -0.00029 0.00003
Rb4 0.00040 0.00039 0.00003
V1 -0.00023 0.00015 -0.00009
V2 -0.00014 0.00011 -0.00028
V3 -0.00038 0.00003 -0.00160
V4 0.00031 -0.00032 0.00023
V5 -0.00198 -0.00040 -0.00114
V6 0.00018 -0.00038 0.00076
V7 0.00011 0.00103 0.00054
V8 -0.00040 -0.00096 0.00052
V9 0.01160 0.00158 -0.00714
V10 -0.00017 -0.00052 0.00004
V11 0.04311 0.01411 -0.00786
V12 -0.00049 -0.00027 -0.00027
Tl1 -0.00048 -0.00045 -0.00079
Tl2 -0.00035 0.00000 -0.00011
Tl3 -0.00033 -0.00093 0.00034
Tl4 -0.00087 0.00014 0.00080
K1 0.00074 0.00024 -0.00013
K2 0.00097 0.00090 0.00052
K3 0.00221 0.00137 0.00116
K4 0.00128 0.00001 0.00009

Cl28 moved by -0.01500 0.00001 0.00005; energy -139168.411119
Cl1 0.00001 -0.00004 0.00016
Cl2 0.00014 -0.00013 0.00037
Cl3 0.00023 -0.00007 0.00036
Cl4 -0.00029 -0.00033 0.00052
Cl5 0.00011 0.00013 0.00029
Cl6 -0.00003 -0.00006 0.00033
Cl7 0.00003 -0.00004 0.00026
Cl8 0.00029 0.00021 -0.00008
Cl9 -0.00014 -0.00019 0.00041
Cl10 0.00035 0.00003 0.00030
Cl11 0.00004 -0.00030 0.00056
Cl12 0.00036 0.00012 -0.00026
Cl13 -0.00585 0.00219 0.00475
Cl14 -0.00120 -0.00288 -0.00246
Cl15 -0.00043 -0.00016 -0.00010
Cl16 -0.00103 -0.00007 -0.00024
Cl17 -0.00524 0.00016 -0.00314
Cl18 0.00034 -0.00097 0.00101
Cl19 -0.00083 -0.00013 -0.00037
Cl20 -0.00403 -0.00203 -0.00037
Cl21 -0.00011 0.00011 -0.00023
Cl22 -0.00015 -0.00017 -0.00037
Cl23 -0.00026 -0.00030 0.00009
Cl24 -0.00016 -0.00073 -0.00012
Cl25 -0.00568 0.00169 0.00837
Cl26 -0.00151 0.00068 -0.00476
Cl27 0.00009 0.00021 0.00014
Cl28 0.07490 0.01850 -0.02139
Cl29 0.00053 -0.00114 -0.00213
Cl30 -0.00033 0.00013 -0.00018
Cl31 0.00068 -0.00311 0.00416
Cl32 0.00148 0.00000 0.00022
Cl33 0.00015 -0.00022 -0.00012
Cl34 -0.00001 0.00015 -0.00013
Cl35 0.00015 0.00037 -0.00054
Cl36 -0.00010 0.00011 0.00037
Rb1 -0.00026 -0.00008 -0.00059
Rb2 0.00019 0.00021 0.00018
Rb3 -0.00017 -0.00033 0.00006
Rb4 -0.00006 -0.00020 -0.00068
V1 -0.00012 0.00014 -0.00020
V2 -0.00020 0.00025 -0.00043
V3 -0.00032 0.00085 0.00018
V4 -0.00054 0.00027 -0.00035
V5 0.00335 0.00067 0.00220
V6 0.00056 0.00075 0.00012
V7 0.00026 -0.00084 -0.00057
V8 0.00026 -0.00040 0.00053
V9 -0.01143 -0.00086 0.00761
V10 -0.00018 -0.00046 0.00007
V11 -0.03971 -0.01227 0.00777
V12 -0.00018 -0.00022 -0.00037
Tl1 -0.00008 0.00030 -0.00061
Tl2 0.00048 0.00035 -0.00058
Tl3 -0.00010 0.00082 0.00008
Tl4 0.00132 0.00073 -0.00100
K1 -0.00047 0.00001 0.00067
K2 -0.00085 -0.00073 0.00035
K3 -0.00230 -0.00064 -0.00038
K4 -0.00186 -0.00006 0.00024

Cl28 moved by 0.00461 0.01428 0.00000; energy -139168.411324
Cl1 0.00012 0.00004 0.00069
Cl2 0.00016 -0.00024 0.00040
Cl3 0.00005 0.00001 0.00011
Cl4 0.00041 -0.00044 0.00058
Cl5 0.00011 -0.00004 0.00023
Cl6 -0.00003 0.00008 0.00027
Cl7 0.00033 -0.00018 0.00052
Cl8 -0.00007 0.00012 0.00037
Cl9 -0.00002 -0.00002 0.00017
Cl10 0.00008 0.00021 -0.00016
Cl11 0.00041 0.00027 0.00011
Cl12 0.00014 -0.00005 -0.00019
Cl13 -0.00005 -0.00140 -0.00057
Cl14 0.00381 0.00295 0.00191
Cl15 0.00012 0.00005 -0.00040
Cl16 -0.00016 -0.00028 0.00031
Cl17 0.00044 -0.00222 0.00067
Cl18 0.00001 0.00191 -0.00415
Cl19 -0.00007 0.00006 0.00014
Cl20 0.00306 -0.00033 -0.00047
Cl21 -0.00033 0.00052 -0.00036
Cl22 -0.00009 0.00078 -0.00049
Cl23 -0.00012 -0.00001 -0.00033
Cl24 0.00071 0.00148 -0.00047
Cl25 -0.00188 -0.00266 0.00035
Cl26 -0.00011 -0.00122 -0.00010
Cl27 0.00001 0.00073 0.00020
Cl28 -0.04243 -0.03687 0.01514
Cl29 0.00078 0.00102 0.00498
Cl30 0.00023 0.00076 0.00009
Cl31 0.00430 0.00545 -0.00933
Cl32 -0.00084 -0.00167 0.00066
Cl33 0.00004 0.00059 -0.00001
Cl34 0.00005 0.00056 -0.00039
Cl35 0.00024 0.00078 -0.00053
Cl36 0.00010 0.00033 0.00033
Rb1 0.00041 -0.00018 0.00016
Rb2 0.00014 -0.00022 -0.00029
Rb3 -0.00020 -0.00052 0.00010
Rb4 0.00038 0.00013 -0.00055
V1 -0.00025 0.00023 -0.00056
V2 -0.00010 0.00005 -0.00001
V3 -0.00072 0.00133 -0.00138
V4 0.00047 -0.00053 0.00058
V5 -0.00096 0.00077 -0.00052
V6 -0.00007 -0.00077 0.00105
V7 0.00020 0.00049 -0.00018
V8 -0.00064 -0.00143 0.00056
V9 0.00467 0.01021 -0.00509
V10 -0.00005 -0.00116 0.00002
V11 0.02624 0.01812 -0.00539
V12 -0.00045 -0.00067 -0.00023
Tl1 -0.00060 -0.00078 -0.00093
Tl2 -0.00026 0.00045 -0.00014
Tl3 -0.00039 -0.00138 0.00041
Tl4 -0.00043 0.00082 0.00064
K1 0.00044 0.00074 -0.00009
K2 0.00059 0.00123 0.00025
K3 0.00153 0.00186 0.00094
K4 0.00060 0.00012 0.00038

Cl28 moved by -0.00461 -0.01428 0.00000; energy -139168.411334
Cl1 -0.00004 0.00008 0.00000
Cl2 0.00013 -0.00023 0.00019
Cl3 0.00023 -0.00009 0.00047
Cl4 0.00007 -0.00016 0.00020
Cl5 0.00008 0.00024 0.00006
Cl6 -0.00003 -0.00015 0.00033
Cl7 0.00003 0.00003 0.00038
Cl8 0.00019 0.00015 -0.00051
Cl9 -0.00002 -0.00020 0.00044
Cl10 0.00039 -0.00007 0.00047
Cl11 -0.00012 -0.00049 0.00072
Cl12 0.00042 0.00009 -0.00003
Cl13 -0.00063 0.00127 0.00002
Cl14 -0.00376 -0.00316 -0.00243
Cl15 -0.00036 -0.00019 -0.00005
Cl16 -0.00065 0.00003 -0.00040
Cl17 -0.00022 0.00162 -0.00143
Cl18 -0.00053 -0.00219 0.00378
Cl19 -0.00058 -0.00021 -0.00040
Cl20 -0.00312 0.00000 -0.00033
Cl21 -0.00015 -0.00010 -0.00002
Cl22 -0.00021 -0.00047 -0.00030
Cl23 -0.00037 -0.00040 0.00030
Cl24 -0.00075 -0.00124 -0.00004
Cl25 0.00189 0.00210 -0.00024
Cl26 -0.00006 0.00080 0.00022
Cl27 0.00014 -0.00030 -0.00010
Cl28 0.04116 0.03592 -0.01562
Cl29 -0.00052 -0.00140 -0.00486
Cl30 -0.00010 -0.00012 -0.00021
Cl31 -0.00423 -0.00556 0.00913
Cl32 0.00040 0.00144 0.00025
Cl33 0.00011 -0.00068 -0.00009
Cl34 0.00025 -0.00030 0.00013
Cl35 0.00029 -0.00025 -0.00053
Cl36 -0.00013 -0.00003 0.00035
Rb1 -0.00026 0.00020 -0.00105
Rb2 0.00020 0.00037 0.00023
Rb3 -0.00023 -0.00010 -0.00001
Rb4 -0.00004 0.00007 -0.00010
V1 -0.00009 0.00006 0.00027
V2 -0.00024 0.00032 -0.00070
V3 0.00003 -0.00048 -0.00004
V4 -0.00070 0.00049 -0.00071
V5 0.00231 -0.00047 0.00159
V6 0.00081 0.00114 -0.00018
V7 0.00018 -0.00028 0.00016
V8 0.00051 0.00006 0.00049
V9 -0.00444 -0.00955 0.00560
V10 -0.00031 0.00018 0.00009
V11 -0.02461 -0.01728 0.00564
V12 -0.00022 0.00018 -0.00041
Tl1 0.00004 0.00063 -0.00047
Tl2 0.00039 -0.00010 -0.00054
Tl3 -0.00004 0.00128 0.00001
Tl4 0.00086 0.00006 -0.00084
K1 -0.00018 -0.00049 0.00063
K2 -0.00051 -0.00088 0.00064
K3 -0.00140 -0.00103 -0.00012
K4 -0.00117 -0.00019 -0.00004

Cl28 moved by 0.00334 0.00525 0.01365; energy -139168.411172
Cl1 0.00025 0.00055 0.00130
Cl2 0.00009 0.00006 0.00091
Cl3 0.00020 0.00008 0.00086
Cl4 0.00058 -0.00007 0.00097
Cl5 0.00024 0.00032 0.00068
Cl6 -0.00008 0.00011 0.00059
Cl7 0.00059 -0.00016 0.00122
Cl8 0.00003 0.00040 0.00074
Cl9 0.00000 -0.00035 0.00059
Cl10 0.00032 -0.00033 0.00064
Cl11 0.00005 -0.00021 0.00038
Cl12 0.00031 -0.00017 0.00030
Cl13 -0.00410 0.00078 0.00199
Cl14 0.00409 0.00335 0.00051
Cl15 -0.00008 -0.00029 -0.00043
Cl16 -0.00039 0.00006 0.00069
Cl17 0.00411 -0.00069 0.00010
Cl18 -0.00113 -0.00356 0.00315
Cl19 -0.00015 0.00039 -0.00002
Cl20 0.00165 0.00003 -0.00266
Cl21 -0.00017 0.00006 -0.00014
Cl22 -0.00019 0.00038 -0.00055
Cl23 -0.00036 -0.00059 0.00042
Cl24 0.00012 0.00052 -0.00079
Cl25 -0.00637 -0.00049 0.00156
Cl26 0.00336 -0.00175 0.00316
Cl27 0.00000 0.00055 -0.00014
Cl28 -0.00469 -0.00731 -0.07029
Cl29 0.00205 0.00367 0.00496
Cl30 0.00010 0.00066 -0.00036
Cl31 -0.00246 -0.00296 -0.00137
Cl32 -0.00042 -0.00060 0.00451
Cl33 0.00006 0.00010 -0.00042
Cl34 0.00017 0.00016 -0.00047
Cl35 0.00030 0.00046 -0.00081
Cl36 0.00014 0.00026 0.00035
Rb1 0.00009 0.00074 -0.00079
Rb2 0.00017 -0.00015 -0.00100
Rb3 -0.00025 -0.00029 -0.00026
Rb4 0.00059 -0.00056 -0.00096
V1 -0.00054 -0.00021 -0.00135
V2 -0.00028 0.00030 -0.00084
V3 -0.00180 0.00008 -0.00265
V4 -0.00062 0.00055 -0.00105
V5 -0.00011 -0.00045 0.00059
V6 0.00058 0.00080 0.00098
V7 0.00008 -0.00058 -0.00116
V8 -0.00015 -0.00085 0.00118
V9 -0.00298 0.00163 0.04501
V10 -0.00007 -0.00075 0.00037
V11 0.00639 0.00494 0.00825
V12 -0.00033 -0.00035 -0.00035
Tl1 -0.00081 -0.00120 -0.00104
Tl2 0.00026 0.00051 -0.00111
Tl3 -0.00035 -0.00080 0.00109
Tl4 -0.00004 0.00119 -0.00020
K1 -0.00028 0.00000 -0.00213
K2 0.00065 -0.00051 0.00160
K3 0.00197 0.00155 0.00231
K4 -0.00028 0.00101 0.00143

Cl28 moved by -0.00334 -0.00525 -0.01365; energy -139168.411167
Cl1 -0.00017 -0.00043 -0.00060
Cl2 0.00021 -0.00052 -0.00031
Cl3 0.00009 -0.00016 -0.00027
Cl4 -0.00009 -0.00054 -0.00019
Cl5 -0.00005 -0.00012 -0.00039
Cl6 0.00002 -0.00018 0.00001
Cl7 -0.00024 0.00002 -0.00033
Cl8 0.00009 -0.00013 -0.00089
Cl9 -0.00004 0.00013 0.00002
Cl10 0.00015 0.00047 -0.00034
Cl11 0.00024 -0.00001 0.00044
Cl12 0.00025 0.00021 -0.00053
Cl13 0.00333 -0.00091 -0.00250
Cl14 -0.00402 -0.00354 -0.00106
Cl15 -0.00017 0.00014 -0.00002
Cl16 -0.00041 -0.00031 -0.00078
Cl17 -0.00378 0.00009 -0.00087
Cl18 0.00059 0.00325 -0.00356
Cl19 -0.00050 -0.00054 -0.00024
Cl20 -0.00175 -0.00036 0.00186
Cl21 -0.00030 0.00036 -0.00024
Cl22 -0.00011 -0.00007 -0.00024
Cl23 -0.00013 0.00018 -0.00046
Cl24 -0.00014 -0.00025 0.00028
Cl25 0.00647 -0.00008 -0.00147
Cl26 -0.00360 0.00136 -0.00309
Cl27 0.00015 -0.00011 0.00025
Cl28 0.00452 0.00668 0.07313
Cl29 -0.00181 -0.00410 -0.00485
Cl30 0.00003 -0.00001 0.00025
Cl31 0.00237 0.00268 0.00148
Cl32 -0.00002 0.00039 -0.00369
Cl33 0.00010 -0.00018 0.00031
Cl34 0.00013 0.00010 0.00021
Cl35 0.00023 0.00007 -0.00025
Cl36 -0.00017 0.00003 0.00033
Rb1 0.00006 -0.00073 -0.00010
Rb2 0.00017 0.00030 0.00096
Rb3 -0.00019 -0.00033 0.00036
Rb4 -0.00025 0.00077 0.00030
V1 0.00020 0.00050 0.00106
V2 -0.00007 0.00006 0.00012
V3 0.00113 0.00079 0.00124
V4 0.00039 -0.00060 0.00093
V5 0.00145 0.00074 0.00049
V6 0.00016 -0.00043 -0.00009
V7 0.00031 0.00079 0.00113
V8 0.00001 -0.00051 -0.00012
V9 0.00374 -0.00060 -0.04814
V10 -0.00028 -0.00024 -0.00026
V11 -0.00632 -0.00455 -0.00776
V12 -0.00034 -0.00015 -0.00029
Tl1 0.00026 0.00106 -0.00036
Tl2 -0.00013 -0.00016 0.00043
Tl3 -0.00009 0.00069 -0.00067
Tl4 0.00049 -0.00032 -0.00001
K1 0.00055 0.00026 0.00264
K2 -0.00051 0.00070 -0.00073
K3 -0.00178 -0.00070 -0.00145
K4 -0.00032 -0.00100 -0.00109

Cl29 moved by 0.01500 -0.00001 -0.00005; energy -139168.411362
Cl1 -0.00044 0.00057 0.00169
Cl2 0.00062 -0.00026 0.00038
Cl3 0.00006 0.00092 0.00137
Cl4 0.00523 -0.00152 0.00373
Cl5 0.00047 0.00020 0.00027
Cl6 -0.00039 -0.00023 0.00028
Cl7 0.00001 -0.00139 0.00233
Cl8 0.00013 0.00019 0.00029
Cl9 0.00002 -0.00010 0.00022
Cl10 0.00032 0.00037 0.00004
Cl11 -0.00022 0.00039 0.00024
Cl12 0.00022 0.00003 -0.00002
Cl13 -0.00038 -0.00010 -0.00014
Cl14 0.00009 0.00012 0.00008
Cl15 -0.00012 -0.00005 -0.00025
Cl16 -0.00041 -0.00012 0.00009
Cl17 0.00045 -0.00033 -0.00001
Cl18 -0.00029 -0.00023 0.00000
Cl19 -0.00023 -0.00002 -0.00002
Cl20 0.00041 0.00007 -0.00032
Cl21 -0.00027 0.00024 -0.00012
Cl22 -0.00021 0.00020 -0.00037
Cl23 -0.00029 -0.00020 0.00002
Cl24 -0.00074 0.00060 -0.00119
Cl25 0.00549 0.00315 0.00160
Cl26 -0.00079 -0.00623 -0.00008
Cl27 0.00209 -0.00313 0.00056
Cl28 -0.00033 0.00056 0.00159
Cl29 -0.04329 -0.00775 -0.01934
Cl30 0.00061 0.00063 -0.00026
Cl31 -0.00002 0.00245 0.00057
Cl32 -0.00090 0.00458 -0.00438
Cl33 0.00024 0.00040 -0.00055
Cl34 0.00028 -0.00010 -0.00026
Cl35 0.00041 0.00029 -0.00055
Cl36 0.00121 0.00042 0.00019
Rb1 0.00037 -0.00046 -0.00029
Rb2 0.00043 0.00013 0.00010
Rb3 -0.00036 -0.00024 -0.00009
Rb4 0.00119 0.00038 -0.00066
V1 -0.00061 -0.00008 -0.00142
V2 0.00018 -0.00006 -0.00048
V3 0.01589 -0.00996 0.01230
V4 -0.00003 -0.00039 -0.00038
V5 0.00041 0.00005 0.00031
V6 0.00036 0.00025 0.00044
V7 -0.00003 0.00012 -0.00019
V8 0.00001 -0.00085 0.00083
V9 0.01373 0.01393 0.00158
V10 -0.00104 -0.00066 0.00023
V11 -0.00057 -0.00065 -0.00110
V12 -0.00052 0.00006 0.00025
Tl1 0.00202 0.00231 0.00067
Tl2 -0.00002 0.00020 -0.00047
Tl3 -0.00009 -0.00016 0.00019
Tl4 -0.00085 0.00040 0.00058
K1 0.00018 0.00006 -0.00018
K2 0.00028 -0.00023 0.00031
K3 0.00086 0.00058 0.00064
K4 -0.00075 0.00061 -0.00085

Cl29 moved by -0.01500 0.00001 0.00005; energy -139168.411359
Cl1 0.00054 -0.00044 -0.00097
Cl2 -0.00033 -0.00020 0.00021
Cl3 0.00023 -0.00101 -0.00080
Cl4 -0.00487 0.00096 -0.00307
Cl5 -0.00027 0.00000 0.00001
Cl6 0.00033 0.00017 0.00031
Cl7 0.00036 0.00125 -0.00144
Cl8 0.00000 0.00008 -0.00043
Cl9 -0.00006 -0.00012 0.00038
Cl10 0.00014 -0.00023 0.00026
Cl11 0.00052 -0.00062 0.00058
Cl12 0.00034 0.00001 -0.00020
Cl13 -0.00033 -0.00003 -0.00037
Cl14 -0.00012 -0.00039 -0.00063
Cl15 -0.00012 -0.00010 -0.00020
Cl16 -0.00040 -0.00013 -0.00018
Cl17 -0.00018 -0.00026 -0.00074
Cl18 -0.00022 -0.00002 -0.00045
Cl19 -0.00041 -0.00013 -0.00024
Cl20 -0.00050 -0.00039 -0.00047
Cl21 -0.00021 0.00018 -0.00027
Cl22 -0.00009 0.00011 -0.00042
Cl23 -0.00020 -0.00021 -0.00005
Cl24 0.00072 -0.00031 0.00065
Cl25 -0.00526 -0.00362 -0.00151
Cl26 0.00061 0.00581 0.00016
Cl27 -0.00192 0.00350 -0.00044
Cl28 0.00044 -0.00103 -0.00219
Cl29 0.04345 0.00657 0.02009
Cl30 -0.00049 0.00002 0.00016
Cl31 -0.00004 -0.00267 -0.00056
Cl32 0.00042 -0.00480 0.00527
Cl33 -0.00008 -0.00049 0.00046
Cl34 0.00003 0.00036 0.00000
Cl35 0.00012 0.00023 -0.00052
Cl36 -0.00125 -0.00013 0.00049
Rb1 -0.00022 0.00048 -0.00060
Rb2 -0.00009 0.00002 -0.00016
Rb3 -0.00008 -0.00037 0.00018
Rb4 -0.00068 -0.00021 -0.00010
V1 0.00024 0.00037 0.00114
V2 -0.00053 0.00043 -0.00022
V3 -0.01670 0.01116 -0.01416
V4 -0.00021 0.00035 0.00027
V5 0.00094 0.00024 0.00076
V6 0.00038 0.00012 0.00044
V7 0.00041 0.00009 0.00017
V8 -0.00015 -0.00052 0.00022
V9 -0.01329 -0.01268 -0.00123
V10 0.00068 -0.00032 -0.00013
V11 0.00071 0.00105 0.00157
V12 -0.00015 -0.00055 -0.00088
Tl1 -0.00261 -0.00257 -0.00210
Tl2 0.00015 0.00015 -0.00021
Tl3 -0.00034 0.00006 0.00022
Tl4 0.00127 0.00046 -0.00077
K1 0.00009 0.00019 0.00072
K2 -0.00014 0.00039 0.00055
K3 -0.00065 0.00032 0.00028
K4 0.00014 -0.00060 0.00116

Cl29 moved by 0.00461 0.01428 0.00000; energy -139168.410942
Cl1 0.00059 -0.00204 0.00187
Cl2 0.00039 -0.00055 0.00018
Cl3 0.00003 0.00210 0.00264
Cl4 0.00105 -0.00259 0.00166
Cl5 0.00020 -0.00033 0.00046
Cl6 -0.00034 0.00043 0.00078
Cl7 -0.00132 -0.00096 -0.00116
Cl8 0.00008 0.00005 0.00002
Cl9 -0.00018 0.00065 0.00039
Cl10 0.00030 0.00107 -0.00030
Cl11 -0.00032 0.00138 0.00020
Cl12 0.00017 0.00017 0.00012
Cl13 -0.00044 -0.00007 0.00014
Cl14 0.00024 0.00040 0.00024
Cl15 0.00001 -0.00027 -0.00044
Cl16 -0.00041 -0.00025 0.00029
Cl17 0.00048 -0.00059 0.00019
Cl18 -0.00034 -0.00046 0.00004
Cl19 -0.00029 0.00020 -0.00016
Cl20 0.00022 0.00028 0.00007
Cl21 -0.00037 0.00038 -0.00035
Cl22 -0.00014 0.00055 -0.00084
Cl23 -0.00016 0.00003 -0.00033
Cl24 0.00052 0.00222 -0.00498
Cl25 0.00424 -0.00032 0.00116
Cl26 -0.00555 0.00858 -0.00146
Cl27 -0.00253 0.00305 -0.00096
Cl28 0.00088 0.00091 0.00377
Cl29 -0.02061 -0.09809 0.01360
Cl30 0.00060 0.00002 -0.00052
Cl31 0.00238 0.00354 0.00149
Cl32 0.00210 0.00587 -0.00705
Cl33 0.00021 0.00095 -0.00116
Cl34 -0.00001 0.00140 -0.00036
Cl35 0.00036 0.00045 -0.00096
Cl36 0.00247 0.00124 0.00024
Rb1 0.00009 -0.00198 0.00017
Rb2 0.00025 0.00010 0.00073
Rb3 -0.00018 -0.00057 0.00041
Rb4 0.00075 0.00193 -0.00057
V1 -0.00010 0.00124 -0.00018
V2 0.00033 -0.00112 -0.00078
V3 -0.00461 0.02370 -0.01475
V4 -0.00001 -0.00096 -0.00049
V5 0.00043 -0.00005 -0.00011
V6 0.00035 0.00045 0.00155
V7 0.00010 0.00032 -0.00027
V8 -0.00054 -0.00091 0.00123
V9 0.01824 0.04748 0.00368
V10 -0.00002 -0.00115 0.00084
V11 -0.00150 -0.00028 -0.00149
V12 -0.00064 -0.00168 -0.00036
Tl1 0.00167 0.00280 0.00057
Tl2 0.00009 0.00025 -0.00080
Tl3 -0.00016 -0.00138 0.00069
Tl4 0.00035 -0.00047 0.00082
K1 0.00018 0.00034 -0.00045
K2 0.00030 -0.00094 0.00005
K3 0.00023 0.00237 0.00058
K4 -0.00002 0.00109 0.00040

Cl29 moved by -0.00461 -0.01428 0.00000; energy -139168.410965
Cl1 -0.00049 0.00219 -0.00114
Cl2 -0.00009 0.00008 0.00042
Cl3 0.00026 -0.00222 -0.00211
Cl4 -0.00053 0.00200 -0.00087
Cl5 -0.00001 0.00054 -0.00018
Cl6 0.00028 -0.00050 -0.00019
Cl7 0.00167 0.00080 0.00207
Cl8 0.00004 0.00022 -0.00016
Cl9 0.00014 -0.00088 0.00022
Cl10 0.00017 -0.00093 0.00060
Cl11 0.00062 -0.00162 0.00062
Cl12 0.00039 -0.00012 -0.00036
Cl13 -0.00026 -0.00006 -0.00066
Cl14 -0.00026 -0.00067 -0.00079
Cl15 -0.00026 0.00013 -0.00001
Cl16 -0.00039 0.00000 -0.00038
Cl17 -0.00021 -0.00001 -0.00095
Cl18 -0.00018 0.00022 -0.00050
Cl19 -0.00035 -0.00035 -0.00009
Cl20 -0.00031 -0.00061 -0.00086
Cl21 -0.00010 0.00004 -0.00003
Cl22 -0.00015 -0.00024 0.00006
Cl23 -0.00034 -0.00044 0.00030
Cl24 -0.00055 -0.00197 0.00458
Cl25 -0.00416 -0.00029 -0.00111
Cl26 0.00525 -0.00888 0.00154
Cl27 0.00275 -0.00266 0.00109
Cl28 -0.00076 -0.00140 -0.00435
Cl29 0.01968 0.09398 -0.01342
Cl30 -0.00047 0.00064 0.00042
Cl31 -0.00239 -0.00372 -0.00145
Cl32 -0.00252 -0.00602 0.00781
Cl33 -0.00006 -0.00104 0.00108
Cl34 0.00032 -0.00115 0.00011
Cl35 0.00017 0.00008 -0.00010
Cl36 -0.00256 -0.00097 0.00045
Rb1 0.00007 0.00202 -0.00105
Rb2 0.00010 0.00005 -0.00079
Rb3 -0.00026 -0.00005 -0.00032
Rb4 -0.00040 -0.00176 -0.00009
V1 -0.00026 -0.00096 -0.00012
V2 -0.00069 0.00150 0.00008
V3 0.00358 -0.02264 0.01285
V4 -0.00022 0.00093 0.00039
V5 0.00092 0.00034 0.00118
V6 0.00040 -0.00009 -0.00068
V7 0.00028 -0.00011 0.00025
V8 0.00040 -0.00046 -0.00019
V9 -0.01618 -0.04291 -0.00280
V10 -0.00033 0.00017 -0.00075
V11 0.00162 0.00071 0.00196
V12 -0.00003 0.00120 -0.00028
Tl1 -0.00245 -0.00327 -0.00211
Tl2 0.00004 0.00010 0.00013
Tl3 -0.00028 0.00127 -0.00029
Tl4 0.00007 0.00136 -0.00102
K1 0.00009 -0.00010 0.00099
K2 -0.00016 0.00112 0.00081
K3 0.00002 -0.00150 0.00028
K4 -0.00058 -0.00109 -0.00007

Cl29 moved by 0.00334 0.00525 0.01365; energy -139168.411253
Cl1 0.00214 -0.00014 0.00598
Cl2 0.00051 -0.00032 0.00063
Cl3 0.00010 0.00117 0.00165
Cl4 0.00345 -0.00108 0.00099
Cl5 0.00050 0.00034 0.00066
Cl6 -0.00024 0.00051 0.00035
Cl7 0.00155 -0.00244 0.00162
Cl8 0.00026 0.00014 0.00071
Cl9 -0.00010 0.00009 0.00018
Cl10 0.00017 0.00021 0.00010
Cl11 -0.00017 0.00068 -0.00001
Cl12 0.00023 0.00008 0.00024
Cl13 -0.00049 0.00026 0.00048
Cl14 0.00026 0.00037 0.00031
Cl15 -0.00022 -0.00015 0.00011
Cl16 -0.00053 -0.00004 0.00058
Cl17 0.00046 -0.00024 0.00022
Cl18 -0.00021 -0.00026 0.00037
Cl19 -0.00018 0.00004 0.00023
Cl20 0.00029 0.00025 -0.00030
Cl21 -0.00011 0.00018 0.00017
Cl22 -0.00029 -0.00009 -0.00009
Cl23 -0.00027 -0.00023 0.00035
Cl24 -0.00122 -0.00293 0.00320
Cl25 0.00398 0.00082 0.00005
Cl26 -0.00320 0.00327 -0.00352
Cl27 0.00028 -0.00061 -0.00082
Cl28 0.00241 0.00441 0.00432
Cl29 -0.03001 -0.01835 -0.04893
Cl30 0.00019 -0.00015 -0.00061
Cl31 0.00150 0.00284 -0.00068
Cl32 -0.00251 -0.00376 -0.00069
Cl33 0.00024 0.00046 -0.00100
Cl34 0.00014 0.00049 -0.00046
Cl35 0.00024 0.00020 -0.00062
Cl36 0.00156 0.00082 -0.00009
Rb1 0.00008 -0.00054 0.00018
Rb2 0.00044 0.00038 -0.00061
Rb3 -0.00031 -0.00011 -0.00037
Rb4 -0.00067 0.00078 0.00137
V1 -0.00157 0.00032 -0.00111
V2 0.00008 -0.00045 -0.00053
V3 0.01143 -0.01003 0.02510
V4 -0.00020 -0.00039 -0.00090
V5 0.00042 -0.00024 -0.00031
V6 0.00033 0.00019 -0.00051
V7 -0.00006 -0.00010 -0.00094
V8 0.00058 -0.00027 0.00075
V9 0.00936 0.02121 0.00988
V10 -0.00055 -0.00051 0.00078
V11 -0.00165 -0.00067 -0.00060
V12 -0.00043 -0.00072 0.00062
Tl1 0.00215 0.00317 0.00188
Tl2 0.00010 -0.00005 -0.00101
Tl3 -0.00028 -0.00020 0.00044
Tl4 -0.00010 0.00033 0.00128
K1 0.00010 -0.00024 -0.00089
K2 0.00032 -0.00071 0.00009
K3 0.00095 0.00099 0.00058
K4 -0.00116 0.00099 -0.00085

Cl29 moved by -0.00334 -0.00525 -0.01365; energy -139168.411250
Cl1 -0.00212 0.00029 -0.00546
Cl2 -0.00022 -0.00015 -0.00004
Cl3 0.00019 -0.00127 -0.00108
Cl4 -0.00298 0.00049 -0.00021
Cl5 -0.00030 -0.00014 -0.00037
Cl6 0.00018 -0.00058 0.00024
Cl7 -0.00120 0.00232 -0.00072
Cl8 -0.00014 0.00014 -0.00086
Cl9 0.00006 -0.00031 0.00043
Cl10 0.00029 -0.00008 0.00020
Cl11 0.00047 -0.00091 0.00084
Cl12 0.00032 -0.00003 -0.00046
Cl13 -0.00022 -0.00039 -0.00099
Cl14 -0.00028 -0.00063 -0.00086
Cl15 -0.00002 0.00000 -0.00056
Cl16 -0.00027 -0.00021 -0.00067
Cl17 -0.00019 -0.00036 -0.00098
Cl18 -0.00030 0.00001 -0.00082
Cl19 -0.00047 -0.00018 -0.00049
Cl20 -0.00038 -0.00057 -0.00049
Cl21 -0.00036 0.00024 -0.00055
Cl22 -0.00001 0.00040 -0.00070
Cl23 -0.00022 -0.00018 -0.00039
Cl24 0.00117 0.00314 -0.00367
Cl25 -0.00386 -0.00139 -0.00002
Cl26 0.00301 -0.00377 0.00360
Cl27 -0.00016 0.00107 0.00091
Cl28 -0.00221 -0.00471 -0.00478
Cl29 0.03054 0.01631 0.04991
Cl30 -0.00005 0.00080 0.00050
Cl31 -0.00154 -0.00305 0.00067
Cl32 0.00203 0.00347 0.00164
Cl33 -0.00009 -0.00055 0.00091
Cl34 0.00017 -0.00024 0.00021
Cl35 0.00028 0.00034 -0.00044
Cl36 -0.00162 -0.00053 0.00077
Rb1 0.00008 0.00057 -0.00106
Rb2 -0.00010 -0.00024 0.00055
Rb3 -0.00013 -0.00050 0.00046
Rb4 0.00106 -0.00059 -0.00204
V1 0.00123 -0.00003 0.00081
V2 -0.00043 0.00082 -0.00018
V3 -0.01263 0.01171 -0.02728
V4 -0.00004 0.00035 0.00078
V5 0.00093 0.00052 0.00138
V6 0.00042 0.00017 0.00139
V7 0.00044 0.00030 0.00092
V8 -0.00072 -0.00110 0.00031
V9 -0.00860 -0.01944 -0.00958
V10 0.00021 -0.00048 -0.00068
V11 0.00177 0.00107 0.00109
V12 -0.00024 0.00022 -0.00127
Tl1 -0.00285 -0.00354 -0.00332
Tl2 0.00003 0.00040 0.00033
Tl3 -0.00016 0.00009 -0.00003
Tl4 0.00053 0.00055 -0.00148
K1 0.00016 0.00050 0.00143
K2 -0.00018 0.00087 0.00077
K3 -0.00072 -0.00010 0.00032
K4 0.00055 -0.00096 0.00117

Cl30 moved by 0.01500 -0.00001 -0.00005; energy -139168.411369
Cl1 0.00008 0.00043 0.00009
Cl2 0.00009 -0.00024 0.00031
Cl3 0.00010 -0.00063 -0.00024
Cl4 -0.00035 0.00005 -0.00044
Cl5 0.00004 0.00011 0.00023
Cl6 0.00076 -0.00025 0.00042
Cl7 0.00011 0.00000 0.00051
Cl8 -0.00005 0.00012 -0.00014
Cl9 0.00011 0.00003 0.00069
Cl10 0.00033 0.00001 0.00028
Cl11 0.00078 -0.00027 0.00061
Cl12 0.00031 0.00003 -0.00007
Cl13 -0.00041 0.00015 -0.00013
Cl14 0.00005 -0.00022 -0.00041
Cl15 -0.00055 0.00053 0.00153
Cl16 -0.00040 -0.00010 -0.00011
Cl17 -0.00009 -0.00051 -0.00053
Cl18 -0.00001 0.00006 -0.00017
Cl19 -0.00022 0.00011 -0.00027
Cl20 -0.00012 -0.00008 -0.00047
Cl21 0.00025 0.00011 -0.00013
Cl22 -0.00026 -0.00126 0.00152
Cl23 -0.00021 -0.00018 0.00030
Cl24 0.00533 -0.00125 0.00305
Cl25 0.00230 -0.00395 0.00076
Cl26 -0.00004 0.00008 0.00003
Cl27 0.00518 0.00357 0.00160
Cl28 0.00046 -0.00018 -0.00037
Cl29 0.00069 0.00021 -0.00004
Cl30 -0.04229 -0.00559 -0.02062
Cl31 0.00011 -0.00044 -0.00003
Cl32 -0.00007 -0.00006 0.00053
Cl33 -0.00071 -0.00542 -0.00028
Cl34 0.00021 0.00257 0.00046
Cl35 -0.00059 0.00512 -0.00542
Cl36 -0.00041 0.00093 0.00233
Rb1 0.00033 -0.00015 -0.00064
Rb2 0.00000 0.00017 -0.00013
Rb3 0.00004 -0.00019 0.00020
Rb4 -0.00033 0.00057 -0.00137
V1 -0.00006 0.00012 -0.00006
V2 -0.00055 0.00038 -0.00046
V3 -0.00031 0.00004 -0.00059
V4 -0.00035 0.00016 0.00000
V5 0.00081 0.00009 0.00060
V6 -0.00006 -0.00005 -0.00086
V7 0.00027 -0.00004 0.00001
V8 0.01674 -0.01139 0.01415
V9 -0.00067 0.00013 0.00004
V10 0.01315 0.01212 0.00117
V11 -0.00005 0.00061 0.00072
V12 -0.00112 -0.00096 -0.00182
Tl1 0.00037 0.00041 0.00003
Tl2 0.00009 -0.00006 -0.00074
Tl3 -0.00131 0.00010 0.00080
Tl4 0.00030 0.00046 -0.00030
K1 0.00007 0.00010 0.00037
K2 0.00042 -0.00017 0.00055
K3 0.00279 0.00347 0.00205
K4 -0.00102 0.00046 0.00093

Cl30 moved by -0.01500 0.00001 0.00005; energy -139168.411367
Cl1 0.00000 -0.00031 0.00060
Cl2 0.00021 -0.00023 0.00028
Cl3 0.00019 0.00054 0.00082
Cl4 0.00083 -0.00068 0.00124
Cl5 0.00016 0.00009 0.00006
Cl6 -0.00081 0.00017 0.00017
Cl7 0.00024 -0.00014 0.00039
Cl8 0.00017 0.00016 0.00000
Cl9 -0.00015 -0.00025 -0.00008
Cl10 0.00013 0.00014 0.00002
Cl11 -0.00049 0.00004 0.00022
Cl12 0.00025 0.00001 -0.00015
Cl13 -0.00030 -0.00028 -0.00038
Cl14 -0.00008 -0.00005 -0.00014
Cl15 0.00029 -0.00069 -0.00201
Cl16 -0.00040 -0.00015 0.00001
Cl17 0.00037 -0.00009 -0.00022
Cl18 -0.00051 -0.00031 -0.00028
Cl19 -0.00043 -0.00026 0.00001
Cl20 0.00002 -0.00024 -0.00031
Cl21 -0.00072 0.00031 -0.00025
Cl22 -0.00006 0.00156 -0.00231
Cl23 -0.00028 -0.00023 -0.00033
Cl24 -0.00523 0.00147 -0.00345
Cl25 -0.00223 0.00346 -0.00072
Cl26 -0.00017 -0.00050 0.00007
Cl27 -0.00516 -0.00324 -0.00153
Cl28 -0.00032 -0.00027 -0.00022
Cl29 -0.00041 -0.00056 0.00026
Cl30 0.04243 0.00706 0.01998
Cl31 -0.00016 0.00021 0.00005
Cl32 -0.00038 -0.00017 0.00035
Cl33 0.00084 0.00535 0.00019
Cl34 0.00012 -0.00233 -0.00071
Cl35 0.00115 -0.00460 0.00436
Cl36 0.00040 -0.00062 -0.00163
Rb1 -0.00018 0.00016 -0.00025
Rb2 0.00034 -0.00002 0.00008
Rb3 -0.00048 -0.00042 -0.00010
Rb4 0.00067 -0.00037 0.00073
V1 -0.00028 0.00018 -0.00023
V2 0.00020 -0.00001 -0.00025
V3 -0.00038 0.00083 -0.00082
V4 0.00012 -0.00021 -0.00011
V5 0.00054 0.00019 0.00047
V6 0.00083 0.00041 0.00173
V7 0.00010 0.00025 -0.00003
V8 -0.01674 0.00965 -0.01262
V9 0.00097 0.00062 0.00022
V10 -0.01364 -0.01360 -0.00115
V11 0.00017 -0.00020 -0.00025
V12 0.00043 0.00048 0.00119
Tl1 -0.00086 -0.00057 -0.00149
Tl2 0.00004 0.00041 0.00006
Tl3 0.00089 -0.00021 -0.00039
Tl4 0.00013 0.00041 0.00011
K1 0.00020 0.00015 0.00016
K2 -0.00028 0.00033 0.00031
K3 -0.00246 -0.00244 -0.00115
K4 0.00029 -0.00042 -0.00054

Cl30 moved by 0.00461 0.01428 0.00000; energy -139168.410975
Cl1 0.00018 -0.00018 0.00013
Cl2 -0.00001 -0.00015 0.00002
Cl3 0.00008 -0.00017 0.00036
Cl4 0.00099 0.00150 -0.00424
Cl5 0.00001 -0.00017 0.00015
Cl6 0.00028 -0.00029 0.00076
Cl7 0.00022 0.00031 0.00002
Cl8 0.00005 0.00027 -0.00049
Cl9 0.00018 0.00031 0.00078
Cl10 0.00025 0.00027 0.00012
Cl11 0.00049 0.00013 0.00086
Cl12 0.00024 -0.00006 0.00015
Cl13 -0.00036 0.00046 0.00027
Cl14 -0.00012 0.00050 -0.00023
Cl15 0.00064 -0.00194 0.00193
Cl16 -0.00036 -0.00002 0.00005
Cl17 -0.00007 0.00054 0.00020
Cl18 -0.00023 -0.00033 -0.00002
Cl19 -0.00019 0.00067 -0.00053
Cl20 -0.00001 0.00072 -0.00040
Cl21 0.00004 -0.00011 -0.00029
Cl22 -0.00152 -0.00084 -0.00177
Cl23 -0.00017 -0.00031 0.00008
Cl24 0.00124 -0.00205 0.00118
Cl25 -0.00334 0.00319 -0.00095
Cl26 -0.00013 0.00046 -0.00020
Cl27 0.00393 0.00017 0.00106
Cl28 0.00038 0.00017 -0.00016
Cl29 0.00060 -0.00047 -0.00035
Cl30 -0.01840 -0.09331 0.01381
Cl31 -0.00023 0.00104 -0.00005
Cl32 -0.00018 0.00011 0.00009
Cl33 -0.00477 0.00747 -0.00118
Cl34 0.00245 0.00338 0.00125
Cl35 0.00230 0.00611 -0.00783
Cl36 0.00042 0.00105 0.00406
Rb1 0.00031 -0.00081 -0.00086
Rb2 0.00018 -0.00009 0.00033
Rb3 -0.00011 -0.00019 0.00073
Rb4 0.00058 0.00105 0.00012
V1 -0.00020 0.00042 0.00120
V2 -0.00039 0.00009 -0.00084
V3 -0.00098 -0.00001 -0.00009
V4 -0.00017 0.00017 -0.00015
V5 0.00056 -0.00091 0.00025
V6 0.00024 0.00111 0.00025
V7 0.00024 -0.00028 0.00011
V8 -0.00464 0.02313 -0.01388
V9 0.00084 -0.00043 0.00036
V10 0.01626 0.04300 0.00248
V11 0.00023 -0.00124 -0.00012
V12 -0.00175 -0.00062 -0.00198
Tl1 -0.00054 0.00284 0.00012
Tl2 0.00008 0.00020 -0.00102
Tl3 -0.00024 -0.00059 0.00093
Tl4 0.00020 -0.00088 0.00026
K1 0.00019 0.00012 0.00005
K2 0.00021 -0.00132 0.00092
K3 0.00339 0.00522 0.00244
K4 0.00069 0.00160 -0.00026

Cl30 moved by -0.00461 -0.01428 0.00000; energy -139168.410946
Cl1 -0.00010 0.00030 0.00056
Cl2 0.00030 -0.00031 0.00057
Cl3 0.00021 0.00009 0.00023
Cl4 -0.00049 -0.00209 0.00491
Cl5 0.00018 0.00037 0.00013
Cl6 -0.00034 0.00023 -0.00016
Cl7 0.00013 -0.00045 0.00086
Cl8 0.00007 0.00001 0.00034
Cl9 -0.00022 -0.00052 -0.00017
Cl10 0.00022 -0.00012 0.00018
Cl11 -0.00020 -0.00034 -0.00003
Cl12 0.00032 0.00010 -0.00037
Cl13 -0.00035 -0.00058 -0.00077
Cl14 0.00009 -0.00076 -0.00032
Cl15 -0.00090 0.00177 -0.00241
Cl16 -0.00045 -0.00023 -0.00014
Cl17 0.00034 -0.00114 -0.00094
Cl18 -0.00028 0.00008 -0.00043
Cl19 -0.00046 -0.00081 0.00027
Cl20 -0.00009 -0.00103 -0.00038
Cl21 -0.00052 0.00053 -0.00010
Cl22 0.00122 0.00117 0.00098
Cl23 -0.00032 -0.00010 -0.00012
Cl24 -0.00129 0.00231 -0.00170
Cl25 0.00335 -0.00371 0.00098
Cl26 -0.00008 -0.00087 0.00029
Cl27 -0.00378 0.00030 -0.00095
Cl28 -0.00023 -0.00062 -0.00042
Cl29 -0.00032 0.00010 0.00056
Cl30 0.01967 0.09749 -0.01396
Cl31 0.00018 -0.00126 0.00006
Cl32 -0.00027 -0.00034 0.00079
Cl33 0.00501 -0.00767 0.00110
Cl34 -0.00218 -0.00318 -0.00153
Cl35 -0.00182 -0.00567 0.00689
Cl36 -0.00044 -0.00073 -0.00339
Rb1 -0.00017 0.00082 -0.00002
Rb2 0.00016 0.00024 -0.00037
Rb3 -0.00033 -0.00043 -0.00062
Rb4 -0.00024 -0.00083 -0.00078
V1 -0.00014 -0.00012 -0.00147
V2 0.00005 0.00027 0.00013
V3 0.00028 0.00088 -0.00131
V4 -0.00006 -0.00021 0.00003
V5 0.00079 0.00119 0.00081
V6 0.00051 -0.00074 0.00064
V7 0.00014 0.00048 -0.00014
V8 0.00483 -0.02464 0.01536
V9 -0.00054 0.00117 -0.00010
V10 -0.01831 -0.04768 -0.00295
V11 -0.00010 0.00163 0.00059
V12 0.00109 0.00011 0.00135
Tl1 0.00000 -0.00296 -0.00153
Tl2 0.00005 0.00016 0.00034
Tl3 -0.00018 0.00047 -0.00052
Tl4 0.00024 0.00174 -0.00045
K1 0.00008 0.00013 0.00048
K2 -0.00007 0.00147 -0.00006
K3 -0.00282 -0.00392 -0.00141
K4 -0.00130 -0.00156 0.00058

Cl30 moved by 0.00334 0.00525 0.01365; energy -139168.411266
Cl1 -0.00002 -0.00034 0.00078
Cl2 0.00024 -0.00031 0.00059
Cl3 0.00009 0.00067 0.00131
Cl4 -0.00073 -0.00268 0.00316
Cl5 0.00029 0.00019 0.00061
Cl6 -0.00033 0.00025 0.00114
Cl7 0.00010 -0.00031 0.00077
Cl8 0.00002 0.00003 0.00027
Cl9 0.00013 0.00029 0.00088
Cl10 0.00036 0.00019 0.00054
Cl11 0.00026 0.00052 0.00042
Cl12 0.00016 0.00014 0.00054
Cl13 -0.00033 0.00030 0.00014
Cl14 -0.00006 0.00000 -0.00044
Cl15 0.00231 -0.00010 0.00674
Cl16 -0.00043 -0.00006 0.00026
Cl17 -0.00007 0.00061 -0.00022
Cl18 0.00005 0.00020 0.00029
Cl19 -0.00036 -0.00008 -0.00015
Cl20 -0.00001 0.00021 -0.00075
Cl21 0.00014 0.00016 0.00024
Cl22 0.00140 -0.00236 0.00088
Cl23 -0.00001 -0.00016 0.00081
Cl24 0.00361 -0.00066 0.00047
Cl25 -0.00001 -0.00084 -0.00086
Cl26 -0.00011 -0.00002 -0.00025
Cl27 0.00348 0.00114 -0.00012
Cl28 0.00033 0.00003 -0.00063
Cl29 0.00017 -0.00063 -0.00043
Cl30 -0.03038 -0.01536 -0.04825
Cl31 -0.00008 0.00018 -0.00027
Cl32 -0.00028 -0.00016 0.00038
Cl33 -0.00270 0.00277 -0.00330
Cl34 0.00151 0.00271 -0.00095
Cl35 -0.00213 -0.00383 -0.00131
Cl36 0.00172 0.00414 0.00430
Rb1 0.00029 -0.00064 -0.00076
Rb2 0.00007 0.00034 -0.00050
Rb3 0.00008 0.00005 -0.00068
Rb4 -0.00048 0.00099 -0.00116
V1 -0.00036 0.00017 -0.00090
V2 -0.00027 -0.00034 -0.00123
V3 0.00007 0.00073 -0.00052
V4 -0.00033 -0.00038 -0.00109
V5 0.00056 -0.00040 0.00046
V6 -0.00121 0.00027 -0.00073
V7 0.00011 0.00002 -0.00056
V8 0.01194 -0.01084 0.02569
V9 0.00020 0.00028 0.00054
V10 0.00892 0.01967 0.00971
V11 0.00027 -0.00033 0.00106
V12 -0.00165 -0.00104 -0.00096
Tl1 0.00078 0.00052 -0.00063
Tl2 0.00004 -0.00069 -0.00192
Tl3 -0.00066 0.00012 0.00156
Tl4 0.00012 0.00022 0.00006
K1 0.00018 -0.00002 -0.00023
K2 0.00014 -0.00007 0.00099
K3 0.00299 0.00416 0.00294
K4 -0.00002 0.00036 0.00125

Cl30 moved by -0.00334 -0.00525 -0.01365; energy -139168.411264
Cl1 0.00011 0.00047 -0.00008
Cl2 0.00005 -0.00016 0.00000
Cl3 0.00020 -0.00075 -0.00073
Cl4 0.00124 0.00212 -0.00242
Cl5 -0.00010 0.00001 -0.00033
Cl6 0.00028 -0.00032 -0.00055
Cl7 0.00025 0.00017 0.00012
Cl8 0.00011 0.00024 -0.00042
Cl9 -0.00017 -0.00051 -0.00027
Cl10 0.00011 -0.00005 -0.00023
Cl11 0.00003 -0.00075 0.00041
Cl12 0.00040 -0.00010 -0.00077
Cl13 -0.00038 -0.00042 -0.00065
Cl14 0.00004 -0.00026 -0.00011
Cl15 -0.00249 -0.00008 -0.00701
Cl16 -0.00038 -0.00019 -0.00035
Cl17 0.00034 -0.00120 -0.00053
Cl18 -0.00056 -0.00044 -0.00075
Cl19 -0.00028 -0.00006 -0.00012
Cl20 -0.00008 -0.00053 -0.00004
Cl21 -0.00061 0.00026 -0.00063
Cl22 -0.00169 0.00264 -0.00167
Cl23 -0.00048 -0.00025 -0.00084
Cl24 -0.00362 0.00092 -0.00099
Cl25 0.00013 0.00023 0.00093
Cl26 -0.00010 -0.00039 0.00034
Cl27 -0.00335 -0.00071 0.00024
Cl28 -0.00019 -0.00049 0.00004
Cl29 0.00010 0.00027 0.00065
Cl30 0.03019 0.01759 0.04736
Cl31 0.00003 -0.00041 0.00028
Cl32 -0.00017 -0.00007 0.00050
Cl33 0.00283 -0.00278 0.00321
Cl34 -0.00121 -0.00247 0.00072
Cl35 0.00268 0.00442 0.00018
Cl36 -0.00180 -0.00398 -0.00373
Rb1 -0.00014 0.00066 -0.00013
Rb2 0.00027 -0.00020 0.00045
Rb3 -0.00051 -0.00066 0.00078
Rb4 0.00082 -0.00079 0.00051
V1 0.00001 0.00012 0.00062
V2 -0.00007 0.00071 0.00052
V3 -0.00076 0.00014 -0.00090
V4 0.00010 0.00034 0.00098
V5 0.00080 0.00068 0.00061
V6 0.00195 0.00010 0.00162
V7 0.00027 0.00018 0.00054
V8 -0.01156 0.00869 -0.02389
V9 0.00009 0.00047 -0.00028
V10 -0.00971 -0.02161 -0.00963
V11 -0.00014 0.00074 -0.00058
V12 0.00098 0.00055 0.00031
Tl1 -0.00130 -0.00069 -0.00081
Tl2 0.00009 0.00103 0.00124
Tl3 0.00023 -0.00023 -0.00115
Tl4 0.00032 0.00065 -0.00026
K1 0.00009 0.00027 0.00077
K2 0.00000 0.00023 -0.00013
K3 -0.00254 -0.00303 -0.00205
K4 -0.00062 -0.00033 -0.00091

Cl31 moved by 0.01500 -0.00001 -0.00005; energy -139168.411363
Cl1 0.00016 0.00023 0.00066
Cl2 0.00010 -0.00024 0.00033
Cl3 -0.00007 -0.00006 0.00043
Cl4 0.00087 -0.00063 0.00044
Cl5 0.00016 0.00010 0.00023
Cl6 0.00005 0.00013 0.00026
Cl7 0.00093 -0.00040 0.00028
Cl8 0.00003 0.00017 -0.00013
Cl9 0.00050 0.00029 0.00013
Cl10 -0.00015 0.00013 0.00009
Cl11 0.00219 0.00294 -0.00157
Cl12 0.00019 -0.00007 -0.00001
Cl13 0.00010 -0.00012 -0.00010
Cl14 -0.00043 0.00059 0.00135
Cl15 -0.00001 -0.00018 -0.00027
Cl16 -0.00031 -0.00009 0.00029
Cl17 -0.00006 -0.00167 0.00164
Cl18 -0.00028 -0.00004 -0.00039
Cl19 0.00000 0.00012 0.00002
Cl20 0.00494 -0.00143 0.00260
Cl21 -0.00029 0.00025 -0.00016
Cl22 -0.00021 0.00028 -0.00041
Cl23 -0.00023 -0.00023 0.00027
Cl24 -0.00004 0.00029 -0.00036
Cl25 -0.00069 -0.00639 -0.00043
Cl26 0.00586 0.00271 0.00202
Cl27 0.00018 0.00024 -0.00001
Cl28 -0.00065 0.00452 -0.00459
Cl29 0.00016 0.00231 0.00082
Cl30 0.00020 0.00007 -0.00005
Cl31 -0.04306 -0.00595 -0.02149
Cl32 -0.00053 0.00061 0.00216
Cl33 -0.00044 -0.00140 -0.00054
Cl34 0.00084 -0.00031 0.00004
Cl35 0.00032 0.00014 -0.00062
Cl36 0.00020 -0.00001 0.00035
Rb1 0.00284 -0.00145 0.00338
Rb2 0.00016 -0.00005 -0.00037
Rb3 -0.00024 -0.00030 0.00011
Rb4 0.00045 0.00008 -0.00024
V1 -0.00034 0.00026 -0.00013
V2 0.00000 0.00019 -0.00002
V3 -0.00117 -0.00017 -0.00203
V4 0.00015 -0.00008 -0.00011
V5 0.00015 -0.00021 -0.00079
V6 0.00032 0.00012 0.00038
V7 -0.00004 0.00008 -0.00012
V8 -0.00015 -0.00047 0.00081
V9 0.01545 0.01530 0.00248
V10 -0.00026 0.00004 0.00015
V11 0.01496 -0.01054 0.01241
V12 -0.00108 -0.00019 -0.00070
Tl1 -0.00035 -0.00038 -0.00085
Tl2 -0.00012 0.00029 -0.00044
Tl3 -0.00055 -0.00127 0.00001
Tl4 -0.00103 0.00070 0.00091
K1 0.00038 0.00020 0.00007
K2 0.00065 0.00024 0.00088
K3 -0.00067 0.00056 0.00079
K4 0.00009 0.00015 0.00014

Cl31 moved by -0.01500 0.00001 0.00005; energy -139168.411363
Cl1 -0.00008 -0.00011 0.00004
Cl2 0.00019 -0.00023 0.00026
Cl3 0.00036 -0.00002 0.00015
Cl4 -0.00038 0.00001 0.00033
Cl5 0.00003 0.00010 0.00005
Cl6 -0.00011 -0.00020 0.00034
Cl7 -0.00057 0.00025 0.00060
Cl8 0.00009 0.00010 -0.00002
Cl9 -0.00054 -0.00050 0.00047
Cl10 0.00061 0.00001 0.00021
Cl11 -0.00188 -0.00309 0.00235
Cl12 0.00037 0.00011 -0.00022
Cl13 -0.00081 -0.00001 -0.00041
Cl14 0.00039 -0.00086 -0.00193
Cl15 -0.00024 0.00004 -0.00018
Cl16 -0.00050 -0.00016 -0.00038
Cl17 0.00031 0.00106 -0.00238
Cl18 -0.00024 -0.00020 -0.00006
Cl19 -0.00064 -0.00027 -0.00028
Cl20 -0.00490 0.00105 -0.00329
Cl21 -0.00019 0.00017 -0.00022
Cl22 -0.00009 0.00003 -0.00038
Cl23 -0.00026 -0.00018 -0.00031
Cl24 0.00002 -0.00001 -0.00015
Cl25 0.00076 0.00581 0.00049
Cl26 -0.00618 -0.00323 -0.00196
Cl27 -0.00003 0.00020 0.00012
Cl28 0.00083 -0.00498 0.00400
Cl29 0.00013 -0.00268 -0.00060
Cl30 -0.00006 0.00058 -0.00006
Cl31 0.04298 0.00667 0.02129
Cl32 0.00010 -0.00082 -0.00125
Cl33 0.00061 0.00129 0.00043
Cl34 -0.00054 0.00058 -0.00030
Cl35 0.00021 0.00040 -0.00045
Cl36 -0.00023 0.00030 0.00033
Rb1 -0.00275 0.00154 -0.00442
Rb2 0.00018 0.00020 0.00032
Rb3 -0.00019 -0.00032 -0.00001
Rb4 -0.00011 0.00012 -0.00041
V1 0.00000 0.00004 -0.00015
V2 -0.00034 0.00018 -0.00069
V3 0.00046 0.00105 0.00062
V4 -0.00038 0.00004 0.00001
V5 0.00122 0.00049 0.00185
V6 0.00043 0.00024 0.00051
V7 0.00042 0.00013 0.00010
V8 0.00001 -0.00089 0.00025
V9 -0.01528 -0.01510 -0.00234
V10 -0.00010 -0.00103 -0.00004
V11 -0.01470 0.01060 -0.01149
V12 0.00041 -0.00031 0.00006
Tl1 -0.00020 0.00023 -0.00055
Tl2 0.00025 0.00006 -0.00024
Tl3 0.00012 0.00116 0.00040
Tl4 0.00155 0.00014 -0.00115
K1 -0.00011 0.00006 0.00047
K2 -0.00058 -0.00004 0.00006
K3 0.00094 0.00032 0.00005
K4 -0.00070 -0.00013 0.00018

Cl31 moved by 0.00461 0.01428 0.00000; energy -139168.410945
Cl1 0.00022 0.00046 0.00072
Cl2 0.00007 -0.00025 0.00050
Cl3 0.00008 0.00019 0.00006
Cl4 0.00053 -0.00027 0.00068
Cl5 0.00015 0.00027 0.00020
Cl6 0.00016 0.00058 -0.00009
Cl7 0.00060 -0.00039 0.00076
Cl8 0.00004 0.00008 0.00019
Cl9 -0.00001 -0.00023 0.00000
Cl10 0.00020 -0.00021 -0.00010
Cl11 0.00457 0.00446 -0.00297
Cl12 0.00029 0.00009 -0.00044
Cl13 -0.00015 -0.00035 -0.00044
Cl14 0.00072 -0.00193 0.00150
Cl15 -0.00012 0.00024 -0.00010
Cl16 -0.00038 -0.00018 -0.00002
Cl17 -0.00128 -0.00124 -0.00176
Cl18 -0.00019 0.00031 -0.00066
Cl19 -0.00020 -0.00043 0.00027
Cl20 0.00098 -0.00209 0.00087
Cl21 -0.00026 0.00032 -0.00019
Cl22 -0.00009 0.00027 -0.00010
Cl23 -0.00024 -0.00019 -0.00027
Cl24 0.00024 0.00078 -0.00030
Cl25 -0.00415 0.00703 -0.00070
Cl26 0.00392 -0.00050 0.00131
Cl27 0.00001 0.00094 0.00010
Cl28 0.00264 0.00577 -0.00695
Cl29 0.00256 0.00341 0.00170
Cl30 -0.00020 0.00150 -0.00015
Cl31 -0.01853 -0.09687 0.01469
Cl32 0.00042 0.00069 0.00411
Cl33 -0.00153 0.00701 0.00165
Cl34 -0.00006 0.00014 -0.00015
Cl35 0.00011 0.00051 -0.00029
Cl36 0.00016 0.00056 0.00019
Rb1 -0.00047 0.00098 -0.00122
Rb2 0.00014 0.00019 -0.00058
Rb3 -0.00024 -0.00021 -0.00007
Rb4 0.00044 -0.00081 -0.00087
V1 -0.00032 0.00011 -0.00055
V2 -0.00015 0.00020 0.00095
V3 -0.00171 0.00019 -0.00217
V4 0.00003 -0.00020 0.00035
V5 0.00070 0.00098 0.00053
V6 0.00024 -0.00025 0.00049
V7 0.00014 0.00028 -0.00016
V8 -0.00016 -0.00178 -0.00050
V9 0.01893 0.04953 0.00415
V10 0.00077 -0.00136 0.00014
V11 -0.00499 0.02240 -0.01402
V12 -0.00138 -0.00077 -0.00020
Tl1 -0.00069 -0.00192 -0.00053
Tl2 -0.00003 -0.00007 -0.00001
Tl3 -0.00165 -0.00125 -0.00116
Tl4 -0.00143 0.00289 0.00031
K1 0.00020 0.00017 0.00053
K2 0.00101 0.00112 -0.00064
K3 -0.00044 0.00014 0.00083
K4 -0.00014 -0.00106 0.00061

Cl31 moved by -0.00461 -0.01428 0.00000; energy -139168.410927
Cl1 -0.00014 -0.00033 -0.00003
Cl2 0.00022 -0.00021 0.00010
Cl3 0.00021 -0.00027 0.00052
Cl4 -0.00004 -0.00034 0.00009
Cl5 0.00005 -0.00007 0.00009
Cl6 -0.00021 -0.00064 0.00068
Cl7 -0.00025 0.00025 0.00013
Cl8 0.00009 0.00019 -0.00034
Cl9 -0.00003 0.00000 0.00061
Cl10 0.00026 0.00035 0.00040
Cl11 -0.00414 -0.00453 0.00367
Cl12 0.00027 -0.00004 0.00021
Cl13 -0.00056 0.00022 -0.00008
Cl14 -0.00076 0.00165 -0.00207
Cl15 -0.00013 -0.00038 -0.00034
Cl16 -0.00043 -0.00007 -0.00007
Cl17 0.00156 0.00066 0.00100
Cl18 -0.00032 -0.00055 0.00021
Cl19 -0.00044 0.00027 -0.00052
Cl20 -0.00109 0.00176 -0.00167
Cl21 -0.00021 0.00010 -0.00019
Cl22 -0.00021 0.00004 -0.00069
Cl23 -0.00025 -0.00022 0.00024
Cl24 -0.00027 -0.00050 -0.00020
Cl25 0.00433 -0.00773 0.00077
Cl26 -0.00413 0.00011 -0.00121
Cl27 0.00014 -0.00050 0.00001
Cl28 -0.00255 -0.00632 0.00650
Cl29 -0.00233 -0.00382 -0.00151
Cl30 0.00033 -0.00084 0.00004
Cl31 0.01993 0.10064 -0.01444
Cl32 -0.00086 -0.00089 -0.00323
Cl33 0.00162 -0.00687 -0.00169
Cl34 0.00036 0.00011 -0.00010
Cl35 0.00041 0.00002 -0.00076
Cl36 -0.00019 -0.00027 0.00049
Rb1 0.00063 -0.00097 0.00034
Rb2 0.00020 -0.00004 0.00052
Rb3 -0.00020 -0.00041 0.00016
Rb4 -0.00010 0.00101 0.00022
V1 -0.00002 0.00019 0.00027
V2 -0.00019 0.00017 -0.00164
V3 0.00103 0.00066 0.00077
V4 -0.00027 0.00016 -0.00046
V5 0.00066 -0.00069 0.00055
V6 0.00051 0.00061 0.00039
V7 0.00023 -0.00007 0.00014
V8 0.00002 0.00041 0.00153
V9 -0.02043 -0.05276 -0.00457
V10 -0.00112 0.00038 -0.00003
V11 0.00542 -0.02215 0.01491
V12 0.00069 0.00028 -0.00044
Tl1 0.00013 0.00176 -0.00085
Tl2 0.00016 0.00041 -0.00066
Tl3 0.00119 0.00113 0.00155
Tl4 0.00187 -0.00200 -0.00051
K1 0.00007 0.00009 0.00000
K2 -0.00087 -0.00093 0.00150
K3 0.00072 0.00072 0.00001
K4 -0.00047 0.00107 -0.00029

Cl31 moved by 0.00334 0.00525 0.01365; energy -139168.411249
Cl1 0.00027 0.00059 0.00093
Cl2 0.00005 0.00008 0.00087
Cl3 0.00004 -0.00021 0.00060
Cl4 0.00054 0.00020 0.00062
Cl5 0.00026 0.00021 0.00053
Cl6 -0.00005 -0.00003 0.00034
Cl7 0.00038 0.00011 0.00116
Cl8 -0.00006 0.00028 0.00073
Cl9 0.00022 -0.00067 0.00051
Cl10 0.00011 -0.00034 0.00066
Cl11 -0.00005 -0.00029 -0.00070
Cl12 0.00016 -0.00020 0.00030
Cl13 -0.00004 -0.00019 0.00023
Cl14 0.00251 -0.00032 0.00598
Cl15 0.00003 -0.00014 -0.00004
Cl16 -0.00013 -0.00016 0.00073
Cl17 0.00152 -0.00277 0.00094
Cl18 -0.00024 -0.00037 0.00012
Cl19 -0.00004 0.00019 0.00035
Cl20 0.00349 -0.00068 -0.00020
Cl21 -0.00021 0.00030 0.00012
Cl22 -0.00011 0.00046 -0.00020
Cl23 -0.00022 -0.00034 0.00066
Cl24 0.00001 0.00035 -0.00036
Cl25 -0.00231 0.00201 -0.00320
Cl26 0.00297 0.00085 -0.00003
Cl27 0.00005 0.00041 -0.00035
Cl28 -0.00281 -0.00507 -0.00085
Cl29 0.00154 0.00266 -0.00049
Cl30 -0.00006 0.00069 -0.00034
Cl31 -0.03130 -0.01598 -0.04996
Cl32 0.00177 0.00413 0.00463
Cl33 -0.00096 0.00366 -0.00015
Cl34 0.00026 0.00008 -0.00076
Cl35 0.00021 0.00045 -0.00063
Cl36 0.00010 0.00002 0.00004
Rb1 0.00395 -0.00182 0.00533
Rb2 0.00012 -0.00027 -0.00122
Rb3 -0.00019 -0.00035 -0.00048
Rb4 0.00047 -0.00052 -0.00049
V1 -0.00043 -0.00028 -0.00107
V2 -0.00008 0.00075 -0.00045
V3 -0.00176 -0.00050 -0.00142
V4 -0.00015 0.00030 -0.00089
V5 -0.00096 0.00014 -0.00046
V6 0.00020 0.00013 0.00000
V7 -0.00003 -0.00013 -0.00098
V8 -0.00007 -0.00105 0.00041
V9 0.01149 0.02394 0.01222
V10 0.00035 -0.00060 0.00063
V11 0.01018 -0.01006 0.02320
V12 -0.00041 -0.00009 0.00008
Tl1 -0.00056 -0.00075 -0.00045
Tl2 -0.00001 0.00053 -0.00093
Tl3 -0.00122 -0.00172 0.00051
Tl4 0.00063 0.00094 0.00114
K1 0.00040 0.00042 -0.00060
K2 0.00061 -0.00005 0.00131
K3 -0.00012 0.00072 0.00129
K4 -0.00021 0.00034 0.00052

Cl31 moved by -0.00334 -0.00525 -0.01365; energy -139168.411249
Cl1 -0.00019 -0.00047 -0.00023
Cl2 0.00024 -0.00055 -0.00028
Cl3 0.00025 0.00013 -0.00002
Cl4 -0.00006 -0.00081 0.00016
Cl5 -0.00006 -0.00001 -0.00025
Cl6 -0.00001 -0.00004 0.00026
Cl7 -0.00003 -0.00025 -0.00026
Cl8 0.00019 0.00000 -0.00088
Cl9 -0.00026 0.00045 0.00010
Cl10 0.00036 0.00049 -0.00036
Cl11 0.00031 0.00004 0.00154
Cl12 0.00040 0.00024 -0.00053
Cl13 -0.00066 0.00006 -0.00075
Cl14 -0.00247 0.00002 -0.00634
Cl15 -0.00027 0.00000 -0.00041
Cl16 -0.00067 -0.00009 -0.00082
Cl17 -0.00125 0.00214 -0.00170
Cl18 -0.00027 0.00013 -0.00057
Cl19 -0.00060 -0.00033 -0.00061
Cl20 -0.00356 0.00034 -0.00059
Cl21 -0.00026 0.00013 -0.00051
Cl22 -0.00019 -0.00014 -0.00059
Cl23 -0.00027 -0.00007 -0.00070
Cl24 -0.00003 -0.00008 -0.00015
Cl25 0.00238 -0.00251 0.00326
Cl26 -0.00319 -0.00127 0.00014
Cl27 0.00010 0.00002 0.00045
Cl28 0.00296 0.00467 0.00020
Cl29 -0.00128 -0.00303 0.00073
Cl30 0.00019 -0.00003 0.00023
Cl31 0.03155 0.01750 0.04949
Cl32 -0.00228 -0.00450 -0.00385
Cl33 0.00109 -0.00369 0.00002
Cl34 0.00005 0.00017 0.00050
Cl35 0.00031 0.00008 -0.00044
Cl36 -0.00013 0.00027 0.00065
Rb1 -0.00399 0.00200 -0.00647
Rb2 0.00022 0.00041 0.00117
Rb3 -0.00024 -0.00026 0.00058
Rb4 -0.00013 0.00072 -0.00016
V1 0.00009 0.00057 0.00078
V2 -0.00026 -0.00039 -0.00026
V3 0.00109 0.00137 0.00000
V4 -0.00008 -0.00035 0.00078
V5 0.00229 0.00016 0.00154
V6 0.00054 0.00023 0.00088
V7 0.00041 0.00034 0.00096
V8 -0.00007 -0.00032 0.00065
V9 -0.01169 -0.02429 -0.01201
V10 -0.00071 -0.00039 -0.00052
V11 -0.00958 0.00973 -0.02203
V12 -0.00026 -0.00040 -0.00072
Tl1 0.00000 0.00060 -0.00094
Tl2 0.00014 -0.00019 0.00025
Tl3 0.00078 0.00160 -0.00010
Tl4 -0.00017 -0.00007 -0.00136
K1 -0.00012 -0.00016 0.00113
K2 -0.00052 0.00024 -0.00038
K3 0.00039 0.00015 -0.00045
K4 -0.00040 -0.00033 -0.00019

Cl32 moved by 0.01500 -0.00001 -0.00005; energy -139168.411136
Cl1 0.00101 0.00274 0.00253
Cl2 0.00421 -0.00195 -0.00297
Cl3 0.00001 0.00029 0.00043
Cl4 0.00420 0.00167 0.00046
Cl5 0.00057 0.00029 0.00032
Cl6 -0.00015 0.00002 0.00032
Cl7 0.00554 -0.00062 0.00328
Cl8 0.00055 0.00013 0.00019
Cl9 0.00032 -0.00008 0.00021
Cl10 0.00222 0.00378 -0.00182
Cl11 0.00017 0.00013 0.00052
Cl12 0.00042 0.00027 -0.00030
Cl13 -0.00035 -0.00013 -0.00030
Cl14 0.00001 -0.00004 -0.00011
Cl15 -0.00009 -0.00009 -0.00027
Cl16 -0.00058 -0.00017 0.00000
Cl17 0.00021 -0.00026 -0.00016
Cl18 -0.00035 -0.00009 -0.00028
Cl19 -0.00033 -0.00008 -0.00022
Cl20 0.00045 -0.00012 -0.00037
Cl21 -0.00033 0.00021 -0.00033
Cl22 -0.00019 0.00018 -0.00039
Cl23 -0.00051 -0.00030 0.00003
Cl24 0.00000 0.00025 -0.00047
Cl25 0.00109 -0.00097 0.00436
Cl26 0.00595 -0.00222 -0.00725
Cl27 -0.00001 0.00019 0.00012
Cl28 -0.00164 -0.00033 -0.00008
Cl29 -0.00049 0.00250 -0.00326
Cl30 0.00022 0.00032 -0.00016
Cl31 -0.00035 0.00064 0.00199
Cl32 -0.07237 -0.01735 0.02033
Cl33 0.00007 0.00011 -0.00012
Cl34 0.00021 -0.00005 -0.00012
Cl35 0.00030 0.00027 -0.00055
Cl36 0.00021 0.00000 0.00040
Rb1 0.00149 -0.00143 -0.00076
Rb2 0.00118 0.00029 0.00111
Rb3 -0.00072 -0.00016 -0.00006
Rb4 0.00120 -0.00085 -0.00019
V1 -0.00244 -0.00050 -0.00176
V2 -0.00050 -0.00057 -0.00074
V3 0.04224 0.01423 -0.00808
V4 0.00054 -0.00041 0.00040
V5 0.00060 0.00010 0.00054
V6 0.00048 0.00021 0.00053
V7 0.00009 0.00080 0.00039
V8 -0.00014 -0.00073 0.00054
V9 0.01046 0.00125 -0.00728
V10 -0.00014 -0.00044 0.00005
V11 0.00005 -0.00022 -0.00047
V12 -0.00051 -0.00021 -0.00039
Tl1 -0.00045 -0.00111 -0.00057
Tl2 -0.00004 0.00016 -0.00036
Tl3 -0.00026 -0.00017 0.00019
Tl4 -0.00331 0.00017 -0.00058
K1 0.00017 -0.00015 -0.00006
K2 0.00025 0.00013 0.00048
K3 -0.00018 0.00028 0.00100
K4 -0.00014 0.00019 0.00011

Cl32 moved by -0.01500 0.00001 0.00005; energy -139168.411127
Cl1 -0.00089 -0.00262 -0.00184
Cl2 -0.00383 0.00144 0.00346
Cl3 0.00028 -0.00036 0.00016
Cl4 -0.00377 -0.00232 0.00033
Cl5 -0.00037 -0.00009 -0.00004
Cl6 0.00009 -0.00009 0.00028
Cl7 -0.00528 0.00048 -0.00243
Cl8 -0.00042 0.00014 -0.00034
Cl9 -0.00035 -0.00013 0.00039
Cl10 -0.00174 -0.00356 0.00208
Cl11 0.00012 -0.00034 0.00030
Cl12 0.00014 -0.00023 0.00007
Cl13 -0.00035 0.00000 -0.00021
Cl14 -0.00003 -0.00023 -0.00044
Cl15 -0.00015 -0.00005 -0.00019
Cl16 -0.00023 -0.00007 -0.00009
Cl17 0.00006 -0.00034 -0.00059
Cl18 -0.00016 -0.00015 -0.00017
Cl19 -0.00031 -0.00007 -0.00004
Cl20 -0.00054 -0.00020 -0.00041
Cl21 -0.00015 0.00021 -0.00005
Cl22 -0.00011 0.00014 -0.00040
Cl23 0.00002 -0.00011 -0.00006
Cl24 -0.00003 0.00002 -0.00004
Cl25 -0.00100 0.00038 -0.00423
Cl26 -0.00625 0.00183 0.00749
Cl27 0.00016 0.00025 -0.00001
Cl28 0.00177 -0.00013 -0.00052
Cl29 0.00082 -0.00282 0.00345
Cl30 -0.00009 0.00032 0.00004
Cl31 0.00027 -0.00088 -0.00199
Cl32 0.07518 0.01864 -0.01980
Cl33 0.00008 -0.00020 0.00001
Cl34 0.00010 0.00031 -0.00014
Cl35 0.00023 0.00026 -0.00051
Cl36 -0.00023 0.00029 0.00028
Rb1 -0.00133 0.00148 -0.00012
Rb2 -0.00081 -0.00015 -0.00116
Rb3 0.00028 -0.00046 0.00016
Rb4 -0.00082 0.00098 -0.00045
V1 0.00208 0.00080 0.00148
V2 0.00016 0.00092 0.00002
V3 -0.04628 -0.01487 0.00726
V4 -0.00076 0.00037 -0.00051
V5 0.00075 0.00019 0.00053
V6 0.00026 0.00015 0.00036
V7 0.00030 -0.00058 -0.00040
V8 -0.00001 -0.00064 0.00051
V9 -0.01005 -0.00050 0.00731
V10 -0.00022 -0.00054 0.00006
V11 0.00009 0.00062 0.00095
V12 -0.00016 -0.00029 -0.00025
Tl1 -0.00012 0.00096 -0.00083
Tl2 0.00017 0.00019 -0.00032
Tl3 -0.00017 0.00007 0.00022
Tl4 0.00372 0.00067 0.00037
K1 0.00010 0.00041 0.00059
K2 -0.00011 0.00004 0.00038
K3 0.00045 0.00059 -0.00016
K4 -0.00047 -0.00017 0.00022

Cl32 moved by 0.00461 0.01428 0.00000; energy -139168.411285
Cl1 0.00356 0.00322 0.00263
Cl2 0.00049 -0.00113 0.00019
Cl3 0.00016 0.00064 0.00039
Cl4 0.00320 -0.00056 0.00040
Cl5 0.00043 0.00039 0.00048
Cl6 0.00006 0.00076 0.00040
Cl7 0.00066 -0.00184 0.00155
Cl8 0.00026 0.00005 0.00032
Cl9 -0.00006 0.00023 0.00027
Cl10 0.00372 0.00484 -0.00266
Cl11 0.00026 0.00030 0.00056
Cl12 0.00051 0.00043 -0.00038
Cl13 -0.00033 -0.00002 -0.00015
Cl14 0.00006 -0.00014 0.00005
Cl15 -0.00014 -0.00006 -0.00036
Cl16 -0.00053 -0.00009 0.00025
Cl17 0.00021 -0.00037 -0.00028
Cl18 -0.00034 0.00002 -0.00037
Cl19 -0.00025 -0.00014 0.00000
Cl20 0.00008 -0.00019 -0.00005
Cl21 -0.00029 0.00015 -0.00046
Cl22 -0.00019 0.00014 -0.00046
Cl23 -0.00045 -0.00009 -0.00058
Cl24 0.00006 0.00039 -0.00078
Cl25 -0.00011 -0.00123 -0.00029
Cl26 -0.00165 -0.00253 0.00030
Cl27 -0.00005 0.00063 -0.00001
Cl28 -0.00056 -0.00178 -0.00014
Cl29 0.00432 0.00509 -0.00743
Cl30 0.00017 0.00054 -0.00023
Cl31 0.00058 0.00070 0.00479
Cl32 -0.03922 -0.04303 0.01377
Cl33 0.00006 0.00034 -0.00009
Cl34 0.00003 0.00037 -0.00001
Cl35 0.00028 0.00033 -0.00059
Cl36 -0.00005 0.00092 0.00037
Rb1 -0.00004 0.00225 -0.00002
Rb2 0.00064 0.00086 0.00086
Rb3 -0.00049 -0.00002 0.00018
Rb4 -0.00121 0.00383 -0.00076
V1 -0.00164 0.00072 -0.00126
V2 -0.00054 -0.00121 -0.00079
V3 0.02665 0.01948 -0.00597
V4 0.00026 -0.00070 0.00074
V5 0.00058 0.00017 0.00014
V6 0.00044 0.00023 0.00107
V7 0.00011 0.00034 -0.00024
V8 -0.00014 -0.00091 0.00066
V9 0.00402 0.00953 -0.00517
V10 -0.00004 -0.00094 0.00007
V11 -0.00026 0.00104 -0.00034
V12 -0.00037 -0.00097 -0.00037
Tl1 -0.00080 -0.00173 -0.00067
Tl2 0.00004 -0.00036 -0.00037
Tl3 -0.00030 -0.00036 0.00009
Tl4 -0.00185 0.00091 -0.00050
K1 0.00014 -0.00033 -0.00016
K2 0.00025 0.00004 0.00011
K3 -0.00011 0.00076 0.00087
K4 -0.00020 0.00005 0.00044

Cl32 moved by -0.00461 -0.01428 0.00000; energy -139168.411287
Cl1 -0.00356 -0.00316 -0.00197
Cl2 -0.00021 0.00067 0.00042
Cl3 0.00013 -0.00072 0.00019
Cl4 -0.00274 -0.00004 0.00038
Cl5 -0.00023 -0.00019 -0.00020
Cl6 -0.00012 -0.00082 0.00020
Cl7 -0.00026 0.00169 -0.00065
Cl8 -0.00014 0.00022 -0.00047
Cl9 0.00002 -0.00044 0.00034
Cl10 -0.00314 -0.00455 0.00285
Cl11 0.00003 -0.00051 0.00027
Cl12 0.00005 -0.00038 0.00015
Cl13 -0.00038 -0.00011 -0.00036
Cl14 -0.00008 -0.00012 -0.00060
Cl15 -0.00011 -0.00009 -0.00009
Cl16 -0.00028 -0.00016 -0.00034
Cl17 0.00006 -0.00023 -0.00048
Cl18 -0.00018 -0.00026 -0.00008
Cl19 -0.00039 -0.00001 -0.00026
Cl20 -0.00017 -0.00013 -0.00073
Cl21 -0.00018 0.00027 0.00007
Cl22 -0.00011 0.00017 -0.00032
Cl23 -0.00004 -0.00032 0.00054
Cl24 -0.00009 -0.00012 0.00028
Cl25 0.00017 0.00066 0.00031
Cl26 0.00153 0.00209 -0.00025
Cl27 0.00020 -0.00019 0.00011
Cl28 0.00070 0.00133 -0.00047
Cl29 -0.00416 -0.00556 0.00783
Cl30 -0.00003 0.00011 0.00011
Cl31 -0.00062 -0.00091 -0.00469
Cl32 0.04028 0.04310 -0.01304
Cl33 0.00009 -0.00042 -0.00001
Cl34 0.00027 -0.00011 -0.00024
Cl35 0.00024 0.00020 -0.00047
Cl36 0.00002 -0.00062 0.00032
Rb1 0.00012 -0.00200 -0.00084
Rb2 -0.00029 -0.00070 -0.00089
Rb3 0.00005 -0.00059 -0.00009
Rb4 0.00168 -0.00382 0.00013
V1 0.00130 -0.00043 0.00098
V2 0.00019 0.00156 0.00007
V3 -0.02894 -0.01906 0.00482
V4 -0.00048 0.00064 -0.00084
V5 0.00077 0.00012 0.00094
V6 0.00030 0.00014 -0.00019
V7 0.00027 -0.00013 0.00022
V8 0.00000 -0.00046 0.00039
V9 -0.00367 -0.00871 0.00518
V10 -0.00031 -0.00005 0.00003
V11 0.00039 -0.00062 0.00082
V12 -0.00030 0.00047 -0.00027
Tl1 0.00024 0.00157 -0.00072
Tl2 0.00009 0.00070 -0.00031
Tl3 -0.00013 0.00025 0.00032
Tl4 0.00226 -0.00003 0.00029
K1 0.00013 0.00058 0.00070
K2 -0.00010 0.00013 0.00075
K3 0.00039 0.00011 -0.00002
K4 -0.00042 -0.00003 -0.00012

Cl32 moved by 0.00334 0.00525 0.01365; energy -139168.411162
Cl1 0.00388 0.00356 0.00117
Cl2 -0.00266 0.00070 0.00194
Cl3 0.00016 -0.00001 0.00008
Cl4 0.00191 -0.00017 -0.00171
Cl5 0.00041 0.00066 0.00033
Cl6 -0.00007 0.00028 0.00002
Cl7 0.00423 -0.00047 0.00088
Cl8 0.00007 0.00036 0.00071
Cl9 -0.00005 -0.00006 -0.00011
Cl10 -0.00026 -0.00040 -0.00076
Cl11 0.00029 0.00016 0.00007
Cl12 0.00027 -0.00004 -0.00005
Cl13 -0.00044 0.00029 0.00046
Cl14 0.00024 0.00038 0.00071
Cl15 -0.00004 -0.00018 0.00009
Cl16 -0.00047 0.00029 0.00066
Cl17 0.00055 -0.00030 0.00040
Cl18 -0.00033 -0.00045 0.00018
Cl19 -0.00027 0.00013 0.00059
Cl20 0.00027 0.00019 0.00016
Cl21 -0.00027 -0.00014 0.00012
Cl22 0.00007 -0.00019 0.00033
Cl23 -0.00029 -0.00077 0.00034
Cl24 -0.00010 -0.00003 0.00008
Cl25 0.00336 -0.00175 0.00300
Cl26 -0.00693 -0.00037 0.00145
Cl27 0.00009 0.00018 -0.00013
Cl28 -0.00013 -0.00069 0.00382
Cl29 -0.00275 -0.00359 -0.00101
Cl30 0.00020 0.00004 -0.00007
Cl31 0.00174 0.00331 0.00473
Cl32 -0.00466 -0.01084 -0.07211
Cl33 0.00007 0.00035 0.00004
Cl34 0.00004 0.00045 -0.00025
Cl35 0.00026 0.00025 -0.00025
Cl36 -0.00009 0.00040 0.00012
Rb1 -0.00005 0.00138 0.00129
Rb2 0.00111 0.00095 0.00385
Rb3 -0.00031 0.00015 -0.00045
Rb4 0.00009 0.00059 0.00112
V1 -0.00086 -0.00046 -0.00007
V2 -0.00012 0.00026 0.00003
V3 0.00740 0.00605 0.00832
V4 0.00011 0.00047 -0.00026
V5 0.00028 -0.00033 -0.00070
V6 0.00032 0.00058 -0.00022
V7 0.00009 -0.00070 -0.00116
V8 -0.00012 -0.00053 -0.00010
V9 -0.00351 0.00114 0.04388
V10 -0.00012 -0.00060 0.00008
V11 -0.00152 -0.00021 -0.00177
V12 -0.00031 -0.00048 0.00028
Tl1 -0.00022 -0.00035 0.00028
Tl2 -0.00001 0.00001 -0.00057
Tl3 -0.00037 -0.00045 -0.00027
Tl4 -0.00078 0.00024 0.00174
K1 0.00011 -0.00035 -0.00060
K2 0.00046 -0.00055 -0.00040
K3 0.00044 0.00091 0.00004
K4 -0.00033 0.00074 -0.00034

Cl32 moved by -0.00334 -0.00525 -0.01365; energy -139168.411165
Cl1 -0.00388 -0.00352 -0.00048
Cl2 0.00300 -0.00118 -0.00135
Cl3 0.00013 -0.00007 0.00051
Cl4 -0.00141 -0.00044 0.00250
Cl5 -0.00021 -0.00046 -0.00004
Cl6 0.00001 -0.00035 0.00058
Cl7 -0.00393 0.00033 0.00003
Cl8 0.00005 -0.00009 -0.00085
Cl9 0.00001 -0.00016 0.00072
Cl10 0.00070 0.00052 0.00108
Cl11 0.00000 -0.00038 0.00076
Cl12 0.00028 0.00008 -0.00018
Cl13 -0.00027 -0.00042 -0.00097
Cl14 -0.00026 -0.00065 -0.00127
Cl15 -0.00020 0.00004 -0.00054
Cl16 -0.00033 -0.00054 -0.00075
Cl17 -0.00028 -0.00030 -0.00116
Cl18 -0.00018 0.00020 -0.00063
Cl19 -0.00038 -0.00028 -0.00085
Cl20 -0.00035 -0.00051 -0.00095
Cl21 -0.00020 0.00056 -0.00050
Cl22 -0.00037 0.00051 -0.00113
Cl23 -0.00020 0.00037 -0.00037
Cl24 0.00008 0.00030 -0.00059
Cl25 -0.00324 0.00115 -0.00291
Cl26 0.00670 -0.00005 -0.00139
Cl27 0.00005 0.00026 0.00023
Cl28 0.00025 0.00022 -0.00434
Cl29 0.00306 0.00329 0.00114
Cl30 -0.00006 0.00061 -0.00004
Cl31 -0.00176 -0.00346 -0.00460
Cl32 0.00473 0.01082 0.07014
Cl33 0.00008 -0.00043 -0.00015
Cl34 0.00026 -0.00020 -0.00001
Cl35 0.00027 0.00028 -0.00082
Cl36 0.00006 -0.00011 0.00056
Rb1 0.00019 -0.00132 -0.00219
Rb2 -0.00083 -0.00084 -0.00434
Rb3 -0.00013 -0.00077 0.00054
Rb4 0.00025 -0.00038 -0.00177
V1 0.00052 0.00076 -0.00023
V2 -0.00023 0.00011 -0.00074
V3 -0.00806 -0.00514 -0.00974
V4 -0.00035 -0.00052 0.00014
V5 0.00107 0.00062 0.00178
V6 0.00043 -0.00022 0.00110
V7 0.00028 0.00091 0.00113
V8 -0.00002 -0.00084 0.00116
V9 0.00338 -0.00064 -0.04041
V10 -0.00023 -0.00038 0.00003
V11 0.00163 0.00062 0.00225
V12 -0.00036 -0.00001 -0.00092
Tl1 -0.00035 0.00020 -0.00168
Tl2 0.00014 0.00034 -0.00012
Tl3 -0.00006 0.00034 0.00069
Tl4 0.00122 0.00064 -0.00194
K1 0.00016 0.00061 0.00113
K2 -0.00031 0.00071 0.00127
K3 -0.00016 -0.00004 0.00081
K4 -0.00028 -0.00072 0.00067

Cl33 moved by 0.01500 -0.00001 -0.00005; energy -139168.411153
Cl1 0.00012 0.00047 0.00006
Cl2 0.00019 -0.00022 0.00042
Cl3 -0.00003 -0.00020 0.00017
Cl4 -0.00001 -0.00009 0.00053
Cl5 0.00006 -0.00009 0.00034
Cl6 0.00056 -0.00005 0.00055
Cl7 0.00014 -0.00001 0.00047
Cl8 0.00005 0.00016 -0.00012
Cl9 0.00050 0.00008 0.00048
Cl10 0.00024 0.00003 0.00009
Cl11 0.00462 -0.00131 -0.00373
Cl12 0.00032 0.00003 -0.00017
Cl13 -0.00024 -0.00019 -0.00030
Cl14 -0.00004 -0.00051 -0.00018
Cl15 -0.00175 0.00006 -0.00025
Cl16 -0.00038 -0.00026 0.00007
Cl17 0.00013 -0.00058 -0.00043
Cl18 -0.00023 -0.00003 -0.00010
Cl19 0.00080 -0.00105 0.00139
Cl20 0.00020 -0.00076 -0.00061
Cl21 0.00027 0.00023 -0.00020
Cl22 -0.00063 0.00102 0.00136
Cl23 -0.00026 -0.00015 0.00014
Cl24 0.00076 0.00317 0.00208
Cl25 0.00021 -0.00067 -0.00001
Cl26 -0.00017 -0.00003 0.00012
Cl27 0.00437 -0.00065 0.00093
Cl28 0.00000 -0.00024 -0.00029
Cl29 0.00029 -0.00009 0.00021
Cl30 -0.00068 -0.00459 -0.00102
Cl31 -0.00056 -0.00160 -0.00041
Cl32 -0.00023 -0.00013 0.00044
Cl33 -0.07054 0.02557 0.00318
Cl34 0.00675 0.00244 0.00089
Cl35 0.00634 -0.00370 -0.00834
Cl36 0.00112 -0.00045 0.00402
Rb1 0.00065 -0.00047 -0.00077
Rb2 0.00013 0.00004 -0.00024
Rb3 -0.00006 -0.00039 0.00055
Rb4 -0.00002 0.00060 -0.00067
V1 -0.00004 0.00012 -0.00016
V2 -0.00029 -0.00008 0.00034
V3 -0.00027 0.00020 -0.00090
V4 -0.00017 0.00000 -0.00005
V5 0.00058 0.00069 0.00041
V6 0.00052 -0.00004 -0.00019
V7 -0.00013 0.00045 -0.00040
V8 0.01074 -0.00527 -0.00277
V9 0.00034 0.00061 0.00017
V10 0.03709 -0.01416 0.00254
V11 0.00004 0.00077 0.00034
V12 -0.00268 -0.00101 -0.00184
Tl1 0.00081 -0.00046 -0.00053
Tl2 0.00004 0.00022 -0.00059
Tl3 -0.00030 0.00052 0.00120
Tl4 -0.00008 0.00059 -0.00006
K1 0.00016 0.00021 0.00023
K2 0.00130 -0.00011 0.00053
K3 0.00049 0.00066 0.00060
K4 -0.00107 0.00060 0.00050

Cl33 moved by -0.01500 0.00001 0.00005; energy -139168.411136
Cl1 -0.00004 -0.00035 0.00064
Cl2 0.00011 -0.00024 0.00017
Cl3 0.00032 0.00012 0.00041
Cl4 0.00049 -0.00052 0.00025
Cl5 0.00014 0.00029 -0.00006
Cl6 -0.00062 -0.00002 0.00005
Cl7 0.00021 -0.00013 0.00042
Cl8 0.00008 0.00011 -0.00003
Cl9 -0.00054 -0.00030 0.00013
Cl10 0.00023 0.00012 0.00021
Cl11 -0.00423 0.00103 0.00442
Cl12 0.00023 0.00001 -0.00006
Cl13 -0.00047 0.00005 -0.00021
Cl14 0.00001 0.00024 -0.00037
Cl15 0.00150 -0.00022 -0.00022
Cl16 -0.00043 0.00000 -0.00016
Cl17 0.00014 -0.00003 -0.00032
Cl18 -0.00029 -0.00021 -0.00035
Cl19 -0.00142 0.00087 -0.00160
Cl20 -0.00029 0.00042 -0.00018
Cl21 -0.00075 0.00019 -0.00018
Cl22 0.00029 -0.00070 -0.00217
Cl23 -0.00024 -0.00026 -0.00018
Cl24 -0.00080 -0.00284 -0.00254
Cl25 -0.00012 0.00009 0.00006
Cl26 -0.00004 -0.00039 -0.00002
Cl27 -0.00427 0.00113 -0.00085
Cl28 0.00014 -0.00021 -0.00029
Cl29 -0.00003 -0.00027 0.00000
Cl30 0.00087 0.00518 0.00091
Cl31 0.00049 0.00139 0.00043
Cl32 -0.00022 -0.00010 0.00044
Cl33 0.07368 -0.02686 -0.00275
Cl34 -0.00652 -0.00222 -0.00119
Cl35 -0.00589 0.00430 0.00740
Cl36 -0.00112 0.00075 -0.00334
Rb1 -0.00050 0.00047 -0.00012
Rb2 0.00021 0.00011 0.00019
Rb3 -0.00038 -0.00023 -0.00045
Rb4 0.00036 -0.00040 0.00002
V1 -0.00030 0.00018 -0.00012
V2 -0.00005 0.00044 -0.00103
V3 -0.00042 0.00067 -0.00051
V4 -0.00006 -0.00005 -0.00007
V5 0.00078 -0.00039 0.00066
V6 0.00025 0.00041 0.00107
V7 0.00050 -0.00023 0.00037
V8 -0.01077 0.00375 0.00370
V9 -0.00005 0.00013 0.00009
V10 -0.04070 0.01459 -0.00294
V11 0.00009 -0.00036 0.00014
V12 0.00199 0.00052 0.00123
Tl1 -0.00135 0.00032 -0.00089
Tl2 0.00009 0.00013 -0.00009
Tl3 0.00009 -0.00064 -0.00072
Tl4 0.00052 0.00029 -0.00014
K1 0.00011 0.00004 0.00030
K2 -0.00119 0.00021 0.00037
K3 -0.00020 0.00023 0.00024
K4 0.00045 -0.00059 -0.00018

Cl33 moved by 0.00461 0.01428 0.00000; energy -139168.411307
Cl1 0.00020 0.00083 -0.00027
Cl2 0.00009 -0.00022 0.00022
Cl3 0.00015 -0.00060 0.00011
Cl4 0.00008 0.00038 0.00018
Cl5 0.00005 0.00023 0.00003
Cl6 0.00045 -0.00050 0.00035
Cl7 0.00013 0.00010 0.00051
Cl8 0.00001 0.00011 -0.00051
Cl9 0.00005 -0.00018 0.00073
Cl10 0.00029 -0.00002 0.00045
Cl11 -0.00049 -0.00078 0.00099
Cl12 0.00024 0.00002 0.00010
Cl13 -0.00029 0.00022 -0.00047
Cl14 -0.00051 0.00008 -0.00063
Cl15 -0.00036 0.00102 0.00255
Cl16 -0.00040 -0.00004 -0.00026
Cl17 0.00002 0.00020 -0.00053
Cl18 -0.00007 0.00015 0.00003
Cl19 -0.00026 -0.00009 -0.00040
Cl20 -0.00008 -0.00001 -0.00055
Cl21 0.00008 0.00005 -0.00003
Cl22 0.00037 -0.00160 0.00033
Cl23 -0.00019 -0.00027 0.00046
Cl24 0.00278 0.00298 0.00232
Cl25 -0.00037 0.00062 0.00002
Cl26 0.00001 0.00024 0.00025
Cl27 0.00001 -0.00171 -0.00003
Cl28 0.00022 0.00035 -0.00041
Cl29 0.00060 0.00071 0.00023
Cl30 -0.00536 0.00814 0.00028
Cl31 -0.00142 0.00667 0.00118
Cl32 -0.00008 0.00021 0.00068
Cl33 0.00287 -0.05399 -0.02440
Cl34 0.00533 -0.00040 0.00128
Cl35 0.00020 -0.00273 -0.00187
Cl36 -0.00034 -0.00079 0.00059
Rb1 -0.00020 -0.00056 -0.00215
Rb2 0.00006 0.00017 -0.00004
Rb3 -0.00005 -0.00008 -0.00013
Rb4 0.00022 0.00007 -0.00023
V1 0.00004 -0.00010 0.00031
V2 -0.00037 0.00053 -0.00096
V3 -0.00054 -0.00037 -0.00090
V4 -0.00029 0.00014 -0.00030
V5 0.00090 -0.00017 0.00085
V6 -0.00025 0.00048 -0.00100
V7 0.00020 -0.00004 0.00033
V8 -0.00180 0.02895 0.02060
V9 -0.00054 -0.00115 -0.00010
V10 -0.00267 0.01044 -0.00007
V11 0.00054 -0.00084 0.00099
V12 -0.00052 0.00097 -0.00125
Tl1 0.00006 0.00225 -0.00156
Tl2 0.00006 -0.00018 -0.00071
Tl3 0.00098 0.00085 0.00116
Tl4 0.00051 -0.00007 -0.00055
K1 0.00010 -0.00002 0.00051
K2 0.00001 0.00007 0.00123
K3 -0.00007 -0.00062 0.00042
K4 -0.00030 -0.00016 0.00006

Cl33 moved by -0.00461 -0.01428 0.00000; energy -139168.411312
Cl1 -0.00011 -0.00071 0.00095
Cl2 0.00021 -0.00025 0.00037
Cl3 0.00014 0.00051 0.00047
Cl4 0.00040 -0.00099 0.00060
Cl5 0.00015 -0.00003 0.00025
Cl6 -0.00050 0.00042 0.00025
Cl7 0.00022 -0.00024 0.00037
Cl8 0.00011 0.00016 0.00037
Cl9 -0.00009 -0.00004 -0.00011
Cl10 0.00018 0.00017 -0.00015
Cl11 0.00075 0.00058 -0.00014
Cl12 0.00032 0.00002 -0.00033
Cl13 -0.00042 -0.00035 -0.00004
Cl14 0.00049 -0.00034 0.00008
Cl15 0.00010 -0.00117 -0.00298
Cl16 -0.00040 -0.00021 0.00017
Cl17 0.00025 -0.00080 -0.00022
Cl18 -0.00044 -0.00039 -0.00048
Cl19 -0.00038 -0.00005 0.00014
Cl20 -0.00001 -0.00031 -0.00023
Cl21 -0.00055 0.00037 -0.00036
Cl22 -0.00068 0.00190 -0.00117
Cl23 -0.00030 -0.00014 -0.00050
Cl24 -0.00276 -0.00264 -0.00276
Cl25 0.00046 -0.00121 0.00003
Cl26 -0.00022 -0.00066 -0.00015
Cl27 0.00016 0.00214 0.00014
Cl28 -0.00008 -0.00081 -0.00017
Cl29 -0.00034 -0.00107 -0.00001
Cl30 0.00536 -0.00731 -0.00036
Cl31 0.00144 -0.00712 -0.00122
Cl32 -0.00037 -0.00045 0.00020
Cl33 -0.00254 0.05298 0.02306
Cl34 -0.00512 0.00067 -0.00156
Cl35 0.00039 0.00323 0.00073
Cl36 0.00033 0.00108 0.00012
Rb1 0.00036 0.00056 0.00128
Rb2 0.00028 -0.00002 0.00000
Rb3 -0.00039 -0.00053 0.00024
Rb4 0.00011 0.00014 -0.00042
V1 -0.00038 0.00039 -0.00059
V2 0.00003 -0.00017 0.00025
V3 -0.00014 0.00124 -0.00051
V4 0.00006 -0.00018 0.00019
V5 0.00045 0.00045 0.00022
V6 0.00100 -0.00011 0.00189
V7 0.00018 0.00025 -0.00036
V8 0.00141 -0.02923 -0.01825
V9 0.00085 0.00191 0.00036
V10 0.00251 -0.01158 0.00019
V11 -0.00043 0.00125 -0.00053
V12 -0.00017 -0.00147 0.00061
Tl1 -0.00057 -0.00229 0.00002
Tl2 0.00007 0.00053 0.00003
Tl3 -0.00144 -0.00099 -0.00076
Tl4 -0.00007 0.00094 0.00036
K1 0.00017 0.00028 0.00003
K2 0.00005 -0.00003 -0.00028
K3 0.00035 0.00150 0.00041
K4 -0.00032 0.00019 0.00026

Cl33 moved by 0.00334 0.00525 0.01365; energy -139168.411185
Cl1 0.00000 -0.00051 0.00101
Cl2 0.00022 -0.00030 0.00061
Cl3 0.00014 0.00034 0.00106
Cl4 0.00043 -0.00067 0.00050
Cl5 0.00025 0.00003 0.00060
Cl6 -0.00012 0.00000 0.00091
Cl7 0.00021 -0.00018 0.00085
Cl8 -0.00003 -0.00011 0.00033
Cl9 -0.00004 0.00012 0.00097
Cl10 0.00034 0.00020 0.00071
Cl11 -0.00303 0.00055 0.00212
Cl12 0.00023 0.00018 0.00051
Cl13 -0.00034 -0.00004 -0.00018
Cl14 0.00005 -0.00051 -0.00052
Cl15 -0.00022 0.00323 0.00259
Cl16 -0.00047 -0.00021 0.00018
Cl17 0.00000 -0.00005 -0.00060
Cl18 0.00010 0.00043 0.00027
Cl19 -0.00009 -0.00066 0.00037
Cl20 0.00000 -0.00036 -0.00086
Cl21 0.00005 0.00047 0.00049
Cl22 0.00191 0.00087 0.00551
Cl23 -0.00007 0.00007 0.00104
Cl24 0.00314 0.00287 0.00068
Cl25 -0.00018 0.00007 -0.00027
Cl26 -0.00003 -0.00002 0.00000
Cl27 0.00178 -0.00098 -0.00159
Cl28 0.00017 0.00000 -0.00072
Cl29 -0.00014 -0.00076 -0.00032
Cl30 -0.00220 0.00156 -0.00287
Cl31 -0.00104 0.00397 -0.00024
Cl32 -0.00023 -0.00002 0.00064
Cl33 -0.00415 -0.04156 -0.05672
Cl34 0.00450 0.00077 -0.00045
Cl35 -0.00622 0.00162 0.00068
Cl36 0.00366 -0.00171 0.00311
Rb1 -0.00025 -0.00134 -0.00220
Rb2 -0.00004 0.00047 -0.00082
Rb3 0.00015 -0.00022 -0.00098
Rb4 0.00016 0.00053 -0.00039
V1 -0.00042 0.00039 -0.00075
V2 -0.00032 -0.00008 -0.00149
V3 -0.00038 0.00066 -0.00094
V4 -0.00044 -0.00052 -0.00125
V5 0.00064 0.00037 0.00065
V6 -0.00099 -0.00092 -0.00112
V7 0.00011 0.00040 -0.00059
V8 -0.00351 0.02926 0.03492
V9 -0.00008 -0.00010 0.00031
V10 0.00598 0.00115 0.00908
V11 0.00040 0.00002 0.00145
V12 -0.00107 -0.00002 -0.00047
Tl1 0.00051 0.00148 -0.00016
Tl2 0.00011 -0.00045 -0.00160
Tl3 0.00079 0.00070 0.00267
Tl4 0.00033 -0.00001 -0.00022
K1 0.00011 0.00010 -0.00012
K2 -0.00001 0.00015 0.00202
K3 0.00009 -0.00029 0.00097
K4 -0.00040 -0.00047 0.00061

Cl33 moved by -0.00334 -0.00525 -0.01365; energy -139168.411201
Cl1 0.00008 0.00063 -0.00032
Cl2 0.00007 -0.00017 -0.00002
Cl3 0.00015 -0.00041 -0.00047
Cl4 0.00005 0.00006 0.00028
Cl5 -0.00005 0.00017 -0.00031
Cl6 0.00006 -0.00007 -0.00031
Cl7 0.00014 0.00004 0.00005
Cl8 0.00016 0.00038 -0.00048
Cl9 0.00000 -0.00034 -0.00036
Cl10 0.00013 -0.00005 -0.00041
Cl11 0.00338 -0.00078 -0.00130
Cl12 0.00032 -0.00013 -0.00073
Cl13 -0.00037 -0.00009 -0.00034
Cl14 -0.00007 0.00024 -0.00003
Cl15 -0.00004 -0.00333 -0.00301
Cl16 -0.00034 -0.00004 -0.00028
Cl17 0.00027 -0.00054 -0.00015
Cl18 -0.00061 -0.00067 -0.00073
Cl19 -0.00055 0.00051 -0.00063
Cl20 -0.00009 0.00003 0.00007
Cl21 -0.00052 -0.00005 -0.00088
Cl22 -0.00218 -0.00053 -0.00615
Cl23 -0.00042 -0.00048 -0.00108
Cl24 -0.00315 -0.00257 -0.00118
Cl25 0.00028 -0.00066 0.00032
Cl26 -0.00018 -0.00040 0.00010
Cl27 -0.00162 0.00143 0.00172
Cl28 -0.00004 -0.00046 0.00014
Cl29 0.00041 0.00041 0.00055
Cl30 0.00236 -0.00101 0.00273
Cl31 0.00101 -0.00425 0.00027
Cl32 -0.00022 -0.00022 0.00024
Cl33 0.00460 0.03911 0.05431
Cl34 -0.00424 -0.00051 0.00021
Cl35 0.00673 -0.00110 -0.00177
Cl36 -0.00379 0.00206 -0.00249
Rb1 0.00040 0.00135 0.00132
Rb2 0.00038 -0.00033 0.00078
Rb3 -0.00059 -0.00039 0.00108
Rb4 0.00018 -0.00033 -0.00026
V1 0.00007 -0.00009 0.00046
V2 -0.00003 0.00045 0.00078
V3 -0.00031 0.00021 -0.00047
V4 0.00021 0.00048 0.00114
V5 0.00071 -0.00009 0.00042
V6 0.00172 0.00128 0.00200
V7 0.00027 -0.00019 0.00057
V8 0.00297 -0.02822 -0.03165
V9 0.00037 0.00085 -0.00006
V10 -0.00628 -0.00216 -0.00898
V11 -0.00028 0.00039 -0.00098
V12 0.00040 -0.00048 -0.00018
Tl1 -0.00106 -0.00163 -0.00126
Tl2 0.00002 0.00079 0.00092
Tl3 -0.00116 -0.00083 -0.00227
Tl4 0.00010 0.00088 0.00002
K1 0.00016 0.00016 0.00065
K2 0.00014 -0.00001 -0.00116
K3 0.00019 0.00117 -0.00013
K4 -0.00022 0.00050 -0.00028

Cl34 moved by 0.01500 -0.00001 -0.00005; energy -139168.411370
Cl1 0.00014 -0.00001 0.00027
Cl2 0.00010 -0.00021 0.00032
Cl3 0.00057 -0.00011 0.00036
Cl4 0.00020 -0.00021 0.00029
Cl5 0.00006 0.00014 0.00000
Cl6 -0.00009 -0.00134 0.00227
Cl7 0.00011 0.00004 0.00043
Cl8 0.00006 0.00013 0.00016
Cl9 -0.00037 0.00059 0.00190
Cl10 0.00058 0.00025 0.00027
Cl11 0.00472 -0.00117 0.00319
Cl12 0.00033 0.00007 0.00019
Cl13 -0.00054 -0.00012 -0.00015
Cl14 0.00046 0.00028 -0.00045
Cl15 0.00002 0.00012 0.00011
Cl16 -0.00050 -0.00021 0.00003
Cl17 0.00023 -0.00013 -0.00040
Cl18 -0.00023 -0.00012 -0.00015
Cl19 -0.00072 -0.00002 -0.00018
Cl20 0.00181 0.00256 -0.00206
Cl21 -0.00031 0.00019 -0.00018
Cl22 0.00074 -0.00028 -0.00068
Cl23 -0.00028 -0.00017 -0.00014
Cl24 0.00063 -0.00019 -0.00021
Cl25 0.00014 -0.00027 -0.00002
Cl26 -0.00059 -0.00136 -0.00046
Cl27 -0.00053 -0.00627 -0.00036
Cl28 0.00023 -0.00039 -0.00025
Cl29 0.00026 -0.00039 0.00015
Cl30 0.00010 0.00274 0.00050
Cl31 0.00067 -0.00056 0.00013
Cl32 -0.00017 -0.00026 0.00037
Cl33 0.00678 0.00336 0.00186
Cl34 -0.04219 -0.00765 -0.01696
Cl35 0.00004 0.00124 0.00131
Cl36 -0.00078 0.00415 -0.00367
Rb1 0.00129 -0.00017 -0.00091
Rb2 0.00015 0.00009 0.00007
Rb3 -0.00025 -0.00042 -0.00030
Rb4 0.00051 0.00025 -0.00035
V1 -0.00020 0.00010 -0.00020
V2 -0.00070 -0.00012 -0.00159
V3 -0.00040 0.00064 -0.00045
V4 -0.00033 -0.00005 -0.00010
V5 0.00083 0.00014 0.00085
V6 0.00022 0.00032 0.00050
V7 0.00042 0.00008 -0.00004
V8 -0.00099 -0.00131 -0.00082
V9 0.00007 0.00092 0.00020
V10 0.01510 0.01449 0.00218
V11 -0.00064 0.00026 -0.00016
V12 0.01361 -0.00931 0.01022
Tl1 -0.00135 0.00004 -0.00011
Tl2 0.00039 0.00026 -0.00060
Tl3 -0.00117 0.00014 0.00106
Tl4 -0.00011 -0.00075 -0.00032
K1 0.00001 0.00019 0.00020
K2 0.00186 -0.00049 0.00229
K3 0.00010 0.00026 0.00032
K4 -0.00001 -0.00001 0.00028

Cl34 moved by -0.01500 0.00001 0.00005; energy -139168.411366
Cl1 -0.00006 0.00013 0.00043
Cl2 0.00019 -0.00026 0.00028
Cl3 -0.00028 0.00003 0.00023
Cl4 0.00028 -0.00040 0.00048
Cl5 0.00014 0.00006 0.00029
Cl6 0.00005 0.00128 -0.00168
Cl7 0.00024 -0.00018 0.00046
Cl8 0.00006 0.00015 -0.00031
Cl9 0.00035 -0.00081 -0.00127
Cl10 -0.00012 -0.00011 0.00003
Cl11 -0.00454 0.00099 -0.00247
Cl12 0.00023 -0.00002 -0.00041
Cl13 -0.00016 -0.00001 -0.00036
Cl14 -0.00049 -0.00056 -0.00009
Cl15 -0.00026 -0.00027 -0.00056
Cl16 -0.00031 -0.00004 -0.00012
Cl17 0.00005 -0.00047 -0.00036
Cl18 -0.00028 -0.00012 -0.00030
Cl19 0.00008 -0.00013 -0.00008
Cl20 -0.00192 -0.00294 0.00131
Cl21 -0.00016 0.00023 -0.00021
Cl22 -0.00105 0.00060 -0.00009
Cl23 -0.00021 -0.00024 0.00010
Cl24 -0.00066 0.00048 -0.00030
Cl25 -0.00004 -0.00031 0.00007
Cl26 0.00037 0.00097 0.00056
Cl27 0.00071 0.00671 0.00046
Cl28 -0.00010 -0.00007 -0.00033
Cl29 0.00001 0.00003 0.00007
Cl30 0.00001 -0.00209 -0.00062
Cl31 -0.00071 0.00032 -0.00012
Cl32 -0.00028 0.00003 0.00052
Cl33 -0.00650 -0.00333 -0.00192
Cl34 0.04252 0.00697 0.01696
Cl35 0.00046 -0.00072 -0.00240
Cl36 0.00071 -0.00387 0.00436
Rb1 -0.00106 0.00014 -0.00007
Rb2 0.00019 0.00006 -0.00012
Rb3 -0.00019 -0.00020 0.00040
Rb4 -0.00017 -0.00004 -0.00030
V1 -0.00014 0.00020 -0.00009
V2 0.00034 0.00048 0.00089
V3 -0.00028 0.00023 -0.00097
V4 0.00010 0.00000 -0.00001
V5 0.00052 0.00014 0.00021
V6 0.00052 0.00003 0.00038
V7 -0.00005 0.00013 0.00001
V8 0.00088 -0.00007 0.00187
V9 0.00023 -0.00016 0.00006
V10 -0.01532 -0.01493 -0.00197
V11 0.00076 0.00015 0.00064
V12 -0.01444 0.00914 -0.01130
Tl1 0.00080 -0.00020 -0.00128
Tl2 -0.00026 0.00009 -0.00009
Tl3 0.00062 -0.00022 -0.00058
Tl4 0.00054 0.00162 0.00013
K1 0.00026 0.00006 0.00033
K2 -0.00166 0.00059 -0.00131
K3 0.00018 0.00062 0.00052
K4 -0.00061 0.00004 0.00004

Cl34 moved by 0.00461 0.01428 0.00000; energy -139168.410951
Cl1 0.00005 0.00043 0.00041
Cl2 0.00012 -0.00015 0.00026
Cl3 0.00029 -0.00040 0.00015
Cl4 0.00046 0.00034 0.00034
Cl5 0.00011 0.00047 -0.00026
Cl6 -0.00126 -0.00103 -0.00102
Cl7 0.00024 0.00003 0.00074
Cl8 0.00006 0.00011 -0.00031
Cl9 0.00065 -0.00174 0.00191
Cl10 0.00033 -0.00025 0.00054
Cl11 0.00118 -0.00195 0.00170
Cl12 0.00028 -0.00005 -0.00009
Cl13 -0.00042 0.00011 -0.00065
Cl14 0.00004 -0.00027 -0.00055
Cl15 0.00004 0.00025 0.00024
Cl16 -0.00041 -0.00004 -0.00041
Cl17 0.00030 0.00034 -0.00073
Cl18 -0.00019 0.00005 -0.00019
Cl19 -0.00032 -0.00032 -0.00048
Cl20 0.00415 0.00396 -0.00333
Cl21 -0.00032 0.00018 0.00001
Cl22 0.00034 -0.00022 -0.00013
Cl23 -0.00026 -0.00026 0.00025
Cl24 0.00031 0.00004 0.00007
Cl25 -0.00003 0.00046 0.00011
Cl26 -0.00165 0.00601 0.00203
Cl27 -0.00443 0.00793 -0.00080
Cl28 0.00010 0.00016 -0.00041
Cl29 -0.00005 0.00110 0.00004
Cl30 0.00244 0.00362 0.00129
Cl31 -0.00024 -0.00009 0.00004
Cl32 -0.00038 0.00013 0.00068
Cl33 0.00434 -0.00028 0.00114
Cl34 -0.02056 -0.09723 0.01189
Cl35 0.00107 0.00122 0.00331
Cl36 0.00235 0.00551 -0.00611
Rb1 0.00084 0.00107 -0.00139
Rb2 0.00014 0.00019 -0.00011
Rb3 -0.00025 -0.00018 -0.00051
Rb4 0.00032 -0.00093 0.00014
V1 -0.00027 -0.00024 -0.00007
V2 -0.00014 0.00098 -0.00041
V3 -0.00037 -0.00070 -0.00174
V4 -0.00016 0.00015 -0.00021
V5 0.00063 0.00011 0.00188
V6 0.00020 0.00017 0.00001
V7 0.00037 -0.00005 0.00046
V8 -0.00149 -0.00080 -0.00092
V9 0.00110 -0.00058 0.00013
V10 0.01997 0.05218 0.00355
V11 -0.00098 -0.00031 0.00037
V12 -0.00475 0.02015 -0.01330
Tl1 -0.00116 -0.00049 -0.00009
Tl2 0.00012 0.00017 -0.00005
Tl3 -0.00204 0.00251 0.00066
Tl4 -0.00115 -0.00071 -0.00152
K1 0.00009 -0.00003 0.00054
K2 0.00041 0.00084 0.00077
K3 -0.00007 -0.00078 0.00054
K4 -0.00003 -0.00092 -0.00039

Cl34 moved by -0.00461 -0.01428 0.00000; energy -139168.410967
Cl1 0.00003 -0.00032 0.00028
Cl2 0.00017 -0.00032 0.00034
Cl3 0.00000 0.00032 0.00044
Cl4 0.00003 -0.00095 0.00043
Cl5 0.00008 -0.00028 0.00054
Cl6 0.00119 0.00094 0.00162
Cl7 0.00011 -0.00017 0.00015
Cl8 0.00006 0.00016 0.00016
Cl9 -0.00067 0.00154 -0.00128
Cl10 0.00013 0.00040 -0.00024
Cl11 -0.00086 0.00174 -0.00087
Cl12 0.00027 0.00010 -0.00014
Cl13 -0.00028 -0.00024 0.00014
Cl14 -0.00007 0.00001 0.00000
Cl15 -0.00028 -0.00040 -0.00069
Cl16 -0.00040 -0.00021 0.00032
Cl17 -0.00004 -0.00094 -0.00001
Cl18 -0.00032 -0.00030 -0.00026
Cl19 -0.00033 0.00018 0.00023
Cl20 -0.00438 -0.00443 0.00265
Cl21 -0.00015 0.00024 -0.00040
Cl22 -0.00064 0.00053 -0.00067
Cl23 -0.00023 -0.00015 -0.00028
Cl24 -0.00034 0.00022 -0.00058
Cl25 0.00012 -0.00104 -0.00006
Cl26 0.00150 -0.00662 -0.00199
Cl27 0.00450 -0.00736 0.00089
Cl28 0.00003 -0.00061 -0.00018
Cl29 0.00032 -0.00147 0.00018
Cl30 -0.00227 -0.00292 -0.00138
Cl31 0.00019 -0.00013 -0.00003
Cl32 -0.00007 -0.00036 0.00019
Cl33 -0.00418 0.00017 -0.00124
Cl34 0.01940 0.09353 -0.01233
Cl35 -0.00055 -0.00071 -0.00437
Cl36 -0.00234 -0.00514 0.00668
Rb1 -0.00070 -0.00107 0.00052
Rb2 0.00020 -0.00004 0.00006
Rb3 -0.00019 -0.00044 0.00061
Rb4 0.00002 0.00114 -0.00079
V1 -0.00008 0.00054 -0.00021
V2 -0.00021 -0.00063 -0.00031
V3 -0.00031 0.00158 0.00035
V4 -0.00007 -0.00019 0.00010
V5 0.00072 0.00017 -0.00083
V6 0.00055 0.00020 0.00087
V7 0.00000 0.00025 -0.00048
V8 0.00135 -0.00055 0.00197
V9 -0.00082 0.00132 0.00013
V10 -0.01854 -0.04918 -0.00290
V11 0.00112 0.00071 0.00011
V12 0.00382 -0.02053 0.01231
Tl1 0.00060 0.00035 -0.00130
Tl2 0.00001 0.00018 -0.00064
Tl3 0.00161 -0.00264 -0.00025
Tl4 0.00161 0.00158 0.00134
K1 0.00018 0.00029 -0.00001
K2 -0.00028 -0.00068 0.00009
K3 0.00034 0.00166 0.00029
K4 -0.00057 0.00095 0.00071

Cl34 moved by 0.00334 0.00525 0.01365; energy -139168.411275
Cl1 0.00019 0.00001 0.00047
Cl2 0.00018 -0.00016 0.00062
Cl3 0.00044 -0.00022 0.00062
Cl4 0.00027 -0.00011 0.00033
Cl5 0.00013 -0.00017 0.00045
Cl6 0.00139 -0.00235 0.00172
Cl7 0.00022 0.00021 0.00066
Cl8 0.00007 0.00003 0.00059
Cl9 0.00205 -0.00017 0.00594
Cl10 0.00045 0.00033 0.00067
Cl11 0.00365 -0.00052 0.00076
Cl12 0.00046 0.00004 0.00061
Cl13 -0.00044 -0.00035 0.00005
Cl14 0.00018 -0.00064 -0.00015
Cl15 0.00011 0.00053 0.00047
Cl16 -0.00050 -0.00040 0.00036
Cl17 0.00013 -0.00030 -0.00036
Cl18 -0.00016 0.00002 0.00017
Cl19 -0.00052 -0.00056 0.00054
Cl20 -0.00005 -0.00018 -0.00150
Cl21 -0.00036 0.00054 0.00039
Cl22 0.00002 0.00037 0.00032
Cl23 -0.00033 -0.00009 0.00072
Cl24 0.00033 0.00060 -0.00007
Cl25 0.00000 -0.00012 -0.00035
Cl26 -0.00111 0.00308 0.00019
Cl27 -0.00226 0.00220 -0.00323
Cl28 0.00010 -0.00035 -0.00057
Cl29 -0.00004 0.00008 -0.00015
Cl30 0.00147 0.00296 -0.00093
Cl31 0.00012 -0.00022 -0.00061
Cl32 -0.00027 0.00007 0.00036
Cl33 0.00332 0.00130 -0.00038
Cl34 -0.02754 -0.01996 -0.04568
Cl35 0.00254 0.00516 0.00388
Cl36 -0.00294 -0.00454 0.00012
Rb1 -0.00001 0.00008 0.00104
Rb2 0.00020 0.00003 -0.00057
Rb3 -0.00026 -0.00063 -0.00115
Rb4 0.00026 0.00043 -0.00004
V1 -0.00033 0.00010 -0.00061
V2 -0.00163 0.00018 -0.00139
V3 -0.00035 0.00010 -0.00088
V4 -0.00034 -0.00027 -0.00101
V5 0.00075 0.00079 0.00047
V6 0.00013 -0.00028 -0.00041
V7 0.00012 0.00051 -0.00082
V8 -0.00153 -0.00165 -0.00008
V9 0.00069 0.00033 0.00068
V10 0.01103 0.02267 0.01152
V11 -0.00001 0.00039 0.00059
V12 0.00861 -0.00840 0.02051
Tl1 -0.00067 0.00034 0.00049
Tl2 0.00045 0.00054 -0.00146
Tl3 0.00000 0.00046 0.00163
Tl4 -0.00071 -0.00119 0.00016
K1 0.00006 0.00037 -0.00015
K2 0.00232 -0.00047 0.00376
K3 -0.00001 0.00005 0.00060
K4 0.00001 -0.00059 0.00008

Cl34 moved by -0.00334 -0.00525 -0.01365; energy -139168.411276
Cl1 -0.00011 0.00011 0.00023
Cl2 0.00012 -0.00031 -0.00002
Cl3 -0.00016 0.00014 -0.00004
Cl4 0.00022 -0.00050 0.00045
Cl5 0.00006 0.00037 -0.00016
Cl6 -0.00146 0.00232 -0.00112
Cl7 0.00013 -0.00035 0.00023
Cl8 0.00006 0.00024 -0.00073
Cl9 -0.00215 -0.00002 -0.00549
Cl10 0.00001 -0.00019 -0.00037
Cl11 -0.00338 0.00032 0.00007
Cl12 0.00010 0.00000 -0.00083
Cl13 -0.00026 0.00022 -0.00057
Cl14 -0.00020 0.00037 -0.00041
Cl15 -0.00035 -0.00068 -0.00092
Cl16 -0.00031 0.00015 -0.00045
Cl17 0.00014 -0.00029 -0.00040
Cl18 -0.00035 -0.00026 -0.00062
Cl19 -0.00013 0.00041 -0.00079
Cl20 -0.00002 -0.00011 0.00070
Cl21 -0.00012 -0.00011 -0.00077
Cl22 -0.00032 -0.00006 -0.00111
Cl23 -0.00016 -0.00032 -0.00076
Cl24 -0.00036 -0.00033 -0.00044
Cl25 0.00009 -0.00046 0.00040
Cl26 0.00092 -0.00354 -0.00007
Cl27 0.00244 -0.00185 0.00333
Cl28 0.00003 -0.00010 -0.00001
Cl29 0.00031 -0.00045 0.00037
Cl30 -0.00133 -0.00229 0.00079
Cl31 -0.00017 0.00000 0.00062
Cl32 -0.00019 -0.00030 0.00052
Cl33 -0.00316 -0.00137 0.00026
Cl34 0.02764 0.01855 0.04605
Cl35 -0.00195 -0.00448 -0.00483
Cl36 0.00290 0.00480 0.00061
Rb1 0.00023 -0.00010 -0.00200
Rb2 0.00014 0.00012 0.00052
Rb3 -0.00017 0.00002 0.00125
Rb4 0.00007 -0.00022 -0.00062
V1 -0.00001 0.00020 0.00032
V2 0.00130 0.00017 0.00067
V3 -0.00033 0.00077 -0.00054
V4 0.00011 0.00022 0.00090
V5 0.00061 -0.00051 0.00061
V6 0.00061 0.00065 0.00129
V7 0.00026 -0.00030 0.00080
V8 0.00138 0.00028 0.00115
V9 -0.00039 0.00042 -0.00043
V10 -0.01094 -0.02267 -0.01141
V11 0.00013 0.00002 -0.00012
V12 -0.00977 0.00863 -0.02190
Tl1 0.00011 -0.00048 -0.00189
Tl2 -0.00033 -0.00020 0.00078
Tl3 -0.00046 -0.00057 -0.00119
Tl4 0.00116 0.00207 -0.00035
K1 0.00021 -0.00011 0.00069
K2 -0.00204 0.00052 -0.00272
K3 0.00029 0.00083 0.00024
K4 -0.00061 0.00061 0.00025

Cl35 moved by 0.01500 -0.00001 -0.00005; energy -139168.411128
Cl1 0.00008 0.00011 0.00026
Cl2 0.00005 -0.00023 0.00017
Cl3 0.00014 -0.00018 0.00019
Cl4 0.00024 -0.00017 0.00021
Cl5 0.00004 0.00021 0.00010
Cl6 0.00007 -0.00003 0.00053
Cl7 0.00014 -0.00004 0.00046
Cl8 -0.00020 0.00004 -0.00002
Cl9 0.00000 -0.00003 0.00049
Cl10 0.00021 0.00006 0.00004
Cl11 0.00065 -0.00008 0.00042
Cl12 0.00009 -0.00004 -0.00008
Cl13 -0.00047 0.00022 -0.00021
Cl14 0.00032 -0.00015 -0.00035
Cl15 0.00087 0.00270 0.00213
Cl16 -0.00031 0.00013 -0.00025
Cl17 0.00006 -0.00022 -0.00036
Cl18 0.00017 0.00000 -0.00004
Cl19 0.00153 0.00333 -0.00180
Cl20 0.00004 0.00000 -0.00030
Cl21 0.00473 -0.00179 -0.00430
Cl22 0.00538 -0.00042 0.00236
Cl23 0.00025 -0.00021 0.00020
Cl24 0.00400 0.00207 -0.00018
Cl25 -0.00003 -0.00031 0.00008
Cl26 -0.00015 -0.00008 0.00006
Cl27 0.00133 -0.00032 0.00451
Cl28 0.00018 -0.00029 -0.00026
Cl29 0.00028 -0.00013 0.00003
Cl30 -0.00083 0.00277 -0.00342
Cl31 0.00003 -0.00029 0.00000
Cl32 -0.00019 -0.00010 0.00042
Cl33 0.00624 -0.00213 -0.00794
Cl34 -0.00005 0.00104 0.00203
Cl35 -0.07502 -0.02036 0.02037
Cl36 -0.00169 0.00005 0.00072
Rb1 0.00027 0.00006 -0.00037
Rb2 -0.00033 0.00018 -0.00013
Rb3 0.00076 -0.00009 0.00141
Rb4 0.00032 0.00028 -0.00039
V1 -0.00005 0.00013 -0.00008
V2 -0.00024 0.00018 -0.00033
V3 -0.00039 0.00034 -0.00072
V4 -0.00019 0.00077 0.00043
V5 0.00031 -0.00058 0.00022
V6 -0.00193 -0.00042 -0.00124
V7 0.00081 -0.00026 0.00046
V8 0.04597 0.01438 -0.00806
V9 0.00021 0.00039 0.00014
V10 0.00976 0.00032 -0.00686
V11 -0.00014 0.00023 0.00018
V12 -0.00042 -0.00067 -0.00112
Tl1 -0.00073 -0.00032 0.00010
Tl2 0.00010 -0.00026 -0.00081
Tl3 -0.00365 -0.00030 -0.00017
Tl4 0.00017 0.00031 -0.00012
K1 0.00007 0.00014 0.00026
K2 0.00140 -0.00057 0.00027
K3 0.00008 -0.00023 0.00053
K4 -0.00024 0.00086 0.00011

Cl35 moved by -0.01500 0.00001 0.00005; energy -139168.411137
Cl1 0.00000 0.00001 0.00043
Cl2 0.00025 -0.00024 0.00043
Cl3 0.00014 0.00011 0.00040
Cl4 0.00024 -0.00044 0.00057
Cl5 0.00015 -0.00001 0.00018
Cl6 -0.00013 -0.00004 0.00007
Cl7 0.00021 -0.00011 0.00043
Cl8 0.00032 0.00024 -0.00014
Cl9 -0.00003 -0.00019 0.00012
Cl10 0.00026 0.00009 0.00026
Cl11 -0.00035 -0.00014 0.00040
Cl12 0.00047 0.00009 -0.00014
Cl13 -0.00023 -0.00035 -0.00030
Cl14 -0.00035 -0.00012 -0.00020
Cl15 -0.00114 -0.00284 -0.00257
Cl16 -0.00049 -0.00038 0.00016
Cl17 0.00021 -0.00037 -0.00039
Cl18 -0.00069 -0.00024 -0.00041
Cl19 -0.00218 -0.00354 0.00158
Cl20 -0.00013 -0.00032 -0.00050
Cl21 -0.00531 0.00227 0.00405
Cl22 -0.00559 0.00073 -0.00311
Cl23 -0.00075 -0.00020 -0.00023
Cl24 -0.00398 -0.00176 -0.00033
Cl25 0.00013 -0.00027 -0.00003
Cl26 -0.00006 -0.00034 0.00003
Cl27 -0.00119 0.00077 -0.00449
Cl28 -0.00005 -0.00016 -0.00033
Cl29 -0.00001 -0.00023 0.00019
Cl30 0.00090 -0.00216 0.00334
Cl31 -0.00008 0.00007 0.00001
Cl32 -0.00026 -0.00013 0.00046
Cl33 -0.00600 0.00202 0.00770
Cl34 0.00038 -0.00077 -0.00228
Cl35 0.07230 0.01940 -0.02106
Cl36 0.00166 0.00025 -0.00001
Rb1 -0.00012 -0.00005 -0.00051
Rb2 0.00068 -0.00003 0.00007
Rb3 -0.00123 -0.00053 -0.00132
Rb4 0.00002 -0.00007 -0.00026
V1 -0.00030 0.00017 -0.00021
V2 -0.00010 0.00018 -0.00038
V3 -0.00029 0.00053 -0.00069
V4 -0.00005 -0.00083 -0.00056
V5 0.00105 0.00087 0.00086
V6 0.00269 0.00078 0.00211
V7 -0.00044 0.00047 -0.00049
V8 -0.04276 -0.01426 0.00846
V9 0.00008 0.00035 0.00011
V10 -0.01023 -0.00131 0.00722
V11 0.00026 0.00018 0.00030
V12 -0.00027 0.00019 0.00048
Tl1 0.00018 0.00018 -0.00150
Tl2 0.00003 0.00061 0.00013
Tl3 0.00325 0.00021 0.00059
Tl4 0.00027 0.00056 -0.00007
K1 0.00020 0.00012 0.00027
K2 -0.00125 0.00070 0.00059
K3 0.00020 0.00111 0.00031
K4 -0.00041 -0.00080 0.00021

Cl35 moved by 0.00461 0.01428 0.00000; energy -139168.411324
Cl1 0.00002 0.00009 0.00017
Cl2 0.00010 -0.00029 0.00002
Cl3 0.00016 -0.00009 0.00034
Cl4 0.00034 -0.00008 -0.00012
Cl5 0.00011 0.00040 0.00000
Cl6 0.00006 -0.00013 0.00043
Cl7 0.00014 -0.00009 0.00038
Cl8 -0.00011 0.00025 -0.00075
Cl9 0.00005 -0.00015 0.00065
Cl10 0.00029 -0.00001 0.00028
Cl11 0.00031 -0.00020 0.00076
Cl12 0.00020 0.00000 0.00016
Cl13 -0.00035 0.00053 -0.00027
Cl14 -0.00004 0.00017 -0.00027
Cl15 0.00357 0.00323 0.00230
Cl16 -0.00024 0.00032 -0.00035
Cl17 0.00025 0.00050 -0.00030
Cl18 0.00001 0.00008 0.00007
Cl19 0.00299 0.00438 -0.00258
Cl20 0.00012 0.00015 -0.00025
Cl21 0.00002 -0.00089 -0.00029
Cl22 0.00025 -0.00166 0.00066
Cl23 -0.00008 -0.00027 0.00036
Cl24 0.00302 -0.00016 -0.00023
Cl25 -0.00010 0.00013 -0.00003
Cl26 -0.00017 0.00010 0.00011
Cl27 -0.00001 -0.00080 -0.00023
Cl28 0.00000 0.00030 -0.00027
Cl29 0.00021 0.00001 -0.00006
Cl30 0.00446 0.00553 -0.00832
Cl31 -0.00013 0.00012 0.00012
Cl32 -0.00021 -0.00005 0.00039
Cl33 -0.00189 -0.00242 0.00060
Cl34 0.00103 0.00106 0.00503
Cl35 -0.04200 -0.03759 0.01237
Cl36 -0.00064 -0.00141 0.00061
Rb1 0.00026 -0.00001 -0.00078
Rb2 -0.00008 0.00036 0.00012
Rb3 0.00025 0.00046 0.00109
Rb4 0.00028 0.00012 -0.00005
V1 -0.00012 0.00016 0.00053
V2 -0.00028 0.00027 -0.00074
V3 -0.00041 0.00020 -0.00060
V4 -0.00016 0.00025 -0.00025
V5 0.00028 -0.00126 0.00016
V6 -0.00107 0.00079 -0.00069
V7 0.00050 -0.00060 0.00084
V8 0.02827 0.01866 -0.00555
V9 0.00031 -0.00005 0.00014
V10 0.00349 0.00860 -0.00465
V11 0.00002 -0.00049 0.00018
V12 -0.00074 0.00067 -0.00099
Tl1 -0.00066 0.00043 -0.00008
Tl2 0.00005 -0.00057 -0.00098
Tl3 -0.00221 0.00043 -0.00017
Tl4 0.00012 0.00015 -0.00023
K1 0.00014 -0.00022 0.00028
K2 0.00070 -0.00026 0.00045
K3 -0.00017 -0.00064 0.00047
K4 -0.00038 0.00145 -0.00002

Cl35 moved by -0.00461 -0.01428 0.00000; energy -139168.411317
Cl1 0.00006 0.00003 0.00052
Cl2 0.00019 -0.00018 0.00057
Cl3 0.00013 0.00001 0.00024
Cl4 0.00015 -0.00053 0.00089
Cl5 0.00009 -0.00020 0.00029
Cl6 -0.00012 0.00006 0.00018
Cl7 0.00021 -0.00006 0.00051
Cl8 0.00024 0.00002 0.00061
Cl9 -0.00009 -0.00006 -0.00004
Cl10 0.00017 0.00016 0.00002
Cl11 -0.00002 -0.00002 0.00006
Cl12 0.00035 0.00004 -0.00039
Cl13 -0.00035 -0.00066 -0.00024
Cl14 0.00001 -0.00044 -0.00029
Cl15 -0.00373 -0.00332 -0.00272
Cl16 -0.00056 -0.00058 0.00027
Cl17 0.00002 -0.00110 -0.00046
Cl18 -0.00052 -0.00033 -0.00052
Cl19 -0.00375 -0.00468 0.00242
Cl20 -0.00021 -0.00047 -0.00055
Cl21 -0.00047 0.00131 -0.00012
Cl22 -0.00060 0.00197 -0.00146
Cl23 -0.00040 -0.00014 -0.00039
Cl24 -0.00302 0.00042 -0.00028
Cl25 0.00020 -0.00071 0.00008
Cl26 -0.00004 -0.00052 -0.00001
Cl27 0.00019 0.00124 0.00036
Cl28 0.00013 -0.00075 -0.00032
Cl29 0.00006 -0.00037 0.00028
Cl30 -0.00422 -0.00477 0.00802
Cl31 0.00008 -0.00034 -0.00011
Cl32 -0.00024 -0.00019 0.00049
Cl33 0.00196 0.00236 -0.00065
Cl34 -0.00074 -0.00082 -0.00540
Cl35 0.04101 0.03780 -0.01326
Cl36 0.00062 0.00170 0.00009
Rb1 -0.00011 0.00002 -0.00011
Rb2 0.00043 -0.00022 -0.00017
Rb3 -0.00069 -0.00110 -0.00101
Rb4 0.00006 0.00009 -0.00061
V1 -0.00023 0.00014 -0.00082
V2 -0.00007 0.00009 0.00003
V3 -0.00028 0.00067 -0.00081
V4 -0.00007 -0.00029 0.00014
V5 0.00108 0.00156 0.00092
V6 0.00182 -0.00042 0.00157
V7 -0.00013 0.00081 -0.00088
V8 -0.02684 -0.01959 0.00631
V9 -0.00002 0.00080 0.00012
V10 -0.00390 -0.00966 0.00501
V11 0.00011 0.00090 0.00030
V12 0.00006 -0.00118 0.00035
Tl1 0.00010 -0.00057 -0.00132
Tl2 0.00007 0.00092 0.00029
Tl3 0.00181 -0.00055 0.00059
Tl4 0.00032 0.00072 0.00004
K1 0.00013 0.00047 0.00025
K2 -0.00052 0.00028 0.00039
K3 0.00045 0.00152 0.00037
K4 -0.00031 -0.00131 0.00033

Cl35 moved by 0.00334 0.00525 0.01365; energy -139168.411138
Cl1 0.00012 -0.00015 0.00072
Cl2 0.00010 -0.00059 0.00063
Cl3 0.00008 0.00037 0.00103
Cl4 0.00019 -0.00051 0.00078
Cl5 0.00014 -0.00004 0.00056
Cl6 0.00025 0.00000 0.00117
Cl7 0.00044 -0.00046 0.00123
Cl8 0.00003 -0.00043 0.00032
Cl9 0.00018 0.00034 0.00134
Cl10 0.00026 0.00027 0.00089
Cl11 0.00046 0.00022 0.00097
Cl12 0.00025 0.00044 0.00058
Cl13 -0.00037 0.00001 -0.00037
Cl14 -0.00002 -0.00010 -0.00067
Cl15 0.00379 0.00354 0.00083
Cl16 -0.00047 -0.00015 0.00001
Cl17 0.00008 0.00003 -0.00066
Cl18 -0.00004 0.00039 -0.00003
Cl19 -0.00066 -0.00032 -0.00108
Cl20 0.00012 0.00006 -0.00077
Cl21 -0.00376 0.00123 0.00175
Cl22 0.00391 -0.00029 -0.00013
Cl23 -0.00027 0.00005 0.00073
Cl24 0.00163 0.00025 -0.00238
Cl25 0.00008 -0.00037 -0.00015
Cl26 -0.00015 0.00010 0.00022
Cl27 0.00348 -0.00107 0.00298
Cl28 0.00007 -0.00004 -0.00056
Cl29 0.00016 -0.00051 0.00011
Cl30 -0.00290 -0.00314 -0.00089
Cl31 -0.00014 0.00020 -0.00012
Cl32 -0.00024 -0.00014 0.00073
Cl33 -0.00710 -0.00008 0.00190
Cl34 0.00214 0.00366 0.00470
Cl35 -0.00472 -0.00965 -0.07445
Cl36 -0.00025 -0.00031 0.00449
Rb1 0.00045 -0.00060 -0.00129
Rb2 0.00009 0.00054 -0.00053
Rb3 0.00101 0.00070 0.00551
Rb4 0.00015 0.00078 -0.00087
V1 -0.00029 0.00053 -0.00088
V2 -0.00050 -0.00028 -0.00159
V3 -0.00040 0.00064 -0.00139
V4 -0.00019 -0.00083 -0.00125
V5 0.00075 0.00017 0.00091
V6 -0.00023 -0.00042 0.00058
V7 0.00047 0.00054 -0.00019
V8 0.00714 0.00447 0.00958
V9 0.00022 0.00031 0.00018
V10 -0.00321 0.00070 0.04252
V11 0.00007 -0.00001 0.00089
V12 -0.00189 -0.00067 -0.00241
Tl1 0.00023 0.00059 -0.00131
Tl2 0.00005 -0.00060 -0.00155
Tl3 -0.00126 -0.00025 0.00209
Tl4 0.00006 0.00009 -0.00060
K1 0.00008 0.00002 0.00009
K2 0.00027 0.00051 0.00214
K3 0.00021 0.00023 0.00113
K4 -0.00003 0.00002 0.00183

Cl35 moved by -0.00334 -0.00525 -0.01365; energy -139168.411136
Cl1 -0.00004 0.00027 -0.00002
Cl2 0.00019 0.00012 -0.00004
Cl3 0.00021 -0.00045 -0.00044
Cl4 0.00030 -0.00010 0.00000
Cl5 0.00006 0.00024 -0.00028
Cl6 -0.00031 -0.00007 -0.00057
Cl7 -0.00008 0.00031 -0.00032
Cl8 0.00010 0.00070 -0.00047
Cl9 -0.00022 -0.00056 -0.00073
Cl10 0.00020 -0.00013 -0.00059
Cl11 -0.00017 -0.00044 -0.00014
Cl12 0.00030 -0.00040 -0.00081
Cl13 -0.00033 -0.00014 -0.00015
Cl14 0.00000 -0.00016 0.00012
Cl15 -0.00395 -0.00361 -0.00128
Cl16 -0.00034 -0.00010 -0.00010
Cl17 0.00019 -0.00063 -0.00009
Cl18 -0.00047 -0.00063 -0.00042
Cl19 0.00003 0.00020 0.00081
Cl20 -0.00021 -0.00038 -0.00002
Cl21 0.00324 -0.00081 -0.00213
Cl22 -0.00417 0.00060 -0.00068
Cl23 -0.00021 -0.00046 -0.00077
Cl24 -0.00168 0.00002 0.00185
Cl25 0.00002 -0.00021 0.00021
Cl26 -0.00006 -0.00051 -0.00012
Cl27 -0.00336 0.00153 -0.00290
Cl28 0.00007 -0.00041 -0.00002
Cl29 0.00010 0.00015 0.00011
Cl30 0.00299 0.00373 0.00087
Cl31 0.00009 -0.00043 0.00014
Cl32 -0.00022 -0.00009 0.00016
Cl33 0.00728 0.00000 -0.00198
Cl34 -0.00186 -0.00348 -0.00508
Cl35 0.00478 0.00998 0.07632
Cl36 0.00024 0.00062 -0.00387
Rb1 -0.00030 0.00061 0.00040
Rb2 0.00025 -0.00040 0.00048
Rb3 -0.00138 -0.00128 -0.00491
Rb4 0.00019 -0.00058 0.00021
V1 -0.00005 -0.00023 0.00060
V2 0.00016 0.00064 0.00088
V3 -0.00028 0.00024 -0.00003
V4 -0.00004 0.00078 0.00113
V5 0.00061 0.00012 0.00016
V6 0.00098 0.00079 0.00031
V7 -0.00009 -0.00033 0.00018
V8 -0.00733 -0.00587 -0.00851
V9 0.00007 0.00044 0.00007
V10 0.00325 -0.00145 -0.04577
V11 0.00005 0.00041 -0.00041
V12 0.00123 0.00018 0.00177
Tl1 -0.00079 -0.00074 -0.00010
Tl2 0.00007 0.00095 0.00087
Tl3 0.00083 0.00013 -0.00167
Tl4 0.00038 0.00078 0.00040
K1 0.00019 0.00023 0.00044
K2 -0.00011 -0.00039 -0.00128
K3 0.00007 0.00065 -0.00029
K4 -0.00059 0.00001 -0.00150

Cl36 moved by 0.01500 -0.00001 -0.00005; energy -139168.411144
Cl1 0.00025 0.00046 -0.00022
Cl2 0.00001 -0.00017 0.00031
Cl3 0.00447 -0.00192 -0.00337
Cl4 0.00017 0.00030 0.00024
Cl5 -0.00044 0.00073 -0.00105
Cl6 0.00642 -0.00102 0.00263
Cl7 0.00009 0.00031 0.00036
Cl8 0.00003 0.00022 -0.00022
Cl9 0.00131 0.00265 0.00263
Cl10 0.00068 0.00018 0.00036
Cl11 0.00429 0.00132 0.00039
Cl12 0.00076 -0.00003 0.00010
Cl13 -0.00044 -0.00009 -0.00030
Cl14 0.00010 -0.00006 -0.00034
Cl15 -0.00011 0.00003 -0.00003
Cl16 -0.00048 -0.00022 0.00004
Cl17 0.00014 -0.00026 -0.00036
Cl18 -0.00031 -0.00015 -0.00030
Cl19 -0.00041 -0.00002 -0.00029
Cl20 0.00009 0.00003 -0.00051
Cl21 -0.00021 0.00013 -0.00025
Cl22 -0.00002 0.00011 -0.00026
Cl23 -0.00044 -0.00022 0.00000
Cl24 0.00052 0.00009 -0.00021
Cl25 0.00016 -0.00027 -0.00002
Cl26 -0.00030 0.00010 0.00015
Cl27 0.00608 -0.00202 -0.00833
Cl28 0.00015 -0.00013 -0.00018
Cl29 0.00138 0.00209 0.00070
Cl30 -0.00036 0.00089 0.00174
Cl31 0.00019 0.00001 0.00004
Cl32 -0.00001 -0.00022 0.00035
Cl33 0.00120 -0.00076 0.00407
Cl34 -0.00056 0.00287 -0.00422
Cl35 -0.00141 0.00014 -0.00037
Cl36 -0.07164 -0.01519 0.01933
Rb1 0.00126 -0.00098 -0.00062
Rb2 0.00010 0.00005 0.00003
Rb3 -0.00022 -0.00045 -0.00013
Rb4 0.00183 -0.00070 -0.00021
V1 -0.00011 -0.00030 0.00018
V2 -0.00247 -0.00013 -0.00183
V3 -0.00036 -0.00023 -0.00045
V4 -0.00020 0.00074 0.00038
V5 0.00067 0.00007 0.00062
V6 0.00034 0.00019 0.00039
V7 0.00057 -0.00010 0.00025
V8 0.00005 -0.00098 -0.00022
V9 -0.00016 -0.00024 0.00000
V10 0.01055 0.00057 -0.00555
V11 -0.00015 0.00014 0.00022
V12 0.03684 0.01218 -0.00798
Tl1 0.00032 -0.00019 0.00036
Tl2 0.00077 0.00040 -0.00088
Tl3 -0.00133 -0.00028 0.00106
Tl4 0.00010 -0.00047 0.00006
K1 -0.00011 0.00011 0.00040
K2 0.00045 0.00010 0.00062
K3 0.00015 0.00019 0.00024
K4 -0.00016 0.00037 0.00047

Cl36 moved by -0.01500 0.00001 0.00005; energy -139168.411130
Cl1 -0.00017 -0.00033 0.00090
Cl2 0.00029 -0.00030 0.00028
Cl3 -0.00409 0.00179 0.00383
Cl4 0.00031 -0.00091 0.00054
Cl5 0.00062 -0.00054 0.00135
Cl6 -0.00655 0.00094 -0.00208
Cl7 0.00026 -0.00045 0.00053
Cl8 0.00009 0.00006 0.00007
Cl9 -0.00131 -0.00286 -0.00203
Cl10 -0.00022 -0.00004 -0.00006
Cl11 -0.00405 -0.00159 0.00044
Cl12 -0.00020 0.00007 -0.00033
Cl13 -0.00027 -0.00004 -0.00022
Cl14 -0.00013 -0.00021 -0.00021
Cl15 -0.00013 -0.00018 -0.00043
Cl16 -0.00033 -0.00003 -0.00014
Cl17 0.00013 -0.00034 -0.00039
Cl18 -0.00020 -0.00010 -0.00015
Cl19 -0.00023 -0.00013 0.00003
Cl20 -0.00018 -0.00035 -0.00028
Cl21 -0.00026 0.00029 -0.00014
Cl22 -0.00028 0.00020 -0.00053
Cl23 -0.00005 -0.00019 -0.00004
Cl24 -0.00055 0.00018 -0.00029
Cl25 -0.00007 -0.00031 0.00008
Cl26 0.00008 -0.00051 -0.00005
Cl27 -0.00601 0.00249 0.00858
Cl28 -0.00002 -0.00032 -0.00040
Cl29 -0.00109 -0.00239 -0.00047
Cl30 0.00046 -0.00026 -0.00186
Cl31 -0.00024 -0.00023 -0.00002
Cl32 -0.00045 0.00000 0.00053
Cl33 -0.00105 0.00066 -0.00410
Cl34 0.00093 -0.00257 0.00392
Cl35 0.00193 0.00039 -0.00072
Cl36 0.07452 0.01677 -0.01908
Rb1 -0.00109 0.00096 -0.00027
Rb2 0.00025 0.00010 -0.00008
Rb3 -0.00021 -0.00016 0.00023
Rb4 -0.00153 0.00100 -0.00045
V1 -0.00022 0.00060 -0.00046
V2 0.00212 0.00050 0.00114
V3 -0.00032 0.00108 -0.00096
V4 -0.00003 -0.00077 -0.00049
V5 0.00068 0.00022 0.00046
V6 0.00041 0.00018 0.00048
V7 -0.00020 0.00031 -0.00027
V8 -0.00017 -0.00039 0.00128
V9 0.00045 0.00097 0.00025
V10 -0.01080 -0.00153 0.00546
V11 0.00027 0.00027 0.00025
V12 -0.04073 -0.01411 0.00794
Tl1 -0.00062 0.00011 -0.00172
Tl2 -0.00064 -0.00005 0.00019
Tl3 0.00089 0.00018 -0.00065
Tl4 0.00033 0.00134 -0.00026
K1 0.00038 0.00014 0.00014
K2 -0.00030 0.00006 0.00025
K3 0.00013 0.00068 0.00060
K4 -0.00046 -0.00035 -0.00015

Cl36 moved by 0.00461 0.01428 0.00000; energy -139168.411318
Cl1 0.00016 0.00040 -0.00003
Cl2 0.00009 0.00004 0.00010
Cl3 0.00044 -0.00114 0.00000
Cl4 0.00074 0.00058 0.00020
Cl5 0.00023 0.00164 -0.00311
Cl6 0.00122 -0.00215 0.00108
Cl7 0.00018 0.00056 0.00034
Cl8 0.00012 0.00033 -0.00039
Cl9 0.00369 0.00302 0.00262
Cl10 0.00044 0.00020 0.00043
Cl11 0.00349 -0.00061 0.00035
Cl12 0.00042 -0.00010 0.00020
Cl13 -0.00045 -0.00012 -0.00041
Cl14 0.00001 -0.00005 -0.00039
Cl15 -0.00006 -0.00009 0.00012
Cl16 -0.00048 -0.00024 -0.00017
Cl17 0.00014 -0.00018 -0.00037
Cl18 -0.00025 -0.00020 -0.00012
Cl19 -0.00045 0.00005 -0.00044
Cl20 0.00024 0.00016 -0.00066
Cl21 -0.00020 0.00021 -0.00009
Cl22 -0.00001 0.00004 -0.00035
Cl23 -0.00032 -0.00027 0.00040
Cl24 0.00015 -0.00003 0.00008
Cl25 0.00005 0.00023 0.00021
Cl26 -0.00022 0.00049 0.00013
Cl27 -0.00132 -0.00224 0.00011
Cl28 0.00013 -0.00003 -0.00021
Cl29 0.00078 0.00154 0.00054
Cl30 0.00069 0.00116 0.00436
Cl31 -0.00011 0.00039 -0.00026
Cl32 -0.00030 0.00067 0.00040
Cl33 -0.00017 -0.00100 -0.00035
Cl34 0.00367 0.00501 -0.00868
Cl35 -0.00035 -0.00130 -0.00036
Cl36 -0.03690 -0.03948 0.01376
Rb1 -0.00034 0.00385 -0.00034
Rb2 0.00017 -0.00016 0.00007
Rb3 -0.00023 -0.00059 -0.00020
Rb4 -0.00038 0.00205 -0.00043
V1 -0.00041 -0.00065 0.00037
V2 -0.00165 0.00094 -0.00128
V3 -0.00062 -0.00055 -0.00053
V4 -0.00014 0.00032 -0.00023
V5 0.00069 0.00003 0.00087
V6 0.00030 0.00026 -0.00002
V7 0.00071 -0.00025 0.00059
V8 -0.00031 0.00024 -0.00009
V9 0.00012 -0.00069 0.00002
V10 0.00388 0.00915 -0.00408
V11 -0.00007 -0.00024 0.00028
V12 0.02314 0.01710 -0.00588
Tl1 -0.00009 0.00078 0.00005
Tl2 0.00046 0.00106 -0.00076
Tl3 -0.00091 0.00038 0.00087
Tl4 0.00002 -0.00084 0.00012
K1 -0.00005 0.00032 0.00041
K2 0.00045 -0.00009 0.00102
K3 0.00003 -0.00001 0.00020
K4 -0.00015 0.00007 -0.00006

Cl36 moved by -0.00461 -0.01428 0.00000; energy -139168.411309
Cl1 -0.00008 -0.00028 0.00072
Cl2 0.00021 -0.00051 0.00049
Cl3 -0.00018 0.00106 0.00061
Cl4 -0.00024 -0.00117 0.00057
Cl5 -0.00003 -0.00142 0.00332
Cl6 -0.00122 0.00208 -0.00047
Cl7 0.00017 -0.00070 0.00055
Cl8 0.00000 -0.00005 0.00023
Cl9 -0.00381 -0.00330 -0.00205
Cl10 0.00003 -0.00005 -0.00014
Cl11 -0.00322 0.00040 0.00048
Cl12 0.00013 0.00015 -0.00042
Cl13 -0.00026 -0.00001 -0.00010
Cl14 -0.00003 -0.00021 -0.00016
Cl15 -0.00018 -0.00006 -0.00057
Cl16 -0.00032 -0.00001 0.00008
Cl17 0.00014 -0.00042 -0.00038
Cl18 -0.00026 -0.00004 -0.00033
Cl19 -0.00020 -0.00019 0.00018
Cl20 -0.00033 -0.00048 -0.00013
Cl21 -0.00027 0.00021 -0.00030
Cl22 -0.00029 0.00028 -0.00045
Cl23 -0.00017 -0.00014 -0.00044
Cl24 -0.00018 0.00030 -0.00059
Cl25 0.00005 -0.00081 -0.00015
Cl26 0.00001 -0.00090 -0.00003
Cl27 0.00156 0.00265 -0.00007
Cl28 0.00001 -0.00043 -0.00037
Cl29 -0.00051 -0.00188 -0.00031
Cl30 -0.00055 -0.00050 -0.00438
Cl31 0.00006 -0.00061 0.00027
Cl32 -0.00015 -0.00089 0.00048
Cl33 0.00029 0.00093 0.00022
Cl34 -0.00346 -0.00485 0.00860
Cl35 0.00087 0.00182 -0.00073
Cl36 0.03833 0.04041 -0.01317
Rb1 0.00060 -0.00413 -0.00058
Rb2 0.00017 0.00030 -0.00011
Rb3 -0.00020 -0.00003 0.00030
Rb4 0.00063 -0.00171 -0.00025
V1 0.00007 0.00094 -0.00064
V2 0.00131 -0.00058 0.00058
V3 -0.00007 0.00142 -0.00088
V4 -0.00010 -0.00037 0.00012
V5 0.00066 0.00026 0.00021
V6 0.00044 0.00010 0.00090
V7 -0.00033 0.00045 -0.00061
V8 0.00018 -0.00159 0.00115
V9 0.00018 0.00143 0.00023
V10 -0.00417 -0.01006 0.00396
V11 0.00019 0.00064 0.00019
V12 -0.02536 -0.01807 0.00550
Tl1 -0.00039 -0.00091 -0.00144
Tl2 -0.00033 -0.00070 0.00008
Tl3 0.00048 -0.00049 -0.00046
Tl4 0.00041 0.00170 -0.00032
K1 0.00032 -0.00006 0.00013
K2 -0.00030 0.00025 -0.00016
K3 0.00025 0.00088 0.00064
K4 -0.00047 -0.00004 0.00039

Cl36 moved by 0.00334 0.00525 0.01365; energy -139168.411180
Cl1 0.00007 0.00007 -0.00008
Cl2 0.00019 -0.00037 0.00034
Cl3 -0.00278 0.00064 0.00184
Cl4 0.00027 -0.00006 -0.00008
Cl5 -0.00057 -0.00259 0.00283
Cl6 0.00425 -0.00055 0.00065
Cl7 0.00012 0.00017 0.00032
Cl8 -0.00009 -0.00021 0.00034
Cl9 0.00380 0.00318 0.00117
Cl10 0.00038 0.00048 0.00027
Cl11 0.00188 -0.00008 -0.00170
Cl12 0.00044 0.00028 0.00049
Cl13 -0.00033 -0.00025 0.00024
Cl14 0.00005 -0.00033 -0.00007
Cl15 0.00007 0.00072 0.00104
Cl16 -0.00030 -0.00041 0.00032
Cl17 0.00016 -0.00018 -0.00011
Cl18 -0.00023 0.00013 0.00030
Cl19 -0.00023 -0.00050 0.00035
Cl20 -0.00009 -0.00032 -0.00040
Cl21 -0.00031 0.00051 0.00040
Cl22 0.00024 0.00010 0.00034
Cl23 -0.00028 0.00003 0.00067
Cl24 0.00030 0.00035 0.00038
Cl25 -0.00002 0.00004 -0.00015
Cl26 -0.00016 -0.00005 -0.00023
Cl27 -0.00624 -0.00002 0.00173
Cl28 0.00008 -0.00014 -0.00024
Cl29 0.00037 0.00064 -0.00004
Cl30 0.00207 0.00371 0.00423
Cl31 -0.00002 -0.00006 -0.00034
Cl32 -0.00018 0.00016 0.00018
Cl33 0.00349 -0.00135 0.00261
Cl34 -0.00225 -0.00267 -0.00125
Cl35 0.00019 -0.00019 0.00362
Cl36 -0.00449 -0.00891 -0.07040
Rb1 0.00016 0.00074 0.00070
Rb2 0.00012 0.00008 -0.00031
Rb3 -0.00023 -0.00055 -0.00090
Rb4 -0.00014 0.00130 0.00071
V1 0.00010 0.00070 0.00031
V2 -0.00084 -0.00022 -0.00021
V3 -0.00036 0.00010 -0.00009
V4 -0.00030 -0.00067 -0.00105
V5 0.00046 0.00034 0.00008
V6 0.00010 -0.00025 -0.00071
V7 -0.00025 0.00073 -0.00083
V8 -0.00151 -0.00110 -0.00137
V9 0.00020 -0.00004 0.00039
V10 -0.00348 0.00076 0.04710
V11 0.00009 0.00013 0.00019
V12 0.00516 0.00434 0.00750
Tl1 0.00137 0.00099 0.00170
Tl2 -0.00034 -0.00011 -0.00310
Tl3 -0.00041 0.00070 0.00003
Tl4 0.00009 -0.00025 0.00071
K1 0.00023 0.00037 -0.00021
K2 0.00009 0.00081 0.00010
K3 -0.00014 -0.00022 0.00016
K4 0.00008 -0.00065 -0.00045

Cl36 moved by -0.00334 -0.00525 -0.01365; energy -139168.411185
Cl1 0.00001 0.00005 0.00077
Cl2 0.00010 -0.00010 0.00026
Cl3 0.00312 -0.00072 -0.00125
Cl4 0.00021 -0.00056 0.00086
Cl5 0.00079 0.00284 -0.00257
Cl6 -0.00436 0.00048 -0.00003
Cl7 0.00023 -0.00031 0.00058
Cl8 0.00021 0.00048 -0.00049
Cl9 -0.00393 -0.00348 -0.00056
Cl10 0.00008 -0.00034 0.00003
Cl11 -0.00158 -0.00013 0.00255
Cl12 0.00011 -0.00024 -0.00071
Cl13 -0.00038 0.00013 -0.00076
Cl14 -0.00007 0.00006 -0.00048
Cl15 -0.00031 -0.00088 -0.00150
Cl16 -0.00051 0.00017 -0.00041
Cl17 0.00011 -0.00042 -0.00064
Cl18 -0.00028 -0.00037 -0.00076
Cl19 -0.00042 0.00035 -0.00061
Cl20 0.00000 0.00000 -0.00040
Cl21 -0.00016 -0.00009 -0.00079
Cl22 -0.00053 0.00021 -0.00113
Cl23 -0.00021 -0.00044 -0.00070
Cl24 -0.00031 -0.00008 -0.00089
Cl25 0.00012 -0.00062 0.00020
Cl26 -0.00006 -0.00036 0.00033
Cl27 0.00638 0.00044 -0.00166
Cl28 0.00006 -0.00031 -0.00034
Cl29 -0.00010 -0.00099 0.00027
Cl30 -0.00192 -0.00299 -0.00423
Cl31 -0.00003 -0.00016 0.00035
Cl32 -0.00028 -0.00040 0.00071
Cl33 -0.00331 0.00124 -0.00269
Cl34 0.00259 0.00298 0.00090
Cl35 0.00032 0.00070 -0.00463
Cl36 0.00473 0.00939 0.06767
Rb1 0.00001 -0.00076 -0.00159
Rb2 0.00022 0.00007 0.00026
Rb3 -0.00021 -0.00006 0.00099
Rb4 0.00048 -0.00110 -0.00138
V1 -0.00044 -0.00041 -0.00060
V2 0.00050 0.00058 -0.00052
V3 -0.00033 0.00078 -0.00133
V4 0.00007 0.00063 0.00094
V5 0.00089 -0.00006 0.00100
V6 0.00064 0.00061 0.00159
V7 0.00063 -0.00052 0.00081
V8 0.00136 -0.00026 0.00243
V9 0.00009 0.00078 -0.00014
V10 0.00272 -0.00198 -0.04361
V11 0.00004 0.00028 0.00029
V12 -0.00577 -0.00480 -0.00816
Tl1 -0.00186 -0.00112 -0.00312
Tl2 0.00047 0.00046 0.00244
Tl3 -0.00002 -0.00081 0.00039
Tl4 0.00034 0.00112 -0.00092
K1 0.00003 -0.00012 0.00074
K2 0.00005 -0.00065 0.00077
K3 0.00042 0.00109 0.00068
K4 -0.00069 0.00067 0.00078

Rb1 moved by 0.01500 -0.00001 -0.00005; energy -139168.411536
Cl1 0.00018 -0.00016 0.00032
Cl2 -0.00015 0.00001 0.00035
Cl3 0.00103 0.00121 -0.00070
Cl4 0.00017 -0.00044 0.00043
Cl5 0.00018 0.00008 0.00009
Cl6 -0.00080 0.00012 0.00009
Cl7 -0.00026 -0.00116 0.00023
Cl8 0.00001 0.00007 -0.00019
Cl9 0.00391 -0.00052 0.00215
Cl10 0.00167 -0.00122 -0.00088
Cl11 -0.00250 -0.00089 0.00031
Cl12 -0.00046 -0.00021 0.00007
Cl13 -0.00034 0.00002 -0.00033
Cl14 -0.00015 -0.00022 -0.00049
Cl15 -0.00011 -0.00015 -0.00030
Cl16 -0.00048 -0.00003 -0.00009
Cl17 -0.00002 -0.00023 -0.00048
Cl18 0.00007 -0.00012 0.00001
Cl19 -0.00041 -0.00006 -0.00009
Cl20 -0.00052 -0.00026 -0.00039
Cl21 -0.00002 0.00032 0.00016
Cl22 -0.00013 0.00013 -0.00043
Cl23 0.00074 0.00003 0.00083
Cl24 -0.00001 0.00014 -0.00025
Cl25 -0.00012 -0.00001 0.00008
Cl26 0.00146 0.00010 -0.00078
Cl27 -0.00029 0.00063 0.00031
Cl28 0.00040 0.00002 -0.00045
Cl29 0.00043 -0.00026 0.00007
Cl30 0.00032 0.00049 0.00006
Cl31 0.00280 -0.00163 0.00431
Cl32 0.00118 -0.00066 0.00017
Cl33 0.00065 -0.00051 -0.00035
Cl34 0.00128 0.00058 -0.00068
Cl35 0.00045 0.00040 -0.00021
Cl36 0.00115 -0.00072 0.00047
Rb1 -0.01993 0.00597 -0.00112
Rb2 -0.00019 -0.00004 -0.00021
Rb3 0.00035 -0.00034 0.00009
Rb4 0.00034 -0.00033 -0.00026
V1 0.00025 0.00074 -0.00003
V2 0.00445 0.00120 -0.00094
V3 -0.00144 0.00167 -0.00040
V4 -0.00072 0.00037 -0.00262
V5 0.00086 0.00017 0.00055
V6 0.00020 0.00009 0.00070
V7 0.00026 -0.00001 -0.00011
V8 -0.00027 -0.00042 0.00071
V9 -0.00160 -0.00082 0.00056
V10 -0.00114 -0.00165 -0.00093
V11 0.00084 -0.00041 0.00102
V12 0.00361 -0.00280 -0.00137
Tl1 -0.00053 0.00094 -0.00041
Tl2 -0.00003 -0.00049 0.00055
Tl3 0.00059 0.00002 0.00032
Tl4 0.00330 0.00021 -0.00012
K1 0.00019 0.00036 0.00014
K2 -0.00053 0.00028 0.00020
K3 0.00016 0.00056 0.00021
K4 -0.00026 -0.00014 0.00004

Rb1 moved by -0.01500 0.00001 0.00005; energy -139168.411532
Cl1 -0.00010 0.00028 0.00037
Cl2 0.00044 -0.00048 0.00024
Cl3 -0.00071 -0.00124 0.00124
Cl4 0.00032 -0.00016 0.00035
Cl5 0.00002 0.00013 0.00019
Cl6 0.00075 -0.00020 0.00051
Cl7 0.00061 0.00102 0.00066
Cl8 0.00011 0.00021 0.00004
Cl9 -0.00440 0.00039 -0.00169
Cl10 -0.00103 0.00132 0.00106
Cl11 0.00280 0.00066 0.00050
Cl12 0.00101 0.00025 -0.00029
Cl13 -0.00037 -0.00015 -0.00019
Cl14 0.00013 -0.00004 -0.00006
Cl15 -0.00013 0.00000 -0.00016
Cl16 -0.00033 -0.00022 0.00000
Cl17 0.00030 -0.00036 -0.00027
Cl18 -0.00058 -0.00013 -0.00046
Cl19 -0.00024 -0.00009 -0.00017
Cl20 0.00043 -0.00006 -0.00040
Cl21 -0.00046 0.00010 -0.00054
Cl22 -0.00016 0.00018 -0.00036
Cl23 -0.00122 -0.00043 -0.00086
Cl24 -0.00001 0.00013 -0.00026
Cl25 0.00022 -0.00057 -0.00003
Cl26 -0.00171 -0.00058 0.00091
Cl27 0.00044 -0.00020 -0.00021
Cl28 -0.00026 -0.00047 -0.00013
Cl29 -0.00016 -0.00009 0.00015
Cl30 -0.00019 0.00015 -0.00017
Cl31 -0.00279 0.00132 -0.00414
Cl32 -0.00164 0.00042 0.00072
Cl33 -0.00049 0.00044 0.00026
Cl34 -0.00107 -0.00029 0.00050
Cl35 0.00007 0.00013 -0.00085
Cl36 -0.00120 0.00103 0.00022
Rb1 0.02037 -0.00602 0.00029
Rb2 0.00053 0.00018 0.00016
Rb3 -0.00078 -0.00027 0.00000
Rb4 0.00000 0.00053 -0.00039
V1 -0.00059 -0.00045 -0.00026
V2 -0.00478 -0.00081 0.00020
V3 0.00077 -0.00079 -0.00101
V4 0.00047 -0.00040 0.00250
V5 0.00049 0.00011 0.00052
V6 0.00054 0.00027 0.00019
V7 0.00012 0.00021 0.00009
V8 0.00013 -0.00095 0.00034
V9 0.00190 0.00158 -0.00032
V10 0.00080 0.00067 0.00103
V11 -0.00072 0.00083 -0.00056
V12 -0.00430 0.00237 0.00075
Tl1 -0.00004 -0.00108 -0.00099
Tl2 0.00017 0.00084 -0.00124
Tl3 -0.00103 -0.00012 0.00010
Tl4 -0.00287 0.00063 -0.00006
K1 0.00008 -0.00011 0.00039
K2 0.00068 -0.00011 0.00065
K3 0.00011 0.00031 0.00063
K4 -0.00035 0.00016 0.00028

Rb1 moved by 0.00461 0.01428 0.00000; energy -139168.411554
Cl1 -0.00013 -0.00109 -0.00001
Cl2 0.00019 -0.00054 -0.00004
Cl3 0.00101 0.00357 -0.00124
Cl4 -0.00031 -0.00121 0.00040
Cl5 0.00005 -0.00080 0.00034
Cl6 -0.00018 -0.00029 0.00055
Cl7 -0.00101 -0.00128 -0.00041
Cl8 -0.00005 -0.00008 -0.00036
Cl9 0.00077 0.00070 0.00094
Cl10 0.00020 0.00161 -0.00010
Cl11 -0.00093 0.00020 0.00013
Cl12 -0.00008 0.00031 0.00032
Cl13 -0.00037 -0.00017 -0.00003
Cl14 0.00006 0.00008 -0.00007
Cl15 -0.00018 -0.00013 -0.00029
Cl16 -0.00037 -0.00038 0.00005
Cl17 0.00022 -0.00050 -0.00008
Cl18 -0.00010 -0.00005 0.00017
Cl19 -0.00035 0.00010 -0.00032
Cl20 -0.00009 0.00013 0.00002
Cl21 -0.00017 0.00049 -0.00012
Cl22 -0.00026 0.00031 -0.00081
Cl23 0.00028 0.00052 0.00076
Cl24 -0.00016 -0.00010 -0.00034
Cl25 0.00059 -0.00063 0.00044
Cl26 0.00077 0.00087 -0.00094
Cl27 0.00053 -0.00010 -0.00042
Cl28 0.00026 -0.00037 0.00049
Cl29 -0.00023 -0.00206 0.00033
Cl30 0.00000 -0.00039 -0.00037
Cl31 -0.00059 0.00087 -0.00090
Cl32 -0.00114 0.00217 0.00111
Cl33 -0.00020 -0.00060 -0.00128
Cl34 0.00037 0.00139 -0.00061
Cl35 0.00038 0.00027 -0.00107
Cl36 -0.00063 0.00431 -0.00024
Rb1 -0.00042 -0.01831 0.00512
Rb2 -0.00003 0.00031 0.00116
Rb3 0.00003 -0.00072 0.00053
Rb4 -0.00029 0.00160 -0.00038
V1 0.00039 0.00170 0.00025
V2 0.00240 -0.00085 -0.00109
V3 0.00112 0.00395 -0.00033
V4 -0.00004 -0.00178 -0.00184
V5 0.00059 0.00011 0.00020
V6 0.00033 0.00017 0.00077
V7 0.00020 0.00052 0.00000
V8 0.00004 -0.00005 0.00127
V9 -0.00140 0.00295 -0.00294
V10 -0.00119 0.00004 0.00239
V11 -0.00030 0.00037 -0.00048
V12 -0.00185 -0.00090 -0.00020
Tl1 0.00105 0.00296 -0.00015
Tl2 -0.00027 0.00030 -0.00115
Tl3 -0.00001 -0.00062 0.00090
Tl4 0.00116 -0.00064 0.00005
K1 0.00027 0.00075 -0.00022
K2 0.00010 -0.00064 0.00027
K3 0.00041 0.00112 -0.00019
K4 -0.00037 0.00047 0.00005

Rb1 moved by -0.00461 -0.01428 0.00000; energy -139168.411553
Cl1 0.00020 0.00121 0.00071
Cl2 0.00011 0.00006 0.00063
Cl3 -0.00060 -0.00346 0.00167
Cl4 0.00081 0.00060 0.00037
Cl5 0.00015 0.00100 -0.00005
Cl6 0.00012 0.00022 0.00005
Cl7 0.00137 0.00113 0.00131
Cl8 0.00017 0.00035 0.00022
Cl9 -0.00080 -0.00090 -0.00032
Cl10 0.00026 -0.00145 0.00040
Cl11 0.00122 -0.00041 0.00069
Cl12 0.00063 -0.00027 -0.00054
Cl13 -0.00034 0.00005 -0.00048
Cl14 -0.00009 -0.00034 -0.00048
Cl15 -0.00007 -0.00002 -0.00017
Cl16 -0.00043 0.00013 -0.00014
Cl17 0.00006 -0.00009 -0.00067
Cl18 -0.00041 -0.00019 -0.00062
Cl19 -0.00029 -0.00025 0.00006
Cl20 0.00000 -0.00045 -0.00081
Cl21 -0.00030 -0.00007 -0.00026
Cl22 -0.00004 0.00001 0.00002
Cl23 -0.00076 -0.00092 -0.00079
Cl24 0.00013 0.00037 -0.00016
Cl25 -0.00051 0.00005 -0.00039
Cl26 -0.00109 -0.00147 0.00116
Cl27 -0.00038 0.00053 0.00052
Cl28 -0.00012 -0.00009 -0.00108
Cl29 0.00049 0.00170 -0.00012
Cl30 0.00014 0.00104 0.00025
Cl31 0.00054 -0.00109 0.00089
Cl32 0.00076 -0.00265 -0.00025
Cl33 0.00035 0.00053 0.00118
Cl34 -0.00006 -0.00112 0.00034
Cl35 0.00015 0.00026 0.00000
Cl36 0.00050 -0.00374 0.00095
Rb1 0.00052 0.01825 -0.00600
Rb2 0.00037 -0.00016 -0.00122
Rb3 -0.00047 0.00011 -0.00043
Rb4 0.00063 -0.00140 -0.00028
V1 -0.00074 -0.00141 -0.00053
V2 -0.00272 0.00119 0.00038
V3 -0.00181 -0.00312 -0.00108
V4 -0.00020 0.00172 0.00174
V5 0.00076 0.00017 0.00087
V6 0.00041 0.00020 0.00013
V7 0.00017 -0.00032 -0.00003
V8 -0.00018 -0.00132 -0.00022
V9 0.00172 -0.00222 0.00323
V10 0.00083 -0.00104 -0.00226
V11 0.00042 0.00004 0.00095
V12 0.00118 0.00038 -0.00044
Tl1 -0.00160 -0.00309 -0.00124
Tl2 0.00040 0.00004 0.00046
Tl3 -0.00042 0.00051 -0.00049
Tl4 -0.00074 0.00152 -0.00025
K1 0.00000 -0.00049 0.00075
K2 0.00005 0.00080 0.00058
K3 -0.00013 -0.00024 0.00103
K4 -0.00024 -0.00045 0.00028

Rb1 moved by 0.00334 0.00525 0.01365; energy -139168.411534
Cl1 0.00003 -0.00036 0.00061
Cl2 0.00015 -0.00057 0.00015
Cl3 0.00021 0.00042 0.00174
Cl4 0.00008 -0.00060 0.00090
Cl5 0.00008 0.00011 0.00024
Cl6 0.00012 0.00024 0.00114
Cl7 -0.00069 -0.00161 0.00070
Cl8 0.00002 -0.00002 -0.00052
Cl9 0.00250 0.00021 0.00255
Cl10 0.00012 0.00077 0.00170
Cl11 -0.00089 -0.00025 0.00166
Cl12 0.00058 0.00038 -0.00020
Cl13 -0.00040 0.00012 -0.00069
Cl14 -0.00020 -0.00011 -0.00088
Cl15 -0.00048 -0.00030 -0.00118
Cl16 -0.00049 0.00002 -0.00036
Cl17 -0.00002 0.00000 -0.00085
Cl18 -0.00010 0.00046 -0.00091
Cl19 -0.00042 0.00001 -0.00071
Cl20 -0.00021 0.00005 -0.00059
Cl21 0.00016 -0.00007 -0.00104
Cl22 -0.00045 -0.00024 -0.00153
Cl23 0.00092 0.00087 0.00401
Cl24 -0.00022 -0.00021 -0.00111
Cl25 -0.00010 0.00013 0.00035
Cl26 0.00010 0.00023 0.00134
Cl27 0.00048 -0.00024 0.00011
Cl28 0.00031 0.00028 -0.00060
Cl29 0.00018 -0.00034 0.00057
Cl30 -0.00011 -0.00027 -0.00029
Cl31 0.00374 -0.00190 0.00603
Cl32 -0.00070 0.00117 0.00229
Cl33 -0.00026 -0.00185 -0.00163
Cl34 -0.00005 -0.00014 0.00159
Cl35 0.00039 -0.00006 -0.00143
Cl36 -0.00026 0.00171 0.00126
Rb1 -0.00304 -0.00045 -0.02072
Rb2 -0.00008 0.00126 0.00087
Rb3 0.00002 -0.00003 0.00085
Rb4 0.00000 0.00060 -0.00076
V1 0.00007 0.00119 -0.00017
V2 0.00014 -0.00098 -0.00195
V3 0.00015 0.00162 -0.00241
V4 -0.00255 -0.00151 0.00203
V5 0.00098 0.00001 0.00120
V6 0.00052 0.00033 0.00333
V7 0.00027 0.00016 0.00051
V8 0.00016 0.00060 0.00234
V9 -0.00034 -0.00191 -0.00128
V10 -0.00115 0.00185 0.00123
V11 0.00074 -0.00085 0.00164
V12 -0.00131 -0.00022 -0.00288
Tl1 0.00041 0.00119 -0.00168
Tl2 0.00062 -0.00140 0.00009
Tl3 -0.00013 0.00021 0.00133
Tl4 0.00093 0.00026 -0.00203
K1 0.00004 -0.00015 0.00054
K2 -0.00021 -0.00022 0.00211
K3 0.00018 0.00033 0.00066
K4 -0.00045 0.00003 0.00070

Rb1 moved by -0.00334 -0.00525 -0.01365; energy -139168.411545
Cl1 0.00004 0.00049 0.00008
Cl2 0.00015 0.00010 0.00044
Cl3 0.00008 -0.00051 -0.00115
Cl4 0.00041 -0.00001 -0.00013
Cl5 0.00012 0.00010 0.00004
Cl6 -0.00018 -0.00032 -0.00053
Cl7 0.00104 0.00147 0.00018
Cl8 0.00010 0.00029 0.00037
Cl9 -0.00263 -0.00040 -0.00195
Cl10 0.00037 -0.00062 -0.00143
Cl11 0.00118 0.00004 -0.00083
Cl12 -0.00003 -0.00034 -0.00003
Cl13 -0.00031 -0.00025 0.00017
Cl14 0.00018 -0.00016 0.00033
Cl15 0.00024 0.00015 0.00073
Cl16 -0.00032 -0.00027 0.00026
Cl17 0.00029 -0.00059 0.00010
Cl18 -0.00041 -0.00072 0.00046
Cl19 -0.00022 -0.00016 0.00045
Cl20 0.00012 -0.00037 -0.00019
Cl21 -0.00065 0.00050 0.00066
Cl22 0.00015 0.00056 0.00074
Cl23 -0.00147 -0.00130 -0.00451
Cl24 0.00019 0.00048 0.00060
Cl25 0.00020 -0.00071 -0.00029
Cl26 -0.00031 -0.00065 -0.00125
Cl27 -0.00032 0.00067 0.00000
Cl28 -0.00017 -0.00074 0.00002
Cl29 0.00009 -0.00002 -0.00035
Cl30 0.00024 0.00091 0.00018
Cl31 -0.00359 0.00150 -0.00575
Cl32 0.00026 -0.00145 -0.00140
Cl33 0.00041 0.00176 0.00153
Cl34 0.00029 0.00043 -0.00177
Cl35 0.00014 0.00059 0.00036
Cl36 0.00021 -0.00138 -0.00057
Rb1 0.00316 0.00059 0.02001
Rb2 0.00042 -0.00113 -0.00093
Rb3 -0.00046 -0.00058 -0.00075
Rb4 0.00034 -0.00040 0.00011
V1 -0.00042 -0.00090 -0.00012
V2 -0.00050 0.00133 0.00124
V3 -0.00083 -0.00075 0.00101
V4 0.00236 0.00148 -0.00215
V5 0.00037 0.00028 -0.00013
V6 0.00023 0.00003 -0.00246
V7 0.00011 0.00005 -0.00053
V8 -0.00030 -0.00195 -0.00128
V9 0.00063 0.00267 0.00152
V10 0.00077 -0.00281 -0.00113
V11 -0.00061 0.00126 -0.00117
V12 0.00066 -0.00028 0.00222
Tl1 -0.00096 -0.00134 0.00027
Tl2 -0.00050 0.00176 -0.00077
Tl3 -0.00029 -0.00032 -0.00092
Tl4 -0.00050 0.00061 0.00183
K1 0.00023 0.00040 -0.00001
K2 0.00035 0.00037 -0.00123
K3 0.00010 0.00055 0.00017
K4 -0.00016 -0.00001 -0.00037

Rb2 moved by 0.01500 -0.00001 -0.00005; energy -139168.411540
Cl1 0.00069 0.00094 -0.00010
Cl2 0.00407 -0.00055 0.00223
Cl3 0.00030 -0.00028 0.00019
Cl4 -0.00045 -0.00052 0.00056
Cl5 -0.00068 0.00031 -0.00002
Cl6 0.00000 -0.00011 0.00022
Cl7 0.00140 -0.00142 0.00004
Cl8 -0.00278 -0.00072 -0.00003
Cl9 -0.00032 0.00013 0.00034
Cl10 -0.00019 -0.00106 -0.00032
Cl11 0.00010 -0.00018 0.00031
Cl12 0.00015 -0.00013 -0.00011
Cl13 -0.00066 0.00042 -0.00005
Cl14 0.00071 -0.00063 -0.00064
Cl15 -0.00022 0.00031 -0.00019
Cl16 0.00059 -0.00058 0.00012
Cl17 0.00036 -0.00014 -0.00021
Cl18 0.00009 -0.00014 -0.00023
Cl19 0.00128 0.00023 -0.00074
Cl20 0.00018 -0.00007 -0.00006
Cl21 0.00175 0.00050 -0.00095
Cl22 0.00288 -0.00120 0.00323
Cl23 0.00114 -0.00043 -0.00029
Cl24 0.00034 0.00035 -0.00039
Cl25 0.00004 -0.00034 0.00002
Cl26 0.00003 -0.00006 0.00038
Cl27 0.00007 0.00023 0.00003
Cl28 0.00005 -0.00025 -0.00028
Cl29 0.00039 -0.00019 0.00035
Cl30 -0.00010 0.00038 -0.00014
Cl31 -0.00003 -0.00015 -0.00003
Cl32 0.00076 0.00005 0.00118
Cl33 0.00004 -0.00014 -0.00023
Cl34 0.00014 0.00010 -0.00008
Cl35 -0.00024 0.00016 -0.00045
Cl36 -0.00009 0.00017 0.00030
Rb1 -0.00028 -0.00010 -0.00059
Rb2 -0.01955 0.00594 -0.00088
Rb3 0.00243 -0.00044 0.00005
Rb4 0.00010 -0.00045 0.00046
V1 0.00449 0.00112 -0.00073
V2 0.00029 0.00084 -0.00017
V3 -0.00094 0.00081 -0.00324
V4 -0.00125 0.00125 0.00029
V5 -0.00041 -0.00100 -0.00044
V6 -0.00151 -0.00105 0.00083
V7 0.00405 -0.00256 -0.00114
V8 0.00072 -0.00133 0.00135
V9 0.00004 0.00028 0.00038
V10 -0.00002 -0.00044 0.00004
V11 -0.00015 0.00052 0.00041
V12 -0.00025 -0.00031 -0.00039
Tl1 -0.00018 0.00031 -0.00088
Tl2 0.00033 -0.00052 -0.00026
Tl3 -0.00116 0.00030 -0.00010
Tl4 0.00101 0.00026 -0.00014
K1 0.00000 0.00095 0.00043
K2 0.00066 0.00017 0.00054
K3 0.00018 0.00029 0.00029
K4 -0.00027 0.00014 -0.00010

Rb2 moved by -0.01500 0.00001 0.00005; energy -139168.411536
Cl1 -0.00065 -0.00086 0.00083
Cl2 -0.00335 -0.00002 -0.00149
Cl3 0.00000 0.00020 0.00039
Cl4 0.00094 -0.00009 0.00021
Cl5 0.00088 -0.00010 0.00030
Cl6 -0.00006 0.00004 0.00038
Cl7 -0.00123 0.00132 0.00097
Cl8 0.00289 0.00100 -0.00011
Cl9 0.00028 -0.00035 0.00027
Cl10 0.00066 0.00120 0.00061
Cl11 0.00019 -0.00004 0.00051
Cl12 0.00041 0.00018 -0.00012
Cl13 -0.00004 -0.00054 -0.00046
Cl14 -0.00074 0.00035 0.00008
Cl15 -0.00002 -0.00046 -0.00026
Cl16 -0.00138 0.00032 -0.00022
Cl17 -0.00009 -0.00045 -0.00055
Cl18 -0.00060 -0.00010 -0.00022
Cl19 -0.00183 -0.00042 0.00040
Cl20 -0.00027 -0.00025 -0.00073
Cl21 -0.00219 -0.00002 0.00053
Cl22 -0.00324 0.00160 -0.00418
Cl23 -0.00163 0.00003 0.00025
Cl24 -0.00037 -0.00007 -0.00012
Cl25 0.00005 -0.00023 0.00004
Cl26 -0.00024 -0.00035 -0.00028
Cl27 0.00008 0.00020 0.00007
Cl28 0.00009 -0.00021 -0.00030
Cl29 -0.00013 -0.00017 -0.00013
Cl30 0.00023 0.00026 0.00003
Cl31 -0.00002 -0.00008 0.00004
Cl32 -0.00123 -0.00029 -0.00030
Cl33 0.00011 0.00006 0.00013
Cl34 0.00017 0.00016 -0.00018
Cl35 0.00077 0.00037 -0.00061
Cl36 0.00006 0.00013 0.00038
Rb1 0.00043 0.00011 -0.00030
Rb2 0.01962 -0.00573 0.00079
Rb3 -0.00286 -0.00015 0.00004
Rb4 0.00023 0.00065 -0.00111
V1 -0.00484 -0.00085 0.00048
V2 -0.00064 -0.00048 -0.00053
V3 0.00028 0.00005 0.00184
V4 0.00101 -0.00130 -0.00041
V5 0.00174 0.00129 0.00152
V6 0.00226 0.00140 0.00006
V7 -0.00366 0.00271 0.00110
V8 -0.00085 -0.00004 -0.00030
V9 0.00026 0.00047 -0.00013
V10 -0.00034 -0.00055 0.00007
V11 0.00027 -0.00011 0.00007
V12 -0.00042 -0.00018 -0.00025
Tl1 -0.00038 -0.00046 -0.00051
Tl2 -0.00021 0.00086 -0.00042
Tl3 0.00073 -0.00041 0.00052
Tl4 -0.00058 0.00061 -0.00005
K1 0.00027 -0.00070 0.00010
K2 -0.00052 -0.00001 0.00031
K3 0.00010 0.00059 0.00055
K4 -0.00034 -0.00012 0.00042

Rb2 moved by 0.00461 0.01428 0.00000; energy -139168.411567
Cl1 0.00033 0.00293 -0.00005
Cl2 0.00077 0.00055 0.00087
Cl3 0.00003 -0.00108 -0.00026
Cl4 -0.00013 -0.00004 0.00089
Cl5 -0.00012 -0.00048 0.00031
Cl6 -0.00008 -0.00095 0.00043
Cl7 0.00023 0.00133 0.00036
Cl8 -0.00121 0.00026 -0.00021
Cl9 -0.00003 -0.00036 0.00001
Cl10 -0.00103 -0.00104 -0.00100
Cl11 0.00008 -0.00034 0.00012
Cl12 -0.00040 -0.00077 -0.00017
Cl13 0.00004 -0.00057 -0.00064
Cl14 -0.00004 -0.00060 -0.00179
Cl15 0.00040 -0.00049 0.00008
Cl16 -0.00006 0.00263 -0.00067
Cl17 0.00001 -0.00104 -0.00065
Cl18 -0.00028 -0.00151 0.00004
Cl19 -0.00017 0.00118 -0.00065
Cl20 0.00007 -0.00008 -0.00104
Cl21 0.00115 0.00150 -0.00130
Cl22 -0.00076 0.00122 -0.00126
Cl23 -0.00074 0.00142 0.00058
Cl24 0.00016 0.00010 0.00056
Cl25 0.00003 -0.00036 -0.00012
Cl26 -0.00012 0.00010 0.00014
Cl27 0.00012 0.00019 0.00019
Cl28 -0.00007 -0.00049 -0.00039
Cl29 0.00027 -0.00017 0.00049
Cl30 0.00010 0.00015 0.00025
Cl31 -0.00015 0.00003 -0.00039
Cl32 0.00029 0.00064 0.00128
Cl33 0.00003 0.00004 0.00028
Cl34 0.00016 0.00023 -0.00021
Cl35 0.00021 0.00049 -0.00014
Cl36 -0.00006 -0.00007 0.00042
Rb1 -0.00014 0.00024 0.00069
Rb2 -0.00026 -0.01653 0.00530
Rb3 0.00049 -0.00102 0.00011
Rb4 -0.00026 0.00029 -0.00116
V1 0.00234 -0.00065 -0.00107
V2 0.00045 0.00166 0.00013
V3 -0.00025 -0.00125 -0.00259
V4 0.00122 0.00341 0.00050
V5 -0.00043 0.00079 0.00291
V6 -0.00136 0.00255 -0.00242
V7 -0.00118 -0.00029 0.00013
V8 -0.00037 -0.00052 -0.00017
V9 0.00011 0.00037 0.00041
V10 -0.00021 -0.00049 -0.00028
V11 0.00011 0.00091 0.00107
V12 -0.00034 0.00014 -0.00034
Tl1 0.00001 0.00089 -0.00137
Tl2 -0.00063 0.00262 -0.00032
Tl3 -0.00016 -0.00104 0.00012
Tl4 0.00062 -0.00019 0.00058
K1 0.00104 0.00235 0.00062
K2 0.00023 -0.00028 0.00093
K3 0.00008 0.00085 0.00031
K4 -0.00004 0.00065 -0.00047

Rb2 moved by -0.00461 -0.01428 0.00000; energy -139168.411563
Cl1 -0.00035 -0.00298 0.00087
Cl2 -0.00048 -0.00103 -0.00029
Cl3 0.00026 0.00099 0.00083
Cl4 0.00062 -0.00058 -0.00012
Cl5 0.00032 0.00068 -0.00003
Cl6 0.00002 0.00088 0.00017
Cl7 0.00013 -0.00148 0.00053
Cl8 0.00133 0.00001 0.00006
Cl9 -0.00002 0.00014 0.00060
Cl10 0.00148 0.00119 0.00129
Cl11 0.00021 0.00012 0.00070
Cl12 0.00095 0.00081 -0.00005
Cl13 -0.00075 0.00044 0.00013
Cl14 0.00001 0.00032 0.00124
Cl15 -0.00064 0.00034 -0.00053
Cl16 -0.00066 -0.00312 0.00056
Cl17 0.00026 0.00045 -0.00010
Cl18 -0.00023 0.00126 -0.00048
Cl19 -0.00048 -0.00133 0.00040
Cl20 -0.00017 -0.00024 0.00026
Cl21 -0.00152 -0.00089 0.00079
Cl22 0.00047 -0.00091 0.00048
Cl23 0.00019 -0.00162 -0.00060
Cl24 -0.00019 0.00017 -0.00106
Cl25 0.00007 -0.00021 0.00018
Cl26 -0.00009 -0.00051 -0.00004
Cl27 0.00003 0.00024 -0.00009
Cl28 0.00021 0.00004 -0.00019
Cl29 0.00000 -0.00019 -0.00027
Cl30 0.00003 0.00050 -0.00036
Cl31 0.00010 -0.00026 0.00041
Cl32 -0.00075 -0.00089 -0.00040
Cl33 0.00012 -0.00012 -0.00038
Cl34 0.00015 0.00003 -0.00005
Cl35 0.00032 0.00004 -0.00092
Cl36 0.00003 0.00036 0.00026
Rb1 0.00028 -0.00023 -0.00157
Rb2 0.00064 0.01672 -0.00535
Rb3 -0.00091 0.00039 -0.00001
Rb4 0.00060 -0.00008 0.00051
V1 -0.00270 0.00096 0.00079
V2 -0.00079 -0.00129 -0.00084
V3 -0.00043 0.00214 0.00117
V4 -0.00144 -0.00342 -0.00061
V5 0.00179 -0.00050 -0.00185
V6 0.00208 -0.00217 0.00327
V7 0.00156 0.00052 -0.00015
V8 0.00024 -0.00086 0.00122
V9 0.00018 0.00038 -0.00018
V10 -0.00015 -0.00049 0.00039
V11 0.00001 -0.00051 -0.00060
V12 -0.00033 -0.00063 -0.00030
Tl1 -0.00057 -0.00104 -0.00002
Tl2 0.00076 -0.00227 -0.00036
Tl3 -0.00027 0.00093 0.00030
Tl4 -0.00019 0.00104 -0.00078
K1 -0.00078 -0.00212 -0.00009
K2 -0.00009 0.00044 -0.00007
K3 0.00020 0.00003 0.00052
K4 -0.00057 -0.00063 0.00079

Rb2 moved by 0.00334 0.00525 0.01365; energy -139168.411546
Cl1 0.00023 0.00061 0.00165
Cl2 0.00251 0.00016 0.00254
Cl3 0.00018 -0.00038 0.00042
Cl4 0.00059 0.00011 0.00027
Cl5 0.00033 0.00035 0.00087
Cl6 -0.00014 -0.00015 0.00034
Cl7 0.00003 0.00069 0.00177
Cl8 -0.00110 -0.00008 0.00137
Cl9 -0.00007 -0.00053 0.00019
Cl10 -0.00063 -0.00151 0.00015
Cl11 0.00007 -0.00035 -0.00033
Cl12 0.00009 -0.00024 0.00037
Cl13 0.00000 -0.00060 -0.00014
Cl14 -0.00004 -0.00174 -0.00218
Cl15 -0.00020 0.00045 0.00009
Cl16 -0.00022 0.00090 0.00095
Cl17 0.00000 -0.00091 -0.00066
Cl18 -0.00015 -0.00015 0.00028
Cl19 -0.00084 -0.00019 0.00144
Cl20 0.00011 -0.00052 -0.00151
Cl21 -0.00008 0.00067 0.00114
Cl22 0.00362 -0.00140 0.00463
Cl23 -0.00051 0.00070 0.00179
Cl24 0.00021 0.00067 -0.00055
Cl25 -0.00031 -0.00045 -0.00094
Cl26 0.00030 -0.00046 -0.00079
Cl27 0.00012 0.00043 -0.00041
Cl28 -0.00018 -0.00051 -0.00119
Cl29 0.00033 0.00052 -0.00060
Cl30 -0.00004 0.00063 -0.00055
Cl31 -0.00039 -0.00049 -0.00109
Cl32 0.00115 0.00070 0.00471
Cl33 -0.00014 0.00002 -0.00072
Cl34 0.00024 0.00006 -0.00067
Cl35 0.00010 0.00050 -0.00093
Cl36 0.00001 0.00014 0.00004
Rb1 -0.00021 0.00129 0.00044
Rb2 -0.00296 -0.00010 -0.01965
Rb3 0.00034 -0.00053 -0.00134
Rb4 0.00064 -0.00111 0.00012
V1 0.00020 -0.00105 -0.00178
V2 0.00015 0.00131 -0.00024
V3 -0.00286 -0.00114 0.00138
V4 0.00027 0.00113 -0.00181
V5 -0.00041 0.00251 0.00174
V6 -0.00014 -0.00207 -0.00092
V7 -0.00064 0.00014 -0.00258
V8 0.00054 -0.00174 0.00195
V9 0.00030 0.00048 0.00311
V10 0.00003 -0.00059 0.00075
V11 0.00028 0.00148 0.00218
V12 -0.00027 -0.00008 0.00027
Tl1 -0.00046 -0.00055 -0.00026
Tl2 -0.00020 0.00098 -0.00091
Tl3 -0.00063 -0.00054 0.00253
Tl4 0.00043 0.00077 0.00105
K1 0.00058 0.00112 -0.00042
K2 0.00022 0.00037 0.00125
K3 -0.00002 0.00041 0.00097
K4 -0.00025 -0.00015 0.00040

Rb2 moved by -0.00334 -0.00525 -0.01365; energy -139168.411546
Cl1 -0.00015 -0.00048 -0.00095
Cl2 -0.00212 -0.00066 -0.00194
Cl3 0.00012 0.00029 0.00016
Cl4 -0.00010 -0.00072 0.00051
Cl5 -0.00014 -0.00015 -0.00059
Cl6 0.00008 0.00007 0.00027
Cl7 0.00029 -0.00084 -0.00085
Cl8 0.00121 0.00035 -0.00153
Cl9 0.00002 0.00032 0.00043
Cl10 0.00109 0.00165 0.00015
Cl11 0.00022 0.00012 0.00115
Cl12 0.00047 0.00028 -0.00059
Cl13 -0.00071 0.00048 -0.00038
Cl14 0.00001 0.00147 0.00162
Cl15 -0.00004 -0.00060 -0.00055
Cl16 -0.00057 -0.00119 -0.00105
Cl17 0.00027 0.00033 -0.00010
Cl18 -0.00037 -0.00009 -0.00073
Cl19 0.00027 0.00001 -0.00178
Cl20 -0.00021 0.00020 0.00072
Cl21 -0.00040 -0.00024 -0.00152
Cl22 -0.00410 0.00188 -0.00565
Cl23 0.00001 -0.00107 -0.00183
Cl24 -0.00024 -0.00040 0.00004
Cl25 0.00040 -0.00012 0.00099
Cl26 -0.00051 0.00004 0.00088
Cl27 0.00003 0.00000 0.00052
Cl28 0.00032 0.00006 0.00060
Cl29 -0.00006 -0.00087 0.00082
Cl30 0.00017 0.00002 0.00043
Cl31 0.00034 0.00026 0.00111
Cl32 -0.00155 -0.00090 -0.00337
Cl33 0.00030 -0.00010 0.00062
Cl34 0.00007 0.00020 0.00041
Cl35 0.00043 0.00003 -0.00014
Cl36 -0.00004 0.00015 0.00064
Rb1 0.00035 -0.00126 -0.00132
Rb2 0.00332 0.00014 0.01940
Rb3 -0.00077 -0.00009 0.00144
Rb4 -0.00030 0.00130 -0.00077
V1 -0.00053 0.00135 0.00149
V2 -0.00049 -0.00094 -0.00047
V3 0.00214 0.00199 -0.00279
V4 -0.00051 -0.00118 0.00168
V5 0.00178 -0.00225 -0.00066
V6 0.00089 0.00242 0.00182
V7 0.00100 0.00008 0.00257
V8 -0.00068 0.00037 -0.00089
V9 -0.00001 0.00027 -0.00285
V10 -0.00038 -0.00040 -0.00063
V11 -0.00015 -0.00109 -0.00172
V12 -0.00040 -0.00041 -0.00092
Tl1 -0.00009 0.00040 -0.00114
Tl2 0.00033 -0.00063 0.00023
Tl3 0.00021 0.00044 -0.00213
Tl4 0.00001 0.00010 -0.00125
K1 -0.00031 -0.00087 0.00096
K2 -0.00008 -0.00020 -0.00039
K3 0.00029 0.00046 -0.00013
K4 -0.00036 0.00017 -0.00007

Rb3 moved by 0.01500 -0.00001 -0.00005; energy -139168.411537
Cl1 -0.00007 0.00042 0.00032
Cl2 0.00217 0.00009 -0.00052
Cl3 -0.00021 0.00044 0.00057
Cl4 0.00058 -0.00009 0.00022
Cl5 0.00039 0.00000 0.00010
Cl6 0.00021 0.00015 0.00045
Cl7 0.00334 -0.00166 0.00443
Cl8 0.00145 0.00002 -0.00029
Cl9 0.00068 -0.00057 0.00002
Cl10 0.00192 0.00040 -0.00055
Cl11 0.00035 0.00000 0.00077
Cl12 0.00143 -0.00076 0.00006
Cl13 -0.00022 -0.00031 -0.00030
Cl14 -0.00032 0.00010 -0.00020
Cl15 0.00056 0.00081 -0.00095
Cl16 -0.00047 -0.00034 -0.00003
Cl17 0.00019 -0.00034 -0.00047
Cl18 -0.00106 0.00006 -0.00039
Cl19 -0.00075 -0.00114 -0.00055
Cl20 -0.00011 -0.00020 -0.00046
Cl21 0.00257 0.00012 0.00139
Cl22 0.00127 -0.00123 -0.00093
Cl23 -0.00295 -0.00119 0.00010
Cl24 -0.00072 -0.00007 -0.00008
Cl25 0.00004 -0.00027 0.00002
Cl26 -0.00011 -0.00030 -0.00016
Cl27 0.00006 0.00016 0.00005
Cl28 0.00003 -0.00020 -0.00032
Cl29 0.00000 -0.00009 0.00002
Cl30 0.00033 0.00035 0.00020
Cl31 -0.00005 -0.00013 0.00005
Cl32 -0.00072 -0.00023 0.00051
Cl33 0.00024 0.00008 0.00027
Cl34 0.00012 0.00011 -0.00016
Cl35 0.00126 0.00044 0.00046
Cl36 -0.00002 0.00013 0.00034
Rb1 0.00064 0.00009 -0.00034
Rb2 0.00281 -0.00006 -0.00001
Rb3 -0.01948 0.00548 -0.00061
Rb4 0.00021 0.00023 -0.00055
V1 -0.00206 -0.00103 0.00025
V2 -0.00117 -0.00104 -0.00144
V3 0.00042 -0.00018 0.00016
V4 0.00387 -0.00261 -0.00115
V5 0.00112 0.00072 0.00065
V6 0.00499 0.00117 -0.00024
V7 -0.00090 0.00136 0.00037
V8 -0.00076 -0.00029 -0.00202
V9 0.00028 0.00042 0.00011
V10 -0.00029 -0.00059 0.00036
V11 0.00016 0.00012 0.00016
V12 -0.00052 0.00002 -0.00017
Tl1 -0.00022 -0.00030 -0.00087
Tl2 -0.00023 0.00126 -0.00007
Tl3 0.00061 -0.00023 0.00010
Tl4 -0.00066 0.00077 -0.00044
K1 0.00031 -0.00032 0.00033
K2 -0.00029 -0.00001 0.00025
K3 0.00019 0.00067 0.00030
K4 -0.00033 -0.00049 0.00092

Rb3 moved by -0.01500 0.00001 0.00005; energy -139168.411542
Cl1 0.00015 -0.00030 0.00037
Cl2 -0.00190 -0.00061 0.00115
Cl3 0.00050 -0.00053 0.00000
Cl4 -0.00009 -0.00052 0.00055
Cl5 -0.00019 0.00020 0.00018
Cl6 -0.00027 -0.00022 0.00015
Cl7 -0.00293 0.00143 -0.00338
Cl8 -0.00133 0.00024 0.00015
Cl9 -0.00072 0.00035 0.00060
Cl10 -0.00156 -0.00022 0.00094
Cl11 -0.00006 -0.00022 0.00005
Cl12 -0.00089 0.00082 -0.00027
Cl13 -0.00049 0.00019 -0.00022
Cl14 0.00030 -0.00036 -0.00035
Cl15 -0.00077 -0.00092 0.00046
Cl16 -0.00033 0.00009 -0.00007
Cl17 0.00008 -0.00026 -0.00028
Cl18 0.00055 -0.00032 -0.00006
Cl19 0.00010 0.00099 0.00029
Cl20 0.00002 -0.00012 -0.00032
Cl21 -0.00343 0.00039 -0.00192
Cl22 -0.00138 0.00149 0.00002
Cl23 0.00247 0.00077 -0.00014
Cl24 0.00069 0.00034 -0.00042
Cl25 0.00006 -0.00030 0.00004
Cl26 -0.00010 -0.00012 0.00026
Cl27 0.00009 0.00027 0.00006
Cl28 0.00011 -0.00026 -0.00026
Cl29 0.00027 -0.00026 0.00020
Cl30 -0.00020 0.00029 -0.00031
Cl31 0.00000 -0.00010 -0.00003
Cl32 0.00027 0.00000 0.00037
Cl33 -0.00008 -0.00016 -0.00037
Cl34 0.00018 0.00015 -0.00010
Cl35 -0.00072 0.00010 -0.00152
Cl36 -0.00001 0.00016 0.00034
Rb1 -0.00049 -0.00007 -0.00053
Rb2 -0.00247 0.00018 -0.00003
Rb3 0.01930 -0.00614 0.00071
Rb4 0.00013 -0.00003 -0.00010
V1 0.00172 0.00135 -0.00055
V2 0.00084 0.00141 0.00073
V3 -0.00111 0.00106 -0.00158
V4 -0.00411 0.00262 0.00106
V5 0.00023 -0.00044 0.00043
V6 -0.00424 -0.00079 0.00108
V7 0.00129 -0.00115 -0.00039
V8 0.00059 -0.00106 0.00306
V9 0.00001 0.00033 0.00014
V10 -0.00007 -0.00040 -0.00023
V11 -0.00003 0.00029 0.00032
V12 -0.00015 -0.00052 -0.00047
Tl1 -0.00034 0.00016 -0.00053
Tl2 0.00034 -0.00091 -0.00062
Tl3 -0.00104 0.00012 0.00031
Tl4 0.00110 0.00009 0.00024
K1 -0.00004 0.00057 0.00020
K2 0.00043 0.00017 0.00061
K3 0.00009 0.00021 0.00054
K4 -0.00028 0.00051 -0.00060

Rb3 moved by 0.00461 0.01428 0.00000; energy -139168.411559
Cl1 0.00054 -0.00034 0.00083
Cl2 0.00152 0.00101 -0.00083
Cl3 0.00055 -0.00045 -0.00026
Cl4 0.00041 -0.00044 0.00118
Cl5 -0.00028 -0.00180 0.00036
Cl6 -0.00008 -0.00072 -0.00008
Cl7 -0.00051 0.00099 -0.00053
Cl8 -0.00047 0.00115 0.00048
Cl9 -0.00008 -0.00053 -0.00103
Cl10 0.00042 0.00138 -0.00040
Cl11 0.00029 -0.00004 -0.00023
Cl12 -0.00029 0.00400 -0.00074
Cl13 -0.00055 -0.00121 -0.00060
Cl14 0.00011 -0.00039 -0.00065
Cl15 0.00032 0.00292 -0.00130
Cl16 -0.00093 -0.00111 -0.00004
Cl17 0.00006 -0.00127 -0.00014
Cl18 -0.00037 -0.00041 0.00002
Cl19 -0.00156 -0.00117 -0.00119
Cl20 -0.00014 -0.00035 -0.00063
Cl21 0.00030 0.00110 0.00036
Cl22 -0.00010 0.00161 -0.00048
Cl23 -0.00133 -0.00018 -0.00012
Cl24 -0.00041 0.00048 0.00026
Cl25 0.00009 -0.00032 0.00016
Cl26 -0.00009 -0.00007 0.00028
Cl27 0.00005 0.00014 -0.00010
Cl28 0.00008 -0.00043 -0.00020
Cl29 0.00016 -0.00043 0.00038
Cl30 0.00026 0.00042 0.00033
Cl31 -0.00002 -0.00002 -0.00007
Cl32 -0.00024 0.00009 0.00082
Cl33 0.00005 0.00025 0.00006
Cl34 0.00004 0.00029 -0.00052
Cl35 0.00078 0.00104 0.00048
Cl36 -0.00016 -0.00009 0.00021
Rb1 0.00022 -0.00037 0.00003
Rb2 0.00084 -0.00062 0.00003
Rb3 -0.00062 -0.01706 0.00538
Rb4 0.00042 0.00075 -0.00090
V1 -0.00181 0.00272 -0.00311
V2 -0.00125 0.00065 0.00210
V3 -0.00064 0.00065 -0.00141
V4 -0.00147 -0.00060 0.00013
V5 0.00123 0.00165 0.00089
V6 0.00283 -0.00076 -0.00047
V7 0.00162 0.00355 0.00050
V8 -0.00003 -0.00243 -0.00133
V9 0.00008 0.00039 -0.00019
V10 -0.00022 -0.00052 0.00039
V11 0.00003 0.00066 0.00019
V12 -0.00029 0.00038 0.00051
Tl1 -0.00031 0.00056 -0.00078
Tl2 0.00139 0.00332 0.00026
Tl3 0.00017 -0.00067 0.00086
Tl4 0.00028 -0.00052 -0.00021
K1 -0.00034 0.00165 0.00021
K2 -0.00011 0.00032 0.00159
K3 0.00028 0.00105 -0.00009
K4 -0.00067 0.00012 -0.00060

Rb3 moved by -0.00461 -0.01428 0.00000; energy -139168.411570
Cl1 -0.00047 0.00046 -0.00014
Cl2 -0.00133 -0.00166 0.00154
Cl3 -0.00026 0.00037 0.00085
Cl4 0.00008 -0.00018 -0.00041
Cl5 0.00048 0.00200 -0.00008
Cl6 0.00002 0.00064 0.00068
Cl7 0.00086 -0.00113 0.00140
Cl8 0.00064 -0.00107 -0.00064
Cl9 0.00004 0.00033 0.00165
Cl10 0.00006 -0.00123 0.00069
Cl11 0.00001 -0.00017 0.00105
Cl12 0.00075 -0.00369 0.00054
Cl13 -0.00016 0.00109 0.00009
Cl14 -0.00013 0.00012 0.00010
Cl15 -0.00045 -0.00289 0.00070
Cl16 0.00013 0.00087 -0.00005
Cl17 0.00022 0.00068 -0.00061
Cl18 -0.00015 0.00017 -0.00047
Cl19 0.00093 0.00102 0.00095
Cl20 0.00005 0.00002 -0.00015
Cl21 -0.00077 -0.00066 -0.00074
Cl22 -0.00021 -0.00128 -0.00031
Cl23 0.00084 -0.00023 0.00009
Cl24 0.00038 -0.00020 -0.00076
Cl25 0.00000 -0.00025 -0.00011
Cl26 -0.00012 -0.00035 -0.00018
Cl27 0.00010 0.00029 0.00020
Cl28 0.00006 -0.00002 -0.00038
Cl29 0.00011 0.00008 -0.00016
Cl30 -0.00012 0.00023 -0.00044
Cl31 -0.00002 -0.00021 0.00008
Cl32 -0.00022 -0.00032 0.00007
Cl33 0.00010 -0.00033 -0.00016
Cl34 0.00026 -0.00003 0.00026
Cl35 -0.00025 -0.00050 -0.00154
Cl36 0.00013 0.00038 0.00047
Rb1 -0.00006 0.00038 -0.00092
Rb2 -0.00051 0.00078 -0.00009
Rb3 0.00020 0.01638 -0.00534
Rb4 -0.00008 -0.00055 0.00026
V1 0.00149 -0.00244 0.00286
V2 0.00090 -0.00029 -0.00279
V3 -0.00005 0.00023 0.00000
V4 0.00124 0.00053 -0.00024
V5 0.00011 -0.00137 0.00018
V6 -0.00207 0.00110 0.00135
V7 -0.00125 -0.00338 -0.00052
V8 -0.00012 0.00104 0.00239
V9 0.00021 0.00036 0.00044
V10 -0.00013 -0.00047 -0.00026
V11 0.00009 -0.00025 0.00028
V12 -0.00038 -0.00087 -0.00114
Tl1 -0.00025 -0.00071 -0.00062
Tl2 -0.00125 -0.00295 -0.00093
Tl3 -0.00061 0.00057 -0.00045
Tl4 0.00015 0.00138 0.00000
K1 0.00061 -0.00139 0.00032
K2 0.00025 -0.00015 -0.00074
K3 0.00000 -0.00017 0.00092
K4 0.00005 -0.00011 0.00092

Rb3 moved by 0.00334 0.00525 0.01365; energy -139168.411535
Cl1 -0.00003 0.00061 0.00059
Cl2 0.00032 0.00020 0.00157
Cl3 0.00052 -0.00056 0.00027
Cl4 0.00046 0.00024 0.00011
Cl5 0.00013 -0.00007 0.00060
Cl6 -0.00014 -0.00064 0.00002
Cl7 0.00426 -0.00199 0.00595
Cl8 -0.00021 0.00078 0.00180
Cl9 -0.00007 -0.00179 -0.00145
Cl10 -0.00050 0.00002 0.00191
Cl11 0.00031 -0.00048 -0.00068
Cl12 0.00008 0.00152 0.00082
Cl13 -0.00037 -0.00049 -0.00003
Cl14 0.00001 -0.00052 -0.00046
Cl15 0.00006 0.00051 0.00118
Cl16 -0.00054 -0.00048 0.00044
Cl17 0.00003 -0.00040 -0.00032
Cl18 -0.00007 0.00020 0.00055
Cl19 -0.00117 -0.00161 -0.00010
Cl20 -0.00008 -0.00041 -0.00111
Cl21 0.00170 0.00072 0.00203
Cl22 -0.00025 0.00091 0.00088
Cl23 -0.00128 -0.00051 0.00142
Cl24 0.00037 0.00052 -0.00040
Cl25 0.00007 -0.00008 -0.00041
Cl26 -0.00035 -0.00020 -0.00053
Cl27 -0.00030 0.00004 -0.00092
Cl28 0.00005 -0.00024 -0.00059
Cl29 0.00000 0.00013 -0.00034
Cl30 0.00030 0.00096 -0.00088
Cl31 0.00003 -0.00021 -0.00051
Cl32 -0.00039 0.00011 0.00006
Cl33 0.00054 -0.00025 -0.00100
Cl34 -0.00021 -0.00025 -0.00123
Cl35 0.00179 0.00115 0.00436
Cl36 -0.00024 -0.00013 -0.00054
Rb1 0.00023 0.00032 0.00036
Rb2 0.00070 -0.00014 -0.00141
Rb3 -0.00318 -0.00042 -0.02083
Rb4 0.00022 -0.00007 -0.00012
V1 -0.00070 -0.00206 -0.00160
V2 -0.00128 0.00256 0.00093
V3 0.00024 -0.00062 0.00067
V4 -0.00092 -0.00005 -0.00263
V5 0.00092 0.00123 0.00059
V6 0.00073 -0.00108 -0.00117
V7 0.00068 0.00128 -0.00168
V8 -0.00262 -0.00226 0.00273
V9 0.00039 0.00029 0.00079
V10 -0.00003 -0.00036 0.00308
V11 0.00013 0.00039 0.00082
V12 -0.00011 0.00105 0.00161
Tl1 -0.00055 -0.00012 0.00007
Tl2 0.00071 0.00146 -0.00128
Tl3 -0.00004 0.00030 0.00136
Tl4 -0.00019 -0.00005 0.00209
K1 -0.00006 0.00064 -0.00015
K2 -0.00019 0.00136 0.00131
K3 0.00004 0.00011 0.00074
K4 0.00016 -0.00113 0.00061

Rb3 moved by -0.00334 -0.00525 -0.01365; energy -139168.411537
Cl1 0.00011 -0.00049 0.00010
Cl2 -0.00002 -0.00067 -0.00099
Cl3 -0.00023 0.00048 0.00032
Cl4 0.00003 -0.00085 0.00066
Cl5 0.00006 0.00027 -0.00032
Cl6 0.00008 0.00056 0.00059
Cl7 -0.00372 0.00167 -0.00482
Cl8 0.00034 -0.00055 -0.00195
Cl9 0.00004 0.00157 0.00206
Cl10 0.00089 0.00016 -0.00154
Cl11 -0.00001 0.00026 0.00149
Cl12 0.00046 -0.00144 -0.00103
Cl13 -0.00034 0.00037 -0.00049
Cl14 -0.00003 0.00025 -0.00009
Cl15 -0.00031 -0.00067 -0.00164
Cl16 -0.00026 0.00023 -0.00054
Cl17 0.00024 -0.00019 -0.00044
Cl18 -0.00044 -0.00044 -0.00100
Cl19 0.00054 0.00147 -0.00017
Cl20 -0.00001 0.00009 0.00033
Cl21 -0.00226 -0.00027 -0.00243
Cl22 -0.00002 -0.00060 -0.00170
Cl23 0.00080 0.00010 -0.00145
Cl24 -0.00040 -0.00025 -0.00011
Cl25 0.00003 -0.00049 0.00047
Cl26 0.00014 -0.00022 0.00062
Cl27 0.00046 0.00039 0.00103
Cl28 0.00009 -0.00021 0.00000
Cl29 0.00027 -0.00049 0.00056
Cl30 -0.00017 -0.00032 0.00077
Cl31 -0.00008 -0.00002 0.00052
Cl32 -0.00006 -0.00034 0.00083
Cl33 -0.00039 0.00016 0.00089
Cl34 0.00052 0.00051 0.00097
Cl35 -0.00133 -0.00065 -0.00595
Cl36 0.00020 0.00042 0.00122
Rb1 -0.00008 -0.00031 -0.00124
Rb2 -0.00037 0.00029 0.00136
Rb3 0.00274 -0.00008 0.02119
Rb4 0.00012 0.00028 -0.00054
V1 0.00035 0.00236 0.00130
V2 0.00091 -0.00218 -0.00165
V3 -0.00093 0.00150 -0.00209
V4 0.00071 0.00000 0.00251
V5 0.00043 -0.00096 0.00048
V6 0.00001 0.00144 0.00205
V7 -0.00029 -0.00107 0.00167
V8 0.00252 0.00092 -0.00168
V9 -0.00009 0.00046 -0.00054
V10 -0.00033 -0.00063 -0.00298
V11 0.00000 0.00001 -0.00034
V12 -0.00056 -0.00153 -0.00224
Tl1 -0.00001 -0.00002 -0.00147
Tl2 -0.00058 -0.00111 0.00058
Tl3 -0.00040 -0.00041 -0.00094
Tl4 0.00061 0.00090 -0.00227
K1 0.00032 -0.00039 0.00068
K2 0.00033 -0.00121 -0.00046
K3 0.00024 0.00076 0.00010
K4 -0.00078 0.00116 -0.00029

Rb4 moved by 0.01500 -0.00001 -0.00005; energy -139168.411522
Cl1 -0.00274 0.00061 -0.00010
Cl2 0.00125 0.00050 -0.00021
Cl3 -0.00029 0.00001 0.00019
Cl4 0.00618 0.00197 0.00174
Cl5 0.00142 -0.00032 0.00014
Cl6 0.00357 0.00526 0.00277
Cl7 -0.00064 -0.00036 0.00039
Cl8 -0.00028 -0.00002 0.00037
Cl9 0.00024 -0.00048 0.00035
Cl10 0.00027 -0.00010 0.00010
Cl11 0.00007 -0.00044 0.00063
Cl12 0.00030 -0.00008 -0.00034
Cl13 -0.00015 0.00008 0.00002
Cl14 -0.00005 -0.00014 -0.00026
Cl15 -0.00021 -0.00007 -0.00030
Cl16 0.00028 -0.00002 -0.00065
Cl17 0.00017 -0.00033 -0.00044
Cl18 -0.00028 -0.00007 -0.00020
Cl19 -0.00005 -0.00010 0.00012
Cl20 -0.00002 -0.00017 -0.00049
Cl21 -0.00020 0.00018 -0.00020
Cl22 -0.00030 0.00018 -0.00045
Cl23 -0.00031 -0.00017 -0.00006
Cl24 -0.00030 -0.00003 -0.00002
Cl25 0.00092 0.00022 0.00098
Cl26 -0.00085 0.00010 0.00003
Cl27 0.00133 0.00022 -0.00023
Cl28 0.00030 -0.00008 0.00006
Cl29 0.00098 0.00014 -0.00113
Cl30 -0.00043 0.00092 -0.00088
Cl31 0.00026 0.00008 0.00019
Cl32 0.00076 -0.00192 0.00081
Cl33 -0.00011 0.00008 -0.00006
Cl34 0.00050 0.00018 -0.00013
Cl35 0.00041 0.00033 -0.00062
Cl36 0.00168 -0.00096 0.00000
Rb1 0.00025 -0.00053 -0.00046
Rb2 0.00011 -0.00036 0.00067
Rb3 -0.00017 -0.00006 0.00000
Rb4 -0.02197 -0.00639 0.00158
V1 0.00375 0.00128 -0.00271
V2 0.00055 0.00123 -0.00017
V3 0.00433 -0.00065 -0.00049
V4 -0.00002 -0.00004 -0.00001
V5 0.00048 0.00006 0.00087
V6 0.00045 0.00017 0.00035
V7 -0.00082 0.00023 -0.00144
V8 0.00042 -0.00104 0.00093
V9 -0.00035 -0.00164 -0.00168
V10 -0.00113 -0.00119 0.00107
V11 -0.00008 0.00042 0.00035
V12 -0.00211 0.00092 -0.00085
Tl1 0.00283 0.00019 -0.00086
Tl2 -0.00082 -0.00032 -0.00036
Tl3 -0.00014 0.00016 -0.00002
Tl4 0.00002 0.00172 0.00008
K1 0.00068 0.00016 0.00044
K2 0.00012 0.00000 0.00028
K3 0.00068 0.00048 0.00036
K4 -0.00065 -0.00002 -0.00003

Rb4 moved by -0.01500 0.00001 0.00005; energy -139168.411519
Cl1 0.00282 -0.00049 0.00080
Cl2 -0.00094 -0.00096 0.00079
Cl3 0.00058 -0.00009 0.00039
Cl4 -0.00517 -0.00238 -0.00091
Cl5 -0.00114 0.00050 0.00007
Cl6 -0.00370 -0.00554 -0.00224
Cl7 0.00099 0.00021 0.00050
Cl8 0.00040 0.00029 -0.00050
Cl9 -0.00029 0.00027 0.00026
Cl10 0.00020 0.00025 0.00020
Cl11 0.00022 0.00022 0.00019
Cl12 0.00025 0.00013 0.00012
Cl13 -0.00056 -0.00020 -0.00054
Cl14 0.00003 -0.00013 -0.00029
Cl15 -0.00003 -0.00008 -0.00016
Cl16 -0.00109 -0.00023 0.00055
Cl17 0.00010 -0.00026 -0.00031
Cl18 -0.00023 -0.00018 -0.00025
Cl19 -0.00060 -0.00005 -0.00038
Cl20 -0.00008 -0.00015 -0.00030
Cl21 -0.00028 0.00024 -0.00019
Cl22 0.00000 0.00014 -0.00034
Cl23 -0.00018 -0.00024 0.00002
Cl24 0.00028 0.00030 -0.00048
Cl25 -0.00085 -0.00081 -0.00094
Cl26 0.00064 -0.00053 0.00006
Cl27 -0.00117 0.00021 0.00034
Cl28 -0.00016 -0.00038 -0.00064
Cl29 -0.00088 -0.00046 0.00147
Cl30 0.00057 -0.00027 0.00076
Cl31 -0.00031 -0.00031 -0.00018
Cl32 -0.00126 0.00177 0.00007
Cl33 0.00027 -0.00016 -0.00004
Cl34 -0.00019 0.00008 -0.00013
Cl35 0.00012 0.00020 -0.00045
Cl36 -0.00167 0.00118 0.00069
Rb1 -0.00009 0.00054 -0.00042
Rb2 0.00024 0.00051 -0.00073
Rb3 -0.00026 -0.00056 0.00010
Rb4 0.02195 0.00653 -0.00221
V1 -0.00408 -0.00096 0.00238
V2 -0.00089 -0.00086 -0.00053
V3 -0.00503 0.00155 -0.00091
V4 -0.00021 -0.00001 -0.00011
V5 0.00087 0.00022 0.00021
V6 0.00029 0.00019 0.00053
V7 0.00119 -0.00002 0.00142
V8 -0.00056 -0.00033 0.00013
V9 0.00067 0.00239 0.00194
V10 0.00076 0.00020 -0.00097
V11 0.00021 -0.00002 0.00012
V12 0.00144 -0.00139 0.00021
Tl1 -0.00339 -0.00037 -0.00052
Tl2 0.00095 0.00067 -0.00032
Tl3 -0.00029 -0.00026 0.00043
Tl4 0.00040 -0.00085 -0.00027
K1 -0.00041 0.00009 0.00009
K2 0.00002 0.00017 0.00058
K3 -0.00041 0.00039 0.00049
K4 0.00004 0.00004 0.00035

Rb4 moved by 0.00461 0.01428 0.00000; energy -139168.411430
Cl1 -0.00085 0.00138 0.00063
Cl2 0.00075 0.00314 -0.00111
Cl3 -0.00013 -0.00042 -0.00008
Cl4 0.00426 0.00169 0.00129
Cl5 0.00029 0.00191 0.00029
Cl6 0.00610 0.00889 0.00405
Cl7 0.00008 -0.00042 0.00085
Cl8 -0.00020 0.00045 0.00046
Cl9 -0.00001 -0.00157 0.00007
Cl10 0.00006 -0.00116 0.00034
Cl11 -0.00051 -0.00127 0.00079
Cl12 0.00005 -0.00038 -0.00061
Cl13 -0.00026 0.00024 -0.00036
Cl14 -0.00015 -0.00048 -0.00048
Cl15 -0.00012 -0.00017 -0.00032
Cl16 -0.00006 0.00053 -0.00069
Cl17 -0.00002 -0.00020 -0.00090
Cl18 -0.00016 -0.00011 -0.00040
Cl19 -0.00012 -0.00015 0.00034
Cl20 -0.00026 -0.00060 -0.00086
Cl21 -0.00020 0.00000 -0.00008
Cl22 -0.00012 -0.00003 -0.00007
Cl23 -0.00020 -0.00059 0.00006
Cl24 -0.00013 0.00026 -0.00004
Cl25 0.00089 0.00196 0.00310
Cl26 0.00016 -0.00050 -0.00038
Cl27 0.00089 0.00113 -0.00012
Cl28 0.00042 -0.00024 -0.00093
Cl29 0.00071 0.00167 -0.00032
Cl30 0.00036 0.00130 0.00021
Cl31 0.00004 -0.00096 -0.00024
Cl32 -0.00085 0.00352 -0.00031
Cl33 0.00049 -0.00019 0.00035
Cl34 0.00040 -0.00093 0.00059
Cl35 0.00048 0.00024 0.00013
Cl36 -0.00028 0.00189 0.00087
Rb1 -0.00028 0.00148 -0.00045
Rb2 -0.00038 0.00029 -0.00108
Rb3 -0.00008 0.00038 -0.00042
Rb4 -0.01264 -0.03177 -0.00350
V1 0.00251 -0.00108 -0.00216
V2 0.00097 0.00278 0.00022
V3 -0.00054 -0.00044 -0.00059
V4 0.00002 0.00062 0.00004
V5 0.00068 0.00019 0.00114
V6 0.00029 0.00032 0.00026
V7 -0.00001 -0.00175 -0.00106
V8 -0.00019 -0.00077 0.00028
V9 -0.00201 0.00114 0.00236
V10 -0.00161 -0.00003 -0.00206
V11 0.00019 0.00136 0.00152
V12 0.00016 0.00478 -0.00174
Tl1 0.00062 -0.00161 -0.00119
Tl2 -0.00064 0.00065 0.00113
Tl3 0.00013 0.00088 -0.00068
Tl4 0.00097 0.00325 -0.00008
K1 0.00035 -0.00023 0.00073
K2 -0.00007 0.00054 0.00025
K3 0.00028 0.00005 0.00085
K4 -0.00044 -0.00091 0.00010

Rb4 moved by -0.00461 -0.01428 0.00000; energy -139168.411423
Cl1 0.00092 -0.00126 0.00006
Cl2 -0.00039 -0.00349 0.00154
Cl3 0.00042 0.00034 0.00067
Cl4 -0.00356 -0.00226 -0.00049
Cl5 -0.00010 -0.00170 -0.00001
Cl6 -0.00658 -0.00959 -0.00370
Cl7 0.00026 0.00028 0.00004
Cl8 0.00031 -0.00018 -0.00061
Cl9 -0.00004 0.00136 0.00055
Cl10 0.00041 0.00131 -0.00004
Cl11 0.00081 0.00105 0.00003
Cl12 0.00050 0.00042 0.00039
Cl13 -0.00045 -0.00037 -0.00015
Cl14 0.00013 0.00021 -0.00007
Cl15 -0.00012 0.00002 -0.00013
Cl16 -0.00075 -0.00078 0.00059
Cl17 0.00029 -0.00039 0.00014
Cl18 -0.00035 -0.00014 -0.00005
Cl19 -0.00053 0.00000 -0.00060
Cl20 0.00017 0.00028 0.00006
Cl21 -0.00028 0.00043 -0.00030
Cl22 -0.00018 0.00034 -0.00072
Cl23 -0.00028 0.00018 -0.00009
Cl24 0.00011 0.00001 -0.00046
Cl25 -0.00078 -0.00243 -0.00287
Cl26 -0.00038 0.00008 0.00048
Cl27 -0.00077 -0.00079 0.00030
Cl28 -0.00028 -0.00021 0.00034
Cl29 -0.00044 -0.00202 0.00054
Cl30 -0.00023 -0.00066 -0.00031
Cl31 -0.00009 0.00073 0.00025
Cl32 0.00028 -0.00357 0.00118
Cl33 -0.00034 0.00011 -0.00045
Cl34 -0.00009 0.00120 -0.00085
Cl35 0.00005 0.00029 -0.00120
Cl36 0.00030 -0.00173 -0.00018
Rb1 0.00043 -0.00147 -0.00043
Rb2 0.00071 -0.00015 0.00102
Rb3 -0.00035 -0.00100 0.00051
Rb4 0.01319 0.03244 0.00294
V1 -0.00284 0.00136 0.00187
V2 -0.00132 -0.00242 -0.00094
V3 -0.00014 0.00130 -0.00081
V4 -0.00025 -0.00067 -0.00016
V5 0.00067 0.00009 -0.00006
V6 0.00045 0.00004 0.00062
V7 0.00039 0.00194 0.00105
V8 0.00005 -0.00059 0.00077
V9 0.00230 -0.00040 -0.00210
V10 0.00127 -0.00095 0.00218
V11 -0.00006 -0.00096 -0.00105
V12 -0.00084 -0.00535 0.00113
Tl1 -0.00119 0.00148 -0.00021
Tl2 0.00078 -0.00029 -0.00183
Tl3 -0.00056 -0.00099 0.00110
Tl4 -0.00052 -0.00237 -0.00011
K1 -0.00008 0.00049 -0.00020
K2 0.00021 -0.00037 0.00061
K3 0.00000 0.00083 -0.00002
K4 -0.00017 0.00094 0.00022

Rb4 moved by 0.00334 0.00525 0.01365; energy -139168.411515
Cl1 -0.00112 0.00100 0.00133
Cl2 0.00015 -0.00092 0.00205
Cl3 0.00000 -0.00027 0.00048
Cl4 0.00350 0.00113 0.00226
Cl5 -0.00020 0.00101 0.00092
Cl6 0.00478 0.00663 0.00366
Cl7 0.00037 0.00012 0.00127
Cl8 0.00046 0.00050 -0.00046
Cl9 0.00010 -0.00081 0.00079
Cl10 0.00020 -0.00031 0.00045
Cl11 -0.00001 -0.00057 0.00113
Cl12 0.00001 -0.00030 -0.00040
Cl13 -0.00023 -0.00036 -0.00119
Cl14 -0.00026 -0.00039 -0.00118
Cl15 -0.00018 -0.00041 -0.00098
Cl16 -0.00046 -0.00022 -0.00255
Cl17 -0.00028 -0.00069 -0.00143
Cl18 -0.00019 -0.00034 -0.00063
Cl19 -0.00052 0.00031 -0.00096
Cl20 -0.00041 -0.00056 -0.00120
Cl21 -0.00029 0.00025 -0.00050
Cl22 -0.00025 0.00035 -0.00083
Cl23 -0.00016 -0.00044 -0.00014
Cl24 0.00000 0.00029 -0.00074
Cl25 0.00150 0.00311 0.00584
Cl26 0.00024 -0.00050 0.00031
Cl27 -0.00019 0.00073 0.00195
Cl28 0.00055 -0.00053 -0.00108
Cl29 0.00018 0.00039 0.00164
Cl30 -0.00084 0.00150 -0.00094
Cl31 0.00011 -0.00095 -0.00003
Cl32 -0.00020 0.00051 0.00181
Cl33 -0.00011 0.00011 0.00004
Cl34 0.00026 0.00020 0.00026
Cl35 0.00030 0.00055 -0.00093
Cl36 0.00017 0.00058 0.00156
Rb1 0.00002 0.00042 -0.00087
Rb2 0.00068 -0.00092 0.00033
Rb3 -0.00036 -0.00052 0.00032
Rb4 -0.00531 -0.01607 -0.01724
V1 -0.00119 -0.00143 -0.00196
V2 0.00035 0.00179 -0.00040
V3 0.00003 0.00022 -0.00273
V4 0.00005 0.00029 0.00015
V5 0.00099 0.00033 0.00282
V6 0.00049 0.00030 0.00107
V7 -0.00078 -0.00074 0.00258
V8 0.00024 -0.00131 0.00162
V9 -0.00250 0.00283 0.00058
V10 0.00033 -0.00215 -0.00020
V11 0.00023 0.00197 0.00248
V12 -0.00087 0.00060 -0.00306
Tl1 0.00045 -0.00109 -0.00232
Tl2 -0.00024 0.00203 0.00087
Tl3 -0.00025 -0.00040 0.00066
Tl4 0.00077 0.00217 -0.00119
K1 0.00027 0.00044 0.00102
K2 -0.00009 0.00017 0.00095
K3 0.00036 0.00071 0.00121
K4 -0.00056 -0.00035 0.00169

Rb4 moved by -0.00334 -0.00525 -0.01365; energy -139168.411523
Cl1 0.00120 -0.00088 -0.00065
Cl2 0.00017 0.00048 -0.00150
Cl3 0.00029 0.00018 0.00010
Cl4 -0.00292 -0.00171 -0.00150
Cl5 0.00046 -0.00083 -0.00071
Cl6 -0.00506 -0.00705 -0.00312
Cl7 -0.00002 -0.00026 -0.00038
Cl8 -0.00034 -0.00023 0.00031
Cl9 -0.00014 0.00059 -0.00018
Cl10 0.00026 0.00046 -0.00015
Cl11 0.00030 0.00035 -0.00031
Cl12 0.00055 0.00035 0.00017
Cl13 -0.00048 0.00024 0.00068
Cl14 0.00024 0.00012 0.00063
Cl15 -0.00006 0.00026 0.00053
Cl16 -0.00035 -0.00003 0.00246
Cl17 0.00055 0.00009 0.00068
Cl18 -0.00033 0.00010 0.00018
Cl19 -0.00013 -0.00047 0.00070
Cl20 0.00031 0.00024 0.00042
Cl21 -0.00019 0.00018 0.00011
Cl22 -0.00005 -0.00004 0.00004
Cl23 -0.00033 0.00003 0.00010
Cl24 -0.00003 -0.00001 0.00024
Cl25 -0.00134 -0.00333 -0.00534
Cl26 -0.00045 0.00009 -0.00021
Cl27 0.00033 -0.00033 -0.00181
Cl28 -0.00040 0.00008 0.00049
Cl29 0.00006 -0.00074 -0.00140
Cl30 0.00097 -0.00084 0.00082
Cl31 -0.00015 0.00072 0.00005
Cl32 -0.00025 -0.00076 -0.00091
Cl33 0.00026 -0.00019 -0.00014
Cl34 0.00004 0.00006 -0.00052
Cl35 0.00023 -0.00002 -0.00013
Cl36 -0.00021 -0.00027 -0.00088
Rb1 0.00013 -0.00041 -0.00002
Rb2 -0.00034 0.00107 -0.00038
Rb3 -0.00007 -0.00010 -0.00022
Rb4 0.00568 0.01622 0.01627
V1 0.00083 0.00173 0.00169
V2 -0.00070 -0.00142 -0.00031
V3 -0.00071 0.00065 0.00132
V4 -0.00028 -0.00034 -0.00026
V5 0.00036 -0.00004 -0.00176
V6 0.00025 0.00006 -0.00019
V7 0.00118 0.00096 -0.00261
V8 -0.00038 -0.00007 -0.00056
V9 0.00276 -0.00207 -0.00034
V10 -0.00069 0.00115 0.00030
V11 -0.00010 -0.00156 -0.00200
V12 0.00021 -0.00108 0.00242
Tl1 -0.00101 0.00095 0.00092
Tl2 0.00038 -0.00169 -0.00156
Tl3 -0.00018 0.00030 -0.00025
Tl4 -0.00033 -0.00130 0.00098
K1 0.00000 -0.00018 -0.00049
K2 0.00023 0.00000 -0.00009
K3 -0.00008 0.00017 -0.00037
K4 -0.00006 0.00037 -0.00136

V1 moved by 0.01500 -0.00001 -0.00005; energy -139168.410569
Cl1 0.04582 -0.01658 0.00443
Cl2 0.04092 -0.01553 0.00338
Cl3 0.00068 0.00023 0.00069
Cl4 0.01171 0.00067 -0.00655
Cl5 0.01364 0.01369 0.00154
Cl6 -0.00070 0.00088 0.00011
Cl7 0.01618 0.01580 0.00299
Cl8 0.01043 0.00086 -0.00630
Cl9 0.00031 -0.00081 0.00024
Cl10 0.00027 0.00108 0.00050
Cl11 0.00013 0.00018 0.00038
Cl12 -0.00003 0.00010 0.00002
Cl13 -0.00048 -0.00084 -0.00154
Cl14 -0.00009 -0.00021 -0.00040
Cl15 -0.00006 -0.00033 -0.00055
Cl16 -0.00290 -0.00100 0.00007
Cl17 -0.00012 -0.00042 -0.00052
Cl18 -0.00020 -0.00023 -0.00029
Cl19 -0.00096 0.00018 -0.00187
Cl20 -0.00013 -0.00023 -0.00072
Cl21 -0.00058 0.00046 -0.00032
Cl22 -0.00015 0.00008 -0.00028
Cl23 -0.00056 -0.00058 0.00024
Cl24 -0.00001 0.00019 -0.00051
Cl25 -0.00001 -0.00025 -0.00012
Cl26 0.00007 -0.00096 -0.00121
Cl27 -0.00009 0.00017 -0.00001
Cl28 0.00001 -0.00029 -0.00066
Cl29 -0.00030 0.00004 -0.00141
Cl30 0.00018 0.00025 -0.00026
Cl31 -0.00020 -0.00022 -0.00019
Cl32 -0.00248 -0.00093 0.00055
Cl33 0.00021 0.00014 -0.00042
Cl34 0.00012 0.00004 -0.00026
Cl35 0.00039 0.00028 -0.00070
Cl36 0.00004 -0.00012 0.00073
Rb1 0.00049 0.00046 -0.00046
Rb2 0.00485 0.00122 -0.00120
Rb3 -0.00210 -0.00142 0.00037
Rb4 0.00407 0.00164 -0.00297
V1 -0.14879 -0.00744 -0.01781
V2 -0.00106 -0.00060 -0.00079
V3 0.00488 0.00618 0.01336
V4 0.00032 -0.00028 -0.00006
V5 0.00161 0.00056 0.00103
V6 0.00061 0.00036 0.00043
V7 0.00531 0.00584 0.01384
V8 -0.00025 -0.00051 0.00080
V9 0.00099 0.00080 0.00066
V10 -0.00022 -0.00048 0.00003
V11 0.00037 0.00018 0.00052
V12 0.00000 -0.00022 0.00026
Tl1 -0.00188 -0.00196 0.00119
Tl2 0.00155 0.00202 -0.00015
Tl3 0.00010 -0.00029 0.00068
Tl4 -0.00109 -0.00028 -0.00053
K1 -0.00040 -0.00208 -0.00174
K2 -0.00009 0.00004 0.00059
K3 -0.00007 0.00051 0.00077
K4 -0.00024 -0.00004 0.00041

V1 moved by -0.01500 0.00001 0.00005; energy -139168.410574
Cl1 -0.04226 0.01520 -0.00304
Cl2 -0.04408 0.01652 -0.00348
Cl3 -0.00039 -0.00031 -0.00010
Cl4 -0.01114 -0.00127 0.00706
Cl5 -0.01353 -0.01395 -0.00136
Cl6 0.00064 -0.00095 0.00049
Cl7 -0.01574 -0.01546 -0.00199
Cl8 -0.01040 -0.00059 0.00640
Cl9 -0.00035 0.00059 0.00037
Cl10 0.00019 -0.00094 -0.00020
Cl11 0.00016 -0.00040 0.00044
Cl12 0.00058 -0.00006 -0.00024
Cl13 -0.00023 0.00072 0.00104
Cl14 0.00007 -0.00005 -0.00014
Cl15 -0.00018 0.00017 0.00009
Cl16 0.00210 0.00075 -0.00016
Cl17 0.00039 -0.00017 -0.00023
Cl18 -0.00032 -0.00002 -0.00016
Cl19 0.00033 -0.00033 0.00162
Cl20 0.00004 -0.00009 -0.00007
Cl21 0.00010 -0.00004 -0.00007
Cl22 -0.00015 0.00024 -0.00051
Cl23 0.00007 0.00017 -0.00028
Cl24 -0.00002 0.00008 0.00000
Cl25 0.00010 -0.00033 0.00017
Cl26 -0.00028 0.00053 0.00130
Cl27 0.00024 0.00026 0.00011
Cl28 0.00013 -0.00016 0.00007
Cl29 0.00056 -0.00040 0.00163
Cl30 -0.00005 0.00039 0.00015
Cl31 0.00015 -0.00001 0.00021
Cl32 0.00202 0.00070 0.00034
Cl33 -0.00005 -0.00022 0.00032
Cl34 0.00018 0.00022 0.00000
Cl35 0.00014 0.00025 -0.00037
Cl36 -0.00007 0.00042 -0.00004
Rb1 -0.00035 -0.00045 -0.00043
Rb2 -0.00448 -0.00107 0.00115
Rb3 0.00168 0.00081 -0.00028
Rb4 -0.00377 -0.00146 0.00235
V1 0.14842 0.00776 0.01752
V2 0.00072 0.00097 0.00008
V3 -0.00545 -0.00524 -0.01462
V4 -0.00055 0.00024 -0.00006
V5 -0.00026 -0.00028 0.00004
V6 0.00013 0.00000 0.00046
V7 -0.00505 -0.00570 -0.01402
V8 0.00011 -0.00086 0.00025
V9 -0.00069 -0.00005 -0.00040
V10 -0.00013 -0.00051 0.00008
V11 -0.00025 0.00022 -0.00005
V12 -0.00067 -0.00027 -0.00090
Tl1 0.00132 0.00182 -0.00259
Tl2 -0.00141 -0.00166 -0.00053
Tl3 -0.00053 0.00018 -0.00027
Tl4 0.00152 0.00115 0.00033
K1 0.00068 0.00232 0.00226
K2 0.00023 0.00012 0.00028
K3 0.00034 0.00036 0.00006
K4 -0.00037 0.00006 -0.00008

V1 moved by 0.00461 0.01428 0.00000; energy -139168.410608
Cl1 -0.00174 0.01183 0.00090
Cl2 -0.00152 0.01067 0.00038
Cl3 0.00092 -0.00134 0.00048
Cl4 0.00483 0.00929 -0.00442
Cl5 0.01611 0.04416 0.00295
Cl6 -0.00044 -0.00042 0.00050
Cl7 0.02134 0.05294 0.00479
Cl8 0.00402 0.00918 -0.00411
Cl9 0.00041 -0.00187 0.00027
Cl10 0.00061 -0.00067 0.00047
Cl11 0.00028 -0.00077 0.00049
Cl12 -0.00043 -0.00084 -0.00002
Cl13 -0.00062 -0.00006 -0.00174
Cl14 -0.00034 0.00003 -0.00055
Cl15 -0.00012 -0.00099 -0.00079
Cl16 -0.00155 0.00037 -0.00069
Cl17 -0.00001 -0.00033 -0.00079
Cl18 -0.00027 -0.00108 -0.00040
Cl19 -0.00083 0.00083 -0.00087
Cl20 -0.00011 -0.00013 -0.00137
Cl21 -0.00014 -0.00012 -0.00006
Cl22 -0.00012 -0.00001 0.00028
Cl23 -0.00081 -0.00176 0.00080
Cl24 0.00000 0.00006 -0.00020
Cl25 -0.00013 0.00010 -0.00029
Cl26 -0.00028 -0.00013 -0.00149
Cl27 -0.00004 0.00014 0.00022
Cl28 0.00005 -0.00016 -0.00081
Cl29 -0.00021 0.00106 -0.00058
Cl30 0.00007 0.00058 -0.00019
Cl31 0.00003 -0.00022 -0.00050
Cl32 -0.00154 0.00041 -0.00031
Cl33 0.00009 -0.00022 0.00018
Cl34 0.00009 -0.00027 -0.00007
Cl35 0.00028 0.00029 -0.00019
Cl36 -0.00042 -0.00059 0.00140
Rb1 0.00077 0.00152 -0.00002
Rb2 0.00254 -0.00068 -0.00145
Rb3 -0.00194 0.00232 -0.00303
Rb4 0.00242 -0.00099 -0.00244
V1 -0.05324 -0.13397 -0.01318
V2 -0.00111 0.00139 -0.00075
V3 0.00630 -0.00475 0.00925
V4 0.00035 0.00142 -0.00011
V5 0.00135 -0.00013 0.00173
V6 0.00044 0.00101 -0.00008
V7 0.00662 -0.00505 0.00940
V8 -0.00018 -0.00031 0.00036
V9 0.00079 0.00009 0.00123
V10 -0.00010 -0.00040 -0.00075
V11 0.00023 0.00000 0.00088
V12 0.00012 0.00078 -0.00020
Tl1 -0.00135 0.00002 -0.00233
Tl2 0.00274 0.00502 0.00105
Tl3 -0.00008 -0.00005 0.00026
Tl4 -0.00171 0.00132 0.00274
K1 -0.00197 0.00087 0.00206
K2 -0.00006 0.00016 0.00061
K3 -0.00001 0.00040 0.00084
K4 -0.00028 0.00007 0.00030

V1 moved by -0.00461 -0.01428 0.00000; energy -139168.410606
Cl1 0.00159 -0.01155 -0.00024
Cl2 0.00206 -0.01130 0.00026
Cl3 -0.00064 0.00127 0.00011
Cl4 -0.00429 -0.00983 0.00492
Cl5 -0.01781 -0.04792 -0.00347
Cl6 0.00037 0.00034 0.00010
Cl7 -0.01901 -0.04895 -0.00309
Cl8 -0.00394 -0.00896 0.00423
Cl9 -0.00046 0.00165 0.00034
Cl10 -0.00015 0.00081 -0.00017
Cl11 0.00000 0.00055 0.00033
Cl12 0.00098 0.00088 -0.00020
Cl13 -0.00008 -0.00006 0.00123
Cl14 0.00032 -0.00030 0.00000
Cl15 -0.00012 0.00083 0.00034
Cl16 0.00075 -0.00061 0.00060
Cl17 0.00028 -0.00026 0.00004
Cl18 -0.00024 0.00083 -0.00005
Cl19 0.00019 -0.00098 0.00062
Cl20 0.00002 -0.00019 0.00058
Cl21 -0.00034 0.00054 -0.00033
Cl22 -0.00018 0.00032 -0.00106
Cl23 0.00032 0.00134 -0.00084
Cl24 -0.00002 0.00021 -0.00030
Cl25 0.00022 -0.00067 0.00034
Cl26 0.00007 -0.00029 0.00158
Cl27 0.00019 0.00030 -0.00011
Cl28 0.00008 -0.00029 0.00023
Cl29 0.00048 -0.00142 0.00079
Cl30 0.00006 0.00006 0.00008
Cl31 -0.00007 -0.00001 0.00051
Cl32 0.00108 -0.00064 0.00119
Cl33 0.00007 0.00014 -0.00028
Cl34 0.00021 0.00053 -0.00019
Cl35 0.00024 0.00024 -0.00088
Cl36 0.00039 0.00089 -0.00072
Rb1 -0.00063 -0.00151 -0.00086
Rb2 -0.00219 0.00083 0.00139
Rb3 0.00150 -0.00290 0.00310
Rb4 -0.00210 0.00119 0.00180
V1 0.05280 0.13404 0.01292
V2 0.00078 -0.00103 0.00004
V3 -0.00694 0.00561 -0.01061
V4 -0.00058 -0.00147 -0.00001
V5 -0.00001 0.00042 -0.00066
V6 0.00030 -0.00064 0.00097
V7 -0.00629 0.00528 -0.00948
V8 0.00004 -0.00105 0.00069
V9 -0.00049 0.00066 -0.00098
V10 -0.00026 -0.00058 0.00086
V11 -0.00010 0.00041 -0.00040
V12 -0.00080 -0.00127 -0.00045
Tl1 0.00080 -0.00016 0.00094
Tl2 -0.00260 -0.00465 -0.00173
Tl3 -0.00034 -0.00006 0.00016
Tl4 0.00214 -0.00045 -0.00293
K1 0.00226 -0.00062 -0.00154
K2 0.00020 0.00000 0.00026
K3 0.00028 0.00047 -0.00001
K4 -0.00033 -0.00005 0.00002

V1 moved by 0.00334 0.00525 0.01365; energy -139168.410480
Cl1 0.00792 0.00185 0.01085
Cl2 0.00739 0.00094 0.00976
Cl3 0.00069 -0.00037 0.00113
Cl4 -0.00323 0.00035 0.04617
Cl5 0.00894 0.02087 0.00980
Cl6 -0.00045 0.00021 0.00080
Cl7 0.01206 0.02433 0.01216
Cl8 -0.00357 0.00113 0.03847
Cl9 0.00009 -0.00119 0.00069
Cl10 0.00056 -0.00015 0.00105
Cl11 0.00009 -0.00043 0.00032
Cl12 -0.00018 -0.00034 0.00031
Cl13 -0.00134 -0.00166 -0.00196
Cl14 0.00088 -0.00079 -0.00176
Cl15 -0.00013 -0.00041 -0.00090
Cl16 -0.00263 -0.00069 0.00034
Cl17 -0.00016 -0.00083 -0.00118
Cl18 -0.00025 -0.00080 -0.00022
Cl19 -0.00211 0.00076 -0.00175
Cl20 -0.00001 -0.00049 -0.00220
Cl21 -0.00033 0.00042 -0.00006
Cl22 0.00029 0.00131 -0.00090
Cl23 -0.00071 -0.00113 0.00088
Cl24 0.00004 0.00045 -0.00088
Cl25 0.00060 -0.00094 -0.00128
Cl26 -0.00085 -0.00156 -0.00154
Cl27 0.00000 0.00057 -0.00023
Cl28 0.00011 -0.00062 -0.00158
Cl29 -0.00121 0.00065 -0.00112
Cl30 0.00016 0.00166 -0.00139
Cl31 -0.00002 -0.00056 -0.00097
Cl32 -0.00243 -0.00061 0.00085
Cl33 0.00008 0.00035 -0.00078
Cl34 0.00007 0.00005 -0.00060
Cl35 0.00034 0.00090 -0.00142
Cl36 0.00013 0.00024 0.00100
Rb1 0.00048 0.00095 -0.00047
Rb2 0.00100 -0.00079 -0.00191
Rb3 -0.00070 -0.00244 -0.00144
Rb4 -0.00089 -0.00131 -0.00220
V1 -0.05245 -0.05710 -0.14173
V2 -0.00089 0.00047 -0.00129
V3 0.01547 0.00448 0.00958
V4 0.00022 0.00051 -0.00074
V5 0.00144 0.00097 0.00210
V6 0.00032 -0.00004 0.00021
V7 0.01615 0.00408 0.00974
V8 0.00025 -0.00143 0.00207
V9 0.00097 0.00114 0.00164
V10 -0.00027 -0.00124 0.00045
V11 0.00029 0.00131 0.00249
V12 -0.00005 0.00003 -0.00011
Tl1 0.00036 -0.00365 -0.00074
Tl2 0.00166 0.00331 -0.00004
Tl3 -0.00014 -0.00060 0.00169
Tl4 -0.00190 0.00412 0.00138
K1 -0.00236 0.00274 0.00032
K2 0.00029 0.00027 0.00362
K3 0.00033 0.00085 0.00257
K4 -0.00035 -0.00010 0.00094

V1 moved by -0.00334 -0.00525 -0.01365; energy -139168.410484
Cl1 -0.00798 -0.00169 -0.01022
Cl2 -0.00696 -0.00144 -0.00911
Cl3 -0.00040 0.00029 -0.00055
Cl4 0.00337 -0.00119 -0.04207
Cl5 -0.00920 -0.02165 -0.00956
Cl6 0.00039 -0.00029 -0.00020
Cl7 -0.01123 -0.02347 -0.01125
Cl8 0.00400 -0.00067 -0.04180
Cl9 -0.00014 0.00097 -0.00007
Cl10 -0.00010 0.00029 -0.00075
Cl11 0.00020 0.00021 0.00050
Cl12 0.00072 0.00038 -0.00054
Cl13 0.00063 0.00154 0.00146
Cl14 -0.00090 0.00052 0.00121
Cl15 -0.00012 0.00026 0.00044
Cl16 0.00183 0.00045 -0.00043
Cl17 0.00043 0.00023 0.00042
Cl18 -0.00026 0.00055 -0.00023
Cl19 0.00147 -0.00092 0.00151
Cl20 -0.00008 0.00017 0.00141
Cl21 -0.00014 0.00000 -0.00033
Cl22 -0.00059 -0.00099 0.00011
Cl23 0.00023 0.00071 -0.00092
Cl24 -0.00006 -0.00017 0.00038
Cl25 -0.00051 0.00036 0.00134
Cl26 0.00064 0.00114 0.00163
Cl27 0.00015 -0.00014 0.00034
Cl28 0.00003 0.00017 0.00099
Cl29 0.00147 -0.00100 0.00133
Cl30 -0.00002 -0.00101 0.00128
Cl31 -0.00003 0.00033 0.00099
Cl32 0.00197 0.00038 0.00003
Cl33 0.00008 -0.00043 0.00067
Cl34 0.00023 0.00021 0.00034
Cl35 0.00018 -0.00037 0.00035
Cl36 -0.00016 0.00006 -0.00033
Rb1 -0.00033 -0.00094 -0.00042
Rb2 -0.00066 0.00094 0.00186
Rb3 0.00026 0.00183 0.00154
Rb4 0.00122 0.00151 0.00154
V1 0.05214 0.05743 0.14132
V2 0.00055 -0.00011 0.00058
V3 -0.01588 -0.00350 -0.01074
V4 -0.00045 -0.00056 0.00063
V5 -0.00010 -0.00068 -0.00104
V6 0.00042 0.00041 0.00068
V7 -0.01605 -0.00397 -0.01002
V8 -0.00039 0.00007 -0.00102
V9 -0.00067 -0.00039 -0.00138
V10 -0.00008 0.00026 -0.00034
V11 -0.00017 -0.00091 -0.00201
V12 -0.00063 -0.00052 -0.00053
Tl1 -0.00092 0.00350 -0.00066
Tl2 -0.00152 -0.00295 -0.00064
Tl3 -0.00029 0.00050 -0.00128
Tl4 0.00232 -0.00324 -0.00157
K1 0.00264 -0.00251 0.00020
K2 -0.00014 -0.00010 -0.00275
K3 -0.00006 0.00002 -0.00174
K4 -0.00026 0.00012 -0.00062

V2 moved by 0.01500 -0.00001 -0.00005; energy -139168.410567
Cl1 0.00058 0.00027 0.00058
Cl2 0.00048 -0.00093 0.00016
Cl3 0.04289 -0.01550 0.00488
Cl4 0.00010 0.00001 0.00042
Cl5 -0.00081 0.00066 -0.00025
Cl6 0.01489 0.01675 0.00270
Cl7 0.00019 0.00099 0.00058
Cl8 0.00013 0.00027 -0.00008
Cl9 0.04360 -0.01661 0.00409
Cl10 0.01643 0.01564 0.00312
Cl11 0.01017 0.00086 -0.00596
Cl12 0.01124 0.00098 -0.00698
Cl13 -0.00058 -0.00039 -0.00008
Cl14 0.00007 -0.00015 -0.00036
Cl15 -0.00019 0.00009 -0.00017
Cl16 -0.00054 -0.00052 0.00030
Cl17 0.00015 -0.00032 -0.00042
Cl18 -0.00105 0.00011 -0.00162
Cl19 -0.00035 -0.00025 -0.00023
Cl20 0.00005 -0.00017 -0.00044
Cl21 -0.00028 -0.00043 -0.00148
Cl22 -0.00036 0.00005 -0.00053
Cl23 -0.00255 -0.00085 0.00004
Cl24 -0.00008 0.00008 -0.00051
Cl25 0.00024 -0.00023 -0.00022
Cl26 -0.00027 0.00002 0.00000
Cl27 0.00003 -0.00051 -0.00128
Cl28 0.00010 -0.00016 -0.00044
Cl29 0.00049 0.00024 0.00014
Cl30 -0.00031 0.00022 -0.00003
Cl31 0.00014 -0.00015 0.00008
Cl32 -0.00056 -0.00039 0.00069
Cl33 -0.00004 -0.00021 -0.00011
Cl34 -0.00038 0.00033 -0.00169
Cl35 0.00019 0.00018 -0.00084
Cl36 -0.00231 -0.00067 0.00048
Rb1 0.00467 0.00121 -0.00168
Rb2 0.00064 0.00057 0.00002
Rb3 -0.00123 -0.00112 -0.00061
Rb4 0.00089 0.00107 -0.00030
V1 -0.00107 -0.00056 -0.00045
V2 -0.14897 -0.00932 -0.01866
V3 0.00007 0.00011 -0.00053
V4 0.00527 0.00527 0.01383
V5 0.00066 0.00024 0.00042
V6 0.00131 0.00048 0.00086
V7 0.00058 0.00031 0.00064
V8 0.00024 -0.00070 0.00064
V9 0.00023 0.00037 -0.00001
V10 0.00072 -0.00002 0.00054
V11 -0.00012 0.00031 0.00038
V12 0.00504 0.00531 0.01342
Tl1 -0.00113 -0.00310 -0.00330
Tl2 0.00452 0.00213 -0.00364
Tl3 -0.00044 -0.00007 0.00026
Tl4 -0.00244 -0.00106 0.00042
K1 -0.00091 -0.00107 0.00154
K2 0.00025 0.00001 0.00068
K3 0.00022 0.00033 0.00053
K4 -0.00051 0.00003 0.00045

V2 moved by -0.01500 0.00001 0.00005; energy -139168.410572
Cl1 -0.00050 -0.00015 0.00011
Cl2 -0.00019 0.00047 0.00044
Cl3 -0.04608 0.01696 -0.00497
Cl4 0.00039 -0.00062 0.00035
Cl5 0.00101 -0.00046 0.00053
Cl6 -0.01486 -0.01630 -0.00198
Cl7 0.00016 -0.00112 0.00031
Cl8 -0.00001 0.00000 -0.00007
Cl9 -0.04031 0.01494 -0.00280
Cl10 -0.01607 -0.01600 -0.00293
Cl11 -0.00979 -0.00107 0.00654
Cl12 -0.01078 -0.00096 0.00702
Cl13 -0.00013 0.00026 -0.00043
Cl14 -0.00009 -0.00011 -0.00019
Cl15 -0.00005 -0.00024 -0.00028
Cl16 -0.00027 0.00027 -0.00040
Cl17 0.00012 -0.00027 -0.00034
Cl18 0.00055 -0.00036 0.00117
Cl19 -0.00030 0.00010 -0.00002
Cl20 -0.00014 -0.00015 -0.00035
Cl21 -0.00019 0.00086 0.00110
Cl22 0.00006 0.00026 -0.00025
Cl23 0.00206 0.00044 -0.00007
Cl24 0.00006 0.00019 0.00001
Cl25 -0.00014 -0.00034 0.00027
Cl26 0.00005 -0.00043 0.00010
Cl27 0.00011 0.00094 0.00138
Cl28 0.00004 -0.00029 -0.00015
Cl29 -0.00022 -0.00060 0.00008
Cl30 0.00044 0.00043 -0.00008
Cl31 -0.00019 -0.00008 -0.00007
Cl32 0.00010 0.00016 0.00020
Cl33 0.00020 0.00013 0.00000
Cl34 0.00067 -0.00007 0.00143
Cl35 0.00033 0.00035 -0.00022
Cl36 0.00227 0.00096 0.00021
Rb1 -0.00456 -0.00120 0.00080
Rb2 -0.00029 -0.00042 -0.00007
Rb3 0.00079 0.00050 0.00070
Rb4 -0.00055 -0.00087 -0.00035
V1 0.00072 0.00085 0.00016
V2 0.14865 0.00963 0.01792
V3 -0.00075 0.00076 -0.00088
V4 -0.00562 -0.00538 -0.01410
V5 0.00069 0.00004 0.00066
V6 -0.00057 -0.00012 0.00002
V7 -0.00020 -0.00010 -0.00066
V8 -0.00038 -0.00066 0.00042
V9 0.00006 0.00038 0.00026
V10 -0.00107 -0.00097 -0.00043
V11 0.00024 0.00009 0.00009
V12 -0.00560 -0.00573 -0.01391
Tl1 0.00057 0.00297 0.00191
Tl2 -0.00435 -0.00176 0.00295
Tl3 0.00001 -0.00004 0.00014
Tl4 0.00287 0.00193 -0.00062
K1 0.00118 0.00133 -0.00102
K2 -0.00011 0.00015 0.00018
K3 0.00006 0.00055 0.00031
K4 -0.00010 -0.00001 -0.00013

V2 moved by 0.00461 0.01428 0.00000; energy -139168.410571
Cl1 0.00087 -0.00137 0.00023
Cl2 0.00065 -0.00189 0.00003
Cl3 -0.00175 0.01187 0.00052
Cl4 0.00032 -0.00139 0.00037
Cl5 -0.00029 -0.00036 0.00026
Cl6 0.02144 0.05389 0.00539
Cl7 0.00055 -0.00073 0.00065
Cl8 0.00014 -0.00025 -0.00002
Cl9 -0.00217 0.01090 0.00054
Cl10 0.01998 0.04902 0.00527
Cl11 0.00425 0.00866 -0.00434
Cl12 0.00477 0.00985 -0.00541
Cl13 -0.00048 -0.00029 0.00004
Cl14 0.00005 -0.00019 -0.00005
Cl15 -0.00039 0.00041 -0.00014
Cl16 -0.00101 -0.00085 0.00104
Cl17 0.00020 -0.00016 -0.00040
Cl18 -0.00089 0.00093 -0.00074
Cl19 -0.00033 -0.00045 -0.00003
Cl20 0.00000 -0.00008 0.00049
Cl21 -0.00053 0.00040 -0.00172
Cl22 -0.00028 0.00015 -0.00080
Cl23 -0.00164 0.00066 -0.00078
Cl24 -0.00009 0.00018 -0.00073
Cl25 -0.00013 -0.00094 0.00018
Cl26 0.00041 -0.00061 0.00029
Cl27 -0.00009 0.00026 -0.00153
Cl28 0.00001 -0.00032 -0.00015
Cl29 0.00001 -0.00128 -0.00001
Cl30 0.00014 0.00014 -0.00058
Cl31 0.00004 -0.00011 0.00062
Cl32 -0.00104 -0.00136 0.00122
Cl33 -0.00021 0.00034 -0.00045
Cl34 -0.00030 0.00109 -0.00088
Cl35 0.00024 0.00033 -0.00115
Cl36 -0.00102 0.00075 -0.00030
Rb1 0.00244 -0.00095 -0.00175
Rb2 0.00095 0.00150 0.00052
Rb3 -0.00168 0.00029 0.00228
Rb4 0.00139 0.00268 0.00024
V1 -0.00120 0.00138 -0.00031
V2 -0.05506 -0.13853 -0.01327
V3 0.00003 0.00194 -0.00059
V4 0.00629 -0.00544 0.00953
V5 0.00069 0.00029 -0.00048
V6 0.00116 -0.00019 0.00143
V7 0.00064 0.00120 0.00018
V8 0.00016 -0.00095 0.00103
V9 0.00029 0.00115 -0.00052
V10 0.00039 -0.00079 0.00118
V11 0.00004 0.00042 -0.00017
V12 0.00599 -0.00557 0.00919
Tl1 -0.00311 0.00105 0.00175
Tl2 0.00291 -0.00133 -0.00314
Tl3 -0.00040 -0.00015 0.00028
Tl4 -0.00226 0.00354 -0.00433
K1 -0.00083 0.00050 -0.00122
K2 0.00016 -0.00002 0.00044
K3 0.00015 0.00066 0.00040
K4 -0.00047 0.00012 0.00045

V2 moved by -0.00461 -0.01428 0.00000; energy -139168.410567
Cl1 -0.00079 0.00149 0.00046
Cl2 -0.00035 0.00141 0.00056
Cl3 0.00226 -0.01211 0.00010
Cl4 0.00017 0.00078 0.00040
Cl5 0.00049 0.00056 0.00002
Cl6 -0.01945 -0.04977 -0.00393
Cl7 -0.00021 0.00059 0.00024
Cl8 -0.00002 0.00052 -0.00012
Cl9 0.00191 -0.01097 0.00003
Cl10 -0.02152 -0.05299 -0.00582
Cl11 -0.00392 -0.00881 0.00493
Cl12 -0.00427 -0.00989 0.00544
Cl13 -0.00023 0.00016 -0.00055
Cl14 -0.00007 -0.00007 -0.00050
Cl15 0.00015 -0.00056 -0.00031
Cl16 0.00019 0.00059 -0.00113
Cl17 0.00008 -0.00043 -0.00035
Cl18 0.00038 -0.00118 0.00029
Cl19 -0.00031 0.00030 -0.00022
Cl20 -0.00009 -0.00024 -0.00128
Cl21 0.00006 0.00003 0.00134
Cl22 -0.00002 0.00016 0.00001
Cl23 0.00116 -0.00107 0.00075
Cl24 0.00007 0.00010 0.00022
Cl25 0.00022 0.00036 -0.00013
Cl26 -0.00063 0.00019 -0.00019
Cl27 0.00023 0.00017 0.00163
Cl28 0.00012 -0.00013 -0.00043
Cl29 0.00026 0.00092 0.00023
Cl30 0.00000 0.00051 0.00047
Cl31 -0.00008 -0.00012 -0.00061
Cl32 0.00058 0.00112 -0.00033
Cl33 0.00036 -0.00041 0.00035
Cl34 0.00060 -0.00083 0.00062
Cl35 0.00028 0.00020 0.00009
Cl36 0.00099 -0.00046 0.00098
Rb1 -0.00230 0.00097 0.00087
Rb2 -0.00060 -0.00135 -0.00057
Rb3 0.00125 -0.00091 -0.00219
Rb4 -0.00105 -0.00248 -0.00089
V1 0.00085 -0.00109 0.00002
V2 0.05468 0.13890 0.01254
V3 -0.00072 -0.00107 -0.00082
V4 -0.00656 0.00540 -0.00970
V5 0.00066 0.00000 0.00156
V6 -0.00042 0.00055 -0.00055
V7 -0.00026 -0.00099 -0.00020
V8 -0.00030 -0.00041 0.00002
V9 0.00001 -0.00040 0.00077
V10 -0.00074 -0.00019 -0.00107
V11 0.00009 -0.00001 0.00065
V12 -0.00662 0.00507 -0.00977
Tl1 0.00254 -0.00119 -0.00313
Tl2 -0.00276 0.00167 0.00245
Tl3 -0.00003 0.00004 0.00012
Tl4 0.00271 -0.00270 0.00416
K1 0.00109 -0.00024 0.00174
K2 -0.00002 0.00019 0.00043
K3 0.00012 0.00021 0.00044
K4 -0.00014 -0.00009 -0.00012

V2 moved by 0.00334 0.00525 0.01365; energy -139168.410476
Cl1 0.00050 -0.00052 0.00099
Cl2 0.00044 -0.00107 0.00040
Cl3 0.00774 0.00176 0.01085
Cl4 0.00018 -0.00069 0.00086
Cl5 0.00009 0.00089 0.00055
Cl6 0.01150 0.02529 0.01083
Cl7 0.00030 -0.00018 0.00120
Cl8 0.00013 0.00003 -0.00002
Cl9 0.00699 0.00127 0.00957
Cl10 0.01191 0.02359 0.01246
Cl11 -0.00343 0.00018 0.04028
Cl12 -0.00198 0.00063 0.04239
Cl13 -0.00050 0.00027 -0.00044
Cl14 0.00002 0.00034 -0.00076
Cl15 0.00045 -0.00056 -0.00133
Cl16 -0.00038 0.00010 0.00056
Cl17 0.00029 0.00108 -0.00173
Cl18 -0.00184 0.00041 -0.00152
Cl19 -0.00072 0.00026 -0.00095
Cl20 0.00004 0.00043 -0.00091
Cl21 -0.00118 -0.00121 -0.00199
Cl22 -0.00009 -0.00047 -0.00140
Cl23 -0.00248 -0.00067 0.00027
Cl24 0.00004 -0.00040 -0.00144
Cl25 0.00010 -0.00033 -0.00043
Cl26 -0.00011 -0.00010 0.00020
Cl27 -0.00060 -0.00108 -0.00161
Cl28 0.00012 0.00005 -0.00087
Cl29 0.00001 -0.00091 0.00007
Cl30 -0.00004 -0.00019 -0.00093
Cl31 0.00032 0.00103 -0.00037
Cl32 -0.00090 -0.00090 0.00134
Cl33 0.00058 -0.00070 -0.00119
Cl34 -0.00120 0.00082 -0.00146
Cl35 0.00027 -0.00009 -0.00189
Cl36 -0.00199 -0.00018 0.00078
Rb1 0.00093 -0.00075 -0.00233
Rb2 0.00067 0.00106 0.00009
Rb3 -0.00185 0.00247 0.00130
Rb4 0.00086 0.00166 -0.00039
V1 -0.00104 0.00027 -0.00098
V2 -0.05378 -0.05873 -0.14108
V3 0.00014 0.00107 -0.00120
V4 0.01554 0.00374 0.01012
V5 0.00062 -0.00082 0.00082
V6 0.00132 0.00117 0.00199
V7 0.00041 0.00011 0.00038
V8 0.00019 0.00041 0.00246
V9 0.00012 0.00017 -0.00019
V10 0.00053 0.00020 0.00138
V11 0.00043 -0.00067 0.00157
V12 0.01504 0.00350 0.00966
Tl1 -0.00325 0.00302 -0.00059
Tl2 -0.00168 -0.00214 -0.00274
Tl3 0.00001 0.00010 0.00469
Tl4 -0.00041 -0.00225 -0.00216
K1 0.00062 -0.00237 0.00024
K2 0.00012 -0.00024 0.00121
K3 0.00009 0.00038 0.00116
K4 -0.00013 0.00047 0.00222

V2 moved by -0.00334 -0.00525 -0.01365; energy -139168.410484
Cl1 -0.00042 0.00064 -0.00030
Cl2 -0.00014 0.00060 0.00019
Cl3 -0.00730 -0.00189 -0.01020
Cl4 0.00030 0.00008 -0.00008
Cl5 0.00010 -0.00069 -0.00027
Cl6 -0.01105 -0.02432 -0.01022
Cl7 0.00005 0.00004 -0.00031
Cl8 -0.00001 0.00025 -0.00012
Cl9 -0.00718 -0.00144 -0.00902
Cl10 -0.01195 -0.02449 -0.01219
Cl11 0.00344 -0.00065 -0.03634
Cl12 0.00289 -0.00028 -0.04589
Cl13 -0.00020 -0.00039 -0.00008
Cl14 -0.00005 -0.00060 0.00021
Cl15 -0.00069 0.00041 0.00088
Cl16 -0.00043 -0.00035 -0.00065
Cl17 -0.00002 -0.00167 0.00098
Cl18 0.00133 -0.00066 0.00109
Cl19 0.00007 -0.00041 0.00070
Cl20 -0.00013 -0.00075 0.00012
Cl21 0.00071 0.00164 0.00162
Cl22 -0.00021 0.00078 0.00061
Cl23 0.00200 0.00026 -0.00030
Cl24 -0.00007 0.00068 0.00093
Cl25 -0.00001 -0.00025 0.00048
Cl26 -0.00011 -0.00032 -0.00010
Cl27 0.00075 0.00150 0.00170
Cl28 0.00002 -0.00050 0.00029
Cl29 0.00026 0.00055 0.00015
Cl30 0.00018 0.00084 0.00082
Cl31 -0.00037 -0.00125 0.00038
Cl32 0.00045 0.00067 -0.00045
Cl33 -0.00043 0.00062 0.00109
Cl34 0.00150 -0.00056 0.00119
Cl35 0.00026 0.00062 0.00083
Cl36 0.00195 0.00046 -0.00010
Rb1 -0.00078 0.00076 0.00144
Rb2 -0.00033 -0.00091 -0.00014
Rb3 0.00142 -0.00310 -0.00122
Rb4 -0.00052 -0.00145 -0.00026
V1 0.00070 0.00003 0.00069
V2 0.05334 0.05904 0.14055
V3 -0.00083 -0.00019 -0.00021
V4 -0.01604 -0.00388 -0.01050
V5 0.00073 0.00111 0.00025
V6 -0.00058 -0.00081 -0.00112
V7 -0.00003 0.00010 -0.00040
V8 -0.00033 -0.00178 -0.00140
V9 0.00018 0.00057 0.00044
V10 -0.00088 -0.00119 -0.00126
V11 -0.00031 0.00108 -0.00110
V12 -0.01544 -0.00389 -0.01005
Tl1 0.00268 -0.00314 -0.00081
Tl2 0.00181 0.00249 0.00206
Tl3 -0.00044 -0.00021 -0.00429
Tl4 0.00085 0.00311 0.00196
K1 -0.00036 0.00264 0.00029
K2 0.00003 0.00040 -0.00034
K3 0.00018 0.00049 -0.00033
K4 -0.00048 -0.00044 -0.00189

V3 moved by 0.01500 -0.00001 -0.00005; energy -139168.410556
Cl1 0.01029 -0.00479 -0.00373
Cl2 -0.00221 0.00043 -0.00015
Cl3 0.00019 -0.00015 0.00035
Cl4 0.04186 0.01353 -0.00735
Cl5 -0.00045 -0.00120 -0.00085
Cl6 0.00002 0.00015 0.00030
Cl7 0.01447 -0.00983 0.01198
Cl8 -0.00001 -0.00022 -0.00149
Cl9 -0.00017 0.00040 0.00039
Cl10 -0.00070 -0.00075 0.00037
Cl11 0.00000 0.00013 0.00041
Cl12 0.00007 -0.00004 -0.00004
Cl13 -0.00041 -0.00022 -0.00056
Cl14 -0.00008 -0.00029 -0.00055
Cl15 0.00003 -0.00007 -0.00030
Cl16 -0.00051 -0.00010 -0.00016
Cl17 -0.00009 -0.00030 -0.00057
Cl18 -0.00017 -0.00010 -0.00038
Cl19 -0.00059 -0.00002 -0.00031
Cl20 -0.00011 -0.00023 -0.00031
Cl21 -0.00035 0.00021 -0.00019
Cl22 0.00014 0.00024 -0.00054
Cl23 0.00040 -0.00007 0.00002
Cl24 0.00043 0.00069 -0.00108
Cl25 -0.00224 0.00024 -0.00043
Cl26 0.01108 -0.00583 -0.00490
Cl27 -0.00028 0.00056 0.00011
Cl28 0.00003 -0.00061 -0.00174
Cl29 0.01647 -0.00985 0.01312
Cl30 0.00010 -0.00035 0.00065
Cl31 -0.00084 -0.00129 -0.00091
Cl32 0.04577 0.01562 -0.00792
Cl33 0.00015 -0.00027 -0.00002
Cl34 0.00009 0.00012 -0.00012
Cl35 0.00021 0.00021 -0.00056
Cl36 -0.00003 -0.00013 0.00043
Rb1 -0.00103 0.00190 -0.00036
Rb2 -0.00044 0.00037 -0.00275
Rb3 0.00054 -0.00086 0.00071
Rb4 0.00486 -0.00162 -0.00040
V1 0.00494 0.00539 0.01368
V2 0.00024 0.00044 -0.00002
V3 -0.15025 -0.00565 -0.01942
V4 -0.00038 0.00021 -0.00032
V5 0.00097 0.00026 0.00062
V6 0.00019 0.00013 0.00087
V7 0.00108 0.00012 0.00061
V8 -0.00077 -0.00058 0.00038
V9 0.00541 0.00555 0.01460
V10 0.00018 -0.00013 0.00007
V11 0.00102 0.00029 0.00082
V12 -0.00021 -0.00061 -0.00062
Tl1 -0.00305 0.00108 -0.00138
Tl2 0.00027 0.00042 -0.00013
Tl3 -0.00012 -0.00014 0.00022
Tl4 0.00489 -0.00320 -0.00126
K1 0.00003 0.00020 0.00029
K2 -0.00014 0.00025 0.00064
K3 -0.00089 0.00062 -0.00032
K4 0.00017 -0.00027 0.00047

V3 moved by -0.01500 0.00001 0.00005; energy -139168.410567
Cl1 -0.01030 0.00508 0.00460
Cl2 0.00251 -0.00091 0.00075
Cl3 0.00010 0.00006 0.00024
Cl4 -0.04485 -0.01572 0.00858
Cl5 0.00065 0.00141 0.00113
Cl6 -0.00008 -0.00022 0.00030
Cl7 -0.01421 0.00997 -0.01150
Cl8 0.00013 0.00049 0.00135
Cl9 0.00013 -0.00062 0.00023
Cl10 0.00116 0.00090 -0.00006
Cl11 0.00029 -0.00035 0.00041
Cl12 0.00049 0.00009 -0.00019
Cl13 -0.00030 0.00009 0.00004
Cl14 0.00006 0.00002 0.00000
Cl15 -0.00027 -0.00008 -0.00015
Cl16 -0.00029 -0.00015 0.00007
Cl17 0.00036 -0.00030 -0.00019
Cl18 -0.00035 -0.00015 -0.00007
Cl19 -0.00006 -0.00013 0.00005
Cl20 0.00001 -0.00009 -0.00048
Cl21 -0.00012 0.00021 -0.00019
Cl22 -0.00044 0.00007 -0.00025
Cl23 -0.00089 -0.00035 -0.00005
Cl24 -0.00046 -0.00042 0.00058
Cl25 0.00233 -0.00081 0.00049
Cl26 -0.01119 0.00524 0.00481
Cl27 0.00044 -0.00013 0.00000
Cl28 0.00010 0.00016 0.00115
Cl29 -0.01612 0.00920 -0.01249
Cl30 0.00003 0.00100 -0.00076
Cl31 0.00079 0.00106 0.00092
Cl32 -0.04274 -0.01428 0.00832
Cl33 0.00000 0.00019 -0.00008
Cl34 0.00021 0.00014 -0.00014
Cl35 0.00032 0.00032 -0.00050
Cl36 0.00000 0.00043 0.00025
Rb1 0.00118 -0.00188 -0.00053
Rb2 0.00078 -0.00022 0.00268
Rb3 -0.00098 0.00025 -0.00061
Rb4 -0.00449 0.00182 -0.00025
V1 -0.00539 -0.00514 -0.01412
V2 -0.00058 -0.00008 -0.00069
V3 0.14954 0.00651 0.01804
V4 0.00015 -0.00025 0.00021
V5 0.00038 0.00003 0.00045
V6 0.00056 0.00023 0.00001
V7 -0.00070 0.00009 -0.00064
V8 0.00063 -0.00079 0.00067
V9 -0.00500 -0.00475 -0.01419
V10 -0.00054 -0.00086 0.00004
V11 -0.00089 0.00012 -0.00034
V12 -0.00046 0.00012 -0.00002
Tl1 0.00250 -0.00122 -0.00002
Tl2 -0.00014 -0.00007 -0.00055
Tl3 -0.00031 0.00004 0.00019
Tl4 -0.00449 0.00409 0.00106
K1 0.00024 0.00005 0.00025
K2 0.00028 -0.00009 0.00021
K3 0.00117 0.00026 0.00117
K4 -0.00078 0.00029 -0.00015

V3 moved by 0.00461 0.01428 0.00000; energy -139168.410632
Cl1 -0.00197 0.02515 0.01656
Cl2 -0.00125 0.00133 0.00019
Cl3 0.00013 -0.00127 -0.00019
Cl4 0.02652 0.01782 -0.00513
Cl5 -0.00086 -0.00046 -0.00076
Cl6 0.00035 -0.00142 0.00026
Cl7 -0.00473 0.02200 -0.01421
Cl8 -0.00036 0.00100 -0.00115
Cl9 0.00056 -0.00119 0.00036
Cl10 0.00009 -0.00099 0.00070
Cl11 0.00040 -0.00120 0.00043
Cl12 0.00017 -0.00046 -0.00007
Cl13 -0.00032 -0.00017 -0.00085
Cl14 0.00001 -0.00025 -0.00087
Cl15 -0.00010 -0.00014 -0.00002
Cl16 0.00042 -0.00009 -0.00099
Cl17 0.00004 -0.00014 -0.00078
Cl18 -0.00030 -0.00041 -0.00021
Cl19 -0.00048 0.00005 -0.00044
Cl20 0.00068 -0.00030 -0.00148
Cl21 -0.00017 0.00011 0.00006
Cl22 -0.00005 0.00002 0.00002
Cl23 -0.00033 -0.00081 0.00079
Cl24 -0.00008 -0.00012 0.00030
Cl25 -0.00119 0.00144 -0.00024
Cl26 -0.00164 0.02837 0.01926
Cl27 0.00024 -0.00045 0.00017
Cl28 -0.00033 0.00068 -0.00141
Cl29 -0.00478 0.02321 -0.01475
Cl30 -0.00030 -0.00021 0.00068
Cl31 -0.00086 -0.00052 -0.00109
Cl32 0.02802 0.01952 -0.00538
Cl33 -0.00012 -0.00085 0.00053
Cl34 0.00033 -0.00107 -0.00007
Cl35 0.00015 0.00005 -0.00023
Cl36 -0.00064 -0.00072 0.00047
Rb1 0.00091 0.00376 -0.00068
Rb2 0.00034 -0.00165 -0.00189
Rb3 -0.00058 -0.00008 -0.00086
Rb4 0.00056 -0.00096 -0.00011
V1 0.00685 -0.00518 0.00961
V2 -0.00036 0.00186 -0.00014
V3 -0.05220 -0.13108 -0.00942
V4 0.00000 0.00096 -0.00035
V5 0.00075 0.00007 0.00191
V6 0.00037 0.00034 -0.00046
V7 0.00047 -0.00055 0.00069
V8 -0.00016 -0.00027 -0.00017
V9 0.00705 -0.00481 0.01024
V10 0.00017 0.00066 -0.00019
V11 0.00037 -0.00040 0.00111
V12 -0.00055 0.00122 -0.00059
Tl1 0.00059 0.00652 -0.00232
Tl2 0.00010 0.00121 -0.00009
Tl3 -0.00037 0.00063 0.00015
Tl4 -0.00157 -0.00031 0.00019
K1 0.00034 0.00133 0.00180
K2 0.00027 0.00079 0.00143
K3 -0.00001 -0.00145 0.00005
K4 -0.00048 -0.00019 -0.00036

V3 moved by -0.00461 -0.01428 0.00000; energy -139168.410622
Cl1 0.00225 -0.02604 -0.01713
Cl2 0.00155 -0.00180 0.00041
Cl3 0.00016 0.00120 0.00079
Cl4 -0.02768 -0.01888 0.00610
Cl5 0.00105 0.00066 0.00105
Cl6 -0.00041 0.00135 0.00034
Cl7 0.00477 -0.02196 0.01464
Cl8 0.00049 -0.00072 0.00101
Cl9 -0.00059 0.00096 0.00025
Cl10 0.00038 0.00114 -0.00040
Cl11 -0.00011 0.00098 0.00039
Cl12 0.00039 0.00051 -0.00015
Cl13 -0.00039 0.00004 0.00033
Cl14 -0.00003 -0.00002 0.00032
Cl15 -0.00014 -0.00001 -0.00043
Cl16 -0.00123 -0.00016 0.00090
Cl17 0.00023 -0.00046 0.00003
Cl18 -0.00022 0.00017 -0.00024
Cl19 -0.00016 -0.00020 0.00018
Cl20 -0.00077 -0.00002 0.00069
Cl21 -0.00030 0.00031 -0.00045
Cl22 -0.00025 0.00029 -0.00081
Cl23 -0.00016 0.00039 -0.00082
Cl24 0.00005 0.00039 -0.00080
Cl25 0.00128 -0.00202 0.00029
Cl26 0.00120 -0.02778 -0.01786
Cl27 -0.00009 0.00088 -0.00006
Cl28 0.00047 -0.00114 0.00082
Cl29 0.00539 -0.02376 0.01545
Cl30 0.00043 0.00086 -0.00080
Cl31 0.00081 0.00029 0.00110
Cl32 -0.02681 -0.01927 0.00605
Cl33 0.00028 0.00077 -0.00064
Cl34 -0.00002 0.00134 -0.00020
Cl35 0.00037 0.00049 -0.00084
Cl36 0.00062 0.00101 0.00021
Rb1 -0.00075 -0.00372 -0.00020
Rb2 0.00000 0.00179 0.00183
Rb3 0.00014 -0.00053 0.00096
Rb4 -0.00022 0.00116 -0.00054
V1 -0.00724 0.00546 -0.00995
V2 0.00001 -0.00150 -0.00058
V3 0.05151 0.13196 0.00793
V4 -0.00023 -0.00101 0.00024
V5 0.00060 0.00021 -0.00084
V6 0.00038 0.00002 0.00134
V7 -0.00009 0.00076 -0.00072
V8 0.00002 -0.00109 0.00123
V9 -0.00671 0.00556 -0.00994
V10 -0.00053 -0.00164 0.00030
V11 -0.00024 0.00081 -0.00064
V12 -0.00013 -0.00171 -0.00004
Tl1 -0.00115 -0.00674 0.00094
Tl2 0.00003 -0.00086 -0.00059
Tl3 -0.00006 -0.00074 0.00026
Tl4 0.00200 0.00117 -0.00039
K1 -0.00007 -0.00107 -0.00126
K2 -0.00013 -0.00063 -0.00057
K3 0.00029 0.00233 0.00079
K4 -0.00013 0.00021 0.00068

V3 moved by 0.00334 0.00525 0.01365; energy -139168.410465
Cl1 -0.00369 0.02460 0.02956
Cl2 -0.00204 0.00030 0.00028
Cl3 0.00011 -0.00052 0.00077
Cl4 0.00771 0.00502 0.00819
Cl5 -0.00157 -0.00154 -0.00038
Cl6 0.00043 -0.00099 0.00121
Cl7 0.00980 -0.00981 0.02333
Cl8 -0.00085 0.00006 -0.00240
Cl9 0.00007 0.00014 0.00133
Cl10 0.00010 -0.00049 0.00099
Cl11 0.00012 -0.00053 0.00094
Cl12 0.00015 -0.00015 -0.00011
Cl13 -0.00033 -0.00064 -0.00160
Cl14 0.00000 -0.00057 -0.00153
Cl15 -0.00006 -0.00001 -0.00089
Cl16 0.00035 -0.00045 -0.00146
Cl17 -0.00012 -0.00037 -0.00134
Cl18 -0.00027 -0.00016 -0.00078
Cl19 -0.00065 -0.00003 -0.00121
Cl20 0.00063 -0.00059 -0.00155
Cl21 -0.00032 0.00045 -0.00059
Cl22 -0.00007 0.00058 -0.00126
Cl23 0.00027 0.00026 -0.00029
Cl24 0.00030 0.00067 -0.00126
Cl25 -0.00220 0.00021 0.00001
Cl26 -0.00321 0.02987 0.03513
Cl27 -0.00042 0.00091 0.00030
Cl28 -0.00090 -0.00032 -0.00247
Cl29 0.01243 -0.01008 0.02613
Cl30 0.00004 0.00061 0.00024
Cl31 -0.00163 -0.00141 -0.00052
Cl32 0.00770 0.00570 0.00929
Cl33 -0.00017 -0.00049 0.00003
Cl34 0.00044 -0.00139 0.00008
Cl35 0.00020 0.00029 -0.00114
Cl36 -0.00001 -0.00011 0.00092
Rb1 0.00053 0.00186 -0.00240
Rb2 -0.00213 -0.00157 0.00203
Rb3 0.00053 -0.00122 0.00133
Rb4 0.00101 -0.00043 -0.00234
V1 0.01560 0.00411 0.00982
V2 -0.00004 0.00089 -0.00079
V3 -0.05332 -0.05137 -0.14537
V4 -0.00038 0.00011 -0.00002
V5 0.00098 0.00052 0.00283
V6 0.00042 -0.00007 0.00160
V7 0.00101 0.00042 0.00165
V8 -0.00033 -0.00099 0.00129
V9 0.01609 0.00427 0.01058
V10 0.00057 -0.00001 0.00008
V11 0.00102 0.00050 0.00193
V12 -0.00078 0.00009 -0.00230
Tl1 -0.00098 0.00062 -0.00467
Tl2 0.00019 0.00094 0.00012
Tl3 -0.00043 0.00012 0.00094
Tl4 -0.00125 0.00054 -0.00365
K1 0.00033 0.00184 0.00263
K2 0.00027 0.00105 0.00233
K3 -0.00131 -0.00077 0.00333
K4 0.00011 -0.00051 0.00109

V3 moved by -0.00334 -0.00525 -0.01365; energy -139168.410483
Cl1 0.00408 -0.02675 -0.03102
Cl2 0.00234 -0.00077 0.00032
Cl3 0.00018 0.00044 -0.00018
Cl4 -0.00708 -0.00557 -0.00739
Cl5 0.00177 0.00175 0.00067
Cl6 -0.00050 0.00092 -0.00061
Cl7 -0.00992 0.01038 -0.02312
Cl8 0.00097 0.00022 0.00226
Cl9 -0.00011 -0.00036 -0.00072
Cl10 0.00036 0.00063 -0.00069
Cl11 0.00017 0.00031 -0.00012
Cl12 0.00041 0.00019 -0.00012
Cl13 -0.00038 0.00051 0.00108
Cl14 -0.00003 0.00030 0.00098
Cl15 -0.00018 -0.00014 0.00044
Cl16 -0.00116 0.00021 0.00137
Cl17 0.00039 -0.00023 0.00059
Cl18 -0.00024 -0.00009 0.00033
Cl19 0.00000 -0.00011 0.00095
Cl20 -0.00073 0.00026 0.00076
Cl21 -0.00015 -0.00003 0.00020
Cl22 -0.00023 -0.00027 0.00047
Cl23 -0.00076 -0.00067 0.00026
Cl24 -0.00033 -0.00040 0.00075
Cl25 0.00229 -0.00078 0.00004
Cl26 0.00260 -0.02789 -0.03271
Cl27 0.00057 -0.00047 -0.00020
Cl28 0.00103 -0.00014 0.00187
Cl29 -0.01168 0.00897 -0.02520
Cl30 0.00009 0.00004 -0.00035
Cl31 0.00157 0.00117 0.00053
Cl32 -0.00830 -0.00601 -0.00843
Cl33 0.00032 0.00041 -0.00013
Cl34 -0.00014 0.00165 -0.00034
Cl35 0.00033 0.00024 0.00007
Cl36 -0.00002 0.00041 -0.00024
Rb1 -0.00038 -0.00184 0.00152
Rb2 0.00248 0.00173 -0.00211
Rb3 -0.00096 0.00060 -0.00124
Rb4 -0.00067 0.00064 0.00169
V1 -0.01622 -0.00391 -0.01037
V2 -0.00031 -0.00052 0.00008
V3 0.05271 0.05213 0.14379
V4 0.00015 -0.00016 -0.00009
V5 0.00037 -0.00023 -0.00176
V6 0.00033 0.00043 -0.00072
V7 -0.00063 -0.00022 -0.00168
V8 0.00020 -0.00037 -0.00024
V9 -0.01552 -0.00343 -0.01007
V10 -0.00093 -0.00097 0.00003
V11 -0.00089 -0.00009 -0.00145
V12 0.00011 -0.00058 0.00167
Tl1 0.00042 -0.00077 0.00328
Tl2 -0.00006 -0.00059 -0.00081
Tl3 0.00000 -0.00023 -0.00053
Tl4 0.00168 0.00032 0.00345
K1 -0.00005 -0.00158 -0.00209
K2 -0.00013 -0.00089 -0.00148
K3 0.00158 0.00164 -0.00247
K4 -0.00073 0.00053 -0.00077

V4 moved by 0.01500 -0.00001 -0.00005; energy -139168.410590
Cl1 0.00011 -0.00012 0.00037
Cl2 -0.00005 0.00026 0.00042
Cl3 0.00995 -0.00491 -0.00400
Cl4 0.00006 -0.00026 0.00050
Cl5 -0.00010 -0.00009 0.00020
Cl6 -0.00071 -0.00122 -0.00055
Cl7 -0.00060 -0.00095 0.00098
Cl8 -0.00013 0.00016 0.00000
Cl9 -0.00233 0.00051 -0.00013
Cl10 0.01361 -0.00910 0.00992
Cl11 0.00006 -0.00040 -0.00113
Cl12 0.04129 0.01378 -0.00818
Cl13 -0.00074 0.00023 -0.00020
Cl14 0.00015 -0.00034 -0.00032
Cl15 -0.00231 0.00063 -0.00062
Cl16 -0.00085 -0.00016 0.00000
Cl17 0.00011 -0.00096 0.00038
Cl18 0.01527 -0.01007 0.01252
Cl19 -0.00038 -0.00009 -0.00014
Cl20 -0.00007 -0.00026 -0.00063
Cl21 0.01090 -0.00488 -0.00446
Cl22 -0.00058 -0.00102 -0.00158
Cl23 0.04128 0.01423 -0.00753
Cl24 -0.00002 -0.00026 -0.00167
Cl25 0.00025 -0.00021 -0.00005
Cl26 -0.00047 -0.00012 0.00000
Cl27 0.00003 0.00007 -0.00027
Cl28 0.00049 0.00025 -0.00113
Cl29 0.00023 -0.00009 -0.00003
Cl30 -0.00017 0.00034 -0.00024
Cl31 0.00024 -0.00004 -0.00012
Cl32 0.00042 0.00006 0.00047
Cl33 0.00002 -0.00020 -0.00033
Cl34 -0.00007 0.00015 -0.00033
Cl35 0.00019 0.00024 -0.00058
Cl36 -0.00010 0.00015 0.00016
Rb1 -0.00052 0.00029 -0.00310
Rb2 -0.00096 0.00183 0.00001
Rb3 0.00379 -0.00304 -0.00078
Rb4 0.00027 0.00022 -0.00021
V1 0.00026 0.00050 -0.00001
V2 0.00533 0.00517 0.01380
V3 -0.00061 0.00064 -0.00101
V4 -0.14594 -0.00517 -0.01863
V5 0.00106 0.00049 0.00062
V6 0.00565 0.00503 0.01466
V7 0.00045 -0.00022 -0.00039
V8 0.00087 -0.00068 0.00117
V9 0.00002 0.00028 0.00058
V10 0.00009 -0.00036 0.00022
V11 -0.00067 0.00034 0.00015
V12 0.00049 -0.00023 0.00034
Tl1 -0.00040 -0.00003 -0.00071
Tl2 0.00733 -0.00175 -0.00053
Tl3 -0.00056 0.00020 0.00060
Tl4 0.00152 -0.00048 0.00111
K1 -0.00179 0.00125 -0.00034
K2 0.00017 0.00005 0.00052
K3 0.00058 0.00017 0.00073
K4 -0.00130 0.00019 -0.00052

V4 moved by -0.01500 0.00001 0.00005; energy -139168.410593
Cl1 -0.00003 0.00024 0.00032
Cl2 0.00034 -0.00073 0.00017
Cl3 -0.00957 0.00466 0.00439
Cl4 0.00042 -0.00035 0.00027
Cl5 0.00030 0.00029 0.00009
Cl6 0.00064 0.00115 0.00115
Cl7 0.00096 0.00081 -0.00009
Cl8 0.00026 0.00011 -0.00015
Cl9 0.00228 -0.00073 0.00074
Cl10 -0.01306 0.00897 -0.00925
Cl11 0.00023 0.00019 0.00194
Cl12 -0.03735 -0.01222 0.00753
Cl13 0.00002 -0.00036 -0.00031
Cl14 -0.00017 0.00007 -0.00023
Cl15 0.00207 -0.00079 0.00017
Cl16 0.00004 -0.00009 -0.00009
Cl17 0.00016 0.00036 -0.00113
Cl18 -0.01585 0.01011 -0.01336
Cl19 -0.00026 -0.00006 -0.00012
Cl20 -0.00002 -0.00006 -0.00015
Cl21 -0.01145 0.00549 0.00428
Cl22 0.00029 0.00134 0.00079
Cl23 -0.04527 -0.01616 0.00795
Cl24 0.00000 0.00053 0.00117
Cl25 -0.00015 -0.00037 0.00010
Cl26 0.00026 -0.00030 0.00010
Cl27 0.00012 0.00037 0.00037
Cl28 -0.00035 -0.00070 0.00055
Cl29 0.00004 -0.00026 0.00025
Cl30 0.00030 0.00031 0.00013
Cl31 -0.00029 -0.00018 0.00013
Cl32 -0.00087 -0.00029 0.00041
Cl33 0.00013 0.00012 0.00023
Cl34 0.00037 0.00011 0.00007
Cl35 0.00034 0.00029 -0.00048
Cl36 0.00007 0.00014 0.00052
Rb1 0.00067 -0.00028 0.00223
Rb2 0.00130 -0.00169 -0.00006
Rb3 -0.00418 0.00239 0.00087
Rb4 0.00008 -0.00001 -0.00044
V1 -0.00061 -0.00020 -0.00027
V2 -0.00556 -0.00476 -0.01434
V3 -0.00008 0.00023 -0.00040
V4 0.14583 0.00515 0.01848
V5 0.00030 -0.00020 0.00045
V6 -0.00503 -0.00471 -0.01394
V7 -0.00007 0.00043 0.00037
V8 -0.00101 -0.00068 -0.00012
V9 0.00027 0.00046 -0.00032
V10 -0.00045 -0.00062 -0.00011
V11 0.00079 0.00007 0.00032
V12 -0.00116 -0.00026 -0.00097
Tl1 -0.00016 -0.00012 -0.00070
Tl2 -0.00724 0.00209 -0.00016
Tl3 0.00013 -0.00031 -0.00018
Tl4 -0.00109 0.00135 -0.00133
K1 0.00205 -0.00099 0.00087
K2 -0.00003 0.00012 0.00034
K3 -0.00030 0.00071 0.00011
K4 0.00068 -0.00017 0.00084

V4 moved by 0.00461 0.01428 0.00000; energy -139168.410637
Cl1 0.00003 -0.00095 0.00017
Cl2 0.00071 -0.00131 0.00037
Cl3 -0.00197 0.02630 0.01744
Cl4 0.00028 -0.00096 0.00046
Cl5 0.00038 -0.00149 0.00016
Cl6 -0.00086 -0.00040 -0.00061
Cl7 -0.00003 -0.00097 0.00093
Cl8 0.00005 -0.00055 0.00001
Cl9 -0.00134 0.00148 0.00009
Cl10 -0.00366 0.02129 -0.01232
Cl11 -0.00022 0.00080 -0.00089
Cl12 0.02561 0.01777 -0.00582
Cl13 -0.00008 -0.00074 -0.00020
Cl14 -0.00005 -0.00069 -0.00012
Cl15 -0.00140 0.00165 -0.00019
Cl16 -0.00078 -0.00083 0.00011
Cl17 -0.00023 -0.00100 0.00038
Cl18 -0.00528 0.02520 -0.01578
Cl19 -0.00024 -0.00115 -0.00014
Cl20 -0.00011 -0.00048 0.00018
Cl21 -0.00197 0.02754 0.01765
Cl22 -0.00092 -0.00014 -0.00152
Cl23 0.02521 0.01875 -0.00540
Cl24 -0.00040 0.00100 -0.00136
Cl25 -0.00003 -0.00043 0.00034
Cl26 0.00020 -0.00039 0.00033
Cl27 0.00010 0.00018 -0.00054
Cl28 -0.00008 -0.00050 0.00028
Cl29 -0.00019 -0.00098 0.00008
Cl30 0.00017 0.00046 -0.00058
Cl31 0.00000 -0.00025 0.00038
Cl32 -0.00040 -0.00061 0.00126
Cl33 0.00008 0.00006 -0.00072
Cl34 0.00006 0.00032 -0.00051
Cl35 0.00100 0.00028 -0.00159
Cl36 0.00068 0.00026 -0.00062
Rb1 0.00025 -0.00178 -0.00219
Rb2 0.00103 0.00362 -0.00027
Rb3 -0.00147 -0.00091 0.00029
Rb4 0.00019 0.00079 -0.00021
V1 -0.00029 0.00178 -0.00007
V2 0.00661 -0.00534 0.00945
V3 -0.00021 0.00142 -0.00106
V4 -0.04985 -0.13072 -0.01056
V5 0.00085 0.00135 0.00024
V6 0.00726 -0.00561 0.01014
V7 -0.00003 0.00160 -0.00030
V8 0.00016 -0.00146 0.00135
V9 0.00020 0.00069 -0.00079
V10 -0.00014 -0.00068 0.00141
V11 0.00009 0.00077 -0.00040
V12 -0.00012 -0.00099 0.00049
Tl1 0.00003 0.00209 0.00173
Tl2 0.00162 -0.00102 0.00008
Tl3 -0.00001 0.00065 0.00158
Tl4 -0.00065 0.00096 -0.00179
K1 0.00073 0.00518 -0.00101
K2 0.00003 0.00052 0.00047
K3 -0.00006 0.00038 -0.00010
K4 -0.00043 -0.00181 -0.00020

V4 moved by -0.00461 -0.01428 0.00000; energy -139168.410639
Cl1 0.00005 0.00107 0.00052
Cl2 -0.00042 0.00085 0.00021
Cl3 0.00208 -0.02539 -0.01558
Cl4 0.00021 0.00035 0.00032
Cl5 -0.00018 0.00169 0.00012
Cl6 0.00079 0.00033 0.00120
Cl7 0.00038 0.00082 -0.00003
Cl8 0.00007 0.00083 -0.00016
Cl9 0.00129 -0.00170 0.00052
Cl10 0.00445 -0.02136 0.01309
Cl11 0.00051 -0.00103 0.00170
Cl12 -0.02348 -0.01728 0.00541
Cl13 -0.00063 0.00062 -0.00032
Cl14 0.00002 0.00043 -0.00042
Cl15 0.00117 -0.00180 -0.00026
Cl16 -0.00003 0.00058 -0.00020
Cl17 0.00050 0.00040 -0.00113
Cl18 0.00442 -0.02519 0.01481
Cl19 -0.00040 0.00100 -0.00012
Cl20 0.00002 0.00016 -0.00096
Cl21 0.00170 -0.02810 -0.01933
Cl22 0.00063 0.00045 0.00074
Cl23 -0.02728 -0.01959 0.00556
Cl24 0.00038 -0.00073 0.00086
Cl25 0.00013 -0.00015 -0.00029
Cl26 -0.00040 -0.00003 -0.00023
Cl27 0.00006 0.00026 0.00064
Cl28 0.00022 0.00005 -0.00086
Cl29 0.00046 0.00063 0.00014
Cl30 -0.00004 0.00019 0.00047
Cl31 -0.00005 0.00003 -0.00037
Cl32 -0.00006 0.00038 -0.00039
Cl33 0.00007 -0.00015 0.00062
Cl34 0.00024 -0.00006 0.00026
Cl35 -0.00047 0.00025 0.00053
Cl36 -0.00070 0.00003 0.00129
Rb1 -0.00011 0.00179 0.00131
Rb2 -0.00071 -0.00351 0.00022
Rb3 0.00105 0.00029 -0.00019
Rb4 0.00015 -0.00058 -0.00044
V1 -0.00006 -0.00148 -0.00021
V2 -0.00691 0.00572 -0.01011
V3 -0.00048 -0.00055 -0.00035
V4 0.04965 0.13057 0.01054
V5 0.00051 -0.00106 0.00083
V6 -0.00655 0.00597 -0.00931
V7 0.00040 -0.00139 0.00027
V8 -0.00030 0.00010 -0.00030
V9 0.00009 0.00005 0.00104
V10 -0.00021 -0.00030 -0.00130
V11 0.00004 -0.00036 0.00087
V12 -0.00055 0.00050 -0.00113
Tl1 -0.00059 -0.00224 -0.00314
Tl2 -0.00151 0.00136 -0.00077
Tl3 -0.00041 -0.00075 -0.00116
Tl4 0.00107 -0.00010 0.00158
K1 -0.00045 -0.00486 0.00152
K2 0.00012 -0.00035 0.00039
K3 0.00034 0.00050 0.00094
K4 -0.00018 0.00183 0.00052

V4 moved by 0.00334 0.00525 0.01365; energy -139168.410473
Cl1 0.00003 -0.00059 0.00059
Cl2 0.00032 0.00010 0.00126
Cl3 -0.00386 0.02770 0.03178
Cl4 0.00028 -0.00045 0.00051
Cl5 0.00075 -0.00065 0.00111
Cl6 -0.00170 -0.00136 -0.00005
Cl7 -0.00011 -0.00042 0.00105
Cl8 0.00000 -0.00014 0.00065
Cl9 -0.00222 0.00033 0.00037
Cl10 0.00909 -0.00905 0.02098
Cl11 -0.00069 -0.00011 -0.00227
Cl12 0.00699 0.00504 0.00735
Cl13 -0.00101 0.00052 0.00008
Cl14 -0.00007 -0.00039 -0.00046
Cl15 -0.00232 0.00079 -0.00003
Cl16 -0.00058 -0.00035 0.00056
Cl17 0.00029 -0.00001 -0.00026
Cl18 0.01068 -0.00984 0.02474
Cl19 -0.00023 -0.00140 -0.00003
Cl20 -0.00003 -0.00030 -0.00138
Cl21 -0.00361 0.02791 0.03280
Cl22 -0.00158 -0.00120 -0.00111
Cl23 0.00737 0.00554 0.00876
Cl24 -0.00096 -0.00007 -0.00263
Cl25 0.00017 -0.00007 -0.00065
Cl26 -0.00043 0.00005 -0.00042
Cl27 0.00010 -0.00026 -0.00125
Cl28 0.00032 0.00026 -0.00143
Cl29 -0.00027 -0.00079 -0.00056
Cl30 0.00012 0.00028 -0.00128
Cl31 -0.00004 0.00025 -0.00085
Cl32 0.00020 0.00034 0.00020
Cl33 0.00008 -0.00025 -0.00143
Cl34 0.00005 0.00007 -0.00118
Cl35 0.00097 -0.00006 -0.00210
Cl36 0.00062 -0.00011 -0.00101
Rb1 -0.00226 -0.00159 0.00167
Rb2 0.00068 0.00200 -0.00210
Rb3 -0.00125 -0.00032 -0.00247
Rb4 0.00023 0.00045 -0.00011
V1 -0.00017 0.00074 -0.00077
V2 0.01579 0.00383 0.01016
V3 -0.00056 0.00061 -0.00070
V4 -0.05178 -0.05321 -0.14444
V5 0.00131 0.00054 0.00061
V6 0.01661 0.00361 0.01090
V7 -0.00015 0.00039 -0.00202
V8 0.00075 -0.00055 0.00237
V9 0.00035 0.00027 0.00137
V10 0.00002 -0.00023 0.00239
V11 -0.00020 -0.00007 0.00123
V12 0.00034 -0.00002 0.00132
Tl1 0.00001 0.00273 0.00304
Tl2 0.00196 -0.00071 -0.00288
Tl3 -0.00007 0.00112 0.00290
Tl4 0.00140 -0.00082 0.00214
K1 -0.00042 0.00086 -0.00263
K2 -0.00001 0.00027 0.00099
K3 0.00050 -0.00002 0.00143
K4 -0.00168 -0.00121 0.00317

V4 moved by -0.00334 -0.00525 -0.01365; energy -139168.410475
Cl1 0.00005 0.00071 0.00010
Cl2 -0.00002 -0.00056 -0.00067
Cl3 0.00384 -0.02544 -0.02891
Cl4 0.00021 -0.00016 0.00027
Cl5 -0.00055 0.00085 -0.00082
Cl6 0.00163 0.00127 0.00064
Cl7 0.00046 0.00027 -0.00016
Cl8 0.00012 0.00042 -0.00080
Cl9 0.00217 -0.00054 0.00023
Cl10 -0.00821 0.00855 -0.02007
Cl11 0.00098 -0.00011 0.00307
Cl12 -0.00656 -0.00506 -0.00760
Cl13 0.00031 -0.00065 -0.00059
Cl14 0.00005 0.00012 -0.00009
Cl15 0.00209 -0.00094 -0.00041
Cl16 -0.00022 0.00010 -0.00065
Cl17 -0.00002 -0.00059 -0.00050
Cl18 -0.01163 0.01030 -0.02582
Cl19 -0.00041 0.00125 -0.00022
Cl20 -0.00006 -0.00002 0.00060
Cl21 0.00349 -0.02989 -0.03559
Cl22 0.00129 0.00153 0.00033
Cl23 -0.00770 -0.00588 -0.00877
Cl24 0.00093 0.00035 0.00214
Cl25 -0.00008 -0.00051 0.00071
Cl26 0.00023 -0.00046 0.00051
Cl27 0.00005 0.00069 0.00135
Cl28 -0.00018 -0.00071 0.00085
Cl29 0.00054 0.00043 0.00078
Cl30 0.00001 0.00037 0.00117
Cl31 -0.00001 -0.00047 0.00086
Cl32 -0.00065 -0.00057 0.00068
Cl33 0.00007 0.00017 0.00133
Cl34 0.00026 0.00019 0.00092
Cl35 -0.00045 0.00059 0.00104
Cl36 -0.00065 0.00040 0.00169
Rb1 0.00239 0.00159 -0.00252
Rb2 -0.00034 -0.00186 0.00205
Rb3 0.00083 -0.00030 0.00257
Rb4 0.00011 -0.00024 -0.00054
V1 -0.00017 -0.00044 0.00049
V2 -0.01585 -0.00337 -0.01060
V3 -0.00012 0.00026 -0.00071
V4 0.05150 0.05316 0.14447
V5 0.00005 -0.00026 0.00047
V6 -0.01614 -0.00334 -0.01028
V7 0.00053 -0.00018 0.00200
V8 -0.00090 -0.00081 -0.00132
V9 -0.00005 0.00047 -0.00112
V10 -0.00038 -0.00075 -0.00229
V11 0.00033 0.00047 -0.00076
V12 -0.00101 -0.00047 -0.00195
Tl1 -0.00057 -0.00289 -0.00445
Tl2 -0.00184 0.00105 0.00219
Tl3 -0.00035 -0.00123 -0.00248
Tl4 -0.00098 0.00169 -0.00236
K1 0.00070 -0.00060 0.00315
K2 0.00015 -0.00011 -0.00013
K3 -0.00022 0.00089 -0.00059
K4 0.00108 0.00124 -0.00287

V5 moved by 0.01500 -0.00001 -0.00005; energy -139168.410570
Cl1 -0.00002 0.00006 0.00025
Cl2 0.00008 -0.00095 -0.00101
Cl3 -0.00005 -0.00011 0.00018
Cl4 0.00017 -0.00035 0.00003
Cl5 -0.00036 0.00030 -0.00138
Cl6 0.00009 -0.00010 0.00010
Cl7 -0.00003 -0.00016 0.00028
Cl8 -0.00242 -0.00067 0.00015
Cl9 0.00016 0.00004 -0.00002
Cl10 0.00018 -0.00004 0.00002
Cl11 0.00026 -0.00009 0.00030
Cl12 0.00033 -0.00029 0.00035
Cl13 0.04798 -0.01770 0.00335
Cl14 0.03953 -0.01446 0.00155
Cl15 0.00047 0.00022 0.00016
Cl16 0.01096 0.00078 -0.00616
Cl17 0.01441 0.01367 0.00090
Cl18 -0.00095 0.00076 -0.00046
Cl19 0.01620 0.01528 0.00245
Cl20 0.00994 0.00054 -0.00633
Cl21 0.00007 -0.00040 -0.00026
Cl22 -0.00009 0.00124 -0.00025
Cl23 -0.00026 0.00007 0.00004
Cl24 -0.00006 0.00037 -0.00013
Cl25 -0.00003 -0.00097 -0.00143
Cl26 -0.00020 -0.00030 -0.00007
Cl27 0.00024 0.00024 -0.00025
Cl28 -0.00259 -0.00108 -0.00017
Cl29 -0.00013 -0.00035 -0.00003
Cl30 0.00020 0.00016 -0.00016
Cl31 -0.00056 0.00008 -0.00172
Cl32 -0.00030 -0.00019 0.00006
Cl33 -0.00002 0.00023 -0.00017
Cl34 0.00031 0.00003 -0.00005
Cl35 -0.00010 -0.00003 -0.00025
Cl36 -0.00002 0.00016 0.00010
Rb1 0.00026 -0.00014 -0.00010
Rb2 -0.00090 -0.00075 -0.00065
Rb3 0.00022 0.00013 0.00004
Rb4 -0.00003 0.00017 0.00003
V1 0.00076 0.00056 0.00031
V2 -0.00019 0.00021 -0.00042
V3 -0.00005 0.00041 -0.00044
V4 0.00026 0.00003 0.00052
V5 -0.14945 -0.00631 -0.01661
V6 -0.00056 -0.00062 0.00003
V7 0.00591 0.00590 0.01407
V8 0.00030 -0.00094 0.00056
V9 0.00113 0.00085 0.00065
V10 0.00000 -0.00032 0.00001
V11 0.00594 0.00574 0.01453
V12 -0.00051 -0.00010 -0.00003
Tl1 -0.00022 -0.00011 -0.00038
Tl2 -0.00151 -0.00173 0.00151
Tl3 -0.00299 -0.00152 0.00068
Tl4 -0.00001 0.00032 0.00009
K1 0.00358 0.00158 -0.00245
K2 0.00476 0.00117 -0.00055
K3 -0.00048 -0.00169 -0.00160
K4 0.00059 0.00109 0.00022

V5 moved by -0.01500 0.00001 0.00005; energy -139168.410551
Cl1 0.00011 0.00005 0.00044
Cl2 0.00022 0.00047 0.00160
Cl3 0.00033 0.00003 0.00040
Cl4 0.00032 -0.00026 0.00074
Cl5 0.00055 -0.00010 0.00165
Cl6 -0.00016 0.00002 0.00051
Cl7 0.00038 0.00001 0.00061
Cl8 0.00254 0.00094 -0.00030
Cl9 -0.00020 -0.00026 0.00063
Cl10 0.00028 0.00019 0.00027
Cl11 0.00003 -0.00013 0.00052
Cl12 0.00022 0.00034 -0.00057
Cl13 -0.04509 0.01602 -0.00322
Cl14 -0.04285 0.01564 -0.00271
Cl15 -0.00072 -0.00036 -0.00061
Cl16 -0.01169 -0.00102 0.00578
Cl17 -0.01427 -0.01478 -0.00176
Cl18 0.00044 -0.00100 0.00001
Cl19 -0.01672 -0.01490 -0.00260
Cl20 -0.01012 -0.00087 0.00581
Cl21 -0.00054 0.00082 -0.00012
Cl22 -0.00020 -0.00094 -0.00054
Cl23 -0.00023 -0.00048 -0.00007
Cl24 0.00004 -0.00009 -0.00037
Cl25 0.00013 0.00041 0.00149
Cl26 -0.00001 -0.00011 0.00017
Cl27 -0.00009 0.00019 0.00036
Cl28 0.00273 0.00063 -0.00042
Cl29 0.00040 0.00000 0.00026
Cl30 -0.00007 0.00049 0.00004
Cl31 0.00052 -0.00031 0.00174
Cl32 -0.00015 -0.00004 0.00082
Cl33 0.00018 -0.00031 0.00006
Cl34 0.00000 0.00023 -0.00021
Cl35 0.00063 0.00057 -0.00082
Cl36 -0.00001 0.00013 0.00058
Rb1 -0.00011 0.00015 -0.00078
Rb2 0.00125 0.00090 0.00061
Rb3 -0.00066 -0.00075 0.00005
Rb4 0.00037 0.00003 -0.00069
V1 -0.00111 -0.00026 -0.00059
V2 -0.00016 0.00015 -0.00029
V3 -0.00064 0.00046 -0.00097
V4 -0.00049 -0.00008 -0.00064
V5 0.15065 0.00665 0.01768
V6 0.00130 0.00099 0.00085
V7 -0.00541 -0.00563 -0.01394
V8 -0.00044 -0.00043 0.00049
V9 -0.00083 -0.00011 -0.00040
V10 -0.00036 -0.00066 0.00011
V11 -0.00594 -0.00540 -0.01422
V12 -0.00017 -0.00039 -0.00061
Tl1 -0.00034 -0.00004 -0.00102
Tl2 0.00164 0.00207 -0.00219
Tl3 0.00256 0.00141 -0.00027
Tl4 0.00045 0.00055 -0.00028
K1 -0.00334 -0.00135 0.00301
K2 -0.00459 -0.00099 0.00140
K3 0.00075 0.00255 0.00243
K4 -0.00120 -0.00107 0.00011

V5 moved by 0.00461 0.01428 0.00000; energy -139168.410639
Cl1 -0.00025 0.00029 0.00016
Cl2 -0.00015 -0.00012 -0.00123
Cl3 0.00004 -0.00010 0.00052
Cl4 0.00022 -0.00030 -0.00007
Cl5 -0.00020 0.00128 -0.00049
Cl6 0.00000 0.00015 0.00034
Cl7 0.00007 -0.00015 0.00005
Cl8 -0.00117 0.00068 -0.00086
Cl9 -0.00001 -0.00021 0.00063
Cl10 0.00020 -0.00033 0.00026
Cl11 0.00021 -0.00002 0.00130
Cl12 -0.00012 -0.00081 0.00111
Cl13 -0.00228 0.01201 0.00034
Cl14 -0.00202 0.01093 -0.00001
Cl15 0.00077 -0.00151 -0.00017
Cl16 0.00414 0.00945 -0.00458
Cl17 0.01712 0.04374 0.00214
Cl18 -0.00084 -0.00070 -0.00005
Cl19 0.02103 0.05081 0.00448
Cl20 0.00380 0.00850 -0.00480
Cl21 0.00022 -0.00141 -0.00047
Cl22 0.00024 -0.00055 -0.00023
Cl23 -0.00011 -0.00072 0.00003
Cl24 0.00003 -0.00074 -0.00037
Cl25 -0.00016 -0.00020 -0.00172
Cl26 -0.00045 -0.00004 -0.00024
Cl27 -0.00013 -0.00041 0.00024
Cl28 -0.00126 0.00030 -0.00105
Cl29 -0.00004 -0.00040 -0.00024
Cl30 0.00006 -0.00076 -0.00025
Cl31 -0.00052 0.00089 -0.00081
Cl32 -0.00030 -0.00010 -0.00018
Cl33 0.00056 -0.00043 0.00021
Cl34 0.00020 0.00007 0.00059
Cl35 -0.00054 -0.00101 0.00020
Cl36 -0.00008 0.00006 0.00053
Rb1 0.00016 -0.00008 -0.00047
Rb2 -0.00125 0.00082 0.00216
Rb3 0.00047 0.00116 0.00054
Rb4 0.00003 0.00019 -0.00003
V1 0.00052 -0.00013 0.00092
V2 -0.00008 0.00030 -0.00145
V3 -0.00014 0.00032 -0.00022
V4 0.00033 0.00109 0.00003
V5 -0.05174 -0.13030 -0.01114
V6 -0.00065 0.00150 0.00042
V7 0.00676 -0.00512 0.00957
V8 0.00025 0.00083 0.00068
V9 0.00090 0.00019 0.00134
V10 0.00003 0.00028 -0.00060
V11 0.00681 -0.00537 0.01010
V12 -0.00039 -0.00006 -0.00083
Tl1 -0.00027 0.00016 -0.00069
Tl2 -0.00109 0.00035 -0.00204
Tl3 -0.00275 0.00299 -0.00404
Tl4 0.00001 0.00040 0.00007
K1 0.00239 -0.00098 -0.00205
K2 0.00235 -0.00082 -0.00087
K3 -0.00201 0.00130 0.00231
K4 0.00114 0.00284 0.00100

V5 moved by -0.00461 -0.01428 0.00000; energy -139168.410630
Cl1 0.00032 -0.00017 0.00054
Cl2 0.00044 -0.00036 0.00182
Cl3 0.00025 0.00002 0.00007
Cl4 0.00027 -0.00032 0.00085
Cl5 0.00039 -0.00108 0.00077
Cl6 -0.00006 -0.00023 0.00026
Cl7 0.00029 0.00000 0.00084
Cl8 0.00128 -0.00041 0.00072
Cl9 -0.00003 0.00000 -0.00002
Cl10 0.00026 0.00048 0.00003
Cl11 0.00008 -0.00020 -0.00047
Cl12 0.00068 0.00086 -0.00133
Cl13 0.00133 -0.01197 -0.00089
Cl14 0.00222 -0.01135 -0.00050
Cl15 -0.00102 0.00137 -0.00028
Cl16 -0.00491 -0.00963 0.00422
Cl17 -0.01880 -0.04817 -0.00364
Cl18 0.00032 0.00045 -0.00040
Cl19 -0.01966 -0.04694 -0.00402
Cl20 -0.00393 -0.00889 0.00427
Cl21 -0.00070 0.00184 0.00009
Cl22 -0.00054 0.00086 -0.00056
Cl23 -0.00037 0.00031 -0.00007
Cl24 -0.00006 0.00101 -0.00014
Cl25 0.00026 -0.00037 0.00178
Cl26 0.00025 -0.00038 0.00033
Cl27 0.00028 0.00084 -0.00014
Cl28 0.00141 -0.00075 0.00047
Cl29 0.00031 0.00004 0.00047
Cl30 0.00007 0.00141 0.00013
Cl31 0.00048 -0.00112 0.00083
Cl32 -0.00016 -0.00013 0.00106
Cl33 -0.00041 0.00035 -0.00031
Cl34 0.00010 0.00019 -0.00084
Cl35 0.00107 0.00154 -0.00127
Cl36 0.00005 0.00023 0.00015
Rb1 -0.00001 0.00009 -0.00041
Rb2 0.00158 -0.00067 -0.00220
Rb3 -0.00091 -0.00178 -0.00045
Rb4 0.00030 0.00001 -0.00062
V1 -0.00086 0.00043 -0.00120
V2 -0.00026 0.00006 0.00074
V3 -0.00055 0.00055 -0.00119
V4 -0.00056 -0.00114 -0.00015
V5 0.05304 0.13034 0.01226
V6 0.00140 -0.00113 0.00046
V7 -0.00634 0.00532 -0.00953
V8 -0.00039 -0.00219 0.00037
V9 -0.00061 0.00056 -0.00108
V10 -0.00038 -0.00127 0.00072
V11 -0.00673 0.00579 -0.00968
V12 -0.00029 -0.00043 0.00019
Tl1 -0.00029 -0.00030 -0.00071
Tl2 0.00123 0.00001 0.00136
Tl3 0.00232 -0.00307 0.00443
Tl4 0.00043 0.00046 -0.00025
K1 -0.00214 0.00124 0.00260
K2 -0.00219 0.00099 0.00173
K3 0.00230 -0.00043 -0.00149
K4 -0.00175 -0.00281 -0.00067

V5 moved by 0.00334 0.00525 0.01365; energy -139168.410503
Cl1 0.00072 -0.00062 -0.00115
Cl2 -0.00083 -0.00168 -0.00144
Cl3 -0.00001 0.00025 0.00004
Cl4 0.00034 -0.00087 -0.00078
Cl5 -0.00127 0.00088 -0.00105
Cl6 0.00013 0.00121 -0.00095
Cl7 0.00023 -0.00066 -0.00054
Cl8 -0.00218 -0.00036 0.00034
Cl9 0.00015 0.00049 -0.00037
Cl10 -0.00017 0.00038 -0.00069
Cl11 0.00023 0.00054 -0.00007
Cl12 0.00050 0.00017 0.00058
Cl13 0.00721 0.00192 0.01004
Cl14 0.00661 0.00158 0.00876
Cl15 0.00042 -0.00038 0.00055
Cl16 -0.00357 0.00097 0.04536
Cl17 0.00953 0.02046 0.00931
Cl18 -0.00076 0.00003 0.00020
Cl19 0.01127 0.02249 0.01155
Cl20 -0.00361 0.00114 0.03827
Cl21 -0.00001 -0.00057 -0.00007
Cl22 -0.00006 0.00007 0.00031
Cl23 -0.00046 -0.00001 0.00007
Cl24 -0.00019 0.00007 0.00008
Cl25 -0.00078 -0.00162 -0.00175
Cl26 0.00052 -0.00088 -0.00125
Cl27 0.00013 0.00023 -0.00037
Cl28 -0.00223 -0.00064 0.00007
Cl29 -0.00017 -0.00083 -0.00062
Cl30 0.00014 -0.00038 -0.00012
Cl31 -0.00147 0.00065 -0.00133
Cl32 -0.00026 -0.00050 -0.00092
Cl33 0.00013 0.00018 0.00004
Cl34 0.00048 0.00130 -0.00046
Cl35 -0.00036 -0.00051 0.00031
Cl36 0.00003 0.00041 -0.00021
Rb1 0.00014 -0.00037 0.00037
Rb2 -0.00136 0.00283 0.00115
Rb3 0.00018 0.00058 0.00014
Rb4 0.00040 0.00062 0.00185
V1 0.00064 0.00109 0.00138
V2 -0.00025 -0.00071 -0.00009
V3 -0.00015 0.00168 0.00128
V4 0.00017 0.00009 0.00021
V5 -0.05105 -0.05449 -0.14051
V6 -0.00030 0.00039 -0.00032
V7 0.01623 0.00410 0.00973
V8 0.00033 -0.00021 0.00003
V9 0.00094 0.00120 0.00153
V10 -0.00023 -0.00075 -0.00027
V11 0.01589 0.00365 0.01014
V12 -0.00003 -0.00107 0.00098
Tl1 -0.00042 -0.00015 0.00028
Tl2 0.00084 -0.00361 -0.00042
Tl3 -0.00088 -0.00279 -0.00186
Tl4 0.00045 0.00046 0.00467
K1 -0.00114 -0.00142 -0.00158
K2 0.00107 -0.00071 -0.00135
K3 -0.00227 0.00293 0.00060
K4 0.00049 0.00173 0.00027

V5 moved by -0.00334 -0.00525 -0.01365; energy -139168.410483
Cl1 -0.00064 0.00074 0.00184
Cl2 0.00112 0.00120 0.00202
Cl3 0.00030 -0.00032 0.00054
Cl4 0.00014 0.00026 0.00156
Cl5 0.00146 -0.00068 0.00132
Cl6 -0.00019 -0.00128 0.00155
Cl7 0.00012 0.00052 0.00143
Cl8 0.00230 0.00063 -0.00049
Cl9 -0.00019 -0.00071 0.00098
Cl10 0.00064 -0.00023 0.00098
Cl11 0.00006 -0.00076 0.00089
Cl12 0.00005 -0.00013 -0.00081
Cl13 -0.00810 -0.00199 -0.01063
Cl14 -0.00646 -0.00190 -0.00926
Cl15 -0.00066 0.00024 -0.00100
Cl16 0.00248 -0.00148 -0.04213
Cl17 -0.00972 -0.02197 -0.01008
Cl18 0.00024 -0.00028 -0.00065
Cl19 -0.01147 -0.02172 -0.01181
Cl20 0.00380 -0.00123 -0.04233
Cl21 -0.00047 0.00100 -0.00031
Cl22 -0.00024 0.00024 -0.00110
Cl23 -0.00003 -0.00040 -0.00011
Cl24 0.00016 0.00020 -0.00059
Cl25 0.00087 0.00106 0.00182
Cl26 -0.00073 0.00046 0.00135
Cl27 0.00002 0.00021 0.00047
Cl28 0.00237 0.00020 -0.00065
Cl29 0.00043 0.00047 0.00084
Cl30 0.00000 0.00103 0.00001
Cl31 0.00143 -0.00088 0.00136
Cl32 -0.00020 0.00027 0.00180
Cl33 0.00002 -0.00027 -0.00015
Cl34 -0.00017 -0.00104 0.00020
Cl35 0.00088 0.00104 -0.00138
Cl36 -0.00006 -0.00012 0.00089
Rb1 0.00001 0.00038 -0.00126
Rb2 0.00170 -0.00266 -0.00119
Rb3 -0.00062 -0.00120 -0.00005
Rb4 -0.00007 -0.00042 -0.00251
V1 -0.00098 -0.00079 -0.00166
V2 -0.00010 0.00107 -0.00062
V3 -0.00054 -0.00081 -0.00270
V4 -0.00040 -0.00013 -0.00032
V5 0.05244 0.05482 0.14156
V6 0.00104 -0.00003 0.00120
V7 -0.01558 -0.00379 -0.00951
V8 -0.00047 -0.00116 0.00102
V9 -0.00065 -0.00045 -0.00128
V10 -0.00013 -0.00023 0.00038
V11 -0.01605 -0.00335 -0.00992
V12 -0.00065 0.00057 -0.00162
Tl1 -0.00013 0.00001 -0.00168
Tl2 -0.00071 0.00395 -0.00026
Tl3 0.00045 0.00268 0.00228
Tl4 -0.00001 0.00041 -0.00485
K1 0.00140 0.00167 0.00211
K2 -0.00092 0.00087 0.00221
K3 0.00257 -0.00209 0.00023
K4 -0.00110 -0.00171 0.00005

V6 moved by 0.01500 -0.00001 -0.00005; energy -139168.410566
Cl1 0.00011 0.00002 0.00023
Cl2 -0.00021 0.00007 0.00020
Cl3 0.00008 -0.00090 -0.00121
Cl4 0.00027 -0.00023 0.00024
Cl5 0.00049 0.00046 0.00014
Cl6 -0.00038 -0.00021 0.00028
Cl7 0.00020 -0.00009 0.00059
Cl8 -0.00030 -0.00014 0.00016
Cl9 -0.00017 -0.00026 0.00018
Cl10 -0.00044 0.00035 -0.00161
Cl11 0.00006 -0.00022 0.00011
Cl12 -0.00212 -0.00084 -0.00011
Cl13 0.00023 0.00022 0.00000
Cl14 0.00032 -0.00075 -0.00049
Cl15 0.04318 -0.01544 0.00440
Cl16 -0.00047 0.00015 -0.00002
Cl17 -0.00067 0.00063 -0.00057
Cl18 0.01398 0.01391 0.00127
Cl19 -0.00028 0.00092 0.00013
Cl20 0.00001 0.00002 -0.00048
Cl21 0.04423 -0.01658 0.00306
Cl22 0.01557 0.01488 0.00173
Cl23 0.01035 0.00074 -0.00701
Cl24 0.01145 0.00123 -0.00681
Cl25 -0.00015 -0.00031 -0.00004
Cl26 -0.00008 -0.00018 -0.00004
Cl27 0.00005 0.00027 -0.00005
Cl28 -0.00012 -0.00063 0.00014
Cl29 0.00012 -0.00020 0.00007
Cl30 -0.00037 0.00033 -0.00168
Cl31 -0.00008 -0.00024 -0.00011
Cl32 -0.00012 -0.00008 0.00034
Cl33 0.00021 -0.00074 -0.00130
Cl34 0.00000 0.00000 -0.00030
Cl35 -0.00204 -0.00050 -0.00034
Cl36 -0.00005 0.00008 0.00008
Rb1 -0.00010 0.00002 -0.00026
Rb2 -0.00171 -0.00112 0.00033
Rb3 0.00438 0.00078 -0.00110
Rb4 0.00025 -0.00001 -0.00017
V1 0.00007 0.00015 -0.00026
V2 0.00077 0.00070 0.00025
V3 -0.00053 0.00049 -0.00064
V4 0.00528 0.00552 0.01456
V5 -0.00026 -0.00064 0.00033
V6 -0.14964 -0.00581 -0.01658
V7 0.00055 -0.00024 0.00009
V8 0.00533 0.00500 0.01428
V9 0.00024 0.00040 0.00000
V10 0.00066 -0.00003 0.00044
V11 0.00049 0.00026 0.00086
V12 -0.00004 -0.00020 -0.00014
Tl1 -0.00060 0.00004 -0.00021
Tl2 -0.00079 -0.00293 -0.00309
Tl3 -0.00162 -0.00082 -0.00017
Tl4 0.00049 0.00023 0.00033
K1 0.00101 0.00121 0.00038
K2 0.00050 0.00055 0.00048
K3 -0.00092 -0.00083 0.00178
K4 0.00335 0.00155 -0.00268

V6 moved by -0.01500 0.00001 0.00005; energy -139168.410556
Cl1 -0.00003 0.00010 0.00047
Cl2 0.00050 -0.00054 0.00039
Cl3 0.00020 0.00081 0.00179
Cl4 0.00022 -0.00038 0.00053
Cl5 -0.00029 -0.00026 0.00014
Cl6 0.00032 0.00014 0.00032
Cl7 0.00015 -0.00006 0.00030
Cl8 0.00042 0.00041 -0.00030
Cl9 0.00013 0.00004 0.00043
Cl10 0.00089 -0.00020 0.00191
Cl11 0.00023 0.00000 0.00071
Cl12 0.00267 0.00088 -0.00011
Cl13 -0.00094 -0.00035 -0.00051
Cl14 -0.00034 0.00049 -0.00007
Cl15 -0.04694 0.01682 -0.00552
Cl16 -0.00034 -0.00040 -0.00007
Cl17 0.00094 -0.00122 -0.00019
Cl18 -0.01438 -0.01366 -0.00160
Cl19 -0.00037 -0.00106 -0.00039
Cl20 -0.00010 -0.00034 -0.00031
Cl21 -0.04131 0.01554 -0.00279
Cl22 -0.01596 -0.01506 -0.00263
Cl23 -0.01075 -0.00115 0.00672
Cl24 -0.01155 -0.00097 0.00660
Cl25 0.00024 -0.00027 0.00009
Cl26 -0.00013 -0.00023 0.00013
Cl27 0.00010 0.00017 0.00016
Cl28 0.00026 0.00017 -0.00072
Cl29 0.00014 -0.00015 0.00014
Cl30 0.00052 0.00032 0.00157
Cl31 0.00003 0.00001 0.00013
Cl32 -0.00034 -0.00015 0.00054
Cl33 -0.00005 0.00066 0.00120
Cl34 0.00030 0.00026 0.00004
Cl35 0.00257 0.00104 -0.00073
Cl36 0.00002 0.00021 0.00060
Rb1 0.00024 -0.00001 -0.00063
Rb2 0.00205 0.00126 -0.00038
Rb3 -0.00484 -0.00140 0.00119
Rb4 0.00009 0.00021 -0.00048
V1 -0.00041 0.00015 -0.00003
V2 -0.00111 -0.00034 -0.00096
V3 -0.00016 0.00038 -0.00077
V4 -0.00539 -0.00550 -0.01451
V5 0.00160 0.00092 0.00074
V6 0.15032 0.00615 0.01742
V7 -0.00017 0.00045 -0.00011
V8 -0.00559 -0.00643 -0.01337
V9 0.00005 0.00034 0.00026
V10 -0.00102 -0.00096 -0.00033
V11 -0.00036 0.00015 -0.00038
V12 -0.00063 -0.00029 -0.00050
Tl1 0.00004 -0.00019 -0.00118
Tl2 0.00092 0.00329 0.00241
Tl3 0.00118 0.00071 0.00058
Tl4 -0.00006 0.00064 -0.00052
K1 -0.00074 -0.00096 0.00015
K2 -0.00035 -0.00038 0.00039
K3 0.00120 0.00171 -0.00094
K4 -0.00392 -0.00151 0.00297

V6 moved by 0.00461 0.01428 0.00000; energy -139168.410641
Cl1 0.00002 -0.00038 0.00034
Cl2 0.00023 -0.00053 0.00045
Cl3 -0.00007 -0.00010 -0.00145
Cl4 0.00021 -0.00038 0.00046
Cl5 0.00001 -0.00100 -0.00002
Cl6 0.00004 -0.00018 -0.00033
Cl7 0.00020 -0.00015 0.00109
Cl8 -0.00079 -0.00112 0.00072
Cl9 -0.00027 0.00019 -0.00014
Cl10 -0.00027 0.00105 -0.00064
Cl11 0.00008 -0.00008 -0.00061
Cl12 -0.00077 0.00070 -0.00082
Cl13 0.00050 -0.00148 -0.00036
Cl14 0.00051 -0.00180 -0.00057
Cl15 -0.00180 0.01158 0.00010
Cl16 -0.00036 -0.00095 0.00004
Cl17 -0.00044 -0.00085 -0.00014
Cl18 0.01888 0.04728 0.00335
Cl19 0.00005 -0.00083 0.00015
Cl20 0.00006 -0.00077 -0.00030
Cl21 -0.00227 0.01145 -0.00011
Cl22 0.01839 0.04749 0.00263
Cl23 0.00393 0.00893 -0.00498
Cl24 0.00462 0.00983 -0.00481
Cl25 -0.00011 -0.00035 0.00022
Cl26 -0.00002 -0.00028 0.00026
Cl27 -0.00012 0.00060 -0.00030
Cl28 -0.00053 -0.00114 0.00092
Cl29 0.00019 0.00006 0.00000
Cl30 -0.00029 0.00132 -0.00079
Cl31 -0.00010 -0.00056 0.00009
Cl32 -0.00017 -0.00007 0.00081
Cl33 -0.00010 0.00011 -0.00168
Cl34 0.00024 0.00003 -0.00068
Cl35 -0.00102 0.00082 -0.00127
Cl36 -0.00002 0.00020 -0.00022
Rb1 -0.00006 0.00002 -0.00021
Rb2 -0.00158 0.00243 -0.00302
Rb3 0.00212 -0.00120 -0.00137
Rb4 0.00018 0.00021 -0.00021
V1 0.00007 0.00092 -0.00075
V2 0.00041 -0.00012 0.00098
V3 -0.00045 0.00063 -0.00100
V4 0.00620 -0.00562 0.00973
V5 -0.00038 0.00146 0.00028
V6 -0.05149 -0.13001 -0.01121
V7 0.00060 0.00160 0.00001
V8 0.00651 -0.00589 0.01023
V9 0.00023 0.00046 -0.00085
V10 0.00046 -0.00075 0.00118
V11 0.00066 0.00137 0.00032
V12 -0.00017 -0.00044 0.00044
Tl1 -0.00053 0.00000 -0.00009
Tl2 -0.00282 0.00110 0.00214
Tl3 -0.00228 0.00085 0.00320
Tl4 0.00035 0.00037 -0.00001
K1 0.00153 0.00281 0.00104
K2 0.00080 0.00161 0.00091
K3 -0.00087 0.00067 -0.00104
K4 0.00194 -0.00115 -0.00210

V6 moved by -0.00461 -0.01428 0.00000; energy -139168.410630
Cl1 0.00006 0.00050 0.00035
Cl2 0.00007 0.00006 0.00014
Cl3 0.00035 0.00001 0.00203
Cl4 0.00028 -0.00023 0.00032
Cl5 0.00018 0.00120 0.00030
Cl6 -0.00010 0.00010 0.00092
Cl7 0.00015 0.00000 -0.00020
Cl8 0.00090 0.00139 -0.00086
Cl9 0.00022 -0.00040 0.00075
Cl10 0.00073 -0.00090 0.00094
Cl11 0.00021 -0.00013 0.00143
Cl12 0.00131 -0.00066 0.00060
Cl13 -0.00121 0.00135 -0.00015
Cl14 -0.00053 0.00152 0.00002
Cl15 0.00179 -0.01189 -0.00051
Cl16 -0.00044 0.00070 -0.00013
Cl17 0.00071 0.00026 -0.00061
Cl18 -0.01749 -0.04374 -0.00299
Cl19 -0.00070 0.00068 -0.00041
Cl20 -0.00015 0.00045 -0.00049
Cl21 0.00155 -0.01087 -0.00031
Cl22 -0.02063 -0.05123 -0.00418
Cl23 -0.00438 -0.00929 0.00468
Cl24 -0.00469 -0.00963 0.00459
Cl25 0.00021 -0.00023 -0.00016
Cl26 -0.00019 -0.00013 -0.00017
Cl27 0.00028 -0.00017 0.00040
Cl28 0.00066 0.00068 -0.00150
Cl29 0.00008 -0.00041 0.00022
Cl30 0.00043 -0.00068 0.00068
Cl31 0.00005 0.00033 -0.00007
Cl32 -0.00029 -0.00016 0.00007
Cl33 0.00025 -0.00019 0.00158
Cl34 0.00006 0.00023 0.00042
Cl35 0.00155 -0.00028 0.00020
Cl36 -0.00001 0.00009 0.00090
Rb1 0.00021 -0.00001 -0.00068
Rb2 0.00193 -0.00232 0.00299
Rb3 -0.00257 0.00059 0.00147
Rb4 0.00015 -0.00001 -0.00044
V1 -0.00042 -0.00062 0.00046
V2 -0.00075 0.00048 -0.00169
V3 -0.00024 0.00024 -0.00041
V4 -0.00639 0.00556 -0.00979
V5 0.00172 -0.00118 0.00079
V6 0.05229 0.13073 0.01201
V7 -0.00022 -0.00139 -0.00002
V8 -0.00669 0.00453 -0.00924
V9 0.00007 0.00029 0.00110
V10 -0.00081 -0.00023 -0.00108
V11 -0.00053 -0.00096 0.00016
V12 -0.00050 -0.00005 -0.00108
Tl1 -0.00002 -0.00014 -0.00130
Tl2 0.00293 -0.00075 -0.00281
Tl3 0.00185 -0.00097 -0.00280
Tl4 0.00008 0.00049 -0.00019
K1 -0.00126 -0.00256 -0.00051
K2 -0.00065 -0.00144 -0.00005
K3 0.00113 0.00020 0.00187
K4 -0.00253 0.00116 0.00241

V6 moved by 0.00334 0.00525 0.01365; energy -139168.410474
Cl1 0.00005 0.00012 -0.00012
Cl2 0.00003 -0.00005 0.00042
Cl3 -0.00067 -0.00181 -0.00191
Cl4 0.00025 0.00005 -0.00017
Cl5 -0.00006 -0.00075 0.00005
Cl6 -0.00003 -0.00059 -0.00075
Cl7 0.00059 0.00108 -0.00002
Cl8 -0.00061 -0.00063 0.00079
Cl9 0.00062 -0.00069 -0.00105
Cl10 -0.00145 0.00091 -0.00147
Cl11 0.00016 -0.00046 -0.00128
Cl12 -0.00171 -0.00028 0.00007
Cl13 0.00014 -0.00073 0.00040
Cl14 0.00023 -0.00115 -0.00009
Cl15 0.00766 0.00170 0.01056
Cl16 -0.00029 -0.00083 0.00040
Cl17 -0.00022 -0.00021 0.00004
Cl18 0.00990 0.02166 0.00959
Cl19 0.00001 -0.00043 0.00074
Cl20 0.00008 -0.00072 -0.00044
Cl21 0.00658 0.00159 0.00914
Cl22 0.01080 0.02260 0.01103
Cl23 -0.00380 -0.00075 0.04341
Cl24 -0.00286 0.00035 0.04425
Cl25 -0.00002 0.00009 -0.00020
Cl26 -0.00020 0.00009 -0.00039
Cl27 0.00067 -0.00052 -0.00132
Cl28 0.00012 -0.00012 0.00048
Cl29 0.00015 0.00098 -0.00130
Cl30 -0.00129 0.00088 -0.00146
Cl31 -0.00012 -0.00022 -0.00043
Cl32 -0.00012 0.00048 -0.00033
Cl33 -0.00055 -0.00125 -0.00174
Cl34 0.00022 -0.00035 -0.00105
Cl35 -0.00198 -0.00020 -0.00005
Cl36 -0.00006 -0.00026 -0.00087
Rb1 0.00025 0.00024 0.00241
Rb2 -0.00033 -0.00202 -0.00146
Rb3 0.00054 -0.00120 -0.00181
Rb4 0.00011 -0.00002 0.00044
V1 -0.00007 -0.00007 -0.00042
V2 0.00054 0.00095 0.00135
V3 -0.00001 -0.00047 0.00063
V4 0.01597 0.00367 0.01070
V5 -0.00019 0.00065 -0.00029
V6 -0.05108 -0.05439 -0.14472
V7 0.00057 0.00086 -0.00059
V8 0.01576 0.00333 0.01029
V9 0.00010 -0.00041 0.00040
V10 0.00050 0.00032 0.00143
V11 0.00026 0.00058 0.00036
V12 -0.00005 0.00085 0.00187
Tl1 -0.00017 0.00064 0.00212
Tl2 -0.00330 0.00381 -0.00009
Tl3 -0.00238 0.00368 0.00170
Tl4 0.00028 -0.00005 0.00120
K1 0.00094 0.00189 0.00043
K2 0.00053 0.00108 0.00043
K3 0.00069 -0.00199 0.00039
K4 -0.00159 -0.00151 -0.00176

V6 moved by -0.00334 -0.00525 -0.01365; energy -139168.410456
Cl1 0.00003 0.00000 0.00082
Cl2 0.00026 -0.00042 0.00018
Cl3 0.00096 0.00172 0.00248
Cl4 0.00023 -0.00066 0.00094
Cl5 0.00025 0.00095 0.00024
Cl6 -0.00003 0.00052 0.00135
Cl7 -0.00024 -0.00122 0.00091
Cl8 0.00073 0.00090 -0.00094
Cl9 -0.00066 0.00048 0.00166
Cl10 0.00191 -0.00076 0.00176
Cl11 0.00013 0.00024 0.00211
Cl12 0.00226 0.00032 -0.00030
Cl13 -0.00085 0.00060 -0.00091
Cl14 -0.00025 0.00088 -0.00046
Cl15 -0.00775 -0.00189 -0.01095
Cl16 -0.00051 0.00057 -0.00049
Cl17 0.00049 -0.00038 -0.00080
Cl18 -0.00993 -0.02093 -0.00999
Cl19 -0.00066 0.00029 -0.00100
Cl20 -0.00017 0.00040 -0.00036
Cl21 -0.00722 -0.00112 -0.00959
Cl22 -0.01155 -0.02325 -0.01184
Cl23 0.00297 0.00008 -0.04024
Cl24 0.00317 0.00017 -0.04821
Cl25 0.00011 -0.00067 0.00025
Cl26 -0.00001 -0.00051 0.00049
Cl27 -0.00052 0.00096 0.00142
Cl28 0.00002 -0.00034 -0.00106
Cl29 0.00012 -0.00133 0.00152
Cl30 0.00143 -0.00024 0.00136
Cl31 0.00007 0.00000 0.00044
Cl32 -0.00034 -0.00071 0.00122
Cl33 0.00071 0.00118 0.00165
Cl34 0.00008 0.00061 0.00079
Cl35 0.00251 0.00074 -0.00102
Cl36 0.00003 0.00056 0.00155
Rb1 -0.00010 -0.00023 -0.00330
Rb2 0.00067 0.00216 0.00140
Rb3 -0.00098 0.00058 0.00190
Rb4 0.00023 0.00022 -0.00110
V1 -0.00027 0.00036 0.00013
V2 -0.00087 -0.00058 -0.00206
V3 -0.00068 0.00135 -0.00205
V4 -0.01592 -0.00362 -0.01055
V5 0.00154 -0.00036 0.00136
V6 0.05178 0.05475 0.14578
V7 -0.00019 -0.00065 0.00057
V8 -0.01617 -0.00480 -0.00949
V9 0.00019 0.00115 -0.00014
V10 -0.00086 -0.00131 -0.00133
V11 -0.00013 -0.00018 0.00012
V12 -0.00062 -0.00134 -0.00251
Tl1 -0.00039 -0.00078 -0.00351
Tl2 0.00341 -0.00344 -0.00058
Tl3 0.00196 -0.00381 -0.00130
Tl4 0.00016 0.00092 -0.00139
K1 -0.00067 -0.00163 0.00011
K2 -0.00038 -0.00091 0.00043
K3 -0.00041 0.00287 0.00044
K4 0.00099 0.00154 0.00208

V7 moved by 0.01500 -0.00001 -0.00005; energy -139168.410593
Cl1 -0.00228 0.00080 -0.00018
Cl2 0.01154 -0.00534 -0.00393
Cl3 -0.00027 0.00028 0.00033
Cl4 0.00022 -0.00064 -0.00109
Cl5 0.01667 -0.00945 0.01277
Cl6 -0.00006 -0.00064 0.00100
Cl7 -0.00031 -0.00128 -0.00075
Cl8 0.04588 0.01524 -0.00857
Cl9 0.00008 -0.00035 0.00031
Cl10 0.00016 0.00003 0.00014
Cl11 0.00007 -0.00015 0.00019
Cl12 0.00025 -0.00036 0.00002
Cl13 0.00961 -0.00460 -0.00419
Cl14 -0.00262 0.00064 -0.00068
Cl15 -0.00004 -0.00020 -0.00016
Cl16 0.03817 0.01157 -0.00804
Cl17 -0.00043 -0.00149 -0.00145
Cl18 -0.00021 0.00012 -0.00017
Cl19 0.01317 -0.00884 0.00946
Cl20 -0.00017 -0.00043 -0.00193
Cl21 -0.00043 0.00069 -0.00010
Cl22 -0.00095 -0.00074 0.00016
Cl23 -0.00029 -0.00043 -0.00002
Cl24 -0.00018 0.00017 -0.00014
Cl25 -0.00003 -0.00041 -0.00028
Cl26 -0.00014 -0.00038 -0.00025
Cl27 0.00025 0.00031 0.00000
Cl28 -0.00001 -0.00019 -0.00041
Cl29 -0.00008 -0.00020 -0.00010
Cl30 0.00015 0.00035 -0.00018
Cl31 -0.00025 -0.00009 -0.00019
Cl32 -0.00033 -0.00016 0.00038
Cl33 -0.00024 0.00007 -0.00010
Cl34 0.00039 0.00025 -0.00031
Cl35 0.00089 0.00039 -0.00043
Cl36 0.00037 0.00056 -0.00040
Rb1 0.00015 0.00000 -0.00037
Rb2 0.00400 -0.00259 -0.00083
Rb3 -0.00132 0.00156 0.00014
Rb4 -0.00083 0.00022 -0.00121
V1 0.00507 0.00526 0.01437
V2 0.00021 0.00052 -0.00034
V3 0.00055 0.00044 -0.00003
V4 0.00014 -0.00033 -0.00036
V5 0.00627 0.00515 0.01458
V6 0.00073 0.00050 0.00065
V7 -0.14594 -0.00567 -0.01765
V8 -0.00035 -0.00044 0.00019
V9 0.00043 0.00052 0.00028
V10 -0.00031 -0.00060 0.00041
V11 0.00097 0.00010 0.00085
V12 -0.00096 -0.00015 -0.00042
Tl1 0.00029 -0.00046 -0.00031
Tl2 -0.00291 0.00153 -0.00108
Tl3 0.00121 -0.00102 0.00143
Tl4 -0.00009 0.00071 0.00031
K1 0.00498 -0.00144 0.00032
K2 -0.00061 0.00038 -0.00245
K3 0.00003 0.00055 0.00050
K4 -0.00016 0.00016 0.00029

V7 moved by -0.01500 0.00001 0.00005; energy -139168.410588
Cl1 0.00235 -0.00068 0.00087
Cl2 -0.01117 0.00467 0.00431
Cl3 0.00057 -0.00036 0.00026
Cl4 0.00027 0.00003 0.00186
Cl5 -0.01636 0.00934 -0.01206
Cl6 0.00000 0.00058 -0.00040
Cl7 0.00065 0.00113 0.00164
Cl8 -0.04225 -0.01344 0.00793
Cl9 -0.00011 0.00013 0.00030
Cl10 0.00031 0.00012 0.00016
Cl11 0.00023 -0.00007 0.00062
Cl12 0.00031 0.00041 -0.00025
Cl13 -0.01039 0.00466 0.00388
Cl14 0.00261 -0.00091 0.00013
Cl15 -0.00020 0.00005 -0.00029
Cl16 -0.04227 -0.01329 0.00845
Cl17 0.00071 0.00091 0.00070
Cl18 -0.00031 -0.00036 -0.00028
Cl19 -0.01392 0.00897 -0.01011
Cl20 0.00008 0.00011 0.00116
Cl21 -0.00004 -0.00026 -0.00029
Cl22 0.00065 0.00105 -0.00094
Cl23 -0.00020 0.00002 -0.00002
Cl24 0.00015 0.00010 -0.00036
Cl25 0.00012 -0.00016 0.00034
Cl26 -0.00007 -0.00004 0.00034
Cl27 -0.00010 0.00013 0.00011
Cl28 0.00014 -0.00026 -0.00017
Cl29 0.00035 -0.00016 0.00032
Cl30 -0.00002 0.00030 0.00007
Cl31 0.00020 -0.00014 0.00020
Cl32 -0.00012 -0.00007 0.00050
Cl33 0.00039 -0.00015 0.00000
Cl34 -0.00008 0.00001 0.00005
Cl35 -0.00037 0.00014 -0.00063
Cl36 -0.00040 -0.00027 0.00107
Rb1 0.00000 0.00002 -0.00051
Rb2 -0.00370 0.00277 0.00078
Rb3 0.00088 -0.00217 -0.00004
Rb4 0.00117 -0.00002 0.00056
V1 -0.00530 -0.00491 -0.01449
V2 -0.00056 -0.00016 -0.00036
V3 -0.00123 0.00043 -0.00138
V4 -0.00037 0.00029 0.00025
V5 -0.00505 -0.00492 -0.01367
V6 0.00001 -0.00013 0.00023
V7 0.14610 0.00583 0.01759
V8 0.00021 -0.00093 0.00086
V9 -0.00013 0.00023 -0.00003
V10 -0.00005 -0.00039 -0.00030
V11 -0.00085 0.00031 -0.00038
V12 0.00029 -0.00035 -0.00022
Tl1 -0.00085 0.00032 -0.00109
Tl2 0.00305 -0.00118 0.00040
Tl3 -0.00163 0.00090 -0.00100
Tl4 0.00052 0.00015 -0.00051
K1 -0.00468 0.00169 0.00022
K2 0.00075 -0.00021 0.00329
K3 0.00025 0.00032 0.00034
K4 -0.00045 -0.00015 0.00003

V7 moved by 0.00461 0.01428 0.00000; energy -139168.410645
Cl1 -0.00136 0.00172 0.00029
Cl2 -0.00152 0.02881 0.01943
Cl3 0.00037 -0.00060 0.00051
Cl4 -0.00015 0.00053 -0.00074
Cl5 -0.00472 0.02314 -0.01403
Cl6 -0.00038 -0.00052 0.00109
Cl7 -0.00066 -0.00048 -0.00068
Cl8 0.02766 0.01913 -0.00596
Cl9 -0.00026 -0.00087 0.00088
Cl10 0.00032 -0.00109 0.00018
Cl11 0.00008 -0.00040 0.00100
Cl12 -0.00038 -0.00089 0.00008
Cl13 -0.00213 0.02596 0.01717
Cl14 -0.00162 0.00152 -0.00031
Cl15 -0.00013 -0.00134 -0.00077
Cl16 0.02365 0.01656 -0.00569
Cl17 -0.00074 -0.00067 -0.00128
Cl18 0.00008 -0.00156 -0.00024
Cl19 -0.00435 0.02080 -0.01294
Cl20 -0.00050 0.00083 -0.00176
Cl21 0.00034 -0.00089 -0.00017
Cl22 -0.00037 -0.00081 0.00004
Cl23 0.00011 -0.00139 0.00000
Cl24 -0.00003 -0.00042 -0.00029
Cl25 0.00011 -0.00033 -0.00055
Cl26 -0.00017 -0.00024 -0.00057
Cl27 0.00003 0.00012 0.00038
Cl28 0.00093 -0.00012 -0.00129
Cl29 0.00008 0.00003 -0.00025
Cl30 -0.00005 -0.00001 -0.00001
Cl31 -0.00012 0.00008 -0.00036
Cl32 0.00040 -0.00011 -0.00059
Cl33 0.00031 -0.00025 0.00026
Cl34 0.00020 0.00002 0.00030
Cl35 0.00011 -0.00029 0.00027
Cl36 -0.00009 -0.00001 0.00093
Rb1 -0.00001 0.00046 -0.00051
Rb2 -0.00116 -0.00035 0.00021
Rb3 0.00065 0.00335 -0.00017
Rb4 -0.00002 -0.00175 -0.00078
V1 0.00696 -0.00523 0.00985
V2 0.00014 0.00132 -0.00079
V3 -0.00005 -0.00022 0.00009
V4 -0.00035 0.00148 -0.00039
V5 0.00790 -0.00531 0.01032
V6 0.00016 0.00188 0.00075
V7 -0.05019 -0.12967 -0.01160
V8 0.00009 0.00036 0.00035
V9 0.00023 0.00024 0.00152
V10 -0.00016 -0.00030 -0.00087
V11 0.00026 -0.00063 0.00099
V12 -0.00035 0.00016 -0.00108
Tl1 -0.00043 -0.00033 -0.00139
Tl2 0.00087 0.00698 -0.00199
Tl3 -0.00105 0.00051 -0.00147
Tl4 0.00042 0.00122 0.00124
K1 0.00084 -0.00083 0.00053
K2 0.00023 -0.00167 -0.00152
K3 0.00036 0.00164 0.00201
K4 -0.00030 0.00072 0.00036

V7 moved by -0.00461 -0.01428 0.00000; energy -139168.410641
Cl1 0.00143 -0.00161 0.00041
Cl2 0.00161 -0.02822 -0.01750
Cl3 -0.00008 0.00052 0.00007
Cl4 0.00064 -0.00115 0.00151
Cl5 0.00524 -0.02313 0.01478
Cl6 0.00033 0.00046 -0.00050
Cl7 0.00100 0.00034 0.00157
Cl8 -0.02594 -0.01841 0.00560
Cl9 0.00022 0.00065 -0.00027
Cl10 0.00014 0.00124 0.00012
Cl11 0.00021 0.00018 -0.00018
Cl12 0.00094 0.00093 -0.00031
Cl13 0.00159 -0.02711 -0.01901
Cl14 0.00160 -0.00178 -0.00024
Cl15 -0.00011 0.00119 0.00032
Cl16 -0.02600 -0.01724 0.00581
Cl17 0.00101 0.00008 0.00053
Cl18 -0.00060 0.00131 -0.00021
Cl19 0.00340 -0.02076 0.01224
Cl20 0.00041 -0.00115 0.00098
Cl21 -0.00080 0.00131 -0.00021
Cl22 0.00007 0.00113 -0.00083
Cl23 -0.00061 0.00098 -0.00004
Cl24 0.00000 0.00069 -0.00022
Cl25 -0.00001 -0.00024 0.00060
Cl26 -0.00005 -0.00018 0.00066
Cl27 0.00013 0.00032 -0.00027
Cl28 -0.00080 -0.00033 0.00071
Cl29 0.00019 -0.00038 0.00047
Cl30 0.00018 0.00065 -0.00010
Cl31 0.00007 -0.00031 0.00038
Cl32 -0.00085 -0.00012 0.00147
Cl33 -0.00016 0.00017 -0.00036
Cl34 0.00010 0.00023 -0.00056
Cl35 0.00041 0.00082 -0.00133
Cl36 0.00006 0.00030 -0.00024
Rb1 0.00016 -0.00044 -0.00037
Rb2 0.00149 0.00050 -0.00026
Rb3 -0.00107 -0.00394 0.00027
Rb4 0.00036 0.00195 0.00014
V1 -0.00726 0.00553 -0.01008
V2 -0.00049 -0.00096 0.00008
V3 -0.00063 0.00109 -0.00150
V4 0.00012 -0.00152 0.00028
V5 -0.00660 0.00558 -0.00930
V6 0.00059 -0.00152 0.00012
V7 0.05052 0.12988 0.01151
V8 -0.00023 -0.00173 0.00070
V9 0.00007 0.00051 -0.00127
V10 -0.00020 -0.00069 0.00097
V11 -0.00014 0.00104 -0.00052
V12 -0.00033 -0.00065 0.00045
Tl1 -0.00013 0.00018 -0.00001
Tl2 -0.00075 -0.00670 0.00132
Tl3 0.00063 -0.00062 0.00189
Tl4 0.00001 -0.00036 -0.00144
K1 -0.00056 0.00108 0.00001
K2 -0.00008 0.00183 0.00237
K3 -0.00008 -0.00077 -0.00116
K4 -0.00031 -0.00070 -0.00004

V7 moved by 0.00334 0.00525 0.01365; energy -139168.410482
Cl1 -0.00212 0.00078 0.00018
Cl2 -0.00323 0.03027 0.03481
Cl3 -0.00045 0.00064 0.00047
Cl4 -0.00065 -0.00040 -0.00183
Cl5 0.01222 -0.00912 0.02508
Cl6 -0.00009 0.00025 0.00057
Cl7 -0.00124 -0.00144 -0.00024
Cl8 0.00746 0.00560 0.00896
Cl9 -0.00023 -0.00054 0.00034
Cl10 0.00033 -0.00135 0.00022
Cl11 0.00007 -0.00018 -0.00054
Cl12 0.00029 -0.00025 0.00049
Cl13 -0.00392 0.02597 0.03069
Cl14 -0.00227 0.00052 -0.00028
Cl15 -0.00016 -0.00058 0.00025
Cl16 0.00609 0.00461 0.00787
Cl17 -0.00144 -0.00168 -0.00082
Cl18 0.00019 -0.00105 0.00074
Cl19 0.00825 -0.00847 0.02040
Cl20 -0.00097 -0.00008 -0.00317
Cl21 -0.00006 0.00049 0.00072
Cl22 -0.00046 -0.00013 0.00013
Cl23 -0.00021 -0.00067 0.00060
Cl24 -0.00007 0.00011 -0.00028
Cl25 0.00010 -0.00082 -0.00130
Cl26 -0.00021 -0.00061 -0.00120
Cl27 0.00023 0.00054 -0.00060
Cl28 0.00088 -0.00051 -0.00182
Cl29 -0.00007 -0.00030 -0.00086
Cl30 0.00005 0.00032 -0.00065
Cl31 -0.00019 -0.00016 -0.00105
Cl32 0.00035 -0.00046 -0.00105
Cl33 -0.00023 0.00034 -0.00061
Cl34 0.00017 0.00056 -0.00097
Cl35 0.00071 0.00076 -0.00078
Cl36 0.00023 0.00063 -0.00060
Rb1 -0.00004 0.00022 0.00007
Rb2 -0.00093 0.00009 -0.00253
Rb3 0.00032 0.00161 -0.00193
Rb4 -0.00131 -0.00116 0.00256
V1 0.01585 0.00371 0.01011
V2 0.00058 0.00063 -0.00027
V3 0.00044 0.00068 0.00100
V4 -0.00053 0.00034 -0.00208
V5 0.01659 0.00366 0.01014
V6 0.00042 0.00082 -0.00002
V7 -0.05082 -0.05406 -0.14315
V8 -0.00024 -0.00063 0.00070
V9 0.00044 0.00076 0.00257
V10 -0.00010 -0.00081 0.00113
V11 0.00071 0.00039 0.00194
V12 -0.00053 -0.00056 0.00051
Tl1 0.00012 -0.00082 0.00050
Tl2 -0.00074 0.00089 -0.00433
Tl3 0.00113 -0.00151 0.00262
Tl4 0.00034 0.00161 0.00251
K1 0.00119 -0.00042 -0.00166
K2 -0.00229 -0.00163 0.00231
K3 0.00036 0.00211 0.00288
K4 -0.00026 0.00046 0.00049

V7 moved by -0.00334 -0.00525 -0.01365; energy -139168.410480
Cl1 0.00219 -0.00065 0.00050
Cl2 0.00319 -0.02832 -0.03190
Cl3 0.00074 -0.00072 0.00011
Cl4 0.00114 -0.00021 0.00259
Cl5 -0.01155 0.00861 -0.02412
Cl6 0.00003 -0.00032 0.00003
Cl7 0.00159 0.00129 0.00112
Cl8 -0.00749 -0.00540 -0.00912
Cl9 0.00019 0.00032 0.00027
Cl10 0.00013 0.00150 0.00007
Cl11 0.00022 -0.00004 0.00135
Cl12 0.00027 0.00029 -0.00071
Cl13 0.00347 -0.02847 -0.03350
Cl14 0.00226 -0.00079 -0.00026
Cl15 -0.00008 0.00043 -0.00070
Cl16 -0.00674 -0.00479 -0.00796
Cl17 0.00172 0.00110 0.00007
Cl18 -0.00070 0.00081 -0.00119
Cl19 -0.00934 0.00899 -0.02132
Cl20 0.00088 -0.00024 0.00240
Cl21 -0.00041 -0.00007 -0.00110
Cl22 0.00017 0.00045 -0.00092
Cl23 -0.00028 0.00026 -0.00063
Cl24 0.00005 0.00016 -0.00022
Cl25 -0.00001 0.00024 0.00135
Cl26 -0.00001 0.00020 0.00129
Cl27 -0.00007 -0.00010 0.00071
Cl28 -0.00074 0.00006 0.00123
Cl29 0.00034 -0.00006 0.00108
Cl30 0.00008 0.00033 0.00054
Cl31 0.00014 -0.00007 0.00107
Cl32 -0.00080 0.00022 0.00193
Cl33 0.00038 -0.00042 0.00050
Cl34 0.00013 -0.00030 0.00071
Cl35 -0.00018 -0.00023 -0.00028
Cl36 -0.00026 -0.00034 0.00128
Rb1 0.00019 -0.00020 -0.00095
Rb2 0.00126 0.00006 0.00247
Rb3 -0.00075 -0.00223 0.00202
Rb4 0.00164 0.00136 -0.00319
V1 -0.01593 -0.00332 -0.01015
V2 -0.00092 -0.00027 -0.00044
V3 -0.00112 0.00019 -0.00240
V4 0.00030 -0.00038 0.00197
V5 -0.01552 -0.00347 -0.00932
V6 0.00032 -0.00046 0.00089
V7 0.05124 0.05425 0.14310
V8 0.00010 -0.00073 0.00035
V9 -0.00014 -0.00001 -0.00232
V10 -0.00026 -0.00017 -0.00103
V11 -0.00059 0.00002 -0.00147
V12 -0.00014 0.00007 -0.00115
Tl1 -0.00068 0.00067 -0.00190
Tl2 0.00086 -0.00054 0.00365
Tl3 -0.00155 0.00139 -0.00219
Tl4 0.00008 -0.00075 -0.00272
K1 -0.00092 0.00068 0.00219
K2 0.00244 0.00181 -0.00147
K3 -0.00008 -0.00124 -0.00204
K4 -0.00036 -0.00045 -0.00017

V8 moved by 0.01500 -0.00001 -0.00005; energy -139168.410571
Cl1 0.00018 0.00010 0.00033
Cl2 0.00003 -0.00024 0.00029
Cl3 0.00006 -0.00018 -0.00001
Cl4 0.00072 0.00012 -0.00042
Cl5 0.00020 0.00014 0.00000
Cl6 -0.00020 -0.00007 0.00008
Cl7 0.00048 0.00001 0.00030
Cl8 0.00069 0.00026 -0.00001
Cl9 -0.00008 -0.00027 0.00003
Cl10 -0.00005 0.00014 -0.00006
Cl11 0.00015 -0.00026 0.00049
Cl12 0.00015 0.00005 -0.00024
Cl13 -0.00025 -0.00024 -0.00027
Cl14 -0.00021 0.00039 -0.00020
Cl15 0.00997 -0.00488 -0.00427
Cl16 -0.00053 -0.00017 0.00002
Cl17 0.00004 -0.00001 -0.00024
Cl18 -0.00078 -0.00133 -0.00134
Cl19 -0.00129 -0.00087 0.00005
Cl20 -0.00029 0.00023 -0.00036
Cl21 -0.00275 0.00096 -0.00064
Cl22 0.01449 -0.00998 0.01173
Cl23 -0.00027 -0.00059 -0.00152
Cl24 0.04274 0.01541 -0.00869
Cl25 -0.00044 0.00009 0.00010
Cl26 0.00004 -0.00041 0.00005
Cl27 -0.00235 0.00077 -0.00033
Cl28 -0.00026 -0.00073 -0.00011
Cl29 0.00021 -0.00070 0.00101
Cl30 0.01675 -0.00985 0.01242
Cl31 -0.00011 -0.00018 0.00006
Cl32 -0.00029 -0.00017 0.00042
Cl33 0.01078 -0.00517 -0.00426
Cl34 -0.00078 -0.00105 -0.00104
Cl35 0.04288 0.01415 -0.00884
Cl36 0.00009 -0.00015 -0.00114
Rb1 -0.00012 0.00019 -0.00022
Rb2 0.00095 -0.00050 0.00067
Rb3 -0.00089 -0.00004 -0.00271
Rb4 0.00066 -0.00018 0.00000
V1 -0.00035 0.00009 0.00027
V2 0.00014 0.00032 -0.00021
V3 -0.00104 0.00057 -0.00088
V4 0.00082 -0.00008 0.00064
V5 0.00105 0.00036 0.00080
V6 0.00589 0.00535 0.01472
V7 -0.00009 0.00036 -0.00023
V8 -0.14853 -0.00624 -0.01898
V9 0.00058 0.00076 -0.00001
V10 0.00556 0.00493 0.01446
V11 0.00042 -0.00016 -0.00012
V12 0.00056 -0.00019 0.00024
Tl1 -0.00175 0.00012 -0.00132
Tl2 -0.00015 0.00026 -0.00035
Tl3 0.00449 -0.00378 -0.00105
Tl4 0.00031 0.00034 -0.00004
K1 0.00030 0.00028 0.00043
K2 -0.00105 0.00201 0.00051
K3 -0.00191 0.00138 -0.00018
K4 0.00454 -0.00151 0.00017

V8 moved by -0.01500 0.00001 0.00005; energy -139168.410572
Cl1 -0.00010 0.00002 0.00037
Cl2 0.00027 -0.00023 0.00030
Cl3 0.00023 0.00010 0.00059
Cl4 -0.00023 -0.00073 0.00120
Cl5 0.00000 0.00006 0.00028
Cl6 0.00014 -0.00001 0.00052
Cl7 -0.00013 -0.00016 0.00059
Cl8 -0.00057 0.00002 -0.00013
Cl9 0.00004 0.00005 0.00058
Cl10 0.00051 0.00001 0.00036
Cl11 0.00014 0.00004 0.00034
Cl12 0.00041 -0.00001 0.00001
Cl13 -0.00046 0.00012 -0.00024
Cl14 0.00018 -0.00066 -0.00035
Cl15 -0.01013 0.00455 0.00364
Cl16 -0.00027 -0.00008 -0.00011
Cl17 0.00023 -0.00058 -0.00052
Cl18 0.00025 0.00108 0.00089
Cl19 0.00064 0.00072 -0.00032
Cl20 0.00019 -0.00054 -0.00043
Cl21 0.00227 -0.00053 0.00026
Cl22 -0.01468 0.01000 -0.01209
Cl23 -0.00022 0.00018 0.00147
Cl24 -0.03941 -0.01361 0.00772
Cl25 0.00053 -0.00066 -0.00004
Cl26 -0.00025 -0.00001 0.00005
Cl27 0.00251 -0.00034 0.00043
Cl28 0.00040 0.00027 -0.00048
Cl29 0.00005 0.00034 -0.00078
Cl30 -0.01673 0.01082 -0.01298
Cl31 0.00006 -0.00005 -0.00004
Cl32 -0.00016 -0.00006 0.00046
Cl33 -0.01072 0.00528 0.00434
Cl34 0.00109 0.00132 0.00078
Cl35 -0.04585 -0.01518 0.00832
Cl36 -0.00012 0.00044 0.00183
Rb1 0.00028 -0.00017 -0.00066
Rb2 -0.00061 0.00064 -0.00072
Rb3 0.00046 -0.00058 0.00283
Rb4 -0.00032 0.00038 -0.00065
V1 0.00001 0.00021 -0.00055
V2 -0.00048 0.00004 -0.00050
V3 0.00036 0.00031 -0.00053
V4 -0.00105 0.00004 -0.00075
V5 0.00030 -0.00008 0.00028
V6 -0.00503 -0.00494 -0.01367
V7 0.00047 -0.00015 0.00020
V8 0.14855 0.00490 0.01997
V9 -0.00028 -0.00001 0.00026
V10 -0.00603 -0.00597 -0.01451
V11 -0.00030 0.00056 0.00059
V12 -0.00123 -0.00030 -0.00089
Tl1 0.00119 -0.00027 -0.00008
Tl2 0.00027 0.00008 -0.00035
Tl3 -0.00488 0.00364 0.00146
Tl4 0.00011 0.00052 -0.00016
K1 -0.00003 -0.00002 0.00010
K2 0.00120 -0.00185 0.00035
K3 0.00218 -0.00050 0.00102
K4 -0.00518 0.00154 0.00015

V8 moved by 0.00461 0.01428 0.00000; energy -139168.410615
Cl1 0.00007 0.00009 0.00049
Cl2 0.00021 -0.00036 0.00054
Cl3 0.00015 0.00000 -0.00016
Cl4 0.00008 -0.00043 0.00082
Cl5 -0.00026 -0.00076 0.00012
Cl6 0.00003 0.00009 -0.00025
Cl7 0.00025 -0.00020 0.00081
Cl8 -0.00011 -0.00040 0.00079
Cl9 0.00004 -0.00007 -0.00034
Cl10 0.00007 0.00027 -0.00018
Cl11 0.00075 -0.00007 -0.00070
Cl12 0.00095 0.00016 -0.00101
Cl13 -0.00033 -0.00110 -0.00046
Cl14 0.00055 -0.00114 -0.00023
Cl15 -0.00213 0.02635 0.01637
Cl16 -0.00038 -0.00073 0.00010
Cl17 0.00044 -0.00177 -0.00032
Cl18 -0.00107 -0.00052 -0.00113
Cl19 -0.00047 -0.00113 0.00044
Cl20 -0.00004 -0.00085 -0.00033
Cl21 -0.00177 0.00187 -0.00025
Cl22 -0.00479 0.02190 -0.01443
Cl23 -0.00062 0.00071 -0.00110
Cl24 0.02608 0.01868 -0.00627
Cl25 0.00022 -0.00099 0.00015
Cl26 -0.00010 -0.00072 0.00020
Cl27 -0.00124 0.00199 -0.00016
Cl28 -0.00030 -0.00104 -0.00009
Cl29 0.00000 -0.00051 0.00093
Cl30 -0.00500 0.02436 -0.01453
Cl31 0.00015 -0.00130 0.00004
Cl32 -0.00029 -0.00035 0.00069
Cl33 -0.00075 0.02828 0.01733
Cl34 -0.00073 -0.00017 -0.00129
Cl35 0.02667 0.01926 -0.00663
Cl36 -0.00027 0.00106 -0.00087
Rb1 0.00027 0.00062 0.00069
Rb2 -0.00021 0.00026 -0.00091
Rb3 -0.00007 -0.00208 -0.00184
Rb4 -0.00002 0.00003 -0.00080
V1 -0.00006 0.00045 -0.00096
V2 -0.00009 -0.00004 0.00094
V3 -0.00046 0.00085 -0.00126
V4 0.00018 -0.00082 0.00060
V5 0.00055 0.00180 0.00057
V6 0.00754 -0.00520 0.01042
V7 0.00033 0.00115 -0.00045
V8 -0.05100 -0.13271 -0.00860
V9 0.00033 0.00150 -0.00010
V10 0.00688 -0.00574 0.01026
V11 -0.00008 0.00168 -0.00009
V12 -0.00003 -0.00096 0.00068
Tl1 -0.00055 -0.00280 -0.00097
Tl2 0.00041 0.00240 0.00215
Tl3 -0.00205 -0.00086 0.00061
Tl4 0.00013 0.00100 -0.00003
K1 0.00016 0.00082 0.00039
K2 0.00086 0.00364 0.00016
K3 0.00059 0.00540 -0.00098
K4 0.00042 -0.00091 0.00043

V8 moved by -0.00461 -0.01428 0.00000; energy -139168.410636
Cl1 0.00001 0.00003 0.00020
Cl2 0.00009 -0.00011 0.00005
Cl3 0.00014 -0.00008 0.00074
Cl4 0.00041 -0.00018 -0.00005
Cl5 0.00046 0.00096 0.00016
Cl6 -0.00010 -0.00016 0.00085
Cl7 0.00010 0.00006 0.00009
Cl8 0.00024 0.00068 -0.00094
Cl9 -0.00008 -0.00015 0.00095
Cl10 0.00039 -0.00013 0.00048
Cl11 -0.00046 -0.00015 0.00152
Cl12 -0.00039 -0.00012 0.00078
Cl13 -0.00037 0.00097 -0.00006
Cl14 -0.00058 0.00088 -0.00032
Cl15 0.00170 -0.02544 -0.01553
Cl16 -0.00042 0.00048 -0.00019
Cl17 -0.00016 0.00117 -0.00044
Cl18 0.00056 0.00028 0.00067
Cl19 -0.00018 0.00097 -0.00070
Cl20 -0.00005 0.00053 -0.00045
Cl21 0.00129 -0.00145 -0.00014
Cl22 0.00481 -0.02177 0.01408
Cl23 0.00013 -0.00113 0.00105
Cl24 -0.02451 -0.01795 0.00556
Cl25 -0.00013 0.00041 -0.00010
Cl26 -0.00011 0.00030 -0.00010
Cl27 0.00139 -0.00156 0.00027
Cl28 0.00043 0.00059 -0.00049
Cl29 0.00026 0.00015 -0.00071
Cl30 0.00482 -0.02352 0.01398
Cl31 -0.00020 0.00106 -0.00002
Cl32 -0.00016 0.00011 0.00020
Cl33 0.00110 -0.02946 -0.01879
Cl34 0.00104 0.00043 0.00104
Cl35 -0.02778 -0.01919 0.00580
Cl36 0.00024 -0.00077 0.00156
Rb1 -0.00012 -0.00060 -0.00157
Rb2 0.00055 -0.00012 0.00086
Rb3 -0.00037 0.00146 0.00194
Rb4 0.00036 0.00017 0.00015
V1 -0.00028 -0.00015 0.00068
V2 -0.00025 0.00040 -0.00165
V3 -0.00023 0.00002 -0.00016
V4 -0.00041 0.00078 -0.00071
V5 0.00081 -0.00151 0.00051
V6 -0.00674 0.00557 -0.00948
V7 0.00004 -0.00094 0.00043
V8 0.05090 0.13135 0.00972
V9 -0.00003 -0.00075 0.00036
V10 -0.00728 0.00474 -0.01020
V11 0.00020 -0.00127 0.00056
V12 -0.00064 0.00047 -0.00132
Tl1 -0.00001 0.00265 -0.00042
Tl2 -0.00028 -0.00206 -0.00285
Tl3 0.00163 0.00075 -0.00020
Tl4 0.00030 -0.00013 -0.00016
K1 0.00011 -0.00056 0.00014
K2 -0.00073 -0.00350 0.00069
K3 -0.00031 -0.00446 0.00180
K4 -0.00104 0.00094 -0.00011

V8 moved by 0.00334 0.00525 0.01365; energy -139168.410485
Cl1 0.00013 0.00054 -0.00054
Cl2 0.00006 -0.00004 -0.00015
Cl3 0.00011 -0.00091 -0.00132
Cl4 0.00042 0.00031 -0.00069
Cl5 -0.00036 -0.00061 -0.00055
Cl6 0.00029 -0.00030 -0.00102
Cl7 0.00019 0.00038 -0.00047
Cl8 0.00047 0.00058 -0.00038
Cl9 0.00009 -0.00035 -0.00103
Cl10 -0.00005 0.00012 -0.00093
Cl11 0.00079 -0.00051 -0.00064
Cl12 0.00088 -0.00025 -0.00151
Cl13 -0.00033 -0.00081 -0.00012
Cl14 0.00010 0.00014 0.00070
Cl15 -0.00390 0.02715 0.02990
Cl16 -0.00032 -0.00043 -0.00003
Cl17 0.00068 -0.00129 0.00056
Cl18 -0.00173 -0.00152 -0.00083
Cl19 -0.00041 -0.00067 0.00070
Cl20 -0.00012 -0.00041 0.00024
Cl21 -0.00248 0.00079 -0.00019
Cl22 0.01010 -0.01021 0.02307
Cl23 -0.00108 -0.00032 -0.00231
Cl24 0.00642 0.00519 0.00735
Cl25 -0.00054 0.00048 0.00031
Cl26 -0.00020 -0.00040 -0.00008
Cl27 -0.00220 0.00066 0.00010
Cl28 -0.00010 -0.00054 0.00044
Cl29 0.00037 0.00023 0.00043
Cl30 0.01213 -0.00958 0.02445
Cl31 0.00029 -0.00161 0.00024
Cl32 -0.00024 -0.00008 -0.00015
Cl33 -0.00178 0.02831 0.03149
Cl34 -0.00150 -0.00109 -0.00059
Cl35 0.00776 0.00573 0.00839
Cl36 -0.00078 0.00008 -0.00185
Rb1 0.00030 0.00091 0.00152
Rb2 0.00087 -0.00083 0.00131
Rb3 -0.00255 -0.00197 0.00223
Rb4 0.00052 -0.00030 0.00067
V1 0.00010 0.00001 0.00118
V2 0.00000 0.00056 0.00187
V3 -0.00059 -0.00002 0.00011
V4 0.00069 0.00028 0.00173
V5 0.00070 0.00091 0.00002
V6 0.01634 0.00406 0.01058
V7 -0.00009 0.00045 0.00008
V8 -0.05331 -0.05277 -0.14275
V9 0.00079 0.00073 0.00004
V10 0.01545 0.00355 0.00995
V11 -0.00029 0.00054 -0.00188
V12 0.00051 0.00005 0.00139
Tl1 -0.00249 -0.00168 0.00340
Tl2 0.00033 0.00315 0.00347
Tl3 -0.00146 -0.00003 -0.00339
Tl4 0.00005 0.00048 0.00064
K1 0.00023 0.00060 0.00066
K2 0.00052 0.00187 -0.00156
K3 -0.00043 0.00113 -0.00252
K4 0.00074 -0.00049 -0.00178

V8 moved by -0.00334 -0.00525 -0.01365; energy -139168.410478
Cl1 -0.00005 -0.00042 0.00124
Cl2 0.00024 -0.00043 0.00074
Cl3 0.00018 0.00083 0.00190
Cl4 0.00007 -0.00092 0.00146
Cl5 0.00056 0.00082 0.00083
Cl6 -0.00035 0.00023 0.00162
Cl7 0.00016 -0.00052 0.00136
Cl8 -0.00035 -0.00030 0.00023
Cl9 -0.00013 0.00013 0.00164
Cl10 0.00051 0.00002 0.00123
Cl11 -0.00050 0.00029 0.00145
Cl12 -0.00033 0.00029 0.00129
Cl13 -0.00037 0.00068 -0.00040
Cl14 -0.00012 -0.00040 -0.00125
Cl15 0.00337 -0.02498 -0.02816
Cl16 -0.00049 0.00018 -0.00006
Cl17 -0.00041 0.00069 -0.00132
Cl18 0.00122 0.00126 0.00037
Cl19 -0.00024 0.00051 -0.00096
Cl20 0.00003 0.00009 -0.00103
Cl21 0.00200 -0.00036 -0.00020
Cl22 -0.00992 0.00982 -0.02319
Cl23 0.00059 -0.00009 0.00225
Cl24 -0.00659 -0.00498 -0.00787
Cl25 0.00063 -0.00106 -0.00025
Cl26 -0.00001 -0.00002 0.00017
Cl27 0.00236 -0.00023 0.00001
Cl28 0.00024 0.00009 -0.00102
Cl29 -0.00010 -0.00059 -0.00021
Cl30 -0.01249 0.01096 -0.02524
Cl31 -0.00033 0.00138 -0.00023
Cl32 -0.00021 -0.00015 0.00103
Cl33 0.00226 -0.03082 -0.03386
Cl34 0.00181 0.00136 0.00034
Cl35 -0.00706 -0.00511 -0.00943
Cl36 0.00075 0.00022 0.00254
Rb1 -0.00014 -0.00089 -0.00240
Rb2 -0.00053 0.00097 -0.00136
Rb3 0.00209 0.00134 -0.00211
Rb4 -0.00018 0.00051 -0.00132
V1 -0.00045 0.00028 -0.00146
V2 -0.00034 -0.00020 -0.00258
V3 -0.00009 0.00089 -0.00152
V4 -0.00092 -0.00032 -0.00184
V5 0.00065 -0.00063 0.00106
V6 -0.01532 -0.00361 -0.00944
V7 0.00047 -0.00024 -0.00010
V8 0.05312 0.05148 0.14388
V9 -0.00050 0.00001 0.00022
V10 -0.01608 -0.00464 -0.01009
V11 0.00041 -0.00014 0.00235
V12 -0.00119 -0.00055 -0.00204
Tl1 0.00194 0.00154 -0.00482
Tl2 -0.00021 -0.00281 -0.00417
Tl3 0.00104 -0.00008 0.00381
Tl4 0.00037 0.00038 -0.00084
K1 0.00004 -0.00034 -0.00012
K2 -0.00039 -0.00171 0.00243
K3 0.00071 -0.00025 0.00335
K4 -0.00136 0.00051 0.00209

V9 moved by 0.01500 -0.00001 -0.00005; energy -139168.410587
Cl1 -0.00004 -0.00069 -0.00091
Cl2 0.00002 -0.00035 0.00015
Cl3 0.00021 -0.00026 0.00001
Cl4 -0.00205 -0.00107 0.00044
Cl5 -0.00017 -0.00005 0.00001
Cl6 0.00008 -0.00008 0.00025
Cl7 -0.00052 0.00025 -0.00094
Cl8 0.00000 0.00007 -0.00044
Cl9 -0.00046 -0.00018 0.00039
Cl10 0.00017 0.00021 0.00003
Cl11 -0.00010 -0.00042 0.00066
Cl12 0.00032 0.00008 -0.00031
Cl13 -0.00042 -0.00007 -0.00034
Cl14 -0.00011 -0.00091 -0.00150
Cl15 -0.00033 -0.00013 -0.00031
Cl16 -0.00049 -0.00018 -0.00039
Cl17 -0.00035 -0.00027 -0.00202
Cl18 -0.00026 -0.00016 -0.00028
Cl19 -0.00054 -0.00017 -0.00029
Cl20 -0.00232 -0.00099 -0.00014
Cl21 -0.00017 0.00019 -0.00031
Cl22 -0.00022 0.00003 -0.00051
Cl23 -0.00018 -0.00018 -0.00012
Cl24 -0.00018 -0.00030 0.00015
Cl25 0.04605 -0.01815 0.00495
Cl26 0.03723 -0.01395 0.00208
Cl27 0.00055 0.00042 0.00038
Cl28 0.01163 0.00085 -0.00751
Cl29 0.01359 0.01326 0.00132
Cl30 -0.00075 0.00132 -0.00017
Cl31 0.01539 0.01579 0.00296
Cl32 0.00998 0.00062 -0.00615
Cl33 0.00027 -0.00083 -0.00004
Cl34 0.00008 0.00116 0.00008
Cl35 0.00033 0.00042 -0.00052
Cl36 -0.00032 0.00021 0.00045
Rb1 -0.00167 -0.00105 -0.00014
Rb2 0.00006 0.00007 0.00016
Rb3 -0.00008 -0.00042 0.00032
Rb4 -0.00034 -0.00202 -0.00229
V1 0.00067 0.00055 0.00039
V2 -0.00009 0.00030 -0.00045
V3 0.00480 0.00592 0.01314
V4 -0.00024 0.00008 0.00015
V5 0.00165 0.00062 0.00099
V6 0.00047 0.00024 0.00034
V7 0.00047 0.00009 0.00023
V8 0.00036 -0.00063 0.00111
V9 -0.14669 -0.00799 -0.01653
V10 -0.00104 -0.00128 -0.00031
V11 0.00550 0.00600 0.01422
V12 0.00008 -0.00043 -0.00025
Tl1 0.00121 0.00178 -0.00054
Tl2 0.00018 0.00013 -0.00011
Tl3 0.00033 0.00052 0.00015
Tl4 0.00726 0.00174 -0.00158
K1 -0.00010 0.00018 0.00060
K2 -0.00095 -0.00061 0.00001
K3 0.00374 0.00194 -0.00220
K4 -0.00139 -0.00127 0.00146

V9 moved by -0.01500 0.00001 0.00005; energy -139168.410583
Cl1 0.00012 0.00082 0.00161
Cl2 0.00028 -0.00012 0.00044
Cl3 0.00008 0.00018 0.00057
Cl4 0.00255 0.00046 0.00033
Cl5 0.00036 0.00025 0.00027
Cl6 -0.00014 0.00001 0.00035
Cl7 0.00088 -0.00039 0.00184
Cl8 0.00012 0.00021 0.00030
Cl9 0.00042 -0.00004 0.00023
Cl10 0.00029 -0.00006 0.00027
Cl11 0.00040 0.00020 0.00016
Cl12 0.00024 -0.00004 0.00009
Cl13 -0.00029 -0.00006 -0.00018
Cl14 0.00009 0.00063 0.00095
Cl15 0.00009 -0.00002 -0.00014
Cl16 -0.00031 -0.00007 0.00029
Cl17 0.00061 -0.00033 0.00126
Cl18 -0.00025 -0.00009 -0.00017
Cl19 -0.00010 0.00002 0.00003
Cl20 0.00223 0.00067 -0.00065
Cl21 -0.00031 0.00023 -0.00007
Cl22 -0.00008 0.00028 -0.00028
Cl23 -0.00031 -0.00023 0.00008
Cl24 0.00016 0.00057 -0.00066
Cl25 -0.04240 0.01606 -0.00422
Cl26 -0.04085 0.01492 -0.00265
Cl27 -0.00041 0.00002 -0.00028
Cl28 -0.01141 -0.00130 0.00664
Cl29 -0.01343 -0.01409 -0.00120
Cl30 0.00088 -0.00067 0.00006
Cl31 -0.01535 -0.01554 -0.00283
Cl32 -0.01053 -0.00086 0.00729
Cl33 -0.00012 0.00074 -0.00006
Cl34 0.00023 -0.00091 -0.00034
Cl35 0.00020 0.00011 -0.00054
Cl36 0.00029 0.00008 0.00023
Rb1 0.00183 0.00107 -0.00075
Rb2 0.00029 0.00008 -0.00021
Rb3 -0.00035 -0.00020 -0.00022
Rb4 0.00068 0.00220 0.00163
V1 -0.00101 -0.00025 -0.00068
V2 -0.00026 0.00006 -0.00026
V3 -0.00561 -0.00513 -0.01472
V4 0.00001 -0.00012 -0.00026
V5 -0.00030 -0.00033 0.00009
V6 0.00028 0.00012 0.00054
V7 -0.00009 0.00011 -0.00025
V8 -0.00050 -0.00073 -0.00006
V9 0.14688 0.00889 0.01677
V10 0.00068 0.00030 0.00042
V11 -0.00526 -0.00553 -0.01359
V12 -0.00076 -0.00006 -0.00040
Tl1 -0.00176 -0.00191 -0.00085
Tl2 -0.00005 0.00022 -0.00057
Tl3 -0.00076 -0.00064 0.00026
Tl4 -0.00678 -0.00087 0.00138
K1 0.00037 0.00008 -0.00007
K2 0.00110 0.00077 0.00086
K3 -0.00351 -0.00109 0.00306
K4 0.00078 0.00128 -0.00114

V9 moved by 0.00461 0.01428 0.00000; energy -139168.410618
Cl1 -0.00022 0.00006 -0.00112
Cl2 -0.00015 -0.00002 0.00005
Cl3 0.00015 -0.00097 -0.00026
Cl4 -0.00098 0.00045 -0.00019
Cl5 -0.00006 0.00000 -0.00025
Cl6 -0.00001 -0.00095 0.00016
Cl7 -0.00046 0.00094 -0.00012
Cl8 0.00002 0.00017 -0.00065
Cl9 0.00003 -0.00055 0.00053
Cl10 0.00034 -0.00007 0.00077
Cl11 -0.00052 -0.00147 0.00112
Cl12 0.00027 -0.00007 -0.00008
Cl13 -0.00066 0.00015 -0.00047
Cl14 -0.00039 -0.00018 -0.00178
Cl15 -0.00026 -0.00013 -0.00006
Cl16 -0.00045 -0.00007 -0.00054
Cl17 -0.00028 0.00069 -0.00110
Cl18 -0.00020 0.00011 -0.00038
Cl19 -0.00050 -0.00011 -0.00052
Cl20 -0.00127 0.00021 -0.00094
Cl21 -0.00015 0.00009 -0.00002
Cl22 -0.00016 -0.00026 -0.00033
Cl23 -0.00021 -0.00021 0.00033
Cl24 -0.00050 -0.00091 0.00089
Cl25 -0.00159 0.01143 0.00042
Cl26 -0.00155 0.01025 0.00011
Cl27 0.00070 -0.00129 0.00017
Cl28 0.00478 0.00964 -0.00535
Cl29 0.01604 0.04318 0.00248
Cl30 -0.00042 -0.00010 0.00015
Cl31 0.02020 0.05324 0.00514
Cl32 0.00372 0.00893 -0.00412
Cl33 0.00036 -0.00189 0.00002
Cl34 0.00064 -0.00067 0.00019
Cl35 0.00030 -0.00012 -0.00044
Cl36 -0.00068 -0.00071 0.00042
Rb1 -0.00162 0.00265 -0.00361
Rb2 0.00005 0.00010 0.00016
Rb3 -0.00013 -0.00034 0.00004
Rb4 -0.00189 0.00084 0.00156
V1 0.00049 -0.00015 0.00089
V2 -0.00015 0.00100 -0.00089
V3 0.00615 -0.00463 0.00897
V4 -0.00024 0.00035 -0.00021
V5 0.00144 -0.00004 0.00155
V6 0.00043 0.00027 -0.00044
V7 0.00041 -0.00007 0.00050
V8 0.00042 0.00034 0.00061
V9 -0.05314 -0.13294 -0.01228
V10 -0.00103 0.00072 -0.00026
V11 0.00688 -0.00493 0.01011
V12 0.00012 0.00118 -0.00037
Tl1 0.00235 0.00472 0.00065
Tl2 0.00012 0.00033 -0.00021
Tl3 0.00059 0.00179 0.00064
Tl4 0.00326 -0.00066 -0.00193
K1 -0.00004 0.00016 0.00067
K2 -0.00130 0.00083 0.00260
K3 0.00234 -0.00062 -0.00171
K4 -0.00130 0.00026 -0.00127

V9 moved by -0.00461 -0.01428 0.00000; energy -139168.410607
Cl1 0.00031 0.00006 0.00182
Cl2 0.00045 -0.00045 0.00054
Cl3 0.00014 0.00088 0.00084
Cl4 0.00148 -0.00106 0.00097
Cl5 0.00025 0.00020 0.00054
Cl6 -0.00005 0.00088 0.00044
Cl7 0.00081 -0.00108 0.00102
Cl8 0.00010 0.00010 0.00050
Cl9 -0.00006 0.00033 0.00008
Cl10 0.00012 0.00021 -0.00047
Cl11 0.00081 0.00125 -0.00030
Cl12 0.00029 0.00011 -0.00015
Cl13 -0.00005 -0.00028 -0.00005
Cl14 0.00037 -0.00009 0.00123
Cl15 0.00002 -0.00002 -0.00039
Cl16 -0.00036 -0.00017 0.00044
Cl17 0.00055 -0.00128 0.00035
Cl18 -0.00031 -0.00036 -0.00008
Cl19 -0.00015 -0.00004 0.00025
Cl20 0.00117 -0.00053 0.00015
Cl21 -0.00032 0.00033 -0.00036
Cl22 -0.00013 0.00057 -0.00046
Cl23 -0.00028 -0.00020 -0.00037
Cl24 0.00048 0.00119 -0.00140
Cl25 0.00144 -0.01185 -0.00041
Cl26 0.00157 -0.01081 0.00002
Cl27 -0.00055 0.00174 -0.00006
Cl28 -0.00460 -0.01003 0.00447
Cl29 -0.01768 -0.04745 -0.00303
Cl30 0.00055 0.00074 -0.00026
Cl31 -0.01828 -0.04933 -0.00430
Cl32 -0.00422 -0.00922 0.00529
Cl33 -0.00021 0.00181 -0.00012
Cl34 -0.00034 0.00092 -0.00045
Cl35 0.00022 0.00065 -0.00063
Cl36 0.00065 0.00100 0.00026
Rb1 0.00176 -0.00260 0.00270
Rb2 0.00029 0.00005 -0.00021
Rb3 -0.00030 -0.00028 0.00006
Rb4 0.00225 -0.00065 -0.00223
V1 -0.00084 0.00045 -0.00118
V2 -0.00019 -0.00063 0.00018
V3 -0.00689 0.00551 -0.01045
V4 0.00001 -0.00040 0.00009
V5 -0.00009 0.00033 -0.00048
V6 0.00032 0.00009 0.00132
V7 -0.00003 0.00028 -0.00052
V8 -0.00057 -0.00171 0.00044
V9 0.05337 0.13341 0.01252
V10 0.00068 -0.00170 0.00037
V11 -0.00670 0.00533 -0.00957
V12 -0.00080 -0.00167 -0.00027
Tl1 -0.00289 -0.00486 -0.00204
Tl2 0.00001 0.00002 -0.00047
Tl3 -0.00103 -0.00191 -0.00024
Tl4 -0.00280 0.00153 0.00173
K1 0.00030 0.00009 -0.00014
K2 0.00144 -0.00066 -0.00173
K3 -0.00209 0.00150 0.00257
K4 0.00070 -0.00024 0.00160

V9 moved by 0.00334 0.00525 0.01365; energy -139168.410455
Cl1 -0.00087 -0.00150 -0.00132
Cl2 0.00079 -0.00093 -0.00097
Cl3 0.00013 -0.00034 -0.00037
Cl4 -0.00198 -0.00063 0.00073
Cl5 -0.00023 -0.00051 -0.00066
Cl6 0.00003 -0.00068 0.00024
Cl7 -0.00161 0.00070 -0.00081
Cl8 0.00008 -0.00025 -0.00152
Cl9 -0.00013 0.00007 0.00041
Cl10 0.00073 0.00122 -0.00021
Cl11 -0.00045 -0.00089 0.00131
Cl12 0.00034 0.00032 -0.00071
Cl13 0.00037 -0.00073 -0.00182
Cl14 -0.00107 -0.00170 -0.00187
Cl15 -0.00024 0.00021 -0.00046
Cl16 -0.00037 -0.00051 -0.00130
Cl17 -0.00146 0.00027 -0.00169
Cl18 -0.00004 0.00126 -0.00167
Cl19 -0.00052 -0.00057 -0.00088
Cl20 -0.00229 -0.00077 0.00050
Cl21 -0.00027 0.00050 -0.00066
Cl22 -0.00024 0.00012 -0.00080
Cl23 -0.00019 0.00045 -0.00082
Cl24 0.00012 0.00020 0.00051
Cl25 0.00760 0.00121 0.01076
Cl26 0.00646 0.00114 0.00920
Cl27 0.00045 -0.00036 0.00066
Cl28 -0.00370 0.00040 0.04820
Cl29 0.00889 0.02018 0.00963
Cl30 -0.00028 0.00052 0.00034
Cl31 0.01120 0.02441 0.01232
Cl32 -0.00398 0.00057 0.04120
Cl33 0.00024 -0.00103 0.00024
Cl34 0.00039 -0.00007 0.00056
Cl35 0.00030 0.00015 -0.00044
Cl36 -0.00041 -0.00023 0.00070
Rb1 -0.00034 -0.00222 -0.00189
Rb2 0.00035 0.00029 0.00291
Rb3 -0.00019 -0.00063 0.00086
Rb4 -0.00229 0.00279 -0.00001
V1 0.00065 0.00098 0.00134
V2 -0.00028 -0.00009 -0.00063
V3 0.01561 0.00454 0.00929
V4 0.00024 -0.00088 0.00144
V5 0.00155 0.00113 0.00187
V6 0.00029 -0.00067 0.00075
V7 0.00045 0.00133 0.00212
V8 0.00004 -0.00048 0.00063
V9 -0.05110 -0.05637 -0.14646
V10 -0.00084 -0.00019 -0.00065
V11 0.01666 0.00443 0.01038
V12 0.00004 0.00029 -0.00088
Tl1 0.00122 0.00292 -0.00039
Tl2 -0.00007 0.00001 0.00071
Tl3 0.00036 0.00121 0.00004
Tl4 0.00189 -0.00048 -0.00262
K1 0.00033 0.00056 0.00241
K2 -0.00137 0.00291 0.00164
K3 -0.00116 -0.00109 -0.00152
K4 0.00025 -0.00250 0.00011

V9 moved by -0.00334 -0.00525 -0.01365; energy -139168.410447
Cl1 0.00096 0.00163 0.00202
Cl2 -0.00050 0.00046 0.00156
Cl3 0.00015 0.00025 0.00095
Cl4 0.00248 0.00003 0.00005
Cl5 0.00042 0.00071 0.00095
Cl6 -0.00009 0.00061 0.00036
Cl7 0.00197 -0.00085 0.00172
Cl8 0.00005 0.00052 0.00137
Cl9 0.00009 -0.00029 0.00020
Cl10 -0.00027 -0.00108 0.00051
Cl11 0.00074 0.00067 -0.00049
Cl12 0.00022 -0.00027 0.00049
Cl13 -0.00108 0.00060 0.00130
Cl14 0.00105 0.00142 0.00131
Cl15 -0.00001 -0.00036 0.00001
Cl16 -0.00043 0.00026 0.00120
Cl17 0.00173 -0.00086 0.00093
Cl18 -0.00047 -0.00151 0.00122
Cl19 -0.00013 0.00042 0.00062
Cl20 0.00219 0.00044 -0.00129
Cl21 -0.00020 -0.00008 0.00027
Cl22 -0.00006 0.00019 0.00001
Cl23 -0.00030 -0.00086 0.00078
Cl24 -0.00015 0.00008 -0.00102
Cl25 -0.00767 -0.00175 -0.01078
Cl26 -0.00655 -0.00159 -0.00905
Cl27 -0.00030 0.00079 -0.00056
Cl28 0.00347 -0.00110 -0.04534
Cl29 -0.00908 -0.02148 -0.00944
Cl30 0.00042 0.00012 -0.00045
Cl31 -0.01077 -0.02363 -0.01227
Cl32 0.00386 -0.00058 -0.04357
Cl33 -0.00009 0.00096 -0.00034
Cl34 -0.00008 0.00033 -0.00082
Cl35 0.00023 0.00038 -0.00062
Cl36 0.00037 0.00052 -0.00002
Rb1 0.00049 0.00224 0.00100
Rb2 -0.00001 -0.00014 -0.00296
Rb3 -0.00025 0.00002 -0.00077
Rb4 0.00264 -0.00262 -0.00066
V1 -0.00100 -0.00069 -0.00163
V2 -0.00007 0.00045 -0.00008
V3 -0.01658 -0.00378 -0.01097
V4 -0.00047 0.00084 -0.00156
V5 -0.00019 -0.00084 -0.00079
V6 0.00046 0.00103 0.00013
V7 -0.00007 -0.00112 -0.00214
V8 -0.00018 -0.00088 0.00042
V9 0.05144 0.05708 0.14656
V10 0.00048 -0.00079 0.00075
V11 -0.01625 -0.00391 -0.00964
V12 -0.00071 -0.00078 0.00024
Tl1 -0.00177 -0.00305 -0.00101
Tl2 0.00019 0.00033 -0.00139
Tl3 -0.00079 -0.00132 0.00036
Tl4 -0.00145 0.00134 0.00243
K1 -0.00007 -0.00031 -0.00188
K2 0.00151 -0.00273 -0.00077
K3 0.00143 0.00196 0.00236
K4 -0.00086 0.00251 0.00022

V10 moved by 0.01500 -0.00001 -0.00005; energy -139168.410583
Cl1 -0.00019 -0.00030 0.00055
Cl2 0.00024 -0.00023 0.00019
Cl3 0.00011 0.00012 0.00035
Cl4 0.00016 -0.00076 0.00075
Cl5 0.00012 0.00007 0.00009
Cl6 -0.00084 0.00021 -0.00116
Cl7 0.00013 -0.00023 0.00033
Cl8 0.00016 0.00015 -0.00014
Cl9 -0.00011 -0.00083 -0.00097
Cl10 0.00003 0.00000 -0.00002
Cl11 -0.00208 -0.00082 0.00054
Cl12 0.00024 -0.00002 -0.00042
Cl13 -0.00032 -0.00015 -0.00033
Cl14 -0.00046 -0.00022 -0.00016
Cl15 -0.00026 -0.00083 -0.00157
Cl16 -0.00039 -0.00010 -0.00018
Cl17 0.00025 -0.00045 -0.00045
Cl18 -0.00044 -0.00025 -0.00032
Cl19 -0.00040 0.00003 -0.00016
Cl20 -0.00038 -0.00046 -0.00016
Cl21 -0.00031 0.00010 -0.00029
Cl22 -0.00092 0.00049 -0.00170
Cl23 -0.00029 -0.00028 -0.00032
Cl24 -0.00246 -0.00060 -0.00005
Cl25 0.00057 -0.00015 0.00030
Cl26 0.00015 -0.00091 -0.00017
Cl27 0.04301 -0.01587 0.00397
Cl28 0.00007 -0.00009 -0.00023
Cl29 -0.00073 0.00026 -0.00027
Cl30 0.01351 0.01435 0.00161
Cl31 -0.00010 0.00091 0.00022
Cl32 -0.00019 0.00001 0.00044
Cl33 0.04066 -0.01603 0.00333
Cl34 0.01532 0.01516 0.00225
Cl35 0.01030 0.00093 -0.00707
Cl36 0.01062 0.00093 -0.00600
Rb1 -0.00090 -0.00075 -0.00098
Rb2 0.00033 -0.00001 0.00019
Rb3 -0.00033 -0.00032 0.00024
Rb4 -0.00077 -0.00110 0.00093
V1 -0.00022 0.00025 -0.00028
V2 0.00072 0.00048 0.00008
V3 0.00002 0.00068 -0.00006
V4 0.00015 -0.00007 0.00011
V5 0.00086 0.00030 0.00037
V6 0.00121 0.00058 0.00083
V7 0.00006 0.00017 0.00008
V8 0.00579 0.00490 0.01435
V9 -0.00071 -0.00024 -0.00015
V10 -0.14687 -0.00786 -0.01645
V11 0.00043 0.00006 0.00034
V12 0.00528 0.00567 0.01354
Tl1 0.00440 0.00204 -0.00429
Tl2 -0.00019 0.00028 0.00010
Tl3 0.00669 0.00135 -0.00140
Tl4 0.00074 0.00102 -0.00008
K1 0.00020 0.00008 0.00037
K2 -0.00172 -0.00101 0.00070
K3 0.00097 0.00144 0.00049
K4 -0.00086 -0.00213 -0.00180

V10 moved by -0.01500 0.00001 0.00005; energy -139168.410587
Cl1 0.00027 0.00041 0.00015
Cl2 0.00005 -0.00024 0.00040
Cl3 0.00017 -0.00020 0.00024
Cl4 0.00033 0.00015 0.00002
Cl5 0.00008 0.00013 0.00019
Cl6 0.00079 -0.00028 0.00176
Cl7 0.00022 0.00008 0.00056
Cl8 -0.00004 0.00012 -0.00001
Cl9 0.00007 0.00062 0.00159
Cl10 0.00043 0.00014 0.00032
Cl11 0.00238 0.00060 0.00028
Cl12 0.00032 0.00006 0.00019
Cl13 -0.00039 0.00002 -0.00019
Cl14 0.00044 -0.00004 -0.00039
Cl15 0.00001 0.00068 0.00111
Cl16 -0.00042 -0.00015 0.00009
Cl17 0.00002 -0.00015 -0.00030
Cl18 -0.00007 0.00001 -0.00013
Cl19 -0.00025 -0.00018 -0.00010
Cl20 0.00029 0.00013 -0.00062
Cl21 -0.00017 0.00032 -0.00010
Cl22 0.00062 -0.00018 0.00090
Cl23 -0.00019 -0.00013 0.00028
Cl24 0.00243 0.00087 -0.00045
Cl25 -0.00047 -0.00044 -0.00025
Cl26 -0.00036 0.00050 0.00027
Cl27 -0.04651 0.01778 -0.00454
Cl28 0.00006 -0.00036 -0.00035
Cl29 0.00099 -0.00062 0.00049
Cl30 -0.01328 -0.01324 -0.00162
Cl31 0.00005 -0.00113 -0.00020
Cl32 -0.00027 -0.00024 0.00044
Cl33 -0.03713 0.01453 -0.00279
Cl34 -0.01510 -0.01538 -0.00260
Cl35 -0.00969 -0.00040 0.00572
Cl36 -0.01073 -0.00065 0.00696
Rb1 0.00104 0.00076 0.00009
Rb2 0.00001 0.00016 -0.00024
Rb3 -0.00011 -0.00030 -0.00014
Rb4 0.00111 0.00130 -0.00158
V1 -0.00013 0.00005 -0.00001
V2 -0.00107 -0.00012 -0.00079
V3 -0.00071 0.00019 -0.00135
V4 -0.00038 0.00003 -0.00022
V5 0.00050 -0.00001 0.00069
V6 -0.00047 -0.00021 0.00006
V7 0.00032 0.00004 -0.00010
V8 -0.00580 -0.00619 -0.01313
V9 0.00101 0.00099 0.00040
V10 0.14674 0.00682 0.01659
V11 -0.00030 0.00034 0.00014
V12 -0.00607 -0.00624 -0.01432
Tl1 -0.00492 -0.00217 0.00287
Tl2 0.00032 0.00007 -0.00077
Tl3 -0.00716 -0.00146 0.00181
Tl4 -0.00030 -0.00015 -0.00011
K1 0.00007 0.00018 0.00016
K2 0.00186 0.00117 0.00016
K3 -0.00069 -0.00056 0.00035
K4 0.00025 0.00216 0.00213

V10 moved by 0.00461 0.01428 0.00000; energy -139168.410623
Cl1 -0.00009 -0.00016 0.00061
Cl2 0.00024 -0.00033 0.00051
Cl3 -0.00008 0.00046 0.00040
Cl4 -0.00028 -0.00120 0.00146
Cl5 0.00016 0.00026 0.00009
Cl6 -0.00072 0.00103 -0.00030
Cl7 0.00015 -0.00048 0.00048
Cl8 0.00013 0.00018 0.00029
Cl9 -0.00037 -0.00011 -0.00121
Cl10 0.00010 0.00009 -0.00025
Cl11 -0.00120 0.00045 -0.00024
Cl12 0.00026 0.00009 -0.00053
Cl13 -0.00036 -0.00050 -0.00023
Cl14 -0.00002 -0.00052 -0.00005
Cl15 -0.00043 -0.00015 -0.00193
Cl16 -0.00044 -0.00024 0.00009
Cl17 0.00012 -0.00132 -0.00053
Cl18 -0.00035 -0.00024 -0.00053
Cl19 -0.00025 -0.00022 0.00058
Cl20 -0.00092 -0.00127 0.00026
Cl21 -0.00054 0.00043 -0.00041
Cl22 -0.00088 0.00124 -0.00094
Cl23 -0.00029 -0.00015 -0.00057
Cl24 -0.00142 0.00088 -0.00085
Cl25 0.00080 -0.00191 0.00011
Cl26 0.00029 -0.00184 -0.00031
Cl27 -0.00093 0.01173 0.00061
Cl28 0.00004 -0.00085 -0.00028
Cl29 -0.00029 -0.00065 0.00025
Cl30 0.01740 0.04786 0.00349
Cl31 0.00046 -0.00083 0.00024
Cl32 -0.00017 -0.00053 0.00049
Cl33 -0.00176 0.01076 0.00002
Cl34 0.01790 0.04890 0.00283
Cl35 0.00412 0.00937 -0.00509
Cl36 0.00424 0.00964 -0.00385
Rb1 -0.00132 0.00067 0.00175
Rb2 0.00027 0.00003 -0.00006
Rb3 -0.00034 -0.00031 0.00027
Rb4 -0.00079 0.00041 -0.00177
V1 -0.00017 0.00026 -0.00101
V2 0.00056 -0.00017 0.00057
V3 0.00011 0.00155 -0.00049
V4 0.00009 -0.00027 0.00032
V5 0.00089 0.00091 -0.00010
V6 0.00107 -0.00010 0.00146
V7 0.00005 0.00035 -0.00038
V8 0.00695 -0.00590 0.01045
V9 -0.00087 0.00164 -0.00002
V10 -0.05234 -0.13134 -0.01184
V11 0.00043 0.00161 0.00028
V12 0.00674 -0.00511 0.00973
Tl1 0.00273 -0.00170 -0.00366
Tl2 -0.00011 0.00032 0.00014
Tl3 0.00299 -0.00130 -0.00164
Tl4 0.00103 0.00219 0.00043
K1 0.00015 0.00023 0.00028
K2 -0.00172 0.00220 -0.00257
K3 0.00156 0.00311 0.00113
K4 -0.00248 0.00081 0.00198

V10 moved by -0.00461 -0.01428 0.00000; energy -139168.410637
Cl1 0.00017 0.00028 0.00008
Cl2 0.00006 -0.00014 0.00008
Cl3 0.00037 -0.00054 0.00019
Cl4 0.00076 0.00058 -0.00069
Cl5 0.00004 -0.00006 0.00019
Cl6 0.00066 -0.00110 0.00091
Cl7 0.00020 0.00033 0.00041
Cl8 -0.00001 0.00009 -0.00043
Cl9 0.00033 -0.00010 0.00182
Cl10 0.00037 0.00006 0.00055
Cl11 0.00149 -0.00066 0.00106
Cl12 0.00030 -0.00005 0.00030
Cl13 -0.00035 0.00037 -0.00028
Cl14 -0.00001 0.00026 -0.00050
Cl15 0.00018 0.00000 0.00147
Cl16 -0.00036 -0.00001 -0.00018
Cl17 0.00015 0.00072 -0.00023
Cl18 -0.00016 -0.00001 0.00008
Cl19 -0.00039 0.00007 -0.00084
Cl20 0.00082 0.00095 -0.00104
Cl21 0.00006 0.00000 0.00002
Cl22 0.00059 -0.00092 0.00014
Cl23 -0.00020 -0.00026 0.00053
Cl24 0.00138 -0.00061 0.00034
Cl25 -0.00070 0.00132 -0.00006
Cl26 -0.00050 0.00143 0.00040
Cl27 0.00133 -0.01145 -0.00047
Cl28 0.00009 0.00040 -0.00031
Cl29 0.00056 0.00030 -0.00003
Cl30 -0.01540 -0.04338 -0.00289
Cl31 -0.00051 0.00061 -0.00022
Cl32 -0.00029 0.00030 0.00039
Cl33 0.00169 -0.01070 -0.00016
Cl34 -0.01955 -0.05279 -0.00377
Cl35 -0.00355 -0.00879 0.00372
Cl36 -0.00431 -0.00941 0.00481
Rb1 0.00147 -0.00066 -0.00265
Rb2 0.00007 0.00012 0.00001
Rb3 -0.00010 -0.00031 -0.00017
Rb4 0.00112 -0.00021 0.00110
V1 -0.00017 0.00003 0.00072
V2 -0.00090 0.00053 -0.00128
V3 -0.00080 -0.00068 -0.00092
V4 -0.00032 0.00022 -0.00044
V5 0.00046 -0.00063 0.00117
V6 -0.00033 0.00046 -0.00058
V7 0.00033 -0.00014 0.00036
V8 -0.00704 0.00452 -0.00933
V9 0.00116 -0.00089 0.00027
V10 0.05208 0.13073 0.01190
V11 -0.00030 -0.00120 0.00020
V12 -0.00746 0.00462 -0.01043
Tl1 -0.00327 0.00155 0.00225
Tl2 0.00024 0.00003 -0.00081
Tl3 -0.00345 0.00119 0.00205
Tl4 -0.00059 -0.00132 -0.00063
K1 0.00012 0.00002 0.00026
K2 0.00187 -0.00207 0.00345
K3 -0.00129 -0.00224 -0.00030
K4 0.00185 -0.00078 -0.00164

V10 moved by 0.00334 0.00525 0.01365; energy -139168.410462
Cl1 -0.00013 0.00031 0.00016
Cl2 0.00015 0.00006 -0.00017
Cl3 0.00074 -0.00049 -0.00074
Cl4 0.00027 -0.00029 0.00106
Cl5 0.00011 0.00110 -0.00111
Cl6 -0.00146 0.00045 -0.00105
Cl7 0.00004 -0.00009 -0.00002
Cl8 0.00015 0.00077 -0.00090
Cl9 -0.00094 -0.00146 -0.00133
Cl10 0.00008 -0.00034 -0.00064
Cl11 -0.00200 -0.00066 0.00115
Cl12 0.00020 -0.00042 -0.00124
Cl13 -0.00035 0.00001 -0.00063
Cl14 -0.00017 0.00002 -0.00008
Cl15 -0.00106 -0.00191 -0.00232
Cl16 -0.00036 0.00018 -0.00057
Cl17 0.00014 -0.00097 -0.00039
Cl18 -0.00041 -0.00072 -0.00096
Cl19 0.00019 0.00107 -0.00041
Cl20 -0.00075 -0.00077 0.00044
Cl21 0.00053 -0.00050 -0.00149
Cl22 -0.00200 0.00096 -0.00156
Cl23 -0.00019 -0.00057 -0.00133
Cl24 -0.00240 -0.00018 0.00021
Cl25 0.00053 -0.00090 0.00061
Cl26 0.00008 -0.00099 0.00007
Cl27 0.00793 0.00184 0.01064
Cl28 0.00005 -0.00047 0.00005
Cl29 0.00005 0.00041 0.00054
Cl30 0.00886 0.02129 0.00985
Cl31 0.00023 -0.00022 0.00065
Cl32 -0.00020 -0.00023 0.00048
Cl33 0.00616 0.00131 0.00907
Cl34 0.01041 0.02251 0.01141
Cl35 -0.00365 0.00098 0.04555
Cl36 -0.00198 0.00158 0.04376
Rb1 -0.00143 0.00267 0.00073
Rb2 0.00021 -0.00027 0.00080
Rb3 0.00000 -0.00009 0.00303
Rb4 0.00064 -0.00224 -0.00030
V1 -0.00020 -0.00056 0.00022
V2 0.00063 0.00102 0.00088
V3 -0.00012 0.00063 -0.00044
V4 0.00015 0.00113 0.00192
V5 0.00073 -0.00017 0.00021
V6 0.00108 0.00109 0.00178
V7 0.00045 -0.00078 0.00124
V8 0.01648 0.00359 0.01047
V9 -0.00065 0.00057 -0.00050
V10 -0.05096 -0.05585 -0.14508
V11 0.00034 0.00069 -0.00030
V12 0.01548 0.00410 0.00936
Tl1 -0.00193 -0.00227 -0.00328
Tl2 0.00023 0.00096 0.00233
Tl3 0.00150 -0.00098 -0.00232
Tl4 0.00074 0.00157 -0.00017
K1 0.00009 0.00002 0.00093
K2 -0.00039 -0.00225 -0.00102
K3 0.00098 0.00214 0.00049
K4 -0.00282 0.00265 0.00027

V10 moved by -0.00334 -0.00525 -0.01365; energy -139168.410468
Cl1 0.00021 -0.00019 0.00053
Cl2 0.00015 -0.00053 0.00076
Cl3 -0.00045 0.00041 0.00132
Cl4 0.00021 -0.00032 -0.00028
Cl5 0.00008 -0.00090 0.00140
Cl6 0.00140 -0.00052 0.00167
Cl7 0.00031 -0.00005 0.00091
Cl8 -0.00003 -0.00049 0.00076
Cl9 0.00090 0.00125 0.00195
Cl10 0.00038 0.00049 0.00094
Cl11 0.00230 0.00045 -0.00032
Cl12 0.00035 0.00047 0.00101
Cl13 -0.00036 -0.00014 0.00012
Cl14 0.00015 -0.00028 -0.00047
Cl15 0.00081 0.00176 0.00186
Cl16 -0.00044 -0.00043 0.00048
Cl17 0.00013 0.00037 -0.00036
Cl18 -0.00010 0.00048 0.00051
Cl19 -0.00083 -0.00122 0.00015
Cl20 0.00066 0.00045 -0.00123
Cl21 -0.00100 0.00092 0.00110
Cl22 0.00169 -0.00064 0.00075
Cl23 -0.00030 0.00016 0.00129
Cl24 0.00237 0.00045 -0.00072
Cl25 -0.00043 0.00032 -0.00055
Cl26 -0.00028 0.00057 0.00003
Cl27 -0.00762 -0.00145 -0.01046
Cl28 0.00009 0.00002 -0.00063
Cl29 0.00022 -0.00076 -0.00032
Cl30 -0.00830 -0.01976 -0.00994
Cl31 -0.00028 -0.00001 -0.00064
Cl32 -0.00025 0.00000 0.00041
Cl33 -0.00615 -0.00136 -0.00922
Cl34 -0.01053 -0.02314 -0.01166
Cl35 0.00388 -0.00067 -0.04320
Cl36 0.00227 -0.00107 -0.04651
Rb1 0.00158 -0.00267 -0.00163
Rb2 0.00013 0.00041 -0.00085
Rb3 -0.00044 -0.00053 -0.00293
Rb4 -0.00031 0.00245 -0.00035
V1 -0.00014 0.00086 -0.00051
V2 -0.00098 -0.00066 -0.00160
V3 -0.00056 0.00024 -0.00097
V4 -0.00038 -0.00117 -0.00204
V5 0.00062 0.00046 0.00086
V6 -0.00033 -0.00072 -0.00090
V7 -0.00007 0.00099 -0.00126
V8 -0.01634 -0.00485 -0.00916
V9 0.00095 0.00017 0.00075
V10 0.05057 0.05486 0.14512
V11 -0.00021 -0.00028 0.00077
V12 -0.01642 -0.00470 -0.01024
Tl1 0.00137 0.00213 0.00189
Tl2 -0.00010 -0.00061 -0.00301
Tl3 -0.00194 0.00088 0.00272
Tl4 -0.00030 -0.00070 -0.00002
K1 0.00018 0.00023 -0.00040
K2 0.00053 0.00241 0.00188
K3 -0.00070 -0.00126 0.00035
K4 0.00219 -0.00260 0.00007

V11 moved by 0.01500 -0.00001 -0.00005; energy -139168.410567
Cl1 -0.00004 -0.00011 0.00001
Cl2 0.00008 -0.00033 0.00006
Cl3 0.00030 -0.00007 0.00020
Cl4 0.00007 -0.00027 0.00021
Cl5 -0.00013 0.00007 -0.00003
Cl6 0.00005 -0.00004 0.00017
Cl7 -0.00020 0.00005 0.00029
Cl8 0.00001 0.00015 -0.00010
Cl9 -0.00019 -0.00018 0.00031
Cl10 0.00070 -0.00004 0.00028
Cl11 0.00084 0.00003 0.00047
Cl12 0.00063 0.00044 -0.00091
Cl13 -0.00273 0.00067 -0.00059
Cl14 0.01117 -0.00511 -0.00425
Cl15 -0.00058 0.00019 -0.00018
Cl16 -0.00053 -0.00037 -0.00141
Cl17 0.01650 -0.01082 0.01254
Cl18 -0.00031 -0.00086 0.00066
Cl19 -0.00077 -0.00121 -0.00107
Cl20 0.04680 0.01461 -0.00824
Cl21 -0.00008 -0.00002 -0.00022
Cl22 -0.00011 0.00006 -0.00048
Cl23 -0.00033 -0.00022 -0.00005
Cl24 -0.00026 -0.00066 -0.00012
Cl25 0.01032 -0.00546 -0.00434
Cl26 -0.00258 0.00045 -0.00052
Cl27 0.00010 -0.00005 0.00015
Cl28 0.03978 0.01241 -0.00839
Cl29 -0.00050 -0.00160 -0.00106
Cl30 -0.00004 0.00054 0.00011
Cl31 0.01475 -0.01018 0.01088
Cl32 -0.00025 -0.00045 -0.00114
Cl33 0.00005 0.00048 0.00013
Cl34 -0.00055 -0.00075 0.00031
Cl35 0.00006 0.00028 -0.00048
Cl36 -0.00023 0.00008 0.00045
Rb1 0.00085 -0.00062 0.00035
Rb2 -0.00004 0.00019 0.00021
Rb3 -0.00012 -0.00037 0.00011
Rb4 0.00002 0.00028 -0.00018
V1 0.00014 0.00022 0.00000
V2 -0.00035 0.00022 0.00008
V3 0.00061 0.00045 0.00010
V4 -0.00085 0.00024 -0.00027
V5 0.00668 0.00534 0.01469
V6 0.00079 0.00066 0.00037
V7 0.00110 0.00001 0.00052
V8 0.00029 -0.00095 0.00016
V9 0.00547 0.00572 0.01471
V10 0.00019 -0.00023 0.00017
V11 -0.14930 -0.00427 -0.01905
V12 -0.00063 0.00001 -0.00058
Tl1 -0.00002 0.00026 -0.00050
Tl2 0.00069 -0.00012 -0.00006
Tl3 -0.00186 0.00259 0.00025
Tl4 -0.00065 0.00086 -0.00372
K1 -0.00095 0.00034 -0.00044
K2 0.00357 -0.00281 -0.00051
K3 0.00496 -0.00087 0.00041
K4 -0.00234 0.00113 -0.00043

V11 moved by -0.01500 0.00001 0.00005; energy -139168.410565
Cl1 0.00012 0.00023 0.00069
Cl2 0.00022 -0.00014 0.00054
Cl3 -0.00002 -0.00001 0.00038
Cl4 0.00042 -0.00033 0.00057
Cl5 0.00033 0.00013 0.00032
Cl6 -0.00011 -0.00003 0.00043
Cl7 0.00055 -0.00020 0.00060
Cl8 0.00011 0.00012 -0.00005
Cl9 0.00014 -0.00004 0.00030
Cl10 -0.00023 0.00019 0.00003
Cl11 -0.00056 -0.00026 0.00035
Cl12 -0.00008 -0.00040 0.00069
Cl13 0.00201 -0.00079 0.00008
Cl14 -0.01112 0.00465 0.00349
Cl15 0.00035 -0.00034 -0.00027
Cl16 -0.00028 0.00012 0.00131
Cl17 -0.01615 0.00993 -0.01288
Cl18 -0.00020 0.00062 -0.00112
Cl19 0.00012 0.00105 0.00081
Cl20 -0.04336 -0.01340 0.00689
Cl21 -0.00040 0.00044 -0.00017
Cl22 -0.00018 0.00026 -0.00031
Cl23 -0.00015 -0.00019 0.00001
Cl24 0.00024 0.00094 -0.00039
Cl25 -0.01031 0.00507 0.00459
Cl26 0.00238 -0.00087 0.00062
Cl27 0.00005 0.00048 -0.00005
Cl28 -0.04304 -0.01436 0.00826
Cl29 0.00078 0.00125 0.00128
Cl30 0.00018 0.00011 -0.00022
Cl31 -0.01491 0.01025 -0.01128
Cl32 -0.00020 0.00022 0.00204
Cl33 0.00010 -0.00056 -0.00023
Cl34 0.00085 0.00101 -0.00056
Cl35 0.00046 0.00025 -0.00058
Cl36 0.00020 0.00021 0.00023
Rb1 -0.00070 0.00063 -0.00123
Rb2 0.00038 -0.00004 -0.00027
Rb3 -0.00032 -0.00025 -0.00002
Rb4 0.00032 -0.00007 -0.00047
V1 -0.00048 0.00008 -0.00029
V2 0.00001 0.00015 -0.00079
V3 -0.00130 0.00043 -0.00152
V4 0.00062 -0.00029 0.00016
V5 -0.00520 -0.00500 -0.01345
V6 -0.00005 -0.00030 0.00051
V7 -0.00072 0.00019 -0.00053
V8 -0.00043 -0.00042 0.00089
V9 -0.00530 -0.00503 -0.01462
V10 -0.00054 -0.00075 -0.00006
V11 0.14933 0.00462 0.01964
V12 -0.00004 -0.00050 -0.00006
Tl1 -0.00054 -0.00041 -0.00090
Tl2 -0.00057 0.00046 -0.00063
Tl3 0.00143 -0.00269 0.00016
Tl4 0.00108 0.00002 0.00351
K1 0.00122 -0.00009 0.00097
K2 -0.00347 0.00301 0.00138
K3 -0.00466 0.00173 0.00043
K4 0.00173 -0.00112 0.00075

V11 moved by 0.00461 0.01428 0.00000; energy -139168.410626
Cl1 0.00004 -0.00002 -0.00020
Cl2 0.00019 -0.00022 -0.00023
Cl3 0.00016 -0.00015 0.00050
Cl4 0.00085 -0.00008 -0.00048
Cl5 0.00009 0.00037 -0.00018
Cl6 -0.00011 -0.00035 0.00041
Cl7 -0.00009 0.00012 0.00016
Cl8 0.00087 0.00019 -0.00113
Cl9 0.00005 -0.00014 0.00053
Cl10 0.00036 -0.00014 0.00058
Cl11 0.00001 -0.00040 0.00130
Cl12 0.00019 -0.00024 0.00044
Cl13 -0.00173 0.00162 -0.00014
Cl14 -0.00185 0.02831 0.01912
Cl15 0.00014 -0.00076 -0.00012
Cl16 -0.00081 0.00089 -0.00103
Cl17 -0.00442 0.02416 -0.01489
Cl18 -0.00066 -0.00085 0.00053
Cl19 -0.00114 -0.00025 -0.00102
Cl20 0.02820 0.01853 -0.00586
Cl21 -0.00026 -0.00038 -0.00013
Cl22 0.00003 -0.00103 -0.00041
Cl23 -0.00032 -0.00049 0.00021
Cl24 -0.00021 -0.00106 -0.00018
Cl25 -0.00157 0.02707 0.01708
Cl26 -0.00165 0.00128 -0.00015
Cl27 -0.00019 -0.00102 0.00017
Cl28 0.02454 0.01731 -0.00611
Cl29 -0.00087 -0.00085 -0.00087
Cl30 0.00042 -0.00117 -0.00006
Cl31 -0.00574 0.02236 -0.01449
Cl32 -0.00063 0.00074 -0.00075
Cl33 0.00061 -0.00110 0.00015
Cl34 -0.00001 -0.00066 0.00039
Cl35 0.00023 -0.00043 -0.00047
Cl36 -0.00014 -0.00029 0.00047
Rb1 -0.00028 0.00017 -0.00129
Rb2 0.00041 0.00072 0.00108
Rb3 -0.00027 0.00016 0.00010
Rb4 0.00034 0.00125 0.00109
V1 -0.00009 -0.00003 0.00115
V2 -0.00013 0.00038 -0.00124
V3 0.00003 -0.00019 0.00008
V4 -0.00021 0.00058 -0.00064
V5 0.00785 -0.00555 0.01005
V6 0.00055 0.00148 0.00036
V7 0.00037 -0.00072 0.00068
V8 -0.00030 0.00082 0.00025
V9 0.00729 -0.00488 0.01028
V10 -0.00020 0.00103 0.00007
V11 -0.05010 -0.13248 -0.01001
V12 -0.00020 0.00048 -0.00081
Tl1 -0.00021 0.00096 -0.00054
Tl2 -0.00011 -0.00006 -0.00102
Tl3 0.00072 0.00451 -0.00056
Tl4 0.00038 -0.00206 -0.00230
K1 0.00004 -0.00167 -0.00026
K2 -0.00136 -0.00058 0.00064
K3 0.00076 -0.00026 0.00074
K4 0.00022 0.00507 -0.00104

V11 moved by -0.00461 -0.01428 0.00000; energy -139168.410619
Cl1 0.00004 0.00014 0.00090
Cl2 0.00010 -0.00024 0.00082
Cl3 0.00013 0.00007 0.00009
Cl4 -0.00037 -0.00053 0.00126
Cl5 0.00011 -0.00017 0.00047
Cl6 0.00005 0.00028 0.00019
Cl7 0.00044 -0.00026 0.00073
Cl8 -0.00075 0.00008 0.00099
Cl9 -0.00009 -0.00008 0.00008
Cl10 0.00010 0.00029 -0.00028
Cl11 0.00028 0.00018 -0.00047
Cl12 0.00036 0.00028 -0.00066
Cl13 0.00102 -0.00174 -0.00038
Cl14 0.00164 -0.02752 -0.01833
Cl15 -0.00038 0.00061 -0.00033
Cl16 0.00000 -0.00114 0.00093
Cl17 0.00502 -0.02498 0.01462
Cl18 0.00015 0.00061 -0.00099
Cl19 0.00049 0.00010 0.00076
Cl20 -0.02669 -0.01843 0.00484
Cl21 -0.00022 0.00080 -0.00026
Cl22 -0.00033 0.00135 -0.00039
Cl23 -0.00017 0.00007 -0.00025
Cl24 0.00019 0.00133 -0.00032
Cl25 0.00187 -0.02868 -0.01835
Cl26 0.00145 -0.00169 0.00025
Cl27 0.00033 0.00145 -0.00006
Cl28 -0.02596 -0.01820 0.00571
Cl29 0.00114 0.00049 0.00109
Cl30 -0.00029 0.00182 -0.00005
Cl31 0.00535 -0.02240 0.01404
Cl32 0.00018 -0.00097 0.00164
Cl33 -0.00045 0.00102 -0.00025
Cl34 0.00031 0.00093 -0.00065
Cl35 0.00030 0.00096 -0.00059
Cl36 0.00011 0.00059 0.00021
Rb1 0.00043 -0.00016 0.00041
Rb2 -0.00007 -0.00058 -0.00114
Rb3 -0.00017 -0.00077 0.00000
Rb4 0.00000 -0.00105 -0.00174
V1 -0.00025 0.00033 -0.00143
V2 -0.00022 -0.00001 0.00052
V3 -0.00072 0.00106 -0.00149
V4 -0.00002 -0.00063 0.00053
V5 -0.00645 0.00585 -0.00893
V6 0.00019 -0.00111 0.00052
V7 0.00001 0.00093 -0.00070
V8 0.00016 -0.00218 0.00081
V9 -0.00704 0.00562 -0.01007
V10 -0.00016 -0.00202 0.00004
V11 0.05015 0.13295 0.01044
V12 -0.00047 -0.00098 0.00017
Tl1 -0.00035 -0.00111 -0.00086
Tl2 0.00023 0.00041 0.00034
Tl3 -0.00114 -0.00458 0.00097
Tl4 0.00005 0.00292 0.00210
K1 0.00023 0.00193 0.00079
K2 0.00149 0.00074 0.00022
K3 -0.00047 0.00113 0.00010
K4 -0.00083 -0.00512 0.00138

V11 moved by 0.00334 0.00525 0.01365; energy -139168.410464
Cl1 0.00004 -0.00052 -0.00101
Cl2 0.00016 -0.00069 -0.00094
Cl3 0.00017 0.00003 -0.00041
Cl4 0.00085 -0.00065 -0.00099
Cl5 -0.00013 -0.00001 -0.00082
Cl6 -0.00004 -0.00009 -0.00031
Cl7 0.00006 -0.00023 -0.00075
Cl8 0.00080 -0.00020 -0.00172
Cl9 0.00008 0.00058 -0.00041
Cl10 0.00010 0.00062 -0.00082
Cl11 0.00059 0.00058 0.00050
Cl12 0.00051 0.00051 -0.00120
Cl13 -0.00258 0.00065 -0.00029
Cl14 -0.00339 0.02951 0.03475
Cl15 -0.00076 0.00058 -0.00002
Cl16 -0.00145 -0.00002 -0.00225
Cl17 0.01205 -0.01086 0.02511
Cl18 -0.00011 0.00013 -0.00009
Cl19 -0.00171 -0.00146 -0.00036
Cl20 0.00709 0.00497 0.00877
Cl21 -0.00033 -0.00003 -0.00039
Cl22 -0.00001 -0.00130 -0.00005
Cl23 -0.00035 -0.00009 -0.00066
Cl24 -0.00009 -0.00038 0.00039
Cl25 -0.00318 0.02762 0.03101
Cl26 -0.00218 0.00020 0.00006
Cl27 -0.00020 -0.00070 0.00052
Cl28 0.00689 0.00482 0.00752
Cl29 -0.00152 -0.00184 -0.00044
Cl30 0.00063 -0.00068 0.00086
Cl31 0.01029 -0.01003 0.02228
Cl32 -0.00103 -0.00018 -0.00188
Cl33 0.00037 0.00032 0.00096
Cl34 -0.00034 -0.00002 0.00046
Cl35 0.00018 -0.00003 0.00017
Cl36 -0.00010 0.00003 0.00033
Rb1 0.00075 -0.00092 0.00091
Rb2 0.00040 0.00107 0.00203
Rb3 -0.00030 -0.00016 0.00067
Rb4 0.00033 0.00174 0.00197
V1 0.00016 0.00062 0.00233
V2 -0.00004 -0.00018 0.00084
V3 0.00043 0.00087 0.00098
V4 -0.00030 -0.00035 0.00094
V5 0.01720 0.00390 0.01051
V6 0.00105 0.00060 0.00043
V7 0.00092 0.00033 0.00166
V8 -0.00045 -0.00036 -0.00157
V9 0.01591 0.00431 0.01021
V10 -0.00006 0.00011 -0.00049
V11 -0.05281 -0.05309 -0.14598
V12 -0.00053 -0.00028 -0.00029
Tl1 -0.00016 0.00070 -0.00024
Tl2 0.00049 -0.00053 0.00087
Tl3 0.00060 0.00268 -0.00293
Tl4 -0.00285 -0.00202 0.00254
K1 -0.00122 -0.00101 0.00320
K2 -0.00106 -0.00004 -0.00217
K3 0.00111 0.00005 -0.00155
K4 -0.00086 0.00080 -0.00274

V11 moved by -0.00334 -0.00525 -0.01365; energy -139168.410455
Cl1 0.00004 0.00064 0.00170
Cl2 0.00014 0.00022 0.00153
Cl3 0.00012 -0.00010 0.00099
Cl4 -0.00036 0.00004 0.00177
Cl5 0.00033 0.00021 0.00111
Cl6 -0.00002 0.00002 0.00091
Cl7 0.00029 0.00009 0.00164
Cl8 -0.00068 0.00047 0.00157
Cl9 -0.00012 -0.00080 0.00103
Cl10 0.00036 -0.00048 0.00113
Cl11 -0.00030 -0.00080 0.00032
Cl12 0.00005 -0.00047 0.00097
Cl13 0.00186 -0.00077 -0.00023
Cl14 0.00308 -0.02735 -0.03297
Cl15 0.00052 -0.00073 -0.00043
Cl16 0.00064 -0.00023 0.00214
Cl17 -0.01132 0.00954 -0.02521
Cl18 -0.00041 -0.00038 -0.00036
Cl19 0.00106 0.00130 0.00009
Cl20 -0.00736 -0.00537 -0.00956
Cl21 -0.00015 0.00045 0.00000
Cl22 -0.00029 0.00161 -0.00074
Cl23 -0.00014 -0.00032 0.00062
Cl24 0.00007 0.00065 -0.00090
Cl25 0.00360 -0.03061 -0.03326
Cl26 0.00198 -0.00062 0.00004
Cl27 0.00035 0.00114 -0.00041
Cl28 -0.00661 -0.00521 -0.00808
Cl29 0.00179 0.00149 0.00066
Cl30 -0.00050 0.00133 -0.00097
Cl31 -0.01080 0.01050 -0.02291
Cl32 0.00057 -0.00005 0.00278
Cl33 -0.00021 -0.00040 -0.00107
Cl34 0.00065 0.00028 -0.00072
Cl35 0.00034 0.00056 -0.00124
Cl36 0.00007 0.00027 0.00035
Rb1 -0.00060 0.00093 -0.00180
Rb2 -0.00006 -0.00092 -0.00209
Rb3 -0.00014 -0.00046 -0.00058
Rb4 0.00001 -0.00154 -0.00261
V1 -0.00050 -0.00032 -0.00261
V2 -0.00031 0.00054 -0.00155
V3 -0.00112 0.00000 -0.00239
V4 0.00007 0.00031 -0.00105
V5 -0.01557 -0.00352 -0.00918
V6 -0.00031 -0.00024 0.00045
V7 -0.00054 -0.00012 -0.00168
V8 0.00031 -0.00100 0.00263
V9 -0.01590 -0.00366 -0.01022
V10 -0.00030 -0.00109 0.00060
V11 0.05296 0.05353 0.14641
V12 -0.00014 -0.00021 -0.00034
Tl1 -0.00040 -0.00085 -0.00116
Tl2 -0.00037 0.00088 -0.00155
Tl3 -0.00104 -0.00278 0.00334
Tl4 0.00330 0.00289 -0.00275
K1 0.00148 0.00126 -0.00264
K2 0.00119 0.00020 0.00302
K3 -0.00083 0.00083 0.00240
K4 0.00024 -0.00079 0.00307

V12 moved by 0.01500 -0.00001 -0.00005; energy -139168.410589
Cl1 -0.00032 0.00033 0.00043
Cl2 0.00026 -0.00044 0.00025
Cl3 -0.00195 0.00067 0.00002
Cl4 0.00000 -0.00063 0.00042
Cl5 0.00011 -0.00042 0.00089
Cl6 0.01546 -0.00963 0.01269
Cl7 0.00022 -0.00015 0.00036
Cl8 0.00001 0.00008 -0.00013
Cl9 0.01096 -0.00498 -0.00364
Cl10 -0.00019 -0.00103 -0.00074
Cl11 0.04201 0.01395 -0.00642
Cl12 0.00042 -0.00022 -0.00144
Cl13 -0.00023 -0.00008 -0.00029
Cl14 -0.00015 -0.00019 -0.00025
Cl15 -0.00021 -0.00020 -0.00051
Cl16 0.00003 0.00019 -0.00075
Cl17 0.00022 -0.00030 -0.00050
Cl18 -0.00042 -0.00014 -0.00043
Cl19 0.00016 -0.00017 -0.00007
Cl20 0.00060 -0.00002 -0.00031
Cl21 -0.00029 0.00012 -0.00044
Cl22 -0.00052 0.00029 -0.00054
Cl23 -0.00028 -0.00029 -0.00006
Cl24 -0.00011 0.00015 -0.00051
Cl25 0.00004 -0.00052 0.00012
Cl26 -0.00007 0.00027 0.00025
Cl27 0.01000 -0.00499 -0.00438
Cl28 -0.00009 -0.00030 -0.00022
Cl29 -0.00005 -0.00044 0.00015
Cl30 -0.00071 -0.00092 -0.00083
Cl31 -0.00077 -0.00096 0.00043
Cl32 -0.00040 -0.00009 0.00050
Cl33 -0.00226 0.00053 -0.00051
Cl34 0.01423 -0.00901 0.01014
Cl35 0.00018 -0.00012 -0.00208
Cl36 0.04042 0.01389 -0.00842
Rb1 0.00406 -0.00288 -0.00138
Rb2 0.00025 0.00004 0.00004
Rb3 -0.00040 -0.00020 0.00029
Rb4 -0.00161 0.00121 -0.00090
V1 0.00017 0.00052 -0.00005
V2 0.00510 0.00504 0.01310
V3 -0.00022 0.00018 -0.00112
V4 0.00071 -0.00006 0.00049
V5 0.00050 0.00015 0.00091
V6 0.00067 0.00025 0.00065
V7 -0.00044 0.00030 -0.00015
V8 0.00083 -0.00065 0.00123
V9 0.00057 0.00072 0.00031
V10 0.00555 0.00514 0.01409
V11 -0.00023 0.00044 0.00001
V12 -0.14582 -0.00689 -0.01787
Tl1 0.00653 -0.00151 -0.00097
Tl2 -0.00123 0.00040 -0.00102
Tl3 -0.00116 0.00035 -0.00333
Tl4 -0.00142 0.00305 -0.00004
K1 0.00058 -0.00009 0.00056
K2 0.00095 -0.00051 0.00122
K3 0.00025 0.00061 0.00053
K4 -0.00041 0.00015 0.00024

V12 moved by -0.01500 0.00001 0.00005; energy -139168.410599
Cl1 0.00039 -0.00021 0.00026
Cl2 0.00003 -0.00003 0.00034
Cl3 0.00224 -0.00075 0.00057
Cl4 0.00048 0.00002 0.00036
Cl5 0.00008 0.00061 -0.00060
Cl6 -0.01562 0.00986 -0.01252
Cl7 0.00013 0.00000 0.00053
Cl8 0.00011 0.00020 -0.00001
Cl9 -0.01108 0.00494 0.00444
Cl10 0.00066 0.00118 0.00105
Cl11 -0.04516 -0.01573 0.00772
Cl12 0.00014 0.00027 0.00122
Cl13 -0.00048 -0.00005 -0.00022
Cl14 0.00012 -0.00007 -0.00030
Cl15 -0.00004 0.00005 0.00006
Cl16 -0.00084 -0.00044 0.00066
Cl17 0.00005 -0.00029 -0.00025
Cl18 -0.00009 -0.00010 -0.00002
Cl19 -0.00080 0.00003 -0.00019
Cl20 -0.00069 -0.00030 -0.00048
Cl21 -0.00018 0.00031 0.00005
Cl22 0.00023 0.00002 -0.00025
Cl23 -0.00021 -0.00012 0.00003
Cl24 0.00008 0.00012 0.00000
Cl25 0.00006 -0.00005 -0.00007
Cl26 -0.00014 -0.00069 -0.00016
Cl27 -0.00976 0.00526 0.00430
Cl28 0.00022 -0.00016 -0.00037
Cl29 0.00032 0.00008 0.00007
Cl30 0.00084 0.00156 0.00072
Cl31 0.00072 0.00073 -0.00042
Cl32 -0.00005 -0.00014 0.00038
Cl33 0.00240 -0.00061 0.00041
Cl34 -0.01380 0.00898 -0.00998
Cl35 0.00034 0.00066 0.00100
Cl36 -0.03715 -0.01209 0.00859
Rb1 -0.00386 0.00286 0.00049
Rb2 0.00009 0.00011 -0.00009
Rb3 -0.00003 -0.00042 -0.00019
Rb4 0.00194 -0.00100 0.00025
V1 -0.00051 -0.00022 -0.00023
V2 -0.00555 -0.00472 -0.01397
V3 -0.00046 0.00069 -0.00029
V4 -0.00094 0.00002 -0.00061
V5 0.00085 0.00014 0.00016
V6 0.00008 0.00011 0.00023
V7 0.00082 -0.00009 0.00013
V8 -0.00096 -0.00071 -0.00017
V9 -0.00027 0.00003 -0.00005
V10 -0.00579 -0.00607 -0.01381
V11 0.00036 -0.00004 0.00047
V12 0.14526 0.00643 0.01726
Tl1 -0.00713 0.00136 -0.00043
Tl2 0.00135 -0.00006 0.00033
Tl3 0.00073 -0.00046 0.00376
Tl4 0.00186 -0.00219 -0.00016
K1 -0.00030 0.00035 -0.00003
K2 -0.00081 0.00067 -0.00037
K3 0.00003 0.00027 0.00031
K4 -0.00021 -0.00013 0.00008

V12 moved by 0.00461 0.01428 0.00000; energy -139168.410643
Cl1 0.00033 -0.00064 0.00041
Cl2 0.00009 -0.00078 0.00041
Cl3 -0.00110 0.00171 0.00042
Cl4 0.00007 -0.00142 0.00046
Cl5 -0.00002 -0.00025 0.00088
Cl6 -0.00485 0.02335 -0.01382
Cl7 0.00036 -0.00122 0.00044
Cl8 0.00001 -0.00008 0.00012
Cl9 -0.00162 0.02684 0.01754
Cl10 -0.00057 -0.00011 -0.00079
Cl11 0.02624 0.01854 -0.00451
Cl12 0.00004 0.00102 -0.00104
Cl13 -0.00031 -0.00006 -0.00008
Cl14 0.00004 -0.00011 -0.00010
Cl15 -0.00009 -0.00006 -0.00066
Cl16 -0.00060 -0.00021 0.00046
Cl17 0.00007 -0.00062 -0.00030
Cl18 -0.00036 0.00000 -0.00054
Cl19 -0.00021 -0.00024 0.00028
Cl20 -0.00024 -0.00036 0.00047
Cl21 -0.00023 0.00023 -0.00073
Cl22 -0.00044 0.00041 -0.00068
Cl23 0.00032 0.00004 -0.00100
Cl24 0.00069 0.00041 -0.00122
Cl25 -0.00020 -0.00153 0.00012
Cl26 0.00052 -0.00123 0.00015
Cl27 -0.00178 0.02758 0.01728
Cl28 0.00000 -0.00067 -0.00021
Cl29 0.00037 -0.00180 0.00015
Cl30 -0.00086 -0.00020 -0.00090
Cl31 -0.00020 -0.00092 0.00050
Cl32 -0.00024 -0.00084 0.00049
Cl33 -0.00137 0.00159 -0.00034
Cl34 -0.00421 0.02046 -0.01248
Cl35 -0.00017 0.00120 -0.00176
Cl36 0.02517 0.01792 -0.00587
Rb1 -0.00116 -0.00072 -0.00015
Rb2 0.00014 0.00046 0.00003
Rb3 -0.00001 0.00027 0.00120
Rb4 0.00072 0.00519 -0.00172
V1 -0.00004 0.00128 -0.00022
V2 0.00672 -0.00534 0.00905
V3 -0.00066 0.00194 -0.00101
V4 0.00015 -0.00078 0.00063
V5 0.00076 0.00028 -0.00029
V6 0.00051 0.00000 0.00171
V7 0.00009 0.00053 -0.00055
V8 0.00026 -0.00140 0.00132
V9 0.00010 0.00197 0.00021
V10 0.00728 -0.00546 0.01016
V11 0.00021 0.00093 -0.00018
V12 -0.05136 -0.12914 -0.01126
Tl1 0.00110 -0.00082 -0.00031
Tl2 -0.00012 -0.00227 -0.00081
Tl3 0.00001 -0.00273 -0.00197
Tl4 0.00112 0.00510 -0.00081
K1 -0.00004 0.00005 -0.00028
K2 -0.00036 0.00021 -0.00045
K3 0.00014 0.00117 0.00052
K4 -0.00010 0.00131 0.00164

V12 moved by -0.00461 -0.01428 0.00000; energy -139168.410653
Cl1 -0.00025 0.00076 0.00029
Cl2 0.00020 0.00031 0.00018
Cl3 0.00139 -0.00179 0.00016
Cl4 0.00041 0.00081 0.00032
Cl5 0.00022 0.00044 -0.00059
Cl6 0.00448 -0.02322 0.01397
Cl7 -0.00001 0.00107 0.00046
Cl8 0.00011 0.00036 -0.00027
Cl9 0.00177 -0.02810 -0.01825
Cl10 0.00104 0.00026 0.00110
Cl11 -0.02759 -0.01923 0.00554
Cl12 0.00052 -0.00097 0.00083
Cl13 -0.00039 -0.00007 -0.00044
Cl14 -0.00006 -0.00016 -0.00045
Cl15 -0.00015 -0.00009 0.00021
Cl16 -0.00021 -0.00003 -0.00055
Cl17 0.00020 0.00002 -0.00045
Cl18 -0.00015 -0.00024 0.00008
Cl19 -0.00044 0.00009 -0.00054
Cl20 0.00015 0.00005 -0.00126
Cl21 -0.00025 0.00019 0.00034
Cl22 0.00015 -0.00010 -0.00011
Cl23 -0.00081 -0.00045 0.00097
Cl24 -0.00072 -0.00014 0.00072
Cl25 0.00030 0.00096 -0.00007
Cl26 -0.00074 0.00082 -0.00006
Cl27 0.00174 -0.02611 -0.01588
Cl28 0.00014 0.00022 -0.00038
Cl29 -0.00010 0.00144 0.00007
Cl30 0.00099 0.00085 0.00079
Cl31 0.00015 0.00068 -0.00048
Cl32 -0.00021 0.00061 0.00039
Cl33 0.00152 -0.00167 0.00023
Cl34 0.00480 -0.02035 0.01261
Cl35 0.00070 -0.00067 0.00069
Cl36 -0.02361 -0.01716 0.00632
Rb1 0.00132 0.00074 -0.00073
Rb2 0.00020 -0.00032 -0.00008
Rb3 -0.00042 -0.00088 -0.00110
Rb4 -0.00038 -0.00491 0.00105
V1 -0.00030 -0.00098 -0.00006
V2 -0.00710 0.00569 -0.00981
V3 -0.00003 -0.00107 -0.00041
V4 -0.00038 0.00074 -0.00074
V5 0.00059 0.00000 0.00137
V6 0.00024 0.00037 -0.00084
V7 0.00029 -0.00033 0.00053
V8 -0.00040 0.00004 -0.00027
V9 0.00019 -0.00122 0.00004
V10 -0.00759 0.00449 -0.00999
V11 -0.00009 -0.00052 0.00066
V12 0.05078 0.12855 0.01075
Tl1 -0.00167 0.00067 -0.00109
Tl2 0.00024 0.00262 0.00013
Tl3 -0.00044 0.00262 0.00238
Tl4 -0.00070 -0.00427 0.00061
K1 0.00032 0.00020 0.00082
K2 0.00050 -0.00005 0.00131
K3 0.00013 -0.00030 0.00032
K4 -0.00051 -0.00130 -0.00133

V12 moved by 0.00334 0.00525 0.01365; energy -139168.410490
Cl1 -0.00056 0.00062 0.00072
Cl2 0.00004 -0.00048 0.00012
Cl3 -0.00201 0.00080 0.00057
Cl4 0.00019 -0.00074 0.00096
Cl5 0.00027 0.00051 0.00040
Cl6 0.01110 -0.00941 0.02450
Cl7 0.00034 -0.00152 0.00072
Cl8 0.00005 0.00018 -0.00073
Cl9 -0.00309 0.02691 0.03175
Cl10 -0.00112 -0.00128 -0.00016
Cl11 0.00765 0.00541 0.00928
Cl12 -0.00046 0.00004 -0.00212
Cl13 -0.00028 0.00044 -0.00107
Cl14 0.00002 0.00051 -0.00088
Cl15 -0.00010 -0.00100 -0.00182
Cl16 -0.00022 0.00053 -0.00107
Cl17 0.00005 -0.00026 -0.00095
Cl18 -0.00025 -0.00034 -0.00125
Cl19 -0.00048 0.00059 -0.00117
Cl20 0.00036 0.00058 -0.00033
Cl21 -0.00022 -0.00027 -0.00143
Cl22 -0.00020 -0.00006 -0.00161
Cl23 0.00036 -0.00049 -0.00143
Cl24 0.00072 -0.00019 -0.00166
Cl25 -0.00019 -0.00119 0.00051
Cl26 0.00020 0.00013 0.00104
Cl27 -0.00340 0.02902 0.03123
Cl28 0.00007 -0.00033 -0.00032
Cl29 0.00072 -0.00101 0.00103
Cl30 -0.00173 -0.00116 -0.00032
Cl31 -0.00051 -0.00027 0.00063
Cl32 -0.00031 -0.00041 0.00109
Cl33 -0.00211 0.00019 0.00016
Cl34 0.01015 -0.00912 0.02144
Cl35 -0.00064 0.00016 -0.00291
Cl36 0.00593 0.00488 0.00795
Rb1 -0.00092 -0.00015 -0.00292
Rb2 0.00010 0.00022 0.00061
Rb3 -0.00002 0.00066 0.00210
Rb4 -0.00031 0.00087 -0.00305
V1 0.00045 0.00056 -0.00006
V2 0.01528 0.00370 0.00934
V3 -0.00072 0.00079 -0.00272
V4 0.00067 0.00027 0.00152
V5 0.00096 -0.00038 0.00173
V6 0.00063 0.00080 0.00282
V7 0.00000 -0.00042 0.00090
V8 0.00067 -0.00015 0.00218
V9 0.00024 0.00093 -0.00037
V10 0.01602 0.00389 0.00998
V11 -0.00015 0.00010 0.00029
V12 -0.05153 -0.05365 -0.14142
Tl1 0.00147 -0.00070 -0.00340
Tl2 -0.00191 -0.00140 0.00323
Tl3 -0.00359 -0.00257 0.00318
Tl4 0.00102 0.00322 -0.00316
K1 0.00049 -0.00039 0.00119
K2 0.00085 -0.00086 0.00188
K3 0.00020 0.00090 0.00075
K4 -0.00011 0.00179 0.00253

V12 moved by -0.00334 -0.00525 -0.01365; energy -139168.410503
Cl1 0.00064 -0.00050 -0.00002
Cl2 0.00026 0.00001 0.00047
Cl3 0.00230 -0.00089 0.00001
Cl4 0.00029 0.00013 -0.00018
Cl5 -0.00007 -0.00032 -0.00011
Cl6 -0.01164 0.01005 -0.02458
Cl7 0.00001 0.00138 0.00017
Cl8 0.00007 0.00009 0.00058
Cl9 0.00336 -0.02950 -0.03342
Cl10 0.00159 0.00144 0.00047
Cl11 -0.00722 -0.00556 -0.00844
Cl12 0.00101 0.00000 0.00191
Cl13 -0.00042 -0.00057 0.00056
Cl14 -0.00005 -0.00077 0.00033
Cl15 -0.00014 0.00085 0.00137
Cl16 -0.00058 -0.00077 0.00097
Cl17 0.00023 -0.00033 0.00020
Cl18 -0.00027 0.00010 0.00080
Cl19 -0.00017 -0.00074 0.00091
Cl20 -0.00046 -0.00090 -0.00046
Cl21 -0.00025 0.00069 0.00105
Cl22 -0.00010 0.00038 0.00081
Cl23 -0.00084 0.00008 0.00140
Cl24 -0.00075 0.00046 0.00116
Cl25 0.00029 0.00061 -0.00046
Cl26 -0.00041 -0.00054 -0.00094
Cl27 0.00325 -0.02626 -0.02893
Cl28 0.00007 -0.00013 -0.00027
Cl29 -0.00044 0.00065 -0.00081
Cl30 0.00186 0.00180 0.00020
Cl31 0.00046 0.00004 -0.00061
Cl32 -0.00014 0.00018 -0.00021
Cl33 0.00226 -0.00026 -0.00027
Cl34 -0.00936 0.00871 -0.02100
Cl35 0.00117 0.00037 0.00184
Cl36 -0.00610 -0.00465 -0.00728
Rb1 0.00108 0.00016 0.00204
Rb2 0.00024 -0.00007 -0.00066
Rb3 -0.00042 -0.00127 -0.00200
Rb4 0.00066 -0.00066 0.00240
V1 -0.00079 -0.00026 -0.00022
V2 -0.01589 -0.00342 -0.01030
V3 0.00004 0.00008 0.00130
V4 -0.00090 -0.00032 -0.00164
V5 0.00039 0.00067 -0.00066
V6 0.00012 -0.00043 -0.00194
V7 0.00038 0.00063 -0.00092
V8 -0.00081 -0.00121 -0.00113
V9 0.00005 -0.00018 0.00062
V10 -0.01610 -0.00478 -0.00962
V11 0.00028 0.00030 0.00018
V12 0.05084 0.05317 0.14083
Tl1 -0.00204 0.00054 0.00200
Tl2 0.00204 0.00175 -0.00393
Tl3 0.00315 0.00245 -0.00275
Tl4 -0.00058 -0.00235 0.00297
K1 -0.00021 0.00064 -0.00065
K2 -0.00071 0.00102 -0.00102
K3 0.00008 -0.00003 0.00009
K4 -0.00051 -0.00177 -0.00221

Tl1 moved by 0.01500 -0.00001 -0.00005; energy -139168.411579
Cl1 0.00174 -0.00072 0.00070
Cl2 -0.00004 -0.00008 0.00021
Cl3 0.00139 0.00025 0.00080
Cl4 0.00225 0.00041 -0.00043
Cl5 -0.00032 0.00067 -0.00096
Cl6 -0.00101 0.00189 0.00004
Cl7 0.00071 -0.00011 0.00050
Cl8 0.00029 0.00018 -0.00008
Cl9 -0.00099 0.00021 0.00014
Cl10 0.00052 0.00029 0.00038
Cl11 0.00011 0.00001 0.00044
Cl12 0.00050 0.00020 0.00033
Cl13 -0.00044 -0.00012 -0.00033
Cl14 0.00006 -0.00019 -0.00028
Cl15 0.00019 0.00019 0.00035
Cl16 -0.00081 -0.00025 0.00032
Cl17 0.00005 -0.00014 -0.00031
Cl18 -0.00027 -0.00007 -0.00026
Cl19 -0.00051 -0.00011 -0.00016
Cl20 -0.00013 -0.00015 -0.00043
Cl21 -0.00028 0.00022 -0.00014
Cl22 0.00028 0.00008 0.00000
Cl23 -0.00024 -0.00016 -0.00002
Cl24 0.00086 0.00045 -0.00090
Cl25 -0.00072 -0.00009 -0.00012
Cl26 0.00041 -0.00084 0.00008
Cl27 -0.00321 0.00107 -0.00055
Cl28 -0.00013 -0.00050 -0.00073
Cl29 0.00249 0.00132 0.00177
Cl30 0.00064 -0.00015 0.00115
Cl31 -0.00010 -0.00052 -0.00013
Cl32 -0.00039 -0.00060 0.00074
Cl33 0.00114 -0.00006 0.00056
Cl34 -0.00093 -0.00044 -0.00008
Cl35 -0.00020 0.00001 0.00023
Cl36 0.00030 0.00009 0.00196
Rb1 -0.00016 0.00147 -0.00020
Rb2 0.00027 0.00034 -0.00036
Rb3 -0.00016 -0.00036 -0.00024
Rb4 0.00328 0.00007 -0.00027
V1 -0.00176 -0.00046 0.00120
V2 -0.00105 -0.00253 -0.00237
V3 -0.00312 0.00223 -0.00148
V4 -0.00024 0.00035 0.00015
V5 0.00073 0.00013 0.00036
V6 0.00005 0.00002 0.00069
V7 0.00076 -0.00023 0.00041
V8 -0.00153 -0.00050 -0.00164
V9 0.00163 0.00263 0.00053
V10 0.00448 0.00114 -0.00349
V11 0.00032 0.00020 0.00031
V12 0.00648 -0.00103 0.00024
Tl1 -0.01380 -0.00514 0.00011
Tl2 0.00112 0.00011 -0.00062
Tl3 -0.00054 -0.00038 0.00105
Tl4 0.00057 -0.00068 -0.00014
K1 -0.00030 -0.00003 -0.00008
K2 0.00014 0.00061 0.00026
K3 -0.00080 -0.00008 0.00049
K4 0.00053 -0.00015 0.00027

Tl1 moved by -0.01500 0.00001 0.00005; energy -139168.411586
Cl1 -0.00165 0.00087 -0.00002
Cl2 0.00033 -0.00040 0.00038
Cl3 -0.00108 -0.00036 -0.00024
Cl4 -0.00181 -0.00095 0.00119
Cl5 0.00050 -0.00047 0.00125
Cl6 0.00108 -0.00196 0.00049
Cl7 -0.00037 -0.00003 0.00039
Cl8 -0.00017 0.00009 -0.00007
Cl9 0.00096 -0.00041 0.00048
Cl10 -0.00005 -0.00014 -0.00008
Cl11 0.00025 -0.00029 0.00038
Cl12 0.00007 -0.00016 -0.00055
Cl13 -0.00027 -0.00001 -0.00018
Cl14 -0.00008 -0.00008 -0.00027
Cl15 -0.00043 -0.00034 -0.00080
Cl16 0.00001 0.00000 -0.00041
Cl17 0.00022 -0.00045 -0.00044
Cl18 -0.00025 -0.00018 -0.00019
Cl19 -0.00013 -0.00004 -0.00009
Cl20 0.00004 -0.00017 -0.00036
Cl21 -0.00019 0.00020 -0.00025
Cl22 -0.00058 0.00023 -0.00079
Cl23 -0.00025 -0.00025 -0.00002
Cl24 -0.00089 -0.00018 0.00040
Cl25 0.00082 -0.00049 0.00018
Cl26 -0.00062 0.00043 0.00002
Cl27 0.00336 -0.00063 0.00063
Cl28 0.00027 0.00005 0.00014
Cl29 -0.00214 -0.00150 -0.00149
Cl30 -0.00059 0.00082 -0.00121
Cl31 0.00005 0.00029 0.00014
Cl32 -0.00006 0.00037 0.00014
Cl33 -0.00102 -0.00003 -0.00064
Cl34 0.00123 0.00072 -0.00019
Cl35 0.00071 0.00052 -0.00131
Cl36 -0.00064 0.00009 -0.00134
Rb1 0.00032 -0.00147 -0.00069
Rb2 0.00007 -0.00020 0.00031
Rb3 -0.00027 -0.00026 0.00034
Rb4 -0.00294 0.00017 -0.00039
V1 0.00144 0.00075 -0.00147
V2 0.00065 0.00288 0.00165
V3 0.00243 -0.00139 0.00006
V4 0.00000 -0.00037 -0.00024
V5 0.00062 0.00015 0.00071
V6 0.00070 0.00035 0.00018
V7 -0.00038 0.00045 -0.00044
V8 0.00142 -0.00088 0.00268
V9 -0.00134 -0.00190 -0.00028
V10 -0.00484 -0.00217 0.00368
V11 -0.00020 0.00021 0.00017
V12 -0.00718 0.00047 -0.00086
Tl1 0.01348 0.00502 -0.00153
Tl2 -0.00098 0.00024 -0.00008
Tl3 0.00009 0.00027 -0.00063
Tl4 -0.00014 0.00154 -0.00006
K1 0.00056 0.00028 0.00062
K2 0.00001 -0.00044 0.00060
K3 0.00109 0.00095 0.00035
K4 -0.00115 0.00018 0.00006

Tl1 moved by 0.00461 0.01428 0.00000; energy -139168.411515
Cl1 0.00108 0.00022 0.00147
Cl2 0.00072 -0.00041 0.00101
Cl3 0.00152 0.00020 0.00044
Cl4 0.00116 -0.00068 0.00154
Cl5 0.00069 0.00165 0.00046
Cl6 0.00006 0.00241 -0.00008
Cl7 0.00073 -0.00170 0.00147
Cl8 0.00044 0.00013 0.00098
Cl9 0.00036 -0.00086 -0.00028
Cl10 0.00045 -0.00133 0.00016
Cl11 0.00178 0.00007 0.00010
Cl12 0.00093 -0.00002 -0.00094
Cl13 -0.00030 0.00004 -0.00031
Cl14 -0.00003 -0.00056 -0.00016
Cl15 -0.00004 0.00023 -0.00028
Cl16 -0.00071 0.00021 0.00030
Cl17 0.00008 -0.00022 -0.00065
Cl18 -0.00047 0.00002 -0.00103
Cl19 -0.00010 -0.00055 0.00052
Cl20 -0.00008 -0.00071 -0.00046
Cl21 -0.00035 -0.00015 -0.00054
Cl22 0.00002 0.00019 0.00020
Cl23 -0.00070 -0.00069 -0.00040
Cl24 0.00046 0.00114 -0.00119
Cl25 -0.00070 -0.00104 -0.00061
Cl26 0.00039 -0.00223 -0.00039
Cl27 -0.00119 0.00192 0.00060
Cl28 -0.00036 -0.00090 -0.00130
Cl29 0.00332 0.00273 0.00277
Cl30 0.00071 0.00292 -0.00021
Cl31 -0.00034 -0.00199 0.00000
Cl32 -0.00127 -0.00160 0.00101
Cl33 0.00002 0.00228 0.00099
Cl34 -0.00006 -0.00051 0.00047
Cl35 -0.00011 0.00076 0.00023
Cl36 -0.00009 0.00101 0.00164
Rb1 0.00096 0.00317 -0.00033
Rb2 0.00056 0.00100 -0.00104
Rb3 -0.00042 0.00038 -0.00031
Rb4 0.00139 -0.00155 -0.00082
V1 -0.00248 0.00063 -0.00330
V2 -0.00331 0.00142 0.00216
V3 -0.00011 0.00732 -0.00293
V4 -0.00010 0.00224 0.00211
V5 0.00066 0.00038 0.00032
V6 0.00038 0.00017 0.00122
V7 -0.00001 -0.00014 -0.00051
V8 -0.00034 -0.00340 -0.00080
V9 0.00238 0.00532 0.00132
V10 0.00325 -0.00224 -0.00296
V11 0.00046 0.00113 0.00064
V12 0.00039 -0.00076 -0.00036
Tl1 -0.00938 -0.02069 -0.00348
Tl2 0.00025 -0.00065 0.00035
Tl3 -0.00122 0.00037 -0.00163
Tl4 -0.00079 0.00382 -0.00026
K1 -0.00011 -0.00134 0.00018
K2 0.00026 0.00120 -0.00022
K3 -0.00065 0.00083 0.00218
K4 0.00003 -0.00063 0.00093

Tl1 moved by -0.00461 -0.01428 0.00000; energy -139168.411522
Cl1 -0.00097 -0.00001 -0.00083
Cl2 -0.00042 -0.00006 -0.00041
Cl3 -0.00125 -0.00039 -0.00001
Cl4 -0.00070 0.00018 -0.00077
Cl5 -0.00050 -0.00143 -0.00019
Cl6 -0.00008 -0.00250 0.00067
Cl7 -0.00037 0.00154 -0.00057
Cl8 -0.00032 0.00014 -0.00112
Cl9 -0.00040 0.00064 0.00089
Cl10 0.00001 0.00147 0.00015
Cl11 -0.00145 -0.00043 0.00073
Cl12 -0.00038 0.00006 0.00072
Cl13 -0.00040 -0.00017 -0.00020
Cl14 0.00001 0.00029 -0.00040
Cl15 -0.00020 -0.00038 -0.00017
Cl16 -0.00010 -0.00046 -0.00040
Cl17 0.00019 -0.00037 -0.00011
Cl18 -0.00004 -0.00026 0.00058
Cl19 -0.00054 0.00040 -0.00078
Cl20 -0.00002 0.00039 -0.00033
Cl21 -0.00013 0.00058 0.00016
Cl22 -0.00032 0.00012 -0.00099
Cl23 0.00021 0.00028 0.00037
Cl24 -0.00048 -0.00086 0.00070
Cl25 0.00078 0.00046 0.00065
Cl26 -0.00059 0.00180 0.00048
Cl27 0.00135 -0.00149 -0.00049
Cl28 0.00049 0.00044 0.00071
Cl29 -0.00277 -0.00271 -0.00236
Cl30 -0.00060 -0.00227 0.00013
Cl31 0.00028 0.00175 0.00001
Cl32 0.00080 0.00136 -0.00011
Cl33 0.00009 -0.00249 -0.00098
Cl34 0.00037 0.00076 -0.00073
Cl35 0.00064 -0.00024 -0.00129
Cl36 -0.00010 -0.00078 -0.00097
Rb1 -0.00082 -0.00317 -0.00057
Rb2 -0.00023 -0.00086 0.00098
Rb3 -0.00002 -0.00100 0.00041
Rb4 -0.00104 0.00173 0.00016
V1 0.00212 -0.00034 0.00299
V2 0.00298 -0.00103 -0.00288
V3 -0.00058 -0.00635 0.00146
V4 -0.00013 -0.00228 -0.00222
V5 0.00069 -0.00009 0.00076
V6 0.00036 0.00020 -0.00035
V7 0.00039 0.00033 0.00050
V8 0.00020 0.00206 0.00183
V9 -0.00206 -0.00453 -0.00106
V10 -0.00361 0.00129 0.00307
V11 -0.00033 -0.00072 -0.00016
V12 -0.00107 0.00030 -0.00030
Tl1 0.00871 0.02023 0.00206
Tl2 -0.00013 0.00100 -0.00102
Tl3 0.00079 -0.00046 0.00204
Tl4 0.00122 -0.00295 0.00006
K1 0.00038 0.00158 0.00036
K2 -0.00012 -0.00103 0.00108
K3 0.00091 0.00004 -0.00133
K4 -0.00063 0.00064 -0.00060

Tl1 moved by 0.00334 0.00525 0.01365; energy -139168.411554
Cl1 -0.00022 0.00152 0.00235
Cl2 0.00002 0.00002 0.00043
Cl3 0.00213 0.00028 0.00254
Cl4 0.00078 -0.00035 0.00231
Cl5 -0.00084 0.00138 -0.00099
Cl6 0.00074 0.00016 0.00166
Cl7 0.00032 -0.00006 0.00115
Cl8 0.00010 0.00051 -0.00053
Cl9 0.00043 -0.00071 0.00069
Cl10 0.00059 -0.00133 0.00033
Cl11 0.00074 -0.00031 0.00237
Cl12 0.00099 -0.00041 -0.00115
Cl13 -0.00041 -0.00013 -0.00101
Cl14 -0.00011 -0.00005 -0.00075
Cl15 -0.00004 -0.00072 -0.00171
Cl16 -0.00036 0.00011 -0.00070
Cl17 0.00007 -0.00051 -0.00096
Cl18 -0.00076 -0.00063 -0.00172
Cl19 -0.00053 0.00027 -0.00075
Cl20 -0.00013 -0.00022 -0.00053
Cl21 -0.00052 -0.00029 -0.00142
Cl22 -0.00040 0.00052 -0.00137
Cl23 -0.00081 -0.00086 -0.00108
Cl24 -0.00031 0.00041 -0.00324
Cl25 -0.00038 -0.00096 0.00001
Cl26 0.00042 -0.00112 0.00053
Cl27 -0.00104 0.00167 0.00124
Cl28 -0.00019 -0.00070 -0.00095
Cl29 0.00286 0.00198 0.00323
Cl30 0.00104 0.00181 -0.00025
Cl31 -0.00029 -0.00065 0.00020
Cl32 -0.00050 -0.00073 0.00164
Cl33 0.00033 0.00001 0.00123
Cl34 0.00049 0.00024 0.00100
Cl35 0.00080 0.00078 -0.00109
Cl36 0.00094 0.00086 0.00303
Rb1 0.00063 0.00177 -0.00157
Rb2 0.00016 -0.00015 0.00027
Rb3 -0.00044 -0.00009 0.00071
Rb4 0.00080 -0.00093 -0.00192
V1 0.00053 -0.00185 -0.00079
V2 -0.00376 0.00342 -0.00013
V3 -0.00120 0.00177 -0.00490
V4 -0.00011 0.00315 0.00359
V5 0.00097 0.00015 0.00138
V6 0.00078 0.00059 0.00330
V7 0.00054 -0.00080 0.00126
V8 -0.00090 -0.00176 0.00408
V9 0.00127 0.00367 0.00041
V10 -0.00165 -0.00274 -0.00257
V11 0.00042 0.00064 0.00077
V12 0.00042 -0.00007 -0.00309
Tl1 -0.00440 -0.01101 -0.01312
Tl2 0.00034 0.00069 0.00105
Tl3 0.00058 -0.00140 0.00040
Tl4 0.00002 0.00156 -0.00104
K1 -0.00019 -0.00050 0.00216
K2 -0.00019 -0.00022 0.00088
K3 -0.00020 0.00198 0.00178
K4 -0.00028 0.00030 0.00133

Tl1 moved by -0.00334 -0.00525 -0.01365; energy -139168.411574
Cl1 0.00031 -0.00137 -0.00171
Cl2 0.00027 -0.00049 0.00015
Cl3 -0.00191 -0.00060 -0.00228
Cl4 -0.00030 -0.00023 -0.00155
Cl5 0.00104 -0.00119 0.00128
Cl6 -0.00077 -0.00025 -0.00109
Cl7 0.00004 -0.00009 -0.00026
Cl8 0.00001 -0.00024 0.00038
Cl9 -0.00048 0.00049 -0.00009
Cl10 -0.00014 0.00149 -0.00004
Cl11 -0.00043 0.00007 -0.00157
Cl12 -0.00045 0.00046 0.00093
Cl13 -0.00030 0.00000 0.00050
Cl14 0.00009 -0.00022 0.00021
Cl15 -0.00019 0.00057 0.00126
Cl16 -0.00044 -0.00036 0.00060
Cl17 0.00020 -0.00009 0.00020
Cl18 0.00025 0.00038 0.00128
Cl19 -0.00012 -0.00042 0.00049
Cl20 0.00004 -0.00010 -0.00025
Cl21 0.00004 0.00072 0.00103
Cl22 0.00011 -0.00019 0.00058
Cl23 0.00033 0.00046 0.00104
Cl24 0.00029 -0.00013 0.00271
Cl25 0.00047 0.00038 0.00004
Cl26 -0.00062 0.00070 -0.00043
Cl27 0.00119 -0.00123 -0.00113
Cl28 0.00033 0.00024 0.00037
Cl29 -0.00242 -0.00207 -0.00294
Cl30 -0.00095 -0.00113 0.00021
Cl31 0.00024 0.00042 -0.00018
Cl32 0.00005 0.00050 -0.00075
Cl33 -0.00021 -0.00013 -0.00127
Cl34 -0.00018 0.00002 -0.00126
Cl35 -0.00027 -0.00024 0.00003
Cl36 -0.00107 -0.00061 -0.00234
Rb1 -0.00049 -0.00176 0.00070
Rb2 0.00018 0.00029 -0.00032
Rb3 0.00001 -0.00053 -0.00061
Rb4 -0.00046 0.00112 0.00127
V1 -0.00086 0.00216 0.00053
V2 0.00348 -0.00308 -0.00054
V3 0.00049 -0.00093 0.00348
V4 -0.00011 -0.00324 -0.00374
V5 0.00038 0.00014 -0.00030
V6 -0.00005 -0.00023 -0.00241
V7 -0.00016 0.00101 -0.00128
V8 0.00073 0.00037 -0.00303
V9 -0.00097 -0.00292 -0.00015
V10 0.00133 0.00175 0.00265
V11 -0.00029 -0.00023 -0.00030
V12 -0.00111 -0.00042 0.00244
Tl1 0.00383 0.01092 0.01195
Tl2 -0.00022 -0.00034 -0.00173
Tl3 -0.00101 0.00129 0.00000
Tl4 0.00041 -0.00070 0.00084
K1 0.00047 0.00077 -0.00164
K2 0.00034 0.00039 -0.00002
K3 0.00047 -0.00109 -0.00094
K4 -0.00032 -0.00028 -0.00101

Tl2 moved by 0.01500 -0.00001 -0.00005; energy -139168.411578
Cl1 -0.00076 0.00024 0.00023
Cl2 0.00069 -0.00085 0.00033
Cl3 -0.00321 0.00068 -0.00032
Cl4 0.00009 -0.00054 -0.00009
Cl5 0.00274 0.00181 0.00191
Cl6 0.00022 -0.00046 0.00171
Cl7 0.00014 -0.00041 0.00025
Cl8 -0.00008 -0.00038 0.00026
Cl9 0.00082 -0.00037 0.00111
Cl10 -0.00086 -0.00051 0.00020
Cl11 -0.00030 -0.00035 0.00118
Cl12 0.00119 0.00020 0.00172
Cl13 0.00141 -0.00077 0.00005
Cl14 -0.00025 0.00005 -0.00040
Cl15 0.00123 0.00010 0.00028
Cl16 0.00182 0.00037 -0.00090
Cl17 -0.00029 0.00040 -0.00152
Cl18 -0.00155 0.00180 -0.00033
Cl19 0.00027 -0.00011 -0.00008
Cl20 0.00017 -0.00009 -0.00043
Cl21 -0.00131 0.00057 -0.00032
Cl22 0.00016 0.00041 -0.00003
Cl23 0.00002 -0.00087 0.00039
Cl24 0.00034 0.00038 0.00023
Cl25 -0.00010 -0.00035 -0.00005
Cl26 -0.00003 -0.00030 0.00006
Cl27 0.00030 0.00041 0.00053
Cl28 -0.00035 -0.00044 0.00011
Cl29 0.00005 -0.00012 0.00015
Cl30 0.00010 0.00033 -0.00009
Cl31 -0.00021 -0.00015 -0.00001
Cl32 -0.00033 -0.00010 0.00038
Cl33 0.00006 -0.00004 0.00000
Cl34 0.00048 0.00008 0.00024
Cl35 0.00030 0.00024 -0.00054
Cl36 0.00069 0.00034 -0.00033
Rb1 -0.00003 -0.00031 0.00032
Rb2 0.00044 -0.00074 -0.00007
Rb3 -0.00050 0.00116 0.00026
Rb4 -0.00071 -0.00037 -0.00028
V1 0.00131 0.00246 0.00035
V2 0.00426 0.00172 -0.00391
V3 -0.00014 0.00041 -0.00061
V4 0.00716 -0.00076 0.00053
V5 -0.00089 -0.00057 0.00205
V6 -0.00051 -0.00258 -0.00198
V7 -0.00279 0.00190 -0.00085
V8 -0.00028 -0.00025 0.00071
V9 0.00026 0.00039 -0.00006
V10 -0.00043 -0.00060 0.00033
V11 0.00069 -0.00018 0.00069
V12 -0.00162 -0.00002 -0.00228
Tl1 0.00077 -0.00021 -0.00059
Tl2 -0.01436 -0.00428 -0.00062
Tl3 -0.00011 -0.00016 -0.00017
Tl4 0.00027 0.00110 -0.00033
K1 0.00329 0.00004 0.00036
K2 0.00017 0.00034 0.00012
K3 -0.00032 0.00030 0.00012
K4 0.00049 -0.00004 0.00000

Tl2 moved by -0.01500 0.00001 0.00005; energy -139168.411574
Cl1 0.00085 -0.00012 0.00046
Cl2 -0.00040 0.00038 0.00026
Cl3 0.00350 -0.00076 0.00088
Cl4 0.00040 -0.00007 0.00087
Cl5 -0.00246 -0.00142 -0.00156
Cl6 -0.00036 0.00040 -0.00107
Cl7 0.00021 0.00027 0.00064
Cl8 0.00021 0.00065 -0.00041
Cl9 -0.00090 0.00014 -0.00048
Cl10 0.00133 0.00068 0.00008
Cl11 0.00058 0.00014 -0.00037
Cl12 -0.00100 -0.00029 -0.00201
Cl13 -0.00211 0.00068 -0.00059
Cl14 0.00022 -0.00032 -0.00016
Cl15 -0.00146 -0.00029 -0.00076
Cl16 -0.00268 -0.00055 0.00080
Cl17 0.00055 -0.00101 0.00078
Cl18 0.00115 -0.00205 -0.00017
Cl19 -0.00092 -0.00004 -0.00018
Cl20 -0.00027 -0.00024 -0.00036
Cl21 0.00085 -0.00013 -0.00006
Cl22 -0.00045 -0.00010 -0.00076
Cl23 -0.00043 0.00037 -0.00043
Cl24 -0.00035 -0.00011 -0.00073
Cl25 0.00020 -0.00023 0.00010
Cl26 -0.00018 -0.00012 0.00004
Cl27 -0.00016 0.00003 -0.00043
Cl28 0.00049 -0.00002 -0.00069
Cl29 0.00022 -0.00023 0.00007
Cl30 0.00004 0.00031 -0.00003
Cl31 0.00016 -0.00008 0.00003
Cl32 -0.00012 -0.00013 0.00050
Cl33 0.00010 -0.00005 -0.00011
Cl34 -0.00017 0.00018 -0.00050
Cl35 0.00022 0.00029 -0.00052
Cl36 -0.00072 -0.00005 0.00103
Rb1 0.00017 0.00032 -0.00120
Rb2 -0.00010 0.00088 0.00002
Rb3 0.00008 -0.00179 -0.00017
Rb4 0.00105 0.00057 -0.00038
V1 -0.00166 -0.00218 -0.00064
V2 -0.00461 -0.00139 0.00328
V3 -0.00055 0.00047 -0.00081
V4 -0.00742 0.00065 -0.00063
V5 0.00226 0.00085 -0.00097
V6 0.00120 0.00292 0.00286
V7 0.00317 -0.00173 0.00082
V8 0.00014 -0.00109 0.00036
V9 0.00003 0.00035 0.00031
V10 0.00008 -0.00039 -0.00022
V11 -0.00057 0.00059 -0.00022
V12 0.00097 -0.00049 0.00163
Tl1 -0.00133 0.00007 -0.00079
Tl2 0.01475 0.00467 -0.00008
Tl3 -0.00032 0.00005 0.00058
Tl4 0.00016 -0.00024 0.00013
K1 -0.00302 0.00025 0.00017
K2 -0.00003 -0.00018 0.00074
K3 0.00060 0.00058 0.00073
K4 -0.00110 0.00005 0.00031

Tl2 moved by 0.00461 0.01428 0.00000; energy -139168.411512
Cl1 -0.00051 -0.00051 -0.00060
Cl2 0.00041 -0.00228 -0.00023
Cl3 -0.00109 0.00176 0.00097
Cl4 -0.00011 -0.00101 -0.00069
Cl5 0.00359 0.00333 0.00285
Cl6 0.00062 0.00238 0.00015
Cl7 -0.00026 -0.00197 0.00053
Cl8 -0.00097 -0.00141 0.00051
Cl9 -0.00075 0.00144 0.00208
Cl10 0.00026 -0.00065 0.00100
Cl11 -0.00025 0.00031 0.00128
Cl12 0.00072 0.00109 0.00135
Cl13 0.00065 0.00002 0.00102
Cl14 0.00051 -0.00039 0.00053
Cl15 0.00122 0.00016 -0.00012
Cl16 0.00022 0.00016 0.00125
Cl17 0.00070 0.00126 -0.00012
Cl18 -0.00017 0.00255 -0.00059
Cl19 0.00027 -0.00182 0.00117
Cl20 0.00034 -0.00026 0.00082
Cl21 0.00024 -0.00038 -0.00087
Cl22 -0.00002 -0.00122 -0.00072
Cl23 0.00103 0.00143 -0.00087
Cl24 0.00064 -0.00003 -0.00126
Cl25 -0.00006 -0.00036 0.00015
Cl26 -0.00001 -0.00056 0.00015
Cl27 0.00010 0.00045 0.00001
Cl28 -0.00022 0.00004 0.00009
Cl29 0.00013 -0.00009 -0.00015
Cl30 -0.00015 0.00042 -0.00095
Cl31 0.00003 -0.00040 0.00046
Cl32 -0.00028 -0.00064 0.00045
Cl33 0.00011 -0.00041 -0.00055
Cl34 0.00034 0.00009 0.00036
Cl35 -0.00014 -0.00036 -0.00101
Cl36 0.00041 0.00102 -0.00052
Rb1 -0.00059 0.00024 -0.00183
Rb2 -0.00040 0.00248 -0.00006
Rb3 0.00072 0.00294 0.00013
Rb4 -0.00057 0.00057 0.00152
V1 0.00205 0.00515 0.00122
V2 0.00303 -0.00142 -0.00353
V3 -0.00004 0.00139 -0.00030
V4 0.00029 -0.00083 -0.00012
V5 -0.00164 0.00067 -0.00281
V6 -0.00284 0.00123 0.00349
V7 0.00055 0.00714 -0.00233
V8 -0.00004 0.00165 0.00283
V9 0.00014 0.00055 -0.00015
V10 -0.00015 -0.00041 0.00089
V11 -0.00002 -0.00007 -0.00024
V12 -0.00052 -0.00268 -0.00166
Tl1 -0.00001 -0.00093 0.00020
Tl2 -0.00875 -0.02168 -0.00413
Tl3 -0.00059 0.00099 -0.00032
Tl4 0.00043 0.00200 -0.00121
K1 0.00122 -0.00168 -0.00020
K2 0.00046 0.00104 -0.00054
K3 -0.00013 -0.00104 0.00036
K4 -0.00005 -0.00055 0.00081

Tl2 moved by -0.00461 -0.01428 0.00000; energy -139168.411508
Cl1 0.00058 0.00063 0.00128
Cl2 -0.00011 0.00179 0.00082
Cl3 0.00139 -0.00184 -0.00038
Cl4 0.00059 0.00039 0.00145
Cl5 -0.00310 -0.00274 -0.00238
Cl6 -0.00071 -0.00245 0.00048
Cl7 0.00060 0.00181 0.00035
Cl8 0.00108 0.00167 -0.00064
Cl9 0.00067 -0.00176 -0.00139
Cl10 0.00021 0.00079 -0.00069
Cl11 0.00055 -0.00053 -0.00045
Cl12 -0.00035 -0.00111 -0.00159
Cl13 -0.00132 -0.00006 -0.00159
Cl14 -0.00054 0.00013 -0.00108
Cl15 -0.00148 -0.00042 -0.00049
Cl16 -0.00106 -0.00029 -0.00135
Cl17 -0.00043 -0.00184 -0.00065
Cl18 -0.00031 -0.00282 0.00013
Cl19 -0.00091 0.00166 -0.00142
Cl20 -0.00043 -0.00006 -0.00160
Cl21 -0.00072 0.00080 0.00048
Cl22 -0.00028 0.00153 -0.00007
Cl23 -0.00145 -0.00202 0.00084
Cl24 -0.00067 0.00030 0.00076
Cl25 0.00016 -0.00021 -0.00010
Cl26 -0.00020 0.00014 -0.00006
Cl27 0.00005 -0.00002 0.00009
Cl28 0.00036 -0.00049 -0.00068
Cl29 0.00013 -0.00026 0.00036
Cl30 0.00029 0.00023 0.00083
Cl31 -0.00007 0.00017 -0.00044
Cl32 -0.00018 0.00041 0.00043
Cl33 0.00004 0.00032 0.00045
Cl34 -0.00003 0.00017 -0.00062
Cl35 0.00066 0.00089 -0.00005
Cl36 -0.00044 -0.00072 0.00122
Rb1 0.00074 -0.00022 0.00094
Rb2 0.00074 -0.00233 0.00001
Rb3 -0.00117 -0.00357 -0.00004
Rb4 0.00090 -0.00038 -0.00215
V1 -0.00237 -0.00481 -0.00149
V2 -0.00338 0.00182 0.00282
V3 -0.00064 -0.00052 -0.00111
V4 -0.00052 0.00081 -0.00001
V5 0.00297 -0.00040 0.00386
V6 0.00359 -0.00084 -0.00262
V7 -0.00018 -0.00682 0.00226
V8 -0.00010 -0.00301 -0.00177
V9 0.00016 0.00020 0.00040
V10 -0.00020 -0.00058 -0.00079
V11 0.00015 0.00046 0.00071
V12 -0.00015 0.00221 0.00100
Tl1 -0.00054 0.00076 -0.00159
Tl2 0.00875 0.02171 0.00345
Tl3 0.00016 -0.00109 0.00072
Tl4 0.00000 -0.00112 0.00101
K1 -0.00094 0.00192 0.00073
K2 -0.00032 -0.00088 0.00139
K3 0.00041 0.00191 0.00049
K4 -0.00056 0.00057 -0.00049

Tl2 moved by 0.00334 0.00525 0.01365; energy -139168.411559
Cl1 -0.00031 -0.00046 0.00016
Cl2 0.00055 -0.00114 0.00074
Cl3 -0.00113 0.00128 0.00142
Cl4 -0.00001 -0.00079 -0.00024
Cl5 0.00302 0.00234 0.00318
Cl6 0.00110 0.00138 -0.00004
Cl7 -0.00004 -0.00072 0.00061
Cl8 -0.00020 -0.00053 0.00117
Cl9 0.00064 0.00035 0.00121
Cl10 0.00060 0.00012 0.00124
Cl11 0.00063 0.00041 -0.00018
Cl12 0.00158 0.00086 0.00251
Cl13 -0.00058 0.00144 0.00180
Cl14 -0.00012 0.00016 -0.00014
Cl15 0.00195 0.00032 0.00228
Cl16 0.00016 -0.00015 0.00194
Cl17 -0.00065 0.00123 -0.00146
Cl18 0.00042 0.00024 0.00118
Cl19 -0.00019 -0.00005 0.00054
Cl20 -0.00001 0.00017 -0.00092
Cl21 0.00025 -0.00033 0.00010
Cl22 0.00020 -0.00122 -0.00047
Cl23 0.00027 -0.00005 0.00177
Cl24 0.00079 -0.00038 -0.00143
Cl25 0.00003 -0.00040 -0.00074
Cl26 -0.00020 -0.00021 -0.00039
Cl27 0.00020 -0.00012 -0.00117
Cl28 0.00013 -0.00003 -0.00097
Cl29 0.00001 -0.00055 -0.00047
Cl30 -0.00038 -0.00018 -0.00167
Cl31 -0.00012 0.00012 -0.00053
Cl32 -0.00028 -0.00033 0.00023
Cl33 -0.00015 -0.00045 -0.00132
Cl34 0.00002 0.00047 -0.00111
Cl35 -0.00031 -0.00043 -0.00163
Cl36 -0.00028 0.00025 -0.00262
Rb1 0.00063 -0.00098 -0.00024
Rb2 0.00006 0.00086 -0.00063
Rb3 0.00034 0.00154 -0.00107
Rb4 -0.00022 0.00165 0.00103
V1 0.00098 0.00352 0.00018
V2 -0.00150 -0.00195 -0.00294
V3 -0.00002 0.00096 -0.00020
V4 0.00065 0.00007 -0.00269
V5 0.00134 -0.00190 -0.00017
V6 -0.00337 0.00342 0.00095
V7 -0.00070 0.00149 -0.00425
V8 -0.00007 0.00259 0.00428
V9 0.00037 0.00050 0.00097
V10 0.00020 -0.00015 0.00285
V11 0.00036 -0.00066 0.00154
V12 -0.00116 -0.00139 0.00280
Tl1 -0.00030 0.00034 0.00081
Tl2 -0.00505 -0.01180 -0.01240
Tl3 -0.00059 0.00019 0.00112
Tl4 -0.00015 0.00010 0.00051
K1 0.00082 -0.00099 -0.00131
K2 0.00004 -0.00014 0.00068
K3 -0.00018 -0.00019 0.00234
K4 -0.00001 0.00029 0.00125

Tl2 moved by -0.00334 -0.00525 -0.01365; energy -139168.411565
Cl1 0.00039 0.00058 0.00054
Cl2 -0.00025 0.00067 -0.00014
Cl3 0.00142 -0.00135 -0.00082
Cl4 0.00050 0.00017 0.00102
Cl5 -0.00265 -0.00188 -0.00283
Cl6 -0.00120 -0.00142 0.00070
Cl7 0.00039 0.00057 0.00028
Cl8 0.00032 0.00080 -0.00131
Cl9 -0.00071 -0.00059 -0.00054
Cl10 -0.00013 0.00003 -0.00094
Cl11 -0.00034 -0.00062 0.00101
Cl12 -0.00113 -0.00086 -0.00272
Cl13 -0.00012 -0.00153 -0.00237
Cl14 0.00010 -0.00043 -0.00042
Cl15 -0.00227 -0.00071 -0.00308
Cl16 -0.00096 -0.00007 -0.00205
Cl17 0.00092 -0.00184 0.00071
Cl18 -0.00091 -0.00051 -0.00167
Cl19 -0.00045 -0.00009 -0.00080
Cl20 -0.00009 -0.00050 0.00013
Cl21 -0.00073 0.00075 -0.00050
Cl22 -0.00050 0.00155 -0.00032
Cl23 -0.00075 -0.00038 -0.00183
Cl24 -0.00083 0.00065 0.00093
Cl25 0.00006 -0.00017 0.00079
Cl26 -0.00001 -0.00021 0.00048
Cl27 -0.00004 0.00056 0.00127
Cl28 0.00001 -0.00042 0.00039
Cl29 0.00026 0.00019 0.00069
Cl30 0.00051 0.00082 0.00157
Cl31 0.00007 -0.00035 0.00054
Cl32 -0.00018 0.00009 0.00066
Cl33 0.00029 0.00038 0.00122
Cl34 0.00029 -0.00020 0.00085
Cl35 0.00084 0.00097 0.00056
Cl36 0.00025 0.00005 0.00329
Rb1 -0.00048 0.00098 -0.00065
Rb2 0.00028 -0.00072 0.00058
Rb3 -0.00078 -0.00216 0.00118
Rb4 0.00055 -0.00144 -0.00168
V1 -0.00132 -0.00321 -0.00047
V2 0.00118 0.00231 0.00221
V3 -0.00066 -0.00009 -0.00122
V4 -0.00090 -0.00010 0.00257
V5 0.00002 0.00220 0.00127
V6 0.00419 -0.00308 -0.00004
V7 0.00105 -0.00131 0.00422
V8 -0.00006 -0.00400 -0.00326
V9 -0.00008 0.00025 -0.00072
V10 -0.00057 -0.00084 -0.00272
V11 -0.00024 0.00108 -0.00107
V12 0.00046 0.00087 -0.00344
Tl1 -0.00024 -0.00048 -0.00221
Tl2 0.00515 0.01222 0.01199
Tl3 0.00016 -0.00031 -0.00070
Tl4 0.00059 0.00077 -0.00071
K1 -0.00055 0.00124 0.00184
K2 0.00010 0.00030 0.00018
K3 0.00046 0.00108 -0.00152
K4 -0.00061 -0.00026 -0.00093

Tl3 moved by 0.01500 -0.00001 -0.00005; energy -139168.411589
Cl1 0.00006 0.00019 0.00025
Cl2 -0.00007 -0.00034 -0.00009
Cl3 0.00017 -0.00013 0.00025
Cl4 0.00013 -0.00016 0.00033
Cl5 -0.00015 0.00028 -0.00003
Cl6 0.00041 -0.00004 0.00068
Cl7 0.00010 -0.00010 0.00058
Cl8 -0.00078 -0.00005 0.00004
Cl9 0.00032 0.00008 0.00083
Cl10 0.00032 -0.00003 0.00021
Cl11 0.00150 0.00011 0.00102
Cl12 0.00030 0.00003 -0.00006
Cl13 -0.00051 0.00056 -0.00030
Cl14 0.00206 -0.00120 -0.00045
Cl15 -0.00059 0.00068 0.00018
Cl16 0.00012 0.00029 -0.00029
Cl17 0.00067 -0.00025 -0.00047
Cl18 0.00003 0.00018 0.00004
Cl19 0.00165 0.00039 0.00109
Cl20 0.00165 0.00064 -0.00064
Cl21 0.00068 -0.00039 -0.00051
Cl22 0.00040 0.00148 -0.00007
Cl23 0.00001 0.00004 0.00053
Cl24 0.00083 0.00089 0.00013
Cl25 0.00028 -0.00050 -0.00009
Cl26 -0.00046 0.00019 0.00019
Cl27 0.00023 0.00061 0.00006
Cl28 -0.00005 -0.00037 -0.00035
Cl29 0.00025 -0.00016 0.00000
Cl30 -0.00103 0.00063 -0.00040
Cl31 -0.00037 -0.00149 -0.00048
Cl32 -0.00027 -0.00019 0.00031
Cl33 -0.00026 0.00131 0.00050
Cl34 -0.00068 -0.00153 0.00094
Cl35 -0.00319 -0.00074 -0.00047
Cl36 -0.00113 -0.00024 0.00055
Rb1 0.00089 -0.00004 -0.00055
Rb2 -0.00077 0.00043 -0.00041
Rb3 0.00061 -0.00017 -0.00001
Rb4 0.00025 0.00044 -0.00052
V1 0.00014 0.00018 -0.00016
V2 -0.00040 0.00006 0.00000
V3 -0.00024 0.00024 -0.00089
V4 -0.00046 0.00029 0.00005
V5 -0.00210 -0.00160 0.00116
V6 -0.00102 -0.00155 -0.00095
V7 0.00161 -0.00123 0.00162
V8 0.00462 -0.00409 -0.00064
V9 0.00069 0.00104 0.00037
V10 0.00674 0.00069 -0.00021
V11 -0.00157 0.00172 0.00097
V12 -0.00131 0.00031 -0.00402
Tl1 -0.00058 -0.00102 0.00061
Tl2 0.00017 -0.00025 -0.00062
Tl3 -0.01261 0.00255 -0.00078
Tl4 -0.00039 0.00033 -0.00052
K1 0.00017 0.00031 -0.00010
K2 0.00319 0.00013 0.00053
K3 0.00043 -0.00031 0.00055
K4 -0.00055 0.00082 0.00049

Tl3 moved by -0.01500 0.00001 0.00005; energy -139168.411594
Cl1 0.00002 -0.00007 0.00044
Cl2 0.00037 -0.00013 0.00069
Cl3 0.00012 0.00005 0.00034
Cl4 0.00036 -0.00045 0.00044
Cl5 0.00034 -0.00008 0.00031
Cl6 -0.00047 -0.00003 -0.00008
Cl7 0.00026 -0.00005 0.00031
Cl8 0.00090 0.00032 -0.00019
Cl9 -0.00035 -0.00029 -0.00021
Cl10 0.00014 0.00017 0.00009
Cl11 -0.00119 -0.00032 -0.00025
Cl12 0.00026 0.00001 -0.00017
Cl13 -0.00019 -0.00068 -0.00021
Cl14 -0.00212 0.00088 -0.00006
Cl15 0.00035 -0.00085 -0.00064
Cl16 -0.00093 -0.00054 0.00020
Cl17 -0.00040 -0.00035 -0.00029
Cl18 -0.00054 -0.00043 -0.00049
Cl19 -0.00222 -0.00062 -0.00121
Cl20 -0.00173 -0.00101 -0.00015
Cl21 -0.00115 0.00083 0.00014
Cl22 -0.00079 -0.00114 -0.00066
Cl23 -0.00050 -0.00046 -0.00057
Cl24 -0.00090 -0.00059 -0.00063
Cl25 -0.00019 -0.00007 0.00015
Cl26 0.00026 -0.00060 -0.00009
Cl27 -0.00001 -0.00013 -0.00001
Cl28 0.00019 -0.00008 -0.00023
Cl29 0.00001 -0.00020 0.00022
Cl30 0.00117 -0.00001 0.00029
Cl31 0.00031 0.00127 0.00050
Cl32 -0.00019 -0.00004 0.00057
Cl33 0.00014 -0.00136 -0.00070
Cl34 0.00112 0.00174 -0.00125
Cl35 0.00371 0.00125 -0.00061
Cl36 0.00110 0.00052 0.00015
Rb1 -0.00073 0.00005 -0.00035
Rb2 0.00111 -0.00029 0.00035
Rb3 -0.00105 -0.00045 0.00012
Rb4 0.00009 -0.00024 -0.00013
V1 -0.00049 0.00011 -0.00013
V2 0.00005 0.00030 -0.00068
V3 -0.00044 0.00063 -0.00052
V4 0.00023 -0.00034 -0.00017
V5 0.00345 0.00191 -0.00011
V6 0.00178 0.00192 0.00181
V7 -0.00123 0.00144 -0.00165
V8 -0.00475 0.00280 0.00173
V9 -0.00040 -0.00030 -0.00011
V10 -0.00712 -0.00162 0.00028
V11 0.00171 -0.00130 -0.00049
V12 0.00059 -0.00079 0.00336
Tl1 0.00005 0.00087 -0.00202
Tl2 -0.00004 0.00061 -0.00007
Tl3 0.01237 -0.00271 0.00122
Tl4 0.00082 0.00055 0.00033
K1 0.00010 -0.00005 0.00063
K2 -0.00304 0.00000 0.00035
K3 -0.00015 0.00119 0.00029
K4 -0.00007 -0.00079 -0.00017

Tl3 moved by 0.00461 0.01428 0.00000; energy -139168.411607
Cl1 0.00006 -0.00012 0.00070
Cl2 0.00019 -0.00007 0.00068
Cl3 0.00008 -0.00005 0.00029
Cl4 0.00030 -0.00074 0.00056
Cl5 0.00015 -0.00031 0.00056
Cl6 0.00023 0.00009 0.00093
Cl7 0.00030 0.00002 0.00030
Cl8 -0.00002 0.00044 0.00054
Cl9 0.00010 0.00043 0.00052
Cl10 -0.00002 0.00044 -0.00045
Cl11 0.00089 0.00100 0.00152
Cl12 0.00009 -0.00029 -0.00016
Cl13 0.00034 -0.00061 0.00040
Cl14 0.00058 -0.00073 -0.00029
Cl15 0.00053 -0.00069 -0.00101
Cl16 -0.00009 -0.00044 0.00106
Cl17 -0.00001 -0.00218 0.00005
Cl18 -0.00045 -0.00109 -0.00064
Cl19 -0.00005 0.00059 0.00001
Cl20 -0.00030 -0.00062 -0.00025
Cl21 -0.00038 -0.00039 -0.00192
Cl22 0.00009 0.00183 -0.00110
Cl23 -0.00006 -0.00026 -0.00071
Cl24 0.00152 0.00077 -0.00178
Cl25 -0.00018 -0.00162 -0.00070
Cl26 0.00003 -0.00056 -0.00043
Cl27 -0.00079 0.00290 0.00062
Cl28 -0.00080 -0.00133 -0.00048
Cl29 0.00007 -0.00146 0.00045
Cl30 -0.00012 -0.00015 0.00020
Cl31 -0.00128 -0.00136 -0.00127
Cl32 -0.00036 -0.00041 0.00013
Cl33 0.00055 0.00112 0.00051
Cl34 0.00005 0.00216 -0.00027
Cl35 -0.00105 0.00054 -0.00087
Cl36 -0.00058 0.00054 0.00106
Rb1 0.00039 -0.00059 0.00002
Rb2 0.00022 -0.00091 -0.00032
Rb3 -0.00012 -0.00083 0.00066
Rb4 0.00039 0.00108 -0.00114
V1 -0.00030 0.00023 -0.00069
V2 -0.00026 0.00005 -0.00003
V3 -0.00040 0.00109 -0.00083
V4 0.00003 0.00070 0.00091
V5 -0.00156 0.00308 -0.00310
V6 -0.00078 0.00078 0.00368
V7 -0.00030 0.00057 -0.00114
V8 -0.00216 -0.00143 0.00092
V9 0.00087 0.00225 0.00074
V10 0.00331 -0.00184 -0.00068
V11 0.00206 0.00437 0.00126
V12 -0.00026 -0.00290 -0.00308
Tl1 -0.00069 0.00014 -0.00182
Tl2 -0.00001 0.00111 -0.00055
Tl3 -0.00156 -0.01029 0.00327
Tl4 -0.00004 0.00044 0.00196
K1 0.00052 0.00108 -0.00069
K2 0.00089 -0.00096 0.00072
K3 -0.00063 0.00267 0.00038
K4 0.00087 0.00267 0.00082

Tl3 moved by -0.00461 -0.01428 0.00000; energy -139168.411611
Cl1 0.00002 0.00024 0.00000
Cl2 0.00011 -0.00041 -0.00009
Cl3 0.00021 -0.00003 0.00029
Cl4 0.00018 0.00013 0.00022
Cl5 0.00005 0.00051 -0.00028
Cl6 -0.00029 -0.00016 -0.00033
Cl7 0.00005 -0.00017 0.00059
Cl8 0.00014 -0.00017 -0.00069
Cl9 -0.00014 -0.00064 0.00009
Cl10 0.00048 -0.00030 0.00075
Cl11 -0.00058 -0.00120 -0.00074
Cl12 0.00047 0.00033 -0.00007
Cl13 -0.00105 0.00048 -0.00092
Cl14 -0.00069 0.00034 -0.00018
Cl15 -0.00076 0.00054 0.00056
Cl16 -0.00072 0.00019 -0.00116
Cl17 0.00028 0.00159 -0.00081
Cl18 -0.00006 0.00085 0.00019
Cl19 -0.00059 -0.00077 -0.00024
Cl20 0.00024 0.00014 -0.00056
Cl21 -0.00010 0.00083 0.00154
Cl22 -0.00040 -0.00149 0.00032
Cl23 -0.00043 -0.00015 0.00067
Cl24 -0.00157 -0.00034 0.00127
Cl25 0.00027 0.00105 0.00076
Cl26 -0.00024 0.00014 0.00053
Cl27 0.00102 -0.00230 -0.00061
Cl28 0.00094 0.00088 -0.00011
Cl29 0.00020 0.00111 -0.00022
Cl30 0.00025 0.00081 -0.00031
Cl31 0.00124 0.00113 0.00130
Cl32 -0.00010 0.00017 0.00077
Cl33 -0.00043 -0.00117 -0.00062
Cl34 0.00027 -0.00188 0.00000
Cl35 0.00156 0.00001 -0.00020
Cl36 0.00054 -0.00024 -0.00037
Rb1 -0.00024 0.00062 -0.00090
Rb2 0.00012 0.00106 0.00025
Rb3 -0.00031 0.00021 -0.00056
Rb4 -0.00005 -0.00088 0.00048
V1 -0.00004 0.00006 0.00041
V2 -0.00009 0.00031 -0.00065
V3 -0.00029 -0.00022 -0.00059
V4 -0.00026 -0.00074 -0.00102
V5 0.00295 -0.00280 0.00422
V6 0.00151 -0.00044 -0.00277
V7 0.00067 -0.00034 0.00110
V8 0.00202 0.00001 0.00013
V9 -0.00058 -0.00151 -0.00049
V10 -0.00361 0.00081 0.00079
V11 -0.00196 -0.00402 -0.00079
V12 -0.00043 0.00236 0.00245
Tl1 0.00013 -0.00031 0.00042
Tl2 0.00014 -0.00077 -0.00013
Tl3 0.00110 0.01020 -0.00286
Tl4 0.00048 0.00044 -0.00218
K1 -0.00025 -0.00083 0.00123
K2 -0.00076 0.00115 0.00014
K3 0.00091 -0.00180 0.00046
K4 -0.00147 -0.00263 -0.00048

Tl3 moved by 0.00334 0.00525 0.01365; energy -139168.411584
Cl1 -0.00001 0.00029 -0.00031
Cl2 -0.00014 -0.00033 -0.00069
Cl3 -0.00040 -0.00024 -0.00102
Cl4 0.00024 -0.00034 -0.00011
Cl5 -0.00017 0.00053 -0.00060
Cl6 0.00027 0.00081 -0.00076
Cl7 0.00023 -0.00018 -0.00033
Cl8 -0.00025 0.00043 -0.00081
Cl9 0.00065 -0.00043 -0.00090
Cl10 -0.00034 -0.00038 -0.00136
Cl11 0.00175 0.00086 0.00145
Cl12 0.00005 -0.00028 -0.00131
Cl13 -0.00047 0.00086 0.00006
Cl14 0.00046 0.00119 0.00118
Cl15 0.00040 -0.00081 -0.00024
Cl16 -0.00005 0.00064 -0.00057
Cl17 0.00028 -0.00019 0.00031
Cl18 -0.00043 -0.00088 -0.00068
Cl19 0.00149 0.00096 0.00216
Cl20 -0.00029 0.00008 0.00193
Cl21 -0.00036 -0.00194 -0.00239
Cl22 0.00061 -0.00102 0.00076
Cl23 -0.00013 -0.00065 -0.00120
Cl24 0.00060 0.00023 0.00088
Cl25 -0.00001 -0.00063 0.00036
Cl26 -0.00001 -0.00066 -0.00013
Cl27 0.00060 0.00121 0.00144
Cl28 -0.00014 -0.00050 0.00042
Cl29 0.00011 -0.00017 0.00028
Cl30 0.00042 0.00070 0.00103
Cl31 -0.00070 -0.00195 0.00030
Cl32 -0.00029 -0.00033 -0.00013
Cl33 0.00107 0.00118 0.00222
Cl34 0.00078 0.00088 0.00107
Cl35 -0.00093 0.00000 0.00142
Cl36 0.00043 0.00063 0.00010
Rb1 0.00037 0.00041 0.00058
Rb2 -0.00020 -0.00025 0.00223
Rb3 -0.00018 0.00017 0.00119
Rb4 0.00005 -0.00029 0.00017
V1 0.00025 0.00009 0.00106
V2 -0.00016 0.00018 0.00423
V3 -0.00033 0.00060 -0.00002
V4 0.00026 0.00148 0.00246
V5 -0.00004 -0.00315 -0.00132
V6 -0.00056 0.00321 0.00191
V7 0.00128 -0.00184 0.00265
V8 -0.00146 -0.00058 -0.00308
V9 0.00042 0.00157 0.00007
V10 0.00038 -0.00215 -0.00191
V11 0.00066 0.00117 -0.00215
V12 -0.00359 -0.00218 0.00242
Tl1 0.00030 -0.00209 -0.00018
Tl2 -0.00029 0.00009 0.00069
Tl3 -0.00303 -0.00025 -0.01402
Tl4 -0.00031 0.00244 0.00102
K1 0.00019 -0.00017 0.00069
K2 0.00064 -0.00014 -0.00150
K3 -0.00016 0.00110 -0.00024
K4 0.00023 0.00097 -0.00076

Tl3 moved by -0.00334 -0.00525 -0.01365; energy -139168.411580
Cl1 0.00009 -0.00017 0.00101
Cl2 0.00044 -0.00014 0.00128
Cl3 0.00069 0.00015 0.00161
Cl4 0.00025 -0.00027 0.00088
Cl5 0.00036 -0.00032 0.00088
Cl6 -0.00034 -0.00090 0.00137
Cl7 0.00012 0.00004 0.00122
Cl8 0.00037 -0.00016 0.00067
Cl9 -0.00071 0.00022 0.00152
Cl10 0.00080 0.00054 0.00166
Cl11 -0.00153 -0.00112 -0.00097
Cl12 0.00050 0.00032 0.00110
Cl13 -0.00024 -0.00098 -0.00057
Cl14 -0.00048 -0.00148 -0.00172
Cl15 -0.00064 0.00065 -0.00020
Cl16 -0.00075 -0.00089 0.00048
Cl17 -0.00001 -0.00041 -0.00106
Cl18 -0.00008 0.00063 0.00023
Cl19 -0.00199 -0.00122 -0.00224
Cl20 0.00020 -0.00046 -0.00273
Cl21 -0.00010 0.00235 0.00200
Cl22 -0.00096 0.00136 -0.00147
Cl23 -0.00035 0.00024 0.00116
Cl24 -0.00065 0.00009 -0.00136
Cl25 0.00010 0.00006 -0.00031
Cl26 -0.00020 0.00024 0.00022
Cl27 -0.00043 -0.00078 -0.00137
Cl28 0.00028 0.00004 -0.00101
Cl29 0.00016 -0.00018 -0.00006
Cl30 -0.00028 -0.00005 -0.00114
Cl31 0.00065 0.00174 -0.00030
Cl32 -0.00016 0.00010 0.00101
Cl33 -0.00101 -0.00123 -0.00235
Cl34 -0.00045 -0.00063 -0.00138
Cl35 0.00146 0.00053 -0.00247
Cl36 -0.00047 -0.00034 0.00057
Rb1 -0.00024 -0.00040 -0.00146
Rb2 0.00053 0.00039 -0.00227
Rb3 -0.00025 -0.00079 -0.00109
Rb4 0.00028 0.00048 -0.00081
V1 -0.00060 0.00020 -0.00135
V2 -0.00018 0.00019 -0.00499
V3 -0.00035 0.00027 -0.00139
V4 -0.00049 -0.00151 -0.00256
V5 0.00137 0.00345 0.00237
V6 0.00127 -0.00282 -0.00104
V7 -0.00090 0.00205 -0.00266
V8 0.00135 -0.00080 0.00411
V9 -0.00013 -0.00083 0.00019
V10 -0.00075 0.00115 0.00202
V11 -0.00052 -0.00075 0.00265
V12 0.00298 0.00172 -0.00304
Tl1 -0.00087 0.00196 -0.00121
Tl2 0.00042 0.00026 -0.00138
Tl3 0.00260 0.00023 0.01463
Tl4 0.00076 -0.00160 -0.00121
K1 0.00008 0.00043 -0.00017
K2 -0.00049 0.00031 0.00236
K3 0.00043 -0.00022 0.00108
K4 -0.00085 -0.00095 0.00107

Tl4 moved by 0.01500 -0.00001 -0.00005; energy -139168.411599
Cl1 -0.00041 0.00080 0.00065
Cl2 0.00103 -0.00084 -0.00001
Cl3 -0.00002 0.00055 0.00035
Cl4 0.00108 0.00030 0.00079
Cl5 0.00040 0.00041 0.00038
Cl6 0.00044 0.00003 0.00024
Cl7 0.00056 0.00121 0.00106
Cl8 0.00033 0.00032 0.00045
Cl9 0.00218 -0.00089 -0.00003
Cl10 0.00178 0.00075 0.00101
Cl11 0.00180 0.00078 0.00016
Cl12 0.00083 0.00041 -0.00032
Cl13 -0.00034 -0.00012 -0.00021
Cl14 0.00033 0.00004 0.00020
Cl15 -0.00013 -0.00002 -0.00019
Cl16 -0.00038 -0.00014 0.00002
Cl17 0.00051 -0.00024 -0.00001
Cl18 -0.00054 0.00002 -0.00037
Cl19 -0.00022 -0.00018 -0.00008
Cl20 0.00131 -0.00004 0.00024
Cl21 -0.00043 0.00012 -0.00057
Cl22 -0.00023 0.00012 -0.00027
Cl23 -0.00101 -0.00039 0.00009
Cl24 -0.00009 0.00019 -0.00032
Cl25 -0.00001 -0.00004 0.00023
Cl26 -0.00013 0.00093 0.00119
Cl27 0.00028 0.00001 -0.00007
Cl28 -0.00103 -0.00055 -0.00020
Cl29 -0.00093 0.00032 -0.00016
Cl30 0.00015 0.00028 -0.00017
Cl31 -0.00137 -0.00142 0.00128
Cl32 -0.00374 -0.00113 0.00060
Cl33 -0.00023 0.00036 -0.00001
Cl34 -0.00017 -0.00121 -0.00057
Cl35 0.00021 0.00018 -0.00066
Cl36 -0.00013 -0.00002 0.00030
Rb1 0.00316 0.00003 -0.00042
Rb2 0.00096 0.00024 -0.00006
Rb3 -0.00110 0.00005 -0.00032
Rb4 -0.00001 0.00094 0.00000
V1 -0.00149 -0.00147 -0.00152
V2 -0.00282 -0.00157 0.00029
V3 0.00435 -0.00300 -0.00217
V4 0.00119 -0.00134 0.00144
V5 0.00045 0.00000 0.00087
V6 0.00065 0.00024 0.00042
V7 -0.00013 0.00041 0.00008
V8 0.00003 -0.00080 0.00037
V9 0.00719 0.00127 -0.00009
V10 0.00034 0.00019 0.00024
V11 -0.00078 0.00066 -0.00310
V12 -0.00198 0.00123 0.00040
Tl1 0.00007 -0.00125 -0.00055
Tl2 0.00012 0.00039 -0.00084
Tl3 -0.00082 -0.00014 -0.00021
Tl4 -0.01181 0.00304 -0.00165
K1 0.00021 -0.00014 0.00007
K2 0.00086 0.00003 0.00031
K3 -0.00004 -0.00027 0.00146
K4 -0.00020 0.00035 -0.00004

Tl4 moved by -0.01500 0.00001 0.00005; energy -139168.411593
Cl1 0.00050 -0.00066 0.00005
Cl2 -0.00073 0.00036 0.00059
Cl3 0.00031 -0.00063 0.00023
Cl4 -0.00055 -0.00093 -0.00003
Cl5 -0.00020 -0.00021 -0.00010
Cl6 -0.00050 -0.00010 0.00036
Cl7 -0.00012 -0.00137 -0.00021
Cl8 -0.00020 -0.00005 -0.00060
Cl9 -0.00217 0.00074 0.00060
Cl10 -0.00138 -0.00053 -0.00084
Cl11 -0.00152 -0.00095 0.00066
Cl12 -0.00028 -0.00036 0.00010
Cl13 -0.00037 0.00000 -0.00030
Cl14 -0.00036 -0.00031 -0.00076
Cl15 -0.00011 -0.00014 -0.00027
Cl16 -0.00043 -0.00010 -0.00010
Cl17 -0.00025 -0.00035 -0.00075
Cl18 0.00002 -0.00027 -0.00008
Cl19 -0.00042 0.00003 -0.00017
Cl20 -0.00142 -0.00028 -0.00098
Cl21 -0.00005 0.00030 0.00018
Cl22 -0.00007 0.00020 -0.00052
Cl23 0.00052 -0.00003 -0.00012
Cl24 0.00006 0.00009 -0.00018
Cl25 0.00004 -0.00058 -0.00013
Cl26 0.00021 -0.00138 -0.00098
Cl27 -0.00013 0.00043 0.00017
Cl28 0.00116 0.00010 -0.00040
Cl29 0.00120 -0.00065 0.00038
Cl30 -0.00002 0.00037 0.00006
Cl31 0.00121 0.00122 -0.00123
Cl32 0.00329 0.00092 0.00030
Cl33 0.00037 -0.00045 -0.00010
Cl34 0.00048 0.00146 0.00031
Cl35 0.00031 0.00035 -0.00041
Cl36 0.00010 0.00031 0.00039
Rb1 -0.00301 0.00002 -0.00049
Rb2 -0.00062 -0.00010 0.00000
Rb3 0.00066 -0.00066 0.00042
Rb4 0.00036 -0.00074 -0.00066
V1 0.00112 0.00176 0.00125
V2 0.00248 0.00191 -0.00098
V3 -0.00503 0.00379 0.00072
V4 -0.00142 0.00129 -0.00154
V5 0.00091 0.00029 0.00017
V6 0.00010 0.00013 0.00046
V7 0.00050 -0.00020 -0.00010
V8 -0.00017 -0.00056 0.00068
V9 -0.00686 -0.00058 0.00038
V10 -0.00070 -0.00117 -0.00013
V11 0.00095 -0.00026 0.00359
V12 0.00129 -0.00174 -0.00104
Tl1 -0.00063 0.00109 -0.00085
Tl2 0.00001 -0.00004 0.00016
Tl3 0.00039 0.00003 0.00062
Tl4 0.01201 -0.00212 0.00142
K1 0.00006 0.00039 0.00046
K2 -0.00072 0.00014 0.00057
K3 0.00030 0.00114 -0.00061
K4 -0.00040 -0.00034 0.00037

Tl4 moved by 0.00461 0.01428 0.00000; energy -139168.411610
Cl1 0.00061 -0.00061 -0.00023
Cl2 -0.00001 -0.00083 -0.00135
Cl3 0.00084 -0.00064 0.00064
Cl4 0.00190 0.00006 -0.00115
Cl5 -0.00021 -0.00103 -0.00035
Cl6 -0.00009 -0.00195 0.00070
Cl7 0.00050 0.00150 -0.00035
Cl8 0.00015 0.00014 -0.00074
Cl9 0.00077 -0.00047 0.00021
Cl10 0.00053 0.00080 0.00033
Cl11 -0.00011 -0.00023 0.00069
Cl12 0.00043 -0.00021 0.00091
Cl13 -0.00045 -0.00033 -0.00017
Cl14 0.00014 0.00040 -0.00008
Cl15 -0.00007 -0.00010 0.00008
Cl16 -0.00048 -0.00056 -0.00007
Cl17 0.00043 -0.00020 0.00029
Cl18 -0.00025 -0.00039 0.00021
Cl19 -0.00055 0.00028 -0.00070
Cl20 0.00062 0.00094 0.00086
Cl21 -0.00019 0.00037 0.00014
Cl22 -0.00002 0.00026 -0.00055
Cl23 -0.00024 0.00000 0.00048
Cl24 0.00002 -0.00019 -0.00007
Cl25 -0.00117 0.00179 0.00097
Cl26 0.00060 0.00094 0.00060
Cl27 -0.00012 -0.00110 -0.00065
Cl28 -0.00054 0.00014 0.00041
Cl29 -0.00022 -0.00094 0.00026
Cl30 0.00011 -0.00101 0.00019
Cl31 -0.00016 0.00184 -0.00004
Cl32 -0.00155 0.00011 0.00013
Cl33 0.00012 -0.00047 -0.00033
Cl34 -0.00108 -0.00106 -0.00140
Cl35 0.00013 -0.00001 -0.00081
Cl36 -0.00092 -0.00090 0.00020
Rb1 0.00083 -0.00101 -0.00018
Rb2 0.00024 -0.00044 0.00057
Rb3 -0.00016 -0.00126 -0.00022
Rb4 0.00133 0.00277 0.00035
V1 -0.00123 0.00076 0.00301
V2 -0.00244 0.00322 -0.00402
V3 -0.00237 -0.00020 -0.00033
V4 -0.00058 0.00037 -0.00100
V5 0.00050 0.00010 0.00068
V6 0.00026 0.00020 -0.00002
V7 0.00036 0.00090 0.00091
V8 -0.00012 -0.00013 0.00033
V9 0.00352 -0.00081 -0.00063
V10 0.00054 0.00130 0.00055
V11 0.00019 -0.00225 -0.00245
V12 0.00167 0.00412 0.00071
Tl1 -0.00122 0.00329 -0.00065
Tl2 0.00072 0.00160 -0.00153
Tl3 -0.00050 -0.00005 0.00221
Tl4 -0.00097 -0.01078 0.00281
K1 0.00006 0.00072 0.00008
K2 0.00041 -0.00048 0.00086
K3 -0.00036 0.00068 -0.00062
K4 -0.00006 0.00101 -0.00068

Tl4 moved by -0.00461 -0.01428 0.00000; energy -139168.411596
Cl1 -0.00054 0.00073 0.00093
Cl2 0.00031 0.00035 0.00194
Cl3 -0.00055 0.00057 -0.00005
Cl4 -0.00138 -0.00085 0.00193
Cl5 0.00040 0.00124 0.00063
Cl6 0.00003 0.00187 -0.00009
Cl7 -0.00014 -0.00167 0.00123
Cl8 -0.00003 0.00013 0.00060
Cl9 -0.00072 0.00039 0.00030
Cl10 -0.00008 -0.00062 -0.00005
Cl11 0.00035 0.00020 0.00015
Cl12 0.00013 0.00026 -0.00112
Cl13 -0.00025 0.00021 -0.00033
Cl14 -0.00017 -0.00066 -0.00046
Cl15 -0.00017 -0.00005 -0.00054
Cl16 -0.00033 0.00031 -0.00001
Cl17 -0.00016 -0.00040 -0.00105
Cl18 -0.00026 0.00014 -0.00066
Cl19 -0.00009 -0.00043 0.00045
Cl20 -0.00073 -0.00128 -0.00160
Cl21 -0.00029 0.00005 -0.00053
Cl22 -0.00028 0.00006 -0.00025
Cl23 -0.00025 -0.00041 -0.00052
Cl24 -0.00004 0.00047 -0.00044
Cl25 0.00120 -0.00252 -0.00083
Cl26 -0.00077 -0.00139 -0.00050
Cl27 0.00028 0.00153 0.00075
Cl28 0.00069 -0.00060 -0.00100
Cl29 0.00049 0.00057 -0.00005
Cl30 0.00002 0.00166 -0.00030
Cl31 0.00009 -0.00208 0.00008
Cl32 0.00109 -0.00036 0.00076
Cl33 0.00002 0.00039 0.00022
Cl34 0.00138 0.00132 0.00112
Cl35 0.00040 0.00054 -0.00026
Cl36 0.00088 0.00119 0.00048
Rb1 -0.00066 0.00101 -0.00070
Rb2 0.00009 0.00058 -0.00062
Rb3 -0.00027 0.00064 0.00033
Rb4 -0.00101 -0.00258 -0.00101
V1 0.00090 -0.00045 -0.00333
V2 0.00206 -0.00286 0.00326
V3 0.00169 0.00112 -0.00108
V4 0.00036 -0.00044 0.00090
V5 0.00085 0.00019 0.00036
V6 0.00049 0.00016 0.00091
V7 0.00001 -0.00070 -0.00094
V8 -0.00001 -0.00124 0.00073
V9 -0.00327 0.00161 0.00088
V10 -0.00089 -0.00228 -0.00044
V11 -0.00005 0.00271 0.00292
V12 -0.00232 -0.00456 -0.00134
Tl1 0.00067 -0.00344 -0.00075
Tl2 -0.00059 -0.00124 0.00083
Tl3 0.00007 -0.00007 -0.00178
Tl4 0.00142 0.01158 -0.00298
K1 0.00021 -0.00046 0.00045
K2 -0.00027 0.00063 0.00000
K3 0.00064 0.00021 0.00146
K4 -0.00055 -0.00099 0.00101

Tl4 moved by 0.00334 0.00525 0.01365; energy -139168.411586
Cl1 0.00052 -0.00064 0.00050
Cl2 0.00003 -0.00233 -0.00184
Cl3 -0.00002 0.00079 0.00073
Cl4 0.00094 -0.00023 0.00146
Cl5 -0.00014 -0.00061 -0.00027
Cl6 0.00011 0.00005 0.00095
Cl7 0.00129 -0.00130 0.00111
Cl8 0.00017 -0.00029 -0.00127
Cl9 0.00047 0.00123 0.00172
Cl10 0.00162 0.00139 0.00203
Cl11 -0.00009 0.00036 0.00275
Cl12 0.00066 0.00077 -0.00060
Cl13 -0.00093 -0.00017 -0.00168
Cl14 0.00065 -0.00057 -0.00138
Cl15 -0.00021 0.00000 -0.00078
Cl16 -0.00070 -0.00037 -0.00129
Cl17 0.00042 0.00064 -0.00140
Cl18 -0.00045 0.00034 -0.00095
Cl19 -0.00092 -0.00056 -0.00162
Cl20 0.00195 0.00052 0.00096
Cl21 -0.00050 0.00012 -0.00115
Cl22 -0.00006 -0.00001 -0.00113
Cl23 -0.00059 0.00015 -0.00066
Cl24 0.00005 -0.00006 -0.00066
Cl25 0.00054 0.00064 0.00145
Cl26 0.00087 0.00088 0.00260
Cl27 0.00003 -0.00017 0.00038
Cl28 0.00054 0.00032 -0.00048
Cl29 0.00051 0.00028 0.00111
Cl30 -0.00009 0.00022 0.00008
Cl31 0.00072 0.00055 0.00113
Cl32 -0.00153 -0.00038 0.00237
Cl33 0.00010 -0.00060 -0.00010
Cl34 -0.00054 -0.00177 0.00017
Cl35 0.00018 0.00003 -0.00109
Cl36 -0.00021 -0.00010 0.00101
Rb1 0.00065 -0.00021 -0.00232
Rb2 0.00024 0.00057 0.00110
Rb3 -0.00059 -0.00062 0.00216
Rb4 0.00074 0.00114 -0.00115
V1 -0.00109 0.00302 0.00136
V2 -0.00081 -0.00311 -0.00216
V3 -0.00165 0.00044 -0.00425
V4 0.00097 -0.00199 0.00249
V5 0.00077 0.00021 0.00534
V6 0.00075 0.00016 0.00148
V7 0.00060 0.00158 0.00241
V8 -0.00002 -0.00045 0.00114
V9 0.00083 -0.00128 -0.00187
V10 0.00015 0.00075 -0.00002
V11 -0.00330 -0.00172 0.00273
V12 0.00026 0.00081 -0.00268
Tl1 -0.00063 0.00090 -0.00154
Tl2 0.00010 -0.00028 0.00022
Tl3 -0.00078 0.00206 0.00129
Tl4 -0.00298 -0.00020 -0.01383
K1 -0.00009 0.00004 0.00103
K2 0.00032 0.00054 0.00142
K3 0.00070 -0.00109 0.00088
K4 -0.00044 -0.00043 0.00060

Tl4 moved by -0.00334 -0.00525 -0.01365; energy -139168.411584
Cl1 -0.00044 0.00076 0.00018
Cl2 0.00026 0.00188 0.00244
Cl3 0.00031 -0.00088 -0.00015
Cl4 -0.00043 -0.00043 -0.00071
Cl5 0.00033 0.00082 0.00055
Cl6 -0.00017 -0.00012 -0.00036
Cl7 -0.00091 0.00113 -0.00029
Cl8 -0.00006 0.00057 0.00112
Cl9 -0.00051 -0.00142 -0.00113
Cl10 -0.00129 -0.00115 -0.00191
Cl11 0.00037 -0.00052 -0.00192
Cl12 -0.00011 -0.00073 0.00037
Cl13 0.00022 0.00005 0.00116
Cl14 -0.00066 0.00030 0.00083
Cl15 -0.00003 -0.00015 0.00033
Cl16 -0.00010 0.00013 0.00119
Cl17 -0.00014 -0.00121 0.00064
Cl18 -0.00006 -0.00059 0.00050
Cl19 0.00027 0.00041 0.00136
Cl20 -0.00197 -0.00082 -0.00139
Cl21 0.00003 0.00030 0.00076
Cl22 -0.00024 0.00032 0.00034
Cl23 0.00011 -0.00057 0.00062
Cl24 -0.00008 0.00033 0.00016
Cl25 -0.00046 -0.00122 -0.00137
Cl26 -0.00098 -0.00133 -0.00248
Cl27 0.00012 0.00060 -0.00027
Cl28 -0.00040 -0.00077 -0.00009
Cl29 -0.00024 -0.00063 -0.00089
Cl30 0.00022 0.00042 -0.00019
Cl31 -0.00079 -0.00077 -0.00107
Cl32 0.00107 0.00015 -0.00150
Cl33 0.00005 0.00052 0.00000
Cl34 0.00084 0.00201 -0.00042
Cl35 0.00034 0.00050 0.00003
Cl36 0.00018 0.00039 -0.00032
Rb1 -0.00050 0.00022 0.00144
Rb2 0.00009 -0.00042 -0.00115
Rb3 0.00016 0.00001 -0.00207
Rb4 -0.00040 -0.00094 0.00051
V1 0.00077 -0.00275 -0.00163
V2 0.00049 0.00347 0.00148
V3 0.00094 0.00044 0.00286
V4 -0.00121 0.00195 -0.00261
V5 0.00058 0.00007 -0.00421
V6 0.00000 0.00021 -0.00060
V7 -0.00022 -0.00139 -0.00244
V8 -0.00011 -0.00092 -0.00010
V9 -0.00052 0.00204 0.00212
V10 -0.00051 -0.00172 0.00012
V11 0.00336 0.00209 -0.00226
V12 -0.00094 -0.00131 0.00202
Tl1 0.00007 -0.00104 0.00014
Tl2 0.00002 0.00062 -0.00089
Tl3 0.00034 -0.00214 -0.00089
Tl4 0.00340 0.00100 0.01341
K1 0.00036 0.00021 -0.00049
K2 -0.00017 -0.00038 -0.00056
K3 -0.00042 0.00195 -0.00005
K4 -0.00017 0.00046 -0.00029

K1 moved by 0.01500 -0.00001 -0.00005; energy -139168.411578
Cl1 0.00105 0.00037 0.00093
Cl2 -0.00059 0.00002 0.00026
Cl3 0.00148 -0.00014 0.00029
Cl4 0.00046 -0.00017 0.00073
Cl5 -0.00039 0.00083 -0.00027
Cl6 -0.00041 0.00056 -0.00056
Cl7 0.00040 0.00012 0.00068
Cl8 0.00022 0.00000 0.00022
Cl9 -0.00018 0.00002 0.00027
Cl10 0.00062 0.00010 0.00018
Cl11 0.00031 -0.00005 0.00034
Cl12 0.00166 -0.00017 -0.00062
Cl13 -0.00295 0.00040 -0.00061
Cl14 0.00093 -0.00022 0.00013
Cl15 -0.00062 0.00001 -0.00033
Cl16 0.00219 0.00115 0.00105
Cl17 0.00083 -0.00073 0.00031
Cl18 0.00227 0.00271 0.00170
Cl19 -0.00110 -0.00043 -0.00010
Cl20 -0.00032 -0.00037 0.00013
Cl21 0.00010 -0.00018 -0.00015
Cl22 -0.00016 -0.00004 -0.00051
Cl23 -0.00040 -0.00038 0.00020
Cl24 -0.00012 -0.00006 -0.00052
Cl25 0.00026 -0.00019 0.00036
Cl26 -0.00014 -0.00019 0.00005
Cl27 -0.00001 0.00016 -0.00004
Cl28 0.00067 -0.00010 -0.00094
Cl29 0.00018 -0.00014 0.00006
Cl30 0.00000 0.00040 -0.00002
Cl31 0.00022 -0.00013 0.00024
Cl32 -0.00019 -0.00012 0.00041
Cl33 0.00010 -0.00009 -0.00006
Cl34 0.00002 0.00013 -0.00018
Cl35 0.00020 0.00029 -0.00059
Cl36 -0.00026 0.00003 0.00056
Rb1 0.00013 0.00013 -0.00061
Rb2 0.00003 0.00107 0.00011
Rb3 -0.00004 -0.00086 0.00001
Rb4 0.00071 0.00015 -0.00033
V1 -0.00070 -0.00190 -0.00197
V2 -0.00122 -0.00048 0.00069
V3 -0.00044 0.00067 -0.00058
V4 -0.00203 0.00123 -0.00067
V5 0.00414 0.00142 -0.00221
V6 0.00125 0.00137 0.00065
V7 0.00502 -0.00071 0.00029
V8 0.00009 -0.00071 0.00060
V9 -0.00009 0.00027 0.00044
V10 -0.00011 -0.00050 -0.00001
V11 -0.00103 0.00046 -0.00109
V12 0.00010 -0.00058 0.00008
Tl1 -0.00071 -0.00019 -0.00092
Tl2 0.00322 0.00028 -0.00040
Tl3 -0.00018 0.00035 0.00011
Tl4 0.00029 0.00033 -0.00033
K1 -0.01447 -0.00513 0.00078
K2 0.00002 -0.00025 0.00104
K3 0.00069 0.00041 0.00052
K4 -0.00093 -0.00029 0.00017

K1 moved by -0.01500 0.00001 0.00005; energy -139168.411575
Cl1 -0.00099 -0.00025 -0.00024
Cl2 0.00089 -0.00050 0.00033
Cl3 -0.00119 0.00004 0.00030
Cl4 0.00003 -0.00044 0.00004
Cl5 0.00045 -0.00061 0.00063
Cl6 0.00036 -0.00063 0.00115
Cl7 -0.00005 -0.00027 0.00021
Cl8 -0.00014 0.00032 -0.00037
Cl9 0.00014 -0.00023 0.00034
Cl10 -0.00016 0.00004 0.00012
Cl11 -0.00002 -0.00017 0.00048
Cl12 -0.00107 0.00015 0.00040
Cl13 0.00226 -0.00053 0.00011
Cl14 -0.00093 -0.00004 -0.00069
Cl15 0.00038 -0.00015 -0.00012
Cl16 -0.00260 -0.00123 -0.00110
Cl17 -0.00049 0.00012 -0.00112
Cl18 -0.00285 -0.00313 -0.00221
Cl19 0.00046 0.00027 -0.00015
Cl20 0.00023 0.00005 -0.00091
Cl21 -0.00057 0.00060 -0.00023
Cl22 -0.00014 0.00035 -0.00028
Cl23 -0.00009 -0.00003 -0.00024
Cl24 0.00009 0.00033 0.00001
Cl25 -0.00017 -0.00038 -0.00030
Cl26 -0.00007 -0.00023 0.00005
Cl27 0.00016 0.00027 0.00014
Cl28 -0.00053 -0.00036 0.00035
Cl29 0.00009 -0.00021 0.00017
Cl30 0.00013 0.00024 -0.00009
Cl31 -0.00027 -0.00011 -0.00023
Cl32 -0.00026 -0.00011 0.00048
Cl33 0.00005 0.00001 -0.00004
Cl34 0.00028 0.00013 -0.00008
Cl35 0.00033 0.00024 -0.00048
Cl36 0.00023 0.00026 0.00013
Rb1 0.00002 -0.00012 -0.00028
Rb2 0.00030 -0.00092 -0.00016
Rb3 -0.00039 0.00025 0.00009
Rb4 -0.00038 0.00005 -0.00032
V1 0.00038 0.00221 0.00169
V2 0.00087 0.00085 -0.00141
V3 -0.00024 0.00019 -0.00084
V4 0.00180 -0.00125 0.00056
V5 -0.00278 -0.00111 0.00324
V6 -0.00050 -0.00100 0.00022
V7 -0.00465 0.00094 -0.00031
V8 -0.00023 -0.00066 0.00046
V9 0.00038 0.00048 -0.00018
V10 -0.00024 -0.00049 0.00012
V11 0.00115 -0.00005 0.00157
V12 -0.00078 0.00008 -0.00072
Tl1 0.00015 0.00004 -0.00048
Tl2 -0.00309 0.00004 -0.00028
Tl3 -0.00025 -0.00045 0.00031
Tl4 0.00014 0.00053 0.00013
K1 0.01446 0.00536 -0.00022
K2 0.00012 0.00042 -0.00018
K3 -0.00041 0.00046 0.00031
K4 0.00031 0.00031 0.00016

K1 moved by 0.00461 0.01428 0.00000; energy -139168.411513
Cl1 0.00100 0.00172 0.00168
Cl2 0.00047 -0.00060 -0.00013
Cl3 0.00095 0.00068 0.00097
Cl4 0.00061 -0.00031 -0.00027
Cl5 0.00050 0.00207 -0.00016
Cl6 0.00027 0.00088 0.00062
Cl7 0.00026 -0.00093 0.00023
Cl8 0.00087 0.00147 -0.00059
Cl9 0.00034 -0.00030 0.00080
Cl10 0.00058 -0.00105 0.00097
Cl11 0.00033 -0.00012 0.00120
Cl12 0.00065 0.00080 0.00068
Cl13 -0.00117 0.00115 0.00007
Cl14 -0.00027 0.00143 0.00052
Cl15 -0.00044 -0.00042 -0.00064
Cl16 0.00141 0.00160 0.00071
Cl17 0.00056 0.00161 -0.00037
Cl18 0.00323 0.00466 0.00250
Cl19 -0.00034 -0.00050 0.00039
Cl20 -0.00028 0.00010 0.00018
Cl21 -0.00013 -0.00110 -0.00055
Cl22 -0.00040 -0.00105 -0.00032
Cl23 -0.00103 -0.00103 0.00031
Cl24 -0.00023 -0.00036 -0.00088
Cl25 0.00008 -0.00011 0.00002
Cl26 -0.00013 -0.00047 -0.00021
Cl27 0.00002 0.00016 0.00016
Cl28 0.00036 0.00039 -0.00088
Cl29 0.00009 0.00008 -0.00037
Cl30 0.00002 0.00035 -0.00019
Cl31 0.00012 -0.00010 0.00036
Cl32 -0.00048 -0.00048 0.00013
Cl33 0.00017 -0.00024 -0.00004
Cl34 0.00017 -0.00005 0.00016
Cl35 0.00025 -0.00007 -0.00053
Cl36 -0.00010 0.00030 0.00059
Rb1 0.00031 0.00059 -0.00105
Rb2 0.00092 0.00237 0.00011
Rb3 -0.00059 0.00118 0.00004
Rb4 0.00037 -0.00025 0.00013
V1 -0.00243 0.00093 0.00201
V2 -0.00164 0.00072 -0.00265
V3 -0.00030 0.00169 0.00065
V4 0.00035 0.00500 -0.00153
V5 0.00313 -0.00104 -0.00166
V6 0.00167 0.00289 0.00118
V7 0.00018 -0.00063 0.00006
V8 0.00012 -0.00005 0.00075
V9 0.00012 0.00036 0.00066
V10 -0.00021 -0.00037 -0.00011
V11 -0.00007 -0.00159 -0.00068
V12 -0.00041 -0.00035 -0.00068
Tl1 -0.00056 -0.00152 -0.00085
Tl2 0.00092 -0.00155 -0.00081
Tl3 -0.00003 0.00096 -0.00052
Tl4 -0.00001 0.00107 -0.00045
K1 -0.00925 -0.02124 -0.00344
K2 -0.00041 0.00025 -0.00051
K3 0.00032 0.00008 0.00087
K4 -0.00075 0.00034 0.00135

K1 moved by -0.00461 -0.01428 0.00000; energy -139168.411506
Cl1 -0.00091 -0.00150 -0.00084
Cl2 -0.00017 0.00013 0.00072
Cl3 -0.00069 -0.00084 -0.00032
Cl4 -0.00012 -0.00030 0.00104
Cl5 -0.00031 -0.00186 0.00044
Cl6 -0.00033 -0.00096 -0.00002
Cl7 0.00009 0.00079 0.00066
Cl8 -0.00081 -0.00108 0.00043
Cl9 -0.00038 0.00008 -0.00019
Cl10 -0.00012 0.00121 -0.00068
Cl11 -0.00004 -0.00010 -0.00038
Cl12 -0.00006 -0.00086 -0.00089
Cl13 0.00045 -0.00127 -0.00059
Cl14 0.00028 -0.00161 -0.00115
Cl15 0.00021 0.00027 0.00019
Cl16 -0.00205 -0.00181 -0.00079
Cl17 -0.00028 -0.00220 -0.00040
Cl18 -0.00405 -0.00536 -0.00316
Cl19 -0.00030 0.00035 -0.00065
Cl20 0.00019 -0.00042 -0.00097
Cl21 -0.00035 0.00153 0.00017
Cl22 0.00011 0.00136 -0.00046
Cl23 0.00055 0.00062 -0.00035
Cl24 0.00021 0.00063 0.00038
Cl25 0.00002 -0.00046 0.00003
Cl26 -0.00008 0.00005 0.00031
Cl27 0.00013 0.00027 -0.00005
Cl28 -0.00023 -0.00085 0.00029
Cl29 0.00018 -0.00043 0.00059
Cl30 0.00011 0.00029 0.00008
Cl31 -0.00017 -0.00013 -0.00034
Cl32 0.00003 0.00026 0.00075
Cl33 -0.00002 0.00016 -0.00006
Cl34 0.00013 0.00031 -0.00042
Cl35 0.00027 0.00061 -0.00054
Cl36 0.00007 -0.00001 0.00009
Rb1 -0.00016 -0.00058 0.00017
Rb2 -0.00057 -0.00221 -0.00015
Rb3 0.00015 -0.00180 0.00006
Rb4 -0.00003 0.00045 -0.00078
V1 0.00207 -0.00065 -0.00228
V2 0.00130 -0.00035 0.00195
V3 -0.00039 -0.00082 -0.00206
V4 -0.00059 -0.00512 0.00144
V5 -0.00177 0.00131 0.00272
V6 -0.00094 -0.00253 -0.00031
V7 0.00019 0.00082 -0.00007
V8 -0.00026 -0.00132 0.00030
V9 0.00017 0.00038 -0.00040
V10 -0.00015 -0.00062 0.00022
V11 0.00019 0.00199 0.00117
V12 -0.00026 -0.00013 0.00004
Tl1 0.00000 0.00137 -0.00055
Tl2 -0.00080 0.00191 0.00014
Tl3 -0.00040 -0.00107 0.00094
Tl4 0.00044 -0.00021 0.00026
K1 0.00966 0.02187 0.00400
K2 0.00056 -0.00009 0.00137
K3 -0.00005 0.00080 -0.00003
K4 0.00015 -0.00032 -0.00103

K1 moved by 0.00334 0.00525 0.01365; energy -139168.411569
Cl1 0.00156 0.00217 0.00355
Cl2 0.00047 -0.00055 0.00058
Cl3 -0.00003 0.00080 0.00178
Cl4 0.00075 -0.00064 -0.00034
Cl5 0.00072 0.00059 0.00138
Cl6 -0.00077 0.00113 -0.00059
Cl7 0.00041 -0.00097 0.00042
Cl8 0.00038 0.00040 0.00154
Cl9 -0.00015 0.00009 0.00042
Cl10 0.00033 0.00015 0.00058
Cl11 0.00015 0.00022 0.00001
Cl12 0.00056 0.00043 0.00127
Cl13 -0.00141 0.00082 0.00066
Cl14 0.00058 0.00034 0.00041
Cl15 -0.00031 -0.00033 -0.00011
Cl16 0.00121 0.00091 0.00187
Cl17 0.00075 0.00084 -0.00024
Cl18 0.00273 0.00352 0.00284
Cl19 -0.00006 0.00007 0.00059
Cl20 0.00035 0.00025 -0.00094
Cl21 0.00001 -0.00037 0.00013
Cl22 -0.00029 -0.00018 -0.00032
Cl23 -0.00048 -0.00053 0.00077
Cl24 -0.00022 -0.00018 -0.00070
Cl25 0.00016 -0.00058 -0.00093
Cl26 -0.00033 -0.00054 -0.00082
Cl27 0.00006 0.00015 -0.00051
Cl28 -0.00012 -0.00022 -0.00278
Cl29 -0.00029 -0.00064 -0.00092
Cl30 0.00014 0.00011 -0.00054
Cl31 -0.00013 0.00020 -0.00078
Cl32 -0.00062 -0.00057 -0.00034
Cl33 0.00008 0.00012 -0.00052
Cl34 0.00009 0.00035 -0.00054
Cl35 0.00025 0.00016 -0.00072
Cl36 0.00004 0.00029 -0.00008
Rb1 0.00006 -0.00019 -0.00022
Rb2 0.00058 0.00131 -0.00080
Rb3 -0.00028 0.00010 -0.00036
Rb4 0.00046 0.00037 0.00041
V1 -0.00289 0.00253 0.00005
V2 0.00033 -0.00149 -0.00072
V3 -0.00031 0.00238 0.00161
V4 -0.00070 0.00095 -0.00303
V5 -0.00054 -0.00157 -0.00125
V6 0.00105 0.00201 0.00060
V7 0.00076 -0.00002 -0.00198
V8 0.00017 -0.00038 0.00095
V9 0.00043 0.00065 0.00231
V10 -0.00008 -0.00047 0.00064
V11 -0.00073 -0.00071 0.00294
V12 -0.00004 -0.00094 0.00068
Tl1 -0.00075 -0.00061 0.00120
Tl2 0.00081 -0.00092 -0.00194
Tl3 -0.00047 -0.00045 0.00075
Tl4 -0.00003 0.00053 0.00060
K1 -0.00449 -0.01210 -0.01163
K2 0.00052 -0.00081 0.00070
K3 0.00020 0.00074 0.00123
K4 -0.00053 0.00124 0.00117

K1 moved by -0.00334 -0.00525 -0.01365; energy -139168.411561
Cl1 -0.00143 -0.00175 -0.00249
Cl2 -0.00017 0.00008 0.00002
Cl3 0.00032 -0.00091 -0.00116
Cl4 -0.00026 0.00003 0.00112
Cl5 -0.00054 -0.00038 -0.00108
Cl6 0.00071 -0.00119 0.00119
Cl7 -0.00006 0.00082 0.00047
Cl8 -0.00026 -0.00012 -0.00167
Cl9 0.00011 -0.00031 0.00019
Cl10 0.00013 0.00000 -0.00028
Cl11 0.00014 -0.00044 0.00082
Cl12 -0.00001 -0.00039 -0.00149
Cl13 0.00070 -0.00095 -0.00118
Cl14 -0.00059 -0.00059 -0.00099
Cl15 0.00007 0.00018 -0.00034
Cl16 -0.00194 -0.00113 -0.00198
Cl17 -0.00043 -0.00146 -0.00059
Cl18 -0.00343 -0.00406 -0.00337
Cl19 -0.00058 -0.00022 -0.00085
Cl20 -0.00044 -0.00058 0.00015
Cl21 -0.00048 0.00079 -0.00051
Cl22 -0.00001 0.00050 -0.00047
Cl23 -0.00001 0.00012 -0.00081
Cl24 0.00020 0.00045 0.00019
Cl25 -0.00008 0.00001 0.00098
Cl26 0.00012 0.00012 0.00092
Cl27 0.00009 0.00029 0.00061
Cl28 0.00026 -0.00024 0.00222
Cl29 0.00056 0.00029 0.00114
Cl30 -0.00001 0.00054 0.00042
Cl31 0.00008 -0.00044 0.00079
Cl32 0.00016 0.00033 0.00123
Cl33 0.00007 -0.00020 0.00041
Cl34 0.00022 -0.00008 0.00028
Cl35 0.00028 0.00038 -0.00035
Cl36 -0.00007 0.00000 0.00077
Rb1 0.00009 0.00021 -0.00067
Rb2 -0.00024 -0.00116 0.00074
Rb3 -0.00016 -0.00072 0.00046
Rb4 -0.00012 -0.00017 -0.00106
V1 0.00252 -0.00222 -0.00035
V2 -0.00069 0.00184 -0.00001
V3 -0.00037 -0.00151 -0.00301
V4 0.00049 -0.00098 0.00292
V5 0.00187 0.00186 0.00234
V6 -0.00031 -0.00165 0.00028
V7 -0.00038 0.00022 0.00196
V8 -0.00031 -0.00099 0.00011
V9 -0.00013 0.00010 -0.00207
V10 -0.00027 -0.00052 -0.00053
V11 0.00087 0.00114 -0.00247
V12 -0.00063 0.00044 -0.00132
Tl1 0.00018 0.00045 -0.00259
Tl2 -0.00068 0.00127 0.00126
Tl3 0.00004 0.00034 -0.00033
Tl4 0.00047 0.00033 -0.00080
K1 0.00480 0.01231 0.01193
K2 -0.00038 0.00098 0.00016
K3 0.00007 0.00013 -0.00039
K4 -0.00007 -0.00123 -0.00085

K2 moved by 0.01500 -0.00001 -0.00005; energy -139168.411595
Cl1 0.00004 0.00001 0.00036
Cl2 0.00040 -0.00013 0.00064
Cl3 0.00014 0.00000 0.00032
Cl4 0.00025 -0.00033 0.00040
Cl5 0.00037 0.00012 0.00037
Cl6 -0.00023 0.00007 0.00021
Cl7 0.00019 -0.00011 0.00042
Cl8 0.00116 0.00028 0.00047
Cl9 -0.00017 -0.00024 0.00011
Cl10 0.00017 0.00007 0.00019
Cl11 -0.00036 -0.00024 0.00043
Cl12 0.00020 0.00004 -0.00015
Cl13 -0.00040 -0.00017 0.00015
Cl14 0.00107 -0.00007 0.00085
Cl15 0.00003 -0.00029 -0.00031
Cl16 -0.00112 -0.00035 0.00008
Cl17 -0.00063 -0.00004 -0.00057
Cl18 -0.00020 -0.00018 -0.00032
Cl19 -0.00059 -0.00106 0.00003
Cl20 -0.00270 -0.00079 -0.00040
Cl21 -0.00054 0.00044 -0.00015
Cl22 -0.00062 -0.00097 -0.00059
Cl23 -0.00027 -0.00032 -0.00014
Cl24 -0.00011 0.00006 -0.00024
Cl25 -0.00029 0.00014 0.00030
Cl26 0.00043 -0.00071 -0.00036
Cl27 -0.00012 0.00053 0.00013
Cl28 0.00099 0.00005 0.00001
Cl29 0.00034 0.00000 0.00027
Cl30 0.00042 0.00036 -0.00008
Cl31 0.00063 0.00066 0.00015
Cl32 -0.00004 0.00001 0.00078
Cl33 0.00133 -0.00045 -0.00029
Cl34 0.00188 -0.00004 0.00184
Cl35 0.00159 0.00049 -0.00074
Cl36 0.00035 0.00042 0.00017
Rb1 -0.00053 0.00023 -0.00069
Rb2 0.00075 0.00005 0.00000
Rb3 -0.00058 -0.00039 -0.00012
Rb4 0.00022 -0.00007 -0.00045
V1 -0.00033 0.00006 0.00015
V2 0.00001 0.00022 -0.00037
V3 -0.00055 0.00071 -0.00055
V4 -0.00002 -0.00010 -0.00014
V5 0.00535 0.00101 0.00016
V6 0.00080 0.00080 0.00060
V7 -0.00048 0.00049 -0.00259
V8 -0.00120 0.00051 0.00084
V9 -0.00089 -0.00074 -0.00078
V10 -0.00196 -0.00180 0.00050
V11 0.00358 -0.00246 -0.00085
V12 0.00054 -0.00098 0.00060
Tl1 -0.00022 0.00010 -0.00107
Tl2 0.00016 0.00056 -0.00055
Tl3 0.00290 -0.00018 0.00012
Tl4 0.00101 0.00053 -0.00007
K1 0.00008 -0.00036 0.00096
K2 -0.01207 0.00377 -0.00083
K3 0.00004 0.00115 0.00062
K4 -0.00013 -0.00043 0.00024

K2 moved by -0.01500 0.00001 0.00005; energy -139168.411594
Cl1 0.00004 0.00011 0.00034
Cl2 -0.00010 -0.00034 -0.00005
Cl3 0.00015 -0.00008 0.00027
Cl4 0.00024 -0.00028 0.00038
Cl5 -0.00018 0.00008 -0.00009
Cl6 0.00017 -0.00014 0.00039
Cl7 0.00016 -0.00004 0.00048
Cl8 -0.00105 -0.00001 -0.00062
Cl9 0.00013 0.00003 0.00050
Cl10 0.00030 0.00008 0.00011
Cl11 0.00065 0.00002 0.00039
Cl12 0.00035 0.00000 -0.00007
Cl13 -0.00034 0.00002 -0.00064
Cl14 -0.00078 -0.00027 -0.00129
Cl15 -0.00027 0.00014 -0.00014
Cl16 0.00031 0.00010 -0.00018
Cl17 0.00090 -0.00054 -0.00019
Cl18 -0.00031 -0.00007 -0.00013
Cl19 -0.00020 0.00094 -0.00021
Cl20 0.00262 0.00048 -0.00038
Cl21 0.00006 -0.00002 -0.00023
Cl22 0.00033 0.00128 -0.00020
Cl23 -0.00022 -0.00009 0.00010
Cl24 0.00008 0.00021 -0.00026
Cl25 0.00039 -0.00071 -0.00024
Cl26 -0.00064 0.00029 0.00045
Cl27 0.00027 -0.00010 -0.00003
Cl28 -0.00083 -0.00052 -0.00060
Cl29 -0.00008 -0.00035 -0.00005
Cl30 -0.00028 0.00029 -0.00003
Cl31 -0.00060 -0.00092 -0.00019
Cl32 -0.00041 -0.00024 0.00011
Cl33 -0.00116 0.00040 0.00017
Cl34 -0.00164 0.00037 -0.00222
Cl35 -0.00107 0.00006 -0.00033
Cl36 -0.00039 -0.00013 0.00051
Rb1 0.00068 -0.00021 -0.00019
Rb2 -0.00042 0.00009 -0.00005
Rb3 0.00015 -0.00024 0.00022
Rb4 0.00012 0.00027 -0.00020
V1 -0.00001 0.00024 -0.00045
V2 -0.00035 0.00014 -0.00034
V3 -0.00013 0.00016 -0.00086
V4 -0.00021 0.00006 0.00003
V5 -0.00400 -0.00075 0.00094
V6 -0.00006 -0.00043 0.00028
V7 0.00088 -0.00029 0.00258
V8 0.00105 -0.00188 0.00020
V9 0.00117 0.00149 0.00104
V10 0.00161 0.00080 -0.00038
V11 -0.00346 0.00282 0.00131
V12 -0.00121 0.00049 -0.00123
Tl1 -0.00034 -0.00025 -0.00032
Tl2 -0.00003 -0.00021 -0.00013
Tl3 -0.00333 0.00010 0.00028
Tl4 -0.00057 0.00033 -0.00013
K1 0.00018 0.00062 -0.00042
K2 0.01200 -0.00358 0.00169
K3 0.00025 -0.00028 0.00022
K4 -0.00048 0.00045 0.00008

K2 moved by 0.00461 0.01428 0.00000; energy -139168.411620
Cl1 -0.00004 -0.00017 0.00033
Cl2 0.00022 0.00004 0.00040
Cl3 0.00016 -0.00003 0.00048
Cl4 0.00015 -0.00065 0.00033
Cl5 0.00027 0.00012 0.00051
Cl6 -0.00006 -0.00016 0.00063
Cl7 0.00008 0.00004 0.00005
Cl8 0.00058 0.00100 0.00042
Cl9 -0.00002 0.00005 0.00058
Cl10 0.00020 0.00024 -0.00004
Cl11 0.00013 0.00017 0.00079
Cl12 0.00022 -0.00019 -0.00005
Cl13 -0.00126 0.00111 0.00080
Cl14 0.00027 0.00097 0.00013
Cl15 -0.00027 -0.00115 -0.00077
Cl16 -0.00077 0.00008 0.00044
Cl17 0.00009 -0.00060 -0.00015
Cl18 -0.00037 -0.00108 0.00000
Cl19 -0.00041 0.00148 -0.00030
Cl20 -0.00123 0.00015 -0.00066
Cl21 -0.00017 -0.00009 -0.00057
Cl22 -0.00138 -0.00107 -0.00121
Cl23 -0.00028 -0.00052 -0.00033
Cl24 -0.00068 -0.00061 -0.00028
Cl25 0.00055 -0.00066 -0.00049
Cl26 -0.00035 -0.00082 -0.00143
Cl27 0.00062 -0.00002 0.00049
Cl28 0.00114 0.00058 -0.00133
Cl29 -0.00010 -0.00106 -0.00024
Cl30 -0.00006 -0.00098 0.00035
Cl31 0.00030 0.00110 -0.00050
Cl32 -0.00013 -0.00014 -0.00010
Cl33 0.00034 -0.00002 -0.00008
Cl34 0.00018 0.00100 -0.00025
Cl35 0.00004 0.00033 0.00006
Cl36 0.00012 0.00006 0.00112
Rb1 0.00008 -0.00070 -0.00057
Rb2 0.00044 -0.00032 0.00041
Rb3 -0.00041 -0.00007 0.00126
Rb4 0.00010 0.00053 -0.00044
V1 -0.00026 0.00021 0.00011
V2 -0.00018 0.00011 -0.00064
V3 -0.00025 0.00118 0.00007
V4 -0.00012 0.00040 -0.00005
V5 0.00312 -0.00081 -0.00018
V6 0.00095 0.00176 0.00089
V7 0.00026 -0.00161 -0.00196
V8 0.00143 0.00268 0.00089
V9 -0.00081 0.00099 0.00258
V10 -0.00178 0.00158 -0.00296
V11 -0.00163 -0.00036 0.00037
V12 -0.00063 -0.00016 -0.00100
Tl1 0.00024 0.00094 -0.00162
Tl2 0.00034 0.00117 -0.00103
Tl3 0.00081 -0.00118 0.00035
Tl4 0.00041 -0.00007 0.00061
K1 -0.00020 0.00025 -0.00048
K2 -0.00012 -0.00920 0.00340
K3 0.00104 0.00249 0.00081
K4 -0.00083 0.00158 0.00011

K2 moved by -0.00461 -0.01428 0.00000; energy -139168.411617
Cl1 0.00012 0.00029 0.00037
Cl2 0.00007 -0.00051 0.00019
Cl3 0.00013 -0.00005 0.00010
Cl4 0.00034 0.00004 0.00045
Cl5 -0.00008 0.00007 -0.00022
Cl6 0.00000 0.00008 -0.00003
Cl7 0.00027 -0.00019 0.00084
Cl8 -0.00047 -0.00073 -0.00057
Cl9 -0.00002 -0.00027 0.00003
Cl10 0.00027 -0.00009 0.00034
Cl11 0.00016 -0.00039 0.00003
Cl12 0.00033 0.00024 -0.00018
Cl13 0.00049 -0.00136 -0.00124
Cl14 -0.00029 -0.00125 -0.00068
Cl15 0.00003 0.00099 0.00032
Cl16 -0.00003 -0.00033 -0.00053
Cl17 0.00018 0.00000 -0.00061
Cl18 -0.00014 0.00083 -0.00045
Cl19 -0.00024 -0.00164 0.00004
Cl20 0.00115 -0.00048 -0.00013
Cl21 -0.00031 0.00051 0.00019
Cl22 0.00107 0.00138 0.00042
Cl23 -0.00020 0.00010 0.00029
Cl24 0.00064 0.00088 -0.00022
Cl25 -0.00046 0.00008 0.00055
Cl26 0.00014 0.00040 0.00153
Cl27 -0.00047 0.00045 -0.00038
Cl28 -0.00096 -0.00120 0.00074
Cl29 0.00037 0.00071 0.00046
Cl30 0.00020 0.00163 -0.00045
Cl31 -0.00035 -0.00134 0.00052
Cl32 -0.00032 -0.00010 0.00098
Cl33 -0.00013 0.00004 -0.00010
Cl34 0.00013 -0.00073 0.00000
Cl35 0.00044 0.00035 -0.00111
Cl36 -0.00015 0.00024 -0.00043
Rb1 0.00007 0.00072 -0.00031
Rb2 -0.00010 0.00046 -0.00046
Rb3 -0.00003 -0.00055 -0.00116
Rb4 0.00024 -0.00033 -0.00021
V1 -0.00008 0.00008 -0.00041
V2 -0.00016 0.00025 -0.00006
V3 -0.00044 -0.00031 -0.00148
V4 -0.00011 -0.00044 -0.00006
V5 -0.00180 0.00112 0.00126
V6 -0.00020 -0.00139 -0.00001
V7 0.00013 0.00184 0.00194
V8 -0.00156 -0.00401 0.00015
V9 0.00111 -0.00024 -0.00234
V10 0.00140 -0.00256 0.00303
V11 0.00175 0.00079 0.00011
V12 -0.00004 -0.00034 0.00037
Tl1 -0.00080 -0.00108 0.00022
Tl2 -0.00021 -0.00082 0.00036
Tl3 -0.00122 0.00106 0.00007
Tl4 0.00002 0.00094 -0.00081
K1 0.00047 0.00001 0.00101
K2 0.00025 0.00932 -0.00247
K3 -0.00077 -0.00163 0.00002
K4 0.00022 -0.00156 0.00022

K2 moved by 0.00334 0.00525 0.01365; energy -139168.411591
Cl1 -0.00035 -0.00007 -0.00068
Cl2 0.00062 -0.00052 -0.00055
Cl3 0.00009 0.00003 -0.00009
Cl4 0.00005 -0.00062 -0.00052
Cl5 0.00034 0.00083 -0.00057
Cl6 -0.00015 0.00025 -0.00020
Cl7 -0.00015 -0.00048 -0.00070
Cl8 0.00136 0.00089 0.00240
Cl9 -0.00017 -0.00006 -0.00036
Cl10 0.00015 0.00010 -0.00041
Cl11 -0.00003 0.00012 0.00022
Cl12 0.00031 0.00000 -0.00039
Cl13 0.00001 0.00081 0.00098
Cl14 0.00096 0.00049 0.00175
Cl15 -0.00011 -0.00040 -0.00009
Cl16 -0.00010 0.00032 -0.00016
Cl17 0.00042 -0.00002 0.00036
Cl18 -0.00036 -0.00027 -0.00016
Cl19 0.00027 0.00046 0.00110
Cl20 -0.00114 -0.00024 0.00083
Cl21 -0.00024 -0.00013 -0.00035
Cl22 -0.00107 -0.00141 -0.00009
Cl23 -0.00033 -0.00036 -0.00046
Cl24 -0.00024 -0.00009 0.00024
Cl25 0.00046 -0.00075 0.00007
Cl26 -0.00038 -0.00185 -0.00181
Cl27 -0.00008 0.00069 0.00040
Cl28 0.00065 -0.00010 0.00058
Cl29 -0.00004 -0.00081 -0.00019
Cl30 0.00017 0.00028 0.00045
Cl31 0.00057 -0.00074 0.00100
Cl32 -0.00013 -0.00043 -0.00044
Cl33 0.00037 0.00060 0.00123
Cl34 0.00193 0.00028 0.00287
Cl35 0.00019 0.00038 0.00138
Cl36 0.00024 0.00065 0.00003
Rb1 -0.00019 -0.00031 0.00123
Rb2 0.00044 0.00036 0.00076
Rb3 -0.00049 0.00094 0.00095
Rb4 0.00001 0.00011 0.00022
V1 -0.00007 0.00028 0.00309
V2 0.00007 0.00009 0.00028
V3 -0.00013 0.00162 0.00111
V4 -0.00002 0.00014 0.00047
V5 0.00121 -0.00107 -0.00096
V6 0.00067 0.00128 0.00044
V7 -0.00248 -0.00152 0.00191
V8 0.00042 0.00040 -0.00122
V9 -0.00069 0.00266 0.00139
V10 -0.00071 -0.00284 -0.00137
V11 -0.00105 0.00019 -0.00240
V12 0.00038 -0.00137 0.00122
Tl1 -0.00023 -0.00026 -0.00037
Tl2 -0.00011 -0.00025 0.00002
Tl3 0.00057 -0.00023 -0.00180
Tl4 0.00025 0.00071 0.00101
K1 0.00057 -0.00097 0.00062
K2 -0.00252 0.00023 -0.01382
K3 0.00061 0.00138 -0.00020
K4 -0.00053 0.00057 -0.00027

K2 moved by -0.00334 -0.00525 -0.01365; energy -139168.411579
Cl1 0.00043 0.00019 0.00137
Cl2 -0.00032 0.00005 0.00114
Cl3 0.00020 -0.00011 0.00067
Cl4 0.00044 0.00002 0.00129
Cl5 -0.00014 -0.00062 0.00085
Cl6 0.00009 -0.00033 0.00080
Cl7 0.00050 0.00033 0.00159
Cl8 -0.00119 -0.00060 -0.00215
Cl9 0.00013 -0.00016 0.00097
Cl10 0.00031 0.00004 0.00071
Cl11 0.00032 -0.00035 0.00060
Cl12 0.00024 0.00004 0.00017
Cl13 -0.00072 -0.00094 -0.00148
Cl14 -0.00092 -0.00078 -0.00228
Cl15 -0.00013 0.00024 -0.00036
Cl16 -0.00071 -0.00056 0.00008
Cl17 -0.00015 -0.00057 -0.00112
Cl18 -0.00016 0.00002 -0.00029
Cl19 -0.00093 -0.00061 -0.00134
Cl20 0.00105 -0.00008 -0.00163
Cl21 -0.00024 0.00056 -0.00003
Cl22 0.00076 0.00172 -0.00069
Cl23 -0.00016 -0.00005 0.00042
Cl24 0.00021 0.00036 -0.00074
Cl25 -0.00036 0.00017 -0.00002
Cl26 0.00017 0.00145 0.00192
Cl27 0.00023 -0.00026 -0.00030
Cl28 -0.00050 -0.00039 -0.00118
Cl29 0.00030 0.00046 0.00040
Cl30 -0.00004 0.00037 -0.00057
Cl31 -0.00056 0.00048 -0.00105
Cl32 -0.00033 0.00020 0.00133
Cl33 -0.00023 -0.00067 -0.00134
Cl34 -0.00177 0.00010 -0.00332
Cl35 0.00033 0.00019 -0.00244
Cl36 -0.00027 -0.00036 0.00065
Rb1 0.00034 0.00033 -0.00212
Rb2 -0.00010 -0.00022 -0.00082
Rb3 0.00005 -0.00155 -0.00085
Rb4 0.00032 0.00009 -0.00087
V1 -0.00027 0.00001 -0.00337
V2 -0.00042 0.00027 -0.00099
V3 -0.00055 -0.00076 -0.00253
V4 -0.00021 -0.00018 -0.00059
V5 0.00015 0.00136 0.00204
V6 0.00007 -0.00090 0.00044
V7 0.00282 0.00171 -0.00193
V8 -0.00056 -0.00177 0.00226
V9 0.00101 -0.00193 -0.00113
V10 0.00037 0.00184 0.00149
V11 0.00116 0.00023 0.00288
V12 -0.00105 0.00088 -0.00185
Tl1 -0.00032 0.00011 -0.00102
Tl2 0.00024 0.00060 -0.00071
Tl3 -0.00100 0.00012 0.00221
Tl4 0.00017 0.00016 -0.00121
K1 -0.00029 0.00122 -0.00009
K2 0.00266 -0.00015 0.01448
K3 -0.00033 -0.00051 0.00105
K4 -0.00008 -0.00055 0.00060

K3 moved by 0.01500 -0.00001 -0.00005; energy -139168.411585
Cl1 0.00025 0.00021 0.00065
Cl2 0.00012 -0.00023 0.00029
Cl3 0.00006 -0.00005 0.00021
Cl4 0.00085 -0.00017 -0.00022
Cl5 0.00016 0.00013 0.00009
Cl6 -0.00005 0.00001 0.00031
Cl7 0.00046 -0.00011 0.00066
Cl8 0.00008 0.00012 -0.00011
Cl9 0.00004 -0.00011 0.00027
Cl10 0.00006 0.00011 0.00004
Cl11 0.00007 -0.00008 0.00038
Cl12 0.00004 -0.00010 0.00011
Cl13 0.00065 0.00030 0.00034
Cl14 -0.00072 0.00015 -0.00036
Cl15 0.00130 -0.00009 -0.00030
Cl16 -0.00015 -0.00001 0.00027
Cl17 -0.00072 0.00099 -0.00027
Cl18 -0.00057 0.00039 -0.00116
Cl19 -0.00010 0.00010 0.00005
Cl20 0.00010 -0.00026 -0.00029
Cl21 -0.00041 0.00037 -0.00028
Cl22 0.00022 0.00022 -0.00037
Cl23 -0.00007 -0.00017 -0.00010
Cl24 0.00164 0.00048 -0.00072
Cl25 -0.00266 0.00044 -0.00045
Cl26 0.00099 -0.00003 0.00025
Cl27 -0.00040 0.00035 -0.00001
Cl28 0.00252 0.00066 0.00093
Cl29 0.00093 -0.00032 0.00087
Cl30 0.00266 0.00265 0.00137
Cl31 -0.00083 -0.00048 0.00006
Cl32 -0.00054 -0.00028 0.00092
Cl33 0.00042 -0.00038 -0.00007
Cl34 0.00011 -0.00007 -0.00021
Cl35 0.00020 -0.00004 -0.00033
Cl36 -0.00001 0.00003 0.00008
Rb1 0.00010 0.00028 -0.00051
Rb2 0.00021 0.00000 -0.00018
Rb3 -0.00017 -0.00017 -0.00013
Rb4 0.00072 0.00007 -0.00021
V1 -0.00038 0.00006 0.00015
V2 -0.00009 0.00017 -0.00042
V3 -0.00138 0.00061 -0.00211
V4 0.00033 -0.00038 0.00036
V5 0.00007 -0.00192 -0.00118
V6 -0.00069 -0.00052 0.00157
V7 0.00008 0.00036 0.00014
V8 -0.00212 0.00047 -0.00003
V9 0.00378 0.00155 -0.00265
V10 0.00066 0.00073 0.00031
V11 0.00487 -0.00069 0.00049
V12 -0.00023 -0.00028 -0.00027
Tl1 -0.00123 -0.00059 -0.00064
Tl2 -0.00039 0.00004 -0.00054
Tl3 0.00008 -0.00096 0.00016
Tl4 0.00005 -0.00003 0.00073
K1 0.00069 0.00014 0.00020
K2 -0.00004 0.00107 0.00060
K3 -0.01361 -0.00485 0.00109
K4 0.00207 0.00003 0.00016

K3 moved by -0.01500 0.00001 0.00005; energy -139168.411582
Cl1 -0.00017 -0.00009 0.00005
Cl2 0.00018 -0.00024 0.00030
Cl3 0.00023 -0.00004 0.00037
Cl4 -0.00036 -0.00044 0.00099
Cl5 0.00004 0.00007 0.00019
Cl6 -0.00002 -0.00008 0.00029
Cl7 -0.00011 -0.00004 0.00023
Cl8 0.00004 0.00015 -0.00004
Cl9 -0.00008 -0.00011 0.00034
Cl10 0.00040 0.00004 0.00026
Cl11 0.00022 -0.00014 0.00044
Cl12 0.00051 0.00014 -0.00034
Cl13 -0.00137 -0.00043 -0.00087
Cl14 0.00069 -0.00043 -0.00019
Cl15 -0.00154 -0.00007 -0.00014
Cl16 -0.00066 -0.00024 -0.00037
Cl17 0.00089 -0.00157 -0.00043
Cl18 0.00006 -0.00064 0.00070
Cl19 -0.00055 -0.00025 -0.00031
Cl20 -0.00023 -0.00001 -0.00050
Cl21 -0.00007 0.00005 -0.00011
Cl22 -0.00051 0.00009 -0.00042
Cl23 -0.00042 -0.00024 0.00006
Cl24 -0.00163 -0.00026 0.00022
Cl25 0.00276 -0.00102 0.00052
Cl26 -0.00118 -0.00039 -0.00016
Cl27 0.00055 0.00009 0.00012
Cl28 -0.00199 -0.00096 -0.00146
Cl29 -0.00059 -0.00005 -0.00070
Cl30 -0.00259 -0.00216 -0.00154
Cl31 0.00078 0.00023 -0.00004
Cl32 0.00009 0.00004 -0.00003
Cl33 -0.00027 0.00029 -0.00004
Cl34 0.00019 0.00033 -0.00005
Cl35 0.00032 0.00057 -0.00074
Cl36 -0.00002 0.00026 0.00060
Rb1 0.00005 -0.00027 -0.00037
Rb2 0.00013 0.00015 0.00013
Rb3 -0.00026 -0.00044 0.00022
Rb4 -0.00038 0.00013 -0.00044
V1 0.00003 0.00024 -0.00043
V2 -0.00025 0.00019 -0.00029
V3 0.00069 0.00026 0.00071
V4 -0.00056 0.00033 -0.00048
V5 0.00130 0.00222 0.00225
V6 0.00142 0.00089 -0.00070
V7 0.00030 -0.00016 -0.00018
V8 0.00198 -0.00181 0.00108
V9 -0.00348 -0.00078 0.00286
V10 -0.00101 -0.00171 -0.00020
V11 -0.00475 0.00113 -0.00001
V12 -0.00045 -0.00021 -0.00036
Tl1 0.00066 0.00044 -0.00075
Tl2 0.00053 0.00031 -0.00015
Tl3 -0.00050 0.00085 0.00025
Tl4 0.00039 0.00090 -0.00093
K1 -0.00042 0.00011 0.00034
K2 0.00017 -0.00090 0.00027
K3 0.01357 0.00568 -0.00022
K4 -0.00268 -0.00003 0.00017

K3 moved by 0.00461 0.01428 0.00000; energy -139168.411520
Cl1 0.00012 0.00039 0.00026
Cl2 0.00007 -0.00046 0.00005
Cl3 0.00015 -0.00017 0.00019
Cl4 0.00055 0.00036 -0.00022
Cl5 0.00004 0.00038 -0.00033
Cl6 0.00004 -0.00007 0.00012
Cl7 0.00028 -0.00003 0.00085
Cl8 -0.00019 -0.00022 -0.00038
Cl9 0.00001 -0.00039 0.00035
Cl10 0.00038 -0.00026 0.00058
Cl11 0.00016 -0.00055 0.00041
Cl12 0.00020 0.00016 0.00011
Cl13 0.00065 0.00162 0.00116
Cl14 0.00023 -0.00063 -0.00063
Cl15 0.00082 0.00085 0.00022
Cl16 -0.00006 -0.00005 -0.00069
Cl17 0.00029 0.00150 -0.00065
Cl18 0.00012 0.00083 -0.00005
Cl19 -0.00019 -0.00100 -0.00017
Cl20 0.00070 0.00093 -0.00065
Cl21 0.00013 0.00009 0.00028
Cl22 0.00023 -0.00091 0.00026
Cl23 -0.00008 -0.00014 0.00067
Cl24 0.00051 0.00041 0.00043
Cl25 -0.00089 0.00090 0.00036
Cl26 0.00018 0.00200 0.00023
Cl27 -0.00033 -0.00031 -0.00036
Cl28 0.00180 0.00119 0.00059
Cl29 0.00049 0.00168 0.00016
Cl30 0.00355 0.00451 0.00197
Cl31 -0.00016 -0.00055 0.00041
Cl32 -0.00047 0.00021 0.00098
Cl33 0.00038 -0.00126 -0.00043
Cl34 -0.00003 -0.00110 -0.00007
Cl35 -0.00039 -0.00070 -0.00020
Cl36 -0.00025 -0.00026 -0.00023
Rb1 0.00020 0.00073 -0.00086
Rb2 0.00004 0.00050 -0.00024
Rb3 0.00002 0.00027 -0.00060
Rb4 0.00038 -0.00031 0.00014
V1 -0.00016 0.00007 0.00039
V2 -0.00025 0.00043 -0.00051
V3 -0.00049 -0.00146 -0.00168
V4 -0.00024 -0.00011 -0.00035
V5 -0.00153 0.00101 0.00255
V6 -0.00117 0.00060 -0.00169
V7 0.00027 0.00135 0.00131
V8 0.00020 0.00427 -0.00091
V9 0.00270 -0.00080 -0.00208
V10 0.00103 0.00225 0.00076
V11 0.00030 -0.00038 0.00032
V12 -0.00014 0.00043 -0.00012
Tl1 -0.00105 0.00032 0.00083
Tl2 -0.00021 -0.00130 -0.00048
Tl3 -0.00084 0.00213 0.00011
Tl4 -0.00051 0.00074 -0.00144
K1 0.00029 -0.00022 0.00070
K2 0.00072 0.00223 0.00060
K3 -0.00900 -0.02069 -0.00220
K4 0.00048 -0.00103 -0.00012

K3 moved by -0.00461 -0.01428 0.00000; energy -139168.411504
Cl1 -0.00004 -0.00027 0.00044
Cl2 0.00022 -0.00001 0.00054
Cl3 0.00014 0.00009 0.00040
Cl4 -0.00006 -0.00097 0.00099
Cl5 0.00015 -0.00018 0.00061
Cl6 -0.00010 -0.00001 0.00048
Cl7 0.00007 -0.00011 0.00004
Cl8 0.00031 0.00050 0.00023
Cl9 -0.00005 0.00017 0.00026
Cl10 0.00008 0.00041 -0.00029
Cl11 0.00013 0.00033 0.00041
Cl12 0.00035 -0.00012 -0.00034
Cl13 -0.00135 -0.00165 -0.00153
Cl14 -0.00026 0.00037 0.00008
Cl15 -0.00109 -0.00109 -0.00060
Cl16 -0.00074 -0.00019 0.00060
Cl17 -0.00002 -0.00208 -0.00010
Cl18 -0.00063 -0.00109 -0.00040
Cl19 -0.00045 0.00085 -0.00009
Cl20 -0.00084 -0.00113 -0.00015
Cl21 -0.00061 0.00033 -0.00067
Cl22 -0.00053 0.00123 -0.00105
Cl23 -0.00041 -0.00027 -0.00071
Cl24 -0.00050 -0.00023 -0.00092
Cl25 0.00097 -0.00148 -0.00031
Cl26 -0.00035 -0.00232 -0.00023
Cl27 0.00049 0.00074 0.00046
Cl28 -0.00150 -0.00159 -0.00116
Cl29 -0.00022 -0.00203 0.00005
Cl30 -0.00371 -0.00429 -0.00226
Cl31 0.00011 0.00032 -0.00040
Cl32 0.00001 -0.00044 -0.00009
Cl33 -0.00023 0.00119 0.00034
Cl34 0.00034 0.00136 -0.00019
Cl35 0.00092 0.00123 -0.00087
Cl36 0.00021 0.00055 0.00091
Rb1 -0.00005 -0.00072 -0.00003
Rb2 0.00030 -0.00036 0.00019
Rb3 -0.00045 -0.00089 0.00070
Rb4 -0.00005 0.00051 -0.00079
V1 -0.00018 0.00023 -0.00067
V2 -0.00009 -0.00007 -0.00020
V3 -0.00019 0.00232 0.00028
V4 0.00001 0.00007 0.00023
V5 0.00287 -0.00074 -0.00147
V6 0.00192 -0.00023 0.00258
V7 0.00011 -0.00115 -0.00134
V8 -0.00034 -0.00571 0.00199
V9 -0.00240 0.00153 0.00233
V10 -0.00139 -0.00323 -0.00066
V11 -0.00018 0.00077 0.00016
V12 -0.00053 -0.00092 -0.00052
Tl1 0.00050 -0.00047 -0.00223
Tl2 0.00034 0.00165 -0.00020
Tl3 0.00041 -0.00224 0.00030
Tl4 0.00094 0.00012 0.00124
K1 -0.00001 0.00047 -0.00017
K2 -0.00057 -0.00205 0.00027
K3 0.00941 0.02191 0.00305
K4 -0.00110 0.00106 0.00045

K3 moved by 0.00334 0.00525 0.01365; energy -139168.411575
Cl1 0.00013 -0.00023 -0.00058
Cl2 -0.00008 -0.00058 -0.00059
Cl3 0.00008 -0.00035 -0.00047
Cl4 0.00011 -0.00026 -0.00204
Cl5 -0.00035 -0.00035 -0.00090
Cl6 0.00013 -0.00027 -0.00023
Cl7 0.00001 0.00023 -0.00029
Cl8 -0.00035 -0.00031 -0.00089
Cl9 0.00002 0.00009 -0.00019
Cl10 0.00007 0.00035 -0.00036
Cl11 0.00018 -0.00021 0.00033
Cl12 0.00035 0.00018 -0.00061
Cl13 0.00120 0.00208 0.00306
Cl14 0.00029 -0.00055 0.00005
Cl15 -0.00036 0.00066 0.00140
Cl16 0.00010 -0.00039 -0.00083
Cl17 0.00084 -0.00013 0.00063
Cl18 -0.00084 0.00093 -0.00123
Cl19 -0.00006 -0.00106 0.00000
Cl20 0.00023 0.00002 0.00125
Cl21 -0.00038 0.00044 -0.00012
Cl22 -0.00004 0.00026 0.00008
Cl23 -0.00027 0.00014 -0.00038
Cl24 0.00029 0.00054 0.00113
Cl25 -0.00104 0.00077 0.00084
Cl26 0.00019 -0.00015 0.00105
Cl27 -0.00019 -0.00022 0.00007
Cl28 0.00167 0.00067 0.00175
Cl29 0.00054 0.00057 0.00024
Cl30 0.00307 0.00344 0.00246
Cl31 0.00018 -0.00003 0.00084
Cl32 0.00017 0.00024 0.00007
Cl33 0.00039 -0.00058 0.00034
Cl34 -0.00001 -0.00020 0.00003
Cl35 0.00012 -0.00011 0.00029
Cl36 -0.00027 -0.00017 -0.00006
Rb1 -0.00007 -0.00022 -0.00011
Rb2 0.00001 0.00016 0.00048
Rb3 -0.00024 -0.00053 0.00030
Rb4 0.00025 0.00038 0.00049
V1 0.00014 0.00041 0.00204
V2 -0.00009 0.00022 0.00032
V3 -0.00117 -0.00037 0.00189
V4 0.00018 -0.00069 0.00106
V5 -0.00205 0.00265 0.00078
V6 0.00092 -0.00154 0.00013
V7 0.00029 0.00209 0.00236
V8 -0.00074 0.00014 -0.00243
V9 -0.00092 -0.00120 -0.00184
V10 0.00042 0.00132 0.00015
V11 0.00067 0.00021 -0.00180
V12 -0.00015 0.00006 0.00004
Tl1 -0.00060 0.00167 0.00058
Tl2 -0.00036 -0.00036 0.00158
Tl3 -0.00030 0.00057 -0.00050
Tl4 0.00087 -0.00080 0.00023
K1 0.00035 0.00040 0.00105
K2 0.00048 0.00130 -0.00029
K3 -0.00417 -0.01071 -0.01166
K4 0.00022 -0.00066 -0.00101

K3 moved by -0.00334 -0.00525 -0.01365; energy -139168.411560
Cl1 -0.00006 0.00036 0.00127
Cl2 0.00038 0.00010 0.00118
Cl3 0.00021 0.00027 0.00105
Cl4 0.00037 -0.00035 0.00284
Cl5 0.00054 0.00055 0.00118
Cl6 -0.00019 0.00020 0.00083
Cl7 0.00034 -0.00039 0.00118
Cl8 0.00046 0.00059 0.00075
Cl9 -0.00006 -0.00031 0.00080
Cl10 0.00039 -0.00020 0.00066
Cl11 0.00011 -0.00001 0.00049
Cl12 0.00020 -0.00013 0.00039
Cl13 -0.00185 -0.00191 -0.00320
Cl14 -0.00031 0.00029 -0.00059
Cl15 0.00011 -0.00084 -0.00181
Cl16 -0.00090 0.00014 0.00074
Cl17 -0.00058 -0.00045 -0.00137
Cl18 0.00032 -0.00117 0.00077
Cl19 -0.00058 0.00090 -0.00025
Cl20 -0.00033 -0.00034 -0.00203
Cl21 -0.00010 -0.00002 -0.00026
Cl22 -0.00025 0.00005 -0.00086
Cl23 -0.00022 -0.00056 0.00035
Cl24 -0.00032 -0.00027 -0.00163
Cl25 0.00113 -0.00135 -0.00080
Cl26 -0.00038 -0.00025 -0.00099
Cl27 0.00034 0.00065 0.00003
Cl28 -0.00145 -0.00110 -0.00235
Cl29 -0.00022 -0.00095 -0.00008
Cl30 -0.00311 -0.00306 -0.00263
Cl31 -0.00023 -0.00020 -0.00083
Cl32 -0.00063 -0.00047 0.00081
Cl33 -0.00024 0.00050 -0.00044
Cl34 0.00032 0.00046 -0.00029
Cl35 0.00040 0.00064 -0.00136
Cl36 0.00024 0.00047 0.00074
Rb1 0.00022 0.00023 -0.00077
Rb2 0.00033 -0.00002 -0.00053
Rb3 -0.00020 -0.00009 -0.00021
Rb4 0.00008 -0.00018 -0.00114
V1 -0.00048 -0.00011 -0.00234
V2 -0.00025 0.00014 -0.00103
V3 0.00051 0.00126 -0.00331
V4 -0.00040 0.00064 -0.00117
V5 0.00337 -0.00235 0.00027
V6 -0.00019 0.00189 0.00073
V7 0.00009 -0.00187 -0.00238
V8 0.00061 -0.00148 0.00349
V9 0.00120 0.00195 0.00211
V10 -0.00078 -0.00230 -0.00004
V11 -0.00053 0.00020 0.00228
V12 -0.00052 -0.00055 -0.00068
Tl1 0.00005 -0.00183 -0.00198
Tl2 0.00048 0.00070 -0.00225
Tl3 -0.00013 -0.00068 0.00091
Tl4 -0.00044 0.00167 -0.00043
K1 -0.00007 -0.00015 -0.00052
K2 -0.00033 -0.00113 0.00114
K3 0.00446 0.01151 0.01223
K4 -0.00083 0.00068 0.00133

K4 moved by 0.01500 -0.00001 -0.00005; energy -139168.411575
Cl1 -0.00004 -0.00001 0.00025
Cl2 0.00018 -0.00028 0.00029
Cl3 0.00034 0.00010 0.00063
Cl4 -0.00005 -0.00043 0.00061
Cl5 0.00002 0.00012 0.00017
Cl6 -0.00007 -0.00002 0.00029
Cl7 0.00003 -0.00006 0.00039
Cl8 0.00000 0.00017 -0.00012
Cl9 -0.00006 -0.00012 0.00033
Cl10 0.00050 0.00004 0.00041
Cl11 0.00016 -0.00009 0.00033
Cl12 0.00078 0.00012 -0.00073
Cl13 -0.00087 0.00005 -0.00028
Cl14 0.00031 -0.00057 -0.00018
Cl15 -0.00284 0.00045 -0.00076
Cl16 -0.00054 -0.00024 -0.00031
Cl17 0.00266 0.00216 0.00126
Cl18 0.00011 -0.00039 0.00073
Cl19 -0.00030 -0.00027 -0.00018
Cl20 -0.00009 -0.00059 -0.00014
Cl21 0.00074 0.00036 0.00001
Cl22 -0.00093 -0.00021 -0.00040
Cl23 -0.00059 -0.00032 0.00044
Cl24 0.00278 0.00080 0.00086
Cl25 0.00143 -0.00048 -0.00006
Cl26 -0.00030 -0.00005 -0.00006
Cl27 0.00107 0.00050 0.00069
Cl28 0.00162 0.00022 -0.00083
Cl29 -0.00032 0.00026 -0.00088
Cl30 -0.00053 0.00158 -0.00009
Cl31 0.00037 -0.00007 -0.00001
Cl32 -0.00006 -0.00006 0.00035
Cl33 -0.00068 0.00022 -0.00006
Cl34 0.00045 0.00032 0.00007
Cl35 0.00037 0.00018 -0.00022
Cl36 0.00014 0.00027 0.00068
Rb1 0.00012 -0.00008 -0.00058
Rb2 0.00020 0.00034 -0.00008
Rb3 -0.00024 -0.00068 0.00071
Rb4 -0.00018 0.00007 -0.00051
V1 -0.00011 0.00015 -0.00022
V2 -0.00038 0.00008 -0.00008
V3 0.00013 0.00011 -0.00024
V4 -0.00110 0.00017 -0.00142
V5 0.00156 0.00137 0.00072
V6 0.00401 0.00135 -0.00229
V7 0.00033 0.00006 0.00002
V8 0.00479 -0.00150 0.00080
V9 -0.00093 -0.00032 0.00127
V10 -0.00074 -0.00260 -0.00176
V11 -0.00197 0.00140 -0.00033
V12 -0.00044 0.00000 -0.00017
Tl1 0.00056 0.00000 -0.00092
Tl2 0.00086 0.00019 -0.00022
Tl3 -0.00045 0.00124 0.00036
Tl4 0.00031 0.00066 -0.00036
K1 -0.00048 -0.00015 0.00027
K2 0.00025 -0.00053 0.00038
K3 0.00251 0.00052 0.00039
K4 -0.01429 -0.00554 0.00077

K4 moved by -0.01500 0.00001 0.00005; energy -139168.411583
Cl1 0.00012 0.00013 0.00045
Cl2 0.00012 -0.00020 0.00030
Cl3 -0.00005 -0.00018 -0.00005
Cl4 0.00054 -0.00018 0.00017
Cl5 0.00018 0.00008 0.00011
Cl6 0.00000 -0.00005 0.00031
Cl7 0.00032 -0.00008 0.00051
Cl8 0.00012 0.00010 -0.00003
Cl9 0.00002 -0.00009 0.00028
Cl10 -0.00004 0.00011 -0.00011
Cl11 0.00013 -0.00013 0.00049
Cl12 -0.00022 -0.00008 0.00051
Cl13 0.00016 -0.00017 -0.00023
Cl14 -0.00033 0.00031 -0.00037
Cl15 0.00259 -0.00060 0.00029
Cl16 -0.00026 -0.00001 0.00022
Cl17 -0.00232 -0.00260 -0.00196
Cl18 -0.00068 0.00015 -0.00114
Cl19 -0.00034 0.00012 -0.00008
Cl20 0.00000 0.00027 -0.00064
Cl21 -0.00124 0.00006 -0.00039
Cl22 0.00063 0.00054 -0.00040
Cl23 0.00009 -0.00009 -0.00049
Cl24 -0.00323 -0.00069 -0.00140
Cl25 -0.00133 -0.00008 0.00010
Cl26 0.00009 -0.00037 0.00015
Cl27 -0.00090 -0.00007 -0.00058
Cl28 -0.00152 -0.00063 0.00024
Cl29 0.00058 -0.00062 0.00111
Cl30 0.00078 -0.00094 -0.00009
Cl31 -0.00042 -0.00016 0.00002
Cl32 -0.00040 -0.00018 0.00053
Cl33 0.00083 -0.00029 -0.00004
Cl34 -0.00015 -0.00006 -0.00032
Cl35 0.00020 0.00031 -0.00084
Cl36 -0.00017 0.00003 0.00000
Rb1 0.00003 0.00009 -0.00030
Rb2 0.00014 -0.00020 0.00003
Rb3 -0.00020 0.00006 -0.00061
Rb4 0.00051 0.00013 -0.00014
V1 -0.00024 0.00014 -0.00007
V2 0.00003 0.00029 -0.00063
V3 -0.00082 0.00077 -0.00117
V4 0.00088 -0.00022 0.00130
V5 -0.00022 -0.00109 0.00035
V6 -0.00327 -0.00101 0.00322
V7 0.00004 0.00014 -0.00004
V8 -0.00492 0.00010 0.00024
V9 0.00124 0.00107 -0.00101
V10 0.00036 0.00160 0.00187
V11 0.00210 -0.00102 0.00080
V12 -0.00024 -0.00048 -0.00046
Tl1 -0.00112 -0.00015 -0.00049
Tl2 -0.00073 0.00017 -0.00046
Tl3 0.00003 -0.00136 0.00005
Tl4 0.00012 0.00021 0.00016
K1 0.00076 0.00040 0.00026
K2 -0.00010 0.00069 0.00048
K3 -0.00223 0.00038 0.00044
K4 0.01401 0.00562 -0.00047

K4 moved by 0.00461 0.01428 0.00000; energy -139168.411515
Cl1 0.00006 0.00015 0.00033
Cl2 0.00018 -0.00045 0.00037
Cl3 0.00020 0.00013 0.00026
Cl4 0.00009 -0.00010 0.00059
Cl5 0.00008 0.00015 0.00000
Cl6 -0.00015 0.00004 -0.00023
Cl7 0.00020 -0.00023 0.00077
Cl8 0.00005 -0.00019 -0.00005
Cl9 -0.00012 -0.00047 0.00006
Cl10 0.00044 -0.00001 0.00063
Cl11 -0.00011 -0.00054 0.00000
Cl12 0.00058 0.00062 -0.00070
Cl13 -0.00065 -0.00044 -0.00084
Cl14 0.00001 -0.00168 -0.00050
Cl15 -0.00103 0.00114 0.00014
Cl16 -0.00069 -0.00047 -0.00065
Cl17 0.00364 0.00428 0.00215
Cl18 0.00020 0.00175 -0.00024
Cl19 -0.00054 -0.00133 0.00005
Cl20 -0.00066 -0.00141 0.00005
Cl21 -0.00031 0.00229 0.00013
Cl22 -0.00023 -0.00023 0.00002
Cl23 -0.00056 0.00018 0.00053
Cl24 0.00214 0.00132 0.00052
Cl25 0.00080 0.00023 0.00039
Cl26 0.00030 -0.00031 0.00052
Cl27 0.00080 0.00141 0.00160
Cl28 0.00057 0.00009 0.00053
Cl29 0.00057 0.00086 0.00033
Cl30 0.00029 0.00215 -0.00035
Cl31 0.00024 -0.00121 0.00075
Cl32 0.00000 -0.00011 0.00114
Cl33 0.00041 -0.00032 -0.00056
Cl34 0.00022 -0.00074 -0.00033
Cl35 0.00111 0.00132 -0.00105
Cl36 0.00037 0.00013 -0.00031
Rb1 -0.00005 0.00048 -0.00062
Rb2 0.00030 0.00076 -0.00047
Rb3 -0.00071 -0.00015 -0.00093
Rb4 0.00003 -0.00083 -0.00040
V1 -0.00020 0.00022 -0.00030
V2 -0.00022 0.00025 0.00016
V3 -0.00046 0.00022 -0.00099
V4 -0.00025 -0.00183 -0.00107
V5 0.00198 0.00301 0.00118
V6 0.00294 -0.00107 -0.00173
V7 0.00038 0.00075 0.00018
V8 -0.00002 -0.00138 0.00061
V9 -0.00141 0.00080 -0.00210
V10 -0.00238 0.00032 0.00217
V11 0.00051 0.00536 -0.00120
V12 -0.00023 0.00109 0.00107
Tl1 -0.00018 -0.00063 -0.00020
Tl2 0.00027 -0.00037 0.00020
Tl3 0.00047 0.00274 0.00014
Tl4 0.00057 0.00139 -0.00107
K1 -0.00034 0.00046 0.00147
K2 -0.00029 0.00160 0.00044
K3 0.00090 -0.00060 0.00011
K4 -0.01004 -0.02064 -0.00270

K4 moved by -0.00461 -0.01428 0.00000; energy -139168.411519
Cl1 0.00002 -0.00003 0.00036
Cl2 0.00012 -0.00002 0.00022
Cl3 0.00009 -0.00022 0.00032
Cl4 0.00039 -0.00051 0.00019
Cl5 0.00012 0.00005 0.00028
Cl6 0.00009 -0.00012 0.00084
Cl7 0.00015 0.00008 0.00012
Cl8 0.00007 0.00047 -0.00010
Cl9 0.00007 0.00025 0.00055
Cl10 0.00002 0.00016 -0.00033
Cl11 0.00041 0.00032 0.00082
Cl12 -0.00002 -0.00058 0.00048
Cl13 -0.00006 0.00031 0.00033
Cl14 -0.00003 0.00141 -0.00006
Cl15 0.00080 -0.00129 -0.00059
Cl16 -0.00011 0.00023 0.00056
Cl17 -0.00307 -0.00444 -0.00272
Cl18 -0.00071 -0.00200 -0.00021
Cl19 -0.00011 0.00118 -0.00031
Cl20 0.00056 0.00109 -0.00083
Cl21 -0.00021 -0.00196 -0.00041
Cl22 -0.00007 0.00054 -0.00081
Cl23 0.00007 -0.00060 -0.00056
Cl24 -0.00234 -0.00109 -0.00104
Cl25 -0.00068 -0.00072 -0.00041
Cl26 -0.00051 -0.00010 -0.00043
Cl27 -0.00066 -0.00108 -0.00164
Cl28 -0.00046 -0.00046 -0.00112
Cl29 -0.00031 -0.00121 -0.00012
Cl30 -0.00015 -0.00151 0.00024
Cl31 -0.00028 0.00098 -0.00073
Cl32 -0.00046 -0.00012 -0.00025
Cl33 -0.00026 0.00024 0.00046
Cl34 0.00008 0.00100 0.00008
Cl35 -0.00053 -0.00090 0.00000
Cl36 -0.00040 0.00016 0.00099
Rb1 0.00020 -0.00047 -0.00026
Rb2 0.00004 -0.00061 0.00042
Rb3 0.00027 -0.00046 0.00103
Rb4 0.00031 0.00103 -0.00025
V1 -0.00014 0.00007 0.00002
V2 -0.00013 0.00012 -0.00087
V3 -0.00022 0.00065 -0.00042
V4 0.00002 0.00180 0.00095
V5 -0.00062 -0.00273 -0.00010
V6 -0.00220 0.00145 0.00262
V7 0.00000 -0.00055 -0.00020
V8 -0.00011 0.00003 0.00043
V9 0.00170 -0.00006 0.00234
V10 0.00203 -0.00130 -0.00207
V11 -0.00038 -0.00488 0.00165
V12 -0.00045 -0.00158 -0.00171
Tl1 -0.00038 0.00049 -0.00120
Tl2 -0.00014 0.00072 -0.00089
Tl3 -0.00091 -0.00286 0.00026
Tl4 -0.00014 -0.00053 0.00087
K1 0.00060 -0.00021 -0.00093
K2 0.00044 -0.00144 0.00042
K3 -0.00061 0.00147 0.00073
K4 0.00930 0.02032 0.00300

K4 moved by 0.00334 0.00525 0.01365; energy -139168.411570
Cl1 -0.00001 -0.00002 -0.00023
Cl2 0.00008 -0.00020 -0.00004
Cl3 0.00023 -0.00052 -0.00079
Cl4 0.00023 -0.00014 -0.00009
Cl5 -0.00002 -0.00025 -0.00027
Cl6 -0.00030 -0.00043 -0.00083
Cl7 0.00007 0.00014 0.00001
Cl8 0.00001 0.00002 -0.00024
Cl9 -0.00019 -0.00033 -0.00065
Cl10 0.00004 0.00043 -0.00067
Cl11 -0.00021 -0.00052 -0.00032
Cl12 0.00002 0.00004 -0.00257
Cl13 -0.00054 -0.00044 -0.00032
Cl14 0.00018 -0.00089 0.00016
Cl15 -0.00124 0.00085 0.00053
Cl16 -0.00058 -0.00047 -0.00043
Cl17 0.00312 0.00307 0.00251
Cl18 0.00054 0.00087 -0.00026
Cl19 -0.00037 -0.00052 0.00015
Cl20 -0.00017 -0.00070 0.00045
Cl21 0.00023 0.00029 0.00080
Cl22 0.00006 0.00034 0.00044
Cl23 0.00016 0.00016 -0.00041
Cl24 0.00189 0.00095 0.00169
Cl25 -0.00006 0.00070 0.00161
Cl26 -0.00025 0.00002 0.00012
Cl27 0.00121 0.00148 0.00319
Cl28 0.00037 0.00015 0.00114
Cl29 -0.00067 0.00077 -0.00090
Cl30 0.00075 0.00051 0.00098
Cl31 0.00010 -0.00007 0.00047
Cl32 -0.00018 0.00018 0.00008
Cl33 0.00043 -0.00031 0.00020
Cl34 0.00032 -0.00073 -0.00008
Cl35 0.00053 0.00051 0.00104
Cl36 0.00042 -0.00015 -0.00042
Rb1 -0.00007 0.00010 0.00007
Rb2 -0.00001 -0.00017 0.00029
Rb3 0.00029 -0.00124 0.00041
Rb4 -0.00009 -0.00024 0.00119
V1 0.00005 0.00024 0.00049
V2 0.00006 0.00038 0.00180
V3 -0.00005 -0.00027 0.00033
V4 -0.00090 -0.00083 0.00265
V5 0.00130 0.00211 0.00059
V6 -0.00085 -0.00148 -0.00145
V7 0.00040 0.00049 0.00030
V8 0.00048 -0.00077 -0.00145
V9 0.00064 -0.00129 -0.00023
V10 -0.00282 0.00187 0.00030
V11 -0.00055 0.00122 -0.00275
V12 -0.00023 0.00167 0.00202
Tl1 -0.00006 0.00043 0.00034
Tl2 0.00010 0.00064 0.00074
Tl3 0.00031 0.00164 -0.00099
Tl4 0.00017 0.00006 0.00030
K1 -0.00010 0.00136 0.00128
K2 0.00003 0.00050 0.00001
K3 0.00067 -0.00021 -0.00076
K4 -0.00490 -0.01101 -0.01149

K4 moved by -0.00334 -0.00525 -0.01365; energy -139168.411566
Cl1 0.00009 0.00014 0.00093
Cl2 0.00022 -0.00027 0.00063
Cl3 0.00006 0.00043 0.00137
Cl4 0.00026 -0.00047 0.00086
Cl5 0.00021 0.00045 0.00056
Cl6 0.00024 0.00036 0.00143
Cl7 0.00028 -0.00029 0.00088
Cl8 0.00011 0.00025 0.00009
Cl9 0.00015 0.00011 0.00126
Cl10 0.00043 -0.00027 0.00096
Cl11 0.00051 0.00031 0.00114
Cl12 0.00053 0.00001 0.00232
Cl13 -0.00017 0.00032 -0.00018
Cl14 -0.00020 0.00062 -0.00071
Cl15 0.00099 -0.00099 -0.00097
Cl16 -0.00023 0.00022 0.00034
Cl17 -0.00268 -0.00340 -0.00319
Cl18 -0.00110 -0.00110 -0.00013
Cl19 -0.00027 0.00037 -0.00041
Cl20 0.00008 0.00037 -0.00124
Cl21 -0.00072 0.00011 -0.00114
Cl22 -0.00036 -0.00002 -0.00122
Cl23 -0.00065 -0.00057 0.00038
Cl24 -0.00200 -0.00070 -0.00219
Cl25 0.00016 -0.00124 -0.00159
Cl26 0.00004 -0.00044 -0.00003
Cl27 -0.00111 -0.00134 -0.00344
Cl28 -0.00023 -0.00060 -0.00173
Cl29 0.00094 -0.00113 0.00113
Cl30 -0.00061 0.00012 -0.00111
Cl31 -0.00015 -0.00015 -0.00045
Cl32 -0.00028 -0.00041 0.00080
Cl33 -0.00028 0.00023 -0.00031
Cl34 -0.00002 0.00100 -0.00018
Cl35 -0.00001 0.00002 -0.00212
Cl36 -0.00046 0.00045 0.00111
Rb1 0.00023 -0.00009 -0.00095
Rb2 0.00035 0.00032 -0.00035
Rb3 -0.00073 0.00062 -0.00031
Rb4 0.00043 0.00045 -0.00185
V1 -0.00039 0.00006 -0.00078
V2 -0.00041 -0.00002 -0.00249
V3 -0.00064 0.00114 -0.00174
V4 0.00064 0.00077 -0.00276
V5 0.00005 -0.00183 0.00048
V6 0.00161 0.00184 0.00231
V7 -0.00002 -0.00029 -0.00033
V8 -0.00063 -0.00059 0.00250
V9 -0.00034 0.00205 0.00050
V10 0.00250 -0.00287 -0.00017
V11 0.00066 -0.00084 0.00322
V12 -0.00044 -0.00216 -0.00266
Tl1 -0.00051 -0.00058 -0.00173
Tl2 0.00004 -0.00029 -0.00142
Tl3 -0.00074 -0.00175 0.00141
Tl4 0.00026 0.00080 -0.00049
K1 0.00037 -0.00110 -0.00074
K2 0.00012 -0.00033 0.00085
K3 -0.00039 0.00108 0.00160
K4 0.00427 0.01109 0.01206
```

The force constants are Φ(iα, jβ) = −ΔF(jβ)/Δu(iα), with the forces at rest taken off. In the first cell the force on Cl1 changes by -0.07214 eV/Å along its shift, so its spring that way is 0.07214/0.015 = 4.810 eV/Å² from this one sense. The two senses are averaged, and symmetry supplies the other atoms.

An exact Φ is symmetric, and each row sums to zero over the atoms, since moving the whole crystal costs nothing. The raw one is asymmetric by 0.0002 eV/Å² in root mean square and 0.0043 at most, and its sums miss zero by up to 0.0049. Both faults were taken out. That repair, weighted by the masses and applied to a mode's eigenvector, measures the mode's noise, which is taken as no less than the root-mean-square asymmetry divided by the mode's mean mass, weighted by the squared displacements. For the lowest mode its size is 1.23e-05 eV/Å²/amu, which is worth 521.47 × √1.23e-05 = 1.8 cm⁻¹. A mode whose frequency is under its own noise can't be told from zero.

Each site's own block of Φ gives the springs that hold it when all other atoms stand still, and the frequencies at which it would rattle alone:

| Site | Atoms | Principal springs (eV/Å²) | Lone frequencies (cm⁻¹) |
| --- | --- | --- | --- |
| Cl1 | 1 | 1.84 4.06 6.91 | 119 176 230 |
| Cl2 | 1 | 2.06 4.20 7.01 | 126 180 232 |
| Cl3 | 1 | 1.90 4.13 6.94 | 121 178 231 |
| Cl4 | 1 | 1.69 4.30 7.14 | 114 182 234 |
| Cl5 | 1 | 1.62 4.47 7.08 | 112 185 233 |
| Cl6 | 1 | 1.53 4.80 7.49 | 108 192 240 |
| Cl7 | 1 | 1.68 4.56 7.32 | 114 187 237 |
| Cl8 | 1 | 1.78 3.95 6.98 | 117 174 231 |
| Cl9 | 1 | 1.71 4.11 7.02 | 115 177 232 |
| Cl10 | 1 | 1.86 4.21 6.97 | 120 180 231 |
| Cl11 | 1 | 1.71 3.88 6.85 | 115 172 229 |
| Cl12 | 1 | 1.93 4.12 6.87 | 122 178 230 |
| Cl13 | 1 | 1.63 4.17 7.22 | 112 179 235 |
| Cl14 | 1 | 1.68 3.97 7.01 | 114 175 232 |
| Cl15 | 1 | 1.85 4.12 6.90 | 119 178 230 |
| Cl16 | 1 | 1.88 4.06 6.84 | 120 176 229 |
| Cl17 | 1 | 1.52 4.49 7.19 | 108 186 235 |
| Cl18 | 1 | 1.53 4.51 7.25 | 108 186 236 |
| Cl19 | 1 | 1.69 4.23 6.82 | 114 180 229 |
| Cl20 | 1 | 1.67 4.08 6.90 | 113 177 230 |
| Cl21 | 1 | 1.85 4.16 7.07 | 119 179 233 |
| Cl22 | 1 | 1.74 4.53 7.17 | 115 187 234 |
| Cl23 | 1 | 1.90 4.12 6.94 | 121 178 231 |
| Cl24 | 1 | 1.69 4.14 7.22 | 114 178 235 |
| Cl25 | 1 | 1.72 4.34 7.12 | 115 182 234 |
| Cl26 | 1 | 1.85 3.98 6.86 | 119 175 229 |
| Cl27 | 1 | 1.86 4.08 7.01 | 119 177 232 |
| Cl28 | 1 | 1.65 4.16 7.24 | 112 179 236 |
| Cl29 | 1 | 1.66 4.49 7.14 | 113 186 234 |
| Cl30 | 1 | 1.55 4.40 7.14 | 109 184 234 |
| Cl31 | 1 | 1.55 4.55 7.41 | 109 187 238 |
| Cl32 | 1 | 2.12 4.16 7.00 | 127 179 232 |
| Cl33 | 1 | 1.76 3.96 6.85 | 116 174 229 |
| Cl34 | 1 | 1.72 4.22 6.96 | 115 180 231 |
| Cl35 | 1 | 1.67 4.28 7.21 | 113 181 235 |
| Cl36 | 1 | 2.05 4.04 6.80 | 125 176 228 |
| Rb1 | 1 | 0.89 1.43 2.07 | 53 68 81 |
| Rb2 | 1 | 0.82 1.37 1.97 | 51 66 79 |
| Rb3 | 1 | 0.83 1.42 2.02 | 51 67 80 |
| Rb4 | 1 | 0.95 1.42 2.36 | 55 67 87 |
| V1 | 1 | 8.68 8.97 11.35 | 215 219 246 |
| V2 | 1 | 8.61 9.18 11.46 | 214 221 247 |
| V3 | 1 | 8.72 9.10 11.46 | 216 220 247 |
| V4 | 1 | 8.65 8.95 11.32 | 215 219 246 |
| V5 | 1 | 8.76 8.83 11.28 | 216 217 245 |
| V6 | 1 | 8.85 8.93 11.41 | 217 218 247 |
| V7 | 1 | 8.67 8.82 11.24 | 215 217 245 |
| V8 | 1 | 8.63 9.09 11.41 | 215 220 247 |
| V9 | 1 | 8.76 9.00 11.44 | 216 219 247 |
| V10 | 1 | 8.75 8.90 11.33 | 216 218 246 |
| V11 | 1 | 8.78 9.13 11.52 | 217 221 248 |
| V12 | 1 | 8.57 8.76 11.16 | 214 216 244 |
| Tl1 | 1 | 0.61 0.92 1.55 | 29 35 45 |
| Tl2 | 1 | 0.66 0.88 1.64 | 30 34 47 |
| Tl3 | 1 | 0.58 0.86 1.29 | 28 34 41 |
| Tl4 | 1 | 0.62 0.79 1.28 | 29 32 41 |
| K1 | 1 | 0.58 0.90 1.65 | 64 79 107 |
| K2 | 1 | 0.49 0.85 1.29 | 58 77 95 |
| K3 | 1 | 0.62 0.88 1.60 | 66 78 105 |
| K4 | 1 | 0.59 0.88 1.58 | 64 78 105 |

#### The modes

Dividing Φ by the square roots of the two masses gives the dynamical matrix, whose eigenvalues are the squared frequencies. Three are the crystal's rigid translations, which leaves 177 optical modes. The matrix was first split by the point group's representations, so that each mode has a label however close two frequencies lie. By symmetry the optical modes are 177A, allowed in both Raman and infrared spectra.

For the highest mode the eigenvalue is 0.3872 eV/Å²/amu, and 521.47 × √0.3872 = 324.5 cm⁻¹. These are transverse frequencies, without the field of a long polar wave. The number of atoms that take part is the inverse of the sum of the squares of their shares of the kinetic energy.

| Mode | cm⁻¹ | THz | Symmetry | Allowed in | Atoms taking part | Kinetic energy and motion |
| --- | --- | --- | --- | --- | --- | --- |
| 1 | 22.0 | 0.66 | A | Raman and infrared | 17.6 | Cl 68%, Tl 29% |
| 2 | 22.7 | 0.68 | A | Raman and infrared | 2.7 | Tl 91% |
| 3 | 24.0 | 0.72 | A | Raman and infrared | 2.8 | Tl 75%, Cl 21% |
| 4 | 24.9 | 0.75 | A | Raman and infrared | 3.4 | Tl 82% |
| 5 | 27.4 | 0.82 | A | Raman and infrared | 6.0 | Tl 80% |
| 6 | 29.0 | 0.87 | A | Raman and infrared | 4.4 | Tl 93% |
| 7 | 29.7 | 0.89 | A | Raman and infrared | 4.9 | Tl 84% |
| 8 | 32.0 | 0.96 | A | Raman and infrared | 6.2 | Tl 61%, Cl 16% |
| 9 | 32.3 | 0.97 | A | Raman and infrared | 3.8 | Tl 88% |
| 10 | 35.4 | 1.06 | A | Raman and infrared | 3.7 | Tl 81% |
| 11 | 36.8 | 1.10 | A | Raman and infrared | 9.0 | Tl 58%, Rb 19%, Cl 16% |
| 12 | 38.9 | 1.17 | A | Raman and infrared | 7.5 | Tl 45%, Rb 26%, Cl 19% |
| 13 | 39.9 | 1.20 | A | Raman and infrared | 31.0 | Cl 40%, V 19% |
| 14 | 40.5 | 1.22 | A | Raman and infrared | 19.4 | Cl 33%, Rb 31%, Tl 17% |
| 15 | 42.4 | 1.27 | A | Raman and infrared | 20.7 | Cl 33%, Tl 32%, Rb 20% |
| 16 | 43.1 | 1.29 | A | Raman and infrared | 25.3 | Cl 41%, Rb 23%, V 17% |
| 17 | 44.5 | 1.34 | A | Raman and infrared | 12.4 | Tl 37%, Rb 33%, Cl 21% |
| 18 | 45.0 | 1.35 | A | Raman and infrared | 10.0 | Tl 41%, Cl 23%, Rb 19% |
| 19 | 46.3 | 1.39 | A | Raman and infrared | 11.7 | Rb 39%, Tl 26%, Cl 21% |
| 20 | 47.4 | 1.42 | A | Raman and infrared | 14.0 | Rb 32%, Cl 25%, Tl 25% |
| 21 | 49.6 | 1.49 | A | Raman and infrared | 21.8 | Cl 45%, K 23%, Rb 18% |
| 22 | 50.6 | 1.52 | A | Raman and infrared | 28.4 | Cl 56%, Rb 19% |
| 23 | 53.5 | 1.60 | A | Raman and infrared | 15.8 | Cl 43%, Rb 42% |
| 24 | 55.4 | 1.66 | A | Raman and infrared | 7.7 | K 44%, Cl 27%, Rb 17% |
| 25 | 55.7 | 1.67 | A | Raman and infrared | 12.1 | K 36%, Cl 29%, Rb 24% |
| 26 | 59.0 | 1.77 | A | Raman and infrared | 14.0 | Cl 38%, K 35% |
| 27 | 60.5 | 1.81 | A | Raman and infrared | 17.2 | Rb 35%, Cl 31%, K 21% |
| 28 | 61.3 | 1.84 | A | Raman and infrared | 16.7 | Cl 42%, Rb 27%, K 19% |
| 29 | 62.0 | 1.86 | A | Raman and infrared | 8.2 | K 47%, Cl 25%, Rb 20% |
| 30 | 63.2 | 1.90 | A | Raman and infrared | 18.3 | Cl 39%, Rb 28%, K 19% |
| 31 | 63.6 | 1.91 | A | Raman and infrared | 11.8 | K 40%, Cl 31%, Rb 20% |
| 32 | 65.3 | 1.96 | A | Raman and infrared | 31.9 | Cl 60% |
| 33 | 65.8 | 1.97 | A | Raman and infrared | 13.5 | Rb 37%, Cl 27%, K 26% |
| 34 | 66.5 | 1.99 | A | Raman and infrared | 20.5 | Cl 70%, Rb 18% |
| 35 | 67.2 | 2.01 | A | Raman and infrared | 16.5 | Cl 50%, Rb 30% |
| 36 | 68.9 | 2.06 | A | Raman and infrared | 17.2 | Cl 59%, Rb 26% |
| 37 | 70.5 | 2.11 | A | Raman and infrared | 22.4 | Cl 49%, Rb 28% |
| 38 | 72.0 | 2.16 | A | Raman and infrared | 15.1 | Cl 38%, Rb 36%, K 16% |
| 39 | 73.3 | 2.20 | A | Raman and infrared | 7.4 | K 48%, Rb 25%, Cl 21% |
| 40 | 73.4 | 2.20 | A | Raman and infrared | 9.0 | Cl 43%, Rb 37% |
| 41 | 74.9 | 2.24 | A | Raman and infrared | 11.4 | Cl 42%, K 32%, Rb 16% |
| 42 | 77.3 | 2.32 | A | Raman and infrared | 8.8 | K 41%, Rb 28%, Cl 28% |
| 43 | 78.0 | 2.34 | A | Raman and infrared | 12.2 | K 36%, Cl 30%, Rb 23% |
| 44 | 78.2 | 2.34 | A | Raman and infrared | 34.0 | Cl 48%, V 25%, Rb 16% |
| 45 | 78.9 | 2.37 | A | Raman and infrared | 12.6 | K 41%, Cl 25%, Rb 24% |
| 46 | 80.4 | 2.41 | A | Raman and infrared | 8.8 | Cl 34%, K 30%, Rb 26% |
| 47 | 81.0 | 2.43 | A | Raman and infrared | 15.3 | Cl 35%, K 28%, Rb 24% |
| 48 | 82.4 | 2.47 | A | Raman and infrared | 13.5 | Rb 34%, Cl 30%, K 27% |
| 49 | 84.8 | 2.54 | A | Raman and infrared | 28.8 | Cl 58%, Rb 17% |
| 50 | 85.4 | 2.56 | A | Raman and infrared | 10.5 | Cl 45%, Rb 40% |
| 51 | 87.0 | 2.61 | A | Raman and infrared | 35.8 | Cl 63%, V 19% |
| 52 | 88.4 | 2.65 | A | Raman and infrared | 29.1 | Cl 57%, V 20%, K 16% |
| 53 | 89.8 | 2.69 | A | Raman and infrared | 26.9 | Cl 73%, V 19% |
| 54 | 91.0 | 2.73 | A | Raman and infrared | 29.8 | Cl 68%, V 20% |
| 55 | 92.1 | 2.76 | A | Raman and infrared | 39.4 | Cl 67%, V 21% |
| 56 | 93.1 | 2.79 | A | Raman and infrared | 34.6 | Cl 57%, V 18%, K 18% |
| 57 | 93.4 | 2.80 | A | Raman and infrared | 33.8 | Cl 66%, V 19% |
| 58 | 94.1 | 2.82 | A | Raman and infrared | 33.9 | Cl 74%, V 18% |
| 59 | 95.2 | 2.85 | A | Raman and infrared | 34.2 | Cl 73%, V 19% |
| 60 | 95.3 | 2.86 | A | Raman and infrared | 37.9 | Cl 63%, V 22% |
| 61 | 96.5 | 2.89 | A | Raman and infrared | 29.0 | Cl 59%, K 21%, V 16% |
| 62 | 98.1 | 2.94 | A | Raman and infrared | 23.9 | Cl 75% |
| 63 | 98.7 | 2.96 | A | Raman and infrared | 18.0 | Cl 51%, K 23% |
| 64 | 100.4 | 3.01 | A | Raman and infrared | 22.2 | Cl 89% |
| 65 | 101.3 | 3.04 | A | Raman and infrared | 17.9 | Cl 90% |
| 66 | 103.3 | 3.10 | A | Raman and infrared | 14.0 | Cl 60%, K 33% |
| 67 | 104.5 | 3.13 | A | Raman and infrared | 12.7 | Cl 54%, K 36% |
| 68 | 104.9 | 3.14 | A | Raman and infrared | 18.1 | Cl 88% |
| 69 | 107.7 | 3.23 | A | Raman and infrared | 3.2 | K 76%, Cl 17% |
| 70 | 109.0 | 3.27 | A | Raman and infrared | 6.8 | K 68%, Cl 24% |
| 71 | 110.7 | 3.32 | A | Raman and infrared | 24.8 | Cl 97% |
| 72 | 116.7 | 3.50 | A | Raman and infrared | 15.3 | Cl 93% |
| 73 | 117.3 | 3.52 | A | Raman and infrared | 15.6 | Cl 93% |
| 74 | 122.7 | 3.68 | A | Raman and infrared | 34.6 | Cl 89% |
| 75 | 126.4 | 3.79 | A | Raman and infrared | 36.0 | Cl 61%, V 39% |
| 76 | 128.9 | 3.86 | A | Raman and infrared | 46.7 | Cl 73%, V 26% |
| 77 | 129.2 | 3.87 | A | Raman and infrared | 44.0 | Cl 68%, V 32% |
| 78 | 132.3 | 3.97 | A | Raman and infrared | 41.2 | Cl 64%, V 35% |
| 79 | 137.9 | 4.14 | A | Raman and infrared | 40.4 | Cl 83%, V 17% |
| 80 | 143.8 | 4.31 | A | Raman and infrared | 28.3 | Cl 83%, V 17% |
| 81 | 144.7 | 4.34 | A | Raman and infrared | 26.0 | Cl 80%, V 20% |
| 82 | 144.9 | 4.34 | A | Raman and infrared | 27.3 | Cl 81%, V 18% |
| 83 | 145.9 | 4.37 | A | Raman and infrared | 31.6 | Cl 79%, V 19% |
| 84 | 147.2 | 4.41 | A | Raman and infrared | 30.3 | Cl 80%, V 20% |
| 85 | 148.3 | 4.45 | A | Raman and infrared | 26.4 | Cl 80%, V 19% |
| 86 | 149.3 | 4.47 | A | Raman and infrared | 28.9 | Cl 81%, V 18% |
| 87 | 149.9 | 4.49 | A | Raman and infrared | 27.1 | Cl 82%, V 17% |
| 88 | 150.5 | 4.51 | A | Raman and infrared | 35.1 | Cl 79%, V 21% |
| 89 | 150.9 | 4.52 | A | Raman and infrared | 34.0 | Cl 78%, V 21% |
| 90 | 151.3 | 4.53 | A | Raman and infrared | 29.8 | Cl 81%, V 18% |
| 91 | 152.6 | 4.58 | A | Raman and infrared | 31.4 | Cl 79%, V 20% |
| 92 | 153.0 | 4.59 | A | Raman and infrared | 33.7 | Cl 81%, V 18% |
| 93 | 153.5 | 4.60 | A | Raman and infrared | 32.4 | Cl 79%, V 20% |
| 94 | 153.9 | 4.61 | A | Raman and infrared | 29.7 | Cl 82%, V 17% |
| 95 | 154.0 | 4.62 | A | Raman and infrared | 28.9 | Cl 79%, V 20% |
| 96 | 154.7 | 4.64 | A | Raman and infrared | 28.8 | Cl 78%, V 22% |
| 97 | 155.0 | 4.65 | A | Raman and infrared | 27.6 | Cl 80%, V 19% |
| 98 | 156.4 | 4.69 | A | Raman and infrared | 29.1 | Cl 87% |
| 99 | 158.9 | 4.76 | A | Raman and infrared | 32.7 | Cl 79%, V 20% |
| 100 | 159.2 | 4.77 | A | Raman and infrared | 30.1 | Cl 81%, V 19% |
| 101 | 159.9 | 4.79 | A | Raman and infrared | 28.9 | Cl 80%, V 19% |
| 102 | 160.0 | 4.80 | A | Raman and infrared | 33.6 | Cl 82%, V 17% |
| 103 | 160.5 | 4.81 | A | Raman and infrared | 27.9 | Cl 96% |
| 104 | 160.8 | 4.82 | A | Raman and infrared | 34.0 | Cl 87% |
| 105 | 161.9 | 4.85 | A | Raman and infrared | 26.7 | Cl 97% |
| 106 | 167.7 | 5.03 | A | Raman and infrared | 23.1 | Cl 95% |
| 107 | 168.7 | 5.06 | A | Raman and infrared | 20.1 | Cl 99% |
| 108 | 176.0 | 5.28 | A | Raman and infrared | 17.8 | Cl 96%; stretches V–Cl |
| 109 | 177.4 | 5.32 | A | Raman and infrared | 25.4 | Cl 95% |
| 110 | 177.8 | 5.33 | A | Raman and infrared | 27.4 | Cl 95% |
| 111 | 178.3 | 5.35 | A | Raman and infrared | 15.8 | Cl 94% |
| 112 | 181.0 | 5.42 | A | Raman and infrared | 21.9 | Cl 93%; stretches V–Cl |
| 113 | 181.7 | 5.45 | A | Raman and infrared | 21.1 | Cl 94%; stretches V–Cl |
| 114 | 183.6 | 5.50 | A | Raman and infrared | 15.6 | Cl 94% |
| 115 | 184.0 | 5.52 | A | Raman and infrared | 18.6 | Cl 93%; stretches V–Cl |
| 116 | 187.5 | 5.62 | A | Raman and infrared | 45.2 | Cl 65%, V 34% |
| 117 | 194.9 | 5.84 | A | Raman and infrared | 42.2 | Cl 60%, V 40% |
| 118 | 199.9 | 5.99 | A | Raman and infrared | 28.6 | Cl 88%; stretches V–Cl |
| 119 | 200.6 | 6.02 | A | Raman and infrared | 27.7 | Cl 90%; stretches V–Cl |
| 120 | 201.1 | 6.03 | A | Raman and infrared | 28.8 | Cl 90%; stretches V–Cl |
| 121 | 202.2 | 6.06 | A | Raman and infrared | 29.7 | Cl 89%; stretches V–Cl |
| 122 | 205.5 | 6.16 | A | Raman and infrared | 25.3 | Cl 89%; stretches V–Cl |
| 123 | 206.5 | 6.19 | A | Raman and infrared | 31.2 | Cl 88%; stretches V–Cl |
| 124 | 207.8 | 6.23 | A | Raman and infrared | 24.5 | Cl 88%; stretches V–Cl |
| 125 | 208.7 | 6.26 | A | Raman and infrared | 26.6 | Cl 89%; stretches V–Cl |
| 126 | 213.2 | 6.39 | A | Raman and infrared | 22.5 | Cl 99%; stretches V–Cl |
| 127 | 215.6 | 6.46 | A | Raman and infrared | 28.0 | Cl 99%; stretches V–Cl |
| 128 | 216.0 | 6.48 | A | Raman and infrared | 32.8 | Cl 98%; stretches V–Cl |
| 129 | 216.9 | 6.50 | A | Raman and infrared | 33.6 | Cl 99% |
| 130 | 219.5 | 6.58 | A | Raman and infrared | 26.5 | Cl 99%; stretches V–Cl |
| 131 | 232.4 | 6.97 | A | Raman and infrared | 36.6 | Cl 92% |
| 132 | 232.8 | 6.98 | A | Raman and infrared | 31.5 | Cl 90%; stretches V–Cl |
| 133 | 234.0 | 7.01 | A | Raman and infrared | 36.1 | Cl 90% |
| 134 | 234.7 | 7.03 | A | Raman and infrared | 33.0 | Cl 87%; stretches V–Cl |
| 135 | 236.9 | 7.10 | A | Raman and infrared | 23.6 | Cl 90%; stretches V–Cl |
| 136 | 238.3 | 7.14 | A | Raman and infrared | 14.8 | V 58%, Cl 42%; stretches V–Cl |
| 137 | 239.0 | 7.17 | A | Raman and infrared | 15.3 | V 55%, Cl 45%; stretches V–Cl |
| 138 | 242.6 | 7.27 | A | Raman and infrared | 29.7 | V 57%, Cl 42%; stretches V–Cl |
| 139 | 244.7 | 7.34 | A | Raman and infrared | 34.5 | Cl 52%, V 48%; stretches V–Cl |
| 140 | 251.2 | 7.53 | A | Raman and infrared | 25.7 | Cl 92%; stretches V–Cl |
| 141 | 252.3 | 7.56 | A | Raman and infrared | 31.5 | Cl 90%; stretches V–Cl |
| 142 | 253.6 | 7.60 | A | Raman and infrared | 19.6 | V 54%, Cl 46%; stretches V–Cl |
| 143 | 253.8 | 7.61 | A | Raman and infrared | 31.4 | Cl 83%, V 17%; stretches V–Cl |
| 144 | 254.4 | 7.63 | A | Raman and infrared | 20.5 | V 54%, Cl 46%; stretches V–Cl |
| 145 | 254.7 | 7.63 | A | Raman and infrared | 33.6 | Cl 84%, V 15%; stretches V–Cl |
| 146 | 259.5 | 7.78 | A | Raman and infrared | 23.8 | Cl 54%, V 46%; stretches V–Cl |
| 147 | 260.8 | 7.82 | A | Raman and infrared | 29.4 | Cl 57%, V 43%; stretches V–Cl |
| 148 | 261.4 | 7.84 | A | Raman and infrared | 21.4 | Cl 51%, V 49%; stretches V–Cl |
| 149 | 262.1 | 7.86 | A | Raman and infrared | 29.4 | Cl 84%, V 16%; stretches V–Cl |
| 150 | 262.9 | 7.88 | A | Raman and infrared | 23.4 | Cl 52%, V 48%; stretches V–Cl |
| 151 | 265.2 | 7.95 | A | Raman and infrared | 22.9 | Cl 51%, V 48%; stretches V–Cl |
| 152 | 265.6 | 7.96 | A | Raman and infrared | 22.6 | Cl 52%, V 48%; stretches V–Cl |
| 153 | 266.4 | 7.99 | A | Raman and infrared | 25.2 | Cl 53%, V 47%; stretches V–Cl |
| 154 | 267.3 | 8.01 | A | Raman and infrared | 29.1 | Cl 52%, V 47%; stretches V–Cl |
| 155 | 270.1 | 8.10 | A | Raman and infrared | 35.7 | Cl 97%; stretches V–Cl |
| 156 | 277.3 | 8.31 | A | Raman and infrared | 16.0 | V 58%, Cl 42%; stretches V–Cl |
| 157 | 279.1 | 8.37 | A | Raman and infrared | 21.3 | V 58%, Cl 42%; stretches V–Cl |
| 158 | 279.8 | 8.39 | A | Raman and infrared | 16.5 | V 57%, Cl 43%; stretches V–Cl |
| 159 | 282.3 | 8.46 | A | Raman and infrared | 22.5 | V 57%, Cl 43%; stretches V–Cl |
| 160 | 287.2 | 8.61 | A | Raman and infrared | 21.5 | V 53%, Cl 47%; stretches V–Cl |
| 161 | 288.7 | 8.65 | A | Raman and infrared | 20.3 | V 53%, Cl 47%; stretches V–Cl |
| 162 | 290.3 | 8.70 | A | Raman and infrared | 23.0 | V 52%, Cl 48%; stretches V–Cl |
| 163 | 291.8 | 8.75 | A | Raman and infrared | 21.5 | V 51%, Cl 49%; stretches V–Cl |
| 164 | 295.5 | 8.86 | A | Raman and infrared | 18.7 | V 55%, Cl 45%; stretches V–Cl |
| 165 | 296.5 | 8.89 | A | Raman and infrared | 16.5 | V 55%, Cl 45%; stretches V–Cl |
| 166 | 298.2 | 8.94 | A | Raman and infrared | 22.5 | V 52%, Cl 48%; stretches V–Cl |
| 167 | 298.8 | 8.96 | A | Raman and infrared | 23.8 | V 55%, Cl 45%; stretches V–Cl |
| 168 | 299.4 | 8.98 | A | Raman and infrared | 18.4 | V 55%, Cl 45%; stretches V–Cl |
| 169 | 301.1 | 9.03 | A | Raman and infrared | 18.9 | V 53%, Cl 47%; stretches V–Cl |
| 170 | 302.4 | 9.07 | A | Raman and infrared | 15.6 | V 55%, Cl 45%; stretches V–Cl |
| 171 | 304.8 | 9.14 | A | Raman and infrared | 18.5 | V 57%, Cl 43%; stretches V–Cl |
| 172 | 305.7 | 9.17 | A | Raman and infrared | 20.9 | V 55%, Cl 44%; stretches V–Cl |
| 173 | 308.3 | 9.24 | A | Raman and infrared | 21.4 | V 56%, Cl 44%; stretches V–Cl |
| 174 | 309.0 | 9.26 | A | Raman and infrared | 15.4 | V 57%, Cl 43%; stretches V–Cl |
| 175 | 311.0 | 9.32 | A | Raman and infrared | 19.2 | V 62%, Cl 38%; stretches V–Cl |
| 176 | 321.3 | 9.63 | A | Raman and infrared | 28.8 | V 59%, Cl 41%; stretches V–Cl |
| 177 | 324.5 | 9.73 | A | Raman and infrared | 35.2 | V 50%, Cl 50%; stretches V–Cl |

The eigenvectors of the lowest and highest modes follow, weighted by mass and of unit length, with one partner of any degenerate set:

| Atom | 22 cm⁻¹ (A) | 23 cm⁻¹ (A) | 24 cm⁻¹ (A) | 321 cm⁻¹ (A) | 324 cm⁻¹ (A) |
| --- | --- | --- | --- | --- | --- |
| Cl1 | 0.045 0.095 -0.082 | -0.001 -0.001 0.000 | -0.015 -0.010 0.056 | 0.060 -0.056 -0.029 | -0.062 0.081 0.022 |
| Cl2 | -0.032 -0.033 0.068 | -0.006 -0.024 -0.013 | 0.025 0.048 -0.021 | 0.063 -0.067 -0.039 | -0.064 0.092 0.031 |
| Cl3 | -0.046 -0.038 0.068 | -0.009 -0.036 -0.027 | 0.028 0.058 -0.043 | 0.068 -0.065 -0.033 | 0.060 -0.086 -0.027 |
| Cl4 | 0.051 -0.102 -0.005 | -0.001 0.004 0.002 | -0.008 0.094 0.023 | -0.068 -0.026 0.072 | 0.061 0.049 -0.073 |
| Cl5 | 0.090 0.007 -0.084 | 0.019 -0.015 0.024 | -0.047 0.031 0.070 | -0.004 0.101 -0.044 | 0.000 0.114 -0.041 |
| Cl6 | -0.090 0.043 0.085 | -0.018 -0.006 -0.004 | 0.046 0.014 -0.039 | 0.005 0.108 -0.036 | -0.010 -0.144 0.043 |
| Cl7 | -0.076 0.051 0.090 | 0.000 -0.002 0.000 | 0.045 0.010 -0.030 | 0.000 0.125 -0.048 | -0.002 0.126 -0.051 |
| Cl8 | -0.048 0.161 0.000 | 0.007 -0.028 0.002 | 0.023 -0.063 0.013 | -0.061 -0.022 0.061 | 0.059 0.043 -0.066 |
| Cl9 | 0.033 0.088 -0.067 | 0.010 0.002 0.006 | -0.011 -0.011 0.032 | 0.065 -0.069 -0.036 | 0.053 -0.079 -0.021 |
| Cl10 | 0.061 0.002 -0.053 | 0.024 -0.025 0.012 | -0.018 0.032 0.030 | 0.010 0.112 -0.032 | -0.010 -0.140 0.040 |
| Cl11 | 0.023 -0.101 -0.006 | -0.014 -0.003 -0.005 | -0.034 0.074 -0.022 | -0.062 -0.027 0.062 | -0.054 -0.045 0.064 |
| Cl12 | -0.041 0.125 0.007 | 0.017 -0.037 -0.001 | 0.027 -0.033 -0.011 | -0.055 -0.022 0.068 | -0.057 -0.046 0.069 |
| Cl13 | 0.074 0.146 -0.101 | 0.015 -0.050 0.024 | -0.032 -0.070 0.083 | 0.082 -0.073 -0.038 | -0.076 0.096 0.035 |
| Cl14 | -0.070 -0.123 0.107 | 0.014 -0.046 0.018 | 0.034 0.051 -0.037 | 0.062 -0.071 -0.046 | -0.064 0.086 0.030 |
| Cl15 | -0.042 -0.073 0.090 | 0.015 -0.045 0.005 | 0.028 0.033 -0.040 | 0.070 -0.063 -0.027 | 0.065 -0.087 -0.024 |
| Cl16 | 0.059 -0.093 0.000 | 0.013 -0.042 0.018 | -0.030 0.067 0.023 | -0.046 -0.017 0.062 | 0.056 0.042 -0.072 |
| Cl17 | 0.149 -0.040 -0.106 | 0.013 -0.045 0.011 | -0.073 0.012 0.074 | -0.014 0.109 -0.059 | -0.006 0.120 -0.054 |
| Cl18 | -0.110 0.057 0.094 | 0.020 -0.053 -0.008 | 0.057 -0.021 -0.061 | -0.009 0.108 -0.054 | 0.007 -0.132 0.060 |
| Cl19 | -0.122 0.061 0.076 | 0.012 -0.046 -0.001 | 0.048 -0.031 -0.037 | 0.009 0.095 -0.029 | 0.005 0.104 -0.035 |
| Cl20 | -0.064 0.156 -0.004 | 0.025 -0.045 0.026 | 0.052 -0.099 0.028 | -0.067 -0.025 0.058 | 0.062 0.043 -0.077 |
| Cl21 | 0.049 0.112 -0.056 | 0.011 -0.055 -0.003 | -0.013 -0.041 0.048 | 0.067 -0.070 -0.042 | 0.066 -0.086 -0.025 |
| Cl22 | 0.097 -0.017 -0.067 | 0.007 -0.046 -0.017 | -0.044 0.002 0.041 | 0.002 0.102 -0.036 | 0.003 -0.124 0.051 |
| Cl23 | 0.038 -0.078 0.009 | 0.020 -0.050 0.001 | -0.012 0.064 -0.001 | -0.066 -0.028 0.072 | -0.049 -0.049 0.073 |
| Cl24 | -0.056 0.131 0.006 | 0.012 -0.038 0.002 | 0.015 -0.082 -0.008 | -0.070 -0.029 0.095 | -0.063 -0.051 0.087 |
| Cl25 | 0.071 0.108 -0.102 | 0.010 -0.027 0.005 | -0.023 -0.044 0.063 | 0.067 -0.066 -0.034 | -0.056 0.087 0.022 |
| Cl26 | -0.042 -0.095 0.095 | 0.025 -0.001 0.016 | 0.050 0.087 -0.033 | 0.054 -0.058 -0.036 | -0.055 0.077 0.021 |
| Cl27 | -0.052 -0.078 0.081 | 0.006 -0.006 0.007 | -0.005 0.034 -0.026 | 0.069 -0.065 -0.030 | 0.056 -0.079 -0.017 |
| Cl28 | 0.076 -0.184 0.004 | 0.012 -0.029 0.005 | -0.036 0.113 0.006 | -0.073 -0.026 0.098 | 0.071 0.048 -0.097 |
| Cl29 | 0.107 -0.038 -0.087 | -0.010 -0.013 -0.004 | -0.041 0.053 0.057 | -0.009 0.126 -0.060 | -0.005 0.125 -0.059 |
| Cl30 | -0.109 0.033 0.088 | 0.006 -0.021 -0.003 | 0.042 -0.021 -0.032 | -0.013 0.092 -0.048 | 0.006 -0.117 0.053 |
| Cl31 | -0.128 0.037 0.123 | 0.029 -0.025 0.017 | 0.103 0.006 -0.031 | 0.003 0.138 -0.047 | -0.002 0.129 -0.052 |
| Cl32 | -0.034 0.108 0.009 | 0.000 -0.008 0.001 | 0.034 -0.020 0.008 | -0.074 -0.028 0.080 | 0.066 0.049 -0.086 |
| Cl33 | 0.034 0.090 -0.075 | -0.003 -0.017 -0.028 | -0.055 -0.057 0.034 | 0.053 -0.068 -0.038 | 0.053 -0.084 -0.021 |
| Cl34 | 0.068 -0.027 -0.065 | -0.017 -0.016 -0.013 | -0.069 0.014 0.028 | 0.007 0.085 -0.024 | -0.001 -0.111 0.042 |
| Cl35 | 0.054 -0.121 0.013 | 0.008 -0.032 -0.009 | -0.025 0.054 0.013 | -0.076 -0.029 0.080 | -0.067 -0.046 0.088 |
| Cl36 | -0.052 0.093 0.005 | -0.021 -0.010 -0.014 | 0.019 -0.027 0.019 | -0.054 -0.021 0.074 | -0.055 -0.042 0.079 |
| Rb1 | 0.005 0.039 0.054 | 0.047 -0.011 0.029 | 0.059 0.067 0.009 | 0.002 0.000 0.000 | -0.001 0.012 -0.003 |
| Rb2 | 0.024 0.043 0.007 | 0.001 -0.074 -0.012 | 0.028 0.051 0.027 | 0.001 -0.001 0.001 | 0.000 -0.010 0.003 |
| Rb3 | 0.005 0.059 0.014 | -0.002 -0.073 -0.015 | 0.016 0.018 -0.002 | 0.000 0.000 0.001 | 0.001 0.011 -0.004 |
| Rb4 | -0.011 0.021 0.001 | -0.025 0.005 -0.011 | 0.032 0.017 0.055 | -0.002 -0.001 0.000 | 0.000 -0.011 0.005 |
| V1 | 0.006 0.034 -0.005 | -0.004 0.002 0.002 | 0.006 0.021 0.021 | -0.142 -0.078 -0.137 | 0.039 -0.168 0.096 |
| V2 | -0.010 0.028 0.002 | 0.000 -0.014 -0.005 | 0.012 0.033 -0.020 | -0.153 -0.077 -0.138 | -0.012 0.199 -0.080 |
| V3 | 0.014 0.001 0.005 | 0.000 0.009 0.005 | 0.016 0.042 0.013 | 0.169 0.024 0.169 | -0.033 -0.198 0.053 |
| V4 | -0.005 0.035 0.009 | 0.024 -0.061 -0.008 | 0.009 0.013 -0.006 | 0.142 0.040 0.165 | 0.018 0.203 -0.042 |
| V5 | 0.006 0.016 0.001 | 0.017 -0.057 0.025 | 0.001 -0.021 0.034 | -0.157 -0.058 -0.128 | 0.053 -0.160 0.104 |
| V6 | 0.005 0.018 0.005 | 0.015 -0.059 -0.002 | 0.009 -0.015 -0.007 | -0.147 -0.060 -0.163 | -0.042 0.173 -0.112 |
| V7 | 0.001 0.050 -0.009 | 0.011 -0.042 0.010 | -0.002 0.005 0.027 | 0.123 0.049 0.150 | -0.036 -0.192 0.008 |
| V8 | -0.002 0.009 0.010 | 0.010 -0.040 -0.015 | -0.004 -0.017 0.005 | 0.159 0.049 0.146 | 0.038 0.201 -0.046 |
| V9 | 0.009 -0.009 0.010 | 0.021 -0.027 0.004 | 0.026 0.039 0.008 | -0.148 -0.097 -0.177 | 0.025 -0.167 0.128 |
| V10 | -0.017 0.000 0.014 | -0.002 -0.023 -0.009 | -0.036 0.003 0.016 | -0.131 -0.053 -0.148 | -0.030 0.154 -0.118 |
| V11 | 0.005 -0.013 0.004 | 0.021 -0.049 0.016 | 0.011 -0.008 0.018 | 0.166 0.036 0.180 | -0.038 -0.206 0.043 |
| V12 | -0.018 0.007 0.013 | -0.024 0.005 0.002 | -0.006 0.030 -0.003 | 0.125 0.053 0.134 | 0.028 0.179 -0.042 |
| Tl1 | -0.039 0.076 -0.019 | -0.422 0.351 -0.445 | 0.022 0.067 0.156 | 0.000 0.000 0.000 | 0.001 0.009 -0.004 |
| Tl2 | 0.149 -0.060 0.137 | 0.132 -0.167 0.086 | -0.021 0.124 -0.163 | -0.001 0.000 0.000 | 0.000 0.010 -0.004 |
| Tl3 | -0.238 -0.345 -0.126 | -0.057 0.062 0.034 | -0.364 -0.649 -0.185 | 0.000 0.001 0.001 | 0.000 0.010 -0.005 |
| Tl4 | 0.146 -0.057 -0.155 | 0.162 0.479 0.301 | 0.227 0.186 -0.059 | 0.000 0.000 0.000 | 0.001 -0.009 0.005 |
| K1 | 0.001 0.026 0.001 | 0.012 -0.037 -0.014 | -0.003 -0.007 0.045 | 0.000 0.000 0.000 | 0.000 -0.017 0.005 |
| K2 | -0.027 -0.009 0.005 | 0.006 -0.026 -0.006 | -0.035 0.004 0.009 | 0.001 0.001 0.002 | -0.001 -0.017 0.006 |
| K3 | -0.012 -0.014 0.064 | 0.021 -0.039 0.014 | 0.040 -0.027 -0.007 | -0.001 -0.003 -0.001 | 0.001 -0.016 0.008 |
| K4 | 0.006 -0.003 -0.029 | 0.011 -0.030 -0.004 | -0.023 -0.027 0.015 | -0.001 0.000 -0.002 | -0.001 0.018 -0.006 |

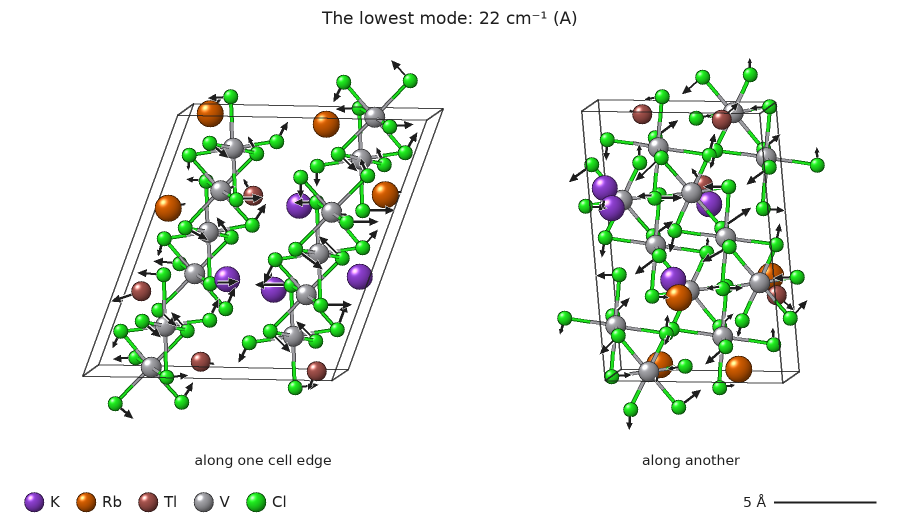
The lowest mode of ordering F1-355 (P1), at 22 cm⁻¹ (A). Its kinetic energy and motion: Cl 68%, Tl 29%. The arrows give the atoms' displacements, much enlarged and seen along two edges of the cell. Those under 15% of the largest are left out.

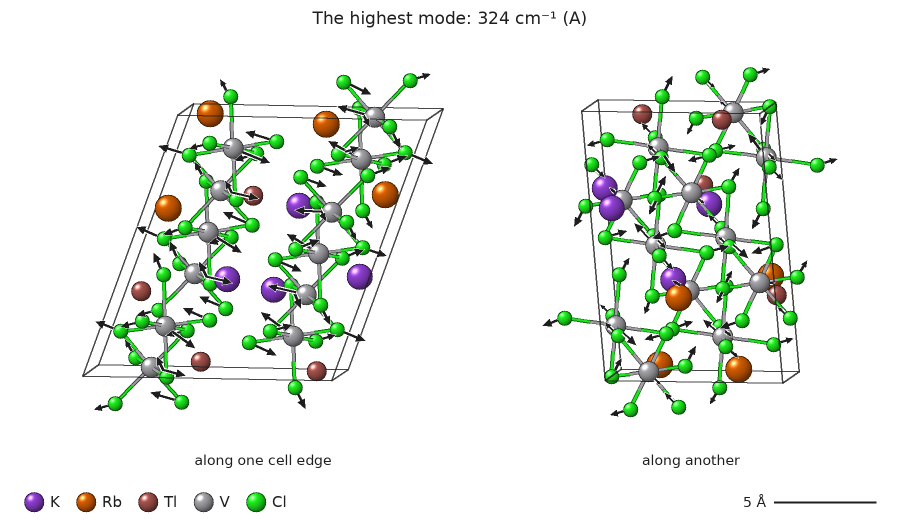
The highest mode of ordering F1-355 (P1), at 324 cm⁻¹ (A). Its kinetic energy and motion: V 50%, Cl 50%; stretches V–Cl. The arrows give the atoms' displacements, much enlarged and seen along two edges of the cell. Those under 15% of the largest are left out.

#### Convergence and error bars

To test the settings, a mode was frozen in, by 0.03 Å for the atom that moves most, in both senses. The table has its normal coordinate Q in Å √amu, and the returned forces projected on it, in eV/(Å √amu). The frequency is 521.47 times the root of (F₋ − F₊)/2Q.

| Mode | k-mesh | Cutoff (eV) | Q | F₊ | F₋ | cm⁻¹ |
| --- | --- | --- | --- | --- | --- | --- |
| 32 cm⁻¹ (A) | 3×2×2 | 500 | 0.72113 | -0.002729 | 0.002717 | 32.04 |
| 32 cm⁻¹ (A) | 4×3×3 | 500 | 0.72113 | -0.002729 | 0.002717 | 32.04 |
| 32 cm⁻¹ (A) | 3×2×2 | 650 | 0.72113 | -0.002724 | 0.002710 | 32.01 |
| 324 cm⁻¹ (A) | 3×2×2 | 500 | 0.99727 | -0.386984 | 0.385584 | 324.55 |
| 324 cm⁻¹ (A) | 4×3×3 | 500 | 0.99727 | -0.386984 | 0.385584 | 324.55 |
| 324 cm⁻¹ (A) | 3×2×2 | 650 | 0.99727 | -0.387105 | 0.385716 | 324.60 |

So the mode at 32 cm⁻¹ (A) moves by 0.00 for the finer mesh, 0.03 for the higher cutoff, 0.02 for freezing the mode in place of single atoms and 0.04 for the noise in the force constants, which add in quadrature to ±0.1 cm⁻¹.

So the mode at 324 cm⁻¹ (A) moves by 0.00 for the finer mesh, 0.05 for the higher cutoff, 0.06 for freezing the mode in place of single atoms and 0.03 for the noise in the force constants, which add in quadrature to ±0.1 cm⁻¹.

The error bars are numerical, and rounded up. They leave out the functional's own error, which is usually the larger, and all effects of temperature.

#### Against the learned potential

The search kept no frequencies for this cell, so they can't be compared.

```
Our DFT code, r²SCAN+rVV10+U with spin, the search for a lower electronic state: 60 atoms (P1 at rest), 2×2×2 k-points, 500 eV, 123 s on one NVIDIA H100 GPU
Our DFT code, r²SCAN+rVV10+U with spin, a relaxation of the cell and the atoms: 60 atoms (P1 at rest), 3×2×2 k-points, 500 eV, 19 s on one NVIDIA H100 GPU
Our DFT code, r²SCAN+rVV10+U with spin, the forces and stress at rest: 60 atoms (P1 at rest), 3×2×2 k-points, 500 eV, 6 s on one NVIDIA H100 GPU
Our DFT code, r²SCAN+rVV10+U with spin, the forces of a displaced cell: 60 atoms (P1 at rest), 3×2×2 k-points, 500 eV, 7 s (median of 360 runs) on one NVIDIA H100 GPU
Our DFT code, r²SCAN+rVV10+U with spin, the forces of a frozen mode: 60 atoms (P1 at rest), 3×2×2 k-points, 500 eV, 7 s (median of 4 runs) on one NVIDIA H100 GPU
Our DFT code, r²SCAN+rVV10+U with spin, the forces of a frozen mode: 60 atoms (P1 at rest), 4×3×3 k-points, 500 eV, 12 s (median of 4 runs) on one NVIDIA H100 GPU
Our DFT code, r²SCAN+rVV10+U with spin, the forces of a frozen mode: 60 atoms (P1 at rest), 3×2×2 k-points, 650 eV, 8 s (median of 4 runs) on one NVIDIA H100 GPU
Our DFT code, r²SCAN+rVV10+U with spin, the search for a lower electronic state: 60 atoms (P1 at rest), 2×2×2 k-points, 500 eV, 124 s on one NVIDIA H100 GPU
Our DFT code, r²SCAN+rVV10+U with spin, a relaxation of the cell and the atoms: 60 atoms (P1 at rest), 3×2×2 k-points, 500 eV, 19 s on one NVIDIA H100 GPU
Our DFT code, r²SCAN+rVV10+U with spin, the forces and stress at rest: 60 atoms (P1 at rest), 3×2×2 k-points, 500 eV, 7 s on one NVIDIA H100 GPU
Our DFT code, r²SCAN+rVV10+U with spin, the forces of a displaced cell: 60 atoms (P1 at rest), 3×2×2 k-points, 500 eV, 7 s (median of 360 runs) on one NVIDIA H100 GPU
Our DFT code, r²SCAN+rVV10+U with spin, the forces of a frozen mode: 60 atoms (P1 at rest), 3×2×2 k-points, 500 eV, 8 s (median of 4 runs) on one NVIDIA H100 GPU
Our DFT code, r²SCAN+rVV10+U with spin, the forces of a frozen mode: 60 atoms (P1 at rest), 4×3×3 k-points, 500 eV, 13 s (median of 4 runs) on one NVIDIA H100 GPU
Our DFT code, r²SCAN+rVV10+U with spin, the forces of a frozen mode: 60 atoms (P1 at rest), 3×2×2 k-points, 650 eV, 9 s (median of 4 runs) on one NVIDIA H100 GPU
Our DFT code, r²SCAN+rVV10+U with spin, the search for a lower electronic state: 60 atoms (P1 at rest), 2×2×2 k-points, 500 eV, 134 s on one NVIDIA H100 GPU
Our DFT code, r²SCAN+rVV10+U with spin, a relaxation of the cell and the atoms: 60 atoms (P1 at rest), 3×2×2 k-points, 500 eV, 19 s on one NVIDIA H100 GPU
Our DFT code, r²SCAN+rVV10+U with spin, the forces and stress at rest: 60 atoms (P1 at rest), 3×2×2 k-points, 500 eV, 6 s on one NVIDIA H100 GPU
Our DFT code, r²SCAN+rVV10+U with spin, the forces of a displaced cell: 60 atoms (P1 at rest), 3×2×2 k-points, 500 eV, 7 s (median of 360 runs) on one NVIDIA H100 GPU
Our DFT code, r²SCAN+rVV10+U with spin, the forces of a frozen mode: 60 atoms (P1 at rest), 3×2×2 k-points, 500 eV, 7 s (median of 4 runs) on one NVIDIA H100 GPU
Our DFT code, r²SCAN+rVV10+U with spin, the forces of a frozen mode: 60 atoms (P1 at rest), 4×3×3 k-points, 500 eV, 13 s (median of 4 runs) on one NVIDIA H100 GPU
Our DFT code, r²SCAN+rVV10+U with spin, the forces of a frozen mode: 60 atoms (P1 at rest), 3×2×2 k-points, 650 eV, 9 s (median of 4 runs) on one NVIDIA H100 GPU
```

### Limits

Only Γ was calculated, so these modes say nothing of distortions that enlarge the cell. They are harmonic, at 0 K.

## Permittivity and Born charges: polymorph F1 of KRbTlV3Cl9

Polymorph F1 of KRbTlV3Cl9 has several orderings, and each that is calculated stands for those nearest to it. At 300 K, ordering F1-1996 (P1) stands for 44%, ordering F1-975 (P1) stands for 29% and ordering F1-355 (P1) stands for 21% of the polymorph. Orderings that stand for the other 6% weren't taken further.

### Ordering F1-1996 (P1)

#### The electrons' response

A steady field polarises the electrons while the nuclei stay where they are. Density-functional perturbation theory gives that response, local fields included, here in HSE06 in our DFT code, starting from a mesh of 3×2×2 k-points. The cell is the one that was relaxed for the vibrations, in r²SCAN+rVV10 with a Hubbard U of 3.74 eV on V, and the axes are its Cartesian ones. The gap in this run is 3.97 eV.

It printed the following, with the sites numbered from 0 in the order Cl1, Cl2, Cl3, Cl4, Cl5, Cl6, Cl7, Cl8, Cl9, Cl10, Cl11, Cl12, Cl13, Cl14, Cl15, Cl16, Cl17, Cl18, Cl19, Cl20, Cl21, Cl22, Cl23, Cl24, Cl25, Cl26, Cl27, Cl28, Cl29, Cl30, Cl31, Cl32, Cl33, Cl34, Cl35, Cl36, Rb1, Rb2, Rb3, Rb4, Tl1, Tl2, Tl3, Tl4, V1, V2, V3, V4, V5, V6, V7, V8, V9, V10, V11, V12, K1, K2, K3, K4.

```
  ε∞ (high-frequency dielectric tensor):
        3.126749     0.045455     0.149376
        0.045455     3.004745     0.049998
        0.149376     0.049997     3.137247
  Born effective charges Z* (e; rows j = field, columns β = displacement):
    site 0:
        -1.09702    0.06719   -0.03111
         0.03603   -1.02344   -0.16009
        -0.05763   -0.16173   -1.02033
    site 1:
        -1.42335    0.13192   -0.15700
         0.16438   -1.00809   -0.09467
        -0.14945   -0.07953   -0.90508
    site 2:
        -1.09203    0.14231   -0.09711
         0.11220   -0.96064   -0.26173
        -0.12408   -0.23898   -0.97275
    site 3:
        -1.14890   -0.20076   -0.01559
        -0.20476   -0.71755    0.01794
         0.04247    0.02803   -1.15397
    site 4:
        -0.92528   -0.29273   -0.27378
        -0.30043   -1.47512    0.00965
        -0.25028    0.00601   -0.89224
    site 5:
        -0.90464   -0.11035   -0.11819
        -0.11066   -1.17551    0.00323
        -0.12586    0.05217   -1.04404
    site 6:
        -1.05999    0.04636   -0.31810
         0.04789   -1.13069    0.21831
        -0.31818    0.25809   -1.19089
    site 7:
        -1.07486   -0.12645    0.03464
        -0.12726   -0.92940    0.00746
        -0.00928   -0.02939   -1.11860
    site 8:
        -1.12355    0.10927   -0.07833
         0.09106   -0.93690   -0.10278
        -0.04350   -0.14572   -1.07692
    site 9:
        -0.94700   -0.02873   -0.17237
        -0.01157   -1.08816    0.06719
        -0.16331    0.02379   -1.04177
    site 10:
        -1.01963   -0.15865    0.01902
        -0.16631   -0.64902   -0.03296
         0.01674   -0.01608   -1.57067
    site 11:
        -1.39693   -0.24017    0.03122
        -0.23076   -0.93488   -0.04499
         0.02929   -0.04377   -1.05763
    site 12:
        -1.03768    0.11196   -0.06236
         0.11598   -1.05931   -0.16863
        -0.08329   -0.11860   -1.02309
    site 13:
        -1.14281    0.04725   -0.08418
         0.09084   -1.02998   -0.11935
        -0.07525   -0.12437   -0.94899
    site 14:
        -1.09441    0.05651   -0.02101
         0.05991   -1.14920   -0.30458
        -0.03119   -0.29763   -1.13711
    site 15:
        -1.13043   -0.01793   -0.00886
        -0.03071   -1.10884    0.00861
         0.02698    0.01404   -1.02560
    site 16:
        -0.85398   -0.11559   -0.23367
        -0.14330   -1.23123    0.05838
        -0.23509    0.08274   -0.92759
    site 17:
        -1.01372   -0.04815   -0.14822
        -0.10390   -1.21349    0.01253
        -0.12354    0.03482   -0.90394
    site 18:
        -0.95695    0.07512   -0.33565
         0.04539   -1.15369    0.19815
        -0.31234    0.20824   -1.22646
    site 19:
        -0.99372   -0.10445    0.02742
        -0.11825   -0.91360   -0.01115
        -0.00005   -0.04158   -1.20411
    site 20:
        -1.43335    0.12743   -0.15652
         0.14339   -1.01669   -0.11868
        -0.13477   -0.10069   -0.90840
    site 21:
        -1.10295    0.10733   -0.23280
         0.09081   -1.10461    0.17054
        -0.21059    0.17701   -1.25792
    site 22:
        -1.11493   -0.01761    0.02638
        -0.01512   -1.04410   -0.03927
        -0.01574   -0.03698   -1.11333
    site 23:
        -1.14234   -0.10841    0.02248
        -0.08827   -0.91128   -0.04662
         0.07027   -0.03518   -1.08848
    site 24:
        -1.04582    0.12054   -0.10546
         0.11391   -0.96405   -0.26289
        -0.14102   -0.24785   -1.01692
    site 25:
        -1.13772    0.14371   -0.13161
         0.15452   -0.90094   -0.17406
        -0.10800   -0.20786   -0.97281
    site 26:
        -1.07969    0.05624   -0.01521
         0.03180   -0.99445   -0.16005
        -0.05798   -0.18198   -1.08626
    site 27:
        -1.14724   -0.20106    0.00480
        -0.21697   -0.73164   -0.00332
         0.01798   -0.00992   -1.16174
    site 28:
        -0.86357   -0.12702   -0.22797
        -0.13827   -1.20316    0.06464
        -0.23224    0.09779   -0.97157
    site 29:
        -0.87094   -0.12767   -0.23182
        -0.15111   -1.18578    0.05713
        -0.21732    0.08841   -0.96300
    site 30:
        -0.86149   -0.07784   -0.27306
        -0.06663   -1.09219    0.12835
        -0.29557    0.10118   -1.02494
    site 31:
        -1.02251   -0.15199   -0.00711
        -0.15159   -0.66294   -0.01723
        -0.00496   -0.01735   -1.55170
    site 32:
        -1.40507    0.24081   -0.20167
         0.22498   -0.87711   -0.18133
        -0.18954   -0.19627   -0.96002
    site 33:
        -0.99644   -0.05629   -0.13741
        -0.01918   -1.04374    0.10426
        -0.18248    0.08535   -1.07444
    site 34:
        -1.06956   -0.16931   -0.00127
        -0.15607   -0.67504   -0.02863
        -0.02046   -0.01956   -1.47568
    site 35:
        -1.14159   -0.19551   -0.01020
        -0.19026   -0.70859    0.00543
         0.02456    0.01361   -1.19360
    site 36:
         1.31977   -0.04800   -0.05452
        -0.08737    1.28691   -0.04652
        -0.03378    0.00968    1.37772
    site 37:
         1.35155   -0.00816   -0.07018
         0.03473    1.44592    0.00215
        -0.08491   -0.03198    1.22950
    site 38:
         1.30492   -0.01850   -0.08437
         0.00123    1.42737   -0.00139
        -0.10224   -0.03844    1.32432
    site 39:
         1.31131   -0.00441   -0.05650
         0.04349    1.42592    0.00522
        -0.06286   -0.04663    1.29150
    site 40:
         1.78205   -0.17392   -0.09868
        -0.22233    1.77473   -0.20369
        -0.07277   -0.14232    1.79541
    site 41:
         1.80905   -0.11987   -0.10397
        -0.20234    1.78757   -0.18848
        -0.08410   -0.11235    1.73211
    site 42:
         1.74104    0.02802   -0.18452
         0.09194    2.11010    0.07960
        -0.21786   -0.00679    1.57736
    site 43:
         1.73469   -0.15573   -0.12246
        -0.20284    1.74931   -0.20880
        -0.09444   -0.13458    1.89955
    site 44:
         1.86284    0.17443    0.42587
         0.18595    1.54011    0.08847
         0.40919    0.08186    1.73842
    site 45:
         1.78361    0.16044    0.34641
         0.19293    1.41895    0.20576
         0.34780    0.18789    1.86368
    site 46:
         1.76008    0.12944    0.40036
         0.15221    1.42612    0.10715
         0.38952    0.08894    1.90301
    site 47:
         1.91227    0.14835    0.40791
         0.14759    1.49722    0.20368
         0.39840    0.19456    1.63527
    site 48:
         1.64932    0.11150    0.41977
         0.11097    1.52440    0.11057
         0.44037    0.11507    1.75873
    site 49:
         1.78694    0.06628    0.36774
         0.10458    1.48741    0.21635
         0.34660    0.16170    1.71234
    site 50:
         1.74234    0.12396    0.41816
         0.15117    1.59478    0.12478
         0.39738    0.07603    1.66128
    site 51:
         1.80359    0.08539    0.36966
         0.08042    1.44758    0.16113
         0.34628    0.14788    1.87586
    site 52:
         1.76222    0.18173    0.43081
         0.17207    1.45014    0.16386
         0.43117    0.18012    1.92934
    site 53:
         1.86241    0.14780    0.41985
         0.16455    1.38663    0.15064
         0.40773    0.12315    1.90170
    site 54:
         1.70601    0.18596    0.42813
         0.21457    1.50176    0.18451
         0.43230    0.16016    1.78254
    site 55:
         1.69709    0.17972    0.32560
         0.17563    1.34861    0.13984
         0.36348    0.17140    1.95910
    site 56:
         1.29979   -0.02011   -0.06191
         0.02536    1.38886   -0.00202
        -0.08828   -0.05682    1.32009
    site 57:
         1.34244   -0.03222   -0.06455
        -0.07138    1.28962   -0.04251
        -0.05243    0.00303    1.29562
    site 58:
         1.27922   -0.03119   -0.07184
        -0.06292    1.28210   -0.04682
        -0.05920   -0.00127    1.38934
    site 59:
         1.26751   -0.01820   -0.06510
         0.01813    1.41290   -0.00230
        -0.07268   -0.05053    1.30879
  Z* charge neutrality: 1.272e-3 e pre-enforcement
```

The principal values of the electronic permittivity ε∞ are 2.982, 2.990 and 3.297, with a mean of 3.090. Their square roots, 1.727, 1.729 and 1.816, are the refractive indices well below the gap and above the vibrations.

The log of the vibrations tells of the spins and the U.

With spin, version 0.2.0 of this code has no perturbation theory for an electric field in r²SCAN, so that is in the hybrid HSE06, without a U, on the same structure and in the same spin order.

#### Born charges

A Born charge Z*(αβ) is the dipole along α that appears for each Å that the atom moves along β, which is also the force along β in a field along α. The charges have to sum to zero over the cell. Our DFT code's raw ones missed that by 0.0013 e, which it took off itself. The printed tensors come to the following in e, for one atom of each site:

| Site | Atoms | Mean | Principal values of the symmetric part |
| --- | --- | --- | --- |
| Cl1 | 1 | -1.047 | -1.18 -1.11 -0.84 |
| Cl2 | 1 | -1.112 | -1.50 -1.05 -0.79 |
| Cl3 | 1 | -1.008 | -1.22 -1.16 -0.65 |
| Cl4 | 1 | -1.007 | -1.23 -1.15 -0.64 |
| Cl5 | 1 | -1.098 | -1.62 -1.08 -0.59 |
| Cl6 | 1 | -1.041 | -1.22 -1.11 -0.80 |
| Cl7 | 1 | -1.127 | -1.56 -1.06 -0.76 |
| Cl8 | 1 | -1.041 | -1.15 -1.12 -0.85 |
| Cl9 | 1 | -1.046 | -1.17 -1.15 -0.82 |
| Cl10 | 1 | -1.026 | -1.18 -1.09 -0.81 |
| Cl11 | 1 | -1.080 | -1.57 -1.08 -0.59 |
| Cl12 | 1 | -1.130 | -1.50 -1.07 -0.82 |
| Cl13 | 1 | -1.040 | -1.20 -1.10 -0.82 |
| Cl14 | 1 | -1.041 | -1.18 -1.12 -0.83 |
| Cl15 | 1 | -1.127 | -1.45 -1.11 -0.83 |
| Cl16 | 1 | -1.088 | -1.15 -1.09 -1.02 |
| Cl17 | 1 | -1.004 | -1.27 -1.12 -0.62 |
| Cl18 | 1 | -1.044 | -1.24 -1.09 -0.80 |
| Cl19 | 1 | -1.112 | -1.55 -1.06 -0.73 |
| Cl20 | 1 | -1.037 | -1.21 -1.07 -0.83 |
| Cl21 | 1 | -1.119 | -1.50 -1.08 -0.78 |
| Cl22 | 1 | -1.155 | -1.51 -1.01 -0.94 |
| Cl23 | 1 | -1.091 | -1.13 -1.12 -1.02 |
| Cl24 | 1 | -1.047 | -1.19 -1.09 -0.86 |
| Cl25 | 1 | -1.009 | -1.25 -1.12 -0.66 |
| Cl26 | 1 | -1.004 | -1.22 -1.13 -0.67 |
| Cl27 | 1 | -1.053 | -1.22 -1.09 -0.85 |
| Cl28 | 1 | -1.014 | -1.24 -1.16 -0.64 |
| Cl29 | 1 | -1.013 | -1.25 -1.15 -0.64 |
| Cl30 | 1 | -1.007 | -1.24 -1.14 -0.64 |
| Cl31 | 1 | -0.993 | -1.26 -1.11 -0.61 |
| Cl32 | 1 | -1.079 | -1.55 -1.08 -0.61 |
| Cl33 | 1 | -1.081 | -1.52 -1.11 -0.61 |
| Cl34 | 1 | -1.038 | -1.22 -1.06 -0.83 |
| Cl35 | 1 | -1.073 | -1.48 -1.13 -0.62 |
| Cl36 | 1 | -1.015 | -1.22 -1.19 -0.64 |
| Rb1 | 1 | 1.328 | 1.22 1.36 1.40 |
| Rb2 | 1 | 1.342 | 1.19 1.38 1.45 |
| Rb3 | 1 | 1.352 | 1.22 1.41 1.43 |
| Rb4 | 1 | 1.343 | 1.24 1.35 1.44 |
| Tl1 | 1 | 1.784 | 1.47 1.87 2.00 |
| Tl2 | 1 | 1.776 | 1.50 1.86 1.97 |
| Tl3 | 1 | 1.810 | 1.44 1.87 2.12 |
| Tl4 | 1 | 1.795 | 1.47 1.90 2.01 |
| V1 | 1 | 1.714 | 1.36 1.51 2.27 |
| V2 | 1 | 1.689 | 1.34 1.47 2.26 |
| V3 | 1 | 1.696 | 1.36 1.46 2.27 |
| V4 | 1 | 1.682 | 1.30 1.47 2.27 |
| V5 | 1 | 1.644 | 1.27 1.49 2.18 |
| V6 | 1 | 1.662 | 1.33 1.49 2.16 |
| V7 | 1 | 1.666 | 1.29 1.55 2.16 |
| V8 | 1 | 1.709 | 1.39 1.50 2.24 |
| V9 | 1 | 1.714 | 1.37 1.42 2.35 |
| V10 | 1 | 1.717 | 1.34 1.47 2.34 |
| V11 | 1 | 1.663 | 1.30 1.42 2.27 |
| V12 | 1 | 1.668 | 1.27 1.48 2.25 |
| K1 | 1 | 1.336 | 1.23 1.36 1.41 |
| K2 | 1 | 1.309 | 1.22 1.31 1.39 |
| K3 | 1 | 1.317 | 1.21 1.32 1.42 |
| K4 | 1 | 1.330 | 1.21 1.35 1.42 |

The mean Born charges are -1.06 on Cl (nominally -1), +1.34 on Rb (nominally +1), +1.79 on Tl (nominally +1), +1.69 on V (nominally +2) and +1.32 on K (nominally +1). A Born charge differs from the ion's own charge because electrons shift along the bonds as their lengths change. The nominal charges are only those assumed for the formula, and needn't be the ions' own.

#### The lattice's part

In a slow field the ions move too, along the modes that were calculated for the vibrations at Γ. A mode with the mass-weighted eigenvector e has the dipole p(α) = Σ Z*(αβ) e(β)/√m, summed over the atoms, and adds 4π(e²/4πε₀) p(α) p(β)/(V ω²) to the permittivity, where e²/4πε₀ = 14.400 eV Å.

For the mode that adds most, at 32 cm⁻¹ (A), |p|² is 0.05709 e²/amu, ω² is 0.00383 eV/Å²/amu and V is 1533.25 Å³. So it adds 4π × 14.400 × 0.05709/(1533.25 × 0.00383) = 1.757 to the trace, or 0.586 to the mean. All the real modes that carry a dipole follow.

| cm⁻¹ | Symmetry | Dipole p (e/√amu) | Δε xx | yy | zz | yz | xz | xy | Mean |
| --- | --- | --- | --- | --- | --- | --- | --- | --- | --- |
| 22.4 | A | 0.0053 -0.0992 0.0346 | 0.002 | 0.631 | 0.077 | -0.220 | 0.012 | -0.033 | 0.237 |
| 23.7 | A | -0.0358 0.0313 -0.0189 | 0.073 | 0.056 | 0.020 | -0.034 | 0.039 | -0.064 | 0.050 |
| 24.4 | A | 0.0507 0.0188 -0.0154 | 0.139 | 0.019 | 0.013 | -0.016 | -0.042 | 0.051 | 0.057 |
| 25.5 | A | 0.0054 0.0690 -0.0129 | 0.001 | 0.234 | 0.008 | -0.044 | -0.003 | 0.018 | 0.081 |
| 27.5 | A | -0.0758 -0.0645 0.0086 | 0.244 | 0.177 | 0.003 | -0.024 | -0.028 | 0.208 | 0.141 |
| 29.9 | A | 0.0048 -0.0282 -0.0081 | 0.001 | 0.028 | 0.002 | 0.008 | -0.001 | -0.005 | 0.011 |
| 30.7 | A | -0.1201 -0.0380 0.0412 | 0.490 | 0.049 | 0.058 | -0.053 | -0.168 | 0.155 | 0.199 |
| 31.7 | A | 0.0960 -0.0059 -0.0754 | 0.294 | 0.001 | 0.181 | 0.014 | -0.230 | -0.018 | 0.159 |
| 32.3 | A | 0.1093 -0.1364 -0.1629 | 0.368 | 0.572 | 0.817 | 0.684 | -0.548 | -0.459 | 0.586 |
| 35.7 | A | 0.0220 -0.0446 0.0319 | 0.012 | 0.050 | 0.026 | -0.036 | 0.018 | -0.025 | 0.029 |
| 37.4 | A | -0.0103 -0.0482 0.0313 | 0.002 | 0.053 | 0.022 | -0.035 | -0.007 | 0.011 | 0.026 |
| 39.6 | A | 0.1158 0.1187 -0.0574 | 0.275 | 0.289 | 0.068 | -0.140 | -0.136 | 0.282 | 0.211 |
| 40.0 | A | 0.0242 -0.0967 0.0167 | 0.012 | 0.187 | 0.006 | -0.032 | 0.008 | -0.047 | 0.068 |
| 40.5 | A | 0.0189 -0.0503 -0.0647 | 0.007 | 0.050 | 0.082 | 0.064 | -0.024 | -0.019 | 0.046 |
| 41.4 | A | -0.0142 0.1165 0.0075 | 0.004 | 0.255 | 0.001 | 0.016 | -0.002 | -0.031 | 0.086 |
| 42.3 | A | -0.0366 -0.1393 -0.0317 | 0.024 | 0.348 | 0.018 | 0.079 | 0.021 | 0.092 | 0.130 |
| 44.0 | A | -0.1350 0.1506 -0.0533 | 0.303 | 0.376 | 0.047 | -0.133 | 0.119 | -0.337 | 0.242 |
| 45.7 | A | -0.0312 0.0701 -0.1263 | 0.015 | 0.076 | 0.245 | -0.136 | 0.061 | -0.034 | 0.112 |
| 47.0 | A | 0.0169 -0.0205 0.2201 | 0.004 | 0.006 | 0.704 | -0.066 | 0.054 | -0.005 | 0.238 |
| 49.8 | A | 0.0320 0.1060 -0.1072 | 0.013 | 0.145 | 0.149 | -0.147 | -0.044 | 0.044 | 0.102 |
| 50.5 | A | -0.0869 0.1077 -0.0949 | 0.095 | 0.146 | 0.113 | -0.129 | 0.104 | -0.118 | 0.118 |
| 51.2 | A | 0.0633 -0.0957 0.0789 | 0.049 | 0.112 | 0.076 | -0.093 | 0.061 | -0.074 | 0.079 |
| 53.8 | A | -0.0599 -0.0596 -0.0885 | 0.040 | 0.039 | 0.087 | 0.058 | 0.059 | 0.040 | 0.055 |
| 54.8 | A | 0.0159 0.0692 -0.0841 | 0.003 | 0.051 | 0.076 | -0.062 | -0.014 | 0.012 | 0.043 |
| 56.7 | A | 0.1485 0.0659 0.0690 | 0.220 | 0.043 | 0.048 | 0.045 | 0.102 | 0.098 | 0.104 |
| 57.6 | A | -0.0294 0.1131 -0.1587 | 0.008 | 0.124 | 0.244 | -0.174 | 0.045 | -0.032 | 0.125 |
| 59.0 | A | 0.0008 0.0633 0.0371 | 0.000 | 0.037 | 0.013 | 0.022 | 0.000 | 0.000 | 0.017 |
| 59.5 | A | -0.2375 -0.0484 -0.1632 | 0.511 | 0.021 | 0.241 | 0.072 | 0.351 | 0.104 | 0.258 |
| 61.2 | A | 0.1251 -0.0252 0.0864 | 0.134 | 0.005 | 0.064 | -0.019 | 0.093 | -0.027 | 0.068 |
| 63.4 | A | -0.0370 -0.0400 0.0070 | 0.011 | 0.013 | 0.000 | -0.002 | -0.002 | 0.012 | 0.008 |
| 63.8 | A | -0.1281 0.0552 0.0128 | 0.130 | 0.024 | 0.001 | 0.006 | -0.013 | -0.056 | 0.052 |
| 65.0 | A | 0.0482 -0.0806 -0.1115 | 0.018 | 0.049 | 0.094 | 0.068 | -0.041 | -0.030 | 0.054 |
| 65.8 | A | -0.1721 -0.1203 -0.0777 | 0.220 | 0.107 | 0.045 | 0.069 | 0.099 | 0.154 | 0.124 |
| 66.8 | A | -0.0070 -0.0643 -0.0837 | 0.000 | 0.030 | 0.050 | 0.039 | 0.004 | 0.003 | 0.027 |
| 67.2 | A | 0.0465 0.0057 -0.0746 | 0.015 | 0.000 | 0.040 | -0.003 | -0.025 | 0.002 | 0.018 |
| 68.5 | A | -0.1613 0.0777 0.1552 | 0.178 | 0.041 | 0.165 | 0.083 | -0.171 | -0.086 | 0.128 |
| 69.9 | A | 0.0625 -0.1274 -0.0549 | 0.026 | 0.107 | 0.020 | 0.046 | -0.023 | -0.052 | 0.051 |
| 71.2 | A | -0.1254 0.1630 0.0262 | 0.099 | 0.168 | 0.004 | 0.027 | -0.021 | -0.129 | 0.091 |
| 72.3 | A | -0.2152 0.0501 0.1700 | 0.284 | 0.015 | 0.178 | 0.052 | -0.225 | -0.066 | 0.159 |
| 73.2 | A | 0.0945 0.0431 -0.1099 | 0.054 | 0.011 | 0.072 | -0.028 | -0.062 | 0.024 | 0.046 |
| 74.1 | A | -0.2470 0.0487 0.2434 | 0.357 | 0.014 | 0.347 | 0.069 | -0.352 | -0.070 | 0.239 |
| 75.5 | A | 0.1602 -0.1050 -0.1277 | 0.145 | 0.062 | 0.092 | 0.076 | -0.115 | -0.095 | 0.099 |
| 77.7 | A | 0.0644 -0.0160 -0.0313 | 0.022 | 0.001 | 0.005 | 0.003 | -0.011 | -0.005 | 0.010 |
| 77.8 | A | 0.0351 0.1178 -0.0962 | 0.007 | 0.073 | 0.049 | -0.060 | -0.018 | 0.022 | 0.043 |
| 79.7 | A | -0.0981 -0.0485 0.0603 | 0.049 | 0.012 | 0.018 | -0.015 | -0.030 | 0.024 | 0.026 |
| 80.2 | A | 0.0320 -0.0974 -0.0165 | 0.005 | 0.047 | 0.001 | 0.008 | -0.003 | -0.016 | 0.018 |
| 81.3 | A | 0.0630 0.0157 -0.1000 | 0.019 | 0.001 | 0.049 | -0.008 | -0.031 | 0.005 | 0.023 |
| 83.4 | A | -0.0345 -0.1183 -0.0211 | 0.005 | 0.065 | 0.002 | 0.012 | 0.003 | 0.019 | 0.024 |
| 83.9 | A | 0.0415 0.1881 -0.0562 | 0.008 | 0.161 | 0.014 | -0.048 | -0.011 | 0.036 | 0.061 |
| 86.2 | A | 0.0173 -0.1488 0.0684 | 0.001 | 0.096 | 0.020 | -0.044 | 0.005 | -0.011 | 0.039 |
| 87.9 | A | 0.0056 -0.0856 0.0041 | 0.000 | 0.030 | 0.000 | -0.001 | 0.000 | -0.002 | 0.010 |
| 89.3 | A | -0.0443 -0.0007 -0.0098 | 0.008 | 0.000 | 0.000 | 0.000 | 0.002 | 0.000 | 0.003 |
| 89.8 | A | -0.0386 -0.0472 0.0100 | 0.006 | 0.009 | 0.000 | -0.002 | -0.002 | 0.007 | 0.005 |
| 90.3 | A | 0.0143 -0.0730 0.0247 | 0.001 | 0.021 | 0.002 | -0.007 | 0.001 | -0.004 | 0.008 |
| 92.1 | A | 0.0051 0.0026 -0.0291 | 0.000 | 0.000 | 0.003 | 0.000 | -0.001 | 0.000 | 0.001 |
| 92.9 | A | -0.0163 0.0043 0.0116 | 0.001 | 0.000 | 0.000 | 0.000 | -0.001 | 0.000 | 0.001 |
| 93.4 | A | 0.0581 0.2639 -0.0578 | 0.012 | 0.256 | 0.012 | -0.056 | -0.012 | 0.056 | 0.094 |
| 94.2 | A | 0.0063 0.0242 0.0086 | 0.000 | 0.002 | 0.000 | 0.001 | 0.000 | 0.001 | 0.001 |
| 94.7 | A | 0.0108 -0.0079 0.0098 | 0.000 | 0.000 | 0.000 | 0.000 | 0.000 | 0.000 | 0.000 |
| 95.3 | A | 0.0178 0.0402 0.0142 | 0.001 | 0.006 | 0.001 | 0.002 | 0.001 | 0.003 | 0.003 |
| 96.8 | A | 0.0197 -0.0156 -0.0567 | 0.001 | 0.001 | 0.011 | 0.003 | -0.004 | -0.001 | 0.004 |
| 98.0 | A | -0.0624 0.1702 -0.1291 | 0.013 | 0.097 | 0.056 | -0.073 | 0.027 | -0.036 | 0.055 |
| 99.2 | A | -0.0533 0.1043 -0.0294 | 0.009 | 0.036 | 0.003 | -0.010 | 0.005 | -0.018 | 0.016 |
| 99.6 | A | 0.0141 0.0840 -0.0911 | 0.001 | 0.023 | 0.027 | -0.025 | -0.004 | 0.004 | 0.017 |
| 100.0 | A | 0.0083 -0.0105 0.0217 | 0.000 | 0.000 | 0.002 | -0.001 | 0.001 | 0.000 | 0.001 |
| 101.4 | A | 0.0228 -0.0445 -0.0148 | 0.002 | 0.006 | 0.001 | 0.002 | -0.001 | -0.003 | 0.003 |
| 102.9 | A | -0.0316 0.0540 -0.0391 | 0.003 | 0.009 | 0.005 | -0.006 | 0.004 | -0.005 | 0.006 |
| 103.5 | A | -0.0040 0.0955 -0.0218 | 0.000 | 0.027 | 0.001 | -0.006 | 0.000 | -0.001 | 0.010 |
| 105.1 | A | 0.0814 0.1028 0.0341 | 0.019 | 0.031 | 0.003 | 0.010 | 0.008 | 0.024 | 0.018 |
| 106.7 | A | 0.0949 0.0435 0.1448 | 0.025 | 0.005 | 0.059 | 0.018 | 0.039 | 0.012 | 0.030 |
| 110.6 | A | -0.0209 -0.0075 0.0107 | 0.001 | 0.000 | 0.000 | 0.000 | -0.001 | 0.000 | 0.001 |
| 116.1 | A | 0.0226 -0.0050 -0.0130 | 0.001 | 0.000 | 0.000 | 0.000 | -0.001 | 0.000 | 0.001 |
| 117.5 | A | -0.0107 0.0023 0.0084 | 0.000 | 0.000 | 0.000 | 0.000 | 0.000 | 0.000 | 0.000 |
| 122.5 | A | -0.0049 -0.0180 0.0046 | 0.000 | 0.001 | 0.000 | 0.000 | 0.000 | 0.000 | 0.000 |
| 126.4 | A | 0.0105 -0.0074 -0.0092 | 0.000 | 0.000 | 0.000 | 0.000 | 0.000 | 0.000 | 0.000 |
| 128.8 | A | -0.0139 -0.0030 -0.0181 | 0.000 | 0.000 | 0.001 | 0.000 | 0.000 | 0.000 | 0.000 |
| 129.3 | A | 0.0089 -0.0027 -0.0082 | 0.000 | 0.000 | 0.000 | 0.000 | 0.000 | 0.000 | 0.000 |
| 132.3 | A | 0.0137 0.0098 0.0114 | 0.000 | 0.000 | 0.000 | 0.000 | 0.000 | 0.000 | 0.000 |
| 138.0 | A | 0.0088 0.0065 0.0099 | 0.000 | 0.000 | 0.000 | 0.000 | 0.000 | 0.000 | 0.000 |
| 143.3 | A | 0.0414 -0.0069 -0.0451 | 0.003 | 0.000 | 0.003 | 0.000 | -0.003 | 0.000 | 0.002 |
| 145.5 | A | 0.0295 -0.0792 -0.0152 | 0.001 | 0.009 | 0.000 | 0.002 | -0.001 | -0.004 | 0.004 |
| 146.0 | A | -0.0434 0.0403 0.0160 | 0.003 | 0.002 | 0.000 | 0.001 | -0.001 | -0.003 | 0.002 |
| 146.3 | A | -0.0040 0.0219 0.0027 | 0.000 | 0.001 | 0.000 | 0.000 | 0.000 | 0.000 | 0.000 |
| 147.2 | A | -0.0031 0.0048 -0.0046 | 0.000 | 0.000 | 0.000 | 0.000 | 0.000 | 0.000 | 0.000 |
| 148.3 | A | -0.0062 -0.0722 0.0321 | 0.000 | 0.008 | 0.002 | -0.003 | 0.000 | 0.001 | 0.003 |
| 148.5 | A | -0.0131 0.0271 0.0191 | 0.000 | 0.001 | 0.001 | 0.001 | 0.000 | -0.001 | 0.001 |
| 149.1 | A | -0.0234 0.0047 0.0444 | 0.001 | 0.000 | 0.003 | 0.000 | -0.002 | 0.000 | 0.001 |
| 149.8 | A | -0.0880 0.0124 0.0737 | 0.011 | 0.000 | 0.008 | 0.001 | -0.009 | -0.002 | 0.006 |
| 151.1 | A | 0.0623 -0.0594 -0.0459 | 0.005 | 0.005 | 0.003 | 0.004 | -0.004 | -0.005 | 0.004 |
| 151.5 | A | 0.0208 0.0054 -0.0224 | 0.001 | 0.000 | 0.001 | 0.000 | -0.001 | 0.000 | 0.000 |
| 151.9 | A | 0.0310 0.0472 -0.0499 | 0.001 | 0.003 | 0.003 | -0.003 | -0.002 | 0.002 | 0.003 |
| 152.8 | A | 0.0416 -0.0909 0.0030 | 0.002 | 0.011 | 0.000 | 0.000 | 0.000 | -0.005 | 0.005 |
| 153.3 | A | 0.0036 0.0446 -0.0319 | 0.000 | 0.003 | 0.001 | -0.002 | 0.000 | 0.000 | 0.001 |
| 153.7 | A | -0.1070 0.0187 0.0856 | 0.016 | 0.000 | 0.010 | 0.002 | -0.012 | -0.003 | 0.009 |
| 154.0 | A | -0.0791 0.0516 0.0527 | 0.008 | 0.004 | 0.004 | 0.004 | -0.006 | -0.006 | 0.005 |
| 154.6 | A | 0.0718 -0.0109 -0.0688 | 0.007 | 0.000 | 0.006 | 0.001 | -0.007 | -0.001 | 0.004 |
| 155.2 | A | -0.0345 0.0318 0.0281 | 0.002 | 0.001 | 0.001 | 0.001 | -0.001 | -0.001 | 0.001 |
| 156.3 | A | 0.0211 0.2600 -0.1096 | 0.001 | 0.089 | 0.016 | -0.037 | -0.003 | 0.007 | 0.035 |
| 158.5 | A | -0.0309 0.0315 0.0234 | 0.001 | 0.001 | 0.001 | 0.001 | -0.001 | -0.001 | 0.001 |
| 158.7 | A | 0.0269 -0.0541 -0.0102 | 0.001 | 0.004 | 0.000 | 0.001 | 0.000 | -0.002 | 0.002 |
| 159.9 | A | -0.0194 0.0000 0.0123 | 0.000 | 0.000 | 0.000 | 0.000 | 0.000 | 0.000 | 0.000 |
| 160.3 | A | 0.0527 -0.0035 -0.0315 | 0.003 | 0.000 | 0.001 | 0.000 | -0.002 | 0.000 | 0.002 |
| 160.4 | A | 0.0825 -0.0196 -0.0762 | 0.008 | 0.000 | 0.007 | 0.002 | -0.008 | -0.002 | 0.005 |
| 160.9 | A | 0.0072 -0.0137 0.0004 | 0.000 | 0.000 | 0.000 | 0.000 | 0.000 | 0.000 | 0.000 |
| 162.0 | A | -0.0098 -0.0014 0.0087 | 0.000 | 0.000 | 0.000 | 0.000 | 0.000 | 0.000 | 0.000 |
| 167.2 | A | -0.0242 0.0471 -0.0401 | 0.001 | 0.003 | 0.002 | -0.002 | 0.001 | -0.001 | 0.002 |
| 168.5 | A | -0.0007 0.0097 -0.0029 | 0.000 | 0.000 | 0.000 | 0.000 | 0.000 | 0.000 | 0.000 |
| 176.2 | A | 0.0056 -0.0116 0.0019 | 0.000 | 0.000 | 0.000 | 0.000 | 0.000 | 0.000 | 0.000 |
| 177.3 | A | 0.0250 -0.0037 0.0205 | 0.001 | 0.000 | 0.000 | 0.000 | 0.001 | 0.000 | 0.000 |
| 177.6 | A | 0.0120 0.0013 0.0137 | 0.000 | 0.000 | 0.000 | 0.000 | 0.000 | 0.000 | 0.000 |
| 178.5 | A | -0.0075 -0.0025 -0.0048 | 0.000 | 0.000 | 0.000 | 0.000 | 0.000 | 0.000 | 0.000 |
| 181.4 | A | -0.0033 0.0006 0.0021 | 0.000 | 0.000 | 0.000 | 0.000 | 0.000 | 0.000 | 0.000 |
| 181.8 | A | -0.0091 0.0113 -0.0022 | 0.000 | 0.000 | 0.000 | 0.000 | 0.000 | 0.000 | 0.000 |
| 182.6 | A | 0.0165 0.0047 0.0147 | 0.000 | 0.000 | 0.000 | 0.000 | 0.000 | 0.000 | 0.000 |
| 183.5 | A | 0.0053 0.0209 0.0051 | 0.000 | 0.000 | 0.000 | 0.000 | 0.000 | 0.000 | 0.000 |
| 187.5 | A | -0.0049 -0.0079 -0.0012 | 0.000 | 0.000 | 0.000 | 0.000 | 0.000 | 0.000 | 0.000 |
| 195.0 | A | 0.0027 -0.0129 0.0070 | 0.000 | 0.000 | 0.000 | 0.000 | 0.000 | 0.000 | 0.000 |
| 200.2 | A | 0.0145 0.0051 0.0114 | 0.000 | 0.000 | 0.000 | 0.000 | 0.000 | 0.000 | 0.000 |
| 201.0 | A | 0.0223 0.0105 0.0151 | 0.000 | 0.000 | 0.000 | 0.000 | 0.000 | 0.000 | 0.000 |
| 201.5 | A | 0.0414 0.0055 0.0145 | 0.001 | 0.000 | 0.000 | 0.000 | 0.000 | 0.000 | 0.001 |
| 202.5 | A | 0.0138 -0.0010 -0.0081 | 0.000 | 0.000 | 0.000 | 0.000 | 0.000 | 0.000 | 0.000 |
| 205.2 | A | -0.0334 -0.0018 -0.0354 | 0.001 | 0.000 | 0.001 | 0.000 | 0.001 | 0.000 | 0.001 |
| 206.4 | A | 0.0180 0.0054 0.0448 | 0.000 | 0.000 | 0.002 | 0.000 | 0.001 | 0.000 | 0.001 |
| 207.6 | A | -0.0059 0.0031 -0.0159 | 0.000 | 0.000 | 0.000 | 0.000 | 0.000 | 0.000 | 0.000 |
| 207.8 | A | -0.0157 -0.0018 0.0013 | 0.000 | 0.000 | 0.000 | 0.000 | 0.000 | 0.000 | 0.000 |
| 213.4 | A | 0.0123 -0.0033 -0.0093 | 0.000 | 0.000 | 0.000 | 0.000 | 0.000 | 0.000 | 0.000 |
| 215.4 | A | 0.0115 0.0068 0.0150 | 0.000 | 0.000 | 0.000 | 0.000 | 0.000 | 0.000 | 0.000 |
| 215.7 | A | -0.0016 -0.0020 -0.0055 | 0.000 | 0.000 | 0.000 | 0.000 | 0.000 | 0.000 | 0.000 |
| 216.7 | A | 0.0186 0.0608 -0.0012 | 0.000 | 0.003 | 0.000 | 0.000 | 0.000 | 0.001 | 0.001 |
| 219.7 | A | 0.0248 0.0073 0.0200 | 0.000 | 0.000 | 0.000 | 0.000 | 0.000 | 0.000 | 0.000 |
| 232.8 | A | 0.0032 -0.0010 -0.0185 | 0.000 | 0.000 | 0.000 | 0.000 | 0.000 | 0.000 | 0.000 |
| 232.8 | A | 0.0239 -0.0063 0.0043 | 0.000 | 0.000 | 0.000 | 0.000 | 0.000 | 0.000 | 0.000 |
| 233.9 | A | 0.0325 0.0258 0.0200 | 0.001 | 0.000 | 0.000 | 0.000 | 0.000 | 0.000 | 0.000 |
| 234.9 | A | -0.0179 -0.0093 0.0252 | 0.000 | 0.000 | 0.000 | 0.000 | 0.000 | 0.000 | 0.000 |
| 236.3 | A | 0.0609 0.0122 0.0721 | 0.002 | 0.000 | 0.003 | 0.001 | 0.003 | 0.000 | 0.002 |
| 238.1 | A | -0.0048 0.0074 0.0174 | 0.000 | 0.000 | 0.000 | 0.000 | 0.000 | 0.000 | 0.000 |
| 238.6 | A | -0.0198 0.0065 0.0173 | 0.000 | 0.000 | 0.000 | 0.000 | 0.000 | 0.000 | 0.000 |
| 242.2 | A | -0.0180 -0.0321 -0.0076 | 0.000 | 0.001 | 0.000 | 0.000 | 0.000 | 0.000 | 0.000 |
| 244.5 | A | 0.2397 0.1065 0.2468 | 0.031 | 0.006 | 0.033 | 0.014 | 0.032 | 0.014 | 0.023 |
| 251.4 | A | 0.1177 0.0343 0.1074 | 0.007 | 0.001 | 0.006 | 0.002 | 0.006 | 0.002 | 0.004 |
| 251.9 | A | -0.3817 -0.1446 -0.4113 | 0.074 | 0.011 | 0.086 | 0.030 | 0.079 | 0.028 | 0.057 |
| 253.3 | A | -0.8110 -0.3252 -0.8427 | 0.329 | 0.053 | 0.355 | 0.137 | 0.342 | 0.132 | 0.246 |
| 253.5 | A | 0.2679 0.1100 0.2512 | 0.036 | 0.006 | 0.032 | 0.014 | 0.034 | 0.015 | 0.024 |
| 254.3 | A | -0.2354 -0.0766 -0.2496 | 0.027 | 0.003 | 0.031 | 0.009 | 0.029 | 0.009 | 0.020 |
| 254.8 | A | -0.1727 -0.0918 -0.2054 | 0.015 | 0.004 | 0.021 | 0.009 | 0.018 | 0.008 | 0.013 |
| 259.9 | A | -0.0864 -0.0125 -0.0736 | 0.004 | 0.000 | 0.003 | 0.000 | 0.003 | 0.001 | 0.002 |
| 260.4 | A | 0.0861 0.0207 0.0850 | 0.004 | 0.000 | 0.003 | 0.001 | 0.003 | 0.001 | 0.002 |
| 261.6 | A | 0.0483 0.0085 0.0780 | 0.001 | 0.000 | 0.003 | 0.000 | 0.002 | 0.000 | 0.001 |
| 261.9 | A | 0.0460 0.0045 0.0772 | 0.001 | 0.000 | 0.003 | 0.000 | 0.002 | 0.000 | 0.001 |
| 263.2 | A | -0.2979 -0.1053 -0.2776 | 0.041 | 0.005 | 0.036 | 0.014 | 0.038 | 0.015 | 0.027 |
| 265.2 | A | 0.0070 -0.0030 0.0376 | 0.000 | 0.000 | 0.001 | 0.000 | 0.000 | 0.000 | 0.000 |
| 265.8 | A | -0.0355 0.0018 -0.0177 | 0.001 | 0.000 | 0.000 | 0.000 | 0.000 | 0.000 | 0.000 |
| 266.5 | A | 0.0365 0.0088 0.0327 | 0.001 | 0.000 | 0.000 | 0.000 | 0.001 | 0.000 | 0.000 |
| 266.9 | A | 0.0277 0.0125 0.0343 | 0.000 | 0.000 | 0.001 | 0.000 | 0.000 | 0.000 | 0.000 |
| 270.1 | A | 0.0024 -0.0025 0.0013 | 0.000 | 0.000 | 0.000 | 0.000 | 0.000 | 0.000 | 0.000 |
| 277.1 | A | 0.0267 0.0140 -0.0374 | 0.000 | 0.000 | 0.001 | 0.000 | 0.000 | 0.000 | 0.000 |
| 278.6 | A | 0.0358 -0.0368 0.0176 | 0.001 | 0.001 | 0.000 | 0.000 | 0.000 | -0.001 | 0.000 |
| 280.5 | A | -0.0595 0.0402 0.0226 | 0.001 | 0.001 | 0.000 | 0.000 | -0.001 | -0.001 | 0.001 |
| 281.6 | A | 0.0011 0.0573 -0.1068 | 0.000 | 0.001 | 0.005 | -0.002 | 0.000 | 0.000 | 0.002 |
| 287.9 | A | -0.1576 0.0915 0.1518 | 0.010 | 0.003 | 0.009 | 0.005 | -0.009 | -0.006 | 0.007 |
| 288.1 | A | -0.0014 -0.0812 0.0031 | 0.000 | 0.003 | 0.000 | 0.000 | 0.000 | 0.000 | 0.001 |
| 290.8 | A | 0.0088 -0.0699 0.0184 | 0.000 | 0.002 | 0.000 | 0.000 | 0.000 | 0.000 | 0.001 |
| 291.8 | A | -0.0020 0.0791 -0.0733 | 0.000 | 0.002 | 0.002 | -0.002 | 0.000 | 0.000 | 0.001 |
| 294.8 | A | -0.4422 0.2381 0.3259 | 0.072 | 0.021 | 0.039 | 0.029 | -0.053 | -0.039 | 0.044 |
| 296.5 | A | 0.6174 -0.1315 -0.5541 | 0.139 | 0.006 | 0.112 | 0.027 | -0.125 | -0.030 | 0.086 |
| 298.4 | A | 0.0291 -0.8854 0.3283 | 0.000 | 0.283 | 0.039 | -0.105 | 0.003 | -0.009 | 0.107 |
| 299.3 | A | -0.0345 0.0367 -0.0056 | 0.000 | 0.000 | 0.000 | 0.000 | 0.000 | 0.000 | 0.000 |
| 300.1 | A | 0.0521 0.2080 -0.1642 | 0.001 | 0.015 | 0.010 | -0.012 | -0.003 | 0.004 | 0.009 |
| 300.2 | A | 0.0509 0.2680 -0.1243 | 0.001 | 0.026 | 0.005 | -0.012 | -0.002 | 0.005 | 0.011 |
| 302.0 | A | 0.1594 0.0172 -0.1235 | 0.009 | 0.000 | 0.005 | -0.001 | -0.007 | 0.001 | 0.005 |
| 304.6 | A | -0.0274 0.0313 0.0320 | 0.000 | 0.000 | 0.000 | 0.000 | 0.000 | 0.000 | 0.000 |
| 306.0 | A | 0.0449 0.1488 -0.0580 | 0.001 | 0.008 | 0.001 | -0.003 | -0.001 | 0.002 | 0.003 |
| 308.0 | A | 0.0334 -0.0954 -0.0219 | 0.000 | 0.003 | 0.000 | 0.001 | 0.000 | -0.001 | 0.001 |
| 308.5 | A | -0.0599 0.2348 -0.0519 | 0.001 | 0.019 | 0.001 | -0.004 | 0.001 | -0.005 | 0.007 |
| 311.6 | A | -0.0386 0.0622 -0.0379 | 0.000 | 0.001 | 0.000 | -0.001 | 0.000 | -0.001 | 0.001 |
| 321.3 | A | 0.0022 0.0812 -0.0360 | 0.000 | 0.002 | 0.000 | -0.001 | 0.000 | 0.000 | 0.001 |
| 324.5 | A | 0.0050 -0.0280 0.0151 | 0.000 | 0.000 | 0.000 | 0.000 | 0.000 | 0.000 | 0.000 |

With ε∞, the static permittivity is:

```
 9.125  -0.329  -0.594
-0.329   9.485  -0.159
-0.594  -0.159   9.028
```

Its principal values are 8.38, 9.50 and 9.77, with a mean of 9.21, of which the lattice gives 66%. It is the value at fixed cell shape, harmonic and at 0 K.

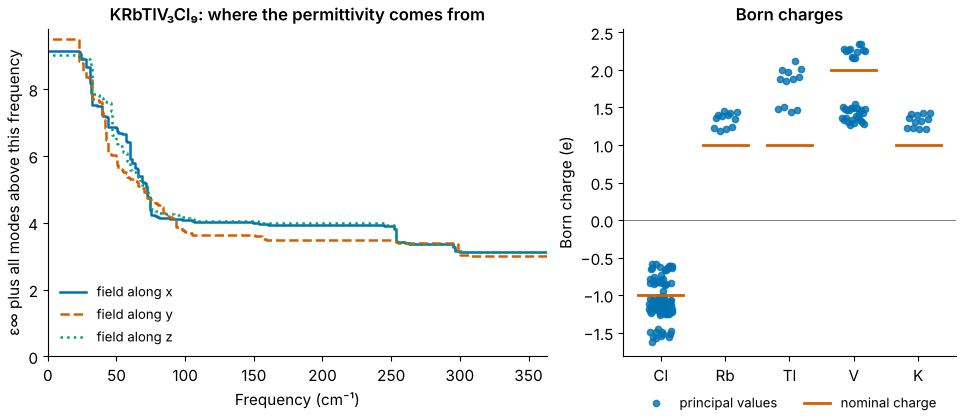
Left: the diagonal entries of the permittivity of ordering F1-1996 (P1), as ε∞ plus what each real polar mode adds, summed from the highest mode down, so that they reach the static values at zero frequency. Right: the three principal values of the Born charge of each site, by element.

#### Longitudinal modes

A long longitudinal wave of polarisation carries its own field, which stiffens it. For a wave along the unit vector q, the dynamical matrix gains 4π(e²/4πε₀) (q·p)(q·p)′/(V q·ε∞·q) between any two polar modes. The table has the polar modes' frequencies in cm⁻¹, in order, without that field and for waves along each axis. A row needn't be one mode throughout, since the field mixes them.

| No field | q along x | q along y | q along z |
| --- | --- | --- | --- |
| 22.4 | 22.4 | 22.9 | 22.5 |
| 23.7 | 23.8 | 23.8 | 23.7 |
| 24.4 | 24.5 | 24.4 | 24.4 |
| 25.5 | 25.5 | 25.8 | 25.5 |
| 27.5 | 27.7 | 27.7 | 27.5 |
| 29.9 | 29.9 | 30.0 | 29.9 |
| 30.7 | 31.1 | 30.8 | 30.8 |
| 31.7 | 32.0 | 31.7 | 31.8 |
| 32.3 | 33.6 | 33.2 | 33.7 |
| 35.7 | 35.7 | 35.8 | 35.7 |
| 37.4 | 37.4 | 37.5 | 37.5 |
| 39.6 | 40.0 | 39.7 | 39.7 |
| 40.0 | 40.2 | 40.3 | 40.0 |
| 40.5 | 40.5 | 40.6 | 40.6 |
| 41.4 | 41.4 | 41.7 | 41.4 |
| 42.3 | 42.4 | 43.0 | 42.3 |
| 44.0 | 44.8 | 45.2 | 44.0 |
| 45.7 | 45.7 | 46.5 | 45.9 |
| 47.0 | 47.0 | 47.1 | 48.5 |
| 49.8 | 49.9 | 50.1 | 50.1 |
| 50.5 | 50.7 | 50.8 | 50.9 |
| 51.2 | 51.4 | 52.4 | 51.9 |
| 53.8 | 53.9 | 54.0 | 54.1 |
| 54.8 | 54.8 | 55.1 | 55.1 |
| 56.7 | 57.1 | 56.9 | 56.8 |
| 57.6 | 57.6 | 58.3 | 58.3 |
| 59.0 | 59.0 | 59.2 | 59.0 |
| 59.5 | 60.5 | 59.8 | 60.6 |
| 61.2 | 62.0 | 61.2 | 62.0 |
| 63.4 | 63.4 | 63.5 | 63.4 |
| 63.8 | 64.2 | 63.9 | 63.8 |
| 65.0 | 65.0 | 65.1 | 65.3 |
| 65.8 | 66.6 | 66.3 | 66.0 |
| 66.8 | 66.8 | 67.0 | 66.9 |
| 67.2 | 67.3 | 67.2 | 67.4 |
| 68.5 | 69.2 | 68.7 | 69.3 |
| 69.9 | 70.0 | 70.3 | 70.0 |
| 71.2 | 71.4 | 72.1 | 71.3 |
| 72.3 | 72.9 | 72.8 | 72.7 |
| 73.2 | 73.4 | 73.4 | 73.4 |
| 74.1 | 75.1 | 74.2 | 75.2 |
| 75.5 | 77.6 | 76.0 | 77.4 |
| 77.7 | 77.8 | 77.7 | 77.8 |
| 77.8 | 79.3 | 78.4 | 79.4 |
| 79.7 | 80.2 | 79.7 | 80.2 |
| 80.2 | 81.1 | 80.6 | 80.6 |
| 81.3 | 83.3 | 81.3 | 83.3 |
| 83.4 | 83.8 | 83.6 | 83.6 |
| 83.9 | 86.1 | 85.1 | 85.1 |
| 86.2 | 87.6 | 87.3 | 87.5 |
| 87.9 | 88.0 | 88.6 | 87.9 |
| 89.3 | 89.5 | 89.3 | 89.3 |
| 89.8 | 90.2 | 89.9 | 89.8 |
| 90.3 | 90.6 | 90.6 | 90.4 |
| 92.1 | 92.1 | 92.1 | 92.1 |
| 92.9 | 92.9 | 92.9 | 92.9 |
| 93.4 | 93.9 | 94.2 | 93.7 |
| 94.2 | 94.2 | 94.7 | 94.2 |
| 94.7 | 94.7 | 95.3 | 94.7 |
| 95.3 | 95.4 | 96.2 | 95.4 |
| 96.8 | 96.9 | 96.8 | 96.9 |
| 98.0 | 98.3 | 98.8 | 98.7 |
| 99.2 | 99.4 | 99.5 | 99.2 |
| 99.6 | 99.6 | 100.0 | 99.9 |
| 100.0 | 100.0 | 101.2 | 100.7 |
| 101.4 | 101.4 | 102.2 | 101.4 |
| 102.9 | 102.9 | 103.0 | 103.0 |
| 103.5 | 103.5 | 104.4 | 103.5 |
| 105.1 | 105.4 | 106.6 | 105.1 |
| 106.7 | 107.6 | 109.7 | 108.4 |
| 110.6 | 110.6 | 110.6 | 110.6 |
| 116.1 | 116.1 | 116.1 | 116.1 |
| 117.5 | 117.5 | 117.5 | 117.5 |
| 122.5 | 122.5 | 122.6 | 122.5 |
| 126.4 | 126.4 | 126.4 | 126.4 |
| 128.8 | 128.8 | 128.8 | 128.9 |
| 129.3 | 129.3 | 129.3 | 129.3 |
| 132.3 | 132.3 | 132.3 | 132.3 |
| 138.0 | 138.0 | 138.0 | 138.0 |
| 143.3 | 143.3 | 143.3 | 143.3 |
| 145.5 | 145.5 | 145.7 | 145.5 |
| 146.0 | 146.1 | 146.1 | 146.1 |
| 146.3 | 146.3 | 146.3 | 146.3 |
| 147.2 | 147.2 | 147.2 | 147.2 |
| 148.3 | 148.3 | 148.4 | 148.3 |
| 148.5 | 148.5 | 148.6 | 148.5 |
| 149.1 | 149.1 | 149.1 | 149.1 |
| 149.8 | 149.9 | 149.8 | 149.9 |
| 151.1 | 151.2 | 151.2 | 151.2 |
| 151.5 | 151.5 | 151.5 | 151.5 |
| 151.9 | 151.9 | 152.0 | 152.0 |
| 152.8 | 152.9 | 153.0 | 152.8 |
| 153.3 | 153.3 | 153.3 | 153.3 |
| 153.7 | 153.9 | 153.8 | 153.9 |
| 154.0 | 154.3 | 154.1 | 154.1 |
| 154.6 | 154.9 | 154.6 | 154.7 |
| 155.2 | 155.3 | 155.2 | 155.2 |
| 156.3 | 156.3 | 158.3 | 156.7 |
| 158.5 | 158.5 | 158.5 | 158.5 |
| 158.7 | 158.7 | 159.6 | 158.7 |
| 159.9 | 159.9 | 159.9 | 159.9 |
| 160.3 | 160.3 | 160.3 | 160.3 |
| 160.4 | 160.7 | 160.5 | 160.6 |
| 160.9 | 160.9 | 160.9 | 160.9 |
| 162.0 | 162.0 | 162.0 | 162.0 |
| 167.2 | 167.3 | 167.3 | 167.3 |
| 168.5 | 168.5 | 168.5 | 168.5 |
| 176.2 | 176.2 | 176.2 | 176.2 |
| 177.3 | 177.3 | 177.3 | 177.3 |
| 177.6 | 177.6 | 177.6 | 177.6 |
| 178.5 | 178.5 | 178.5 | 178.5 |
| 181.4 | 181.4 | 181.4 | 181.4 |
| 181.8 | 181.8 | 181.8 | 181.8 |
| 182.6 | 182.6 | 182.6 | 182.6 |
| 183.5 | 183.5 | 183.5 | 183.5 |
| 187.5 | 187.5 | 187.5 | 187.5 |
| 195.0 | 195.0 | 195.0 | 195.0 |
| 200.2 | 200.2 | 200.2 | 200.2 |
| 201.0 | 201.0 | 201.0 | 201.0 |
| 201.5 | 201.5 | 201.5 | 201.5 |
| 202.5 | 202.5 | 202.5 | 202.5 |
| 205.2 | 205.2 | 205.2 | 205.2 |
| 206.4 | 206.4 | 206.4 | 206.4 |
| 207.6 | 207.6 | 207.6 | 207.6 |
| 207.8 | 207.8 | 207.8 | 207.8 |
| 213.4 | 213.4 | 213.4 | 213.4 |
| 215.4 | 215.4 | 215.4 | 215.4 |
| 215.7 | 215.7 | 215.7 | 215.7 |
| 216.7 | 216.7 | 216.8 | 216.7 |
| 219.7 | 219.7 | 219.7 | 219.7 |
| 232.8 | 232.8 | 232.8 | 232.8 |
| 232.8 | 232.8 | 232.8 | 232.8 |
| 233.9 | 233.9 | 234.0 | 233.9 |
| 234.9 | 234.9 | 234.9 | 234.9 |
| 236.3 | 236.4 | 236.3 | 236.4 |
| 238.1 | 238.1 | 238.1 | 238.1 |
| 238.6 | 238.6 | 238.6 | 238.6 |
| 242.2 | 242.2 | 242.2 | 242.2 |
| 244.5 | 244.9 | 244.7 | 244.9 |
| 251.4 | 251.5 | 251.4 | 251.5 |
| 251.9 | 252.1 | 252.0 | 252.1 |
| 253.3 | 253.5 | 253.5 | 253.5 |
| 253.5 | 254.2 | 254.2 | 254.2 |
| 254.3 | 254.8 | 254.6 | 254.7 |
| 254.8 | 259.8 | 255.8 | 259.8 |
| 259.9 | 260.3 | 259.9 | 260.3 |
| 260.4 | 261.5 | 260.4 | 261.4 |
| 261.6 | 261.8 | 261.6 | 261.8 |
| 261.9 | 262.1 | 261.9 | 262.3 |
| 263.2 | 265.2 | 263.4 | 265.1 |
| 265.2 | 265.8 | 265.2 | 265.8 |
| 265.8 | 266.5 | 265.8 | 266.5 |
| 266.5 | 266.9 | 266.5 | 266.9 |
| 266.9 | 270.1 | 266.9 | 270.1 |
| 270.1 | 270.9 | 270.1 | 271.7 |
| 277.1 | 277.1 | 277.1 | 277.2 |
| 278.6 | 278.6 | 278.6 | 278.6 |
| 280.5 | 280.6 | 280.5 | 280.5 |
| 281.6 | 281.6 | 281.7 | 281.9 |
| 287.9 | 288.1 | 288.0 | 288.1 |
| 288.1 | 288.2 | 288.2 | 288.2 |
| 290.8 | 290.8 | 290.8 | 290.8 |
| 291.8 | 291.8 | 291.9 | 291.9 |
| 294.8 | 295.4 | 295.0 | 295.2 |
| 296.5 | 298.4 | 296.5 | 297.9 |
| 298.4 | 299.3 | 299.3 | 299.3 |
| 299.3 | 300.0 | 299.9 | 299.8 |
| 300.1 | 300.2 | 300.1 | 300.2 |
| 300.2 | 301.7 | 302.0 | 301.9 |
| 302.0 | 304.6 | 304.6 | 304.6 |
| 304.6 | 305.9 | 305.6 | 305.9 |
| 306.0 | 308.0 | 307.5 | 308.0 |
| 308.0 | 308.3 | 308.1 | 308.4 |
| 308.5 | 311.4 | 311.5 | 311.4 |
| 311.6 | 314.8 | 319.7 | 315.2 |
| 321.3 | 321.3 | 322.8 | 321.4 |
| 324.5 | 324.5 | 324.6 | 324.5 |

The Lyddane–Sachs–Teller relation checks the bookkeeping: the product of the squared frequencies with the field, over that without it, has to equal ε(0)/ε∞ along q. Along x the product is 2.918, and 9.125/3.127 = 2.918. Along y the product is 3.157, and 9.485/3.005 = 3.157. Along z the product is 2.878, and 9.028/3.137 = 2.878.

Over all directions the highest polar vibration reaches 325 cm⁻¹, against 324 without the field.

#### Error bars

The response was calculated again on the same structure on a mesh of 2×2×1, to see how much rests on the k-points. That run printed:

```
  ε∞ (high-frequency dielectric tensor):
        3.117248     0.043880     0.144396
        0.043880     3.001331     0.044863
        0.144396     0.044862     3.117834
  Born effective charges Z* (e; rows j = field, columns β = displacement):
    site 0:
        -1.09689    0.06710   -0.03129
         0.03614   -1.02343   -0.16034
        -0.05717   -0.16205   -1.02107
    site 1:
        -1.42363    0.13166   -0.15742
         0.16430   -1.00813   -0.09463
        -0.14942   -0.08007   -0.90543
    site 2:
        -1.09205    0.14176   -0.09730
         0.11241   -0.96072   -0.26171
        -0.12379   -0.23915   -0.97296
    site 3:
        -1.14942   -0.20089   -0.01516
        -0.20490   -0.71773    0.01800
         0.04218    0.02788   -1.15359
    site 4:
        -0.92552   -0.29240   -0.27401
        -0.30026   -1.47476    0.00954
        -0.24994    0.00641   -0.89286
    site 5:
        -0.90486   -0.11051   -0.11829
        -0.11098   -1.17572    0.00331
        -0.12656    0.05163   -1.04429
    site 6:
        -1.05993    0.04594   -0.31826
         0.04792   -1.13110    0.21817
        -0.31758    0.25717   -1.19112
    site 7:
        -1.07478   -0.12642    0.03414
        -0.12708   -0.92938    0.00710
        -0.00891   -0.02931   -1.11962
    site 8:
        -1.12396    0.10922   -0.07840
         0.09059   -0.93689   -0.10335
        -0.04441   -0.14541   -1.07724
    site 9:
        -0.94720   -0.02856   -0.17265
        -0.01185   -1.08786    0.06717
        -0.16395    0.02455   -1.04170
    site 10:
        -1.02019   -0.15889    0.01921
        -0.16662   -0.64925   -0.03313
         0.01478   -0.01735   -1.57095
    site 11:
        -1.39711   -0.24013    0.03052
        -0.23080   -0.93487   -0.04525
         0.02929   -0.04321   -1.05729
    site 12:
        -1.03810    0.11190   -0.06256
         0.11594   -1.05930   -0.16888
        -0.08359   -0.11895   -1.02393
    site 13:
        -1.14327    0.04727   -0.08440
         0.09049   -1.02996   -0.11997
        -0.07578   -0.12399   -0.94934
    site 14:
        -1.09454    0.05650   -0.02115
         0.05868   -1.14885   -0.30538
        -0.03251   -0.29742   -1.13898
    site 15:
        -1.13085   -0.01789   -0.00905
        -0.03095   -1.10871    0.00818
         0.02660    0.01428   -1.02655
    site 16:
        -0.85423   -0.11603   -0.23369
        -0.14332   -1.23146    0.05830
        -0.23496    0.08198   -0.92794
    site 17:
        -1.01383   -0.04878   -0.14851
        -0.10383   -1.21374    0.01236
        -0.12350    0.03420   -0.90461
    site 18:
        -0.95736    0.07447   -0.33570
         0.04514   -1.15423    0.19802
        -0.31293    0.20728   -1.22667
    site 19:
        -0.99415   -0.10464    0.02742
        -0.11830   -0.91361   -0.01128
         0.00002   -0.04145   -1.20431
    site 20:
        -1.43381    0.12715   -0.15698
         0.14303   -1.01681   -0.11941
        -0.13521   -0.10061   -0.90914
    site 21:
        -1.10317    0.10678   -0.23281
         0.09055   -1.10518    0.17035
        -0.21089    0.17598   -1.25845
    site 22:
        -1.11487   -0.01759    0.02585
        -0.01490   -1.04423   -0.03955
        -0.01552   -0.03706   -1.11425
    site 23:
        -1.14272   -0.10840    0.02264
        -0.08863   -0.91141   -0.04696
         0.06952   -0.03529   -1.08901
    site 24:
        -1.04603    0.12042   -0.10544
         0.11420   -0.96405   -0.26274
        -0.14059   -0.24797   -1.01676
    site 25:
        -1.13797    0.14385   -0.13138
         0.15444   -0.90086   -0.17391
        -0.10837   -0.20764   -0.97252
    site 26:
        -1.07961    0.05614   -0.01537
         0.03208   -0.99444   -0.15994
        -0.05731   -0.18209   -1.08620
    site 27:
        -1.14744   -0.20113    0.00488
        -0.21719   -0.73181   -0.00312
         0.01800   -0.00980   -1.16046
    site 28:
        -0.86363   -0.12740   -0.22773
        -0.13819   -1.20350    0.06468
        -0.23212    0.09686   -0.97137
    site 29:
        -0.87099   -0.12811   -0.23150
        -0.15099   -1.18583    0.05732
        -0.21717    0.08737   -0.96234
    site 30:
        -0.86158   -0.07750   -0.27307
        -0.06654   -1.09181    0.12831
        -0.29527    0.10188   -1.02473
    site 31:
        -1.02281   -0.15220   -0.00699
        -0.15172   -0.66310   -0.01756
        -0.00663   -0.01852   -1.55235
    site 32:
        -1.40521    0.24045   -0.20186
         0.22503   -0.87694   -0.18071
        -0.18991   -0.19574   -0.95935
    site 33:
        -0.99619   -0.05598   -0.13782
        -0.01911   -1.04345    0.10425
        -0.18209    0.08594   -1.07405
    site 34:
        -1.06956   -0.16939   -0.00167
        -0.15615   -0.67535   -0.02877
        -0.02132   -0.02077   -1.47651
    site 35:
        -1.14201   -0.19577   -0.01004
        -0.19049   -0.70898    0.00633
         0.02395    0.01295   -1.19211
    site 36:
         1.31973   -0.04824   -0.05461
        -0.08740    1.28674   -0.04681
        -0.03379    0.00886    1.37714
    site 37:
         1.35149   -0.00799   -0.07012
         0.03468    1.44592    0.00215
        -0.08517   -0.03184    1.22951
    site 38:
         1.30505   -0.01826   -0.08465
         0.00141    1.42742   -0.00153
        -0.10189   -0.03801    1.32373
    site 39:
         1.31125   -0.00423   -0.05665
         0.04345    1.42601    0.00514
        -0.06325   -0.04626    1.29119
    site 40:
         1.78135   -0.17378   -0.09871
        -0.22218    1.77459   -0.20378
        -0.07281   -0.14213    1.79473
    site 41:
         1.80823   -0.11987   -0.10398
        -0.20214    1.78741   -0.18870
        -0.08428   -0.11257    1.73170
    site 42:
         1.74043    0.02776   -0.18432
         0.09185    2.10954    0.07936
        -0.21745   -0.00749    1.57669
    site 43:
         1.73418   -0.15552   -0.12277
        -0.20270    1.74924   -0.20918
        -0.09416   -0.13446    1.89815
    site 44:
         1.86331    0.17458    0.42637
         0.18583    1.54011    0.08872
         0.40876    0.08208    1.74021
    site 45:
         1.78476    0.16074    0.34672
         0.19324    1.41933    0.20634
         0.34939    0.18871    1.86403
    site 46:
         1.76087    0.12993    0.40003
         0.15219    1.42686    0.10746
         0.39016    0.09048    1.90354
    site 47:
         1.91274    0.14902    0.40931
         0.14780    1.49724    0.20470
         0.39821    0.19439    1.63760
    site 48:
         1.65062    0.11186    0.42015
         0.11130    1.52476    0.11125
         0.44116    0.11564    1.76068
    site 49:
         1.78786    0.06700    0.36809
         0.10532    1.48807    0.21735
         0.34766    0.16258    1.71468
    site 50:
         1.74327    0.12436    0.41868
         0.15136    1.59534    0.12549
         0.39751    0.07693    1.66303
    site 51:
         1.80453    0.08592    0.36979
         0.08129    1.44761    0.16123
         0.34797    0.14840    1.87690
    site 52:
         1.76305    0.18166    0.43101
         0.17210    1.45024    0.16417
         0.43211    0.18076    1.92917
    site 53:
         1.86262    0.14820    0.42087
         0.16430    1.38710    0.15070
         0.40829    0.12503    1.90148
    site 54:
         1.70683    0.18661    0.42868
         0.21484    1.50186    0.18524
         0.43215    0.16032    1.78379
    site 55:
         1.69819    0.18003    0.32598
         0.17605    1.34892    0.14014
         0.36463    0.17195    1.96027
    site 56:
         1.29983   -0.01980   -0.06225
         0.02547    1.38896   -0.00224
        -0.08796   -0.05620    1.31925
    site 57:
         1.34233   -0.03251   -0.06449
        -0.07137    1.28934   -0.04251
        -0.05242    0.00218    1.29565
    site 58:
         1.27936   -0.03148   -0.07194
        -0.06299    1.28189   -0.04704
        -0.05903   -0.00186    1.38876
    site 59:
         1.26760   -0.01795   -0.06537
         0.01819    1.41295   -0.00246
        -0.07279   -0.05001    1.30818
  Z* charge neutrality: 1.239e-3 e pre-enforcement
```

Its mean ε∞ is 3.0788, and its Born charges differ from the first run's by at most 0.003 e. Our DFT code warns that this run's mesh is coarse for a field.

The mean of ε∞ is 3.09 ± 0.02. Worked out again, it changes by 0.011 with the field's response from the other k-mesh.

The mean static permittivity is 9.21 ± 0.03. Worked out again, it changes by 0.020 with every frequency raised by 0.12%, as the tests moved the first frozen mode, with its noise added in quadrature; by 0.013 with the field's response from the other k-mesh. In quadrature those give 0.024.

The error bars are numerical, and rounded up. They leave out the functional's own error, which is usually the larger, and all effects of temperature.

### Ordering F1-975 (P1)

#### The electrons' response

A steady field polarises the electrons while the nuclei stay where they are. Density-functional perturbation theory gives that response, local fields included, here in HSE06 in our DFT code, starting from a mesh of 3×2×2 k-points. The cell is the one that was relaxed for the vibrations, in r²SCAN+rVV10 with a Hubbard U of 3.74 eV on V, and the axes are its Cartesian ones. The gap in this run is 3.97 eV.

It printed the following, with the sites numbered from 0 in the order Cl1, Cl2, Cl3, Cl4, Cl5, Cl6, Cl7, Cl8, Cl9, Cl10, Cl11, Cl12, Cl13, Cl14, Cl15, Cl16, Cl17, Cl18, Cl19, Cl20, Cl21, Cl22, Cl23, Cl24, Cl25, Cl26, Cl27, Cl28, Cl29, Cl30, Cl31, Cl32, Cl33, Cl34, Cl35, Cl36, Rb1, Rb2, Rb3, Rb4, Tl1, Tl2, Tl3, Tl4, V1, V2, V3, V4, V5, V6, V7, V8, V9, V10, V11, V12, K1, K2, K3, K4.

```
  ε∞ (high-frequency dielectric tensor):
        3.127549     0.059260     0.144115
        0.059257     3.009995     0.052206
        0.144115     0.052208     3.134827
  Born effective charges Z* (e; rows j = field, columns β = displacement):
    site 0:
        -1.12370    0.00890    0.01056
        -0.01416   -1.06705   -0.01466
        -0.02416   -0.01003   -1.11386
    site 1:
        -1.41947    0.21353   -0.14854
         0.18788   -0.91099   -0.04246
        -0.12483   -0.06693   -1.01769
    site 2:
        -1.01579    0.09960   -0.11298
         0.09287   -1.09555   -0.41469
        -0.10676   -0.39921   -1.10505
    site 3:
        -1.41032   -0.20476   -0.01213
        -0.20570   -0.86770    0.06176
         0.00738    0.03598   -1.08105
    site 4:
        -0.94558   -0.09277   -0.12897
        -0.08836   -1.10793    0.03023
        -0.10349    0.07346   -1.04134
    site 5:
        -1.06074   -0.23871   -0.19745
        -0.24496   -1.39493   -0.01590
        -0.19192   -0.04616   -0.93050
    site 6:
        -0.99671   -0.06081   -0.17069
        -0.00136   -1.08844    0.13508
        -0.18812    0.10703   -1.00994
    site 7:
        -1.05566   -0.17138    0.01512
        -0.15191   -0.65481    0.00550
         0.01271   -0.00635   -1.51898
    site 8:
        -1.16517    0.14596   -0.14967
         0.18240   -0.92873   -0.21217
        -0.11665   -0.21201   -0.90625
    site 9:
        -0.85816   -0.07638   -0.25901
        -0.06236   -1.16016    0.11404
        -0.26712    0.09123   -0.97607
    site 10:
        -1.11357   -0.07190    0.03088
        -0.06285   -0.86389    0.00457
        -0.01561    0.01006   -1.17225
    site 11:
        -1.13079   -0.20034    0.00039
        -0.20887   -0.75055   -0.04891
         0.03639   -0.01426   -1.13633
    site 12:
        -1.11501    0.06871   -0.00978
         0.04384   -1.01170   -0.16260
        -0.03017   -0.18658   -1.04527
    site 13:
        -1.40979    0.22620   -0.20213
         0.21802   -0.90876   -0.19692
        -0.19933   -0.19408   -0.93634
    site 14:
        -1.04990    0.14026   -0.08565
         0.12842   -0.96830   -0.26059
        -0.12194   -0.23795   -0.99392
    site 15:
        -1.14427   -0.13127    0.01573
        -0.10126   -0.87674   -0.05500
         0.04957   -0.04115   -1.13211
    site 16:
        -0.87955   -0.11344   -0.22010
        -0.14982   -1.19485    0.01495
        -0.21815    0.04244   -0.93330
    site 17:
        -0.85164   -0.13025   -0.22940
        -0.15147   -1.23198    0.03607
        -0.23692    0.06816   -0.93846
    site 18:
        -1.04571   -0.00928   -0.06818
         0.01943   -1.04642    0.07889
        -0.08200    0.04893   -1.11182
    site 19:
        -1.07945   -0.17211    0.03895
        -0.17269   -0.72149   -0.04166
        -0.01641   -0.03219   -1.21987
    site 20:
        -1.14906    0.05203   -0.08090
         0.07852   -1.04204   -0.12223
        -0.07877   -0.10725   -0.94948
    site 21:
        -0.90994    0.03190   -0.42809
         0.01647   -1.15405    0.26850
        -0.43530    0.29112   -1.21845
    site 22:
        -1.00095   -0.11512    0.00745
        -0.14938   -0.91231   -0.03080
        -0.00970   -0.05164   -1.20966
    site 23:
        -1.12286   -0.18978   -0.00957
        -0.20825   -0.71776    0.00583
         0.02468    0.00539   -1.16683
    site 24:
        -1.04387    0.12105   -0.11043
         0.12178   -1.07267   -0.43424
        -0.12395   -0.42436   -1.12737
    site 25:
        -1.13012    0.12201   -0.13306
         0.15419   -0.95070   -0.22917
        -0.09049   -0.23828   -0.93684
    site 26:
        -1.07052    0.11460   -0.07523
         0.10535   -0.99527   -0.12533
        -0.10395   -0.09639   -1.04446
    site 27:
        -1.12832   -0.12180    0.01737
        -0.09998   -0.92428   -0.09662
         0.03540   -0.05661   -1.13027
    site 28:
        -1.05955   -0.23392   -0.16705
        -0.24571   -1.37818   -0.05027
        -0.17544   -0.06106   -0.93806
    site 29:
        -0.93324   -0.10274   -0.14007
        -0.10617   -1.15153    0.04124
        -0.12779    0.07230   -1.03740
    site 30:
        -0.90571   -0.01586   -0.18926
        -0.02773   -1.14537    0.08400
        -0.18726    0.03789   -1.06545
    site 31:
        -1.04953   -0.04545    0.01154
        -0.06008   -0.84075   -0.03203
        -0.00707   -0.01394   -1.49264
    site 32:
        -1.14901    0.00392   -0.03394
         0.04219   -1.05493    0.02640
        -0.01308   -0.00107   -1.06609
    site 33:
        -0.92529    0.03587   -0.40651
         0.03540   -1.16390    0.28971
        -0.39190    0.30253   -1.17361
    site 34:
        -1.01777   -0.10884    0.03193
        -0.10677   -0.90485    0.03558
         0.00383   -0.01331   -1.20995
    site 35:
        -1.39687   -0.18282   -0.01647
        -0.19638   -0.90479    0.08670
         0.00563    0.06764   -1.04107
    site 36:
         1.27330   -0.03574   -0.06623
        -0.06204    1.38320   -0.04266
        -0.04771    0.00187    1.33334
    site 37:
         1.30167   -0.01334   -0.05303
         0.03213    1.37534    0.01564
        -0.07311   -0.03401    1.32124
    site 38:
         1.30309   -0.00994   -0.07347
         0.03000    1.42256    0.07341
        -0.08140    0.01453    1.29233
    site 39:
         1.31579   -0.02458   -0.08295
         0.00742    1.40275    0.01784
        -0.09471   -0.01446    1.32800
    site 40:
         1.74968   -0.15818   -0.07769
        -0.21408    1.76658   -0.27438
        -0.04036   -0.17794    1.89367
    site 41:
         1.79680    0.04751   -0.20708
         0.10766    1.95845   -0.00366
        -0.22425   -0.05915    1.61164
    site 42:
         1.76178   -0.13732   -0.11147
        -0.21923    1.80265   -0.23339
        -0.09558   -0.16348    1.87250
    site 43:
         1.78632   -0.00914   -0.17328
         0.05958    1.94446    0.02128
        -0.20432   -0.05334    1.60262
    site 44:
         1.91299    0.16733    0.40260
         0.16103    1.36478    0.05771
         0.36988    0.06240    1.83983
    site 45:
         1.76206    0.18814    0.38349
         0.16338    1.56555    0.23443
         0.38522    0.24382    1.75778
    site 46:
         1.80764    0.20245    0.35319
         0.17202    1.46933    0.11985
         0.34332    0.15317    1.73897
    site 47:
         1.71683    0.19798    0.43005
         0.23064    1.57258    0.24326
         0.41960    0.20718    1.78808
    site 48:
         1.84594    0.13038    0.39043
         0.16951    1.41357    0.22945
         0.39985    0.19225    1.80905
    site 49:
         1.68795    0.14693    0.42616
         0.15899    1.50721    0.12475
         0.42509    0.10853    1.81154
    site 50:
         1.76170    0.11942    0.29617
         0.10626    1.32259    0.12663
         0.31897    0.14130    1.84843
    site 51:
         1.72435    0.14889    0.43402
         0.18982    1.46006    0.11198
         0.44343    0.07416    1.88386
    site 52:
         1.73623    0.14986    0.37212
         0.15781    1.56412    0.30933
         0.37675    0.28274    1.87717
    site 53:
         1.73549    0.14887    0.39350
         0.12837    1.43810   -0.02317
         0.40547    0.01621    1.75322
    site 54:
         1.78226    0.12377    0.38264
         0.11802    1.50243    0.24817
         0.38832    0.24548    1.79033
    site 55:
         1.84912    0.15683    0.43691
         0.13541    1.53751    0.08835
         0.41482    0.09271    1.74236
    site 56:
         1.32838   -0.03558   -0.06678
        -0.08233    1.31103   -0.05171
        -0.05789   -0.01695    1.30295
    site 57:
         1.29609   -0.02397   -0.07353
        -0.00466    1.42890    0.04183
        -0.08488   -0.00014    1.29026
    site 58:
         1.31251   -0.03183   -0.05200
        -0.07076    1.27930   -0.11529
        -0.03594   -0.05922    1.32945
    site 59:
         1.31560   -0.04351   -0.05843
        -0.08549    1.37132   -0.05244
        -0.03787   -0.00102    1.30942
  Z* charge neutrality: 1.913e-3 e pre-enforcement
```

The principal values of the electronic permittivity ε∞ are 2.982, 2.994 and 3.297, with a mean of 3.091. Their square roots, 1.727, 1.730 and 1.816, are the refractive indices well below the gap and above the vibrations.

The log of the vibrations tells of the spins and the U.

With spin, version 0.2.0 of this code has no perturbation theory for an electric field in r²SCAN, so that is in the hybrid HSE06, without a U, on the same structure and in the same spin order.

#### Born charges

A Born charge Z*(αβ) is the dipole along α that appears for each Å that the atom moves along β, which is also the force along β in a field along α. The charges have to sum to zero over the cell. Our DFT code's raw ones missed that by 0.0019 e, which it took off itself. The printed tensors come to the following in e, for one atom of each site:

| Site | Atoms | Mean | Principal values of the symmetric part |
| --- | --- | --- | --- |
| Cl1 | 1 | -1.102 | -1.13 -1.11 -1.06 |
| Cl2 | 1 | -1.116 | -1.51 -1.04 -0.80 |
| Cl3 | 1 | -1.072 | -1.51 -1.07 -0.64 |
| Cl4 | 1 | -1.120 | -1.48 -1.09 -0.79 |
| Cl5 | 1 | -1.032 | -1.15 -1.12 -0.83 |
| Cl6 | 1 | -1.129 | -1.55 -1.08 -0.76 |
| Cl7 | 1 | -1.032 | -1.22 -1.09 -0.79 |
| Cl8 | 1 | -1.076 | -1.52 -1.11 -0.60 |
| Cl9 | 1 | -1.000 | -1.25 -1.12 -0.62 |
| Cl10 | 1 | -0.998 | -1.22 -1.15 -0.62 |
| Cl11 | 1 | -1.050 | -1.17 -1.13 -0.85 |
| Cl12 | 1 | -1.006 | -1.22 -1.14 -0.66 |
| Cl13 | 1 | -1.057 | -1.21 -1.12 -0.84 |
| Cl14 | 1 | -1.085 | -1.52 -1.12 -0.61 |
| Cl15 | 1 | -1.004 | -1.23 -1.12 -0.66 |
| Cl16 | 1 | -1.051 | -1.19 -1.14 -0.82 |
| Cl17 | 1 | -1.003 | -1.25 -1.09 -0.66 |
| Cl18 | 1 | -1.007 | -1.28 -1.12 -0.62 |
| Cl19 | 1 | -1.068 | -1.18 -1.04 -0.98 |
| Cl20 | 1 | -1.007 | -1.22 -1.15 -0.65 |
| Cl21 | 1 | -1.047 | -1.18 -1.12 -0.84 |
| Cl22 | 1 | -1.094 | -1.65 -1.07 -0.57 |
| Cl23 | 1 | -1.041 | -1.22 -1.09 -0.81 |
| Cl24 | 1 | -1.002 | -1.21 -1.16 -0.64 |
| Cl25 | 1 | -1.081 | -1.53 -1.11 -0.60 |
| Cl26 | 1 | -1.006 | -1.21 -1.16 -0.65 |
| Cl27 | 1 | -1.037 | -1.15 -1.13 -0.82 |
| Cl28 | 1 | -1.061 | -1.18 -1.15 -0.85 |
| Cl29 | 1 | -1.125 | -1.54 -1.04 -0.80 |
| Cl30 | 1 | -1.041 | -1.19 -1.13 -0.80 |
| Cl31 | 1 | -1.039 | -1.21 -1.13 -0.77 |
| Cl32 | 1 | -1.128 | -1.49 -1.06 -0.83 |
| Cl33 | 1 | -1.090 | -1.16 -1.06 -1.05 |
| Cl34 | 1 | -1.088 | -1.62 -1.05 -0.59 |
| Cl35 | 1 | -1.044 | -1.21 -1.08 -0.84 |
| Cl36 | 1 | -1.114 | -1.46 -1.06 -0.82 |
| Rb1 | 1 | 1.330 | 1.22 1.37 1.40 |
| Rb2 | 1 | 1.333 | 1.25 1.36 1.39 |
| Rb3 | 1 | 1.339 | 1.21 1.37 1.44 |
| Rb4 | 1 | 1.349 | 1.23 1.40 1.42 |
| Tl1 | 1 | 1.803 | 1.47 1.86 2.08 |
| Tl2 | 1 | 1.789 | 1.47 1.87 2.03 |
| Tl3 | 1 | 1.812 | 1.49 1.91 2.05 |
| Tl4 | 1 | 1.778 | 1.48 1.89 1.96 |
| V1 | 1 | 1.706 | 1.31 1.51 2.29 |
| V2 | 1 | 1.695 | 1.36 1.46 2.27 |
| V3 | 1 | 1.672 | 1.38 1.44 2.20 |
| V4 | 1 | 1.692 | 1.33 1.44 2.31 |
| V5 | 1 | 1.690 | 1.32 1.45 2.30 |
| V6 | 1 | 1.669 | 1.31 1.47 2.23 |
| V7 | 1 | 1.644 | 1.29 1.49 2.15 |
| V8 | 1 | 1.689 | 1.31 1.47 2.29 |
| V9 | 1 | 1.726 | 1.36 1.49 2.33 |
| V10 | 1 | 1.642 | 1.28 1.49 2.16 |
| V11 | 1 | 1.692 | 1.32 1.49 2.26 |
| V12 | 1 | 1.710 | 1.36 1.50 2.26 |
| K1 | 1 | 1.314 | 1.21 1.34 1.39 |
| K2 | 1 | 1.338 | 1.21 1.36 1.44 |
| K3 | 1 | 1.307 | 1.18 1.35 1.40 |
| K4 | 1 | 1.332 | 1.23 1.35 1.41 |

The mean Born charges are -1.06 on Cl (nominally -1), +1.34 on Rb (nominally +1), +1.80 on Tl (nominally +1), +1.69 on V (nominally +2) and +1.32 on K (nominally +1). A Born charge differs from the ion's own charge because electrons shift along the bonds as their lengths change. The nominal charges are only those assumed for the formula, and needn't be the ions' own.

#### The lattice's part

In a slow field the ions move too, along the modes that were calculated for the vibrations at Γ. A mode with the mass-weighted eigenvector e has the dipole p(α) = Σ Z*(αβ) e(β)/√m, summed over the atoms, and adds 4π(e²/4πε₀) p(α) p(β)/(V ω²) to the permittivity, where e²/4πε₀ = 14.400 eV Å.

For the mode that adds most, at 32 cm⁻¹ (A), |p|² is 0.07369 e²/amu, ω² is 0.00387 eV/Å²/amu and V is 1532.90 Å³. So it adds 4π × 14.400 × 0.07369/(1532.90 × 0.00387) = 2.246 to the trace, or 0.749 to the mean. All the real modes that carry a dipole follow.

| cm⁻¹ | Symmetry | Dipole p (e/√amu) | Δε xx | yy | zz | yz | xz | xy | Mean |
| --- | --- | --- | --- | --- | --- | --- | --- | --- | --- |
| 23.1 | A | 0.0576 -0.0928 0.0505 | 0.199 | 0.517 | 0.153 | -0.281 | 0.174 | -0.321 | 0.289 |
| 23.8 | A | -0.0310 0.0079 -0.0159 | 0.054 | 0.003 | 0.014 | -0.007 | 0.028 | -0.014 | 0.024 |
| 24.6 | A | 0.0402 -0.0035 -0.0096 | 0.086 | 0.001 | 0.005 | 0.002 | -0.020 | -0.007 | 0.030 |
| 25.5 | A | 0.0039 0.0041 -0.0189 | 0.001 | 0.001 | 0.018 | -0.004 | -0.004 | 0.001 | 0.006 |
| 27.2 | A | -0.0494 -0.1002 0.0237 | 0.106 | 0.434 | 0.024 | -0.103 | -0.051 | 0.214 | 0.188 |
| 29.5 | A | -0.0484 0.0662 -0.0292 | 0.086 | 0.161 | 0.031 | -0.071 | 0.052 | -0.118 | 0.093 |
| 30.3 | A | 0.0757 0.0094 -0.0647 | 0.200 | 0.003 | 0.146 | -0.021 | -0.171 | 0.025 | 0.116 |
| 32.0 | A | 0.0068 -0.0611 0.0219 | 0.001 | 0.118 | 0.015 | -0.042 | 0.005 | -0.013 | 0.045 |
| 32.5 | A | -0.2044 -0.0057 0.1786 | 1.273 | 0.001 | 0.972 | -0.031 | -1.112 | 0.035 | 0.749 |
| 36.1 | A | -0.0271 -0.0471 -0.0230 | 0.018 | 0.055 | 0.013 | 0.027 | 0.015 | 0.032 | 0.029 |
| 36.7 | A | -0.0358 -0.0622 -0.0485 | 0.030 | 0.092 | 0.056 | 0.072 | 0.041 | 0.053 | 0.060 |
| 38.5 | A | 0.0246 0.1376 0.0741 | 0.013 | 0.410 | 0.119 | 0.221 | 0.039 | 0.073 | 0.181 |
| 39.8 | A | 0.0113 -0.0877 -0.0405 | 0.003 | 0.156 | 0.033 | 0.072 | -0.009 | -0.020 | 0.064 |
| 40.7 | A | -0.0569 -0.0895 0.0019 | 0.063 | 0.155 | 0.000 | -0.003 | -0.002 | 0.098 | 0.073 |
| 41.5 | A | 0.0857 0.0561 -0.0548 | 0.137 | 0.059 | 0.056 | -0.057 | -0.088 | 0.090 | 0.084 |
| 43.0 | A | -0.0304 0.0106 -0.1540 | 0.016 | 0.002 | 0.411 | -0.028 | 0.081 | -0.006 | 0.143 |
| 44.7 | A | 0.0934 -0.1797 0.1455 | 0.140 | 0.519 | 0.340 | -0.420 | 0.218 | -0.269 | 0.333 |
| 45.7 | A | -0.0536 0.1547 -0.0435 | 0.044 | 0.367 | 0.029 | -0.103 | 0.036 | -0.127 | 0.147 |
| 47.1 | A | 0.0823 -0.0017 0.1285 | 0.098 | 0.000 | 0.239 | -0.003 | 0.153 | -0.002 | 0.112 |
| 49.0 | A | -0.0783 0.1007 0.0088 | 0.082 | 0.135 | 0.001 | 0.012 | -0.009 | -0.105 | 0.073 |
| 50.7 | A | 0.0746 -0.0463 -0.0310 | 0.070 | 0.027 | 0.012 | 0.018 | -0.029 | -0.043 | 0.036 |
| 51.5 | A | 0.0415 -0.0601 0.0965 | 0.021 | 0.044 | 0.113 | -0.070 | 0.048 | -0.030 | 0.059 |
| 52.3 | A | 0.0166 0.0426 -0.0724 | 0.003 | 0.021 | 0.061 | -0.036 | -0.014 | 0.008 | 0.029 |
| 55.6 | A | -0.1821 0.0734 -0.1247 | 0.344 | 0.056 | 0.161 | -0.095 | 0.236 | -0.139 | 0.187 |
| 56.3 | A | -0.0177 0.0911 0.0653 | 0.003 | 0.084 | 0.043 | 0.060 | -0.012 | -0.016 | 0.043 |
| 57.1 | A | -0.0027 -0.1023 -0.1268 | 0.000 | 0.103 | 0.158 | 0.128 | 0.003 | 0.003 | 0.087 |
| 59.0 | A | 0.0892 0.0162 0.0298 | 0.073 | 0.002 | 0.008 | 0.004 | 0.025 | 0.013 | 0.028 |
| 60.2 | A | -0.1926 -0.1966 0.0530 | 0.329 | 0.343 | 0.025 | -0.092 | -0.090 | 0.336 | 0.232 |
| 61.8 | A | -0.1054 -0.2040 -0.0884 | 0.093 | 0.350 | 0.066 | 0.152 | 0.078 | 0.181 | 0.170 |
| 62.5 | A | -0.1557 -0.1095 -0.1379 | 0.199 | 0.099 | 0.156 | 0.124 | 0.177 | 0.140 | 0.151 |
| 64.3 | A | 0.0316 -0.1237 -0.0934 | 0.008 | 0.119 | 0.068 | 0.090 | -0.023 | -0.030 | 0.065 |
| 65.3 | A | 0.0638 -0.0455 -0.1364 | 0.031 | 0.016 | 0.140 | 0.047 | -0.065 | -0.022 | 0.062 |
| 66.2 | A | -0.1526 -0.0567 -0.0255 | 0.170 | 0.024 | 0.005 | 0.011 | 0.029 | 0.063 | 0.066 |
| 67.0 | A | -0.0077 0.0510 -0.0309 | 0.000 | 0.019 | 0.007 | -0.011 | 0.002 | -0.003 | 0.009 |
| 67.9 | A | 0.1218 -0.0177 -0.1600 | 0.103 | 0.002 | 0.178 | 0.020 | -0.136 | -0.015 | 0.095 |
| 68.6 | A | -0.1364 0.0113 0.1245 | 0.127 | 0.001 | 0.106 | 0.010 | -0.116 | -0.011 | 0.078 |
| 69.3 | A | 0.0064 0.0737 0.0317 | 0.000 | 0.036 | 0.007 | 0.016 | 0.001 | 0.003 | 0.014 |
| 70.8 | A | 0.0058 -0.0476 -0.0823 | 0.000 | 0.014 | 0.043 | 0.025 | -0.003 | -0.002 | 0.019 |
| 72.2 | A | 0.0864 -0.1299 -0.0490 | 0.046 | 0.104 | 0.015 | 0.039 | -0.026 | -0.069 | 0.055 |
| 73.8 | A | -0.1428 -0.0458 0.1293 | 0.120 | 0.012 | 0.099 | -0.035 | -0.109 | 0.039 | 0.077 |
| 74.5 | A | 0.2434 -0.1086 -0.1733 | 0.343 | 0.068 | 0.174 | 0.109 | -0.244 | -0.153 | 0.195 |
| 76.6 | A | -0.2085 0.0722 0.1673 | 0.238 | 0.029 | 0.153 | 0.066 | -0.191 | -0.082 | 0.140 |
| 77.1 | A | 0.1562 -0.1098 -0.0960 | 0.132 | 0.065 | 0.050 | 0.057 | -0.081 | -0.093 | 0.082 |
| 78.9 | A | -0.0312 -0.0923 0.0424 | 0.005 | 0.044 | 0.009 | -0.020 | -0.007 | 0.015 | 0.019 |
| 79.2 | A | 0.0427 -0.0790 -0.0582 | 0.009 | 0.032 | 0.017 | 0.024 | -0.013 | -0.017 | 0.020 |
| 79.7 | A | 0.0268 -0.0062 -0.0132 | 0.004 | 0.000 | 0.001 | 0.000 | -0.002 | -0.001 | 0.002 |
| 82.2 | A | -0.0675 0.0052 0.0804 | 0.022 | 0.000 | 0.031 | 0.002 | -0.026 | -0.002 | 0.018 |
| 82.9 | A | -0.0165 0.0376 0.0525 | 0.001 | 0.007 | 0.013 | 0.009 | -0.004 | -0.003 | 0.007 |
| 83.3 | A | -0.0594 -0.2558 0.1075 | 0.016 | 0.303 | 0.053 | -0.127 | -0.030 | 0.070 | 0.124 |
| 86.3 | A | -0.0342 -0.1409 0.0852 | 0.005 | 0.086 | 0.031 | -0.052 | -0.013 | 0.021 | 0.041 |
| 87.8 | A | 0.0201 -0.0378 -0.0075 | 0.002 | 0.006 | 0.000 | 0.001 | -0.001 | -0.003 | 0.003 |
| 88.5 | A | -0.0241 -0.0094 -0.0155 | 0.002 | 0.000 | 0.001 | 0.001 | 0.002 | 0.001 | 0.001 |
| 88.9 | A | -0.0353 0.0769 -0.0076 | 0.005 | 0.024 | 0.000 | -0.002 | 0.001 | -0.011 | 0.010 |
| 91.2 | A | -0.0036 -0.0113 -0.0130 | 0.000 | 0.000 | 0.001 | 0.001 | 0.000 | 0.000 | 0.000 |
| 91.9 | A | 0.0168 0.1145 -0.0222 | 0.001 | 0.050 | 0.002 | -0.010 | -0.001 | 0.007 | 0.018 |
| 92.8 | A | 0.0225 0.1647 -0.0286 | 0.002 | 0.101 | 0.003 | -0.018 | -0.002 | 0.014 | 0.035 |
| 93.6 | A | 0.0067 0.0143 0.0050 | 0.000 | 0.001 | 0.000 | 0.000 | 0.000 | 0.000 | 0.000 |
| 94.5 | A | 0.0240 0.0525 -0.0005 | 0.002 | 0.010 | 0.000 | 0.000 | 0.000 | 0.005 | 0.004 |
| 95.0 | A | -0.0247 0.0814 -0.0470 | 0.002 | 0.024 | 0.008 | -0.014 | 0.004 | -0.007 | 0.011 |
| 95.3 | A | 0.0195 0.0776 0.0454 | 0.001 | 0.021 | 0.007 | 0.012 | 0.003 | 0.005 | 0.010 |
| 96.2 | A | -0.0212 -0.0564 0.0415 | 0.002 | 0.011 | 0.006 | -0.008 | -0.003 | 0.004 | 0.006 |
| 97.6 | A | 0.0298 -0.1167 0.0873 | 0.003 | 0.046 | 0.026 | -0.034 | 0.009 | -0.012 | 0.025 |
| 99.0 | A | 0.0575 -0.0204 -0.0619 | 0.011 | 0.001 | 0.013 | 0.004 | -0.012 | -0.004 | 0.008 |
| 100.1 | A | -0.0425 0.0481 -0.0438 | 0.006 | 0.007 | 0.006 | -0.007 | 0.006 | -0.007 | 0.006 |
| 101.1 | A | -0.0265 -0.0128 0.0441 | 0.002 | 0.001 | 0.006 | -0.002 | -0.004 | 0.001 | 0.003 |
| 102.4 | A | 0.0196 0.0150 -0.0063 | 0.001 | 0.001 | 0.000 | 0.000 | 0.000 | 0.001 | 0.001 |
| 102.7 | A | 0.0003 0.0283 -0.0036 | 0.000 | 0.002 | 0.000 | 0.000 | 0.000 | 0.000 | 0.001 |
| 105.3 | A | 0.1063 -0.0763 0.1284 | 0.033 | 0.017 | 0.048 | -0.028 | 0.039 | -0.023 | 0.032 |
| 106.4 | A | 0.1078 -0.1163 0.1618 | 0.033 | 0.038 | 0.074 | -0.053 | 0.049 | -0.036 | 0.049 |
| 107.9 | A | 0.0722 -0.1181 0.1312 | 0.014 | 0.038 | 0.047 | -0.043 | 0.026 | -0.024 | 0.033 |
| 110.5 | A | -0.0024 0.0084 -0.0163 | 0.000 | 0.000 | 0.001 | 0.000 | 0.000 | 0.000 | 0.000 |
| 116.5 | A | 0.0094 0.0014 -0.0139 | 0.000 | 0.000 | 0.000 | 0.000 | 0.000 | 0.000 | 0.000 |
| 117.4 | A | 0.0221 -0.0109 -0.0063 | 0.001 | 0.000 | 0.000 | 0.000 | 0.000 | -0.001 | 0.001 |
| 122.6 | A | -0.0142 -0.0036 -0.0087 | 0.000 | 0.000 | 0.000 | 0.000 | 0.000 | 0.000 | 0.000 |
| 126.4 | A | -0.0034 0.0005 0.0026 | 0.000 | 0.000 | 0.000 | 0.000 | 0.000 | 0.000 | 0.000 |
| 129.0 | A | 0.0178 -0.0056 0.0215 | 0.001 | 0.000 | 0.001 | 0.000 | 0.001 | 0.000 | 0.001 |
| 129.3 | A | -0.0036 0.0015 0.0015 | 0.000 | 0.000 | 0.000 | 0.000 | 0.000 | 0.000 | 0.000 |
| 132.3 | A | -0.0156 -0.0117 -0.0134 | 0.000 | 0.000 | 0.000 | 0.000 | 0.000 | 0.000 | 0.000 |
| 138.0 | A | -0.0109 0.0009 -0.0095 | 0.000 | 0.000 | 0.000 | 0.000 | 0.000 | 0.000 | 0.000 |
| 143.3 | A | 0.0513 -0.0146 -0.0598 | 0.004 | 0.000 | 0.006 | 0.001 | -0.005 | -0.001 | 0.003 |
| 145.3 | A | -0.0273 0.0282 0.0114 | 0.001 | 0.001 | 0.000 | 0.000 | 0.000 | -0.001 | 0.001 |
| 145.7 | A | 0.0060 -0.0437 0.0119 | 0.000 | 0.003 | 0.000 | -0.001 | 0.000 | 0.000 | 0.001 |
| 146.4 | A | 0.0450 0.0586 -0.0526 | 0.003 | 0.005 | 0.004 | -0.005 | -0.004 | 0.004 | 0.004 |
| 147.5 | A | 0.0113 -0.0334 0.0215 | 0.000 | 0.002 | 0.001 | -0.001 | 0.000 | -0.001 | 0.001 |
| 148.3 | A | 0.0500 -0.0066 -0.0436 | 0.004 | 0.000 | 0.003 | 0.000 | -0.003 | 0.000 | 0.002 |
| 148.5 | A | 0.0423 0.0208 -0.0516 | 0.003 | 0.001 | 0.004 | -0.002 | -0.003 | 0.001 | 0.002 |
| 150.1 | A | 0.0659 -0.0302 -0.0413 | 0.006 | 0.001 | 0.002 | 0.002 | -0.004 | -0.003 | 0.003 |
| 150.3 | A | 0.0134 -0.0443 0.0024 | 0.000 | 0.003 | 0.000 | 0.000 | 0.000 | -0.001 | 0.001 |
| 150.7 | A | -0.0341 0.0022 0.0444 | 0.002 | 0.000 | 0.003 | 0.000 | -0.002 | 0.000 | 0.001 |
| 151.0 | A | 0.0553 -0.0297 -0.0336 | 0.004 | 0.001 | 0.002 | 0.001 | -0.003 | -0.002 | 0.002 |
| 152.4 | A | -0.0545 0.0123 0.0504 | 0.004 | 0.000 | 0.004 | 0.001 | -0.004 | -0.001 | 0.003 |
| 153.0 | A | 0.0461 0.0048 -0.0442 | 0.003 | 0.000 | 0.003 | 0.000 | -0.003 | 0.000 | 0.002 |
| 153.6 | A | -0.0671 0.0876 0.0243 | 0.006 | 0.010 | 0.001 | 0.003 | -0.002 | -0.008 | 0.006 |
| 153.9 | A | -0.1130 0.0524 0.0930 | 0.017 | 0.004 | 0.012 | 0.007 | -0.014 | -0.008 | 0.011 |
| 154.2 | A | -0.0067 0.0146 -0.0204 | 0.000 | 0.000 | 0.001 | 0.000 | 0.000 | 0.000 | 0.000 |
| 154.6 | A | 0.0487 0.0186 -0.0650 | 0.003 | 0.000 | 0.006 | -0.002 | -0.004 | 0.001 | 0.003 |
| 155.0 | A | 0.0446 0.0100 -0.0374 | 0.003 | 0.000 | 0.002 | 0.000 | -0.002 | 0.001 | 0.002 |
| 156.2 | A | 0.0108 0.2760 -0.1032 | 0.000 | 0.100 | 0.014 | -0.037 | -0.001 | 0.004 | 0.038 |
| 158.3 | A | -0.0017 0.0166 -0.0054 | 0.000 | 0.000 | 0.000 | 0.000 | 0.000 | 0.000 | 0.000 |
| 158.9 | A | 0.0478 -0.0473 -0.0291 | 0.003 | 0.003 | 0.001 | 0.002 | -0.002 | -0.003 | 0.002 |
| 159.8 | A | 0.0128 -0.0090 -0.0118 | 0.000 | 0.000 | 0.000 | 0.000 | 0.000 | 0.000 | 0.000 |
| 159.9 | A | -0.0231 0.0075 0.0127 | 0.001 | 0.000 | 0.000 | 0.000 | 0.000 | 0.000 | 0.000 |
| 160.5 | A | 0.0938 -0.0188 -0.0816 | 0.011 | 0.000 | 0.008 | 0.002 | -0.010 | -0.002 | 0.007 |
| 160.7 | A | 0.0011 0.0123 -0.0037 | 0.000 | 0.000 | 0.000 | 0.000 | 0.000 | 0.000 | 0.000 |
| 161.9 | A | -0.0002 -0.0002 -0.0003 | 0.000 | 0.000 | 0.000 | 0.000 | 0.000 | 0.000 | 0.000 |
| 167.4 | A | -0.0032 0.0557 -0.0257 | 0.000 | 0.004 | 0.001 | -0.002 | 0.000 | 0.000 | 0.001 |
| 168.6 | A | -0.0020 -0.0128 0.0030 | 0.000 | 0.000 | 0.000 | 0.000 | 0.000 | 0.000 | 0.000 |
| 176.4 | A | -0.0156 -0.0102 -0.0115 | 0.000 | 0.000 | 0.000 | 0.000 | 0.000 | 0.000 | 0.000 |
| 176.6 | A | 0.0217 0.0144 0.0205 | 0.000 | 0.000 | 0.000 | 0.000 | 0.000 | 0.000 | 0.000 |
| 177.7 | A | -0.0233 0.0052 -0.0161 | 0.001 | 0.000 | 0.000 | 0.000 | 0.000 | 0.000 | 0.000 |
| 178.2 | A | 0.0103 0.0074 0.0006 | 0.000 | 0.000 | 0.000 | 0.000 | 0.000 | 0.000 | 0.000 |
| 182.0 | A | -0.0076 0.0008 -0.0159 | 0.000 | 0.000 | 0.000 | 0.000 | 0.000 | 0.000 | 0.000 |
| 182.2 | A | -0.0031 0.0070 0.0167 | 0.000 | 0.000 | 0.000 | 0.000 | 0.000 | 0.000 | 0.000 |
| 182.9 | A | -0.0156 -0.0066 -0.0123 | 0.000 | 0.000 | 0.000 | 0.000 | 0.000 | 0.000 | 0.000 |
| 183.4 | A | 0.0059 0.0119 0.0082 | 0.000 | 0.000 | 0.000 | 0.000 | 0.000 | 0.000 | 0.000 |
| 187.5 | A | 0.0037 -0.0065 0.0067 | 0.000 | 0.000 | 0.000 | 0.000 | 0.000 | 0.000 | 0.000 |
| 195.0 | A | 0.0006 0.0138 -0.0052 | 0.000 | 0.000 | 0.000 | 0.000 | 0.000 | 0.000 | 0.000 |
| 200.0 | A | -0.0242 -0.0174 -0.0174 | 0.000 | 0.000 | 0.000 | 0.000 | 0.000 | 0.000 | 0.000 |
| 201.1 | A | 0.0228 0.0199 0.0129 | 0.000 | 0.000 | 0.000 | 0.000 | 0.000 | 0.000 | 0.000 |
| 201.6 | A | 0.0047 -0.0041 -0.0052 | 0.000 | 0.000 | 0.000 | 0.000 | 0.000 | 0.000 | 0.000 |
| 202.3 | A | 0.0012 -0.0165 -0.0123 | 0.000 | 0.000 | 0.000 | 0.000 | 0.000 | 0.000 | 0.000 |
| 205.9 | A | -0.0241 0.0126 -0.0143 | 0.000 | 0.000 | 0.000 | 0.000 | 0.000 | 0.000 | 0.000 |
| 206.1 | A | -0.0108 0.0048 0.0004 | 0.000 | 0.000 | 0.000 | 0.000 | 0.000 | 0.000 | 0.000 |
| 207.4 | A | 0.0081 0.0063 0.0374 | 0.000 | 0.000 | 0.001 | 0.000 | 0.000 | 0.000 | 0.000 |
| 207.7 | A | -0.0099 -0.0007 -0.0117 | 0.000 | 0.000 | 0.000 | 0.000 | 0.000 | 0.000 | 0.000 |
| 213.3 | A | 0.0088 -0.0041 -0.0022 | 0.000 | 0.000 | 0.000 | 0.000 | 0.000 | 0.000 | 0.000 |
| 215.6 | A | 0.0026 0.0158 0.0391 | 0.000 | 0.000 | 0.001 | 0.000 | 0.000 | 0.000 | 0.000 |
| 215.8 | A | 0.0437 0.0105 0.0164 | 0.001 | 0.000 | 0.000 | 0.000 | 0.000 | 0.000 | 0.001 |
| 216.7 | A | -0.0187 0.0478 -0.0385 | 0.000 | 0.002 | 0.001 | -0.001 | 0.000 | -0.001 | 0.001 |
| 219.5 | A | 0.0238 -0.0230 0.0439 | 0.000 | 0.000 | 0.001 | -0.001 | 0.001 | 0.000 | 0.001 |
| 232.6 | A | 0.0049 -0.0171 -0.0083 | 0.000 | 0.000 | 0.000 | 0.000 | 0.000 | 0.000 | 0.000 |
| 233.3 | A | -0.0194 0.0097 0.0100 | 0.000 | 0.000 | 0.000 | 0.000 | 0.000 | 0.000 | 0.000 |
| 234.1 | A | 0.0094 0.0121 0.0197 | 0.000 | 0.000 | 0.000 | 0.000 | 0.000 | 0.000 | 0.000 |
| 234.9 | A | 0.0006 -0.0040 -0.0060 | 0.000 | 0.000 | 0.000 | 0.000 | 0.000 | 0.000 | 0.000 |
| 236.2 | A | -0.0649 -0.0372 -0.0693 | 0.002 | 0.001 | 0.003 | 0.001 | 0.003 | 0.001 | 0.002 |
| 238.2 | A | -0.0258 0.0095 0.0209 | 0.000 | 0.000 | 0.000 | 0.000 | 0.000 | 0.000 | 0.000 |
| 238.5 | A | 0.0029 -0.0049 -0.0117 | 0.000 | 0.000 | 0.000 | 0.000 | 0.000 | 0.000 | 0.000 |
| 242.3 | A | -0.0067 0.0199 -0.0206 | 0.000 | 0.000 | 0.000 | 0.000 | 0.000 | 0.000 | 0.000 |
| 244.6 | A | -0.2506 -0.1095 -0.2542 | 0.034 | 0.006 | 0.035 | 0.015 | 0.034 | 0.015 | 0.025 |
| 251.2 | A | 0.0190 0.0347 0.0283 | 0.000 | 0.001 | 0.000 | 0.000 | 0.000 | 0.000 | 0.000 |
| 252.0 | A | 0.4944 0.1695 0.4998 | 0.124 | 0.015 | 0.126 | 0.043 | 0.125 | 0.042 | 0.088 |
| 253.5 | A | -0.3375 -0.1528 -0.3329 | 0.057 | 0.012 | 0.055 | 0.025 | 0.056 | 0.026 | 0.041 |
| 253.6 | A | -0.6435 -0.2762 -0.6722 | 0.207 | 0.038 | 0.226 | 0.093 | 0.216 | 0.089 | 0.157 |
| 254.0 | A | 0.4600 0.1744 0.4987 | 0.105 | 0.015 | 0.124 | 0.043 | 0.114 | 0.040 | 0.081 |
| 255.1 | A | 0.0008 0.0164 0.0027 | 0.000 | 0.000 | 0.000 | 0.000 | 0.000 | 0.000 | 0.000 |
| 260.2 | A | -0.0965 -0.0093 -0.0776 | 0.004 | 0.000 | 0.003 | 0.000 | 0.004 | 0.000 | 0.002 |
| 260.8 | A | -0.0680 -0.0278 -0.0784 | 0.002 | 0.000 | 0.003 | 0.001 | 0.003 | 0.001 | 0.002 |
| 261.1 | A | -0.0474 -0.0164 -0.0348 | 0.001 | 0.000 | 0.001 | 0.000 | 0.001 | 0.000 | 0.001 |
| 261.5 | A | 0.0656 0.0065 0.0529 | 0.002 | 0.000 | 0.001 | 0.000 | 0.002 | 0.000 | 0.001 |
| 263.6 | A | 0.2672 0.1074 0.2648 | 0.033 | 0.005 | 0.032 | 0.013 | 0.033 | 0.013 | 0.024 |
| 265.3 | A | 0.0378 0.0136 0.0400 | 0.001 | 0.000 | 0.001 | 0.000 | 0.001 | 0.000 | 0.000 |
| 265.7 | A | -0.0295 -0.0079 -0.0285 | 0.000 | 0.000 | 0.000 | 0.000 | 0.000 | 0.000 | 0.000 |
| 266.4 | A | -0.0216 0.0165 -0.0382 | 0.000 | 0.000 | 0.001 | 0.000 | 0.000 | 0.000 | 0.000 |
| 267.1 | A | -0.0322 -0.0143 -0.0475 | 0.000 | 0.000 | 0.001 | 0.000 | 0.001 | 0.000 | 0.001 |
| 270.1 | A | -0.0212 -0.0035 -0.0235 | 0.000 | 0.000 | 0.000 | 0.000 | 0.000 | 0.000 | 0.000 |
| 277.4 | A | -0.0210 0.0861 -0.0124 | 0.000 | 0.003 | 0.000 | 0.000 | 0.000 | -0.001 | 0.001 |
| 278.6 | A | 0.0239 0.1009 0.0103 | 0.000 | 0.004 | 0.000 | 0.000 | 0.000 | 0.001 | 0.001 |
| 280.6 | A | -0.0303 -0.0035 0.0242 | 0.000 | 0.000 | 0.000 | 0.000 | 0.000 | 0.000 | 0.000 |
| 281.3 | A | 0.0174 0.0211 -0.1113 | 0.000 | 0.000 | 0.005 | -0.001 | -0.001 | 0.000 | 0.002 |
| 287.9 | A | 0.0847 0.0038 -0.0747 | 0.003 | 0.000 | 0.002 | 0.000 | -0.002 | 0.000 | 0.002 |
| 288.4 | A | -0.0736 -0.0085 0.0863 | 0.002 | 0.000 | 0.003 | 0.000 | -0.002 | 0.000 | 0.002 |
| 291.1 | A | -0.0491 0.0543 -0.0354 | 0.001 | 0.001 | 0.000 | -0.001 | 0.001 | -0.001 | 0.001 |
| 291.6 | A | -0.0945 -0.0941 0.1315 | 0.003 | 0.003 | 0.007 | -0.005 | -0.005 | 0.003 | 0.004 |
| 295.4 | A | -0.5817 0.2612 0.4594 | 0.124 | 0.025 | 0.078 | 0.044 | -0.098 | -0.056 | 0.076 |
| 296.2 | A | 0.4901 -0.1032 -0.4265 | 0.088 | 0.004 | 0.067 | 0.016 | -0.076 | -0.019 | 0.053 |
| 298.1 | A | -0.0853 0.8056 -0.2122 | 0.003 | 0.234 | 0.016 | -0.062 | 0.007 | -0.025 | 0.084 |
| 299.2 | A | 0.0415 0.3775 -0.1928 | 0.001 | 0.051 | 0.013 | -0.026 | -0.003 | 0.006 | 0.022 |
| 300.1 | A | -0.0820 -0.1156 0.1321 | 0.002 | 0.005 | 0.006 | -0.005 | -0.004 | 0.003 | 0.004 |
| 300.5 | A | -0.0022 -0.1492 0.0373 | 0.000 | 0.008 | 0.000 | -0.002 | 0.000 | 0.000 | 0.003 |
| 301.6 | A | -0.1402 -0.3200 0.2637 | 0.007 | 0.036 | 0.025 | -0.030 | -0.013 | 0.016 | 0.023 |
| 304.8 | A | 0.0276 0.1210 -0.0834 | 0.000 | 0.005 | 0.002 | -0.003 | -0.001 | 0.001 | 0.003 |
| 305.1 | A | -0.0677 0.0667 0.0197 | 0.002 | 0.002 | 0.000 | 0.000 | 0.000 | -0.002 | 0.001 |
| 308.0 | A | -0.0029 -0.0015 -0.0415 | 0.000 | 0.000 | 0.001 | 0.000 | 0.000 | 0.000 | 0.000 |
| 308.6 | A | -0.0620 0.1906 -0.0410 | 0.001 | 0.012 | 0.001 | -0.003 | 0.001 | -0.004 | 0.005 |
| 311.8 | A | 0.0201 -0.1181 0.0370 | 0.000 | 0.005 | 0.000 | -0.001 | 0.000 | -0.001 | 0.002 |
| 321.3 | A | -0.0047 0.0827 -0.0355 | 0.000 | 0.002 | 0.000 | -0.001 | 0.000 | 0.000 | 0.001 |
| 324.5 | A | -0.0032 -0.0169 0.0031 | 0.000 | 0.000 | 0.000 | 0.000 | 0.000 | 0.000 | 0.000 |

With ε∞, the static permittivity is:

```
 9.316  -0.117  -0.663
-0.117   9.348  -0.321
-0.663  -0.321   8.988
```

Its principal values are 8.36, 9.43 and 9.86, with a mean of 9.22, of which the lattice gives 66%. It is the value at fixed cell shape, harmonic and at 0 K.

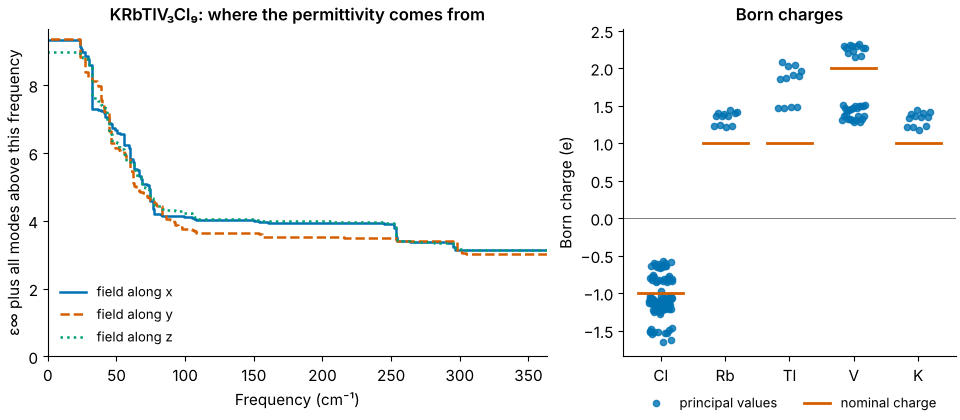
Left: the diagonal entries of the permittivity of ordering F1-975 (P1), as ε∞ plus what each real polar mode adds, summed from the highest mode down, so that they reach the static values at zero frequency. Right: the three principal values of the Born charge of each site, by element.

#### Longitudinal modes

A long longitudinal wave of polarisation carries its own field, which stiffens it. For a wave along the unit vector q, the dynamical matrix gains 4π(e²/4πε₀) (q·p)(q·p)′/(V q·ε∞·q) between any two polar modes. The table has the polar modes' frequencies in cm⁻¹, in order, without that field and for waves along each axis. A row needn't be one mode throughout, since the field mixes them.

| No field | q along x | q along y | q along z |
| --- | --- | --- | --- |
| 23.1 | 23.3 | 23.6 | 23.3 |
| 23.8 | 23.9 | 23.9 | 23.9 |
| 24.6 | 24.7 | 24.6 | 24.6 |
| 25.5 | 25.5 | 25.5 | 25.5 |
| 27.2 | 27.3 | 27.8 | 27.3 |
| 29.5 | 29.6 | 29.8 | 29.5 |
| 30.3 | 30.5 | 30.3 | 30.5 |
| 32.0 | 32.0 | 32.2 | 32.0 |
| 32.5 | 34.8 | 32.5 | 34.0 |
| 36.1 | 36.1 | 36.1 | 36.1 |
| 36.7 | 36.8 | 36.8 | 36.8 |
| 38.5 | 38.5 | 39.0 | 38.7 |
| 39.8 | 39.8 | 40.1 | 39.9 |
| 40.7 | 40.8 | 41.1 | 40.7 |
| 41.5 | 41.9 | 41.7 | 41.6 |
| 43.0 | 43.1 | 43.0 | 43.6 |
| 44.7 | 45.0 | 45.2 | 45.5 |
| 45.7 | 45.9 | 47.1 | 46.0 |
| 47.1 | 47.4 | 47.5 | 48.3 |
| 49.0 | 49.3 | 49.7 | 49.1 |
| 50.7 | 50.9 | 50.9 | 50.8 |
| 51.5 | 51.6 | 51.7 | 51.8 |
| 52.3 | 52.3 | 52.4 | 52.7 |
| 55.6 | 56.3 | 55.7 | 56.0 |
| 56.3 | 56.5 | 56.5 | 56.4 |
| 57.1 | 57.1 | 57.4 | 58.0 |
| 59.0 | 59.1 | 59.0 | 59.0 |
| 60.2 | 60.9 | 60.8 | 60.3 |
| 61.8 | 62.0 | 62.3 | 61.9 |
| 62.5 | 63.6 | 63.7 | 63.1 |
| 64.3 | 64.3 | 65.2 | 64.5 |
| 65.3 | 65.4 | 65.9 | 66.0 |
| 66.2 | 66.9 | 66.7 | 66.3 |
| 67.0 | 67.0 | 67.6 | 67.0 |
| 67.9 | 68.2 | 68.0 | 68.3 |
| 68.6 | 69.3 | 68.6 | 69.2 |
| 69.3 | 69.8 | 69.6 | 69.9 |
| 70.8 | 70.8 | 70.9 | 71.3 |
| 72.2 | 72.4 | 72.9 | 72.3 |
| 73.8 | 73.9 | 73.8 | 74.0 |
| 74.5 | 75.6 | 75.1 | 75.5 |
| 76.6 | 76.9 | 76.7 | 77.0 |
| 77.1 | 78.8 | 77.7 | 78.7 |
| 78.9 | 79.1 | 79.0 | 79.0 |
| 79.2 | 79.7 | 79.7 | 79.7 |
| 79.7 | 81.9 | 79.8 | 80.7 |
| 82.2 | 82.9 | 82.2 | 82.5 |
| 82.9 | 83.1 | 82.9 | 83.0 |
| 83.3 | 86.0 | 85.3 | 85.1 |
| 86.3 | 87.6 | 87.6 | 87.7 |
| 87.8 | 88.1 | 88.2 | 87.9 |
| 88.5 | 88.7 | 88.5 | 88.6 |
| 88.9 | 89.8 | 89.6 | 88.9 |
| 91.2 | 91.2 | 91.2 | 91.2 |
| 91.9 | 91.9 | 92.2 | 91.9 |
| 92.8 | 92.9 | 93.6 | 92.9 |
| 93.6 | 93.6 | 94.1 | 93.6 |
| 94.5 | 94.5 | 94.6 | 94.5 |
| 95.0 | 95.0 | 95.2 | 95.1 |
| 95.3 | 95.4 | 96.0 | 95.4 |
| 96.2 | 96.2 | 96.8 | 96.3 |
| 97.6 | 97.7 | 99.0 | 98.0 |
| 99.0 | 99.2 | 99.7 | 99.2 |
| 100.1 | 100.2 | 101.0 | 100.2 |
| 101.1 | 101.1 | 101.4 | 101.2 |
| 102.4 | 102.4 | 102.4 | 102.4 |
| 102.7 | 102.7 | 102.8 | 102.7 |
| 105.3 | 105.7 | 105.6 | 105.6 |
| 106.4 | 107.2 | 107.1 | 107.2 |
| 107.9 | 108.7 | 110.5 | 110.2 |
| 110.5 | 110.5 | 111.0 | 110.7 |
| 116.5 | 116.5 | 116.5 | 116.5 |
| 117.4 | 117.4 | 117.4 | 117.4 |
| 122.6 | 122.6 | 122.6 | 122.6 |
| 126.4 | 126.4 | 126.4 | 126.4 |
| 129.0 | 129.0 | 129.0 | 129.0 |
| 129.3 | 129.3 | 129.3 | 129.3 |
| 132.3 | 132.3 | 132.3 | 132.3 |
| 138.0 | 138.0 | 138.0 | 138.0 |
| 143.3 | 143.4 | 143.3 | 143.4 |
| 145.3 | 145.3 | 145.3 | 145.3 |
| 145.7 | 145.7 | 145.7 | 145.7 |
| 146.4 | 146.4 | 146.5 | 146.4 |
| 147.5 | 147.5 | 147.5 | 147.5 |
| 148.3 | 148.3 | 148.3 | 148.3 |
| 148.5 | 148.5 | 148.5 | 148.6 |
| 150.1 | 150.2 | 150.2 | 150.2 |
| 150.3 | 150.3 | 150.3 | 150.3 |
| 150.7 | 150.8 | 150.7 | 150.8 |
| 151.0 | 151.1 | 151.0 | 151.0 |
| 152.4 | 152.4 | 152.4 | 152.4 |
| 153.0 | 153.1 | 153.0 | 153.1 |
| 153.6 | 153.6 | 153.7 | 153.6 |
| 153.9 | 154.2 | 154.0 | 154.1 |
| 154.2 | 154.3 | 154.2 | 154.2 |
| 154.6 | 154.8 | 154.7 | 154.8 |
| 155.0 | 155.2 | 155.0 | 155.1 |
| 156.2 | 156.2 | 158.3 | 156.6 |
| 158.3 | 158.3 | 158.6 | 158.3 |
| 158.9 | 159.0 | 159.6 | 158.9 |
| 159.8 | 159.8 | 159.8 | 159.8 |
| 159.9 | 159.9 | 159.9 | 159.9 |
| 160.5 | 160.7 | 160.6 | 160.7 |
| 160.7 | 160.8 | 160.7 | 160.8 |
| 161.9 | 161.9 | 161.9 | 161.9 |
| 167.4 | 167.4 | 167.5 | 167.4 |
| 168.6 | 168.6 | 168.6 | 168.6 |
| 176.4 | 176.4 | 176.4 | 176.4 |
| 176.6 | 176.7 | 176.6 | 176.6 |
| 177.7 | 177.7 | 177.7 | 177.7 |
| 178.2 | 178.2 | 178.2 | 178.2 |
| 182.0 | 182.0 | 182.0 | 182.0 |
| 182.2 | 182.2 | 182.2 | 182.2 |
| 182.9 | 182.9 | 182.9 | 182.9 |
| 183.4 | 183.4 | 183.4 | 183.4 |
| 187.5 | 187.5 | 187.6 | 187.5 |
| 195.0 | 195.0 | 195.0 | 195.0 |
| 200.0 | 200.0 | 200.0 | 200.0 |
| 201.1 | 201.1 | 201.1 | 201.1 |
| 201.6 | 201.6 | 201.6 | 201.6 |
| 202.3 | 202.3 | 202.3 | 202.3 |
| 205.9 | 205.9 | 205.9 | 205.9 |
| 206.1 | 206.1 | 206.1 | 206.1 |
| 207.4 | 207.4 | 207.4 | 207.4 |
| 207.7 | 207.7 | 207.7 | 207.7 |
| 213.3 | 213.3 | 213.3 | 213.3 |
| 215.6 | 215.6 | 215.6 | 215.6 |
| 215.8 | 215.8 | 215.8 | 215.8 |
| 216.7 | 216.7 | 216.8 | 216.7 |
| 219.5 | 219.5 | 219.5 | 219.5 |
| 232.6 | 232.6 | 232.6 | 232.6 |
| 233.3 | 233.3 | 233.3 | 233.3 |
| 234.1 | 234.1 | 234.1 | 234.1 |
| 234.9 | 234.9 | 234.9 | 234.9 |
| 236.2 | 236.2 | 236.2 | 236.2 |
| 238.2 | 238.2 | 238.2 | 238.2 |
| 238.5 | 238.5 | 238.5 | 238.5 |
| 242.3 | 242.3 | 242.3 | 242.3 |
| 244.6 | 245.0 | 244.8 | 245.0 |
| 251.2 | 251.2 | 251.2 | 251.2 |
| 252.0 | 252.4 | 252.2 | 252.4 |
| 253.5 | 253.5 | 253.5 | 253.5 |
| 253.6 | 253.9 | 253.9 | 253.9 |
| 254.0 | 255.1 | 255.1 | 255.1 |
| 255.1 | 260.0 | 255.9 | 260.1 |
| 260.2 | 260.7 | 260.2 | 260.7 |
| 260.8 | 261.1 | 260.8 | 261.1 |
| 261.1 | 261.4 | 261.1 | 261.5 |
| 261.5 | 262.5 | 261.5 | 262.6 |
| 263.6 | 265.3 | 263.8 | 265.3 |
| 265.3 | 265.7 | 265.3 | 265.7 |
| 265.7 | 266.3 | 265.7 | 266.3 |
| 266.4 | 267.0 | 266.4 | 267.0 |
| 267.1 | 270.0 | 267.1 | 270.1 |
| 270.1 | 271.0 | 270.1 | 271.9 |
| 277.4 | 277.4 | 277.5 | 277.4 |
| 278.6 | 278.6 | 278.7 | 278.6 |
| 280.6 | 280.6 | 280.6 | 280.6 |
| 281.3 | 281.3 | 281.3 | 281.6 |
| 287.9 | 288.0 | 287.9 | 288.0 |
| 288.4 | 288.5 | 288.4 | 288.5 |
| 291.1 | 291.2 | 291.2 | 291.2 |
| 291.6 | 291.7 | 291.7 | 291.8 |
| 295.4 | 295.8 | 295.6 | 295.8 |
| 296.2 | 298.1 | 296.2 | 297.8 |
| 298.1 | 299.2 | 299.0 | 298.9 |
| 299.2 | 300.0 | 300.0 | 299.9 |
| 300.1 | 300.5 | 300.4 | 300.5 |
| 300.5 | 301.4 | 301.2 | 301.0 |
| 301.6 | 304.7 | 304.6 | 304.6 |
| 304.8 | 305.0 | 305.1 | 305.1 |
| 305.1 | 308.0 | 308.0 | 307.9 |
| 308.0 | 308.4 | 308.0 | 308.5 |
| 308.6 | 311.8 | 311.5 | 311.7 |
| 311.8 | 314.6 | 319.7 | 315.2 |
| 321.3 | 321.3 | 322.9 | 321.4 |
| 324.5 | 324.5 | 324.5 | 324.5 |

The Lyddane–Sachs–Teller relation checks the bookkeeping: the product of the squared frequencies with the field, over that without it, has to equal ε(0)/ε∞ along q. Along x the product is 2.979, and 9.316/3.128 = 2.979. Along y the product is 3.106, and 9.348/3.010 = 3.106. Along z the product is 2.867, and 8.988/3.135 = 2.867.

Over all directions the highest polar vibration reaches 325 cm⁻¹, against 324 without the field.

#### Error bars

The response was calculated again on the same structure on a mesh of 2×2×1, to see how much rests on the k-points. That run printed:

```
  ε∞ (high-frequency dielectric tensor):
        3.118102     0.057276     0.139378
        0.057274     3.006149     0.046596
        0.139378     0.046599     3.115963
  Born effective charges Z* (e; rows j = field, columns β = displacement):
    site 0:
        -1.12351    0.00847    0.01013
        -0.01402   -1.06724   -0.01481
        -0.02360   -0.01056   -1.11449
    site 1:
        -1.41970    0.21285   -0.14887
         0.18774   -0.91116   -0.04253
        -0.12512   -0.06785   -1.01843
    site 2:
        -1.01599    0.09975   -0.11311
         0.09192   -1.09500   -0.41558
        -0.10789   -0.39873   -1.10650
    site 3:
        -1.41060   -0.20485   -0.01254
        -0.20590   -0.86799    0.06161
         0.00731    0.03594   -1.08045
    site 4:
        -0.94591   -0.09308   -0.12908
        -0.08868   -1.10842    0.03017
        -0.10446    0.07260   -1.04185
    site 5:
        -1.06059   -0.23856   -0.19770
        -0.24460   -1.39473   -0.01605
        -0.19139   -0.04574   -0.93121
    site 6:
        -0.99664   -0.06050   -0.17128
        -0.00149   -1.08814    0.13491
        -0.18799    0.10752   -1.01021
    site 7:
        -1.05596   -0.17150    0.01486
        -0.15210   -0.65510    0.00526
         0.01088   -0.00809   -1.51996
    site 8:
        -1.16563    0.14623   -0.14950
         0.18231   -0.92861   -0.21211
        -0.11688   -0.21179   -0.90632
    site 9:
        -0.85828   -0.07594   -0.25916
        -0.06244   -1.15989    0.11386
        -0.26701    0.09193   -0.97692
    site 10:
        -1.11335   -0.07193    0.03074
        -0.06257   -0.86398    0.00432
        -0.01504    0.00979   -1.17287
    site 11:
        -1.13107   -0.20029    0.00066
        -0.20909   -0.75065   -0.04889
         0.03607   -0.01417   -1.13615
    site 12:
        -1.11505    0.06871   -0.00984
         0.04386   -1.01164   -0.16265
        -0.03003   -0.18653   -1.04554
    site 13:
        -1.41007    0.22578   -0.20258
         0.21789   -0.90867   -0.19695
        -0.19970   -0.19307   -0.93583
    site 14:
        -1.05024    0.14018   -0.08573
         0.12848   -0.96829   -0.26062
        -0.12184   -0.23815   -0.99413
    site 15:
        -1.14474   -0.13138    0.01574
        -0.10140   -0.87679   -0.05461
         0.04885   -0.04160   -1.13248
    site 16:
        -0.87968   -0.11375   -0.21999
        -0.14974   -1.19460    0.01523
        -0.21778    0.04218   -0.93281
    site 17:
        -0.85176   -0.13050   -0.22925
        -0.15142   -1.23183    0.03635
        -0.23678    0.06774   -0.93800
    site 18:
        -1.04582   -0.00925   -0.06853
         0.01928   -1.04654    0.07873
        -0.08240    0.04915   -1.11222
    site 19:
        -1.07949   -0.17196    0.03848
        -0.17260   -0.72153   -0.04167
        -0.01577   -0.03183   -1.21985
    site 20:
        -1.14927    0.05210   -0.08101
         0.07864   -1.04175   -0.12174
        -0.07903   -0.10681   -0.94898
    site 21:
        -0.91025    0.03128   -0.42802
         0.01662   -1.15449    0.26844
        -0.43493    0.28987   -1.21825
    site 22:
        -1.00128   -0.11527    0.00738
        -0.14944   -0.91239   -0.03090
        -0.00939   -0.05145   -1.20980
    site 23:
        -1.12339   -0.18994   -0.00963
        -0.20830   -0.71782    0.00632
         0.02385    0.00465   -1.16673
    site 24:
        -1.04408    0.12099   -0.11060
         0.12107   -1.07238   -0.43485
        -0.12505   -0.42391   -1.12840
    site 25:
        -1.13067    0.12232   -0.13313
         0.15359   -0.95051   -0.22979
        -0.09157   -0.23744   -0.93734
    site 26:
        -1.07064    0.11419   -0.07557
         0.10531   -0.99547   -0.12562
        -0.10383   -0.09715   -1.04523
    site 27:
        -1.12852   -0.12173    0.01755
        -0.10039   -0.92433   -0.09637
         0.03495   -0.05604   -1.12898
    site 28:
        -1.05954   -0.23371   -0.16741
        -0.24549   -1.37795   -0.05055
        -0.17518   -0.06068   -0.93917
    site 29:
        -0.93345   -0.10320   -0.14007
        -0.10640   -1.15205    0.04137
        -0.12836    0.07132   -1.03721
    site 30:
        -0.90576   -0.01551   -0.18937
        -0.02805   -1.14480    0.08395
        -0.18773    0.03902   -1.06528
    site 31:
        -1.04971   -0.04562    0.01148
        -0.06002   -0.84115   -0.03257
        -0.00870   -0.01537   -1.49385
    site 32:
        -1.14941    0.00401   -0.03384
         0.04215   -1.05499    0.02658
        -0.01333   -0.00166   -1.06605
    site 33:
        -0.92574    0.03521   -0.40644
         0.03534   -1.16439    0.28954
        -0.39183    0.30116   -1.17359
    site 34:
        -1.01797   -0.10903    0.03192
        -0.10684   -0.90498    0.03542
         0.00392   -0.01350   -1.21022
    site 35:
        -1.39715   -0.18282   -0.01703
        -0.19645   -0.90478    0.08631
         0.00547    0.06767   -1.04177
    site 36:
         1.27349   -0.03615   -0.06619
        -0.06215    1.38295   -0.04272
        -0.04762    0.00122    1.33337
    site 37:
         1.30169   -0.01315   -0.05328
         0.03211    1.37549    0.01537
        -0.07315   -0.03372    1.32050
    site 38:
         1.30316   -0.00988   -0.07367
         0.03012    1.42250    0.07317
        -0.08138    0.01445    1.29166
    site 39:
         1.31583   -0.02438   -0.08316
         0.00744    1.40290    0.01759
        -0.09467   -0.01405    1.32720
    site 40:
         1.74900   -0.15785   -0.07774
        -0.21402    1.76652   -0.27466
        -0.04055   -0.17774    1.89276
    site 41:
         1.79593    0.04737   -0.20702
         0.10736    1.95795   -0.00381
        -0.22416   -0.05928    1.61107
    site 42:
         1.76116   -0.13714   -0.11173
        -0.21873    1.80245   -0.23383
        -0.09513   -0.16353    1.87085
    site 43:
         1.78551   -0.00919   -0.17325
         0.05943    1.94423    0.02118
        -0.20417   -0.05336    1.60218
    site 44:
         1.91364    0.16799    0.40346
         0.16108    1.36555    0.05828
         0.37086    0.06460    1.84057
    site 45:
         1.76281    0.18760    0.38348
         0.16390    1.56534    0.23487
         0.38560    0.24299    1.75962
    site 46:
         1.80841    0.20266    0.35430
         0.17244    1.46943    0.12085
         0.34418    0.15331    1.74141
    site 47:
         1.71772    0.19830    0.43038
         0.23139    1.57201    0.24353
         0.42026    0.20662    1.78920
    site 48:
         1.84644    0.13085    0.39125
         0.16939    1.41389    0.22970
         0.39987    0.19290    1.81016
    site 49:
         1.68888    0.14721    0.42693
         0.15890    1.50743    0.12490
         0.42550    0.10980    1.81267
    site 50:
         1.76291    0.11956    0.29649
         0.10652    1.32320    0.12693
         0.32051    0.14239    1.85041
    site 51:
         1.72541    0.14941    0.43377
         0.18990    1.46091    0.11207
         0.44379    0.07583    1.88427
    site 52:
         1.73735    0.14949    0.37206
         0.15850    1.56420    0.30998
         0.37869    0.28239    1.87776
    site 53:
         1.73650    0.14941    0.39416
         0.12853    1.43858   -0.02271
         0.40581    0.01751    1.75496
    site 54:
         1.78290    0.12448    0.38361
         0.11892    1.50163    0.24861
         0.38894    0.24435    1.79143
    site 55:
         1.84965    0.15717    0.43728
         0.13543    1.53802    0.08909
         0.41456    0.09361    1.74365
    site 56:
         1.32836   -0.03582   -0.06676
        -0.08228    1.31082   -0.05174
        -0.05765   -0.01740    1.30293
    site 57:
         1.29618   -0.02383   -0.07378
        -0.00454    1.42879    0.04169
        -0.08483   -0.00011    1.28975
    site 58:
         1.31247   -0.03197   -0.05194
        -0.07091    1.27924   -0.11535
        -0.03613   -0.05942    1.32920
    site 59:
         1.31552   -0.04392   -0.05833
        -0.08550    1.37102   -0.05247
        -0.03783   -0.00178    1.30949
  Z* charge neutrality: 1.896e-3 e pre-enforcement
```

Its mean ε∞ is 3.0801, and its Born charges differ from the first run's by at most 0.003 e. Our DFT code warns that this run's mesh is coarse for a field.

The mean of ε∞ is 3.09 ± 0.02. Worked out again, it changes by 0.011 with the field's response from the other k-mesh.

The mean static permittivity is 9.22 ± 0.03. Worked out again, it changes by 0.023 with every frequency raised by 0.14%, as the tests moved the first frozen mode, with its noise added in quadrature; by 0.013 with the field's response from the other k-mesh. In quadrature those give 0.026.

The error bars are numerical, and rounded up. They leave out the functional's own error, which is usually the larger, and all effects of temperature.

### Ordering F1-355 (P1)

#### The electrons' response

A steady field polarises the electrons while the nuclei stay where they are. Density-functional perturbation theory gives that response, local fields included, here in HSE06 in our DFT code, starting from a mesh of 3×2×2 k-points. The cell is the one that was relaxed for the vibrations, in r²SCAN+rVV10 with a Hubbard U of 3.74 eV on V, and the axes are its Cartesian ones. The gap in this run is 3.95 eV.

It printed the following, with the sites numbered from 0 in the order Cl1, Cl2, Cl3, Cl4, Cl5, Cl6, Cl7, Cl8, Cl9, Cl10, Cl11, Cl12, Cl13, Cl14, Cl15, Cl16, Cl17, Cl18, Cl19, Cl20, Cl21, Cl22, Cl23, Cl24, Cl25, Cl26, Cl27, Cl28, Cl29, Cl30, Cl31, Cl32, Cl33, Cl34, Cl35, Cl36, Rb1, Rb2, Rb3, Rb4, V1, V2, V3, V4, V5, V6, V7, V8, V9, V10, V11, V12, Tl1, Tl2, Tl3, Tl4, K1, K2, K3, K4.

```
  ε∞ (high-frequency dielectric tensor):
        3.124716     0.054092     0.144731
        0.054090     3.016469     0.056414
        0.144731     0.056416     3.135382
  Born effective charges Z* (e; rows j = field, columns β = displacement):
    site 0:
        -1.04018    0.11666   -0.06037
         0.09910   -1.03427   -0.16372
        -0.08127   -0.13072   -1.06498
    site 1:
        -1.12103    0.11908   -0.14618
         0.16103   -0.93629   -0.19433
        -0.12761   -0.21903   -0.96666
    site 2:
        -1.04786    0.13906   -0.11230
         0.12963   -1.03398   -0.39764
        -0.12483   -0.39623   -1.15585
    site 3:
        -1.15958   -0.02414   -0.02211
        -0.02211   -1.07897   -0.01678
         0.01310    0.00126   -1.03932
    site 4:
        -0.92800   -0.30805   -0.28782
        -0.29251   -1.44778   -0.02448
        -0.30872   -0.04372   -0.92059
    site 5:
        -1.04004   -0.05432   -0.05461
        -0.07436   -1.15095   -0.01024
        -0.03455    0.02106   -1.01668
    site 6:
        -0.91465   -0.02023   -0.17692
        -0.00689   -1.16071    0.09400
        -0.16762    0.06445   -1.04875
    site 7:
        -1.06381   -0.16940    0.03497
        -0.17207   -0.71320    0.02618
        -0.01303   -0.00234   -1.24576
    site 8:
        -1.15020    0.01966   -0.02492
         0.04423   -1.06619   -0.01023
         0.01241   -0.01575   -1.05821
    site 9:
        -0.92908    0.02711   -0.37097
         0.02204   -1.16265    0.22421
        -0.36070    0.22162   -1.14801
    site 10:
        -1.05521   -0.00607   -0.00210
        -0.01396   -1.03495   -0.00542
         0.00365   -0.00648   -1.41366
    site 11:
        -1.41609   -0.30084    0.02234
        -0.28686   -0.73847    0.02005
         0.03104    0.02023   -1.09240
    site 12:
        -0.99716    0.10256   -0.06233
         0.10790   -1.01425   -0.14722
        -0.11272   -0.11888   -1.10040
    site 13:
        -1.12422    0.06793   -0.08039
         0.10254   -1.01246   -0.10177
        -0.07310   -0.11326   -0.98272
    site 14:
        -0.99077    0.13122   -0.08928
         0.13450   -1.05883   -0.43457
        -0.10059   -0.45473   -1.19627
    site 15:
        -1.13722   -0.08215   -0.02184
        -0.10360   -0.88517    0.08184
         0.00549    0.06537   -1.13609
    site 16:
        -0.84252   -0.12992   -0.23856
        -0.14765   -1.18333    0.06396
        -0.23579    0.09930   -0.94296
    site 17:
        -0.98734   -0.06562   -0.15961
        -0.12762   -1.16557   -0.00192
        -0.16613    0.01609   -0.97060
    site 18:
        -0.91708    0.03973   -0.38583
         0.02555   -1.16265    0.26777
        -0.40120    0.27149   -1.18701
    site 19:
        -0.97624   -0.10088   -0.00814
        -0.11156   -0.86138    0.00745
        -0.00052   -0.01422   -1.48758
    site 20:
        -1.13972    0.13578   -0.14829
         0.15953   -0.91145   -0.23499
        -0.12064   -0.24633   -1.00359
    site 21:
        -0.92039    0.01221   -0.14642
         0.01288   -1.11486    0.06899
        -0.15391    0.02866   -1.09059
    site 22:
        -1.12865   -0.03332    0.02955
        -0.03380   -0.87553   -0.01884
        -0.03048   -0.00153   -1.20479
    site 23:
        -1.12151   -0.12745    0.00723
        -0.10097   -0.86328   -0.06526
         0.03362   -0.03482   -1.14165
    site 24:
        -1.09772    0.04832   -0.02752
         0.00915   -1.03150   -0.17587
        -0.03589   -0.17348   -1.02754
    site 25:
        -1.39781    0.22584   -0.18965
         0.23918   -0.91814   -0.18814
        -0.17374   -0.16251   -0.89283
    site 26:
        -1.14031    0.05556   -0.01178
         0.00776   -0.99189   -0.15253
        -0.03394   -0.15832   -1.01941
    site 27:
        -1.16890   -0.21797   -0.00977
        -0.22853   -0.71673   -0.00500
         0.03868    0.01352   -1.11164
    site 28:
        -0.92660   -0.31056   -0.27724
        -0.30432   -1.47250   -0.02367
        -0.26062   -0.04151   -0.87656
    site 29:
        -0.93521   -0.10646   -0.14130
        -0.10408   -1.16673   -0.00944
        -0.12727    0.04013   -1.00443
    site 30:
        -0.99330   -0.07545   -0.18088
        -0.03743   -1.12548    0.09260
        -0.19136    0.09053   -1.00216
    site 31:
        -1.10013   -0.17840    0.02015
        -0.18366   -0.74864   -0.00136
        -0.00716   -0.01196   -1.15874
    site 32:
        -1.37902    0.19532   -0.13013
         0.16061   -0.95026   -0.06894
        -0.10968   -0.07921   -1.04642
    site 33:
        -1.02890   -0.07740   -0.14575
        -0.02412   -1.06856    0.10971
        -0.16112    0.09265   -1.00219
    site 34:
        -1.09355   -0.18208    0.02601
        -0.18170   -0.68548   -0.01406
        -0.00717   -0.01305   -1.23212
    site 35:
        -1.40968   -0.30694    0.00093
        -0.30130   -0.73103    0.00917
         0.01900    0.00536   -1.09050
    site 36:
         1.35575   -0.02377   -0.04199
        -0.06630    1.34263   -0.07867
        -0.02656   -0.02744    1.27803
    site 37:
         1.30819   -0.04857   -0.07188
        -0.07254    1.36429   -0.07368
        -0.05417   -0.03093    1.38007
    site 38:
         1.29917   -0.01313   -0.07091
        -0.05678    1.34592   -0.06309
        -0.05852   -0.01255    1.37588
    site 39:
         1.33314    0.00277   -0.06406
         0.03970    1.40057    0.03971
        -0.08274   -0.00851    1.24091
    site 40:
         1.72661    0.18066    0.42421
         0.14927    1.54878    0.16951
         0.45966    0.20553    1.81250
    site 41:
         1.72359    0.10299    0.33780
         0.10581    1.45709    0.10542
         0.31361    0.09639    1.80977
    site 42:
         1.75439    0.13110    0.36941
         0.12654    1.53986    0.14912
         0.37921    0.14513    1.65878
    site 43:
         1.89485    0.13898    0.45159
         0.11223    1.49158    0.17927
         0.43335    0.19454    1.89309
    site 44:
         1.67062    0.12239    0.44637
         0.09972    1.47775    0.02195
         0.45751    0.04529    1.88226
    site 45:
         1.69190    0.08511    0.35457
         0.10045    1.45448    0.27988
         0.39103    0.26316    1.83795
    site 46:
         1.72454    0.15898    0.44416
         0.15623    1.54491    0.09686
         0.44534    0.10101    1.83905
    site 47:
         1.77955    0.12490    0.35354
         0.11116    1.43950    0.20639
         0.38351    0.24012    1.84766
    site 48:
         1.90425    0.22209    0.42206
         0.21819    1.52710    0.17564
         0.39355    0.17167    1.74334
    site 49:
         1.93449    0.19843    0.36744
         0.22028    1.37629    0.14178
         0.33713    0.11982    1.74358
    site 50:
         1.70964    0.17985    0.39023
         0.21458    1.44543    0.14662
         0.36782    0.11353    1.80266
    site 51:
         1.81522    0.20361    0.35187
         0.20231    1.39786    0.13604
         0.35383    0.14650    1.79800
    site 52:
         1.74447    0.02264   -0.16221
         0.08645    2.03358    0.07200
        -0.20591   -0.00891    1.64164
    site 53:
         1.76598    0.03103   -0.18448
         0.10828    2.01873    0.08938
        -0.19108    0.01727    1.65203
    site 54:
         1.72190   -0.15106   -0.13346
        -0.21791    1.77435   -0.20637
        -0.10075   -0.13554    1.85243
    site 55:
         1.72082   -0.15638   -0.12888
        -0.21171    1.88474   -0.18900
        -0.11409   -0.13666    1.79531
    site 56:
         1.32398   -0.01004   -0.08714
         0.03478    1.32494    0.00103
        -0.09495   -0.03677    1.28945
    site 57:
         1.34866   -0.03006   -0.06820
        -0.06285    1.30809   -0.08235
        -0.05908   -0.04676    1.32235
    site 58:
         1.25652   -0.04065   -0.05577
        -0.00941    1.38711    0.03283
        -0.07329   -0.01578    1.30075
    site 59:
         1.31149    0.00978   -0.07246
         0.05498    1.38852    0.05022
        -0.09007   -0.01374    1.28216
  Z* charge neutrality: 1.958e-3 e pre-enforcement
```

The principal values of the electronic permittivity ε∞ are 2.985, 2.995 and 3.297, with a mean of 3.092. Their square roots, 1.728, 1.731 and 1.816, are the refractive indices well below the gap and above the vibrations.

The log of the vibrations tells of the spins and the U.

With spin, version 0.2.0 of this code has no perturbation theory for an electric field in r²SCAN, so that is in the hybrid HSE06, without a U, on the same structure and in the same spin order.

#### Born charges

A Born charge Z*(αβ) is the dipole along α that appears for each Å that the atom moves along β, which is also the force along β in a field along α. The charges have to sum to zero over the cell. Our DFT code's raw ones missed that by 0.002 e, which it took off itself. The printed tensors come to the following in e, for one atom of each site:

| Site | Atoms | Mean | Principal values of the symmetric part |
| --- | --- | --- | --- |
| Cl1 | 1 | -1.046 | -1.20 -1.11 -0.83 |
| Cl2 | 1 | -1.008 | -1.20 -1.16 -0.66 |
| Cl3 | 1 | -1.079 | -1.50 -1.12 -0.62 |
| Cl4 | 1 | -1.093 | -1.17 -1.07 -1.04 |
| Cl5 | 1 | -1.099 | -1.62 -1.09 -0.58 |
| Cl6 | 1 | -1.069 | -1.18 -1.06 -0.97 |
| Cl7 | 1 | -1.041 | -1.23 -1.11 -0.79 |
| Cl8 | 1 | -1.008 | -1.25 -1.13 -0.64 |
| Cl9 | 1 | -1.092 | -1.16 -1.07 -1.04 |
| Cl10 | 1 | -1.080 | -1.53 -1.08 -0.63 |
| Cl11 | 1 | -1.168 | -1.41 -1.06 -1.03 |
| Cl12 | 1 | -1.082 | -1.53 -1.09 -0.63 |
| Cl13 | 1 | -1.037 | -1.20 -1.10 -0.81 |
| Cl14 | 1 | -1.040 | -1.17 -1.10 -0.84 |
| Cl15 | 1 | -1.082 | -1.58 -1.06 -0.61 |
| Cl16 | 1 | -1.053 | -1.18 -1.14 -0.84 |
| Cl17 | 1 | -0.990 | -1.23 -1.13 -0.61 |
| Cl18 | 1 | -1.041 | -1.23 -1.09 -0.80 |
| Cl19 | 1 | -1.089 | -1.60 -1.06 -0.60 |
| Cl20 | 1 | -1.108 | -1.49 -1.04 -0.80 |
| Cl21 | 1 | -1.018 | -1.22 -1.20 -0.63 |
| Cl22 | 1 | -1.042 | -1.20 -1.09 -0.83 |
| Cl23 | 1 | -1.070 | -1.21 -1.13 -0.87 |
| Cl24 | 1 | -1.042 | -1.16 -1.15 -0.81 |
| Cl25 | 1 | -1.052 | -1.20 -1.10 -0.85 |
| Cl26 | 1 | -1.070 | -1.51 -1.08 -0.62 |
| Cl27 | 1 | -1.051 | -1.16 -1.14 -0.84 |
| Cl28 | 1 | -0.999 | -1.26 -1.11 -0.63 |
| Cl29 | 1 | -1.092 | -1.64 -1.05 -0.59 |
| Cl30 | 1 | -1.035 | -1.21 -1.08 -0.81 |
| Cl31 | 1 | -1.040 | -1.20 -1.14 -0.78 |
| Cl32 | 1 | -1.003 | -1.18 -1.16 -0.67 |
| Cl33 | 1 | -1.125 | -1.46 -1.09 -0.83 |
| Cl34 | 1 | -1.033 | -1.18 -1.10 -0.81 |
| Cl35 | 1 | -1.004 | -1.23 -1.16 -0.62 |
| Cl36 | 1 | -1.077 | -1.53 -1.09 -0.61 |
| Rb1 | 1 | 1.325 | 1.23 1.35 1.40 |
| Rb2 | 1 | 1.351 | 1.23 1.40 1.43 |
| Rb3 | 1 | 1.340 | 1.24 1.36 1.42 |
| Rb4 | 1 | 1.325 | 1.20 1.37 1.41 |
| V1 | 1 | 1.696 | 1.33 1.47 2.30 |
| V2 | 1 | 1.663 | 1.42 1.45 2.13 |
| V3 | 1 | 1.651 | 1.33 1.48 2.15 |
| V4 | 1 | 1.760 | 1.40 1.49 2.39 |
| V5 | 1 | 1.677 | 1.29 1.49 2.25 |
| V6 | 1 | 1.661 | 1.28 1.47 2.24 |
| V7 | 1 | 1.703 | 1.32 1.52 2.27 |
| V8 | 1 | 1.689 | 1.33 1.48 2.26 |
| V9 | 1 | 1.725 | 1.41 1.43 2.34 |
| V10 | 1 | 1.685 | 1.31 1.48 2.27 |
| V11 | 1 | 1.653 | 1.32 1.43 2.21 |
| V12 | 1 | 1.670 | 1.32 1.46 2.23 |
| Tl1 | 1 | 1.807 | 1.50 1.88 2.04 |
| Tl2 | 1 | 1.812 | 1.50 1.90 2.04 |
| Tl3 | 1 | 1.783 | 1.46 1.90 1.99 |
| Tl4 | 1 | 1.800 | 1.48 1.88 2.04 |
| K1 | 1 | 1.313 | 1.21 1.32 1.40 |
| K2 | 1 | 1.326 | 1.21 1.37 1.40 |
| K3 | 1 | 1.315 | 1.21 1.34 1.40 |
| K4 | 1 | 1.327 | 1.21 1.37 1.40 |

The mean Born charges are -1.06 on Cl (nominally -1), +1.34 on Rb (nominally +1), +1.69 on V (nominally +2), +1.80 on Tl (nominally +1) and +1.32 on K (nominally +1). A Born charge differs from the ion's own charge because electrons shift along the bonds as their lengths change. The nominal charges are only those assumed for the formula, and needn't be the ions' own.

#### The lattice's part

In a slow field the ions move too, along the modes that were calculated for the vibrations at Γ. A mode with the mass-weighted eigenvector e has the dipole p(α) = Σ Z*(αβ) e(β)/√m, summed over the atoms, and adds 4π(e²/4πε₀) p(α) p(β)/(V ω²) to the permittivity, where e²/4πε₀ = 14.400 eV Å.

For the mode that adds most, at 32 cm⁻¹ (A), |p|² is 0.04044 e²/amu, ω² is 0.00377 eV/Å²/amu and V is 1532.75 Å³. So it adds 4π × 14.400 × 0.04044/(1532.75 × 0.00377) = 1.266 to the trace, or 0.422 to the mean. All the real modes that carry a dipole follow.

| cm⁻¹ | Symmetry | Dipole p (e/√amu) | Δε xx | yy | zz | yz | xz | xy | Mean |
| --- | --- | --- | --- | --- | --- | --- | --- | --- | --- |
| 22.0 | A | 0.0108 -0.0620 -0.0103 | 0.008 | 0.254 | 0.007 | 0.042 | -0.007 | -0.044 | 0.089 |
| 22.7 | A | -0.0359 0.1204 -0.0088 | 0.080 | 0.902 | 0.005 | -0.066 | 0.020 | -0.269 | 0.329 |
| 24.0 | A | -0.0012 -0.0429 -0.0252 | 0.000 | 0.103 | 0.036 | 0.061 | 0.002 | 0.003 | 0.046 |
| 24.9 | A | -0.0259 -0.1024 0.0430 | 0.035 | 0.545 | 0.096 | -0.229 | -0.058 | 0.138 | 0.225 |
| 27.4 | A | -0.0465 0.0331 -0.0882 | 0.093 | 0.047 | 0.333 | -0.125 | 0.176 | -0.066 | 0.158 |
| 29.0 | A | -0.0108 0.0149 0.0082 | 0.004 | 0.008 | 0.003 | 0.005 | -0.003 | -0.006 | 0.005 |
| 29.7 | A | 0.0897 -0.0241 -0.0018 | 0.293 | 0.021 | 0.000 | 0.002 | -0.006 | -0.079 | 0.105 |
| 32.0 | A | 0.1418 -0.0574 -0.1305 | 0.630 | 0.103 | 0.533 | 0.234 | -0.579 | -0.255 | 0.422 |
| 32.3 | A | -0.0749 0.0001 0.1295 | 0.173 | 0.000 | 0.517 | 0.000 | -0.299 | 0.000 | 0.230 |
| 35.4 | A | -0.0412 0.0258 -0.0339 | 0.043 | 0.017 | 0.029 | -0.022 | 0.036 | -0.027 | 0.030 |
| 36.8 | A | -0.1366 0.0181 0.0280 | 0.442 | 0.008 | 0.019 | 0.012 | -0.091 | -0.059 | 0.156 |
| 38.9 | A | 0.0419 -0.0501 0.0571 | 0.037 | 0.053 | 0.069 | -0.061 | 0.051 | -0.045 | 0.053 |
| 39.9 | A | -0.0542 0.0982 -0.0418 | 0.059 | 0.195 | 0.035 | -0.083 | 0.046 | -0.107 | 0.096 |
| 40.5 | A | 0.0491 0.0087 -0.1037 | 0.047 | 0.001 | 0.210 | -0.018 | -0.099 | 0.008 | 0.086 |
| 42.4 | A | 0.1557 0.0284 -0.0387 | 0.433 | 0.014 | 0.027 | -0.020 | -0.108 | 0.079 | 0.158 |
| 43.1 | A | -0.0620 0.0097 -0.0764 | 0.066 | 0.002 | 0.101 | -0.013 | 0.082 | -0.010 | 0.056 |
| 44.5 | A | -0.0556 -0.0818 -0.0861 | 0.050 | 0.108 | 0.120 | 0.114 | 0.077 | 0.074 | 0.093 |
| 45.0 | A | -0.0950 -0.2166 0.0937 | 0.143 | 0.745 | 0.139 | -0.322 | -0.141 | 0.327 | 0.343 |
| 46.3 | A | -0.0430 -0.1316 0.0232 | 0.028 | 0.260 | 0.008 | -0.046 | -0.015 | 0.085 | 0.098 |
| 47.4 | A | 0.0118 -0.1013 0.0875 | 0.002 | 0.146 | 0.109 | -0.126 | 0.015 | -0.017 | 0.086 |
| 49.6 | A | 0.0305 0.2393 0.0886 | 0.012 | 0.748 | 0.103 | 0.277 | 0.035 | 0.096 | 0.288 |
| 50.6 | A | 0.0082 0.0410 0.0160 | 0.001 | 0.021 | 0.003 | 0.008 | 0.002 | 0.004 | 0.008 |
| 53.5 | A | -0.0230 0.0157 -0.0661 | 0.006 | 0.003 | 0.049 | -0.012 | 0.017 | -0.004 | 0.019 |
| 55.4 | A | -0.0758 0.1517 -0.0834 | 0.060 | 0.241 | 0.073 | -0.133 | 0.066 | -0.120 | 0.125 |
| 55.7 | A | -0.1528 -0.0807 -0.1885 | 0.241 | 0.067 | 0.367 | 0.157 | 0.298 | 0.127 | 0.225 |
| 59.0 | A | 0.0381 0.0500 -0.0851 | 0.013 | 0.023 | 0.067 | -0.039 | -0.030 | 0.018 | 0.034 |
| 60.5 | A | 0.0955 0.0264 0.1258 | 0.080 | 0.006 | 0.139 | 0.029 | 0.105 | 0.022 | 0.075 |
| 61.3 | A | -0.0656 0.0817 -0.0794 | 0.037 | 0.057 | 0.054 | -0.055 | 0.044 | -0.046 | 0.049 |
| 62.0 | A | 0.0515 0.0073 -0.0294 | 0.022 | 0.000 | 0.007 | -0.002 | -0.013 | 0.003 | 0.010 |
| 63.2 | A | -0.1231 0.1080 0.1724 | 0.122 | 0.094 | 0.239 | 0.149 | -0.170 | -0.107 | 0.151 |
| 63.6 | A | -0.2016 0.0363 -0.1411 | 0.322 | 0.010 | 0.158 | -0.041 | 0.226 | -0.058 | 0.164 |
| 65.3 | A | -0.0910 0.0371 -0.0057 | 0.062 | 0.010 | 0.000 | -0.002 | 0.004 | -0.025 | 0.024 |
| 65.8 | A | 0.1678 -0.0827 0.1189 | 0.209 | 0.051 | 0.105 | -0.073 | 0.148 | -0.103 | 0.122 |
| 66.5 | A | 0.0162 -0.0003 0.0028 | 0.002 | 0.000 | 0.000 | 0.000 | 0.000 | 0.000 | 0.001 |
| 67.2 | A | -0.1142 0.0800 0.0528 | 0.093 | 0.046 | 0.020 | 0.030 | -0.043 | -0.065 | 0.053 |
| 68.9 | A | 0.2192 0.0001 -0.0988 | 0.325 | 0.000 | 0.066 | 0.000 | -0.147 | 0.000 | 0.130 |
| 70.5 | A | -0.0548 -0.0064 0.0348 | 0.019 | 0.000 | 0.008 | -0.001 | -0.012 | 0.002 | 0.009 |
| 72.0 | A | 0.0821 -0.0176 -0.1398 | 0.042 | 0.002 | 0.121 | 0.015 | -0.071 | -0.009 | 0.055 |
| 73.3 | A | 0.0891 -0.0346 -0.0558 | 0.047 | 0.007 | 0.019 | 0.012 | -0.030 | -0.018 | 0.024 |
| 73.4 | A | 0.1119 0.0426 -0.1945 | 0.075 | 0.011 | 0.226 | -0.049 | -0.130 | 0.028 | 0.104 |
| 74.9 | A | 0.1790 -0.0980 -0.1646 | 0.184 | 0.055 | 0.155 | 0.092 | -0.169 | -0.100 | 0.131 |
| 77.3 | A | -0.1829 0.0650 0.1773 | 0.180 | 0.023 | 0.169 | 0.062 | -0.174 | -0.064 | 0.124 |
| 78.0 | A | -0.0183 0.0520 0.0575 | 0.002 | 0.014 | 0.017 | 0.016 | -0.006 | -0.005 | 0.011 |
| 78.2 | A | 0.0095 0.0218 -0.0144 | 0.000 | 0.002 | 0.001 | -0.002 | -0.001 | 0.001 | 0.001 |
| 78.9 | A | -0.0584 0.0728 0.0232 | 0.018 | 0.027 | 0.003 | 0.009 | -0.007 | -0.022 | 0.016 |
| 80.4 | A | -0.0809 -0.0104 0.1246 | 0.032 | 0.001 | 0.077 | -0.006 | -0.050 | 0.004 | 0.037 |
| 81.0 | A | -0.1313 -0.0718 0.1750 | 0.084 | 0.025 | 0.150 | -0.061 | -0.112 | 0.046 | 0.086 |
| 82.4 | A | -0.1042 0.2250 -0.0133 | 0.051 | 0.239 | 0.001 | -0.014 | 0.007 | -0.111 | 0.097 |
| 84.8 | A | -0.0394 0.1802 -0.1004 | 0.007 | 0.145 | 0.045 | -0.081 | 0.018 | -0.032 | 0.066 |
| 85.4 | A | 0.0673 -0.0194 0.0572 | 0.020 | 0.002 | 0.014 | -0.005 | 0.017 | -0.006 | 0.012 |
| 87.0 | A | -0.0133 -0.0213 -0.0320 | 0.001 | 0.002 | 0.004 | 0.003 | 0.002 | 0.001 | 0.002 |
| 88.4 | A | 0.0001 0.1432 -0.0514 | 0.000 | 0.084 | 0.011 | -0.030 | 0.000 | 0.000 | 0.032 |
| 89.8 | A | -0.0013 0.0221 0.0378 | 0.000 | 0.002 | 0.006 | 0.003 | 0.000 | 0.000 | 0.003 |
| 91.0 | A | -0.0205 -0.1136 0.0482 | 0.002 | 0.050 | 0.009 | -0.021 | -0.004 | 0.009 | 0.020 |
| 92.1 | A | 0.0102 -0.1066 0.0236 | 0.000 | 0.043 | 0.002 | -0.010 | 0.001 | -0.004 | 0.015 |
| 93.1 | A | 0.0234 -0.1044 0.0557 | 0.002 | 0.040 | 0.011 | -0.022 | 0.005 | -0.009 | 0.018 |
| 93.4 | A | -0.0076 -0.1353 0.0214 | 0.000 | 0.067 | 0.002 | -0.011 | -0.001 | 0.004 | 0.023 |
| 94.1 | A | -0.0059 0.0231 0.0469 | 0.000 | 0.002 | 0.008 | 0.004 | -0.001 | 0.000 | 0.003 |
| 95.2 | A | 0.0102 0.0675 -0.0319 | 0.000 | 0.016 | 0.004 | -0.008 | -0.001 | 0.002 | 0.007 |
| 95.3 | A | 0.0159 0.0747 -0.0470 | 0.001 | 0.020 | 0.008 | -0.012 | -0.003 | 0.004 | 0.009 |
| 96.5 | A | 0.0490 0.0781 -0.0972 | 0.008 | 0.021 | 0.033 | -0.026 | -0.016 | 0.013 | 0.021 |
| 98.1 | A | 0.0385 -0.0443 0.0180 | 0.005 | 0.007 | 0.001 | -0.003 | 0.002 | -0.006 | 0.004 |
| 98.7 | A | -0.0945 -0.0079 -0.0634 | 0.029 | 0.000 | 0.013 | 0.002 | 0.020 | 0.002 | 0.014 |
| 100.4 | A | 0.0474 -0.0254 -0.0352 | 0.007 | 0.002 | 0.004 | 0.003 | -0.005 | -0.004 | 0.004 |
| 101.3 | A | -0.0135 -0.0159 0.0722 | 0.001 | 0.001 | 0.016 | -0.004 | -0.003 | 0.001 | 0.006 |
| 103.3 | A | 0.0004 0.0406 0.0068 | 0.000 | 0.005 | 0.000 | 0.001 | 0.000 | 0.000 | 0.002 |
| 104.5 | A | -0.0345 -0.0222 0.0186 | 0.004 | 0.001 | 0.001 | -0.001 | -0.002 | 0.002 | 0.002 |
| 104.9 | A | 0.0020 0.0065 -0.0016 | 0.000 | 0.000 | 0.000 | 0.000 | 0.000 | 0.000 | 0.000 |
| 107.7 | A | 0.1315 0.2821 0.0449 | 0.048 | 0.220 | 0.006 | 0.035 | 0.016 | 0.103 | 0.091 |
| 109.0 | A | -0.0542 -0.1048 -0.0443 | 0.008 | 0.030 | 0.005 | 0.013 | 0.006 | 0.015 | 0.014 |
| 110.7 | A | -0.0113 -0.0272 -0.0018 | 0.000 | 0.002 | 0.000 | 0.000 | 0.000 | 0.001 | 0.001 |
| 116.7 | A | 0.0136 -0.0103 -0.0182 | 0.000 | 0.000 | 0.001 | 0.000 | -0.001 | 0.000 | 0.000 |
| 117.3 | A | -0.0161 0.0069 0.0085 | 0.001 | 0.000 | 0.000 | 0.000 | 0.000 | 0.000 | 0.000 |
| 122.7 | A | 0.0041 -0.0142 0.0087 | 0.000 | 0.000 | 0.000 | 0.000 | 0.000 | 0.000 | 0.000 |
| 126.4 | A | 0.0044 -0.0016 -0.0025 | 0.000 | 0.000 | 0.000 | 0.000 | 0.000 | 0.000 | 0.000 |
| 128.9 | A | -0.0185 -0.0202 -0.0106 | 0.001 | 0.001 | 0.000 | 0.000 | 0.000 | 0.001 | 0.001 |
| 129.2 | A | -0.0024 0.0042 0.0018 | 0.000 | 0.000 | 0.000 | 0.000 | 0.000 | 0.000 | 0.000 |
| 132.3 | A | 0.0115 -0.0080 0.0169 | 0.000 | 0.000 | 0.001 | 0.000 | 0.000 | 0.000 | 0.000 |
| 137.9 | A | -0.0099 -0.0069 -0.0104 | 0.000 | 0.000 | 0.000 | 0.000 | 0.000 | 0.000 | 0.000 |
| 143.8 | A | -0.0469 0.0459 0.0350 | 0.003 | 0.003 | 0.002 | 0.002 | -0.003 | -0.003 | 0.003 |
| 144.7 | A | -0.0262 0.0490 0.0012 | 0.001 | 0.004 | 0.000 | 0.000 | 0.000 | -0.002 | 0.002 |
| 144.9 | A | -0.0367 -0.0287 0.0370 | 0.002 | 0.001 | 0.002 | -0.002 | -0.002 | 0.002 | 0.002 |
| 145.9 | A | -0.0475 0.0806 0.0001 | 0.003 | 0.010 | 0.000 | 0.000 | 0.000 | -0.006 | 0.004 |
| 147.2 | A | 0.0358 0.0160 -0.0489 | 0.002 | 0.000 | 0.004 | -0.001 | -0.003 | 0.001 | 0.002 |
| 148.3 | A | -0.0156 -0.0212 0.0314 | 0.000 | 0.001 | 0.001 | -0.001 | -0.001 | 0.000 | 0.001 |
| 149.3 | A | 0.0047 0.0043 -0.0103 | 0.000 | 0.000 | 0.000 | 0.000 | 0.000 | 0.000 | 0.000 |
| 149.9 | A | 0.0427 0.0056 -0.0594 | 0.003 | 0.000 | 0.005 | 0.000 | -0.004 | 0.000 | 0.003 |
| 150.5 | A | 0.0099 0.0083 -0.0138 | 0.000 | 0.000 | 0.000 | 0.000 | 0.000 | 0.000 | 0.000 |
| 150.9 | A | 0.0168 0.0473 -0.0303 | 0.000 | 0.003 | 0.001 | -0.002 | -0.001 | 0.001 | 0.002 |
| 151.3 | A | 0.0642 -0.0369 -0.0582 | 0.006 | 0.002 | 0.005 | 0.003 | -0.005 | -0.003 | 0.004 |
| 152.6 | A | -0.0122 -0.0021 0.0107 | 0.000 | 0.000 | 0.000 | 0.000 | 0.000 | 0.000 | 0.000 |
| 153.0 | A | 0.0940 -0.0078 -0.0799 | 0.012 | 0.000 | 0.009 | 0.001 | -0.010 | -0.001 | 0.007 |
| 153.5 | A | 0.0694 -0.0199 -0.0761 | 0.007 | 0.001 | 0.008 | 0.002 | -0.007 | -0.002 | 0.005 |
| 153.9 | A | 0.1092 -0.0281 -0.0676 | 0.016 | 0.001 | 0.006 | 0.003 | -0.010 | -0.004 | 0.008 |
| 154.0 | A | -0.0614 0.0044 0.0701 | 0.005 | 0.000 | 0.007 | 0.000 | -0.006 | 0.000 | 0.004 |
| 154.7 | A | 0.0058 -0.0147 -0.0042 | 0.000 | 0.000 | 0.000 | 0.000 | 0.000 | 0.000 | 0.000 |
| 155.0 | A | -0.0139 0.0481 -0.0225 | 0.000 | 0.003 | 0.001 | -0.001 | 0.000 | -0.001 | 0.001 |
| 156.4 | A | 0.0132 -0.2739 0.1014 | 0.000 | 0.098 | 0.013 | -0.036 | 0.002 | -0.005 | 0.037 |
| 158.9 | A | -0.0057 0.0063 -0.0067 | 0.000 | 0.000 | 0.000 | 0.000 | 0.000 | 0.000 | 0.000 |
| 159.2 | A | 0.0307 -0.0377 -0.0154 | 0.001 | 0.002 | 0.000 | 0.001 | -0.001 | -0.001 | 0.001 |
| 159.9 | A | 0.0299 0.0369 -0.0313 | 0.001 | 0.002 | 0.001 | -0.001 | -0.001 | 0.001 | 0.001 |
| 160.0 | A | 0.0512 -0.0411 -0.0288 | 0.003 | 0.002 | 0.001 | 0.001 | -0.002 | -0.003 | 0.002 |
| 160.5 | A | 0.0877 -0.0255 -0.0832 | 0.010 | 0.001 | 0.009 | 0.003 | -0.009 | -0.003 | 0.006 |
| 160.8 | A | -0.0094 0.0070 0.0090 | 0.000 | 0.000 | 0.000 | 0.000 | 0.000 | 0.000 | 0.000 |
| 161.9 | A | -0.0012 0.0016 -0.0001 | 0.000 | 0.000 | 0.000 | 0.000 | 0.000 | 0.000 | 0.000 |
| 167.7 | A | -0.0052 -0.0602 0.0191 | 0.000 | 0.004 | 0.000 | -0.001 | 0.000 | 0.000 | 0.002 |
| 168.7 | A | -0.0012 0.0144 -0.0033 | 0.000 | 0.000 | 0.000 | 0.000 | 0.000 | 0.000 | 0.000 |
| 176.0 | A | 0.0061 0.0096 0.0068 | 0.000 | 0.000 | 0.000 | 0.000 | 0.000 | 0.000 | 0.000 |
| 177.4 | A | 0.0132 0.0068 0.0135 | 0.000 | 0.000 | 0.000 | 0.000 | 0.000 | 0.000 | 0.000 |
| 177.8 | A | -0.0043 0.0075 -0.0016 | 0.000 | 0.000 | 0.000 | 0.000 | 0.000 | 0.000 | 0.000 |
| 178.3 | A | 0.0126 0.0060 0.0109 | 0.000 | 0.000 | 0.000 | 0.000 | 0.000 | 0.000 | 0.000 |
| 181.0 | A | 0.0152 0.0100 0.0049 | 0.000 | 0.000 | 0.000 | 0.000 | 0.000 | 0.000 | 0.000 |
| 181.7 | A | 0.0097 0.0099 0.0284 | 0.000 | 0.000 | 0.001 | 0.000 | 0.000 | 0.000 | 0.000 |
| 183.6 | A | 0.0075 0.0136 0.0206 | 0.000 | 0.000 | 0.000 | 0.000 | 0.000 | 0.000 | 0.000 |
| 184.0 | A | -0.0122 0.0008 -0.0101 | 0.000 | 0.000 | 0.000 | 0.000 | 0.000 | 0.000 | 0.000 |
| 187.5 | A | 0.0017 0.0088 -0.0025 | 0.000 | 0.000 | 0.000 | 0.000 | 0.000 | 0.000 | 0.000 |
| 194.9 | A | 0.0029 -0.0132 0.0082 | 0.000 | 0.000 | 0.000 | 0.000 | 0.000 | 0.000 | 0.000 |
| 199.9 | A | -0.0337 0.0134 -0.0171 | 0.001 | 0.000 | 0.000 | 0.000 | 0.000 | 0.000 | 0.000 |
| 200.6 | A | 0.0198 0.0119 0.0151 | 0.000 | 0.000 | 0.000 | 0.000 | 0.000 | 0.000 | 0.000 |
| 201.1 | A | 0.0019 0.0068 0.0057 | 0.000 | 0.000 | 0.000 | 0.000 | 0.000 | 0.000 | 0.000 |
| 202.2 | A | 0.0278 0.0251 0.0227 | 0.001 | 0.000 | 0.000 | 0.000 | 0.000 | 0.001 | 0.001 |
| 205.5 | A | 0.0105 0.0031 0.0075 | 0.000 | 0.000 | 0.000 | 0.000 | 0.000 | 0.000 | 0.000 |
| 206.5 | A | 0.0172 -0.0029 0.0136 | 0.000 | 0.000 | 0.000 | 0.000 | 0.000 | 0.000 | 0.000 |
| 207.8 | A | -0.0256 0.0164 -0.0358 | 0.000 | 0.000 | 0.001 | 0.000 | 0.001 | 0.000 | 0.001 |
| 208.7 | A | -0.0120 -0.0204 0.0053 | 0.000 | 0.000 | 0.000 | 0.000 | 0.000 | 0.000 | 0.000 |
| 213.2 | A | 0.0056 -0.0073 -0.0011 | 0.000 | 0.000 | 0.000 | 0.000 | 0.000 | 0.000 | 0.000 |
| 215.6 | A | -0.0404 -0.0010 -0.0003 | 0.001 | 0.000 | 0.000 | 0.000 | 0.000 | 0.000 | 0.000 |
| 216.0 | A | 0.0256 0.0419 0.0373 | 0.000 | 0.001 | 0.001 | 0.001 | 0.001 | 0.001 | 0.001 |
| 216.9 | A | -0.0105 -0.0506 0.0157 | 0.000 | 0.002 | 0.000 | -0.001 | 0.000 | 0.000 | 0.001 |
| 219.5 | A | 0.0218 0.0444 0.0156 | 0.000 | 0.001 | 0.000 | 0.000 | 0.000 | 0.001 | 0.001 |
| 232.4 | A | 0.0377 -0.0011 0.0360 | 0.001 | 0.000 | 0.001 | 0.000 | 0.001 | 0.000 | 0.001 |
| 232.8 | A | -0.0249 0.0061 0.0016 | 0.000 | 0.000 | 0.000 | 0.000 | 0.000 | 0.000 | 0.000 |
| 234.0 | A | -0.0300 -0.0041 -0.0100 | 0.001 | 0.000 | 0.000 | 0.000 | 0.000 | 0.000 | 0.000 |
| 234.7 | A | -0.0077 -0.0090 0.0220 | 0.000 | 0.000 | 0.000 | 0.000 | 0.000 | 0.000 | 0.000 |
| 236.9 | A | 0.0920 0.0256 0.0867 | 0.005 | 0.000 | 0.004 | 0.001 | 0.005 | 0.001 | 0.003 |
| 238.3 | A | 0.0233 -0.0128 -0.0198 | 0.000 | 0.000 | 0.000 | 0.000 | 0.000 | 0.000 | 0.000 |
| 239.0 | A | -0.0083 -0.0004 -0.0233 | 0.000 | 0.000 | 0.000 | 0.000 | 0.000 | 0.000 | 0.000 |
| 242.6 | A | -0.0322 -0.0347 -0.0147 | 0.001 | 0.001 | 0.000 | 0.000 | 0.000 | 0.001 | 0.000 |
| 244.7 | A | 0.2634 0.0982 0.2709 | 0.037 | 0.005 | 0.039 | 0.014 | 0.038 | 0.014 | 0.027 |
| 251.2 | A | 0.0010 -0.0040 0.0107 | 0.000 | 0.000 | 0.000 | 0.000 | 0.000 | 0.000 | 0.000 |
| 252.3 | A | -0.1079 -0.0207 -0.1355 | 0.006 | 0.000 | 0.009 | 0.001 | 0.007 | 0.001 | 0.005 |
| 253.6 | A | -0.8037 -0.3302 -0.8177 | 0.322 | 0.054 | 0.334 | 0.135 | 0.328 | 0.132 | 0.237 |
| 253.8 | A | -0.3713 -0.1603 -0.4142 | 0.069 | 0.013 | 0.085 | 0.033 | 0.077 | 0.030 | 0.056 |
| 254.4 | A | -0.4041 -0.1791 -0.4207 | 0.081 | 0.016 | 0.088 | 0.037 | 0.084 | 0.036 | 0.062 |
| 254.7 | A | -0.2243 -0.0845 -0.1983 | 0.025 | 0.004 | 0.019 | 0.008 | 0.022 | 0.009 | 0.016 |
| 259.5 | A | -0.0704 -0.0686 -0.0850 | 0.002 | 0.002 | 0.003 | 0.003 | 0.003 | 0.002 | 0.003 |
| 260.8 | A | 0.0644 0.0267 0.0807 | 0.002 | 0.000 | 0.003 | 0.001 | 0.002 | 0.001 | 0.002 |
| 261.4 | A | 0.0237 -0.0205 -0.0080 | 0.000 | 0.000 | 0.000 | 0.000 | 0.000 | 0.000 | 0.000 |
| 262.1 | A | -0.1845 -0.0797 -0.1885 | 0.016 | 0.003 | 0.017 | 0.007 | 0.016 | 0.007 | 0.012 |
| 262.9 | A | -0.0237 0.0305 -0.0345 | 0.000 | 0.000 | 0.001 | 0.000 | 0.000 | 0.000 | 0.000 |
| 265.2 | A | 0.0737 -0.0009 0.0522 | 0.002 | 0.000 | 0.001 | 0.000 | 0.002 | 0.000 | 0.001 |
| 265.6 | A | 0.0288 0.0199 0.0170 | 0.000 | 0.000 | 0.000 | 0.000 | 0.000 | 0.000 | 0.000 |
| 266.4 | A | -0.0696 -0.0104 -0.0501 | 0.002 | 0.000 | 0.001 | 0.000 | 0.002 | 0.000 | 0.001 |
| 267.3 | A | 0.0079 0.0227 0.0340 | 0.000 | 0.000 | 0.001 | 0.000 | 0.000 | 0.000 | 0.000 |
| 270.1 | A | -0.0012 0.0112 -0.0004 | 0.000 | 0.000 | 0.000 | 0.000 | 0.000 | 0.000 | 0.000 |
| 277.3 | A | 0.0202 0.0591 0.0370 | 0.000 | 0.001 | 0.001 | 0.001 | 0.000 | 0.000 | 0.001 |
| 279.1 | A | 0.0425 0.0931 -0.0327 | 0.001 | 0.004 | 0.000 | -0.001 | -0.001 | 0.002 | 0.002 |
| 279.8 | A | -0.0368 -0.0476 0.0441 | 0.001 | 0.001 | 0.001 | -0.001 | -0.001 | 0.001 | 0.001 |
| 282.3 | A | -0.0579 0.0438 -0.0346 | 0.001 | 0.001 | 0.000 | -0.001 | 0.001 | -0.001 | 0.001 |
| 287.2 | A | -0.0505 -0.0225 0.0702 | 0.001 | 0.000 | 0.002 | -0.001 | -0.001 | 0.000 | 0.001 |
| 288.7 | A | 0.0182 0.0088 -0.0620 | 0.000 | 0.000 | 0.001 | 0.000 | 0.000 | 0.000 | 0.001 |
| 290.3 | A | 0.1612 0.0975 -0.1770 | 0.010 | 0.004 | 0.012 | -0.007 | -0.011 | 0.006 | 0.008 |
| 291.8 | A | -0.0801 -0.0020 0.0579 | 0.002 | 0.000 | 0.001 | 0.000 | -0.002 | 0.000 | 0.001 |
| 295.5 | A | -0.6630 0.2314 0.5434 | 0.162 | 0.020 | 0.109 | 0.046 | -0.132 | -0.056 | 0.097 |
| 296.5 | A | -0.3605 0.1607 0.2939 | 0.047 | 0.009 | 0.032 | 0.017 | -0.039 | -0.021 | 0.029 |
| 298.2 | A | 0.0111 0.4759 -0.1945 | 0.000 | 0.082 | 0.014 | -0.033 | -0.001 | 0.002 | 0.032 |
| 298.8 | A | 0.0492 -0.7342 0.2367 | 0.001 | 0.194 | 0.020 | -0.062 | 0.004 | -0.013 | 0.072 |
| 299.4 | A | -0.1000 0.1196 0.0704 | 0.004 | 0.005 | 0.002 | 0.003 | -0.003 | -0.004 | 0.003 |
| 301.1 | A | -0.0768 0.1671 -0.0465 | 0.002 | 0.010 | 0.001 | -0.003 | 0.001 | -0.005 | 0.004 |
| 302.4 | A | 0.1063 0.3455 -0.2761 | 0.004 | 0.042 | 0.027 | -0.033 | -0.010 | 0.013 | 0.024 |
| 304.8 | A | -0.1011 0.0276 0.0870 | 0.004 | 0.000 | 0.003 | 0.001 | -0.003 | -0.001 | 0.002 |
| 305.7 | A | 0.0043 0.2567 -0.0732 | 0.000 | 0.023 | 0.002 | -0.006 | 0.000 | 0.000 | 0.008 |
| 308.3 | A | -0.0246 0.0189 0.0415 | 0.000 | 0.000 | 0.001 | 0.000 | 0.000 | 0.000 | 0.000 |
| 309.0 | A | -0.0244 -0.0477 -0.0280 | 0.000 | 0.001 | 0.000 | 0.000 | 0.000 | 0.000 | 0.000 |
| 311.0 | A | 0.0041 0.0109 0.0160 | 0.000 | 0.000 | 0.000 | 0.000 | 0.000 | 0.000 | 0.000 |
| 321.3 | A | 0.0027 -0.0811 0.0234 | 0.000 | 0.002 | 0.000 | -0.001 | 0.000 | 0.000 | 0.001 |
| 324.5 | A | 0.0049 -0.0241 0.0122 | 0.000 | 0.000 | 0.000 | 0.000 | 0.000 | 0.000 | 0.000 |

With ε∞, the static permittivity is:

```
 9.176  -0.493  -0.587
-0.493   9.742  -0.274
-0.587  -0.274   9.049
```

Its principal values are 8.32, 9.62 and 10.03, with a mean of 9.32, of which the lattice gives 67%. It is the value at fixed cell shape, harmonic and at 0 K.

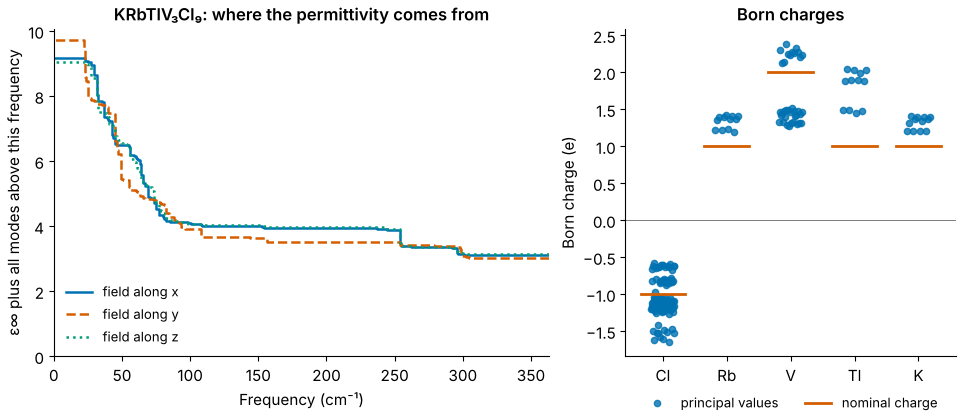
Left: the diagonal entries of the permittivity of ordering F1-355 (P1), as ε∞ plus what each real polar mode adds, summed from the highest mode down, so that they reach the static values at zero frequency. Right: the three principal values of the Born charge of each site, by element.

#### Longitudinal modes

A long longitudinal wave of polarisation carries its own field, which stiffens it. For a wave along the unit vector q, the dynamical matrix gains 4π(e²/4πε₀) (q·p)(q·p)′/(V q·ε∞·q) between any two polar modes. The table has the polar modes' frequencies in cm⁻¹, in order, without that field and for waves along each axis. A row needn't be one mode throughout, since the field mixes them.

| No field | q along x | q along y | q along z |
| --- | --- | --- | --- |
| 22.0 | 22.1 | 22.1 | 22.1 |
| 22.7 | 22.8 | 23.4 | 22.7 |
| 24.0 | 24.0 | 24.1 | 24.0 |
| 24.9 | 24.9 | 26.0 | 25.0 |
| 27.4 | 27.5 | 27.5 | 27.8 |
| 29.0 | 29.0 | 29.0 | 29.0 |
| 29.7 | 29.9 | 29.7 | 29.7 |
| 32.0 | 32.2 | 32.2 | 32.1 |
| 32.3 | 33.3 | 32.3 | 33.9 |
| 35.4 | 35.5 | 35.5 | 35.5 |
| 36.8 | 37.7 | 36.8 | 36.8 |
| 38.9 | 39.0 | 38.9 | 39.0 |
| 39.9 | 40.0 | 40.2 | 39.9 |
| 40.5 | 40.6 | 40.5 | 41.0 |
| 42.4 | 43.0 | 42.4 | 42.5 |
| 43.1 | 43.7 | 43.1 | 43.4 |
| 44.5 | 44.6 | 44.6 | 44.7 |
| 45.0 | 45.8 | 45.7 | 45.5 |
| 46.3 | 46.6 | 46.9 | 46.3 |
| 47.4 | 47.5 | 47.9 | 47.8 |
| 49.6 | 49.6 | 50.6 | 49.9 |
| 50.6 | 50.6 | 52.9 | 50.7 |
| 53.5 | 53.5 | 53.5 | 53.6 |
| 55.4 | 55.4 | 55.7 | 55.4 |
| 55.7 | 56.6 | 58.0 | 57.0 |
| 59.0 | 59.0 | 59.3 | 59.2 |
| 60.5 | 60.7 | 60.6 | 60.9 |
| 61.3 | 61.4 | 61.7 | 61.5 |
| 62.0 | 62.1 | 62.0 | 62.1 |
| 63.2 | 63.3 | 63.6 | 63.5 |
| 63.6 | 64.5 | 64.2 | 64.9 |
| 65.3 | 65.4 | 65.3 | 65.3 |
| 65.8 | 66.5 | 66.3 | 66.5 |
| 66.5 | 66.6 | 66.5 | 66.6 |
| 67.2 | 67.6 | 67.9 | 67.4 |
| 68.9 | 70.3 | 68.9 | 69.3 |
| 70.5 | 71.1 | 70.5 | 70.5 |
| 72.0 | 72.3 | 72.0 | 72.3 |
| 73.3 | 73.3 | 73.3 | 73.3 |
| 73.4 | 73.9 | 73.4 | 74.2 |
| 74.9 | 76.2 | 75.2 | 76.1 |
| 77.3 | 78.0 | 77.4 | 77.9 |
| 78.0 | 78.2 | 78.0 | 78.2 |
| 78.2 | 78.8 | 78.2 | 78.9 |
| 78.9 | 79.7 | 79.1 | 79.2 |
| 80.4 | 80.6 | 80.5 | 80.7 |
| 81.0 | 82.0 | 81.1 | 82.4 |
| 82.4 | 84.6 | 83.5 | 84.0 |
| 84.8 | 85.1 | 85.4 | 85.3 |
| 85.4 | 86.9 | 86.4 | 86.8 |
| 87.0 | 88.4 | 87.0 | 87.8 |
| 88.4 | 89.3 | 89.3 | 89.2 |
| 89.8 | 89.8 | 89.8 | 90.2 |
| 91.0 | 91.1 | 91.4 | 91.4 |
| 92.1 | 92.1 | 92.4 | 92.1 |
| 93.1 | 93.2 | 93.2 | 93.3 |
| 93.4 | 93.4 | 94.1 | 93.5 |
| 94.1 | 94.1 | 94.7 | 94.3 |
| 95.2 | 95.2 | 95.2 | 95.2 |
| 95.3 | 95.3 | 96.1 | 95.5 |
| 96.5 | 96.7 | 97.7 | 97.5 |
| 98.1 | 98.2 | 98.7 | 98.2 |
| 98.7 | 99.5 | 98.9 | 99.3 |
| 100.4 | 100.7 | 100.4 | 100.5 |
| 101.3 | 101.3 | 101.3 | 102.1 |
| 103.3 | 103.3 | 103.4 | 103.3 |
| 104.5 | 104.6 | 104.5 | 104.6 |
| 104.9 | 104.9 | 104.9 | 104.9 |
| 107.7 | 108.6 | 108.8 | 107.8 |
| 109.0 | 109.6 | 110.7 | 109.2 |
| 110.7 | 110.8 | 114.8 | 110.7 |
| 116.7 | 116.7 | 116.8 | 116.7 |
| 117.3 | 117.3 | 117.3 | 117.3 |
| 122.7 | 122.7 | 122.7 | 122.7 |
| 126.4 | 126.4 | 126.4 | 126.4 |
| 128.9 | 128.9 | 128.9 | 128.9 |
| 129.2 | 129.2 | 129.2 | 129.2 |
| 132.3 | 132.3 | 132.3 | 132.3 |
| 137.9 | 137.9 | 137.9 | 137.9 |
| 143.8 | 143.9 | 143.9 | 143.8 |
| 144.7 | 144.7 | 144.8 | 144.7 |
| 144.9 | 145.0 | 145.0 | 145.0 |
| 145.9 | 146.0 | 146.1 | 145.9 |
| 147.2 | 147.2 | 147.2 | 147.2 |
| 148.3 | 148.3 | 148.3 | 148.3 |
| 149.3 | 149.3 | 149.3 | 149.3 |
| 149.9 | 149.9 | 149.9 | 150.0 |
| 150.5 | 150.6 | 150.6 | 150.6 |
| 150.9 | 150.9 | 150.9 | 150.9 |
| 151.3 | 151.4 | 151.3 | 151.3 |
| 152.6 | 152.6 | 152.6 | 152.6 |
| 153.0 | 153.2 | 153.0 | 153.1 |
| 153.5 | 153.6 | 153.5 | 153.6 |
| 153.9 | 154.0 | 153.9 | 153.9 |
| 154.0 | 154.6 | 154.0 | 154.3 |
| 154.7 | 154.7 | 154.7 | 154.7 |
| 155.0 | 155.0 | 155.1 | 155.0 |
| 156.4 | 156.4 | 158.8 | 156.8 |
| 158.9 | 158.9 | 158.9 | 158.9 |
| 159.2 | 159.2 | 159.4 | 159.2 |
| 159.9 | 159.9 | 159.9 | 159.9 |
| 160.0 | 160.0 | 160.3 | 160.0 |
| 160.5 | 160.7 | 160.6 | 160.7 |
| 160.8 | 160.8 | 160.8 | 160.8 |
| 161.9 | 161.9 | 161.9 | 161.9 |
| 167.7 | 167.7 | 167.8 | 167.7 |
| 168.7 | 168.7 | 168.7 | 168.7 |
| 176.0 | 176.0 | 176.0 | 176.0 |
| 177.4 | 177.4 | 177.4 | 177.4 |
| 177.8 | 177.8 | 177.8 | 177.8 |
| 178.3 | 178.3 | 178.3 | 178.3 |
| 181.0 | 181.0 | 181.0 | 181.0 |
| 181.7 | 181.7 | 181.7 | 181.7 |
| 183.6 | 183.6 | 183.6 | 183.6 |
| 184.0 | 184.1 | 184.0 | 184.1 |
| 187.5 | 187.5 | 187.5 | 187.5 |
| 194.9 | 194.9 | 194.9 | 194.9 |
| 199.9 | 199.9 | 199.9 | 199.9 |
| 200.6 | 200.6 | 200.6 | 200.6 |
| 201.1 | 201.1 | 201.1 | 201.1 |
| 202.2 | 202.2 | 202.2 | 202.2 |
| 205.5 | 205.5 | 205.5 | 205.5 |
| 206.5 | 206.5 | 206.5 | 206.5 |
| 207.8 | 207.8 | 207.8 | 207.9 |
| 208.7 | 208.7 | 208.7 | 208.7 |
| 213.2 | 213.2 | 213.2 | 213.2 |
| 215.6 | 215.6 | 215.6 | 215.6 |
| 216.0 | 216.0 | 216.1 | 216.0 |
| 216.9 | 216.9 | 216.9 | 216.9 |
| 219.5 | 219.5 | 219.5 | 219.5 |
| 232.4 | 232.4 | 232.4 | 232.4 |
| 232.8 | 232.8 | 232.8 | 232.8 |
| 234.0 | 234.0 | 234.0 | 234.0 |
| 234.7 | 234.7 | 234.7 | 234.7 |
| 236.9 | 236.9 | 236.9 | 236.9 |
| 238.3 | 238.3 | 238.3 | 238.3 |
| 239.0 | 239.0 | 239.0 | 239.0 |
| 242.6 | 242.6 | 242.6 | 242.6 |
| 244.7 | 245.1 | 244.8 | 245.1 |
| 251.2 | 251.2 | 251.2 | 251.2 |
| 252.3 | 252.3 | 252.3 | 252.3 |
| 253.6 | 253.8 | 253.8 | 253.8 |
| 253.8 | 254.2 | 254.2 | 254.2 |
| 254.4 | 254.6 | 254.6 | 254.6 |
| 254.7 | 259.4 | 256.5 | 259.4 |
| 259.5 | 260.7 | 259.6 | 260.7 |
| 260.8 | 261.3 | 260.8 | 261.4 |
| 261.4 | 261.6 | 261.4 | 261.7 |
| 262.1 | 262.9 | 262.2 | 262.9 |
| 262.9 | 265.0 | 262.9 | 265.1 |
| 265.2 | 265.6 | 265.2 | 265.6 |
| 265.6 | 266.3 | 265.6 | 266.3 |
| 266.4 | 267.3 | 266.4 | 267.3 |
| 267.3 | 270.1 | 267.3 | 270.1 |
| 270.1 | 270.5 | 270.1 | 271.4 |
| 277.3 | 277.4 | 277.4 | 277.4 |
| 279.1 | 279.1 | 279.2 | 279.1 |
| 279.8 | 279.8 | 279.8 | 279.9 |
| 282.3 | 282.3 | 282.3 | 282.3 |
| 287.2 | 287.2 | 287.2 | 287.3 |
| 288.7 | 288.7 | 288.7 | 288.7 |
| 290.3 | 290.5 | 290.4 | 290.6 |
| 291.8 | 291.8 | 291.8 | 291.8 |
| 295.5 | 296.2 | 295.6 | 296.2 |
| 296.5 | 298.2 | 296.5 | 297.8 |
| 298.2 | 298.8 | 298.3 | 298.5 |
| 298.8 | 299.3 | 299.4 | 299.4 |
| 299.4 | 301.1 | 301.0 | 301.1 |
| 301.1 | 302.3 | 301.9 | 301.5 |
| 302.4 | 304.6 | 304.8 | 304.7 |
| 304.8 | 305.7 | 305.2 | 305.6 |
| 305.7 | 308.2 | 308.3 | 308.2 |
| 308.3 | 308.9 | 308.9 | 308.9 |
| 309.0 | 311.0 | 311.0 | 311.0 |
| 311.0 | 314.5 | 319.7 | 315.3 |
| 321.3 | 321.3 | 322.8 | 321.4 |
| 324.5 | 324.5 | 324.6 | 324.5 |

The Lyddane–Sachs–Teller relation checks the bookkeeping: the product of the squared frequencies with the field, over that without it, has to equal ε(0)/ε∞ along q. Along x the product is 2.937, and 9.176/3.125 = 2.937. Along y the product is 3.230, and 9.742/3.016 = 3.230. Along z the product is 2.886, and 9.049/3.135 = 2.886.

Over all directions the highest polar vibration reaches 325 cm⁻¹, against 324 without the field.

#### Error bars

The response was calculated again on the same structure on a mesh of 2×2×1, to see how much rests on the k-points. That run printed:

```
  ε∞ (high-frequency dielectric tensor):
        3.115356     0.052042     0.140036
        0.052040     3.012486     0.050731
        0.140036     0.050733     3.116215
  Born effective charges Z* (e; rows j = field, columns β = displacement):
    site 0:
        -1.04035    0.11667   -0.06043
         0.09924   -1.03421   -0.16387
        -0.08114   -0.13092   -1.06549
    site 1:
        -1.12158    0.11921   -0.14622
         0.16051   -0.93602   -0.19477
        -0.12823   -0.21820   -0.96653
    site 2:
        -1.04803    0.13860   -0.11272
         0.12882   -1.03386   -0.39854
        -0.12588   -0.39624   -1.15744
    site 3:
        -1.15994   -0.02413   -0.02201
        -0.02224   -1.07876   -0.01701
         0.01301    0.00199   -1.03973
    site 4:
        -0.92818   -0.30772   -0.28793
        -0.29238   -1.44747   -0.02451
        -0.30823   -0.04338   -0.92111
    site 5:
        -1.04025   -0.05471   -0.05480
        -0.07455   -1.15136   -0.01036
        -0.03533    0.02024   -1.01736
    site 6:
        -0.91489   -0.02002   -0.17709
        -0.00712   -1.16059    0.09392
        -0.16806    0.06513   -1.04906
    site 7:
        -1.06396   -0.16946    0.03484
        -0.17209   -0.71331    0.02601
        -0.01263   -0.00242   -1.24609
    site 8:
        -1.15063    0.01967   -0.02476
         0.04415   -1.06625   -0.01021
         0.01165   -0.01630   -1.05891
    site 9:
        -0.92923    0.02664   -0.37070
         0.02184   -1.16269    0.22393
        -0.36043    0.22078   -1.14760
    site 10:
        -1.05540   -0.00619   -0.00218
        -0.01401   -1.03527   -0.00578
         0.00184   -0.00810   -1.41472
    site 11:
        -1.41641   -0.30085    0.02182
        -0.28732   -0.73875    0.01994
         0.03054    0.02016   -1.09180
    site 12:
        -0.99749    0.10249   -0.06258
         0.10809   -1.01431   -0.14717
        -0.11254   -0.11942   -1.10048
    site 13:
        -1.12457    0.06803   -0.08035
         0.10248   -1.01229   -0.10179
        -0.07364   -0.11341   -0.98301
    site 14:
        -0.99118    0.13138   -0.08939
         0.13351   -1.05821   -0.43542
        -0.10208   -0.45398   -1.19768
    site 15:
        -1.13753   -0.08227   -0.02179
        -0.10392   -0.88542    0.08185
         0.00522    0.06531   -1.13510
    site 16:
        -0.84277   -0.13028   -0.23854
        -0.14766   -1.18374    0.06387
        -0.23599    0.09832   -0.94323
    site 17:
        -0.98699   -0.06634   -0.15960
        -0.12740   -1.16568   -0.00164
        -0.16557    0.01531   -0.96987
    site 18:
        -0.91725    0.03920   -0.38550
         0.02550   -1.16274    0.26760
        -0.40076    0.27054   -1.18617
    site 19:
        -0.97674   -0.10114   -0.00814
        -0.11174   -0.86136    0.00723
        -0.00236   -0.01555   -1.48824
    site 20:
        -1.14021    0.13601   -0.14820
         0.15922   -0.91097   -0.23469
        -0.12130   -0.24463   -1.00243
    site 21:
        -0.92067    0.01222   -0.14652
         0.01261   -1.11484    0.06880
        -0.15455    0.02905   -1.09088
    site 22:
        -1.12830   -0.03344    0.02937
        -0.03357   -0.87570   -0.01892
        -0.02943   -0.00161   -1.20480
    site 23:
        -1.12189   -0.12751    0.00718
        -0.10127   -0.86335   -0.06484
         0.03261   -0.03517   -1.14191
    site 24:
        -1.09758    0.04842   -0.02768
         0.00924   -1.03138   -0.17611
        -0.03554   -0.17355   -1.02817
    site 25:
        -1.39796    0.22539   -0.19008
         0.23907   -0.91812   -0.18831
        -0.17368   -0.16288   -0.89342
    site 26:
        -1.14021    0.05518   -0.01205
         0.00776   -0.99195   -0.15273
        -0.03349   -0.15857   -1.02000
    site 27:
        -1.16927   -0.21801   -0.00950
        -0.22858   -0.71683   -0.00497
         0.03861    0.01365   -1.11157
    site 28:
        -0.92691   -0.31001   -0.27760
        -0.30414   -1.47177   -0.02382
        -0.26032   -0.04036   -0.87758
    site 29:
        -0.93538   -0.10667   -0.14141
        -0.10434   -1.16666   -0.00908
        -0.12789    0.04000   -1.00388
    site 30:
        -0.99326   -0.07496   -0.18139
        -0.03742   -1.12541    0.09248
        -0.19110    0.09130   -1.00296
    site 31:
        -1.10016   -0.17823    0.01973
        -0.18351   -0.74863   -0.00164
        -0.00693   -0.01182   -1.15951
    site 32:
        -1.37910    0.19486   -0.13054
         0.16059   -0.95006   -0.06841
        -0.10969   -0.07935   -1.04611
    site 33:
        -1.02907   -0.07710   -0.14638
        -0.02417   -1.06865    0.10948
        -0.16091    0.09292   -1.00307
    site 34:
        -1.09362   -0.18189    0.02561
        -0.18173   -0.68566   -0.01413
        -0.00685   -0.01295   -1.23218
    site 35:
        -1.41016   -0.30699    0.00039
        -0.30129   -0.73111    0.00949
         0.01852    0.00483   -1.09097
    site 36:
         1.35562   -0.02399   -0.04188
        -0.06647    1.34254   -0.07864
        -0.02688   -0.02767    1.27824
    site 37:
         1.30827   -0.04888   -0.07198
        -0.07259    1.36399   -0.07380
        -0.05417   -0.03159    1.37958
    site 38:
         1.29930   -0.01345   -0.07103
        -0.05677    1.34567   -0.06327
        -0.05829   -0.01320    1.37540
    site 39:
         1.33320    0.00284   -0.06423
         0.03971    1.40050    0.03963
        -0.08282   -0.00862    1.24067
    site 40:
         1.72752    0.18022    0.42428
         0.14957    1.54861    0.16983
         0.45974    0.20454    1.81406
    site 41:
         1.72475    0.10360    0.33843
         0.10653    1.45774    0.10624
         0.31585    0.09841    1.81080
    site 42:
         1.75528    0.13120    0.37021
         0.12671    1.53986    0.14998
         0.37918    0.14512    1.66086
    site 43:
         1.89507    0.13992    0.45223
         0.11307    1.49102    0.17967
         0.43354    0.19408    1.89367
    site 44:
         1.67178    0.12271    0.44675
         0.09982    1.47812    0.02242
         0.45883    0.04700    1.88248
    site 45:
         1.69286    0.08522    0.35502
         0.10109    1.45477    0.28037
         0.39197    0.26330    1.83934
    site 46:
         1.72531    0.15975    0.44453
         0.15667    1.54513    0.09761
         0.44532    0.10167    1.83989
    site 47:
         1.78060    0.12494    0.35402
         0.11199    1.43892    0.20653
         0.38460    0.23935    1.84894
    site 48:
         1.90458    0.22184    0.42252
         0.21803    1.52684    0.17578
         0.39311    0.17103    1.74514
    site 49:
         1.93488    0.19885    0.36879
         0.22012    1.37669    0.14205
         0.33712    0.12112    1.74511
    site 50:
         1.71068    0.17996    0.39036
         0.21470    1.44581    0.14709
         0.36880    0.11436    1.80424
    site 51:
         1.81619    0.20357    0.35242
         0.20245    1.39839    0.13641
         0.35492    0.14751    1.80031
    site 52:
         1.74382    0.02242   -0.16226
         0.08629    2.03317    0.07176
        -0.20564   -0.00942    1.64086
    site 53:
         1.76532    0.03085   -0.18442
         0.10819    2.01827    0.08916
        -0.19077    0.01703    1.65128
    site 54:
         1.72133   -0.15085   -0.13364
        -0.21757    1.77411   -0.20682
        -0.10064   -0.13568    1.85102
    site 55:
         1.72018   -0.15629   -0.12904
        -0.21133    1.88437   -0.18912
        -0.11403   -0.13689    1.79421
    site 56:
         1.32393   -0.00975   -0.08727
         0.03484    1.32518    0.00095
        -0.09483   -0.03606    1.28909
    site 57:
         1.34856   -0.03028   -0.06810
        -0.06294    1.30791   -0.08235
        -0.05914   -0.04697    1.32228
    site 58:
         1.25667   -0.04040   -0.05595
        -0.00927    1.38718    0.03267
        -0.07331   -0.01557    1.30022
    site 59:
         1.31142    0.00994   -0.07263
         0.05501    1.38858    0.04999
        -0.08994   -0.01359    1.28138
  Z* charge neutrality: 1.931e-3 e pre-enforcement
```

Its mean ε∞ is 3.0814, and its Born charges differ from the first run's by at most 0.003 e. Our DFT code warns that this run's mesh is coarse for a field.

The mean of ε∞ is 3.09 ± 0.02. Worked out again, it changes by 0.011 with the field's response from the other k-mesh.

The mean static permittivity is 9.32 ± 0.03. Worked out again, it changes by 0.023 with every frequency raised by 0.12%, as the tests moved the first frozen mode, with its noise added in quadrature; by 0.013 with the field's response from the other k-mesh. In quadrature those give 0.026.

The error bars are numerical, and rounded up. They leave out the functional's own error, which is usually the larger, and all effects of temperature.

Weighted over these orderings, which stand for 94% of the polymorph, the mean of ε∞ is 3.09 ± 0.02, with a spread among them of 0.00, and that of the static permittivity is 9.2 ± 0.1, with a spread among them of 0.0.

```
Our DFT code, HSE06 with spin, ε∞ and the Born charges: 60 atoms (P1 at rest), 2×2×1 k-points, 500 eV, 7.9 min on one NVIDIA H100 GPU
Our DFT code, HSE06 with spin, ε∞ and the Born charges on the finer mesh: 60 atoms (P1 at rest), 3×2×2 k-points, 500 eV, 19.2 min on one NVIDIA H100 GPU
Our DFT code, HSE06 with spin, ε∞ and the Born charges: 60 atoms (P1 at rest), 2×2×1 k-points, 500 eV, 7.6 min on one NVIDIA H100 GPU
Our DFT code, HSE06 with spin, ε∞ and the Born charges on the finer mesh: 60 atoms (P1 at rest), 3×2×2 k-points, 500 eV, 19.0 min on one NVIDIA H100 GPU
Our DFT code, HSE06 with spin, ε∞ and the Born charges: 60 atoms (P1 at rest), 2×2×1 k-points, 500 eV, 7.7 min on one NVIDIA H100 GPU
Our DFT code, HSE06 with spin, ε∞ and the Born charges on the finer mesh: 60 atoms (P1 at rest), 3×2×2 k-points, 500 eV, 18.5 min on one NVIDIA H100 GPU
```

### Limits

The static value is harmonic, at 0 K and fixed cell shape, and leaves out any conduction by ions or electrons.

## Piezoelectricity, polarisation and second harmonics: polymorph F1 of KRbTlV3Cl9

Polymorph F1 of KRbTlV3Cl9 has several orderings, and each that is calculated stands for those nearest to it. At 300 K, ordering F1-1996 (P1) stands for 44%, ordering F1-975 (P1) stands for 29% and ordering F1-355 (P1) stands for 21% of the polymorph. Orderings that stand for the other 6% weren't taken further.

### Ordering F1-1996 (P1)

#### Strained cells

The point group 1 has no inversion centre, so a strain can polarise the crystal. The relaxed cell was strained in each of the six ways, in both senses, with the atoms held at their fractional places. Each cell gave its polarisation as a Berry phase, its stress and its forces, in r²SCAN+rVV10 with a Hubbard U of 3.74 eV on V in our DFT code, on a mesh of 3×3×2 k-points. Shears are engineering strains, and a positive stress is a tension. The phases are along the cell's three vectors, in cycles, and only their changes mean anything. For each cell our DFT code printed the axis, the mesh, and the electronic, ionic and total phases, and returned the stress in GPa, as xx, yy, zz, yz, xz and xy, and the forces in eV/Å:

```
strain xx +1%
b1 3×3×2 -0.68788814 269.68547247 268.99758432
b2 3×3×2 -0.31788808 264.32474772 264.00685964
b3 3×3×2 -0.40905842 260.40802659 259.99896817
stress 0.7021 0.2239 0.1946 -0.0145 0.0166 0.0071
Cl1 -0.08582 0.02828 -0.00818
Cl2 0.07436 -0.02785 0.00211
Cl3 0.08640 -0.02755 0.01027
Cl4 0.07857 0.02304 -0.01637
Cl5 -0.00016 0.02330 -0.01745
Cl6 0.00439 -0.02667 0.01403
Cl7 -0.00234 -0.02942 0.00217
Cl8 -0.08637 -0.02468 0.01205
Cl9 -0.07522 0.02845 -0.00329
Cl10 0.00162 0.03084 -0.00519
Cl11 0.08615 0.02461 -0.00998
Cl12 -0.07279 -0.02178 0.01800
Cl13 -0.08552 0.02465 -0.00745
Cl14 0.07765 -0.02792 0.00184
Cl15 0.08402 -0.02572 0.01126
Cl16 0.07691 0.02246 -0.01608
Cl17 -0.00191 0.02509 -0.01800
Cl18 0.00297 -0.02481 0.01724
Cl19 -0.00523 -0.02796 0.00438
Cl20 -0.08709 -0.02472 0.01085
Cl21 -0.07494 0.02766 -0.00010
Cl22 0.00214 0.02797 -0.00289
Cl23 0.08413 0.02394 -0.01170
Cl24 -0.07727 -0.02348 0.01556
Cl25 -0.08617 0.02609 -0.00979
Cl26 0.07778 -0.02796 0.00334
Cl27 0.08613 -0.02811 0.00840
Cl28 0.07519 0.02139 -0.01804
Cl29 -0.00469 0.02708 -0.01426
Cl30 -0.00015 -0.02474 0.01764
Cl31 -0.00332 -0.02965 0.00456
Cl32 -0.08652 -0.02491 0.01039
Cl33 -0.07389 0.02838 -0.00232
Cl34 0.00298 0.03001 -0.00594
Cl35 0.08701 0.02524 -0.01138
Cl36 -0.07923 -0.02299 0.01677
Rb1 -0.01088 0.00217 0.00009
Rb2 0.01033 0.00176 -0.00181
Rb3 0.00996 0.00208 -0.00038
Rb4 -0.00992 -0.00208 0.00187
Tl1 0.01131 -0.00073 -0.00041
Tl2 -0.01026 0.00170 -0.00083
Tl3 -0.00977 -0.00145 -0.00027
Tl4 -0.01046 0.00135 0.00021
V1 -0.00095 -0.00117 0.00402
V2 0.00070 -0.00013 -0.00472
V3 0.00275 0.00438 0.00084
V4 -0.00036 -0.00517 -0.00389
V5 0.00039 -0.00015 0.00408
V6 0.00085 0.00099 -0.00317
V7 -0.00074 0.00380 0.00089
V8 0.00037 -0.00481 -0.00063
V9 0.00305 -0.00110 0.00498
V10 -0.00038 0.00220 -0.00420
V11 -0.00060 0.00471 0.00182
V12 -0.00206 -0.00314 -0.00119
K1 -0.00861 -0.00168 0.00127
K2 0.00925 -0.00145 0.00109
K3 0.00759 -0.00111 -0.00064
K4 0.00864 0.00145 -0.00145

strain xx -1%
b1 3×3×2 -0.68892541 269.68547247 268.99654705
b2 3×3×2 -0.31793940 264.32474772 264.00680832
b3 3×3×2 -0.40906455 260.40802659 259.99896204
stress -0.7690 -0.2395 -0.2055 0.0177 -0.0166 -0.0070
Cl1 0.09536 -0.03160 0.01103
Cl2 -0.08101 0.03073 -0.00271
Cl3 -0.09476 0.03076 -0.01149
Cl4 -0.08525 -0.02536 0.01709
Cl5 0.00019 -0.02273 0.01865
Cl6 -0.00404 0.02669 -0.01341
Cl7 0.00283 0.02928 0.00009
Cl8 0.09536 0.02820 -0.01214
Cl9 0.08203 -0.03117 0.00587
Cl10 -0.00074 -0.03121 0.00607
Cl11 -0.09487 -0.02798 0.01077
Cl12 0.07969 0.02511 -0.01823
Cl13 0.09365 -0.02816 0.00937
Cl14 -0.08497 0.02983 -0.00394
Cl15 -0.09250 0.02916 -0.01369
Cl16 -0.08442 -0.02616 0.01746
Cl17 0.00104 -0.02469 0.01780
Cl18 -0.00223 0.02461 -0.01751
Cl19 0.00479 0.02700 -0.00388
Cl20 0.09581 0.02813 -0.01268
Cl21 0.08174 -0.02997 0.00181
Cl22 -0.00166 -0.02792 0.00186
Cl23 -0.09260 -0.02807 0.01363
Cl24 0.08461 0.02650 -0.01712
Cl25 0.09443 -0.02890 0.01118
Cl26 -0.08472 0.03043 -0.00516
Cl27 -0.09558 0.03115 -0.01128
Cl28 -0.08209 -0.02421 0.01731
Cl29 0.00451 -0.02676 0.01412
Cl30 0.00057 0.02479 -0.01873
Cl31 0.00276 0.02934 -0.00500
Cl32 0.09529 0.02858 -0.01058
Cl33 0.08073 -0.03117 0.00263
Cl34 -0.00284 -0.03063 0.00463
Cl35 -0.09572 -0.02903 0.01080
Cl36 0.08559 0.02560 -0.01724
Rb1 0.01168 -0.00256 -0.00013
Rb2 -0.01156 -0.00238 0.00179
Rb3 -0.01094 -0.00304 0.00116
Rb4 0.01073 0.00269 -0.00184
Tl1 -0.01229 0.00159 -0.00038
Tl2 0.01093 -0.00206 0.00026
Tl3 0.01041 0.00246 -0.00089
Tl4 0.01128 -0.00135 0.00104
V1 0.00021 0.00072 -0.00512
V2 -0.00075 -0.00041 0.00317
V3 -0.00317 -0.00449 -0.00135
V4 0.00026 0.00501 0.00207
V5 0.00018 0.00111 -0.00302
V6 -0.00093 -0.00097 0.00305
V7 0.00035 -0.00346 -0.00205
V8 -0.00042 0.00430 0.00219
V9 -0.00282 0.00126 -0.00357
V10 0.00099 -0.00181 0.00551
V11 0.00080 -0.00457 0.00012
V12 0.00272 0.00335 0.00104
K1 0.00938 0.00250 -0.00182
K2 -0.01010 0.00225 -0.00055
K3 -0.00834 0.00219 0.00018
K4 -0.00962 -0.00248 0.00179

strain yy +1%
b1 3×3×2 -0.68849926 269.68547247 268.99697320
b2 3×3×2 -0.31811660 264.32474772 264.00663112
b3 3×3×2 -0.40905518 260.40802659 259.99897141
stress 0.2239 0.6552 0.2213 0.0300 0.0184 0.0340
Cl1 -0.01578 0.06530 0.02547
Cl2 0.02029 -0.05789 -0.02637
Cl3 0.01695 -0.06515 -0.02465
Cl4 0.01776 0.01799 -0.01148
Cl5 0.01069 0.10437 -0.01324
Cl6 -0.01235 -0.10613 0.01264
Cl7 -0.01321 -0.10456 0.01158
Cl8 -0.01434 -0.01695 0.01235
Cl9 -0.02015 0.06347 0.02318
Cl10 0.01373 0.10361 -0.01412
Cl11 0.01606 0.01696 -0.01049
Cl12 -0.01469 -0.01837 0.01125
Cl13 -0.01782 0.06157 0.02613
Cl14 0.01960 -0.05929 -0.02423
Cl15 0.01637 -0.06184 -0.02250
Cl16 0.01771 0.02124 -0.01145
Cl17 0.01097 0.10368 -0.01342
Cl18 -0.01232 -0.10303 0.01395
Cl19 -0.01486 -0.10552 0.01183
Cl20 -0.01507 -0.01641 0.01192
Cl21 -0.01801 0.05877 0.02449
Cl22 0.01431 0.10448 -0.01240
Cl23 0.01617 0.01538 -0.01272
Cl24 -0.01772 -0.02164 0.01098
Cl25 -0.01890 0.06360 0.02665
Cl26 0.02002 -0.06240 -0.02521
Cl27 0.01561 -0.06529 -0.02473
Cl28 0.01910 0.01524 -0.01226
Cl29 0.01312 0.10465 -0.01404
Cl30 -0.01174 -0.10577 0.01286
Cl31 -0.01226 -0.10522 0.01398
Cl32 -0.01718 -0.01398 0.01128
Cl33 -0.01891 0.05968 0.02472
Cl34 0.01256 0.10738 -0.01210
Cl35 0.01319 0.01950 -0.01083
Cl36 -0.01558 -0.02467 0.01073
Rb1 -0.00035 0.00194 0.00538
Rb2 -0.00845 -0.00796 0.00209
Rb3 -0.00783 -0.00896 0.00215
Rb4 0.00820 0.00765 -0.00173
Tl1 0.00126 0.00193 -0.00530
Tl2 -0.00062 -0.00382 0.00293
Tl3 0.00417 0.00754 -0.00294
Tl4 -0.00076 -0.00195 0.00546
V1 0.00224 0.00358 -0.00365
V2 -0.00234 -0.00765 0.00116
V3 -0.00027 -0.00458 0.00305
V4 -0.00069 0.00254 -0.00541
V5 0.00176 0.00335 -0.00141
V6 -0.00211 -0.00275 0.00275
V7 -0.00042 -0.00510 0.00347
V8 0.00034 0.00404 -0.00279
V9 0.00363 0.00724 -0.00117
V10 -0.00159 -0.00264 0.00303
V11 0.00007 -0.00043 0.00394
V12 -0.00008 0.00585 -0.00383
K1 0.00504 0.00671 -0.00308
K2 0.00006 0.00506 -0.00243
K3 0.00061 0.00267 -0.00385
K4 -0.00518 -0.00699 0.00243

strain yy -1%
b1 3×3×2 -0.68826236 269.68547247 268.99721011
b2 3×3×2 -0.31769832 264.32474772 264.00704940
b3 3×3×2 -0.40904372 260.40802659 259.99898287
stress -0.2395 -0.7067 -0.2366 -0.0366 -0.0195 -0.0393
Cl1 0.01650 -0.06811 -0.02690
Cl2 -0.02098 0.05974 0.02904
Cl3 -0.01654 0.06801 0.02778
Cl4 -0.01732 -0.01792 0.01125
Cl5 -0.01280 -0.11160 0.01366
Cl6 0.01528 0.11381 -0.01149
Cl7 0.01700 0.11186 -0.00979
Cl8 0.01425 0.01622 -0.01188
Cl9 0.02072 -0.06542 -0.02372
Cl10 -0.01618 -0.11139 0.01529
Cl11 -0.01568 -0.01642 0.01060
Cl12 0.01485 0.01980 -0.01019
Cl13 0.01744 -0.06460 -0.02850
Cl14 -0.02052 0.06033 0.02552
Cl15 -0.01623 0.06478 0.02405
Cl16 -0.01837 -0.02300 0.01174
Cl17 -0.01407 -0.11107 0.01232
Cl18 0.01529 0.11066 -0.01329
Cl19 0.01756 0.11233 -0.01145
Cl20 0.01475 0.01544 -0.01325
Cl21 0.01869 -0.06020 -0.02598
Cl22 -0.01722 -0.11213 0.01179
Cl23 -0.01586 -0.01523 0.01414
Cl24 0.01804 0.02282 -0.01142
Cl25 0.01850 -0.06608 -0.02971
Cl26 -0.02048 0.06408 0.02685
Cl27 -0.01621 0.06785 0.02607
Cl28 -0.01943 -0.01561 0.01038
Cl29 -0.01586 -0.11189 0.01331
Cl30 0.01432 0.11354 -0.01313
Cl31 0.01491 0.11228 -0.01464
Cl32 0.01676 0.01330 -0.01083
Cl33 0.01975 -0.06163 -0.02757
Cl34 -0.01577 -0.11559 0.01099
Cl35 -0.01267 -0.01951 0.00949
Cl36 0.01470 0.02562 -0.01018
Rb1 -0.00011 -0.00247 -0.00626
Rb2 0.00960 0.00872 -0.00176
Rb3 0.00907 0.00954 -0.00090
Rb4 -0.00965 -0.00845 0.00139
Tl1 -0.00109 -0.00128 0.00518
Tl2 0.00006 0.00404 -0.00405
Tl3 -0.00525 -0.00783 0.00155
Tl4 0.00051 0.00219 -0.00492
V1 -0.00284 -0.00490 0.00263
V2 0.00222 0.00831 -0.00290
V3 0.00044 0.00470 -0.00389
V4 0.00030 -0.00310 0.00372
V5 -0.00094 -0.00292 0.00249
V6 0.00178 0.00338 -0.00296
V7 0.00015 0.00572 -0.00503
V8 -0.00053 -0.00484 0.00469
V9 -0.00302 -0.00806 0.00277
V10 0.00189 0.00385 -0.00182
V11 0.00013 0.00076 -0.00229
V12 0.00021 -0.00599 0.00403
K1 -0.00601 -0.00693 0.00235
K2 0.00045 -0.00476 0.00349
K3 -0.00033 -0.00171 0.00396
K4 0.00587 0.00704 -0.00184

strain zz +1%
b1 3×3×2 -0.68862706 269.68547247 268.99684541
b2 3×3×2 -0.31772623 264.32474772 264.00702149
b3 3×3×2 -0.40889938 260.40802659 259.99912721
stress 0.1949 0.2211 0.7108 -0.0024 0.0194 -0.0207
Cl1 -0.01207 0.03111 0.03549
Cl2 0.00656 -0.03277 -0.04723
Cl3 0.01274 -0.02977 -0.03727
Cl4 0.01003 0.00329 -0.10253
Cl5 -0.01826 0.02784 -0.04681
Cl6 0.01953 -0.02997 0.04491
Cl7 0.00739 -0.03158 0.03476
Cl8 -0.01458 -0.00636 0.09589
Cl9 -0.00687 0.03657 0.04473
Cl10 -0.00839 0.03219 -0.04000
Cl11 0.01506 0.00802 -0.09146
Cl12 -0.00840 -0.00345 0.10077
Cl13 -0.01468 0.02746 0.03814
Cl14 0.00858 -0.03556 -0.04303
Cl15 0.01295 -0.02910 -0.03650
Cl16 0.01054 0.00267 -0.10057
Cl17 -0.01935 0.03052 -0.04575
Cl18 0.01880 -0.02972 0.04508
Cl19 0.00373 -0.03105 0.03708
Cl20 -0.01458 -0.00664 0.09399
Cl21 -0.00639 0.03507 0.04316
Cl22 -0.00532 0.03125 -0.03642
Cl23 0.01497 0.00802 -0.09083
Cl24 -0.01019 -0.00433 0.10228
Cl25 -0.01330 0.02835 0.03800
Cl26 0.00684 -0.03724 -0.04403
Cl27 0.01195 -0.03148 -0.03605
Cl28 0.01106 0.00332 -0.10251
Cl29 -0.01988 0.03078 -0.04506
Cl30 0.01742 -0.02963 0.04661
Cl31 0.00697 -0.03167 0.03778
Cl32 -0.01474 -0.00868 0.09205
Cl33 -0.00590 0.03310 0.04595
Cl34 -0.00805 0.03152 -0.03935
Cl35 0.01581 0.00788 -0.09349
Cl36 -0.01061 -0.00263 0.10308
Rb1 0.00711 -0.00843 -0.00863
Rb2 0.00220 0.00573 0.00588
Rb3 0.00205 0.00572 0.00421
Rb4 -0.00261 -0.00630 -0.00533
Tl1 -0.00484 0.00690 0.00800
Tl2 0.00528 -0.00604 -0.00636
Tl3 -0.00178 -0.00365 -0.00443
Tl4 0.00484 -0.00613 -0.00761
V1 0.00223 0.00060 0.00465
V2 -0.00140 -0.00018 -0.00043
V3 0.00403 0.00112 -0.00128
V4 -0.00298 -0.00231 -0.00033
V5 0.00269 0.00093 0.00474
V6 -0.00344 -0.00035 -0.00050
V7 0.00332 0.00147 -0.00214
V8 -0.00402 -0.00248 0.00141
V9 0.00277 0.00008 -0.00012
V10 -0.00203 0.00068 -0.00324
V11 0.00131 0.00387 -0.00222
V12 -0.00556 0.00063 0.00021
K1 -0.00105 -0.00245 -0.00506
K2 -0.00438 0.00509 0.00644
K3 -0.00409 0.00521 0.00645
K4 0.00100 0.00297 0.00483

strain zz -1%
b1 3×3×2 -0.68813307 269.68547247 268.99733939
b2 3×3×2 -0.31810521 264.32474772 264.00664251
b3 3×3×2 -0.40923114 260.40802659 259.99879545
stress -0.2051 -0.2369 -0.7791 0.0037 -0.0191 0.0246
Cl1 0.01270 -0.03262 -0.03669
Cl2 -0.00635 0.03557 0.05023
Cl3 -0.01216 0.03113 0.04024
Cl4 -0.00980 -0.00262 0.11550
Cl5 0.02068 -0.02902 0.04969
Cl6 -0.02146 0.03145 -0.04617
Cl7 -0.00724 0.03228 -0.03497
Cl8 0.01545 0.00674 -0.10618
Cl9 0.00660 -0.03935 -0.04560
Cl10 0.00978 -0.03345 0.04362
Cl11 -0.01576 -0.00821 0.10195
Cl12 0.00900 0.00384 -0.11277
Cl13 0.01418 -0.02930 -0.04047
Cl14 -0.00863 0.03747 0.04432
Cl15 -0.01275 0.03088 0.03827
Cl16 -0.01155 -0.00348 0.11417
Cl17 0.02102 -0.03180 0.04722
Cl18 -0.02055 0.03117 -0.04703
Cl19 -0.00455 0.03111 -0.03895
Cl20 0.01516 0.00672 -0.10594
Cl21 0.00621 -0.03739 -0.04462
Cl22 0.00600 -0.03221 0.03801
Cl23 -0.01569 -0.00899 0.10249
Cl24 0.01094 0.00432 -0.11618
Cl25 0.01264 -0.02944 -0.04092
Cl26 -0.00631 0.03988 0.04584
Cl27 -0.01246 0.03278 0.03726
Cl28 -0.01146 -0.00308 0.11371
Cl29 0.02201 -0.03191 0.04674
Cl30 -0.01947 0.03136 -0.04943
Cl31 -0.00815 0.03237 -0.04075
Cl32 0.01528 0.00902 -0.10190
Cl33 0.00593 -0.03576 -0.04913
Cl34 0.00868 -0.03313 0.04067
Cl35 -0.01654 -0.00865 0.10265
Cl36 0.01027 0.00235 -0.11583
Rb1 -0.00805 0.00904 0.00959
Rb2 -0.00235 -0.00644 -0.00620
Rb3 -0.00200 -0.00668 -0.00338
Rb4 0.00240 0.00701 0.00562
Tl1 0.00548 -0.00682 -0.00975
Tl2 -0.00623 0.00652 0.00641
Tl3 0.00153 0.00463 0.00329
Tl4 -0.00558 0.00691 0.00970
V1 -0.00259 -0.00114 -0.00639
V2 0.00104 -0.00028 -0.00089
V3 -0.00398 -0.00108 0.00037
V4 0.00255 0.00198 -0.00135
V5 -0.00156 0.00016 -0.00431
V6 0.00287 0.00031 0.00062
V7 -0.00352 -0.00097 0.00061
V8 0.00392 0.00188 0.00052
V9 -0.00191 -0.00003 0.00140
V10 0.00212 -0.00033 0.00508
V11 -0.00100 -0.00366 0.00410
V12 0.00578 -0.00061 0.00003
K1 0.00084 0.00324 0.00484
K2 0.00506 -0.00496 -0.00652
K3 0.00460 -0.00478 -0.00770
K4 -0.00106 -0.00398 -0.00475

strain yz +2%
b1 3×3×2 -0.68829359 269.68547247 268.99717887
b2 3×3×2 -0.31819300 264.32474772 264.00655472
b3 3×3×2 -0.40854491 260.40802659 259.99948168
stress -0.0382 0.0483 -0.0276 0.4870 -0.0416 0.0464
Cl1 0.00109 0.05071 0.06771
Cl2 -0.00664 -0.05550 -0.07265
Cl3 -0.00078 -0.05260 -0.06594
Cl4 -0.01085 -0.03226 0.00819
Cl5 0.02829 -0.03534 0.07659
Cl6 -0.02419 0.03524 -0.07634
Cl7 -0.03424 0.03338 -0.08139
Cl8 0.00135 0.03001 -0.01982
Cl9 0.00563 0.04989 0.07749
Cl10 0.03374 -0.03396 0.08495
Cl11 -0.00337 -0.03291 0.01655
Cl12 0.01226 0.03004 -0.00613
Cl13 0.00253 0.05214 0.06194
Cl14 -0.00643 -0.04890 -0.07888
Cl15 -0.00043 -0.05176 -0.06221
Cl16 -0.01323 -0.03261 0.00665
Cl17 0.02526 -0.03599 0.07828
Cl18 -0.02276 0.03584 -0.07737
Cl19 -0.03692 0.03295 -0.08183
Cl20 0.00249 0.03163 -0.02041
Cl21 0.00305 0.04930 0.07872
Cl22 0.03654 -0.03462 0.08324
Cl23 -0.00358 -0.03286 0.02268
Cl24 0.01330 0.03191 -0.00648
Cl25 0.00465 0.05794 0.06190
Cl26 -0.00638 -0.05282 -0.08142
Cl27 -0.00067 -0.04935 -0.06807
Cl28 -0.01205 -0.03103 0.00660
Cl29 0.02385 -0.03575 0.07899
Cl30 -0.02703 0.03852 -0.07763
Cl31 -0.03187 0.03436 -0.08346
Cl32 0.00405 0.03466 -0.01724
Cl33 0.00574 0.05303 0.07230
Cl34 0.03853 -0.03140 0.08052
Cl35 -0.00183 -0.03187 0.01756
Cl36 0.01131 0.03058 -0.00809
Rb1 -0.01356 0.01181 -0.01551
Rb2 -0.00639 0.00217 0.01317
Rb3 -0.00688 0.00147 0.01328
Rb4 0.00665 -0.00245 -0.01327
Tl1 0.00790 -0.00793 0.01066
Tl2 -0.00840 0.00643 -0.01047
Tl3 0.00440 -0.00333 -0.01041
Tl4 -0.00859 0.00892 -0.01074
V1 0.00238 -0.00618 -0.00128
V2 -0.00593 0.00797 -0.00145
V3 0.00044 0.00629 0.00016
V4 0.00035 -0.00881 -0.00324
V5 0.00495 -0.00575 -0.00124
V6 -0.00485 0.00572 -0.00076
V7 0.00055 0.00680 0.00077
V8 -0.00113 -0.00766 -0.00072
V9 0.00508 -0.00658 0.00097
V10 -0.00228 0.00554 0.00332
V11 0.00248 0.00516 0.00710
V12 0.00051 -0.00710 0.00442
K1 0.00370 -0.00590 -0.00587
K2 0.00593 -0.00522 0.00911
K3 0.00653 -0.00722 0.00944
K4 -0.00424 0.00522 0.00709

strain yz -2%
b1 3×3×2 -0.68843859 269.68547247 268.99703388
b2 3×3×2 -0.31764799 264.32474772 264.00709973
b3 3×3×2 -0.40955922 260.40802659 259.99846738
stress 0.0263 -0.0848 -0.0156 -0.4911 0.0397 -0.0443
Cl1 0.00028 -0.05852 -0.07456
Cl2 0.00616 0.06454 0.08309
Cl3 0.00076 0.06029 0.07476
Cl4 0.01156 0.03281 -0.00857
Cl5 -0.02471 0.03073 -0.07035
Cl6 0.02129 -0.03006 0.07161
Cl7 0.03291 -0.02803 0.07730
Cl8 -0.00151 -0.03034 0.01940
Cl9 -0.00526 -0.05953 -0.08532
Cl10 -0.03112 0.02884 -0.07804
Cl11 0.00384 0.03305 -0.01535
Cl12 -0.01211 -0.02933 0.00719
Cl13 -0.00195 -0.05970 -0.06992
Cl14 0.00560 0.05765 0.08699
Cl15 -0.00034 0.05947 0.06956
Cl16 0.01274 0.03180 -0.00630
Cl17 -0.02258 0.03157 -0.07367
Cl18 0.02014 -0.03115 0.07217
Cl19 0.03449 -0.02848 0.07608
Cl20 -0.00294 -0.03199 0.01816
Cl21 -0.00279 -0.05848 -0.08714
Cl22 -0.03429 0.02928 -0.07778
Cl23 0.00407 0.03228 -0.02033
Cl24 -0.01308 -0.03167 0.00593
Cl25 -0.00429 -0.06483 -0.07085
Cl26 0.00621 0.06235 0.09003
Cl27 -0.00062 0.05700 0.07486
Cl28 0.01200 0.03072 -0.00850
Cl29 -0.02089 0.03092 -0.07370
Cl30 0.02388 -0.03348 0.07161
Cl31 0.02966 -0.02969 0.07687
Cl32 -0.00461 -0.03444 0.01672
Cl33 -0.00517 -0.06193 -0.08262
Cl34 -0.03660 0.02576 -0.07564
Cl35 0.00237 0.03182 -0.01797
Cl36 -0.01228 -0.03099 0.00868
Rb1 0.01203 -0.01176 0.01368
Rb2 0.00642 -0.00287 -0.01458
Rb3 0.00717 -0.00244 -0.01355
Rb4 -0.00693 0.00314 0.01465
Tl1 -0.00713 0.00840 -0.01021
Tl2 0.00728 -0.00640 0.00887
Tl3 -0.00482 0.00422 0.01022
Tl4 0.00770 -0.00852 0.01068
V1 -0.00322 0.00540 0.00021
V2 0.00557 -0.00826 -0.00017
V3 0.00015 -0.00634 -0.00113
V4 -0.00124 0.00853 0.00203
V5 -0.00430 0.00629 0.00221
V6 0.00481 -0.00536 0.00098
V7 -0.00063 -0.00617 -0.00244
V8 0.00077 0.00684 0.00287
V9 -0.00432 0.00644 0.00046
V10 0.00275 -0.00476 -0.00219
V11 -0.00169 -0.00529 -0.00538
V12 -0.00053 0.00693 -0.00391
K1 -0.00423 0.00649 0.00646
K2 -0.00506 0.00561 -0.00759
K3 -0.00585 0.00786 -0.00876
K4 0.00447 -0.00618 -0.00780

strain xz +2%
b1 3×3×2 -0.68811373 269.68547247 268.99735873
b2 3×3×2 -0.31774583 264.32474772 264.00700189
b3 3×3×2 -0.40894444 260.40802659 259.99908215
stress 0.0211 0.0323 0.0273 -0.0384 0.4396 -0.0235
Cl1 -0.00850 -0.00406 -0.03574
Cl2 0.00084 -0.00585 0.02858
Cl3 0.01313 0.00119 0.03450
Cl4 -0.04480 -0.01080 0.03141
Cl5 -0.03849 0.02295 -0.03286
Cl6 0.03264 -0.01907 0.03741
Cl7 0.01346 -0.02906 0.01451
Cl8 0.03756 0.00130 -0.04178
Cl9 0.00163 0.00182 -0.02437
Cl10 -0.01516 0.02809 -0.01692
Cl11 -0.03540 -0.00488 0.04036
Cl12 0.04412 0.01055 -0.03129
Cl13 -0.00987 -0.00250 -0.03817
Cl14 -0.00123 -0.00348 0.02807
Cl15 0.01201 0.00126 0.03349
Cl16 -0.04868 -0.01280 0.03362
Cl17 -0.03978 0.02098 -0.03729
Cl18 0.03691 -0.01734 0.03660
Cl19 0.01605 -0.03221 0.01058
Cl20 0.03632 0.00352 -0.04227
Cl21 0.00198 0.00366 -0.02791
Cl22 -0.01440 0.02972 -0.01249
Cl23 -0.03661 -0.00435 0.04656
Cl24 0.04730 0.01357 -0.03395
Cl25 -0.01271 0.00170 -0.03498
Cl26 0.00210 -0.00397 0.02578
Cl27 0.00879 0.00397 0.03575
Cl28 -0.04820 -0.01250 0.03200
Cl29 -0.03186 0.01918 -0.03900
Cl30 0.03995 -0.02126 0.03226
Cl31 0.01507 -0.02537 0.01223
Cl32 0.03585 0.00642 -0.03969
Cl33 -0.00055 0.00512 -0.02851
Cl34 -0.01748 0.03176 -0.01276
Cl35 -0.03781 -0.00269 0.04107
Cl36 0.04552 0.01025 -0.03207
Rb1 -0.00301 -0.01437 0.01228
Rb2 -0.00234 -0.00560 0.00684
Rb3 -0.00030 -0.00675 0.00618
Rb4 0.00161 0.00621 -0.00729
Tl1 0.00221 0.00871 -0.01040
Tl2 -0.00308 -0.00864 0.01032
Tl3 0.00243 0.00699 -0.00380
Tl4 -0.00232 -0.00826 0.01149
V1 0.00321 0.00636 -0.00085
V2 -0.00252 -0.00585 -0.00204
V3 0.00007 -0.00258 0.00407
V4 -0.00062 0.00268 -0.00566
V5 0.00550 0.00795 0.00009
V6 -0.00512 -0.00692 0.00077
V7 -0.00127 -0.00082 0.00600
V8 0.00002 0.00067 -0.00386
V9 0.00538 0.00543 0.00011
V10 -0.00363 -0.00541 0.00221
V11 0.00026 -0.00160 0.00199
V12 -0.00116 0.00402 -0.00693
K1 0.00178 0.00427 -0.00351
K2 0.00402 0.00593 -0.00699
K3 0.00126 0.00687 -0.00738
K4 -0.00209 -0.00413 0.00365

strain xz -2%
b1 3×3×2 -0.68864888 269.68547247 268.99682358
b2 3×3×2 -0.31810264 264.32474772 264.00664509
b3 3×3×2 -0.40910342 260.40802659 259.99892317
stress -0.0448 -0.0433 -0.0499 0.0431 -0.4359 0.0304
Cl1 0.01018 0.00360 0.03692
Cl2 -0.00096 0.00589 -0.02773
Cl3 -0.01368 -0.00086 -0.03399
Cl4 0.04472 0.01090 -0.03090
Cl5 0.04057 -0.02503 0.03758
Cl6 -0.03477 0.02185 -0.04017
Cl7 -0.01405 0.03058 -0.01512
Cl8 -0.03674 -0.00150 0.04167
Cl9 -0.00127 -0.00194 0.02564
Cl10 0.01738 -0.03008 0.02095
Cl11 0.03526 0.00492 -0.04001
Cl12 -0.04322 -0.00947 0.03143
Cl13 0.01039 0.00194 0.03831
Cl14 -0.00003 0.00300 -0.02856
Cl15 -0.01265 -0.00064 -0.03447
Cl16 0.04739 0.01153 -0.03252
Cl17 0.04134 -0.02324 0.04057
Cl18 -0.03880 0.02000 -0.04023
Cl19 -0.01725 0.03281 -0.01300
Cl20 -0.03581 -0.00377 0.04047
Cl21 -0.00113 -0.00352 0.02813
Cl22 0.01589 -0.03144 0.01451
Cl23 0.03652 0.00370 -0.04477
Cl24 -0.04638 -0.01293 0.03270
Cl25 0.01301 -0.00143 0.03471
Cl26 -0.00261 0.00385 -0.02616
Cl27 -0.01042 -0.00373 -0.03695
Cl28 0.04740 0.01189 -0.03302
Cl29 0.03432 -0.02163 0.04215
Cl30 -0.04168 0.02380 -0.03697
Cl31 -0.01648 0.02636 -0.01503
Cl32 -0.03598 -0.00602 0.04006
Cl33 0.00103 -0.00520 0.02735
Cl34 0.01837 -0.03364 0.01458
Cl35 0.03726 0.00255 -0.04207
Cl36 -0.04534 -0.01023 0.03162
Rb1 0.00156 0.01476 -0.01479
Rb2 0.00251 0.00547 -0.00560
Rb3 0.00082 0.00632 -0.00416
Rb4 -0.00208 -0.00616 0.00615
Tl1 -0.00142 -0.00842 0.01138
Tl2 0.00194 0.00893 -0.01257
Tl3 -0.00310 -0.00649 0.00168
Tl4 0.00138 0.00889 -0.01207
V1 -0.00356 -0.00674 -0.00042
V2 0.00203 0.00515 0.00043
V3 0.00006 0.00243 -0.00455
V4 0.00027 -0.00303 0.00349
V5 -0.00441 -0.00709 0.00070
V6 0.00442 0.00709 -0.00036
V7 0.00085 0.00107 -0.00675
V8 -0.00021 -0.00110 0.00508
V9 -0.00416 -0.00512 0.00114
V10 0.00374 0.00565 -0.00056
V11 -0.00021 0.00168 0.00012
V12 0.00124 -0.00405 0.00688
K1 -0.00203 -0.00389 0.00216
K2 -0.00304 -0.00556 0.00891
K3 -0.00047 -0.00619 0.00847
K4 0.00206 0.00351 -0.00244

strain xy +2%
b1 3×3×2 -0.68804951 269.68547247 268.99742295
b2 3×3×2 -0.31831890 264.32474772 264.00642882
b3 3×3×2 -0.40883422 260.40802659 259.99919237
stress -0.0067 0.0540 -0.0513 0.0474 -0.0283 0.4910
Cl1 0.06889 -0.04557 -0.00218
Cl2 -0.06825 0.05159 -0.00797
Cl3 -0.06911 0.04392 0.00078
Cl4 0.04840 0.04293 -0.00745
Cl5 0.06320 0.02179 0.02739
Cl6 -0.06439 -0.02275 -0.02541
Cl7 -0.07177 -0.02352 -0.03200
Cl8 -0.05303 -0.03385 0.00168
Cl9 0.07223 -0.04902 0.00615
Cl10 0.07378 0.02374 0.03391
Cl11 0.05070 0.03815 -0.00651
Cl12 -0.04400 -0.04153 0.00941
Cl13 0.06391 -0.04661 -0.00055
Cl14 -0.07171 0.04563 -0.00551
Cl15 -0.06441 0.04484 0.00018
Cl16 0.04618 0.04000 -0.00794
Cl17 0.06305 0.01890 0.02588
Cl18 -0.06388 -0.01781 -0.02353
Cl19 -0.06953 -0.02567 -0.03585
Cl20 -0.05329 -0.03545 0.00314
Cl21 0.06858 -0.04615 0.00477
Cl22 0.07056 0.02484 0.03484
Cl23 0.04898 0.03806 -0.00267
Cl24 -0.04577 -0.04245 0.00888
Cl25 0.06451 -0.04837 0.00295
Cl26 -0.07056 0.04851 -0.00730
Cl27 -0.06808 0.04496 0.00230
Cl28 0.04470 0.04661 -0.00903
Cl29 0.06577 0.02232 0.02420
Cl30 -0.06291 -0.01966 -0.02755
Cl31 -0.07175 -0.02389 -0.03068
Cl32 -0.05146 -0.04034 0.00766
Cl33 0.06846 -0.05048 0.00667
Cl34 0.07209 0.02583 0.03565
Cl35 0.05325 0.03236 -0.00530
Cl36 -0.04964 -0.03736 0.00819
Rb1 0.00517 -0.00060 -0.01402
Rb2 0.00686 -0.01763 -0.00494
Rb3 0.00709 -0.01626 -0.00552
Rb4 -0.00616 0.01689 0.00557
Tl1 -0.00632 0.00205 0.00824
Tl2 0.00579 -0.00064 -0.00895
Tl3 -0.00587 0.01091 0.00432
Tl4 0.00626 -0.00139 -0.00823
V1 -0.00671 0.00302 0.00282
V2 0.00004 -0.00446 -0.00392
V3 0.00699 -0.00420 -0.00108
V4 -0.00393 0.00230 -0.00051
V5 -0.00333 0.00381 0.00283
V6 0.00362 -0.00384 -0.00390
V7 0.00417 -0.00111 0.00156
V8 -0.00516 0.00101 0.00026
V9 -0.00175 0.00609 0.00350
V10 0.00574 -0.00249 -0.00174
V11 0.00672 -0.00292 0.00202
V12 -0.00476 0.00215 0.00231
K1 -0.00526 0.01025 0.00324
K2 -0.00447 0.00056 0.00600
K3 -0.00348 0.00246 0.00697
K4 0.00503 -0.01047 -0.00399

strain xy -2%
b1 3×3×2 -0.68873065 269.68547247 268.99674182
b2 3×3×2 -0.31749019 264.32474772 264.00725753
b3 3×3×2 -0.40924333 260.40802659 259.99878326
stress -0.0350 -0.0928 0.0390 -0.0436 0.0259 -0.4975
Cl1 -0.06365 0.04340 0.00395
Cl2 0.06248 -0.04908 0.00814
Cl3 0.06538 -0.04184 -0.00102
Cl4 -0.05291 -0.04391 0.00798
Cl5 -0.06485 -0.02845 -0.02559
Cl6 0.06657 0.02953 0.02516
Cl7 0.07429 0.03187 0.03356
Cl8 0.05786 0.03621 -0.00101
Cl9 -0.06618 0.04643 -0.00380
Cl10 -0.07491 -0.03237 -0.03227
Cl11 -0.05530 -0.03988 0.00649
Cl12 0.04945 0.04374 -0.00922
Cl13 -0.06029 0.04419 0.00124
Cl14 0.06580 -0.04397 0.00412
Cl15 0.06033 -0.04253 -0.00176
Cl16 -0.05232 -0.04284 0.00909
Cl17 -0.06485 -0.02480 -0.02529
Cl18 0.06560 0.02394 0.02234
Cl19 0.07087 0.03340 0.03596
Cl20 0.05804 0.03756 -0.00431
Cl21 -0.06297 0.04411 -0.00358
Cl22 -0.07194 -0.03343 -0.03523
Cl23 -0.05360 -0.04080 0.00401
Cl24 0.05154 0.04440 -0.01013
Cl25 -0.06083 0.04682 -0.00294
Cl26 0.06499 -0.04651 0.00628
Cl27 0.06301 -0.04302 -0.00414
Cl28 -0.04988 -0.04797 0.00797
Cl29 -0.06758 -0.02860 -0.02351
Cl30 0.06478 0.02655 0.02570
Cl31 0.07348 0.03211 0.02980
Cl32 0.05581 0.04227 -0.00708
Cl33 -0.06247 0.04785 -0.00696
Cl34 -0.07401 -0.03495 -0.03660
Cl35 -0.05780 -0.03503 0.00381
Cl36 0.05431 0.03909 -0.00850
Rb1 -0.00570 -0.00023 0.01265
Rb2 -0.00631 0.01871 0.00591
Rb3 -0.00641 0.01719 0.00744
Rb4 0.00525 -0.01804 -0.00648
Tl1 0.00644 -0.00086 -0.00813
Tl2 -0.00620 0.00018 0.00754
Tl3 0.00527 -0.01139 -0.00618
Tl4 -0.00654 0.00111 0.00850
V1 0.00556 -0.00292 -0.00394
V2 -0.00031 0.00402 0.00210
V3 -0.00675 0.00386 0.00050
V4 0.00357 -0.00218 -0.00135
V5 0.00373 -0.00294 -0.00181
V6 -0.00350 0.00393 0.00377
V7 -0.00430 0.00146 -0.00271
V8 0.00503 -0.00138 0.00115
V9 0.00213 -0.00637 -0.00193
V10 -0.00507 0.00247 0.00300
V11 -0.00682 0.00250 0.00000
V12 0.00448 -0.00197 -0.00215
K1 0.00455 -0.01071 -0.00442
K2 0.00471 0.00046 -0.00464
K3 0.00360 -0.00109 -0.00652
K4 -0.00465 0.01071 0.00506
```

A change of one cycle is a polarisation of one electron's charge times that vector over the volume. For the strain xx the phases change by 0.00104, 0.00005, 0.00001 over 2%. Multiplying by the unstrained vectors, dividing by 1533.25 Å³ and by the strain, and taking 1 e/Å² as 16.022 C/m² gives 0.005, 0.000, 0.000 C/m² along x, y and z. Here and below a 3×6 matrix has the polarisation along x, y and z as rows and the strains xx, yy, zz, yz, xz and xy as columns. With the atoms held, and averaged over the symmetry, the piezoelectric tensor e in C/m² is:

```
 0.005  -0.002  -0.001   0.001   0.002   0.001
 0.000  -0.003   0.003   0.000   0.001  -0.002
 0.000   0.000   0.002   0.003   0.001   0.001
```

Real atoms don't stay put. The strain's forces on them, Λ, shift them by Φ⁻¹Λ, where Φ is the force constants, and the Born charges turn those shifts into a polarisation. The shifts, in Å for a strain of 1, are the following for one atom of each site, along x, y and z:

| Site | xx | yy | zz | yz | xz | xy |
| --- | --- | --- | --- | --- | --- | --- |
| Cl1 | -2.58 -0.54 -1.76 | 0.74 1.49 0.51 | -1.16 -0.15 0.08 | -0.21 0.27 0.50 | -0.80 -0.25 -1.29 | 0.35 -0.25 -0.21 |
| Cl2 | 0.85 -0.60 -0.42 | 0.26 -0.64 -0.13 | -1.48 -0.37 -2.22 | -0.98 -0.94 -1.28 | -0.64 -0.54 -0.30 | -0.77 0.56 -0.82 |
| Cl3 | 2.72 0.55 2.08 | -0.63 -1.65 -0.78 | 0.94 0.22 -0.30 | 0.31 -0.57 -0.44 | 0.94 0.24 1.27 | -0.43 0.20 0.17 |
| Cl4 | 0.88 0.18 -0.67 | 0.50 0.64 0.37 | -2.00 -0.52 -2.91 | -0.62 -0.83 -0.55 | -0.97 -0.70 -0.59 | 0.35 0.70 -0.18 |
| Cl5 | -0.40 -0.51 -1.64 | 0.49 1.78 0.83 | -1.95 -0.12 -1.59 | -0.16 -0.41 0.28 | -1.14 -0.24 -1.12 | 0.73 0.40 0.18 |
| Cl6 | 0.87 0.30 1.20 | -0.76 -1.90 -0.83 | 1.94 0.53 1.49 | 0.39 0.00 -0.49 | 0.98 0.29 1.36 | -0.93 -0.30 0.03 |
| Cl7 | -0.52 -0.75 -1.60 | -0.02 -1.23 0.00 | -0.81 -0.42 0.07 | -1.12 -0.19 -1.45 | -0.61 -0.55 -0.45 | -1.12 -0.21 -0.74 |
| Cl8 | -2.65 -0.91 -1.84 | 0.37 -0.44 0.26 | -0.64 -0.15 1.23 | -0.71 0.33 -0.62 | -0.50 -0.36 -1.09 | -0.70 -0.46 -0.53 |
| Cl9 | -0.77 0.38 0.64 | -0.07 0.87 -0.12 | 1.46 1.02 1.76 | 0.79 0.37 1.64 | 0.69 0.46 0.45 | 0.86 -0.27 0.55 |
| Cl10 | 0.48 0.70 1.54 | 0.17 1.05 -0.24 | 1.09 0.62 -0.21 | 1.00 -0.14 1.54 | 0.59 0.49 0.45 | 1.31 0.22 0.69 |
| Cl11 | 2.61 0.96 1.79 | -0.36 0.24 -0.27 | 0.52 0.65 -1.28 | 0.67 -0.41 0.66 | 0.53 0.14 1.10 | 0.68 0.29 0.38 |
| Cl12 | -0.89 -0.18 0.71 | -0.19 -0.96 -0.45 | 1.86 0.82 2.82 | 0.72 0.41 0.60 | 1.09 0.57 0.60 | -0.32 -0.55 0.16 |
| Cl13 | -2.58 -0.49 -1.93 | 0.44 1.09 0.80 | -1.05 -0.02 0.21 | -0.22 0.52 0.17 | -0.91 -0.33 -1.27 | 0.23 -0.55 -0.01 |
| Cl14 | 1.04 -0.50 -0.73 | 0.15 -0.68 0.20 | -1.60 -0.70 -2.06 | -0.94 -0.50 -1.41 | -0.65 -0.38 -0.32 | -0.88 0.27 -0.46 |
| Cl15 | 2.65 0.50 2.17 | -0.55 -1.38 -0.58 | 0.90 -0.09 -0.09 | 0.27 -0.42 -0.37 | 0.98 0.40 1.21 | -0.29 0.38 0.09 |
| Cl16 | 0.88 -0.18 -0.88 | 0.25 1.00 0.46 | -1.79 -0.39 -2.85 | -0.56 -0.93 -0.59 | -1.04 -0.57 -0.60 | 0.33 0.54 -0.10 |
| Cl17 | -0.40 -0.48 -1.74 | 0.44 1.74 0.82 | -1.91 -0.10 -1.49 | -0.34 -0.14 0.41 | -1.20 -0.12 -1.26 | 0.69 0.17 0.15 |
| Cl18 | 0.64 0.31 1.60 | -0.54 -1.80 -0.70 | 1.83 0.15 1.42 | 0.47 0.10 -0.47 | 1.18 0.14 1.25 | -0.78 -0.18 0.04 |
| Cl19 | -0.73 -0.60 -1.33 | 0.16 -1.27 -0.03 | -1.15 -0.27 0.08 | -1.17 0.03 -1.22 | -0.32 -0.59 -0.57 | -1.06 -0.42 -0.90 |
| Cl20 | -2.58 -0.94 -2.03 | 0.29 -0.23 0.38 | -0.48 -0.20 1.30 | -0.71 0.59 -0.63 | -0.59 -0.18 -1.14 | -0.79 -0.55 -0.42 |
| Cl21 | -0.90 0.33 0.75 | -0.13 0.62 -0.20 | 1.55 0.76 2.01 | 0.84 0.44 1.50 | 0.68 0.40 0.29 | 0.91 -0.29 0.46 |
| Cl22 | 0.47 0.57 1.49 | -0.14 1.17 0.02 | 1.02 0.27 0.17 | 1.05 0.00 1.29 | 0.40 0.57 0.51 | 1.25 0.32 0.67 |
| Cl23 | 2.64 0.70 1.81 | -0.21 0.17 -0.25 | 0.64 0.42 -1.00 | 0.62 -0.50 0.57 | 0.59 0.11 1.10 | 0.74 0.42 0.34 |
| Cl24 | -0.93 -0.08 0.85 | -0.28 -1.03 -0.39 | 1.70 0.31 3.03 | 0.64 0.75 0.55 | 1.04 0.61 0.56 | -0.29 -0.49 0.14 |
| Cl25 | -2.81 -0.78 -2.03 | 0.72 1.60 0.73 | -0.88 -0.32 0.38 | -0.11 0.91 0.18 | -0.91 -0.17 -1.35 | 0.21 -0.48 0.09 |
| Cl26 | 0.97 -0.31 -0.64 | 0.14 -0.83 0.11 | -1.45 -0.96 -1.94 | -1.05 -0.57 -1.61 | -0.71 -0.52 -0.35 | -0.83 0.44 -0.67 |
| Cl27 | 2.46 0.52 1.87 | -0.63 -1.28 -0.71 | 1.05 -0.02 -0.03 | 0.32 -0.33 -0.55 | 0.87 0.39 1.20 | -0.43 0.19 0.32 |
| Cl28 | 0.86 0.11 -0.70 | 0.33 0.61 0.37 | -1.72 -0.50 -2.99 | -0.62 -0.58 -0.57 | -1.04 -0.62 -0.61 | 0.12 0.71 -0.07 |
| Cl29 | -0.92 -0.31 -1.28 | 1.01 1.88 0.53 | -2.09 -0.44 -1.37 | -0.21 -0.04 0.56 | -0.91 -0.30 -1.43 | 0.75 0.33 0.09 |
| Cl30 | 0.31 0.52 1.79 | -0.39 -1.73 -0.78 | 1.80 -0.04 1.72 | 0.21 0.39 -0.38 | 1.19 0.20 1.07 | -0.73 -0.26 -0.10 |
| Cl31 | -0.60 -0.69 -1.38 | -0.07 -1.05 0.24 | -0.66 -0.65 -0.34 | -1.17 0.22 -1.21 | -0.65 -0.43 -0.41 | -1.15 -0.34 -0.56 |
| Cl32 | -2.60 -0.94 -1.81 | 0.27 0.15 0.19 | -0.45 -0.89 1.17 | -0.71 0.58 -0.57 | -0.59 0.01 -1.11 | -0.58 -0.51 -0.29 |
| Cl33 | -0.91 0.66 0.44 | -0.32 0.61 0.21 | 1.51 0.36 2.23 | 0.99 0.85 1.39 | 0.59 0.47 0.36 | 0.85 -0.36 0.55 |
| Cl34 | 0.57 0.77 1.49 | -0.25 1.35 0.08 | 0.96 0.26 -0.48 | 1.35 0.05 1.49 | 0.37 0.64 0.69 | 1.30 0.22 0.77 |
| Cl35 | 2.55 0.86 1.89 | -0.51 0.65 -0.22 | 0.57 -0.02 -1.14 | 0.67 -0.30 0.58 | 0.47 0.43 1.10 | 0.81 0.34 0.44 |
| Cl36 | -0.97 0.17 0.79 | -0.29 -1.08 -0.39 | 2.01 0.52 2.94 | 0.71 0.59 0.50 | 1.05 0.49 0.60 | -0.51 -0.35 0.17 |
| Rb1 | -1.25 0.65 0.50 | -0.12 -0.18 0.41 | 1.01 -0.90 -1.21 | -0.33 0.65 -0.56 | -0.12 -0.16 0.60 | 0.38 0.10 -0.53 |
| Rb2 | 1.36 0.05 -0.51 | -0.75 -0.93 0.57 | -0.18 0.72 0.53 | -0.48 0.18 0.63 | -0.21 -0.08 0.04 | 0.40 -0.69 -0.27 |
| Rb3 | 1.32 0.07 -0.38 | -0.55 -0.86 0.47 | -0.23 0.53 0.60 | -0.53 0.36 0.58 | -0.17 -0.05 -0.01 | 0.31 -0.64 -0.50 |
| Rb4 | -1.40 -0.11 0.58 | 0.59 0.93 -0.59 | 0.17 -0.79 -0.48 | 0.46 -0.17 -0.74 | 0.17 0.13 -0.11 | -0.36 0.67 0.39 |
| Tl1 | 1.74 0.08 -0.40 | 0.39 0.43 -0.24 | -0.93 1.07 1.36 | 0.00 -0.58 0.60 | 0.10 0.05 -0.59 | -0.38 -0.17 0.51 |
| Tl2 | -1.47 0.07 0.33 | -0.27 -0.68 0.03 | 1.02 -0.92 -0.91 | -0.17 0.39 -0.60 | -0.15 -0.18 0.50 | 0.42 0.31 -0.56 |
| Tl3 | -1.62 0.18 0.13 | 0.16 0.85 -0.62 | 0.16 -0.47 -0.88 | 0.33 -0.08 -0.70 | 0.26 -0.05 0.15 | -0.26 0.73 0.20 |
| Tl4 | -1.58 0.03 0.25 | -0.35 -0.39 0.31 | 0.84 -0.93 -1.21 | -0.08 0.63 -0.54 | -0.10 -0.05 0.60 | 0.28 0.11 -0.50 |
| V1 | -0.70 -0.54 -1.30 | 0.37 0.27 0.28 | -1.38 -0.29 -0.75 | -0.60 -0.30 -0.53 | -0.72 -0.43 -0.81 | -0.24 0.16 -0.39 |
| V2 | 0.84 0.44 1.29 | -0.33 -0.48 -0.37 | 1.29 0.68 0.68 | 0.61 -0.06 0.58 | 0.79 0.37 0.83 | 0.23 -0.09 0.30 |
| V3 | -0.73 -0.41 -1.33 | 0.40 0.35 0.31 | -1.31 -0.59 -0.80 | -0.65 -0.10 -0.48 | -0.76 -0.38 -0.86 | -0.12 0.08 -0.36 |
| V4 | 0.72 0.44 1.43 | -0.22 -0.44 -0.49 | 1.33 0.51 0.75 | 0.66 -0.12 0.52 | 0.82 0.30 0.81 | 0.22 -0.08 0.32 |
| V5 | -0.64 -0.51 -1.47 | 0.28 0.27 0.38 | -1.37 -0.26 -0.68 | -0.64 -0.05 -0.58 | -0.74 -0.35 -0.84 | -0.29 -0.04 -0.30 |
| V6 | 0.73 0.39 1.42 | -0.31 -0.37 -0.28 | 1.23 0.28 0.87 | 0.62 0.08 0.53 | 0.76 0.36 0.82 | 0.29 0.00 0.27 |
| V7 | -0.76 -0.51 -1.32 | 0.32 0.21 0.37 | -1.36 -0.23 -0.85 | -0.65 -0.18 -0.50 | -0.77 -0.44 -0.79 | -0.15 0.04 -0.37 |
| V8 | 0.68 0.48 1.43 | -0.34 -0.24 -0.30 | 1.25 0.11 0.98 | 0.65 0.19 0.48 | 0.77 0.43 0.78 | 0.21 -0.03 0.30 |
| V9 | -0.79 -0.49 -1.29 | 0.42 0.47 0.30 | -1.18 -0.63 -0.82 | -0.65 0.12 -0.53 | -0.78 -0.35 -0.85 | -0.28 0.07 -0.21 |
| V10 | 0.62 0.60 1.35 | -0.38 -0.23 -0.28 | 1.33 0.16 0.81 | 0.68 0.23 0.51 | 0.71 0.44 0.83 | 0.24 -0.05 0.34 |
| V11 | -0.70 -0.59 -1.48 | 0.25 0.38 0.50 | -1.23 -0.37 -0.89 | -0.67 0.12 -0.47 | -0.83 -0.29 -0.84 | -0.25 -0.03 -0.20 |
| V12 | 0.73 0.50 1.31 | -0.38 -0.26 -0.39 | 1.30 0.57 0.69 | 0.71 -0.04 0.53 | 0.74 0.40 0.87 | 0.11 -0.07 0.41 |
| K1 | -1.58 0.24 0.32 | 0.55 0.89 -0.82 | 0.12 -0.42 -1.12 | 0.59 -0.30 -0.42 | 0.23 -0.02 0.05 | -0.39 0.68 0.12 |
| K2 | 1.75 -0.06 -0.35 | 0.12 0.84 0.05 | -1.22 0.83 1.16 | 0.19 -0.21 0.62 | 0.16 0.10 -0.51 | -0.36 -0.23 0.38 |
| K3 | 1.59 -0.21 -0.61 | 0.27 0.41 -0.18 | -0.68 1.39 1.23 | 0.04 -0.61 0.55 | 0.03 0.02 -0.54 | -0.21 -0.06 0.47 |
| K4 | 1.39 -0.07 -0.38 | -0.53 -0.77 0.55 | -0.03 0.38 1.12 | -0.53 0.28 0.54 | -0.23 0.01 -0.05 | 0.32 -0.63 -0.24 |

They add this to e, in C/m²:

```
 0.000  -0.010  -0.003  -0.012  -0.003   0.003
 0.018   0.011   0.002   0.015  -0.007   0.008
-0.013   0.000   0.002  -0.004   0.002  -0.013
```

So the whole tensor is:

```
 0.005  -0.012  -0.004  -0.011  -0.001   0.004
 0.018   0.009   0.005   0.015  -0.006   0.005
-0.013   0.000   0.004   0.000   0.002  -0.012
```

Its largest entry has a size of 0.02 ± 0.01 C/m². None of the tests changes it in these digits.

The same shifts lower the elastic constants by ΛᵀΦ⁻¹Λ/V, from a mean of 72.0 GPa for C₁₁, C₂₂ and C₃₃ with the atoms held to 32.5. At zero field, in GPa, they are:

```
29.4  17.2  22.3   2.4   0.1   0.3
17.2  36.2  15.4   0.5   1.7   0.3
22.3  15.4  31.9  -2.3   2.5   1.1
 2.4   0.5  -2.3   9.9   0.7   0.0
 0.1   1.7   2.5   0.7  15.8   2.0
 0.3   0.3   1.1   0.0   2.0  12.0
```

The response to a stress is d = e C⁻¹, in pC/N:

```
 1.34  -0.56  -0.94  -1.65   0.17   0.35
 0.66   0.01  -0.19   1.31  -0.47   0.52
-1.48   0.21   1.15   0.59   0.05  -1.05
```

Over all directions, the largest longitudinal coefficient, the charge on two faces for a force across them, is 1.7 ± 0.1 pC/N, along (0.93, 0.27, -0.25). Worked out again, it changes by 0.03 with every frequency raised by 0.12%, as the tests moved the first frozen mode, with its noise added in quadrature. The strained cells' mesh, cutoff and step weren't tested, and aren't in these error bars. In Kelvin's form, which doubles the shear constants, the lowest eigenvalue of the elastic constants is 6.2 GPa.

The log of the vibrations tells of the spins and the U.

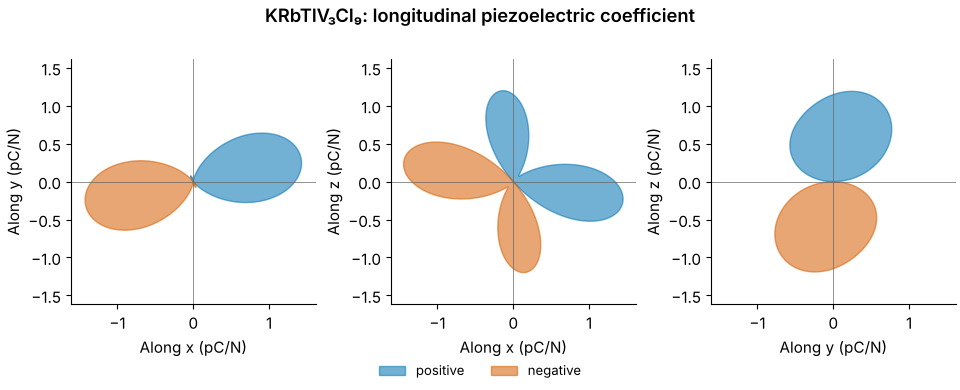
The longitudinal piezoelectric coefficient of ordering F1-1996 (P1) in the three Cartesian planes. The distance from the centre is its size along that direction, and the colour its sign. A plane that looks empty has almost none.

#### Polarisation

The point group 1 is polar. A polarisation has a meaning only against a non-polar reference, and the nearest centrosymmetric arrangement that was found in this cell needs an atom to move by 2.46 Å, so none is given.

#### Second harmonics

Third-order perturbation theory in HSE06 gives the electrons' static second-order susceptibility, half of which is the second-harmonic tensor. In pm/V, with the harmonic's polarisation as rows and the pump's pairs xx, yy, zz, yz, xz and xy as columns, it returned the susceptibility:

```
-0.1353   0.0764  -0.0121  -0.0370  -0.0915  -0.0670
-0.0670   0.2417  -0.0939  -0.0608  -0.0370   0.0764
-0.0915  -0.0608  -0.0873  -0.0939  -0.0121  -0.0370
```

Halved and averaged over the symmetry, that is:

```
-0.068   0.038  -0.006  -0.019  -0.046  -0.033
-0.033   0.121  -0.047  -0.030  -0.019   0.038
-0.046  -0.030  -0.044  -0.047  -0.006  -0.019
```

The largest static second-harmonic coefficient is d₂₂ = 0.121 ± 0.011 pm/V, and the root mean square for a powder is 0.0814. That error bar is the program's own estimate, and leaves out the cutoff and the relaxation's tolerance, which can matter more. These are the limits at long wavelength. The indices' dispersion, which decides whether the phases can be matched, isn't included.

### Ordering F1-975 (P1)

#### Strained cells

The point group 1 has no inversion centre, so a strain can polarise the crystal. The relaxed cell was strained in each of the six ways, in both senses, with the atoms held at their fractional places. Each cell gave its polarisation as a Berry phase, its stress and its forces, in r²SCAN+rVV10 with a Hubbard U of 3.74 eV on V in our DFT code, on a mesh of 3×3×2 k-points. Shears are engineering strains, and a positive stress is a tension. The phases are along the cell's three vectors, in cycles, and only their changes mean anything. For each cell our DFT code printed the axis, the mesh, and the electronic, ionic and total phases, and returned the stress in GPa, as xx, yy, zz, yz, xz and xy, and the forces in eV/Å:

```
strain xx +1%
b1 3×3×2 0.45275183 264.54247492 264.99522675
b2 3×3×2 0.38329463 269.63170182 270.01499645
b3 3×3×2 0.73135057 259.26419564 259.99554620
stress 0.7019 0.2245 0.1939 -0.0140 0.0160 0.0080
Cl1 -0.08473 0.02709 -0.00806
Cl2 0.07295 -0.02915 0.00331
Cl3 0.08718 -0.02700 0.01072
Cl4 0.07578 0.02064 -0.01715
Cl5 -0.00062 0.02674 -0.01549
Cl6 0.00085 -0.02333 0.01817
Cl7 -0.00158 -0.03008 0.00496
Cl8 -0.08610 -0.02536 0.01087
Cl9 -0.07664 0.02752 -0.00269
Cl10 0.00005 0.03074 -0.00434
Cl11 0.08540 0.02612 -0.01166
Cl12 -0.07809 -0.02278 0.01690
Cl13 -0.08514 0.02690 -0.00958
Cl14 0.07511 -0.02930 0.00114
Cl15 0.08561 -0.02515 0.01009
Cl16 0.07791 0.02351 -0.01639
Cl17 -0.00208 0.02503 -0.01784
Cl18 0.00589 -0.02586 0.01544
Cl19 -0.00178 -0.02990 0.00543
Cl20 -0.08673 -0.02561 0.01092
Cl21 -0.07652 0.02842 -0.00153
Cl22 0.00382 0.02762 -0.00266
Cl23 0.08665 0.02350 -0.01240
Cl24 -0.07815 -0.02215 0.01642
Cl25 -0.08560 0.02502 -0.01010
Cl26 0.07686 -0.02765 0.00259
Cl27 0.08529 -0.02558 0.00673
Cl28 0.07546 0.02255 -0.01713
Cl29 -0.00294 0.02454 -0.01681
Cl30 0.00073 -0.02606 0.01667
Cl31 -0.00449 -0.02869 0.00541
Cl32 -0.08477 -0.02596 0.01089
Cl33 -0.07558 0.02727 -0.00368
Cl34 0.00636 0.02728 -0.00494
Cl35 0.08759 0.02394 -0.01224
Cl36 -0.07663 -0.02157 0.01785
Rb1 -0.01201 0.00268 0.00072
Rb2 0.00941 0.00233 -0.00186
Rb3 0.00900 0.00132 -0.00132
Rb4 -0.00886 -0.00207 0.00108
Tl1 0.01191 -0.00161 -0.00043
Tl2 -0.00882 -0.00087 0.00075
Tl3 0.01014 -0.00051 0.00124
Tl4 0.00910 0.00163 -0.00081
V1 -0.00108 -0.00130 0.00463
V2 0.00252 0.00104 -0.00308
V3 0.00108 0.00404 0.00150
V4 -0.00229 -0.00585 -0.00350
V5 -0.00180 0.00069 0.00400
V6 -0.00232 0.00078 -0.00404
V7 -0.00080 0.00351 0.00133
V8 0.00062 -0.00318 -0.00149
V9 0.00225 -0.00199 0.00437
V10 -0.00117 0.00304 -0.00412
V11 0.00039 0.00551 0.00210
V12 -0.00074 -0.00321 -0.00127
K1 -0.00951 0.00214 -0.00053
K2 -0.00773 -0.00109 0.00063
K3 -0.00943 0.00183 0.00042
K4 0.00882 -0.00211 -0.00013

strain xx -1%
b1 3×3×2 0.45398569 264.54247492 264.99646061
b2 3×3×2 0.38310440 269.63170182 270.01480622
b3 3×3×2 0.73139881 259.26419564 259.99559444
stress -0.7695 -0.2404 -0.2050 0.0169 -0.0162 -0.0077
Cl1 0.09380 -0.03039 0.01029
Cl2 -0.07963 0.03218 -0.00412
Cl3 -0.09596 0.02995 -0.01296
Cl4 -0.08215 -0.02306 0.01781
Cl5 0.00034 -0.02712 0.01606
Cl6 -0.00078 0.02153 -0.01915
Cl7 0.00148 0.03053 -0.00389
Cl8 0.09463 0.02850 -0.01111
Cl9 0.08320 -0.03039 0.00413
Cl10 -0.00028 -0.03086 0.00475
Cl11 -0.09433 -0.03071 0.01151
Cl12 0.08491 0.02562 -0.01648
Cl13 0.09371 -0.03073 0.01176
Cl14 -0.08195 0.03134 -0.00303
Cl15 -0.09438 0.02939 -0.01127
Cl16 -0.08505 -0.02701 0.01719
Cl17 0.00110 -0.02478 0.01799
Cl18 -0.00474 0.02658 -0.01485
Cl19 0.00160 0.02929 -0.00472
Cl20 0.09529 0.02885 -0.01215
Cl21 0.08360 -0.02992 0.00416
Cl22 -0.00362 -0.02705 0.00293
Cl23 -0.09473 -0.02604 0.01438
Cl24 0.08599 0.02560 -0.01677
Cl25 0.09368 -0.02726 0.01210
Cl26 -0.08347 0.03029 -0.00458
Cl27 -0.09398 0.02804 -0.00985
Cl28 -0.08219 -0.02518 0.01743
Cl29 0.00293 -0.02295 0.01737
Cl30 -0.00060 0.02586 -0.01812
Cl31 0.00440 0.02903 -0.00594
Cl32 0.09422 0.03052 -0.01122
Cl33 0.08234 -0.03110 0.00428
Cl34 -0.00682 -0.02790 0.00349
Cl35 -0.09686 -0.02816 0.01220
Cl36 0.08283 0.02334 -0.01922
Rb1 0.01297 -0.00292 -0.00017
Rb2 -0.01059 -0.00265 0.00154
Rb3 -0.01036 -0.00273 0.00151
Rb4 0.00995 0.00183 -0.00098
Tl1 -0.01324 0.00183 -0.00067
Tl2 0.00972 0.00183 -0.00019
Tl3 -0.01108 0.00159 -0.00083
Tl4 -0.00961 -0.00178 0.00101
V1 0.00058 0.00068 -0.00511
V2 -0.00232 -0.00084 0.00288
V3 -0.00210 -0.00480 -0.00167
V4 0.00212 0.00460 0.00114
V5 0.00246 0.00043 -0.00322
V6 0.00229 -0.00227 0.00237
V7 0.00033 -0.00309 -0.00213
V8 -0.00096 0.00338 0.00125
V9 -0.00241 0.00101 -0.00365
V10 0.00228 -0.00123 0.00595
V11 -0.00091 -0.00542 -0.00094
V12 0.00165 0.00427 0.00247
K1 0.01086 -0.00235 -0.00015
K2 0.00861 0.00190 -0.00134
K3 0.01067 -0.00161 0.00031
K4 -0.00943 0.00248 0.00021

strain yy +1%
b1 3×3×2 0.45334513 264.54247492 264.99582005
b2 3×3×2 0.38310850 269.63170182 270.01481031
b3 3×3×2 0.73147993 259.26419564 259.99567556
stress 0.2243 0.6559 0.2215 0.0301 0.0181 0.0344
Cl1 -0.01610 0.06323 0.02654
Cl2 0.01794 -0.06223 -0.02308
Cl3 0.01632 -0.06326 -0.02262
Cl4 0.01698 0.01407 -0.01148
Cl5 0.01309 0.10690 -0.01020
Cl6 -0.01169 -0.10346 0.01463
Cl7 -0.01169 -0.10583 0.01326
Cl8 -0.01348 -0.02076 0.01041
Cl9 -0.02119 0.06300 0.02474
Cl10 0.01322 0.10577 -0.01386
Cl11 0.01432 0.01979 -0.01277
Cl12 -0.01927 -0.01533 0.01166
Cl13 -0.01580 0.06441 0.02326
Cl14 0.01706 -0.06091 -0.02300
Cl15 0.01713 -0.06232 -0.02653
Cl16 0.01639 0.02373 -0.01144
Cl17 0.01120 0.10444 -0.01335
Cl18 -0.01155 -0.10233 0.01364
Cl19 -0.01348 -0.10726 0.01403
Cl20 -0.01390 -0.01993 0.01199
Cl21 -0.02006 0.06127 0.02554
Cl22 0.01415 0.10482 -0.01186
Cl23 0.01890 0.01273 -0.01234
Cl24 -0.01871 -0.01636 0.01150
Cl25 -0.01861 0.06228 0.02467
Cl26 0.01995 -0.06236 -0.02478
Cl27 0.01757 -0.06257 -0.02862
Cl28 0.01831 0.01930 -0.01127
Cl29 0.01286 0.10224 -0.01454
Cl30 -0.01123 -0.10478 0.01080
Cl31 -0.01300 -0.10598 0.01444
Cl32 -0.01489 -0.01674 0.01134
Cl33 -0.02037 0.05907 0.02382
Cl34 0.01374 0.10603 -0.01104
Cl35 0.01498 0.01620 -0.01305
Cl36 -0.01495 -0.02093 0.00926
Rb1 0.00007 0.00142 0.00546
Rb2 -0.00796 -0.00732 0.00213
Rb3 -0.00760 -0.00856 0.00171
Rb4 0.00705 0.00749 -0.00235
Tl1 0.00067 0.00088 -0.00526
Tl2 0.00470 0.00713 -0.00332
Tl3 0.00037 0.00414 -0.00320
Tl4 -0.00468 -0.00745 0.00298
V1 0.00325 0.00669 -0.00195
V2 -0.00224 -0.00683 0.00232
V3 -0.00009 -0.00479 0.00273
V4 -0.00055 0.00121 -0.00634
V5 0.00323 0.00546 -0.00126
V6 -0.00227 -0.00338 0.00224
V7 -0.00084 -0.00575 0.00363
V8 -0.00048 0.00310 -0.00360
V9 0.00250 0.00502 -0.00154
V10 -0.00049 -0.00192 0.00429
V11 -0.00149 -0.00044 0.00317
V12 -0.00050 0.00412 -0.00225
K1 0.00010 -0.00323 0.00279
K2 0.00323 0.00648 -0.00320
K3 -0.00046 -0.00181 0.00474
K4 0.00033 0.00242 -0.00363

strain yy -1%
b1 3×3×2 0.45333882 264.54247492 264.99581374
b2 3×3×2 0.38332345 269.63170182 270.01502527
b3 3×3×2 0.73123509 259.26419564 259.99543073
stress -0.2406 -0.7077 -0.2370 -0.0371 -0.0194 -0.0395
Cl1 0.01647 -0.06609 -0.02866
Cl2 -0.01867 0.06450 0.02536
Cl3 -0.01610 0.06569 0.02455
Cl4 -0.01672 -0.01387 0.01102
Cl5 -0.01583 -0.11503 0.00999
Cl6 0.01391 0.10969 -0.01472
Cl7 0.01492 0.11382 -0.01245
Cl8 0.01278 0.02025 -0.00992
Cl9 0.02140 -0.06520 -0.02657
Cl10 -0.01690 -0.11347 0.01461
Cl11 -0.01408 -0.02070 0.01210
Cl12 0.01924 0.01559 -0.01017
Cl13 0.01576 -0.06798 -0.02534
Cl14 -0.01768 0.06216 0.02422
Cl15 -0.01723 0.06610 0.02970
Cl16 -0.01643 -0.02555 0.01114
Cl17 -0.01447 -0.11205 0.01260
Cl18 0.01523 0.11067 -0.01238
Cl19 0.01680 0.11442 -0.01360
Cl20 0.01337 0.01938 -0.01262
Cl21 0.02085 -0.06202 -0.02640
Cl22 -0.01713 -0.11189 0.01247
Cl23 -0.01822 -0.01057 0.01373
Cl24 0.01951 0.01740 -0.01077
Cl25 0.01806 -0.06404 -0.02683
Cl26 -0.02016 0.06428 0.02619
Cl27 -0.01774 0.06449 0.02989
Cl28 -0.01832 -0.01993 0.01034
Cl29 -0.01516 -0.10849 0.01428
Cl30 0.01361 0.11224 -0.01143
Cl31 0.01609 0.11382 -0.01507
Cl32 0.01504 0.01722 -0.01102
Cl33 0.02091 -0.06203 -0.02647
Cl34 -0.01725 -0.11433 0.00970
Cl35 -0.01500 -0.01607 0.01247
Cl36 0.01431 0.02075 -0.00936
Rb1 -0.00047 -0.00163 -0.00571
Rb2 0.00896 0.00833 -0.00211
Rb3 0.00831 0.00865 -0.00111
Rb4 -0.00796 -0.00910 0.00211
Tl1 -0.00076 -0.00082 0.00484
Tl2 -0.00552 -0.00725 0.00374
Tl3 -0.00007 -0.00354 0.00423
Tl4 0.00581 0.00849 -0.00267
V1 -0.00359 -0.00844 0.00156
V2 0.00255 0.00806 -0.00259
V3 -0.00048 0.00448 -0.00326
V4 -0.00006 -0.00277 0.00429
V5 -0.00260 -0.00505 0.00210
V6 0.00185 0.00243 -0.00395
V7 0.00057 0.00663 -0.00473
V8 0.00023 -0.00314 0.00368
V9 -0.00224 -0.00675 0.00239
V10 0.00114 0.00440 -0.00275
V11 0.00119 0.00069 -0.00232
V12 0.00113 -0.00326 0.00376
K1 -0.00015 0.00337 -0.00399
K2 -0.00369 -0.00676 0.00230
K3 0.00047 0.00214 -0.00465
K4 0.00024 -0.00229 0.00426

strain zz +1%
b1 3×3×2 0.45378596 264.54247492 264.99626088
b2 3×3×2 0.38301029 269.63170182 270.01471211
b3 3×3×2 0.73116803 259.26419564 259.99536367
stress 0.1940 0.2212 0.7099 -0.0019 0.0193 -0.0199
Cl1 -0.01249 0.02974 0.03684
Cl2 0.00444 -0.03551 -0.04429
Cl3 0.01338 -0.02921 -0.03551
Cl4 0.00963 0.00190 -0.10124
Cl5 -0.01921 0.02950 -0.04566
Cl6 0.01856 -0.02778 0.04754
Cl7 0.00938 -0.03258 0.03775
Cl8 -0.01643 -0.00795 0.09112
Cl9 -0.00858 0.03483 0.04643
Cl10 -0.00999 0.03278 -0.03779
Cl11 0.01349 0.00732 -0.09512
Cl12 -0.00944 -0.00278 0.10310
Cl13 -0.01247 0.03025 0.03532
Cl14 0.00563 -0.03641 -0.04328
Cl15 0.01299 -0.02854 -0.03903
Cl16 0.01037 0.00312 -0.10148
Cl17 -0.01964 0.03080 -0.04602
Cl18 0.02063 -0.02975 0.04506
Cl19 0.00800 -0.03288 0.03908
Cl20 -0.01502 -0.00714 0.09528
Cl21 -0.00811 0.03621 0.04361
Cl22 -0.00524 0.03150 -0.03483
Cl23 0.01536 0.00846 -0.09155
Cl24 -0.01057 -0.00285 0.10276
Cl25 -0.01416 0.02774 0.03758
Cl26 0.00715 -0.03629 -0.04321
Cl27 0.01413 -0.02851 -0.03875
Cl28 0.01012 0.00445 -0.10131
Cl29 -0.01957 0.02842 -0.04513
Cl30 0.01864 -0.03022 0.04463
Cl31 0.00462 -0.02966 0.03855
Cl32 -0.01447 -0.00985 0.09051
Cl33 -0.00811 0.03375 0.04449
Cl34 -0.00390 0.02921 -0.03782
Cl35 0.01429 0.00641 -0.09480
Cl36 -0.01016 -0.00138 0.10109
Rb1 0.00785 -0.00818 -0.00877
Rb2 0.00191 0.00540 0.00498
Rb3 0.00189 0.00567 0.00372
Rb4 -0.00213 -0.00656 -0.00464
Tl1 -0.00536 0.00724 0.00813
Tl2 -0.00127 -0.00197 -0.00532
Tl3 -0.00495 0.00748 0.00796
Tl4 0.00169 0.00381 0.00467
V1 0.00176 -0.00029 0.00150
V2 -0.00215 -0.00044 -0.00315
V3 0.00403 -0.00012 -0.00112
V4 -0.00302 -0.00263 -0.00069
V5 0.00291 0.00075 0.00370
V6 -0.00252 -0.00165 -0.00034
V7 0.00475 0.00170 0.00026
V8 -0.00337 -0.00261 0.00157
V9 0.00324 -0.00100 -0.00042
V10 -0.00087 0.00128 -0.00408
V11 0.00178 0.00319 -0.00335
V12 -0.00431 0.00078 0.00230
K1 0.00533 -0.00543 -0.00608
K2 -0.00063 -0.00318 -0.00399
K3 0.00499 -0.00521 -0.00714
K4 -0.00480 0.00486 0.00640

strain zz -1%
b1 3×3×2 0.45287366 264.54247492 264.99534858
b2 3×3×2 0.38340920 269.63170182 270.01511101
b3 3×3×2 0.73160437 259.26419564 259.99580001
stress -0.2048 -0.2373 -0.7784 0.0028 -0.0192 0.0240
Cl1 0.01278 -0.03114 -0.03867
Cl2 -0.00429 0.03859 0.04692
Cl3 -0.01313 0.03016 0.03733
Cl4 -0.00947 -0.00135 0.11393
Cl5 0.02138 -0.03134 0.04804
Cl6 -0.02095 0.02777 -0.05015
Cl7 -0.01003 0.03398 -0.03918
Cl8 0.01706 0.00807 -0.10094
Cl9 0.00798 -0.03780 -0.04857
Cl10 0.01037 -0.03389 0.04082
Cl11 -0.01440 -0.00851 0.10509
Cl12 0.00946 0.00234 -0.11477
Cl13 0.01235 -0.03247 -0.03724
Cl14 -0.00548 0.03844 0.04461
Cl15 -0.01295 0.03128 0.04232
Cl16 -0.01099 -0.00359 0.11435
Cl17 0.02119 -0.03226 0.04788
Cl18 -0.02185 0.03195 -0.04639
Cl19 -0.00858 0.03335 -0.04110
Cl20 0.01558 0.00704 -0.10663
Cl21 0.00797 -0.03780 -0.04442
Cl22 0.00592 -0.03199 0.03743
Cl23 -0.01539 -0.00776 0.10322
Cl24 0.01162 0.00320 -0.11526
Cl25 0.01345 -0.02820 -0.03977
Cl26 -0.00642 0.03902 0.04465
Cl27 -0.01418 0.02917 0.03982
Cl28 -0.01033 -0.00413 0.11349
Cl29 0.02198 -0.02856 0.04733
Cl30 -0.02101 0.03166 -0.04773
Cl31 -0.00513 0.03091 -0.04162
Cl32 0.01579 0.01118 -0.10034
Cl33 0.00780 -0.03753 -0.04739
Cl34 0.00388 -0.03081 0.03872
Cl35 -0.01516 -0.00744 0.10483
Cl36 0.00996 0.00032 -0.11462
Rb1 -0.00882 0.00901 0.01043
Rb2 -0.00209 -0.00575 -0.00549
Rb3 -0.00232 -0.00710 -0.00355
Rb4 0.00231 0.00643 0.00483
Tl1 0.00579 -0.00797 -0.01015
Tl2 0.00129 0.00290 0.00609
Tl3 0.00565 -0.00728 -0.00838
Tl4 -0.00142 -0.00398 -0.00463
V1 -0.00182 -0.00050 -0.00242
V2 0.00221 0.00077 0.00348
V3 -0.00460 -0.00050 0.00048
V4 0.00239 0.00126 -0.00142
V5 -0.00192 0.00052 -0.00342
V6 0.00184 0.00023 -0.00112
V7 -0.00502 -0.00123 -0.00145
V8 0.00304 0.00272 -0.00157
V9 -0.00277 0.00005 0.00100
V10 0.00120 0.00046 0.00645
V11 -0.00208 -0.00287 0.00449
V12 0.00493 0.00009 -0.00074
K1 -0.00563 0.00599 0.00601
K2 0.00067 0.00401 0.00341
K3 -0.00527 0.00613 0.00869
K4 0.00562 -0.00523 -0.00706

strain yz +2%
b1 3×3×2 0.45273453 264.54247492 264.99520945
b2 3×3×2 0.38397448 269.63170182 270.01567630
b3 3×3×2 0.73056413 259.26419564 259.99475977
stress -0.0372 0.0487 -0.0263 0.4874 -0.0419 0.0467
Cl1 0.00178 0.05117 0.06485
Cl2 -0.00303 -0.05086 -0.07571
Cl3 0.00090 -0.05155 -0.06493
Cl4 -0.01204 -0.03123 0.00747
Cl5 0.02810 -0.03326 0.07583
Cl6 -0.02704 0.03470 -0.07432
Cl7 -0.03431 0.03283 -0.08322
Cl8 0.00170 0.03179 -0.01631
Cl9 0.00529 0.05266 0.07651
Cl10 0.03181 -0.03439 0.08520
Cl11 -0.00435 -0.03214 0.01836
Cl12 0.01073 0.03057 -0.00602
Cl13 -0.00002 0.04690 0.06621
Cl14 -0.00174 -0.04743 -0.08064
Cl15 -0.00398 -0.05668 -0.06417
Cl16 -0.01159 -0.03261 0.00489
Cl17 0.02605 -0.03663 0.07880
Cl18 -0.02194 0.03587 -0.07828
Cl19 -0.03673 0.03298 -0.08350
Cl20 0.00391 0.03257 -0.01963
Cl21 0.00566 0.05151 0.07980
Cl22 0.03418 -0.03565 0.08321
Cl23 -0.00324 -0.03242 0.02253
Cl24 0.01323 0.03220 -0.00708
Cl25 0.00314 0.05726 0.06047
Cl26 -0.00634 -0.05163 -0.07961
Cl27 -0.00291 -0.05576 -0.06329
Cl28 -0.01256 -0.02992 0.00638
Cl29 0.02335 -0.03409 0.07703
Cl30 -0.02622 0.03585 -0.07793
Cl31 -0.03329 0.03507 -0.08141
Cl32 0.00452 0.03439 -0.01787
Cl33 0.00869 0.05066 0.07350
Cl34 0.03659 -0.03336 0.07915
Cl35 -0.00225 -0.03190 0.02008
Cl36 0.01214 0.02738 -0.00673
Rb1 -0.01544 0.01036 -0.01651
Rb2 -0.00619 0.00299 0.01106
Rb3 -0.00671 0.00142 0.01324
Rb4 0.00626 -0.00337 -0.01343
Tl1 0.00940 -0.00847 0.01166
Tl2 0.00485 -0.00439 -0.00722
Tl3 0.00855 -0.00708 0.01140
Tl4 -0.00540 0.00595 0.00903
V1 0.00275 -0.00667 0.00026
V2 -0.00355 0.00763 -0.00331
V3 0.00036 0.00729 0.00064
V4 -0.00027 -0.00941 -0.00311
V5 0.00388 -0.00467 0.00035
V6 -0.00465 0.00585 0.00044
V7 -0.00082 0.00956 -0.00188
V8 -0.00196 -0.00529 -0.00219
V9 0.00538 -0.00811 0.00019
V10 -0.00289 0.00885 0.00319
V11 0.00174 0.00450 0.00652
V12 -0.00028 -0.00368 -0.00155
K1 -0.00758 0.00646 -0.01051
K2 0.00322 -0.00569 -0.00755
K3 -0.00695 0.00842 -0.01061
K4 0.00811 -0.00728 0.01034

strain yz -2%
b1 3×3×2 0.45390047 264.54247492 264.99637539
b2 3×3×2 0.38248742 269.63170182 270.01418923
b3 3×3×2 0.73209861 259.26419564 259.99629424
stress 0.0246 -0.0855 -0.0171 -0.4918 0.0398 -0.0443
Cl1 -0.00068 -0.05898 -0.07259
Cl2 0.00281 0.06073 0.08543
Cl3 -0.00142 0.05897 0.07234
Cl4 0.01265 0.03151 -0.00807
Cl5 -0.02488 0.02763 -0.07028
Cl6 0.02355 -0.03154 0.06830
Cl7 0.03252 -0.02746 0.07824
Cl8 -0.00227 -0.03230 0.01593
Cl9 -0.00528 -0.06226 -0.08581
Cl10 -0.03040 0.02964 -0.07882
Cl11 0.00454 0.03120 -0.01793
Cl12 -0.01119 -0.03052 0.00757
Cl13 0.00078 -0.05548 -0.07347
Cl14 0.00160 0.05643 0.08862
Cl15 0.00312 0.06504 0.07338
Cl16 0.01159 0.03202 -0.00529
Cl17 -0.02342 0.03204 -0.07383
Cl18 0.01992 -0.03047 0.07379
Cl19 0.03486 -0.02868 0.07795
Cl20 -0.00440 -0.03304 0.01793
Cl21 -0.00506 -0.06010 -0.08761
Cl22 -0.03209 0.03079 -0.07656
Cl23 0.00432 0.03346 -0.02022
Cl24 -0.01267 -0.03152 0.00785
Cl25 -0.00271 -0.06349 -0.06842
Cl26 0.00640 0.06128 0.08793
Cl27 0.00187 0.06221 0.07038
Cl28 0.01279 0.02995 -0.00723
Cl29 -0.01996 0.03068 -0.07135
Cl30 0.02267 -0.03115 0.07171
Cl31 0.03156 -0.02967 0.07480
Cl32 -0.00431 -0.03323 0.01730
Cl33 -0.00827 -0.06089 -0.08343
Cl34 -0.03512 0.02734 -0.07440
Cl35 0.00230 0.03151 -0.01977
Cl36 -0.01302 -0.02864 0.00659
Rb1 0.01383 -0.01025 0.01534
Rb2 0.00609 -0.00326 -0.01273
Rb3 0.00649 -0.00307 -0.01409
Rb4 -0.00623 0.00335 0.01474
Tl1 -0.00877 0.00828 -0.01145
Tl2 -0.00512 0.00521 0.00901
Tl3 -0.00768 0.00777 -0.00976
Tl4 0.00587 -0.00591 -0.01001
V1 -0.00317 0.00578 -0.00052
V2 0.00386 -0.00726 0.00320
V3 -0.00050 -0.00769 -0.00151
V4 -0.00074 0.00808 0.00149
V5 -0.00337 0.00563 0.00060
V6 0.00422 -0.00683 -0.00184
V7 0.00063 -0.00860 0.00022
V8 0.00140 0.00555 0.00243
V9 -0.00520 0.00674 0.00034
V10 0.00371 -0.00651 -0.00143
V11 -0.00166 -0.00462 -0.00529
V12 0.00050 0.00476 0.00295
K1 0.00707 -0.00625 0.00875
K2 -0.00342 0.00656 0.00764
K3 0.00646 -0.00767 0.01017
K4 -0.00701 0.00719 -0.00921

strain xz +2%
b1 3×3×2 0.45309675 264.54247492 264.99557167
b2 3×3×2 0.38280431 269.63170182 270.01450613
b3 3×3×2 0.73145046 259.26419564 259.99564610
stress 0.0198 0.0318 0.0271 -0.0386 0.4396 -0.0233
Cl1 -0.00841 -0.00331 -0.03750
Cl2 0.00025 -0.00268 0.02545
Cl3 0.01320 0.00132 0.03213
Cl4 -0.04244 -0.01047 0.03075
Cl5 -0.03659 0.02234 -0.03635
Cl6 0.03858 -0.02172 0.03398
Cl7 0.01580 -0.02810 0.01501
Cl8 0.03765 0.00180 -0.04252
Cl9 0.00141 0.00240 -0.02849
Cl10 -0.01434 0.02719 -0.01820
Cl11 -0.03533 -0.00622 0.04172
Cl12 0.04469 0.01114 -0.03060
Cl13 -0.01089 -0.00476 -0.03590
Cl14 -0.00028 -0.00234 0.02724
Cl15 0.01240 0.00017 0.03472
Cl16 -0.04853 -0.01140 0.03375
Cl17 -0.03944 0.02149 -0.03711
Cl18 0.03407 -0.01691 0.03970
Cl19 0.01590 -0.02975 0.01447
Cl20 0.03626 0.00455 -0.04259
Cl21 0.00099 0.00321 -0.02698
Cl22 -0.01513 0.02996 -0.01174
Cl23 -0.03739 -0.00473 0.04616
Cl24 0.04627 0.01409 -0.03251
Cl25 -0.01182 0.00248 -0.03337
Cl26 0.00074 -0.00441 0.02568
Cl27 0.00897 0.00151 0.03778
Cl28 -0.04840 -0.01237 0.03244
Cl29 -0.03493 0.01912 -0.03665
Cl30 0.03888 -0.02026 0.03394
Cl31 0.01650 -0.02574 0.00885
Cl32 0.03707 0.00617 -0.04147
Cl33 0.00093 0.00389 -0.02772
Cl34 -0.01892 0.03218 -0.00884
Cl35 -0.03752 -0.00310 0.04143
Cl36 0.04553 0.00953 -0.03217
Rb1 -0.00300 -0.01479 0.01346
Rb2 -0.00176 -0.00576 0.00624
Rb3 -0.00126 -0.00675 0.00626
Rb4 0.00086 0.00553 -0.00662
Tl1 0.00115 0.01089 -0.01205
Tl2 0.00228 0.00522 -0.00264
Tl3 0.00305 0.00871 -0.01078
Tl4 -0.00251 -0.00588 0.00418
V1 0.00125 0.00642 0.00113
V2 -0.00401 -0.00474 0.00087
V3 -0.00072 -0.00336 0.00583
V4 -0.00127 0.00334 -0.00416
V5 0.00328 0.00644 -0.00116
V6 -0.00563 -0.00814 -0.00089
V7 0.00102 -0.00192 0.00689
V8 0.00098 0.00069 -0.00356
V9 0.00595 0.00440 -0.00065
V10 -0.00496 -0.00597 0.00023
V11 -0.00065 -0.00144 0.00239
V12 0.00191 0.00380 -0.00549
K1 -0.00230 -0.00745 0.00862
K2 0.00139 0.00335 -0.00270
K3 -0.00226 -0.00676 0.00853
K4 0.00149 0.00792 -0.00838

strain xz -2%
b1 3×3×2 0.45356673 264.54247492 264.99604165
b2 3×3×2 0.38367691 269.63170182 270.01537873
b3 3×3×2 0.73118388 259.26419564 259.99537952
stress -0.0443 -0.0430 -0.0501 0.0432 -0.4363 0.0305
Cl1 0.00981 0.00279 0.03800
Cl2 -0.00077 0.00310 -0.02490
Cl3 -0.01407 -0.00131 -0.03280
Cl4 0.04235 0.01042 -0.03039
Cl5 0.03844 -0.02542 0.04027
Cl6 -0.04068 0.02267 -0.03855
Cl7 -0.01701 0.03010 -0.01689
Cl8 -0.03729 -0.00233 0.04263
Cl9 -0.00164 -0.00260 0.02853
Cl10 0.01551 -0.02885 0.02147
Cl11 0.03480 0.00509 -0.04178
Cl12 -0.04432 -0.01065 0.03114
Cl13 0.01189 0.00351 0.03631
Cl14 -0.00048 0.00197 -0.02769
Cl15 -0.01325 0.00110 -0.03426
Cl16 0.04754 0.01038 -0.03325
Cl17 0.04088 -0.02393 0.04071
Cl18 -0.03577 0.02035 -0.04250
Cl19 -0.01708 0.03065 -0.01673
Cl20 -0.03577 -0.00491 0.04135
Cl21 0.00004 -0.00230 0.02805
Cl22 0.01623 -0.03101 0.01477
Cl23 0.03790 0.00563 -0.04428
Cl24 -0.04518 -0.01299 0.03247
Cl25 0.01200 -0.00149 0.03385
Cl26 -0.00100 0.00449 -0.02612
Cl27 -0.01003 -0.00216 -0.03909
Cl28 0.04769 0.01199 -0.03252
Cl29 0.03740 -0.02059 0.04048
Cl30 -0.04100 0.02269 -0.03876
Cl31 -0.01718 0.02734 -0.01182
Cl32 -0.03631 -0.00497 0.04176
Cl33 -0.00049 -0.00510 0.02688
Cl34 0.01894 -0.03412 0.01054
Cl35 0.03666 0.00259 -0.04156
Cl36 -0.04534 -0.01032 0.03094
Rb1 0.00172 0.01530 -0.01549
Rb2 0.00182 0.00599 -0.00540
Rb3 0.00124 0.00594 -0.00481
Rb4 -0.00108 -0.00615 0.00554
Tl1 -0.00063 -0.01133 0.01290
Tl2 -0.00261 -0.00467 0.00223
Tl3 -0.00207 -0.00832 0.01293
Tl4 0.00315 0.00629 -0.00316
V1 -0.00115 -0.00684 -0.00163
V2 0.00388 0.00464 -0.00089
V3 0.00024 0.00273 -0.00610
V4 0.00070 -0.00473 0.00162
V5 -0.00238 -0.00514 0.00161
V6 0.00475 0.00679 -0.00035
V7 -0.00112 0.00258 -0.00738
V8 -0.00104 -0.00041 0.00305
V9 -0.00516 -0.00532 0.00098
V10 0.00548 0.00775 0.00145
V11 0.00006 0.00149 -0.00092
V12 -0.00089 -0.00264 0.00662
K1 0.00182 0.00766 -0.01090
K2 -0.00142 -0.00280 0.00115
K3 0.00169 0.00751 -0.00944
K4 -0.00042 -0.00811 0.01012

strain xy +2%
b1 3×3×2 0.45320148 264.54247492 264.99567640
b2 3×3×2 0.38346191 269.63170182 270.01516372
b3 3×3×2 0.73083092 259.26419564 259.99502656
stress -0.0055 0.0544 -0.0501 0.0475 -0.0283 0.4914
Cl1 0.06670 -0.04334 -0.00162
Cl2 -0.06882 0.04873 -0.00393
Cl3 -0.06988 0.04271 0.00231
Cl4 0.04475 0.04498 -0.00826
Cl5 0.06489 0.02466 0.02869
Cl6 -0.06161 -0.02222 -0.02631
Cl7 -0.07210 -0.02251 -0.03223
Cl8 -0.05289 -0.03293 0.00496
Cl9 0.07094 -0.05079 0.00732
Cl10 0.07323 0.02499 0.03201
Cl11 0.05199 0.03512 -0.00445
Cl12 -0.04777 -0.04641 0.00831
Cl13 0.06561 -0.04474 -0.00243
Cl14 -0.07018 0.04609 -0.00352
Cl15 -0.06496 0.04645 -0.00235
Cl16 0.04737 0.03780 -0.00768
Cl17 0.06320 0.01894 0.02681
Cl18 -0.06507 -0.01867 -0.02296
Cl19 -0.07124 -0.02700 -0.03530
Cl20 -0.05346 -0.03438 0.00413
Cl21 0.07170 -0.04557 0.00614
Cl22 0.06986 0.02462 0.03332
Cl23 0.04926 0.04330 -0.00395
Cl24 -0.04673 -0.04593 0.00968
Cl25 0.06433 -0.04722 0.00214
Cl26 -0.06991 0.04901 -0.00700
Cl27 -0.06509 0.04631 -0.00001
Cl28 0.04486 0.04362 -0.00894
Cl29 0.06437 0.02307 0.02333
Cl30 -0.06390 -0.02044 -0.02776
Cl31 -0.07011 -0.02443 -0.03265
Cl32 -0.05101 -0.03665 0.00737
Cl33 0.07024 -0.04852 0.00711
Cl34 0.06963 0.02433 0.03464
Cl35 0.05270 0.03481 -0.00354
Cl36 -0.04679 -0.04055 0.00819
Rb1 0.00567 -0.00038 -0.01598
Rb2 0.00652 -0.01613 -0.00477
Rb3 0.00622 -0.01616 -0.00558
Rb4 -0.00586 0.01357 0.00515
Tl1 -0.00732 0.00103 0.00896
Tl2 -0.00548 0.01127 0.00417
Tl3 -0.00599 0.00122 0.00824
Tl4 0.00509 -0.01013 -0.00519
V1 -0.00153 0.00432 0.00258
V2 0.00172 -0.00273 -0.00386
V3 0.00708 -0.00503 -0.00183
V4 -0.00651 0.00157 -0.00039
V5 -0.00127 0.00534 0.00346
V6 0.00521 -0.00574 -0.00372
V7 0.00288 -0.00021 -0.00149
V8 -0.00453 0.00179 -0.00140
V9 -0.00260 0.00303 0.00316
V10 0.00523 -0.00099 -0.00131
V11 0.00654 -0.00253 0.00187
V12 -0.00707 0.00379 0.00061
K1 0.00520 -0.00057 -0.00829
K2 -0.00428 0.00659 0.00287
K3 0.00501 -0.00133 -0.00713
K4 -0.00405 0.00121 0.00833

strain xy -2%
b1 3×3×2 0.45347861 264.54247492 264.99595353
b2 3×3×2 0.38298860 269.63170182 270.01469042
b3 3×3×2 0.73186215 259.26419564 259.99605778
stress -0.0369 -0.0934 0.0375 -0.0438 0.0259 -0.4977
Cl1 -0.06211 0.04131 0.00286
Cl2 0.06292 -0.04575 0.00350
Cl3 0.06592 -0.04107 -0.00385
Cl4 -0.04943 -0.04587 0.00875
Cl5 -0.06704 -0.03213 -0.02759
Cl6 0.06318 0.02730 0.02462
Cl7 0.07393 0.03132 0.03274
Cl8 0.05725 0.03506 -0.00431
Cl9 -0.06567 0.04808 -0.00636
Cl10 -0.07535 -0.03327 -0.03093
Cl11 -0.05702 -0.03850 0.00371
Cl12 0.05281 0.04762 -0.00757
Cl13 -0.06130 0.04185 0.00356
Cl14 0.06450 -0.04415 0.00206
Cl15 0.06063 -0.04324 0.00248
Cl16 -0.05301 -0.04068 0.00819
Cl17 -0.06514 -0.02512 -0.02583
Cl18 0.06728 0.02552 0.02249
Cl19 0.07298 0.03479 0.03556
Cl20 0.05814 0.03641 -0.00475
Cl21 -0.06597 0.04432 -0.00427
Cl22 -0.07150 -0.03276 -0.03253
Cl23 -0.05337 -0.04390 0.00519
Cl24 0.05249 0.04776 -0.00972
Cl25 -0.06081 0.04640 -0.00116
Cl26 0.06465 -0.04682 0.00574
Cl27 0.06079 -0.04516 -0.00184
Cl28 -0.05008 -0.04513 0.00879
Cl29 -0.06589 -0.02848 -0.02198
Cl30 0.06541 0.02700 0.02554
Cl31 0.07231 0.03350 0.03176
Cl32 0.05606 0.03993 -0.00686
Cl33 -0.06439 0.04490 -0.00707
Cl34 -0.07217 -0.03381 -0.03576
Cl35 -0.05759 -0.03766 0.00275
Cl36 0.05157 0.04117 -0.00923
Rb1 -0.00613 -0.00030 0.01521
Rb2 -0.00604 0.01751 0.00536
Rb3 -0.00592 0.01664 0.00685
Rb4 0.00541 -0.01552 -0.00602
Tl1 0.00730 -0.00057 -0.00915
Tl2 0.00509 -0.01153 -0.00426
Tl3 0.00622 0.00004 -0.00689
Tl4 -0.00440 0.01135 0.00596
V1 0.00117 -0.00480 -0.00300
V2 -0.00133 0.00266 0.00357
V3 -0.00752 0.00404 0.00140
V4 0.00590 -0.00250 -0.00183
V5 0.00162 -0.00404 -0.00258
V6 -0.00491 0.00451 0.00210
V7 -0.00298 0.00079 0.00070
V8 0.00427 -0.00121 0.00106
V9 0.00252 -0.00428 -0.00238
V10 -0.00429 0.00282 0.00298
V11 -0.00722 0.00236 -0.00057
V12 0.00763 -0.00234 0.00074
K1 -0.00504 0.00004 0.00677
K2 0.00408 -0.00699 -0.00419
K3 -0.00483 0.00124 0.00690
K4 0.00446 -0.00063 -0.00739
```

A change of one cycle is a polarisation of one electron's charge times that vector over the volume. For the strain xx the phases change by -0.00123, 0.00019, -0.00005 over 2%. Multiplying by the unstrained vectors, dividing by 1532.90 Å³ and by the strain, and taking 1 e/Å² as 16.022 C/m² gives -0.006, 0.001, 0.000 C/m² along x, y and z. Here and below a 3×6 matrix has the polarisation along x, y and z as rows and the strains xx, yy, zz, yz, xz and xy as columns. With the atoms held, and averaged over the symmetry, the piezoelectric tensor e in C/m² is:

```
-0.006   0.000   0.003  -0.002  -0.002  -0.001
 0.001  -0.001  -0.004   0.003  -0.003   0.000
 0.000   0.002  -0.003  -0.005   0.001  -0.003
```

Real atoms don't stay put. The strain's forces on them, Λ, shift them by Φ⁻¹Λ, where Φ is the force constants, and the Born charges turn those shifts into a polarisation. The shifts, in Å for a strain of 1, are the following for one atom of each site, along x, y and z:

| Site | xx | yy | zz | yz | xz | xy |
| --- | --- | --- | --- | --- | --- | --- |
| Cl1 | -2.65 -0.48 -1.86 | 0.76 1.38 0.58 | -1.16 -0.42 0.15 | -0.29 0.37 0.49 | -0.85 -0.43 -1.24 | 0.36 -0.09 -0.14 |
| Cl2 | 0.74 -0.61 -0.40 | 0.26 -0.79 0.19 | -1.58 -0.79 -1.83 | -0.75 -0.36 -1.62 | -0.53 -0.46 -0.45 | -0.88 0.49 -0.55 |
| Cl3 | 2.53 0.42 2.08 | -0.91 -1.59 -0.61 | 1.13 0.34 -0.27 | 0.17 -0.39 -0.56 | 0.99 0.25 1.34 | -0.43 0.27 0.08 |
| Cl4 | 0.91 -0.09 -0.57 | 0.53 0.40 0.44 | -1.94 -0.89 -2.91 | -0.68 -0.52 -0.57 | -1.00 -0.68 -0.63 | 0.31 0.92 -0.11 |
| Cl5 | -0.46 -0.47 -1.60 | 0.68 1.91 0.94 | -2.09 -0.42 -1.61 | -0.38 -0.03 0.51 | -1.24 -0.36 -1.28 | 0.92 0.55 0.20 |
| Cl6 | 0.30 0.60 1.66 | -0.81 -1.56 -0.75 | 1.94 0.41 1.70 | 0.14 0.24 -0.36 | 1.33 0.14 1.10 | -0.81 -0.33 -0.24 |
| Cl7 | -0.77 -0.67 -1.22 | 0.08 -1.28 0.23 | -0.79 -0.71 0.06 | -0.95 0.01 -1.50 | -0.48 -0.68 -0.58 | -1.17 -0.02 -0.67 |
| Cl8 | -2.60 -0.78 -1.69 | 0.46 -0.45 0.28 | -0.76 -0.36 1.20 | -0.57 0.32 -0.62 | -0.44 -0.48 -1.13 | -0.74 -0.15 -0.37 |
| Cl9 | -0.73 0.77 0.39 | -0.25 1.02 -0.14 | 1.39 0.71 2.01 | 0.69 0.64 1.44 | 0.72 0.37 0.39 | 0.69 -0.43 0.61 |
| Cl10 | 0.53 0.70 1.54 | 0.20 1.25 -0.25 | 0.81 0.61 -0.05 | 0.82 0.03 1.62 | 0.64 0.45 0.39 | 1.08 0.25 0.76 |
| Cl11 | 2.67 0.86 1.83 | -0.48 0.65 -0.33 | 0.61 0.43 -1.18 | 0.57 -0.35 0.64 | 0.60 0.21 1.08 | 0.63 0.49 0.37 |
| Cl12 | -1.05 -0.07 0.72 | -0.66 -0.38 -0.49 | 2.06 0.73 2.96 | 0.66 0.46 0.62 | 1.05 0.62 0.59 | -0.33 -0.83 0.10 |
| Cl13 | -2.43 -0.34 -2.06 | 0.63 1.44 0.70 | -1.12 0.04 0.04 | -0.28 0.25 0.62 | -1.05 -0.40 -1.27 | 0.46 -0.22 -0.11 |
| Cl14 | 0.93 -0.64 -0.65 | 0.14 -0.78 0.11 | -1.70 -0.66 -1.94 | -0.70 -0.44 -1.58 | -0.64 -0.23 -0.46 | -0.91 0.12 -0.25 |
| Cl15 | 2.68 0.40 2.26 | -0.77 -1.64 -0.71 | 1.00 0.20 -0.32 | 0.19 -0.67 -0.37 | 0.92 0.40 1.34 | -0.23 0.39 -0.19 |
| Cl16 | 0.93 -0.21 -0.89 | 0.27 1.15 0.46 | -1.93 -0.45 -2.88 | -0.64 -0.49 -0.55 | -1.13 -0.42 -0.63 | 0.48 0.37 -0.03 |
| Cl17 | -0.30 -0.51 -1.76 | 0.60 1.80 0.87 | -1.97 -0.03 -1.62 | -0.33 -0.16 0.58 | -1.34 -0.06 -1.22 | 0.86 0.13 0.21 |
| Cl18 | 0.73 0.22 1.52 | -1.03 -1.71 -0.53 | 2.10 0.22 1.30 | 0.42 0.03 -0.61 | 0.99 0.25 1.44 | -0.72 -0.27 -0.14 |
| Cl19 | -0.60 -0.64 -1.40 | 0.18 -1.17 0.15 | -1.07 -0.26 0.27 | -0.95 -0.01 -1.57 | -0.35 -0.53 -0.59 | -1.31 -0.27 -0.71 |
| Cl20 | -2.57 -0.91 -1.99 | 0.41 -0.40 0.35 | -0.69 0.02 1.22 | -0.47 0.27 -0.58 | -0.54 -0.23 -1.14 | -0.82 -0.42 -0.31 |
| Cl21 | -0.82 0.31 0.60 | -0.10 0.90 -0.30 | 1.50 0.77 2.09 | 0.90 0.43 1.59 | 0.64 0.48 0.31 | 0.84 -0.41 0.59 |
| Cl22 | 0.79 0.41 1.20 | 0.12 1.02 -0.26 | 0.69 0.48 0.48 | 1.09 -0.13 1.29 | 0.39 0.59 0.55 | 1.10 0.29 0.67 |
| Cl23 | 2.72 0.38 1.73 | -0.15 -0.38 -0.25 | 0.54 0.82 -1.03 | 0.53 -0.38 0.53 | 0.59 0.06 1.17 | 0.53 0.62 0.23 |
| Cl24 | -0.93 0.03 0.76 | -0.38 -0.62 -0.40 | 1.84 0.25 3.07 | 0.66 0.56 0.54 | 0.98 0.68 0.65 | -0.15 -0.82 0.04 |
| Cl25 | -2.66 -0.66 -2.16 | 0.71 1.31 0.79 | -0.89 -0.08 0.22 | -0.12 0.62 0.33 | -0.92 -0.26 -1.22 | 0.26 -0.52 0.11 |
| Cl26 | 0.90 -0.55 -0.45 | 0.22 -0.97 0.13 | -1.63 -1.07 -2.01 | -0.88 -0.53 -1.55 | -0.66 -0.46 -0.49 | -0.80 0.50 -0.48 |
| Cl27 | 2.50 0.54 2.02 | -0.45 -1.00 -0.81 | 1.22 0.07 -0.16 | 0.20 -0.56 -0.27 | 0.89 0.37 1.18 | -0.25 0.50 -0.04 |
| Cl28 | 0.99 -0.17 -0.75 | 0.36 0.80 0.45 | -1.79 -0.53 -3.02 | -0.56 -0.57 -0.52 | -1.13 -0.43 -0.65 | 0.24 0.48 -0.02 |
| Cl29 | -0.54 -0.50 -1.63 | 0.86 1.62 0.65 | -1.93 -0.46 -1.42 | -0.35 -0.09 0.57 | -1.07 -0.20 -1.23 | 0.71 0.32 0.01 |
| Cl30 | 0.31 0.55 1.89 | -0.36 -1.78 -0.87 | 2.00 0.05 1.60 | 0.31 0.18 -0.47 | 1.14 0.22 1.20 | -0.58 -0.32 -0.31 |
| Cl31 | -0.79 -0.66 -1.23 | 0.08 -1.29 0.05 | -1.15 -0.44 -0.10 | -0.95 0.04 -1.27 | -0.41 -0.50 -0.68 | -1.09 -0.39 -0.46 |
| Cl32 | -2.70 -0.77 -1.81 | 0.43 -0.37 0.28 | -0.57 -0.79 1.13 | -0.58 0.44 -0.54 | -0.50 -0.22 -1.15 | -0.63 -0.35 -0.21 |
| Cl33 | -0.92 0.67 0.37 | -0.23 0.66 -0.18 | 1.60 0.47 2.30 | 0.94 0.59 1.42 | 0.63 0.46 0.47 | 0.80 -0.50 0.51 |
| Cl34 | 0.86 0.70 1.22 | -0.26 1.37 -0.05 | 1.30 0.25 -0.37 | 1.18 -0.04 1.23 | 0.29 0.66 0.74 | 1.01 0.35 0.72 |
| Cl35 | 2.69 0.69 1.91 | -0.33 0.24 -0.42 | 0.51 0.18 -1.25 | 0.68 -0.44 0.59 | 0.46 0.41 1.16 | 0.73 0.48 0.32 |
| Cl36 | -1.04 0.47 0.81 | -0.34 -0.86 -0.52 | 2.02 0.52 2.83 | 0.57 0.66 0.52 | 1.17 0.43 0.67 | -0.40 -0.61 0.01 |
| Rb1 | -1.39 0.65 0.53 | -0.26 -0.34 0.41 | 1.10 -0.83 -1.30 | -0.39 0.59 -0.55 | -0.15 -0.21 0.58 | 0.36 0.01 -0.57 |
| Rb2 | 1.18 0.08 -0.50 | -0.76 -0.87 0.54 | -0.19 0.71 0.40 | -0.51 0.25 0.51 | -0.16 -0.10 0.04 | 0.37 -0.69 -0.18 |
| Rb3 | 1.38 0.01 -0.38 | -0.53 -0.91 0.51 | -0.24 0.72 0.48 | -0.41 0.21 0.76 | -0.25 0.00 -0.02 | 0.36 -0.70 -0.41 |
| Rb4 | -1.18 -0.13 0.57 | 0.59 0.89 -0.54 | 0.12 -0.60 -0.64 | 0.50 -0.26 -0.68 | 0.06 0.17 -0.03 | -0.21 0.49 0.45 |
| Tl1 | 1.77 -0.23 -0.48 | 0.36 0.36 -0.14 | -0.95 1.11 1.41 | 0.12 -0.56 0.63 | 0.08 0.12 -0.61 | -0.40 -0.23 0.50 |
| Tl2 | -1.47 0.35 -0.01 | 0.28 0.97 -0.97 | 0.22 -0.46 -1.11 | 0.47 -0.08 -0.48 | 0.26 -0.14 0.22 | -0.41 0.72 0.05 |
| Tl3 | 1.71 0.01 -0.42 | 0.25 0.70 -0.07 | -1.01 1.18 1.21 | 0.19 -0.48 0.54 | 0.10 0.10 -0.52 | -0.31 -0.26 0.41 |
| Tl4 | 1.19 -0.03 -0.20 | -0.29 -0.98 0.87 | 0.06 0.42 0.98 | -0.46 0.17 0.56 | -0.16 0.00 -0.06 | 0.26 -0.64 -0.21 |
| V1 | -0.81 -0.51 -1.17 | 0.47 0.31 0.37 | -1.40 -0.60 -0.77 | -0.58 -0.04 -0.54 | -0.72 -0.55 -0.85 | -0.23 0.34 -0.26 |
| V2 | 0.73 0.55 1.36 | -0.48 -0.14 -0.38 | 1.33 0.55 0.77 | 0.45 0.13 0.57 | 0.84 0.34 0.82 | 0.17 -0.11 0.26 |
| V3 | -0.76 -0.47 -1.29 | 0.45 0.13 0.43 | -1.31 -0.74 -0.80 | -0.61 0.00 -0.49 | -0.74 -0.45 -0.87 | -0.16 0.23 -0.30 |
| V4 | 0.69 0.33 1.39 | -0.43 -0.32 -0.43 | 1.40 0.61 0.77 | 0.59 -0.03 0.51 | 0.79 0.34 0.86 | 0.12 -0.10 0.29 |
| V5 | -0.63 -0.51 -1.46 | 0.36 0.37 0.39 | -1.41 -0.21 -0.73 | -0.53 -0.09 -0.53 | -0.80 -0.30 -0.87 | -0.21 -0.03 -0.20 |
| V6 | 0.79 0.31 1.32 | -0.41 -0.40 -0.32 | 1.27 0.42 0.88 | 0.63 -0.03 0.52 | 0.71 0.40 0.90 | 0.30 -0.08 0.17 |
| V7 | -0.72 -0.48 -1.33 | 0.38 0.28 0.48 | -1.43 -0.40 -0.77 | -0.63 0.03 -0.53 | -0.79 -0.43 -0.86 | -0.14 0.16 -0.30 |
| V8 | 0.74 0.48 1.41 | -0.27 -0.39 -0.49 | 1.30 0.23 0.96 | 0.66 -0.02 0.45 | 0.74 0.45 0.88 | 0.24 -0.11 0.16 |
| V9 | -0.74 -0.55 -1.32 | 0.43 0.20 0.35 | -1.29 -0.54 -0.83 | -0.55 -0.01 -0.50 | -0.74 -0.34 -0.88 | -0.26 0.02 -0.15 |
| V10 | 0.66 0.63 1.37 | -0.32 -0.25 -0.42 | 1.51 0.26 0.70 | 0.64 0.07 0.53 | 0.72 0.42 0.89 | 0.26 -0.06 0.20 |
| V11 | -0.67 -0.60 -1.45 | 0.34 0.27 0.44 | -1.38 -0.23 -0.91 | -0.54 -0.02 -0.46 | -0.84 -0.24 -0.87 | -0.19 -0.11 -0.12 |
| V12 | 0.71 0.63 1.33 | -0.43 -0.07 -0.43 | 1.39 0.41 0.80 | 0.55 0.07 0.47 | 0.84 0.37 0.82 | 0.08 0.00 0.25 |
| K1 | -1.66 0.19 0.54 | -0.24 -0.70 0.13 | 1.15 -1.00 -1.08 | -0.19 0.37 -0.61 | -0.14 -0.15 0.56 | 0.45 0.24 -0.58 |
| K2 | -1.63 0.32 -0.06 | 0.04 0.87 -0.65 | 0.13 -0.39 -0.97 | 0.32 -0.28 -0.63 | 0.16 0.03 0.14 | -0.16 0.47 0.27 |
| K3 | -1.76 0.13 0.41 | -0.21 -0.31 0.34 | 1.15 -0.84 -1.27 | -0.12 0.49 -0.63 | -0.05 0.03 0.60 | 0.31 -0.01 -0.51 |
| K4 | 1.72 -0.14 -0.56 | 0.21 0.47 -0.18 | -0.99 1.01 1.13 | 0.11 -0.46 0.61 | 0.10 0.10 -0.57 | -0.38 -0.12 0.55 |

They add this to e, in C/m²:

```
 0.005  -0.012   0.013  -0.005  -0.003   0.009
 0.030  -0.002   0.029   0.001   0.000  -0.019
-0.011   0.011  -0.016   0.006   0.008  -0.001
```

So the whole tensor is:

```
 0.000  -0.012   0.016  -0.007  -0.005   0.008
 0.031  -0.003   0.025   0.004  -0.002  -0.019
-0.011   0.012  -0.019   0.000   0.009  -0.005
```

Its largest entry has a size of 0.03 ± 0.01 C/m². None of the tests changes it in these digits.

The same shifts lower the elastic constants by ΛᵀΦ⁻¹Λ/V, from a mean of 72.1 GPa for C₁₁, C₂₂ and C₃₃ with the atoms held to 32.4. At zero field, in GPa, they are:

```
29.4  17.4  22.2   2.6   0.0   0.6
17.4  36.2  15.6   0.5   1.9   0.3
22.2  15.6  31.4  -2.2   2.2   1.4
 2.6   0.5  -2.2  10.1   0.8   0.2
 0.0   1.9   2.2   0.8  15.6   2.2
 0.6   0.3   1.4   0.2   2.2  12.1
```

The response to a stress is d = e C⁻¹, in pC/N:

```
-0.54  -0.54   1.15  -0.28  -0.50   0.65
 1.27  -0.86   0.42   0.21   0.12  -1.68
-0.03   0.77  -1.03  -0.26   0.70  -0.43
```

Over all directions, the largest longitudinal coefficient, the charge on two faces for a force across them, is 1.5 ± 0.1 pC/N, along (0.40, 0.09, -0.91). Worked out again, it changes by 0.01 with every frequency raised by 0.14%, as the tests moved the first frozen mode, with its noise added in quadrature; by 0.01 with the field's response from the other k-mesh. In quadrature those give 0.01. The strained cells' mesh, cutoff and step weren't tested, and aren't in these error bars. In Kelvin's form, which doubles the shear constants, the lowest eigenvalue of the elastic constants is 6.2 GPa.

The log of the vibrations tells of the spins and the U.

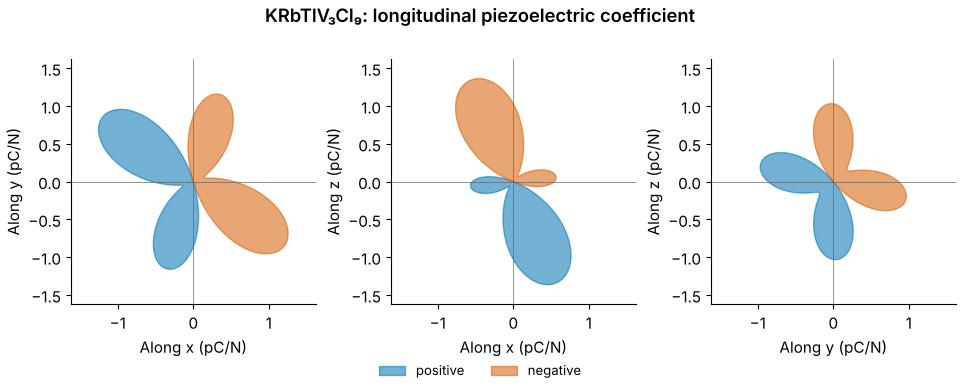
The longitudinal piezoelectric coefficient of ordering F1-975 (P1) in the three Cartesian planes. The distance from the centre is its size along that direction, and the colour its sign. A plane that looks empty has almost none.

#### Polarisation

The point group 1 is polar. A polarisation has a meaning only against a non-polar reference, and the nearest centrosymmetric arrangement that was found in this cell needs an atom to move by 2.54 Å, so none is given.

#### Second harmonics

Third-order perturbation theory in HSE06 gives the electrons' static second-order susceptibility, half of which is the second-harmonic tensor. In pm/V, with the harmonic's polarisation as rows and the pump's pairs xx, yy, zz, yz, xz and xy as columns, it returned the susceptibility:

```
 0.1321   0.3481  -0.3679   0.4306   0.2989  -0.4634
-0.4634   0.6556   0.0349  -0.6394   0.4306   0.3481
 0.2989  -0.6394   0.4647   0.0349  -0.3679   0.4306
```

Halved and averaged over the symmetry, that is:

```
 0.066   0.174  -0.184   0.215   0.149  -0.232
-0.232   0.328   0.017  -0.320   0.215   0.174
 0.149  -0.320   0.232   0.017  -0.184   0.215
```

The largest static second-harmonic coefficient is d₂₂ = 0.328 ± 0.006 pm/V, and the root mean square for a powder is 0.375. That error bar is the program's own estimate, and leaves out the cutoff and the relaxation's tolerance, which can matter more. These are the limits at long wavelength. The indices' dispersion, which decides whether the phases can be matched, isn't included.

### Ordering F1-355 (P1)

#### Strained cells

The point group 1 has no inversion centre, so a strain can polarise the crystal. The relaxed cell was strained in each of the six ways, in both senses, with the atoms held at their fractional places. Each cell gave its polarisation as a Berry phase, its stress and its forces, in r²SCAN+rVV10 with a Hubbard U of 3.74 eV on V in our DFT code, on a mesh of 3×3×2 k-points. Shears are engineering strains, and a positive stress is a tension. The phases are along the cell's three vectors, in cycles, and only their changes mean anything. For each cell our DFT code printed the axis, the mesh, and the electronic, ionic and total phases, and returned the stress in GPa, as xx, yy, zz, yz, xz and xy, and the forces in eV/Å:

```
strain xx +1%
b1 3×3×2 0.41341847 268.58965610 269.00307457
b2 3×3×2 0.39638217 265.61865116 266.01503334
b3 3×3×2 0.68160961 262.31215630 262.99376592
stress 0.7024 0.2245 0.1944 -0.0143 0.0167 0.0051
Cl1 -0.08575 0.02575 -0.00799
Cl2 0.07721 -0.02803 0.00209
Cl3 0.08546 -0.02563 0.00993
Cl4 0.07487 0.02167 -0.01714
Cl5 -0.00601 0.02229 -0.01555
Cl6 0.00171 -0.02436 0.01718
Cl7 -0.00074 -0.03032 0.00448
Cl8 -0.08519 -0.02521 0.01042
Cl9 -0.07547 0.02738 -0.00170
Cl10 0.00294 0.02952 -0.00282
Cl11 0.08389 0.02454 -0.00906
Cl12 -0.07493 -0.02173 0.01827
Cl13 -0.08713 0.02510 -0.00777
Cl14 0.07872 -0.02756 0.00392
Cl15 0.08620 -0.02586 0.00861
Cl16 0.07547 0.02099 -0.01738
Cl17 -0.00302 0.02618 -0.01537
Cl18 0.00075 -0.02487 0.01656
Cl19 -0.00658 -0.02923 0.00576
Cl20 -0.08631 -0.02413 0.00961
Cl21 -0.07803 0.02723 -0.00340
Cl22 0.00095 0.03049 -0.00615
Cl23 0.08533 0.02717 -0.01205
Cl24 -0.07572 -0.02457 0.01674
Cl25 -0.08629 0.02747 -0.00789
Cl26 0.07612 -0.02823 0.00243
Cl27 0.08537 -0.02673 0.01011
Cl28 0.07777 0.02344 -0.01650
Cl29 -0.00176 0.02192 -0.01856
Cl30 0.00613 -0.02600 0.01507
Cl31 -0.00032 -0.02991 0.00418
Cl32 -0.08667 -0.02653 0.01271
Cl33 -0.07583 0.02858 -0.00351
Cl34 0.00133 0.03023 -0.00678
Cl35 0.08604 0.02508 -0.01253
Cl36 -0.07425 -0.02135 0.01830
Rb1 -0.01019 0.00305 -0.00102
Rb2 0.00925 -0.00189 0.00015
Rb3 -0.00869 0.00168 0.00088
Rb4 0.01238 0.00193 -0.00199
V1 -0.00133 -0.00086 0.00314
V2 0.00010 0.00306 -0.00496
V3 -0.00246 0.00375 0.00193
V4 0.00074 -0.00282 -0.00313
V5 0.00398 -0.00206 0.00523
V6 0.00112 0.00186 -0.00271
V7 0.00260 0.00391 0.00231
V8 -0.00131 -0.00482 -0.00209
V9 0.00041 -0.00149 0.00474
V10 -0.00235 0.00072 -0.00462
V11 0.00112 0.00423 0.00051
V12 0.00100 -0.00341 -0.00230
Tl1 -0.00974 -0.00067 0.00034
Tl2 -0.01013 -0.00094 0.00025
Tl3 -0.00792 0.00188 -0.00072
Tl4 0.00969 -0.00100 0.00107
K1 0.00891 0.00104 -0.00124
K2 0.00694 -0.00174 0.00007
K3 0.01013 0.00177 -0.00192
K4 -0.01049 -0.00195 0.00182

strain xx -1%
b1 3×3×2 0.41249510 268.58965610 269.00215120
b2 3×3×2 0.39620828 265.61865116 266.01485944
b3 3×3×2 0.68171687 262.31215630 262.99387317
stress -0.7694 -0.2407 -0.2041 0.0164 -0.0171 -0.0057
Cl1 0.09458 -0.02876 0.01072
Cl2 -0.08397 0.03018 -0.00283
Cl3 -0.09385 0.02879 -0.01130
Cl4 -0.08114 -0.02499 0.01870
Cl5 0.00602 -0.02183 0.01619
Cl6 -0.00125 0.02419 -0.01704
Cl7 0.00067 0.03049 -0.00323
Cl8 0.09409 0.02924 -0.01114
Cl9 0.08218 -0.03015 0.00362
Cl10 -0.00220 -0.02956 0.00260
Cl11 -0.09217 -0.02842 0.01056
Cl12 0.08224 0.02450 -0.01924
Cl13 0.09548 -0.02850 0.00927
Cl14 -0.08602 0.02996 -0.00602
Cl15 -0.09538 0.02898 -0.01101
Cl16 -0.08323 -0.02400 0.01798
Cl17 0.00303 -0.02686 0.01486
Cl18 -0.00072 0.02450 -0.01751
Cl19 0.00582 0.02927 -0.00567
Cl20 0.09523 0.02751 -0.01113
Cl21 0.08471 -0.02940 0.00445
Cl22 -0.00087 -0.03048 0.00507
Cl23 -0.09467 -0.03128 0.01263
Cl24 0.08262 0.02781 -0.01794
Cl25 0.09539 -0.03130 0.00995
Cl26 -0.08343 0.03042 -0.00370
Cl27 -0.09432 0.03034 -0.01207
Cl28 -0.08485 -0.02686 0.01650
Cl29 0.00163 -0.02196 0.01937
Cl30 -0.00585 0.02672 -0.01541
Cl31 -0.00026 0.02996 -0.00378
Cl32 0.09498 0.03006 -0.01250
Cl33 0.08309 -0.03133 0.00475
Cl34 -0.00057 -0.03026 0.00615
Cl35 -0.09421 -0.02828 0.01217
Cl36 0.08087 0.02443 -0.01846
Rb1 0.01170 -0.00334 0.00078
Rb2 -0.01014 0.00225 -0.00083
Rb3 0.00936 -0.00253 -0.00026
Rb4 -0.01368 -0.00239 0.00098
V1 0.00095 0.00122 -0.00339
V2 -0.00034 -0.00288 0.00417
V3 0.00175 -0.00296 -0.00322
V4 -0.00071 0.00273 0.00288
V5 -0.00309 0.00259 -0.00411
V6 -0.00032 -0.00166 0.00351
V7 -0.00271 -0.00381 -0.00225
V8 0.00146 0.00355 0.00297
V9 -0.00024 0.00237 -0.00444
V10 0.00246 -0.00185 0.00477
V11 -0.00130 -0.00387 0.00028
V12 -0.00143 0.00299 0.00159
Tl1 0.01040 0.00093 -0.00150
Tl2 0.01162 0.00172 -0.00064
Tl3 0.00846 -0.00208 0.00160
Tl4 -0.01038 0.00195 -0.00172
K1 -0.00988 -0.00118 0.00152
K2 -0.00773 0.00196 0.00045
K3 -0.01116 -0.00128 0.00255
K4 0.01126 0.00244 -0.00125

strain yy +1%
b1 3×3×2 0.41275657 268.58965610 269.00241267
b2 3×3×2 0.39580656 265.61865116 266.01445772
b3 3×3×2 0.68167880 262.31215630 262.99383510
stress 0.2247 0.6543 0.2216 0.0289 0.0189 0.0335
Cl1 -0.01683 0.06131 0.02529
Cl2 0.01997 -0.06006 -0.02350
Cl3 0.01628 -0.06154 -0.02043
Cl4 0.01872 0.02034 -0.01079
Cl5 0.00986 0.10346 -0.01493
Cl6 -0.01137 -0.10541 0.01274
Cl7 -0.01424 -0.10545 0.01385
Cl8 -0.01751 -0.01423 0.01229
Cl9 -0.02087 0.05796 0.02383
Cl10 0.01475 0.10688 -0.01010
Cl11 0.01598 0.01571 -0.01071
Cl12 -0.01202 -0.02400 0.01046
Cl13 -0.01901 0.06159 0.02775
Cl14 0.02114 -0.05864 -0.02685
Cl15 0.01611 -0.06094 -0.02120
Cl16 0.01702 0.01981 -0.01082
Cl17 0.01275 0.10625 -0.01396
Cl18 -0.01219 -0.10748 0.01379
Cl19 -0.01300 -0.10463 0.01037
Cl20 -0.01666 -0.01415 0.00999
Cl21 -0.02176 0.06066 0.02558
Cl22 0.01311 0.10445 -0.01429
Cl23 0.01455 0.01820 -0.01319
Cl24 -0.01718 -0.02042 0.01081
Cl25 -0.01559 0.06327 0.02377
Cl26 0.01887 -0.05805 -0.02547
Cl27 0.01696 -0.06373 -0.02416
Cl28 0.01779 0.01807 -0.01221
Cl29 0.00830 0.10425 -0.01408
Cl30 -0.01096 -0.10545 0.01309
Cl31 -0.01170 -0.10616 0.01243
Cl32 -0.01443 -0.01727 0.01276
Cl33 -0.01664 0.06040 0.02214
Cl34 0.01090 0.10519 -0.01266
Cl35 0.01657 0.01752 -0.01320
Cl36 -0.01391 -0.02132 0.01087
Rb1 0.00040 -0.00079 0.00395
Rb2 0.00012 0.00104 -0.00456
Rb3 -0.00107 0.00075 0.00595
Rb4 -0.00970 -0.00993 0.00076
V1 0.00068 0.00290 -0.00197
V2 0.00059 0.00103 0.00330
V3 -0.00159 -0.00328 0.00404
V4 -0.00134 0.00564 -0.00490
V5 0.00224 0.00368 -0.00185
V6 -0.00117 -0.00520 0.00298
V7 0.00033 -0.00459 0.00463
V8 0.00097 0.00212 -0.00353
V9 0.00251 0.00317 -0.00220
V10 -0.00319 -0.00625 0.00280
V11 0.00038 -0.00509 0.00251
V12 -0.00205 0.00547 -0.00383
Tl1 0.00553 0.00876 -0.00307
Tl2 0.00749 0.00833 -0.00397
Tl3 0.00011 -0.00242 0.00280
Tl4 0.00081 0.00339 -0.00298
K1 -0.00601 -0.00848 0.00268
K2 0.00043 0.00260 -0.00339
K3 -0.00565 -0.00713 0.00274
K4 0.00540 0.00784 -0.00217

strain yy -1%
b1 3×3×2 0.41321863 268.58965610 269.00287473
b2 3×3×2 0.39683971 265.61865116 266.01549087
b3 3×3×2 0.68166956 262.31215630 262.99382587
stress -0.2404 -0.7054 -0.2360 -0.0362 -0.0206 -0.0395
Cl1 0.01706 -0.06375 -0.02681
Cl2 -0.02029 0.06115 0.02592
Cl3 -0.01609 0.06390 0.02280
Cl4 -0.01847 -0.02169 0.01119
Cl5 -0.01213 -0.11097 0.01492
Cl6 0.01384 0.11311 -0.01168
Cl7 0.01755 0.11299 -0.01274
Cl8 0.01763 0.01382 -0.01258
Cl9 0.02144 -0.05963 -0.02499
Cl10 -0.01722 -0.11445 0.01007
Cl11 -0.01562 -0.01524 0.01168
Cl12 0.01228 0.02519 -0.01029
Cl13 0.01854 -0.06428 -0.03060
Cl14 -0.02183 0.05989 0.02827
Cl15 -0.01645 0.06335 0.02265
Cl16 -0.01809 -0.02074 0.01031
Cl17 -0.01512 -0.11456 0.01294
Cl18 0.01414 0.11503 -0.01387
Cl19 0.01514 0.11212 -0.01035
Cl20 0.01659 0.01302 -0.01083
Cl21 0.02198 -0.06182 -0.02780
Cl22 -0.01626 -0.11175 0.01332
Cl23 -0.01472 -0.01830 0.01335
Cl24 0.01729 0.02155 -0.01105
Cl25 0.01573 -0.06655 -0.02576
Cl26 -0.01977 0.05918 0.02742
Cl27 -0.01697 0.06697 0.02628
Cl28 -0.01788 -0.01906 0.01139
Cl29 -0.01039 -0.11231 0.01403
Cl30 0.01376 0.11390 -0.01286
Cl31 0.01445 0.11362 -0.01221
Cl32 0.01370 0.01654 -0.01201
Cl33 0.01725 -0.06220 -0.02397
Cl34 -0.01340 -0.11277 0.01224
Cl35 -0.01595 -0.01664 0.01221
Cl36 0.01376 0.02260 -0.00977
Rb1 -0.00018 0.00083 -0.00494
Rb2 0.00018 -0.00090 0.00464
Rb3 0.00085 -0.00157 -0.00608
Rb4 0.01117 0.01116 -0.00122
V1 -0.00099 -0.00310 0.00184
V2 -0.00118 -0.00047 -0.00431
V3 0.00098 0.00439 -0.00556
V4 0.00116 -0.00601 0.00490
V5 -0.00081 -0.00405 0.00319
V6 0.00188 0.00649 -0.00236
V7 0.00010 0.00497 -0.00487
V8 -0.00120 -0.00362 0.00473
V9 -0.00217 -0.00300 0.00256
V10 0.00289 0.00608 -0.00292
V11 -0.00029 0.00573 -0.00215
V12 0.00151 -0.00631 0.00332
Tl1 -0.00674 -0.00987 0.00167
Tl2 -0.00815 -0.00883 0.00336
Tl3 -0.00053 0.00257 -0.00244
Tl4 -0.00046 -0.00289 0.00288
K1 0.00691 0.00959 -0.00209
K2 -0.00031 -0.00255 0.00443
K3 0.00656 0.00881 -0.00183
K4 -0.00665 -0.00864 0.00243

strain zz +1%
b1 3×3×2 0.41289655 268.58965610 269.00255265
b2 3×3×2 0.39646533 265.61865116 266.01511649
b3 3×3×2 0.68198827 262.31215630 262.99414457
stress 0.1942 0.2206 0.7133 -0.0032 0.0186 -0.0202
Cl1 -0.01389 0.02905 0.03781
Cl2 0.00846 -0.03742 -0.04321
Cl3 0.01331 -0.03078 -0.03673
Cl4 0.01161 0.00322 -0.09952
Cl5 -0.02013 0.02801 -0.04298
Cl6 0.01829 -0.02964 0.04408
Cl7 0.00677 -0.03199 0.03808
Cl8 -0.01294 -0.00865 0.09502
Cl9 -0.00893 0.03469 0.04553
Cl10 -0.00587 0.03136 -0.03640
Cl11 0.01470 0.00910 -0.08963
Cl12 -0.00994 -0.00309 0.10035
Cl13 -0.01339 0.02906 0.03967
Cl14 0.00735 -0.03368 -0.04795
Cl15 0.01434 -0.02975 -0.03458
Cl16 0.00981 0.00302 -0.10125
Cl17 -0.01850 0.02945 -0.04533
Cl18 0.01629 -0.02937 0.04495
Cl19 0.00484 -0.03014 0.03815
Cl20 -0.01411 -0.00818 0.09370
Cl21 -0.00903 0.03502 0.04770
Cl22 -0.00641 0.03162 -0.03810
Cl23 0.01303 0.00890 -0.09291
Cl24 -0.00915 -0.00433 0.10169
Cl25 -0.01323 0.02988 0.03528
Cl26 0.00691 -0.03450 -0.04697
Cl27 0.01185 -0.02968 -0.03779
Cl28 0.01005 0.00333 -0.10485
Cl29 -0.01897 0.02577 -0.04512
Cl30 0.02074 -0.02962 0.04286
Cl31 0.00764 -0.03243 0.03488
Cl32 -0.01494 -0.00829 0.09524
Cl33 -0.00476 0.03698 0.04389
Cl34 -0.00914 0.03278 -0.03972
Cl35 0.01373 0.00816 -0.09712
Cl36 -0.00945 -0.00312 0.10363
Rb1 0.00695 -0.00567 -0.00596
Rb2 -0.00540 0.00556 0.00576
Rb3 0.00520 -0.00609 -0.00847
Rb4 0.00182 0.00727 0.00593
V1 0.00243 -0.00008 0.00431
V2 -0.00211 0.00085 -0.00552
V3 0.00236 0.00289 0.00004
V4 -0.00482 0.00107 -0.00123
V5 0.00315 -0.00039 -0.00013
V6 -0.00245 0.00154 -0.00422
V7 0.00403 -0.00002 -0.00207
V8 -0.00386 -0.00205 0.00276
V9 0.00279 0.00078 0.00576
V10 -0.00174 -0.00059 0.00124
V11 0.00466 0.00089 -0.00138
V12 -0.00571 -0.00071 -0.00027
Tl1 -0.00216 -0.00485 -0.00567
Tl2 -0.00111 -0.00408 -0.00827
Tl3 0.00361 -0.00517 -0.00714
Tl4 -0.00264 0.00559 0.00859
K1 0.00087 0.00370 0.00518
K2 -0.00349 0.00388 0.00675
K3 0.00163 0.00530 0.00623
K4 -0.00099 -0.00432 -0.00453

strain zz -1%
b1 3×3×2 0.41304989 268.58965610 269.00270599
b2 3×3×2 0.39613786 265.61865116 266.01478902
b3 3×3×2 0.68133690 262.31215630 262.99349320
stress -0.2042 -0.2370 -0.7808 0.0037 -0.0185 0.0231
Cl1 0.01402 -0.03033 -0.03935
Cl2 -0.00798 0.03971 0.04586
Cl3 -0.01302 0.03228 0.03953
Cl4 -0.01167 -0.00379 0.11315
Cl5 0.02239 -0.02926 0.04514
Cl6 -0.02039 0.03113 -0.04542
Cl7 -0.00717 0.03302 -0.03938
Cl8 0.01377 0.00937 -0.10602
Cl9 0.00871 -0.03749 -0.04703
Cl10 0.00700 -0.03229 0.03861
Cl11 -0.01530 -0.01011 0.10084
Cl12 0.01103 0.00330 -0.11337
Cl13 0.01265 -0.03066 -0.04253
Cl14 -0.00713 0.03592 0.04972
Cl15 -0.01462 0.03097 0.03600
Cl16 -0.01098 -0.00335 0.11391
Cl17 0.02074 -0.03155 0.04649
Cl18 -0.01865 0.03057 -0.04733
Cl19 -0.00618 0.03108 -0.04042
Cl20 0.01481 0.00852 -0.10517
Cl21 0.00843 -0.03729 -0.05049
Cl22 0.00679 -0.03239 0.03946
Cl23 -0.01438 -0.00993 0.10355
Cl24 0.00958 0.00462 -0.11516
Cl25 0.01333 -0.03199 -0.03729
Cl26 -0.00698 0.03680 0.04946
Cl27 -0.01167 0.03169 0.04013
Cl28 -0.01042 -0.00374 0.11745
Cl29 0.02128 -0.02749 0.04739
Cl30 -0.02277 0.03176 -0.04481
Cl31 -0.00855 0.03337 -0.03678
Cl32 0.01536 0.00863 -0.10513
Cl33 0.00458 -0.03981 -0.04609
Cl34 0.01048 -0.03389 0.04169
Cl35 -0.01393 -0.00813 0.10692
Cl36 0.00987 0.00338 -0.11589
Rb1 -0.00717 0.00621 0.00628
Rb2 0.00603 -0.00593 -0.00715
Rb3 -0.00586 0.00601 0.01015
Rb4 -0.00178 -0.00784 -0.00717
V1 -0.00253 0.00066 -0.00517
V2 0.00140 -0.00074 0.00532
V3 -0.00298 -0.00208 -0.00179
V4 0.00458 -0.00120 0.00139
V5 -0.00158 0.00086 0.00113
V6 0.00307 -0.00131 0.00568
V7 -0.00360 0.00033 0.00194
V8 0.00372 0.00061 -0.00156
V9 -0.00226 0.00010 -0.00610
V10 0.00112 -0.00053 -0.00103
V11 -0.00462 -0.00041 0.00175
V12 0.00513 0.00027 -0.00025
Tl1 0.00190 0.00529 0.00474
Tl2 0.00150 0.00496 0.00829
Tl3 -0.00419 0.00565 0.00882
Tl4 0.00323 -0.00534 -0.01014
K1 -0.00083 -0.00391 -0.00518
K2 0.00369 -0.00414 -0.00697
K3 -0.00158 -0.00498 -0.00601
K4 0.00058 0.00484 0.00536

strain yz +2%
b1 3×3×2 0.41265876 268.58965610 269.00231486
b2 3×3×2 0.39620317 265.61865116 266.01485433
b3 3×3×2 0.68203408 262.31215630 262.99419039
stress -0.0368 0.0464 -0.0282 0.4861 -0.0412 0.0483
Cl1 0.00039 0.04951 0.06393
Cl2 -0.00488 -0.05049 -0.08081
Cl3 0.00432 -0.04811 -0.06762
Cl4 -0.01181 -0.03154 0.00787
Cl5 0.02251 -0.03623 0.07837
Cl6 -0.02397 0.03658 -0.07779
Cl7 -0.03407 0.03063 -0.08379
Cl8 0.00495 0.03438 -0.02217
Cl9 0.00795 0.05015 0.07408
Cl10 0.03843 -0.03057 0.08264
Cl11 -0.00263 -0.03086 0.02139
Cl12 0.01316 0.03106 -0.01017
Cl13 0.00402 0.05638 0.06353
Cl14 -0.01003 -0.05473 -0.07418
Cl15 0.00202 -0.04920 -0.06516
Cl16 -0.01262 -0.02983 0.01057
Cl17 0.02702 -0.03766 0.07713
Cl18 -0.02754 0.03678 -0.07595
Cl19 -0.03652 0.03227 -0.08033
Cl20 0.00359 0.03110 -0.02042
Cl21 0.00765 0.05528 0.07519
Cl22 0.03448 -0.03115 0.08399
Cl23 -0.00343 -0.03430 0.02234
Cl24 0.01204 0.03158 -0.00805
Cl25 -0.00004 0.04867 0.06535
Cl26 -0.00632 -0.05443 -0.07474
Cl27 -0.00128 -0.05134 -0.06353
Cl28 -0.01258 -0.03460 0.00895
Cl29 0.02786 -0.03641 0.07455
Cl30 -0.02560 0.03713 -0.07745
Cl31 -0.03694 0.03043 -0.08341
Cl32 0.00141 0.03351 -0.02196
Cl33 0.00357 0.04838 0.07832
Cl34 0.03787 -0.03196 0.08245
Cl35 -0.00463 -0.03387 0.02118
Cl36 0.01332 0.03037 -0.00906
Rb1 -0.01100 0.00883 -0.01214
Rb2 0.00975 -0.00844 0.01089
Rb3 -0.01085 0.01093 -0.01252
Rb4 -0.00877 0.00095 0.01599
V1 0.00354 -0.00709 0.00009
V2 -0.00473 0.00660 0.00221
V3 -0.00090 0.00875 0.00451
V4 0.00113 -0.00712 0.00235
V5 0.00348 -0.00668 -0.00280
V6 -0.00390 0.00730 -0.00097
V7 -0.00001 0.00676 0.00180
V8 0.00082 -0.00544 -0.00064
V9 0.00265 -0.00500 0.00006
V10 -0.00426 0.00632 -0.00018
V11 0.00072 0.00487 -0.00159
V12 -0.00049 -0.00883 0.00340
Tl1 0.00650 -0.00377 -0.01271
Tl2 0.00660 -0.00405 -0.01190
Tl3 -0.00819 0.00632 -0.00740
Tl4 0.00659 -0.00601 0.00755
K1 -0.00628 0.00405 0.00958
K2 0.00613 -0.00749 0.00818
K3 -0.00545 0.00552 0.01056
K4 0.00527 -0.00418 -0.00958

strain yz -2%
b1 3×3×2 0.41330398 268.58965610 269.00296008
b2 3×3×2 0.39641839 265.61865116 266.01506955
b3 3×3×2 0.68123861 262.31215630 262.99339492
stress 0.0247 -0.0834 -0.0148 -0.4910 0.0386 -0.0470
Cl1 0.00052 -0.05666 -0.07106
Cl2 0.00469 0.05940 0.09009
Cl3 -0.00472 0.05568 0.07547
Cl4 0.01218 0.03077 -0.00756
Cl5 -0.01927 0.03135 -0.07256
Cl6 0.02085 -0.03142 0.07305
Cl7 0.03231 -0.02515 0.07884
Cl8 -0.00507 -0.03385 0.02076
Cl9 -0.00730 -0.05916 -0.08269
Cl10 -0.03572 0.02484 -0.07663
Cl11 0.00338 0.03051 -0.01954
Cl12 -0.01270 -0.03104 0.01020
Cl13 -0.00387 -0.06365 -0.07241
Cl14 0.00932 0.06321 0.08311
Cl15 -0.00310 0.05674 0.07189
Cl16 0.01181 0.02958 -0.01096
Cl17 -0.02371 0.03168 -0.07226
Cl18 0.02415 -0.03140 0.06975
Cl19 0.03374 -0.02694 0.07440
Cl20 -0.00398 -0.03142 0.01864
Cl21 -0.00739 -0.06356 -0.08491
Cl22 -0.03270 0.02568 -0.07910
Cl23 0.00339 0.03380 -0.02122
Cl24 -0.01214 -0.03117 0.00833
Cl25 0.00091 -0.05686 -0.07272
Cl26 0.00560 0.06288 0.08420
Cl27 0.00084 0.05927 0.07162
Cl28 0.01266 0.03399 -0.01000
Cl29 -0.02437 0.03105 -0.06890
Cl30 0.02245 -0.03128 0.07216
Cl31 0.03462 -0.02480 0.07773
Cl32 -0.00219 -0.03368 0.02179
Cl33 -0.00343 -0.05799 -0.08708
Cl34 -0.03529 0.02712 -0.07703
Cl35 0.00547 0.03428 -0.02097
Cl36 -0.01337 -0.02991 0.01009
Rb1 0.01029 -0.00861 0.01040
Rb2 -0.00868 0.00837 -0.01001
Rb3 0.00966 -0.01125 0.01167
Rb4 0.00902 -0.00158 -0.01831
V1 -0.00399 0.00718 -0.00026
V2 0.00442 -0.00576 -0.00269
V3 0.00063 -0.00795 -0.00642
V4 -0.00156 0.00664 -0.00180
V5 -0.00213 0.00676 0.00376
V6 0.00467 -0.00680 0.00161
V7 0.00080 -0.00657 -0.00191
V8 -0.00118 0.00419 0.00179
V9 -0.00256 0.00544 0.00039
V10 0.00386 -0.00714 0.00013
V11 -0.00041 -0.00413 0.00171
V12 -0.00037 0.00781 -0.00342
Tl1 -0.00690 0.00394 0.01286
Tl2 -0.00652 0.00466 0.01311
Tl3 0.00732 -0.00628 0.00710
Tl4 -0.00576 0.00668 -0.00710
K1 0.00678 -0.00419 -0.01037
K2 -0.00570 0.00722 -0.00671
K3 0.00577 -0.00515 -0.01122
K4 -0.00602 0.00467 0.01113

strain xz +2%
b1 3×3×2 0.41325171 268.58965610 269.00290781
b2 3×3×2 0.39621417 265.61865116 266.01486533
b3 3×3×2 0.68198196 262.31215630 262.99413826
stress 0.0218 0.0338 0.0266 -0.0381 0.4391 -0.0235
Cl1 -0.01091 -0.00278 -0.03572
Cl2 -0.00228 -0.00290 0.02829
Cl3 0.00993 0.00438 0.03347
Cl4 -0.05051 -0.01095 0.03439
Cl5 -0.03333 0.01908 -0.03653
Cl6 0.03725 -0.01771 0.03390
Cl7 0.01240 -0.02740 0.01408
Cl8 0.03388 0.00735 -0.03883
Cl9 0.00500 0.00345 -0.02853
Cl10 -0.01391 0.03401 -0.01333
Cl11 -0.03425 -0.00338 0.04025
Cl12 0.04561 0.01005 -0.03390
Cl13 -0.00919 0.00009 -0.03557
Cl14 0.00326 -0.00626 0.02543
Cl15 0.00864 0.00211 0.03439
Cl16 -0.04751 -0.01029 0.03067
Cl17 -0.03395 0.02143 -0.03676
Cl18 0.03641 -0.02160 0.03178
Cl19 0.01963 -0.03154 0.01142
Cl20 0.03569 0.00441 -0.03882
Cl21 -0.00036 0.00511 -0.02913
Cl22 -0.01533 0.02778 -0.01363
Cl23 -0.03605 -0.00498 0.04250
Cl24 0.04788 0.01133 -0.03138
Cl25 -0.00767 -0.00541 -0.03794
Cl26 0.00183 -0.00563 0.02898
Cl27 0.01100 0.00251 0.03490
Cl28 -0.04464 -0.01282 0.03133
Cl29 -0.04023 0.02240 -0.03377
Cl30 0.03423 -0.01964 0.03913
Cl31 0.01421 -0.02920 0.01200
Cl32 0.03668 0.00296 -0.04289
Cl33 -0.00167 0.00207 -0.02506
Cl34 -0.01880 0.03112 -0.01516
Cl35 -0.03623 -0.00595 0.04145
Cl36 0.04384 0.01129 -0.03139
Rb1 -0.00453 -0.01143 0.01086
Rb2 0.00445 0.00979 -0.00952
Rb3 -0.00225 -0.01089 0.00891
Rb4 -0.00099 -0.00772 0.00521
V1 0.00308 0.00410 -0.00047
V2 -0.00627 -0.00532 0.00056
V3 0.00054 -0.00378 0.00540
V4 -0.00092 0.00497 -0.00646
V5 0.00591 0.00552 0.00006
V6 -0.00342 -0.00300 0.00008
V7 0.00189 -0.00440 0.00519
V8 0.00019 0.00348 -0.00559
V9 0.00318 0.00554 0.00063
V10 -0.00248 -0.00633 -0.00076
V11 -0.00054 -0.00170 0.00764
V12 -0.00298 0.00260 -0.00647
Tl1 0.00267 0.00746 -0.00533
Tl2 0.00341 0.00763 -0.00335
Tl3 -0.00154 -0.00924 0.00838
Tl4 0.00220 0.00684 -0.00675
K1 -0.00232 -0.00612 0.00373
K2 0.00097 0.00603 -0.00492
K3 -0.00295 -0.00468 0.00549
K4 0.00215 0.00616 -0.00251

strain xz -2%
b1 3×3×2 0.41270474 268.58965610 269.00236084
b2 3×3×2 0.39640868 265.61865116 266.01505984
b3 3×3×2 0.68138781 262.31215630 262.99354411
stress -0.0453 -0.0452 -0.0478 0.0418 -0.4356 0.0295
Cl1 0.01212 0.00264 0.03657
Cl2 0.00188 0.00249 -0.02763
Cl3 -0.01080 -0.00417 -0.03321
Cl4 0.05007 0.00989 -0.03309
Cl5 0.03590 -0.02169 0.04050
Cl6 -0.03925 0.02048 -0.03726
Cl7 -0.01349 0.02896 -0.01533
Cl8 -0.03354 -0.00670 0.03817
Cl9 -0.00438 -0.00362 0.02896
Cl10 0.01552 -0.03560 0.01614
Cl11 0.03410 0.00310 -0.03920
Cl12 -0.04424 -0.00981 0.03295
Cl13 0.00934 -0.00014 0.03535
Cl14 -0.00354 0.00576 -0.02587
Cl15 -0.01016 -0.00198 -0.03523
Cl16 0.04571 0.00971 -0.03019
Cl17 0.03646 -0.02478 0.03984
Cl18 -0.03860 0.02395 -0.03628
Cl19 -0.02106 0.03296 -0.01443
Cl20 -0.03526 -0.00449 0.03782
Cl21 0.00006 -0.00450 0.02866
Cl22 0.01644 -0.02921 0.01526
Cl23 0.03531 0.00429 -0.04193
Cl24 -0.04714 -0.01045 0.03039
Cl25 0.00882 0.00426 0.03842
Cl26 -0.00236 0.00513 -0.02877
Cl27 -0.01157 -0.00171 -0.03529
Cl28 0.04425 0.01183 -0.03139
Cl29 0.04217 -0.02530 0.03826
Cl30 -0.03666 0.02326 -0.04297
Cl31 -0.01567 0.03063 -0.01412
Cl32 -0.03661 -0.00305 0.04304
Cl33 0.00217 -0.00218 0.02493
Cl34 0.02067 -0.03261 0.01790
Cl35 0.03637 0.00623 -0.04190
Cl36 -0.04313 -0.01066 0.03148
Rb1 0.00393 0.01184 -0.01319
Rb2 -0.00339 -0.01001 0.01089
Rb3 0.00117 0.01074 -0.01027
Rb4 0.00154 0.00789 -0.00493
V1 -0.00320 -0.00356 0.00003
V2 0.00570 0.00554 -0.00110
V3 -0.00145 0.00459 -0.00642
V4 0.00101 -0.00487 0.00614
V5 -0.00414 -0.00503 0.00086
V6 0.00376 0.00311 0.00071
V7 -0.00167 0.00464 -0.00507
V8 0.00005 -0.00478 0.00634
V9 -0.00262 -0.00450 -0.00054
V10 0.00180 0.00504 0.00091
V11 0.00065 0.00205 -0.00692
V12 0.00214 -0.00333 0.00571
Tl1 -0.00334 -0.00773 0.00336
Tl2 -0.00347 -0.00739 0.00209
Tl3 0.00058 0.00936 -0.00905
Tl4 -0.00145 -0.00621 0.00748
K1 0.00265 0.00637 -0.00254
K2 -0.00042 -0.00615 0.00674
K3 0.00301 0.00555 -0.00396
K4 -0.00273 -0.00607 0.00216

strain xy +2%
b1 3×3×2 0.41338135 268.58965610 269.00303745
b2 3×3×2 0.39563745 265.61865116 266.01428861
b3 3×3×2 0.68163186 262.31215630 262.99378817
stress -0.0102 0.0533 -0.0489 0.0493 -0.0282 0.4920
Cl1 0.06721 -0.04429 -0.00210
Cl2 -0.07215 0.04903 -0.00578
Cl3 -0.06838 0.04351 0.00602
Cl4 0.04477 0.04212 -0.00590
Cl5 0.06252 0.02034 0.02295
Cl6 -0.06278 -0.01751 -0.02555
Cl7 -0.07334 -0.02625 -0.03345
Cl8 -0.05234 -0.04086 0.00555
Cl9 0.07143 -0.04866 0.00706
Cl10 0.07307 0.02545 0.03658
Cl11 0.05032 0.03717 -0.00412
Cl12 -0.04538 -0.03803 0.00841
Cl13 0.06479 -0.04879 0.00096
Cl14 -0.07047 0.04975 -0.00959
Cl15 -0.06847 0.04396 0.00436
Cl16 0.04530 0.04075 -0.00779
Cl17 0.06506 0.02113 0.02680
Cl18 -0.06322 -0.01885 -0.02732
Cl19 -0.07175 -0.02185 -0.03517
Cl20 -0.05124 -0.03870 0.00511
Cl21 0.06940 -0.05268 0.00889
Cl22 0.07349 0.02433 0.03402
Cl23 0.05189 0.03614 -0.00295
Cl24 -0.04933 -0.04006 0.00855
Cl25 0.06710 -0.04535 -0.00316
Cl26 -0.06776 0.05100 -0.00776
Cl27 -0.06444 0.04630 -0.00005
Cl28 0.04940 0.04280 -0.00887
Cl29 0.06179 0.01708 0.02707
Cl30 -0.06365 -0.01909 -0.02644
Cl31 -0.07244 -0.02337 -0.03452
Cl32 -0.05548 -0.03465 0.00275
Cl33 0.06829 -0.04482 0.00385
Cl34 0.07244 0.02195 0.03519
Cl35 0.05206 0.03941 -0.00545
Cl36 -0.04509 -0.04140 0.01078
Rb1 0.00654 0.00032 -0.01206
Rb2 -0.00468 0.00004 0.01073
Rb3 0.00406 -0.00303 -0.01133
Rb4 0.00780 -0.02066 -0.00771
V1 -0.00283 0.00061 0.00126
V2 0.00615 0.00026 -0.00201
V3 0.00477 -0.00268 -0.00061
V4 -0.00275 0.00333 0.00192
V5 -0.00544 0.00276 0.00193
V6 0.00356 -0.00277 -0.00307
V7 0.00791 -0.00404 -0.00095
V8 -0.00517 0.00104 -0.00018
V9 -0.00596 0.00335 0.00304
V10 0.00217 -0.00522 -0.00396
V11 0.00583 -0.00251 0.00088
V12 -0.00315 0.00182 0.00188
Tl1 -0.00438 0.01192 0.00608
Tl2 -0.00562 0.01482 0.00572
Tl3 0.00550 -0.00025 -0.00669
Tl4 -0.00552 0.00141 0.00551
K1 0.00419 -0.01088 -0.00551
K2 -0.00412 0.00162 0.00641
K3 0.00488 -0.01029 -0.00508
K4 -0.00637 0.01205 0.00482

strain xy -2%
b1 3×3×2 0.41253155 268.58965610 269.00218765
b2 3×3×2 0.39704959 265.61865116 266.01570075
b3 3×3×2 0.68174173 262.31215630 262.99389803
stress -0.0318 -0.0928 0.0374 -0.0464 0.0250 -0.4987
Cl1 -0.06277 0.04235 0.00370
Cl2 0.06652 -0.04737 0.00556
Cl3 0.06418 -0.04155 -0.00677
Cl4 -0.04992 -0.04472 0.00708
Cl5 -0.06367 -0.02655 -0.02142
Cl6 0.06434 0.02378 0.02476
Cl7 0.07537 0.03457 0.03419
Cl8 0.05739 0.04315 -0.00572
Cl9 -0.06532 0.04613 -0.00547
Cl10 -0.07420 -0.03403 -0.03630
Cl11 -0.05493 -0.03973 0.00481
Cl12 0.05118 0.04009 -0.00912
Cl13 -0.06101 0.04689 -0.00080
Cl14 0.06441 -0.04782 0.00835
Cl15 0.06397 -0.04232 -0.00607
Cl16 -0.05169 -0.04250 0.00814
Cl17 -0.06692 -0.02872 -0.02642
Cl18 0.06471 0.02532 0.02564
Cl19 0.07313 0.03053 0.03474
Cl20 0.05601 0.04036 -0.00575
Cl21 -0.06390 0.05092 -0.00856
Cl22 -0.07546 -0.03265 -0.03445
Cl23 -0.05707 -0.03921 0.00301
Cl24 0.05496 0.04243 -0.00955
Cl25 -0.06281 0.04258 0.00409
Cl26 0.06222 -0.04929 0.00738
Cl27 0.06054 -0.04376 -0.00078
Cl28 -0.05469 -0.04497 0.00880
Cl29 -0.06304 -0.02414 -0.02554
Cl30 0.06535 0.02644 0.02502
Cl31 0.07363 0.03173 0.03445
Cl32 0.05985 0.03718 -0.00194
Cl33 -0.06266 0.04232 -0.00293
Cl34 -0.07346 -0.03027 -0.03524
Cl35 -0.05665 -0.04102 0.00453
Cl36 0.05054 0.04345 -0.01062
Rb1 -0.00623 -0.00093 0.01070
Rb2 0.00485 0.00066 -0.01022
Rb3 -0.00426 0.00187 0.01074
Rb4 -0.00694 0.02240 0.00796
V1 0.00211 0.00008 -0.00143
V2 -0.00615 -0.00032 0.00116
V3 -0.00554 0.00335 -0.00061
V4 0.00214 -0.00295 -0.00201
V5 0.00646 -0.00238 -0.00078
V6 -0.00275 0.00298 0.00367
V7 -0.00755 0.00402 0.00073
V8 0.00501 -0.00214 0.00107
V9 0.00555 -0.00188 -0.00271
V10 -0.00229 0.00423 0.00381
V11 -0.00537 0.00263 -0.00013
V12 0.00220 -0.00206 -0.00242
Tl1 0.00369 -0.01343 -0.00796
Tl2 0.00546 -0.01575 -0.00686
Tl3 -0.00580 -0.00019 0.00678
Tl4 0.00574 -0.00017 -0.00539
K1 -0.00355 0.01231 0.00672
K2 0.00403 -0.00107 -0.00512
K3 -0.00434 0.01223 0.00653
K4 0.00543 -0.01312 -0.00506
```

A change of one cycle is a polarisation of one electron's charge times that vector over the volume. For the strain yy the phases change by -0.00046, -0.00103, 0.00001 over 2%. Multiplying by the unstrained vectors, dividing by 1532.75 Å³ and by the strain, and taking 1 e/Å² as 16.022 C/m² gives -0.004, -0.007, 0.000 C/m² along x, y and z. Here and below a 3×6 matrix has the polarisation along x, y and z as rows and the strains xx, yy, zz, yz, xz and xy as columns. With the atoms held, and averaged over the symmetry, the piezoelectric tensor e in C/m² is:

```
 0.005  -0.004   0.001  -0.001   0.002   0.000
 0.001  -0.007   0.004   0.000   0.000  -0.005
-0.001   0.000   0.004   0.003   0.002   0.000
```

Real atoms don't stay put. The strain's forces on them, Λ, shift them by Φ⁻¹Λ, where Φ is the force constants, and the Born charges turn those shifts into a polarisation. The shifts, in Å for a strain of 1, are the following for one atom of each site, along x, y and z:

| Site | xx | yy | zz | yz | xz | xy |
| --- | --- | --- | --- | --- | --- | --- |
| Cl1 | -2.65 -0.79 -1.92 | 0.38 1.32 0.61 | -0.71 0.00 0.28 | -0.39 0.33 0.20 | -0.92 -0.24 -1.15 | 0.15 -0.60 -0.21 |
| Cl2 | 1.07 -0.40 -0.95 | -0.15 -0.94 0.16 | -1.40 -1.07 -1.54 | -1.02 -0.56 -1.54 | -0.70 -0.39 -0.29 | -0.94 0.20 -0.78 |
| Cl3 | 2.48 0.56 1.98 | -0.39 -1.23 -0.37 | 0.71 -0.12 -0.09 | 0.58 -0.13 -0.35 | 0.81 0.42 1.00 | -0.15 0.35 0.47 |
| Cl4 | 0.77 0.04 -0.93 | 0.10 0.55 0.37 | -1.37 -0.89 -2.57 | -0.68 -0.93 -0.71 | -1.08 -0.42 -0.43 | 0.14 0.41 -0.27 |
| Cl5 | -0.81 -0.51 -1.37 | 0.48 1.58 0.40 | -1.70 -0.37 -1.30 | -0.53 -0.17 0.27 | -0.96 -0.10 -1.11 | 0.50 0.03 -0.08 |
| Cl6 | 0.50 0.39 1.68 | -0.34 -1.58 -0.51 | 1.39 0.16 1.54 | 0.69 0.23 -0.29 | 1.05 0.16 0.97 | -0.51 -0.16 0.24 |
| Cl7 | -0.25 -0.92 -1.69 | -0.40 -1.27 0.20 | -1.14 -0.45 0.37 | -1.16 -0.13 -1.50 | -0.51 -0.45 -0.35 | -1.37 -0.58 -1.00 |
| Cl8 | -2.51 -1.37 -2.10 | 0.01 0.07 0.28 | -0.33 -0.42 1.54 | -0.91 0.59 -0.77 | -0.52 -0.03 -0.95 | -0.86 -0.85 -0.61 |
| Cl9 | -1.04 0.31 0.77 | 0.02 0.85 -0.08 | 1.32 0.76 1.81 | 1.04 0.58 1.58 | 0.60 0.47 0.23 | 1.03 -0.34 0.82 |
| Cl10 | 0.35 0.77 1.64 | 0.13 1.37 0.14 | 1.05 0.31 -0.52 | 1.32 0.20 1.55 | 0.33 0.66 0.51 | 1.48 0.35 0.97 |
| Cl11 | 2.60 0.87 2.11 | -0.04 0.22 -0.11 | 0.37 0.02 -1.35 | 0.88 -0.41 0.77 | 0.43 0.32 0.96 | 0.98 0.49 0.68 |
| Cl12 | -0.85 -0.01 0.98 | -0.11 -0.80 -0.27 | 1.46 0.75 2.66 | 0.80 0.83 0.61 | 0.99 0.46 0.41 | -0.22 -0.36 0.38 |
| Cl13 | -2.81 -1.11 -1.71 | 0.52 1.41 0.54 | -0.78 0.10 0.24 | -0.26 0.93 -0.02 | -0.68 -0.24 -1.13 | -0.05 -0.70 -0.15 |
| Cl14 | 1.17 -0.12 -0.56 | 0.00 -0.84 -0.13 | -1.53 -0.77 -2.00 | -1.44 -0.99 -1.51 | -0.51 -0.53 -0.32 | -0.91 0.67 -1.13 |
| Cl15 | 2.66 0.78 1.59 | -0.53 -1.48 -0.46 | 0.67 -0.18 -0.09 | 0.42 -0.33 -0.38 | 0.80 0.23 1.17 | -0.31 0.44 0.44 |
| Cl16 | 0.89 0.07 -0.65 | 0.18 0.70 0.21 | -1.72 -0.62 -2.84 | -0.78 -0.75 -0.69 | -1.00 -0.46 -0.59 | 0.04 0.59 -0.33 |
| Cl17 | -1.06 -0.29 -1.06 | 0.88 1.74 0.31 | -1.50 -0.28 -1.56 | -0.11 -0.32 0.15 | -0.81 -0.27 -1.23 | 0.31 0.39 0.06 |
| Cl18 | 0.73 0.44 1.29 | -0.65 -1.71 -0.47 | 1.24 0.51 1.66 | 0.18 0.43 -0.16 | 1.09 0.19 0.94 | -0.53 -0.22 0.07 |
| Cl19 | -0.49 -0.89 -1.52 | -0.18 -1.20 0.00 | -1.05 -0.31 0.52 | -1.67 0.15 -1.35 | -0.27 -0.59 -0.59 | -1.20 -0.41 -0.94 |
| Cl20 | -2.51 -1.13 -1.78 | 0.11 0.12 0.03 | -0.44 -0.14 1.32 | -1.02 0.59 -0.79 | -0.41 -0.22 -1.05 | -0.71 -0.67 -0.59 |
| Cl21 | -0.90 0.49 0.58 | -0.02 0.90 0.17 | 1.42 1.07 1.74 | 1.13 0.96 1.59 | 0.60 0.44 0.29 | 0.85 -0.41 0.86 |
| Cl22 | 0.32 0.89 1.55 | 0.28 1.19 -0.09 | 1.27 0.39 -0.50 | 1.24 0.17 1.65 | 0.43 0.53 0.53 | 1.28 0.47 0.90 |
| Cl23 | 2.52 1.17 1.63 | -0.24 0.37 -0.15 | 0.42 0.20 -1.30 | 0.88 -0.35 0.79 | 0.47 0.28 1.01 | 0.90 0.54 0.64 |
| Cl24 | -0.78 -0.31 0.59 | -0.20 -0.72 -0.30 | 1.65 1.05 2.73 | 0.84 0.69 0.69 | 1.01 0.46 0.52 | -0.32 -0.26 0.35 |
| Cl25 | -2.72 -0.66 -1.43 | 0.61 1.47 0.22 | -0.76 0.13 0.03 | -0.40 0.26 0.23 | -0.77 -0.32 -1.20 | 0.13 -0.44 -0.31 |
| Cl26 | 0.94 -0.53 -0.63 | 0.00 -0.85 0.07 | -1.51 -0.83 -1.81 | -1.18 -0.93 -1.49 | -0.54 -0.41 -0.19 | -0.91 0.49 -1.02 |
| Cl27 | 2.72 0.68 1.97 | -0.49 -1.60 -0.40 | 0.68 -0.24 -0.10 | 0.49 -0.60 -0.21 | 0.88 0.39 1.08 | -0.14 0.41 0.31 |
| Cl28 | 0.72 0.55 -0.56 | 0.45 0.43 0.28 | -1.61 -0.79 -2.78 | -0.76 -1.13 -0.68 | -0.85 -0.64 -0.50 | 0.15 0.77 -0.35 |
| Cl29 | -0.58 -0.49 -1.40 | 0.36 1.64 0.63 | -1.50 -0.32 -1.46 | -0.29 -0.44 0.13 | -1.19 -0.15 -1.00 | 0.52 0.27 0.06 |
| Cl30 | 1.07 0.29 1.01 | -0.67 -1.83 -0.52 | 1.57 0.31 1.48 | 0.49 0.09 -0.37 | 1.01 0.21 1.25 | -0.69 -0.15 0.09 |
| Cl31 | -0.33 -0.75 -1.59 | -0.22 -1.26 -0.04 | -0.95 -0.36 0.20 | -1.44 -0.24 -1.43 | -0.40 -0.58 -0.46 | -1.21 -0.33 -1.11 |
| Cl32 | -2.52 -1.20 -1.67 | 0.02 -0.29 0.14 | -0.61 -0.08 1.27 | -0.89 0.43 -0.73 | -0.51 -0.31 -1.02 | -0.91 -0.61 -0.69 |
| Cl33 | -0.99 0.23 0.65 | 0.20 0.96 -0.21 | 1.65 1.04 1.59 | 1.14 0.46 1.79 | 0.52 0.31 0.37 | 1.11 -0.15 0.79 |
| Cl34 | 0.47 0.68 1.51 | 0.22 1.13 -0.08 | 0.99 0.32 -0.41 | 1.49 -0.15 1.53 | 0.29 0.58 0.46 | 1.55 0.30 1.02 |
| Cl35 | 2.50 1.19 1.68 | 0.01 -0.02 -0.13 | 0.68 0.06 -1.25 | 0.84 -0.46 0.75 | 0.46 0.15 1.01 | 0.84 0.54 0.55 |
| Cl36 | -0.91 -0.18 0.73 | -0.09 -0.81 -0.26 | 1.52 0.68 2.83 | 0.91 0.56 0.69 | 1.00 0.48 0.50 | -0.10 -0.54 0.38 |
| Rb1 | -1.39 0.21 0.12 | -0.13 -0.38 0.28 | 0.99 -0.45 -0.91 | -0.24 0.48 -0.55 | -0.16 -0.23 0.54 | 0.47 0.15 -0.58 |
| Rb2 | 1.34 -0.19 -0.27 | 0.02 0.30 -0.32 | -0.84 0.72 1.03 | 0.22 -0.40 0.58 | 0.09 0.16 -0.51 | -0.40 -0.17 0.49 |
| Rb3 | -1.12 0.45 0.39 | -0.18 -0.13 0.55 | 0.70 -0.81 -1.08 | -0.22 0.78 -0.42 | -0.10 -0.17 0.51 | 0.17 -0.05 -0.53 |
| Rb4 | 1.50 0.09 -0.55 | -0.81 -0.96 0.53 | -0.32 0.67 0.82 | -0.61 0.26 0.80 | -0.26 -0.05 -0.03 | 0.49 -0.77 -0.44 |
| V1 | -0.67 -0.64 -1.53 | 0.05 0.20 0.30 | -1.13 -0.53 -0.44 | -0.76 -0.15 -0.69 | -0.76 -0.27 -0.68 | -0.42 -0.24 -0.47 |
| V2 | 0.60 0.54 1.54 | -0.11 -0.16 -0.16 | 1.12 0.31 0.58 | 0.86 0.26 0.66 | 0.65 0.41 0.67 | 0.49 0.05 0.57 |
| V3 | -0.71 -0.63 -1.35 | 0.04 0.19 0.37 | -1.13 -0.41 -0.64 | -0.79 -0.21 -0.63 | -0.79 -0.34 -0.67 | -0.34 -0.11 -0.52 |
| V4 | 0.71 0.56 1.30 | -0.20 -0.16 -0.15 | 1.00 0.47 0.68 | 0.79 0.29 0.65 | 0.70 0.41 0.66 | 0.35 0.05 0.57 |
| V5 | -0.70 -0.62 -1.24 | 0.23 0.39 0.12 | -1.19 -0.33 -0.67 | -0.89 -0.04 -0.70 | -0.57 -0.40 -0.79 | -0.47 0.04 -0.51 |
| V6 | 0.74 0.61 1.20 | -0.20 -0.33 -0.19 | 1.15 0.51 0.61 | 0.77 0.25 0.69 | 0.69 0.38 0.73 | 0.33 0.09 0.53 |
| V7 | -0.67 -0.69 -1.42 | 0.11 0.31 0.30 | -1.13 -0.44 -0.58 | -0.87 0.09 -0.62 | -0.70 -0.33 -0.73 | -0.36 -0.18 -0.50 |
| V8 | 0.73 0.47 1.18 | -0.12 -0.31 -0.30 | 1.27 0.46 0.62 | 0.84 0.06 0.64 | 0.73 0.29 0.76 | 0.24 0.15 0.54 |
| V9 | -0.72 -0.52 -1.19 | 0.19 0.19 0.17 | -1.16 -0.36 -0.67 | -0.82 -0.33 -0.65 | -0.66 -0.41 -0.72 | -0.39 0.04 -0.56 |
| V10 | 0.76 0.49 1.27 | -0.15 -0.43 -0.19 | 1.16 0.37 0.66 | 0.87 -0.02 0.69 | 0.68 0.37 0.76 | 0.44 0.03 0.49 |
| V11 | -0.75 -0.36 -1.18 | 0.27 0.25 0.14 | -1.13 -0.42 -0.79 | -0.86 -0.27 -0.63 | -0.63 -0.42 -0.76 | -0.29 0.08 -0.62 |
| V12 | 0.69 0.50 1.45 | -0.08 -0.27 -0.32 | 1.01 0.32 0.69 | 0.91 -0.05 0.67 | 0.68 0.40 0.69 | 0.44 -0.04 0.60 |
| Tl1 | -1.76 0.35 0.46 | 0.25 1.11 -0.70 | 0.16 -0.55 -0.89 | 0.59 -0.17 -0.67 | 0.05 0.06 -0.02 | -0.09 0.54 0.52 |
| Tl2 | -1.66 0.17 0.48 | 0.63 1.01 -1.16 | 0.24 -0.51 -1.47 | 0.65 -0.04 -0.86 | 0.17 -0.06 0.24 | -0.41 0.67 0.33 |
| Tl3 | -1.16 0.34 0.34 | -0.04 -0.35 -0.14 | 0.53 -1.23 -1.16 | -0.35 0.49 -0.41 | -0.01 -0.24 0.42 | 0.33 0.49 -0.23 |
| Tl4 | 1.45 0.22 -0.03 | 0.29 0.56 0.00 | -0.33 1.17 1.07 | 0.05 -0.41 0.34 | 0.03 0.07 -0.43 | -0.27 -0.23 0.24 |
| K1 | 1.57 -0.15 -0.68 | -0.59 -1.01 0.75 | -0.23 0.51 1.14 | -0.71 0.33 0.60 | -0.20 0.04 -0.12 | 0.27 -0.62 -0.52 |
| K2 | 1.48 0.03 -0.43 | 0.29 0.46 -0.14 | -0.58 1.01 1.16 | 0.16 -0.57 0.48 | 0.02 0.09 -0.43 | -0.23 -0.17 0.27 |
| K3 | 1.82 -0.26 -0.70 | -0.55 -0.93 0.71 | -0.11 0.58 0.94 | -0.73 0.30 0.70 | -0.10 -0.14 0.16 | 0.24 -0.51 -0.57 |
| K4 | -1.83 0.30 0.42 | 0.57 0.90 -0.64 | 0.48 -0.69 -1.03 | 0.73 -0.38 -0.67 | 0.29 0.02 0.11 | -0.50 0.79 0.34 |

They add this to e, in C/m²:

```
-0.003  -0.003   0.015  -0.011  -0.007   0.004
 0.038   0.013   0.006   0.023  -0.013   0.006
-0.011  -0.005  -0.018  -0.004   0.008  -0.015
```

So the whole tensor is:

```
 0.001  -0.008   0.016  -0.012  -0.005   0.004
 0.039   0.006   0.010   0.023  -0.013   0.001
-0.012  -0.005  -0.013  -0.001   0.010  -0.016
```

Its largest entry has a size of 0.04 ± 0.01 C/m². None of the tests changes it in these digits.

The same shifts lower the elastic constants by ΛᵀΦ⁻¹Λ/V, from a mean of 72.1 GPa for C₁₁, C₂₂ and C₃₃ with the atoms held to 32.9. At zero field, in GPa, they are:

```
29.5  17.0  22.6   2.3   0.4  -0.5
17.0  36.5  14.8   0.3   1.3   0.4
22.6  14.8  32.8  -2.6   2.8   1.2
 2.3   0.3  -2.6   9.2   0.4  -0.3
 0.4   1.3   2.8   0.4  16.2   1.6
-0.5   0.4   1.2  -0.3   1.6  11.5
```

The response to a stress is d = e C⁻¹, in pC/N:

```
-0.22  -0.40   0.77  -0.97  -0.44   0.34
 1.96  -0.49  -0.62   1.89  -0.82   0.43
-0.21   0.09  -0.34  -0.28   0.85  -1.45
```

Over all directions, the largest longitudinal coefficient, the charge on two faces for a force across them, is 1.5 ± 0.1 pC/N, along (0.24, -0.76, 0.60). Worked out again, it changes by 0.01 with every frequency raised by 0.12%, as the tests moved the first frozen mode, with its noise added in quadrature. The strained cells' mesh, cutoff and step weren't tested, and aren't in these error bars. In Kelvin's form, which doubles the shear constants, the lowest eigenvalue of the elastic constants is 6.1 GPa.

The log of the vibrations tells of the spins and the U.

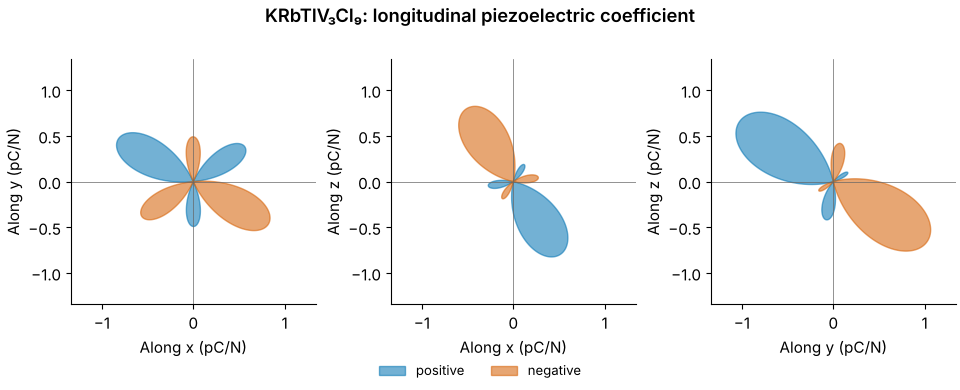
The longitudinal piezoelectric coefficient of ordering F1-355 (P1) in the three Cartesian planes. The distance from the centre is its size along that direction, and the colour its sign. A plane that looks empty has almost none.

#### Polarisation

The point group 1 is polar. A polarisation has a meaning only against a non-polar reference, and no centrosymmetric arrangement was found in this cell, so none is given.

#### Second harmonics

Third-order perturbation theory in HSE06 gives the electrons' static second-order susceptibility, half of which is the second-harmonic tensor. In pm/V, with the harmonic's polarisation as rows and the pump's pairs xx, yy, zz, yz, xz and xy as columns, it returned the susceptibility:

```
-0.1036   0.4561  -0.3821   0.3551   0.1107  -0.5207
-0.5207   0.8830  -0.1986  -0.5697   0.3551   0.4561
 0.1107  -0.5697   0.1879  -0.1986  -0.3821   0.3551
```

Halved and averaged over the symmetry, that is:

```
-0.052   0.228  -0.191   0.178   0.055  -0.260
-0.260   0.441  -0.099  -0.285   0.178   0.228
 0.055  -0.285   0.094  -0.099  -0.191   0.178
```

The largest static second-harmonic coefficient is d₂₂ = 0.441 ± 0.013 pm/V, and the root mean square for a powder is 0.372. That error bar is the program's own estimate, and leaves out the cutoff and the relaxation's tolerance, which can matter more. These are the limits at long wavelength. The indices' dispersion, which decides whether the phases can be matched, isn't included.

These values belong to single orderings and aren't averaged. A disordered crystal that holds each ordering and its inverse equally has no net piezoelectricity, polarisation or second harmonic.

The error bars are numerical, and rounded up. They leave out the functional's own error, which is usually the larger, and all effects of temperature.

For ordering F1-1996 (P1), the program warns that its third-order run isn't converged in its k-points, as a finer mesh didn't fit in the GPU's memory, and that the Raman and second-harmonic tensors of that run may each be off by about 49%. For ordering F1-975 (P1), the program warns that its third-order run isn't converged in its k-points, as a finer mesh didn't fit in the GPU's memory, and that the Raman and second-harmonic tensors of that run may each be off by about 36%. For ordering F1-355 (P1), the program warns that its third-order run isn't converged in its k-points, as a finer mesh didn't fit in the GPU's memory, and that the Raman and second-harmonic tensors of that run may each be off by about 48%.

These are this log's own runs. The modes and the unstrained crystal's tensors are from those of the earlier logs, whose wall times name their builds.

```
Our DFT code, r²SCAN+rVV10+U with spin, the stress and forces of a strained cell: 60 atoms (P1 at rest), 3×3×2 k-points, 500 eV, 88 s (median of 12 runs) on one NVIDIA H100 GPU
Our DFT code, r²SCAN+rVV10+U with spin, the stress and forces of a strained cell: 60 atoms (P1 at rest), 3×3×2 k-points, 500 eV, 86 s (median of 12 runs) on one NVIDIA H100 GPU
Our DFT code, r²SCAN+rVV10+U with spin, the stress and forces of a strained cell: 60 atoms (P1 at rest), 3×3×2 k-points, 500 eV, 85 s (median of 12 runs) on one NVIDIA H100 GPU
```

### Limits

All values are at 0 K, for a single domain.

## Infrared spectrum and reflectivity: polymorph F1 of KRbTlV3Cl9

Polymorph F1 of KRbTlV3Cl9 has several orderings, and each that is calculated stands for those nearest to it. At 300 K, ordering F1-1996 (P1) stands for 44%, ordering F1-975 (P1) stands for 29% and ordering F1-355 (P1) stands for 21% of the polymorph. Orderings that stand for the other 6% weren't taken further.

### Ordering F1-1996 (P1)

#### The lines

A vibration absorbs infrared light if it moves charge. Its dipole p is the sum over the atoms of the Born charge times the mass-weighted eigenvector over the root of the mass. The modes are from r²SCAN+rVV10 with a Hubbard U of 3.74 eV on V and the Born charges from HSE06, both in our DFT code. A line's strength, averaged over directions, is 974.88 |p|² in km/mol of cells, with p in e/√amu. For the strongest, at 253 cm⁻¹ (A), that is 974.88 × 1.47362 = 1436.6 km/mol, or 359.1 for each of the cell's 4 formula units.

The log of the vibrations tells of the spins and the U.

| cm⁻¹ | µm | Symmetry | Strength (km/mol per formula unit) | Share of all (%) | Share along x, y, z (%) | Kinetic energy and motion |
| --- | --- | --- | --- | --- | --- | --- |
| 22.4 | 446.8 | A | 2.70 | 0.2 | 0 89 11 | Tl 89% |
| 23.7 | 422.0 | A | 0.639 | 0.0 | 49 37 14 | Tl 58%, Cl 39% |
| 24.4 | 410.4 | A | 0.771 | 0.0 | 81 11 8 | Cl 52%, Tl 46% |
| 25.5 | 391.7 | A | 1.21 | 0.1 | 1 96 3 | Tl 93% |
| 27.5 | 363.8 | A | 2.43 | 0.1 | 58 42 1 | Tl 84% |
| 29.9 | 334.1 | A | 0.215 | 0.0 | 3 90 7 | Tl 81% |
| 30.7 | 325.3 | A | 4.28 | 0.3 | 82 8 10 | Tl 74% |
| 31.7 | 315.0 | A | 3.64 | 0.2 | 62 0 38 | Tl 91% |
| 32.3 | 309.7 | A | 13.9 | 0.8 | 21 33 46 | Tl 73% |
| 35.7 | 280.3 | A | 0.851 | 0.1 | 14 57 29 | Rb 32%, Tl 30%, Cl 24% |
| 37.4 | 267.1 | A | 0.830 | 0.1 | 3 68 29 | Tl 67%, Rb 19% |
| 39.6 | 252.8 | A | 7.50 | 0.5 | 44 46 11 | Tl 41%, Cl 28% |
| 40.0 | 250.0 | A | 2.49 | 0.2 | 6 92 3 | Tl 31%, Cl 28%, Rb 22% |
| 40.5 | 247.1 | A | 1.72 | 0.1 | 5 36 59 | Cl 31%, Tl 28%, Rb 16% |
| 41.4 | 241.7 | A | 3.37 | 0.2 | 1 98 0 | Cl 33%, Tl 24%, Rb 19% |
| 42.3 | 236.4 | A | 5.30 | 0.3 | 6 89 5 | Tl 39%, Rb 28%, Cl 22% |
| 44.0 | 227.4 | A | 10.7 | 0.7 | 42 52 6 | Tl 52%, Cl 21% |
| 45.7 | 219.0 | A | 5.32 | 0.3 | 4 22 73 | Cl 31%, Rb 25%, Tl 19% |
| 47.0 | 212.8 | A | 12.0 | 0.7 | 1 1 99 | Rb 34%, Tl 29%, Cl 24% |
| 49.8 | 200.7 | A | 5.79 | 0.4 | 4 47 48 | Rb 41%, Cl 21%, K 18% |
| 50.5 | 198.2 | A | 6.86 | 0.4 | 27 41 32 | Cl 49%, Rb 24%, K 19% |
| 51.2 | 195.4 | A | 4.73 | 0.3 | 21 47 32 | Cl 46%, Rb 27%, K 20% |
| 53.8 | 185.8 | A | 3.65 | 0.2 | 24 24 52 | K 32%, Cl 31%, Rb 19% |
| 54.8 | 182.5 | A | 2.95 | 0.2 | 2 40 58 | Cl 41%, K 23%, Rb 20% |
| 56.7 | 176.3 | A | 7.60 | 0.5 | 71 14 15 | K 41%, Rb 25%, Cl 23% |
| 57.6 | 173.7 | A | 9.47 | 0.6 | 2 33 65 | K 45%, Cl 25%, Rb 18% |
| 59.0 | 169.6 | A | 1.31 | 0.1 | 0 74 26 | Cl 46%, K 22%, Rb 18% |
| 59.5 | 168.0 | A | 20.8 | 1.3 | 66 3 31 | Cl 35%, Rb 31%, K 19% |
| 61.2 | 163.4 | A | 5.79 | 0.4 | 66 3 31 | Rb 35%, Cl 34%, K 18% |
| 63.4 | 157.7 | A | 0.735 | 0.0 | 45 53 2 | Cl 68% |
| 63.8 | 156.9 | A | 4.78 | 0.3 | 84 16 1 | Cl 49%, Rb 24%, K 17% |
| 65.0 | 153.9 | A | 5.18 | 0.3 | 11 31 58 | Cl 42%, K 23%, Rb 20% |
| 65.8 | 152.1 | A | 12.2 | 0.7 | 59 29 12 | K 34%, Cl 31%, Rb 27% |
| 66.8 | 149.8 | A | 2.73 | 0.2 | 0 37 63 | Cl 44%, Rb 30%, K 22% |
| 67.2 | 148.7 | A | 1.89 | 0.1 | 28 0 72 | Cl 54%, K 21%, Rb 16% |
| 68.5 | 146.0 | A | 13.7 | 0.8 | 46 11 43 | Cl 40%, Rb 38%, K 17% |
| 69.9 | 143.1 | A | 5.64 | 0.3 | 17 70 13 | Cl 42%, Rb 37% |
| 71.2 | 140.4 | A | 10.5 | 0.6 | 37 62 2 | Cl 63%, Rb 24% |
| 72.3 | 138.3 | A | 18.9 | 1.2 | 60 3 37 | Cl 40%, K 32% |
| 73.2 | 136.6 | A | 5.57 | 0.3 | 39 8 53 | Cl 35%, Rb 33%, K 25% |
| 74.1 | 135.0 | A | 29.9 | 1.8 | 50 2 48 | K 39%, Rb 32%, Cl 23% |
| 75.5 | 132.5 | A | 12.9 | 0.8 | 48 21 31 | K 51%, Rb 22%, Cl 20% |
| 77.7 | 128.6 | A | 1.31 | 0.1 | 77 5 18 | Cl 41%, K 28%, V 16% |
| 77.8 | 128.5 | A | 5.94 | 0.4 | 5 57 38 | Cl 39%, K 25%, Rb 19% |
| 79.7 | 125.5 | A | 3.81 | 0.2 | 62 15 23 | K 46%, Cl 25%, Rb 18% |
| 80.2 | 124.7 | A | 2.63 | 0.2 | 9 88 3 | Rb 36%, Cl 33%, K 26% |
| 81.3 | 123.0 | A | 3.47 | 0.2 | 28 2 70 | Cl 39%, Rb 37% |
| 83.4 | 119.9 | A | 3.81 | 0.2 | 8 90 3 | Rb 41%, Cl 39% |
| 83.9 | 119.1 | A | 9.81 | 0.6 | 4 88 8 | Cl 44%, Rb 38% |
| 86.2 | 116.1 | A | 6.61 | 0.4 | 1 82 17 | Cl 64%, V 18% |
| 87.9 | 113.7 | A | 1.80 | 0.1 | 0 99 0 | Cl 71%, V 20% |
| 89.3 | 112.0 | A | 0.502 | 0.0 | 95 0 5 | Cl 70%, V 17% |
| 89.8 | 111.3 | A | 0.930 | 0.1 | 39 58 3 | Cl 65%, V 19% |
| 90.3 | 110.7 | A | 1.50 | 0.1 | 3 87 10 | Cl 46%, K 31%, V 19% |
| 92.1 | 108.6 | A | 0.214 | 0.0 | 3 1 96 | Cl 65%, V 21% |
| 92.9 | 107.7 | A | 0.102 | 0.0 | 64 4 32 | Cl 60%, V 18% |
| 93.4 | 107.0 | A | 18.6 | 1.1 | 4 91 4 | Cl 45%, K 26%, V 18% |
| 94.2 | 106.2 | A | 0.170 | 0.0 | 6 84 11 | Cl 73%, V 20% |
| 94.7 | 105.6 | A | 0.0668 | 0.0 | 43 23 35 | Cl 68%, V 20% |
| 95.3 | 104.9 | A | 0.521 | 0.0 | 15 76 9 | Cl 69%, V 18% |
| 96.8 | 103.3 | A | 0.939 | 0.1 | 10 6 84 | Cl 66%, V 18% |
| 98.0 | 102.1 | A | 12.1 | 0.7 | 8 59 34 | K 56%, Cl 31% |
| 99.2 | 100.8 | A | 3.56 | 0.2 | 19 75 6 | Cl 80% |
| 99.6 | 100.4 | A | 3.79 | 0.2 | 1 45 53 | Cl 51%, K 40% |
| 100.0 | 100.0 | A | 0.158 | 0.0 | 11 17 72 | Cl 86% |
| 101.4 | 98.6 | A | 0.663 | 0.0 | 19 73 8 | Cl 85% |
| 102.9 | 97.2 | A | 1.33 | 0.1 | 18 54 28 | Cl 75%, K 17% |
| 103.5 | 96.6 | A | 2.34 | 0.1 | 0 95 5 | Cl 62%, K 27% |
| 105.1 | 95.2 | A | 4.47 | 0.3 | 36 58 6 | Cl 57%, K 33% |
| 106.7 | 93.7 | A | 7.77 | 0.5 | 28 6 66 | K 51%, Cl 35% |
| 110.6 | 90.4 | A | 0.149 | 0.0 | 72 9 19 | Cl 98% |
| 116.1 | 86.1 | A | 0.172 | 0.0 | 73 4 24 | Cl 93% |
| 117.5 | 85.1 | A | 0.0464 | 0.0 | 60 3 37 | Cl 94% |
| 122.5 | 81.6 | A | 0.0897 | 0.0 | 7 88 6 | Cl 89% |
| 126.4 | 79.1 | A | 0.0607 | 0.0 | 44 22 34 | Cl 61%, V 39% |
| 128.8 | 77.6 | A | 0.129 | 0.0 | 37 2 62 | Cl 73%, V 26% |
| 129.3 | 77.4 | A | 0.0371 | 0.0 | 52 5 44 | Cl 67%, V 32% |
| 132.3 | 75.6 | A | 0.101 | 0.0 | 45 23 32 | Cl 64%, V 35% |
| 138.0 | 72.5 | A | 0.0531 | 0.0 | 35 20 45 | Cl 82%, V 17% |
| 143.3 | 69.8 | A | 0.926 | 0.1 | 45 1 54 | Cl 83%, V 17% |
| 145.5 | 68.7 | A | 1.80 | 0.1 | 12 85 3 | Cl 80%, V 20% |
| 146.0 | 68.5 | A | 0.917 | 0.1 | 50 43 7 | Cl 81%, V 19% |
| 146.3 | 68.4 | A | 0.122 | 0.0 | 3 95 1 | Cl 80%, V 19% |
| 147.2 | 67.9 | A | 0.0129 | 0.0 | 18 43 39 | Cl 80%, V 19% |
| 148.3 | 67.4 | A | 1.53 | 0.1 | 1 83 16 | Cl 82%, V 18% |
| 148.5 | 67.3 | A | 0.310 | 0.0 | 14 58 29 | Cl 80%, V 19% |
| 149.1 | 67.1 | A | 0.619 | 0.0 | 22 1 78 | Cl 79%, V 20% |
| 149.8 | 66.8 | A | 3.25 | 0.2 | 58 1 41 | Cl 81%, V 18% |
| 151.1 | 66.2 | A | 2.32 | 0.1 | 41 37 22 | Cl 81%, V 18% |
| 151.5 | 66.0 | A | 0.235 | 0.0 | 45 3 52 | Cl 78%, V 21% |
| 151.9 | 65.8 | A | 1.39 | 0.1 | 17 39 44 | Cl 79%, V 20% |
| 152.8 | 65.4 | A | 2.44 | 0.1 | 17 83 0 | Cl 81%, V 19% |
| 153.3 | 65.2 | A | 0.737 | 0.0 | 0 66 34 | Cl 77%, V 22% |
| 153.7 | 65.0 | A | 4.66 | 0.3 | 60 2 38 | Cl 82%, V 18% |
| 154.0 | 64.9 | A | 2.85 | 0.2 | 54 23 24 | Cl 82%, V 18% |
| 154.6 | 64.7 | A | 2.44 | 0.1 | 52 1 47 | Cl 77%, V 22% |
| 155.2 | 64.5 | A | 0.729 | 0.0 | 40 34 26 | Cl 81%, V 18% |
| 156.3 | 64.0 | A | 19.5 | 1.2 | 1 84 15 | Cl 87% |
| 158.5 | 63.1 | A | 0.609 | 0.0 | 38 40 22 | Cl 82%, V 17% |
| 158.7 | 63.0 | A | 0.915 | 0.1 | 19 78 3 | Cl 82%, V 18% |
| 159.9 | 62.6 | A | 0.129 | 0.0 | 71 0 29 | Cl 80%, V 20% |
| 160.3 | 62.4 | A | 0.922 | 0.1 | 73 0 26 | Cl 83%, V 16% |
| 160.4 | 62.3 | A | 3.17 | 0.2 | 52 3 45 | Cl 94% |
| 160.9 | 62.2 | A | 0.0584 | 0.0 | 22 78 0 | Cl 87% |
| 162.0 | 61.7 | A | 0.0427 | 0.0 | 55 1 44 | Cl 96% |
| 167.2 | 59.8 | A | 1.08 | 0.1 | 13 50 36 | Cl 96% |
| 168.5 | 59.4 | A | 0.0251 | 0.0 | 0 91 8 | Cl 99% |
| 176.2 | 56.8 | A | 0.0411 | 0.0 | 19 79 2 | Cl 95%; stretches V–Cl |
| 177.3 | 56.4 | A | 0.257 | 0.0 | 59 1 40 | Cl 95% |
| 177.6 | 56.3 | A | 0.0811 | 0.0 | 43 0 56 | Cl 95% |
| 178.5 | 56.0 | A | 0.0207 | 0.0 | 66 7 27 | Cl 95% |
| 181.4 | 55.1 | A | 0.0039 | 0.0 | 69 2 29 | Cl 94%; stretches V–Cl |
| 181.8 | 55.0 | A | 0.0525 | 0.0 | 39 59 2 | Cl 93%; stretches V–Cl |
| 182.6 | 54.8 | A | 0.125 | 0.0 | 53 4 42 | Cl 94%; stretches V–Cl |
| 183.5 | 54.5 | A | 0.120 | 0.0 | 6 89 5 | Cl 93%; stretches V–Cl |
| 187.5 | 53.3 | A | 0.0216 | 0.0 | 27 71 2 | Cl 65%, V 34% |
| 195.0 | 51.3 | A | 0.0540 | 0.0 | 3 75 22 | Cl 60%, V 40% |
| 200.2 | 50.0 | A | 0.0897 | 0.0 | 57 7 36 | Cl 89%; stretches V–Cl |
| 201.0 | 49.8 | A | 0.204 | 0.0 | 60 13 27 | Cl 90%; stretches V–Cl |
| 201.5 | 49.6 | A | 0.476 | 0.0 | 88 2 11 | Cl 90%; stretches V–Cl |
| 202.5 | 49.4 | A | 0.0628 | 0.0 | 74 0 25 | Cl 89%; stretches V–Cl |
| 205.2 | 48.7 | A | 0.578 | 0.0 | 47 0 53 | Cl 87%; stretches V–Cl |
| 206.4 | 48.4 | A | 0.574 | 0.0 | 14 1 85 | Cl 89%; stretches V–Cl |
| 207.6 | 48.2 | A | 0.0724 | 0.0 | 12 3 85 | Cl 88%; stretches V–Cl |
| 207.8 | 48.1 | A | 0.0614 | 0.0 | 98 1 1 | Cl 89%; stretches V–Cl |
| 213.4 | 46.9 | A | 0.0608 | 0.0 | 61 4 34 | Cl 99%; stretches V–Cl |
| 215.4 | 46.4 | A | 0.0987 | 0.0 | 33 11 56 | Cl 98% |
| 215.7 | 46.4 | A | 0.0089 | 0.0 | 7 11 82 | Cl 99%; stretches V–Cl |
| 216.7 | 46.1 | A | 0.986 | 0.1 | 9 91 0 | Cl 99% |
| 219.7 | 45.5 | A | 0.260 | 0.0 | 58 5 37 | Cl 99%; stretches V–Cl |
| 232.8 | 43.0 | A | 0.0857 | 0.0 | 3 0 97 | Cl 91% |
| 232.8 | 43.0 | A | 0.154 | 0.0 | 91 6 3 | Cl 91% |
| 233.9 | 42.7 | A | 0.517 | 0.0 | 50 31 19 | Cl 91%; stretches V–Cl |
| 234.9 | 42.6 | A | 0.253 | 0.0 | 31 8 61 | Cl 91% |
| 236.3 | 42.3 | A | 2.21 | 0.1 | 41 2 57 | Cl 90%; stretches V–Cl |
| 238.1 | 42.0 | A | 0.0933 | 0.0 | 6 14 79 | V 59%, Cl 41%; stretches V–Cl |
| 238.6 | 41.9 | A | 0.179 | 0.0 | 53 6 41 | V 58%, Cl 42%; stretches V–Cl |
| 242.2 | 41.3 | A | 0.345 | 0.0 | 23 73 4 | V 57%, Cl 43%; stretches V–Cl |
| 244.5 | 40.9 | A | 31.6 | 1.9 | 44 9 47 | Cl 53%, V 47%; stretches V–Cl |
| 251.4 | 39.8 | A | 6.47 | 0.4 | 52 4 43 | Cl 90%; stretches V–Cl |
| 251.9 | 39.7 | A | 81.8 | 5.0 | 43 6 50 | Cl 83%, V 17%; stretches V–Cl |
| 253.3 | 39.5 | A | 359 | 21.9 | 45 7 48 | V 53%, Cl 47%; stretches V–Cl |
| 253.5 | 39.4 | A | 35.8 | 2.2 | 49 8 43 | Cl 66%, V 34%; stretches V–Cl |
| 254.3 | 39.3 | A | 30.1 | 1.8 | 45 5 50 | Cl 90%; stretches V–Cl |
| 254.8 | 39.2 | A | 19.6 | 1.2 | 37 10 52 | Cl 66%, V 34%; stretches V–Cl |
| 259.9 | 38.5 | A | 3.18 | 0.2 | 57 1 42 | Cl 51%, V 49%; stretches V–Cl |
| 260.4 | 38.4 | A | 3.67 | 0.2 | 49 3 48 | Cl 77%, V 23%; stretches V–Cl |
| 261.6 | 38.2 | A | 2.07 | 0.1 | 28 1 72 | V 50%, Cl 50%; stretches V–Cl |
| 261.9 | 38.2 | A | 1.98 | 0.1 | 26 0 74 | Cl 53%, V 47%; stretches V–Cl |
| 263.2 | 38.0 | A | 43.1 | 2.6 | 50 6 44 | Cl 66%, V 33%; stretches V–Cl |
| 265.2 | 37.7 | A | 0.358 | 0.0 | 3 1 96 | Cl 52%, V 48%; stretches V–Cl |
| 265.8 | 37.6 | A | 0.384 | 0.0 | 80 0 20 | Cl 51%, V 49%; stretches V–Cl |
| 266.5 | 37.5 | A | 0.603 | 0.0 | 54 3 43 | Cl 53%, V 47%; stretches V–Cl |
| 266.9 | 37.5 | A | 0.511 | 0.0 | 37 7 56 | Cl 52%, V 48%; stretches V–Cl |
| 270.1 | 37.0 | A | 0.0034 | 0.0 | 42 46 12 | Cl 97%; stretches V–Cl |
| 277.1 | 36.1 | A | 0.563 | 0.0 | 31 9 61 | V 58%, Cl 42%; stretches V–Cl |
| 278.6 | 35.9 | A | 0.718 | 0.0 | 43 46 10 | V 57%, Cl 43%; stretches V–Cl |
| 280.5 | 35.6 | A | 1.38 | 0.1 | 62 29 9 | V 57%, Cl 43%; stretches V–Cl |
| 281.6 | 35.5 | A | 3.58 | 0.2 | 0 22 78 | V 57%, Cl 43%; stretches V–Cl |
| 287.9 | 34.7 | A | 13.7 | 0.8 | 44 15 41 | V 53%, Cl 46%; stretches V–Cl |
| 288.1 | 34.7 | A | 1.61 | 0.1 | 0 100 0 | V 53%, Cl 47%; stretches V–Cl |
| 290.8 | 34.4 | A | 1.29 | 0.1 | 1 92 6 | V 51%, Cl 48%; stretches V–Cl |
| 291.8 | 34.3 | A | 2.84 | 0.2 | 0 54 46 | V 51%, Cl 49%; stretches V–Cl |
| 294.8 | 33.9 | A | 87.4 | 5.3 | 55 16 30 | V 55%, Cl 45%; stretches V–Cl |
| 296.5 | 33.7 | A | 172 | 10.5 | 54 2 44 | V 55%, Cl 45%; stretches V–Cl |
| 298.4 | 33.5 | A | 218 | 13.3 | 0 88 12 | V 54%, Cl 46%; stretches V–Cl |
| 299.3 | 33.4 | A | 0.626 | 0.0 | 46 52 1 | V 55%, Cl 45%; stretches V–Cl |
| 300.1 | 33.3 | A | 17.8 | 1.1 | 4 59 37 | V 53%, Cl 47%; stretches V–Cl |
| 300.2 | 33.3 | A | 21.9 | 1.3 | 3 80 17 | V 54%, Cl 46%; stretches V–Cl |
| 302.0 | 33.1 | A | 9.98 | 0.6 | 62 1 37 | V 54%, Cl 46%; stretches V–Cl |
| 304.6 | 32.8 | A | 0.672 | 0.0 | 27 36 37 | V 57%, Cl 43%; stretches V–Cl |
| 306.0 | 32.7 | A | 6.71 | 0.4 | 7 80 12 | V 55%, Cl 45%; stretches V–Cl |
| 308.0 | 32.5 | A | 2.61 | 0.2 | 10 85 4 | V 57%, Cl 43%; stretches V–Cl |
| 308.5 | 32.4 | A | 15.0 | 0.9 | 6 90 4 | V 57%, Cl 43%; stretches V–Cl |
| 311.6 | 32.1 | A | 1.66 | 0.1 | 22 57 21 | V 61%, Cl 39%; stretches V–Cl |
| 321.3 | 31.1 | A | 1.92 | 0.1 | 0 83 16 | V 59%, Cl 41%; stretches V–Cl |
| 324.5 | 30.8 | A | 0.253 | 0.0 | 2 76 22 | V 50%, Cl 50%; stretches V–Cl |

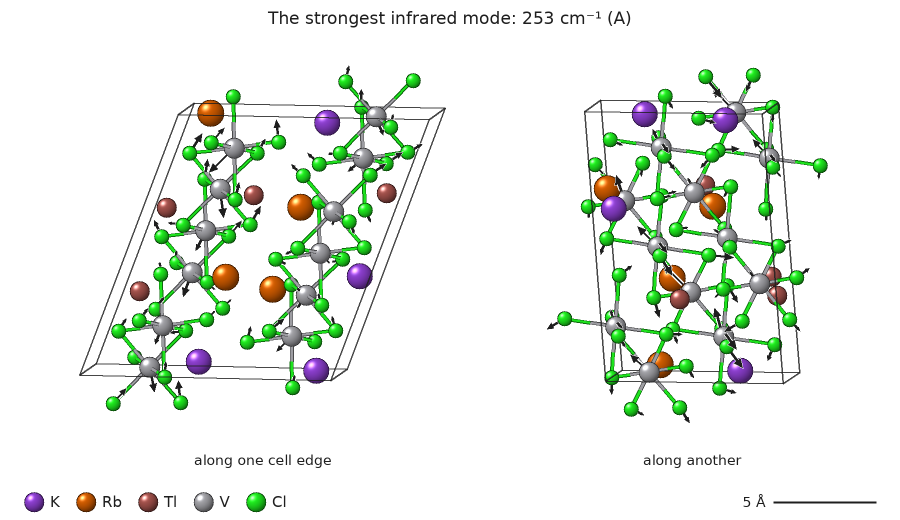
The strongest infrared mode of ordering F1-1996 (P1), at 253 cm⁻¹ (A). Its kinetic energy and motion: V 53%, Cl 47%; stretches V–Cl. The arrows give the atoms' displacements, much enlarged and seen along two edges of the cell. Those under 15% of the largest are left out.

#### The spectrum

A line's oscillator tensor is S(αβ) = 4π(e²/4πε₀) p(α) p(β)/V, with e²/4πε₀ = 14.400 eV Å and V = 1533.25 Å³, times 521.47² to put it in cm⁻². With ε∞, from the permittivity's run, in the last row:

| cm⁻¹ | S xx | yy | zz | yz | xz | xy |
| --- | --- | --- | --- | --- | --- | --- |
| 22.4 | 1 | 316 | 38 | -110 | 6 | -17 |
| 23.7 | 41 | 32 | 11 | -19 | 22 | -36 |
| 24.4 | 83 | 11 | 8 | -9 | -25 | 31 |
| 25.5 | 1 | 153 | 5 | -29 | -2 | 12 |
| 27.5 | 184 | 133 | 2 | -18 | -21 | 157 |
| 29.9 | 1 | 26 | 2 | 7 | -1 | -4 |
| 30.7 | 463 | 46 | 54 | -50 | -159 | 146 |
| 31.7 | 296 | 1 | 182 | 14 | -232 | -18 |
| 32.3 | 384 | 597 | 852 | 713 | -571 | -478 |
| 35.7 | 16 | 64 | 33 | -46 | 23 | -32 |
| 37.4 | 3 | 74 | 32 | -48 | -10 | 16 |
| 39.6 | 430 | 452 | 106 | -219 | -213 | 441 |
| 40.0 | 19 | 300 | 9 | -52 | 13 | -75 |
| 40.5 | 11 | 81 | 134 | 105 | -39 | -30 |
| 41.4 | 6 | 436 | 2 | 28 | -3 | -53 |
| 42.3 | 43 | 623 | 32 | 142 | 37 | 164 |
| 44.0 | 585 | 728 | 91 | -257 | 231 | -653 |
| 45.7 | 31 | 158 | 512 | -284 | 126 | -70 |
| 47.0 | 9 | 14 | 1555 | -145 | 119 | -11 |
| 49.8 | 33 | 361 | 369 | -365 | -110 | 109 |
| 50.5 | 242 | 372 | 289 | -328 | 264 | -300 |
| 51.2 | 129 | 294 | 200 | -242 | 160 | -195 |
| 53.8 | 115 | 114 | 251 | 169 | 170 | 114 |
| 54.8 | 8 | 154 | 227 | -187 | -43 | 35 |
| 56.7 | 708 | 139 | 153 | 146 | 329 | 314 |
| 57.6 | 28 | 411 | 808 | -576 | 150 | -107 |
| 59.0 | 0 | 128 | 44 | 75 | 1 | 2 |
| 59.5 | 1811 | 75 | 854 | 254 | 1244 | 369 |
| 61.2 | 502 | 20 | 239 | -70 | 347 | -101 |
| 63.4 | 44 | 51 | 2 | -9 | -8 | 47 |
| 63.8 | 527 | 98 | 5 | 23 | -53 | -227 |
| 65.0 | 75 | 208 | 399 | 288 | -172 | -125 |
| 65.8 | 950 | 465 | 194 | 300 | 429 | 664 |
| 66.8 | 2 | 133 | 225 | 173 | 19 | 14 |
| 67.2 | 69 | 1 | 179 | -14 | -111 | 8 |
| 68.5 | 835 | 194 | 773 | 387 | -804 | -402 |
| 69.9 | 125 | 521 | 97 | 224 | -110 | -255 |
| 71.2 | 505 | 852 | 22 | 137 | -106 | -656 |
| 72.3 | 1486 | 81 | 928 | 273 | -1174 | -346 |
| 73.2 | 287 | 60 | 388 | -152 | -333 | 131 |
| 74.1 | 1958 | 76 | 1902 | 380 | -1930 | -386 |
| 75.5 | 823 | 354 | 523 | 430 | -656 | -540 |
| 77.7 | 133 | 8 | 31 | 16 | -65 | -33 |
| 77.8 | 39 | 445 | 297 | -364 | -108 | 133 |
| 79.7 | 309 | 76 | 117 | -94 | -190 | 153 |
| 80.2 | 33 | 304 | 9 | 52 | -17 | -100 |
| 81.3 | 128 | 8 | 321 | -50 | -202 | 32 |
| 83.4 | 38 | 449 | 14 | 80 | 23 | 131 |
| 83.9 | 55 | 1135 | 101 | -339 | -75 | 250 |
| 86.2 | 10 | 711 | 150 | -327 | 38 | -83 |
| 87.9 | 1 | 235 | 1 | -11 | 1 | -15 |
| 89.3 | 63 | 0 | 3 | 0 | 14 | 1 |
| 89.8 | 48 | 71 | 3 | -15 | -12 | 58 |
| 90.3 | 7 | 171 | 20 | -58 | 11 | -33 |
| 92.1 | 1 | 0 | 27 | -2 | -5 | 0 |
| 92.9 | 9 | 1 | 4 | 2 | -6 | -2 |
| 93.4 | 108 | 2235 | 107 | -489 | -108 | 492 |
| 94.2 | 1 | 19 | 2 | 7 | 2 | 5 |
| 94.7 | 4 | 2 | 3 | -2 | 3 | -3 |
| 95.3 | 10 | 52 | 6 | 18 | 8 | 23 |
| 96.8 | 12 | 8 | 103 | 28 | -36 | -10 |
| 98.0 | 125 | 930 | 535 | -705 | 259 | -341 |
| 99.2 | 91 | 349 | 28 | -98 | 50 | -179 |
| 99.6 | 6 | 226 | 266 | -245 | -41 | 38 |
| 100.0 | 2 | 4 | 15 | -7 | 6 | -3 |
| 101.4 | 17 | 64 | 7 | 21 | -11 | -33 |
| 102.9 | 32 | 94 | 49 | -68 | 40 | -55 |
| 103.5 | 1 | 293 | 15 | -67 | 3 | -12 |
| 105.1 | 213 | 339 | 37 | 113 | 89 | 269 |
| 106.7 | 289 | 61 | 673 | 202 | 441 | 133 |
| 110.6 | 14 | 2 | 4 | -3 | -7 | 5 |
| 116.1 | 16 | 1 | 5 | 2 | -9 | -4 |
| 117.5 | 4 | 0 | 2 | 1 | -3 | -1 |
| 122.5 | 1 | 10 | 1 | -3 | -1 | 3 |
| 126.4 | 4 | 2 | 3 | 2 | -3 | -2 |
| 128.8 | 6 | 0 | 10 | 2 | 8 | 1 |
| 129.3 | 3 | 0 | 2 | 1 | -2 | -1 |
| 132.3 | 6 | 3 | 4 | 4 | 5 | 4 |
| 138.0 | 2 | 1 | 3 | 2 | 3 | 2 |
| 143.3 | 55 | 2 | 65 | 10 | -60 | -9 |
| 145.5 | 28 | 201 | 7 | 39 | -14 | -75 |
| 146.0 | 60 | 52 | 8 | 21 | -22 | -56 |
| 146.3 | 1 | 15 | 0 | 2 | 0 | -3 |
| 147.2 | 0 | 1 | 1 | -1 | 0 | 0 |
| 148.3 | 1 | 167 | 33 | -74 | -6 | 14 |
| 148.5 | 6 | 24 | 12 | 17 | -8 | -11 |
| 149.1 | 18 | 1 | 63 | 7 | -33 | -4 |
| 149.8 | 249 | 5 | 174 | 29 | -208 | -35 |
| 151.1 | 124 | 113 | 67 | 87 | -92 | -119 |
| 151.5 | 14 | 1 | 16 | -4 | -15 | 4 |
| 151.9 | 31 | 72 | 80 | -76 | -50 | 47 |
| 152.8 | 55 | 265 | 0 | -9 | 4 | -121 |
| 153.3 | 0 | 64 | 33 | -46 | -4 | 5 |
| 153.7 | 367 | 11 | 235 | 51 | -294 | -64 |
| 154.0 | 201 | 85 | 89 | 87 | -134 | -131 |
| 154.6 | 166 | 4 | 152 | 24 | -159 | -25 |
| 155.2 | 38 | 32 | 25 | 29 | -31 | -35 |
| 156.3 | 14 | 2170 | 386 | -915 | -74 | 176 |
| 158.5 | 31 | 32 | 18 | 24 | -23 | -31 |
| 158.7 | 23 | 94 | 3 | 18 | -9 | -47 |
| 159.9 | 12 | 0 | 5 | 0 | -8 | 0 |
| 160.3 | 89 | 0 | 32 | 4 | -53 | -6 |
| 160.4 | 219 | 12 | 186 | 48 | -202 | -52 |
| 160.9 | 2 | 6 | 0 | 0 | 0 | -3 |
| 162.0 | 3 | 0 | 2 | 0 | -3 | 0 |
| 167.2 | 19 | 71 | 52 | -61 | 31 | -37 |
| 168.5 | 0 | 3 | 0 | -1 | 0 | 0 |
| 176.2 | 1 | 4 | 0 | -1 | 0 | -2 |
| 177.3 | 20 | 0 | 13 | -2 | 16 | -3 |
| 177.6 | 5 | 0 | 6 | 1 | 5 | 0 |
| 178.5 | 2 | 0 | 1 | 0 | 1 | 1 |
| 181.4 | 0 | 0 | 0 | 0 | 0 | 0 |
| 181.8 | 3 | 4 | 0 | -1 | 1 | -3 |
| 182.6 | 9 | 1 | 7 | 2 | 8 | 2 |
| 183.5 | 1 | 14 | 1 | 3 | 1 | 4 |
| 187.5 | 1 | 2 | 0 | 0 | 0 | 1 |
| 195.0 | 0 | 5 | 2 | -3 | 1 | -1 |
| 200.2 | 7 | 1 | 4 | 2 | 5 | 2 |
| 201.0 | 16 | 4 | 7 | 5 | 11 | 8 |
| 201.5 | 55 | 1 | 7 | 3 | 19 | 7 |
| 202.5 | 6 | 0 | 2 | 0 | -4 | 0 |
| 205.2 | 36 | 0 | 40 | 2 | 38 | 2 |
| 206.4 | 10 | 1 | 64 | 8 | 26 | 3 |
| 207.6 | 1 | 0 | 8 | -2 | 3 | -1 |
| 207.8 | 8 | 0 | 0 | 0 | -1 | 1 |
| 213.4 | 5 | 0 | 3 | 1 | -4 | -1 |
| 215.4 | 4 | 1 | 7 | 3 | 6 | 3 |
| 215.7 | 0 | 0 | 1 | 0 | 0 | 0 |
| 216.7 | 11 | 119 | 0 | -2 | -1 | 36 |
| 219.7 | 20 | 2 | 13 | 5 | 16 | 6 |
| 232.8 | 0 | 0 | 11 | 1 | -2 | 0 |
| 232.8 | 18 | 1 | 1 | -1 | 3 | -5 |
| 233.9 | 34 | 21 | 13 | 17 | 21 | 27 |
| 234.9 | 10 | 3 | 20 | -8 | -14 | 5 |
| 236.3 | 119 | 5 | 167 | 28 | 141 | 24 |
| 238.1 | 1 | 2 | 10 | 4 | -3 | -1 |
| 238.6 | 13 | 1 | 10 | 4 | -11 | -4 |
| 242.2 | 10 | 33 | 2 | 8 | 4 | 19 |
| 244.5 | 1844 | 364 | 1955 | 844 | 1899 | 819 |
| 251.4 | 445 | 38 | 370 | 118 | 406 | 130 |
| 251.9 | 4676 | 671 | 5428 | 1908 | 5038 | 1771 |
| 253.3 | 21111 | 3394 | 22788 | 8794 | 21933 | 8465 |
| 253.5 | 2304 | 389 | 2026 | 887 | 2160 | 946 |
| 254.3 | 1778 | 189 | 2000 | 614 | 1886 | 579 |
| 254.8 | 957 | 271 | 1354 | 605 | 1138 | 509 |
| 259.9 | 240 | 5 | 174 | 30 | 204 | 35 |
| 260.4 | 238 | 14 | 232 | 57 | 235 | 57 |
| 261.6 | 75 | 2 | 195 | 21 | 121 | 13 |
| 261.9 | 68 | 1 | 191 | 11 | 114 | 7 |
| 263.2 | 2849 | 356 | 2473 | 938 | 2654 | 1007 |
| 265.2 | 2 | 0 | 45 | -4 | 8 | -1 |
| 265.8 | 40 | 0 | 10 | -1 | 20 | -2 |
| 266.5 | 43 | 2 | 34 | 9 | 38 | 10 |
| 266.9 | 25 | 5 | 38 | 14 | 30 | 11 |
| 270.1 | 0 | 0 | 0 | 0 | 0 | 0 |
| 277.1 | 23 | 6 | 45 | -17 | -32 | 12 |
| 278.6 | 41 | 44 | 10 | -21 | 20 | -42 |
| 280.5 | 114 | 52 | 16 | 29 | -43 | -77 |
| 281.6 | 0 | 105 | 366 | -196 | -4 | 2 |
| 287.9 | 797 | 269 | 740 | 446 | -768 | -463 |
| 288.1 | 0 | 212 | 0 | -8 | 0 | 4 |
| 290.8 | 2 | 157 | 11 | -41 | 5 | -20 |
| 291.8 | 0 | 201 | 173 | -186 | 5 | -5 |
| 294.8 | 6277 | 1820 | 3409 | 2490 | -4626 | -3379 |
| 296.5 | 12234 | 555 | 9852 | 2338 | -10979 | -2605 |
| 298.4 | 27 | 25160 | 3460 | -9330 | 307 | -828 |
| 299.3 | 38 | 43 | 1 | -7 | 6 | -41 |
| 300.1 | 87 | 1388 | 866 | -1096 | -275 | 348 |
| 300.2 | 83 | 2305 | 496 | -1069 | -203 | 438 |
| 302.0 | 815 | 9 | 489 | -68 | -632 | 88 |
| 304.6 | 24 | 32 | 33 | 32 | -28 | -28 |
| 306.0 | 65 | 711 | 108 | -277 | -84 | 214 |
| 308.0 | 36 | 292 | 15 | 67 | -23 | -102 |
| 308.5 | 115 | 1769 | 86 | -391 | 100 | -451 |
| 311.6 | 48 | 124 | 46 | -76 | 47 | -77 |
| 321.3 | 0 | 211 | 42 | -94 | -3 | 6 |
| 324.5 | 1 | 25 | 7 | -14 | 2 | -4 |
| ε∞ | 3.127 | 3.005 | 3.137 | 0.050 | 0.149 | 0.045 |

Each line is a damped oscillator, which adds S/(ω₀² − ω² − iγω) to ε∞. A harmonic calculation gives no γ, so for drawing and tabulating the curves it is set to 3 cm⁻¹ plus 2% of ω₀, which is a setting and not a result. The peaks' heights rest on that, and their areas don't. With the complex index N = √ε, the reflectivity at normal incidence is |(N − 1)/(N + 1)|² and the absorption coefficient is 4πω Im N, with ω in cm⁻¹. Where a line is strong enough for its longitudinal frequency to lie well above it compared with the damping, the real part of the permittivity along its polarisation is negative over much of the range between the two, so light of that polarisation is strongly reflected there (a reststrahlen band), with a peak reflectivity that depends on the assumed damping. The permittivity has off-diagonal entries, which mix the polarisations, so these curves from its diagonal are approximate.

| cm⁻¹ | ε xx (real, imaginary) | ε yy (real, imaginary) | ε zz (real, imaginary) | Reflectivity along x, y, z (%) | Mean absorption (cm⁻¹) |
| --- | --- | --- | --- | --- | --- |
| 4 | 9.17, 0.05 | 9.55, 0.06 | 9.07, 0.04 | 25.4 26.1 25.1 | 0.409 |
| 8 | 9.32, 0.10 | 9.77, 0.14 | 9.19, 0.09 | 25.7 26.5 25.4 | 1.79 |
| 12 | 9.60, 0.18 | 10.19, 0.27 | 9.43, 0.15 | 26.2 27.4 25.9 | 4.78 |
| 16 | 10.09, 0.31 | 11.02, 0.58 | 9.83, 0.25 | 27.2 28.9 26.7 | 11.8 |
| 20 | 11.02, 0.69 | 12.79, 2.09 | 10.52, 0.56 | 28.9 32.1 28.0 | 40.4 |
| 24 | 11.89, 2.57 | 9.93, 4.45 | 10.89, 1.17 | 31.0 29.6 28.8 | 124 |
| 28 | 12.16, 4.54 | 9.72, 3.72 | 12.82, 2.03 | 32.7 28.5 32.1 | 177 |
| 32 | 6.84, 9.23 | 9.98, 6.78 | 10.62, 9.57 | 34.7 32.6 36.8 | 523 |
| 36 | 6.83, 2.82 | 10.12, 4.26 | 7.78, 3.04 | 22.3 29.7 24.4 | 259 |
| 40 | 7.59, 4.58 | 10.36, 10.68 | 10.21, 3.66 | 26.5 38.2 29.2 | 480 |
| 44 | 7.00, 5.03 | 2.49, 9.72 | 13.03, 6.27 | 26.5 37.6 35.2 | 680 |
| 48 | 7.88, 2.59 | 4.13, 4.81 | 5.07, 10.64 | 24.1 23.2 37.5 | 671 |
| 52 | 8.92, 3.56 | 2.46, 5.08 | 4.40, 6.17 | 27.1 24.5 27.3 | 677 |
| 56 | 11.45, 6.42 | 4.00, 4.05 | 6.43, 6.66 | 33.7 20.6 29.4 | 709 |
| 60 | 6.59, 11.16 | 3.58, 3.14 | 2.95, 7.35 | 38.1 17.0 31.4 | 1038 |
| 64 | 5.69, 8.26 | 5.70, 3.85 | 4.98, 5.02 | 32.6 22.2 24.4 | 875 |
| 68 | 5.07, 8.66 | 5.00, 4.80 | 4.68, 7.02 | 33.5 23.8 29.6 | 1119 |
| 72 | 3.90, 12.74 | 2.69, 5.40 | 4.70, 9.34 | 41.9 25.5 35.1 | 1556 |
| 76 | -5.00, 8.86 | 3.44, 3.91 | -2.82, 7.45 | 55.3 19.7 47.3 | 1915 |
| 80 | -3.17, 3.68 | 4.04, 4.09 | -1.44, 3.37 | 52.3 20.8 37.8 | 1516 |
| 84 | -1.48, 1.69 | 3.31, 6.38 | -0.34, 1.91 | 44.8 28.2 24.4 | 1346 |
| 88 | 0.04, 1.04 | 1.82, 4.33 | 0.72, 1.14 | 16.2 22.4 7.2 | 910 |
| 92 | 0.86, 0.90 | 3.18, 5.53 | 1.84, 1.07 | 4.5 25.6 5.2 | 801 |
| 96 | 1.43, 0.83 | 0.12, 4.74 | 2.51, 1.64 | 3.3 29.6 9.3 | 943 |
| 100 | 1.68, 0.83 | -0.88, 3.67 | 1.54, 1.83 | 3.8 33.0 9.5 | 1043 |
| 104 | 2.10, 0.95 | -0.47, 2.35 | 2.04, 1.27 | 5.4 26.7 6.6 | 847 |
| 108 | 1.68, 0.82 | -0.19, 1.05 | 1.41, 1.32 | 3.7 21.9 6.3 | 730 |
| 112 | 2.04, 0.34 | 0.68, 0.49 | 1.82, 0.46 | 3.4 2.7 2.8 | 267 |
| 116 | 2.40, 0.23 | 1.27, 0.32 | 2.28, 0.26 | 4.7 0.8 4.3 | 147 |
| 120 | 2.65, 0.17 | 1.70, 0.25 | 2.60, 0.19 | 5.8 1.9 5.5 | 103 |
| 124 | 2.88, 0.15 | 2.03, 0.21 | 2.86, 0.16 | 6.7 3.2 6.6 | 85.0 |
| 128 | 3.08, 0.15 | 2.31, 0.19 | 3.07, 0.16 | 7.5 4.3 7.5 | 78.9 |
| 132 | 3.26, 0.14 | 2.58, 0.19 | 3.25, 0.15 | 8.3 5.5 8.2 | 77.0 |
| 136 | 3.45, 0.16 | 2.86, 0.21 | 3.45, 0.16 | 9.0 6.6 9.0 | 83.2 |
| 140 | 3.67, 0.22 | 3.17, 0.30 | 3.67, 0.21 | 9.9 8.0 9.9 | 114 |
| 144 | 3.87, 0.39 | 3.51, 0.60 | 3.86, 0.35 | 10.8 9.6 10.7 | 209 |
| 148 | 4.03, 0.68 | 3.57, 0.98 | 4.05, 0.62 | 11.6 10.4 11.6 | 359 |
| 152 | 3.80, 1.14 | 3.73, 1.61 | 3.90, 1.00 | 11.5 12.4 11.6 | 604 |
| 156 | 3.16, 0.96 | 2.58, 2.78 | 3.36, 1.08 | 8.9 14.6 9.9 | 873 |
| 160 | 3.19, 0.67 | 1.36, 1.24 | 3.21, 0.65 | 8.5 5.8 8.5 | 574 |
| 164 | 3.23, 0.33 | 1.86, 0.50 | 3.33, 0.33 | 8.3 3.1 8.7 | 249 |
| 168 | 3.45, 0.20 | 2.18, 0.31 | 3.53, 0.22 | 9.1 3.9 9.4 | 154 |
| 172 | 3.63, 0.15 | 2.41, 0.19 | 3.70, 0.15 | 9.7 4.7 10.0 | 99.8 |
| 176 | 3.78, 0.14 | 2.60, 0.14 | 3.85, 0.14 | 10.3 5.5 10.6 | 84.3 |
| 180 | 3.90, 0.13 | 2.74, 0.12 | 3.98, 0.13 | 10.7 6.1 11.0 | 76.1 |
| 184 | 4.02, 0.12 | 2.86, 0.11 | 4.11, 0.12 | 11.2 6.6 11.5 | 71.5 |
| 188 | 4.15, 0.12 | 2.96, 0.09 | 4.24, 0.12 | 11.7 7.0 12.0 | 67.3 |
| 192 | 4.28, 0.13 | 3.06, 0.08 | 4.38, 0.13 | 12.2 7.4 12.5 | 69.1 |
| 196 | 4.43, 0.15 | 3.15, 0.08 | 4.52, 0.15 | 12.7 7.8 13.0 | 76.7 |
| 200 | 4.57, 0.20 | 3.24, 0.08 | 4.68, 0.18 | 13.2 8.2 13.5 | 93.7 |
| 204 | 4.67, 0.23 | 3.33, 0.08 | 4.83, 0.23 | 13.5 8.5 14.0 | 109 |
| 208 | 4.82, 0.22 | 3.42, 0.09 | 4.95, 0.25 | 14.0 8.9 14.5 | 115 |
| 212 | 5.02, 0.23 | 3.52, 0.11 | 5.15, 0.25 | 14.7 9.3 15.1 | 122 |
| 216 | 5.26, 0.27 | 3.59, 0.17 | 5.40, 0.28 | 15.5 9.6 15.9 | 149 |
| 220 | 5.52, 0.33 | 3.64, 0.15 | 5.69, 0.34 | 16.3 9.8 16.8 | 166 |
| 224 | 5.86, 0.40 | 3.76, 0.14 | 6.05, 0.43 | 17.3 10.2 17.9 | 192 |
| 228 | 6.30, 0.53 | 3.90, 0.15 | 6.52, 0.57 | 18.6 10.8 19.2 | 244 |
| 232 | 6.86, 0.77 | 4.06, 0.20 | 7.12, 0.82 | 20.2 11.4 20.9 | 338 |
| 236 | 7.58, 1.17 | 4.24, 0.27 | 7.89, 1.26 | 22.2 12.1 22.9 | 494 |
| 240 | 8.63, 1.91 | 4.49, 0.41 | 9.00, 2.06 | 24.9 13.0 25.8 | 764 |
| 244 | 9.77, 3.64 | 4.72, 0.71 | 10.24, 3.91 | 28.5 14.0 29.5 | 1366 |
| 248 | 11.06, 6.71 | 4.99, 1.17 | 11.63, 7.25 | 33.6 15.3 34.8 | 2335 |
| 252 | 7.64, 14.48 | 4.57, 2.40 | 7.90, 15.66 | 43.0 16.5 44.4 | 5097 |
| 256 | -2.73, 10.86 | 3.03, 1.85 | -3.38, 11.73 | 49.6 11.3 51.7 | 6372 |
| 260 | -2.23, 5.27 | 3.25, 0.95 | -2.88, 5.57 | 43.6 9.2 47.2 | 4784 |
| 264 | -1.43, 3.53 | 3.60, 0.70 | -1.89, 3.61 | 37.5 10.1 41.7 | 3902 |
| 268 | -0.53, 1.96 | 3.96, 0.54 | -0.86, 2.01 | 27.2 11.2 32.3 | 2806 |
| 272 | 0.61, 1.27 | 4.39, 0.54 | 0.33, 1.31 | 9.0 12.7 12.3 | 1678 |
| 276 | 1.56, 1.07 | 4.87, 0.65 | 1.31, 1.10 | 4.8 14.4 4.9 | 1157 |
| 280 | 2.39, 1.12 | 5.41, 0.91 | 2.12, 1.17 | 6.9 16.3 6.3 | 1100 |
| 284 | 3.24, 1.45 | 6.12, 1.35 | 2.86, 1.44 | 10.5 18.7 9.4 | 1281 |
| 288 | 4.09, 2.36 | 7.06, 2.30 | 3.65, 2.15 | 15.4 22.0 13.7 | 1849 |
| 292 | 4.59, 4.51 | 8.13, 4.41 | 4.25, 3.86 | 22.6 27.0 20.3 | 3146 |
| 296 | 1.30, 7.22 | 7.20, 9.25 | 2.03, 6.56 | 33.5 34.8 30.2 | 5947 |
| 300 | -1.86, 4.38 | -0.48, 10.47 | -1.46, 4.86 | 41.1 43.9 38.6 | 7501 |
| 304 | -1.50, 2.15 | -2.60, 5.31 | -1.58, 2.38 | 41.5 45.7 41.5 | 6351 |
| 308 | -0.76, 1.18 | -1.89, 3.13 | -0.85, 1.25 | 35.9 42.5 37.2 | 4892 |
| 312 | -0.18, 0.72 | -1.32, 1.79 | -0.24, 0.75 | 24.3 41.1 26.2 | 3566 |
| 316 | 0.26, 0.48 | -0.56, 1.03 | 0.22, 0.50 | 9.7 32.4 11.1 | 2266 |
| 320 | 0.60, 0.34 | 0.02, 0.71 | 0.56, 0.37 | 2.5 17.3 3.1 | 1387 |
| 324 | 0.86, 0.26 | 0.40, 0.51 | 0.82, 0.28 | 0.6 6.5 0.8 | 872 |
| 328 | 1.07, 0.21 | 0.71, 0.36 | 1.03, 0.22 | 0.3 1.7 0.3 | 567 |
| 332 | 1.24, 0.17 | 0.97, 0.27 | 1.21, 0.18 | 0.4 0.5 0.4 | 405 |
| 336 | 1.38, 0.14 | 1.17, 0.21 | 1.35, 0.15 | 0.7 0.4 0.7 | 310 |
| 340 | 1.51, 0.12 | 1.34, 0.17 | 1.48, 0.12 | 1.1 0.7 1.0 | 248 |
| 344 | 1.61, 0.11 | 1.48, 0.14 | 1.59, 0.11 | 1.5 1.0 1.4 | 205 |
| 348 | 1.70, 0.09 | 1.60, 0.12 | 1.68, 0.09 | 1.8 1.4 1.7 | 173 |
| 352 | 1.79, 0.08 | 1.70, 0.10 | 1.76, 0.08 | 2.1 1.8 2.0 | 149 |
| 356 | 1.86, 0.07 | 1.78, 0.09 | 1.84, 0.07 | 2.4 2.1 2.3 | 130 |
| 360 | 1.92, 0.07 | 1.86, 0.08 | 1.90, 0.07 | 2.6 2.4 2.6 | 115 |
| 364 | 1.98, 0.06 | 1.93, 0.07 | 1.96, 0.06 | 2.9 2.6 2.8 | 102 |
| 368 | 2.04, 0.05 | 1.98, 0.06 | 2.02, 0.05 | 3.1 2.9 3.0 | 92.1 |
| 372 | 2.08, 0.05 | 2.04, 0.06 | 2.07, 0.05 | 3.3 3.1 3.2 | 83.4 |
| 376 | 2.13, 0.04 | 2.09, 0.05 | 2.12, 0.05 | 3.5 3.3 3.4 | 76.0 |

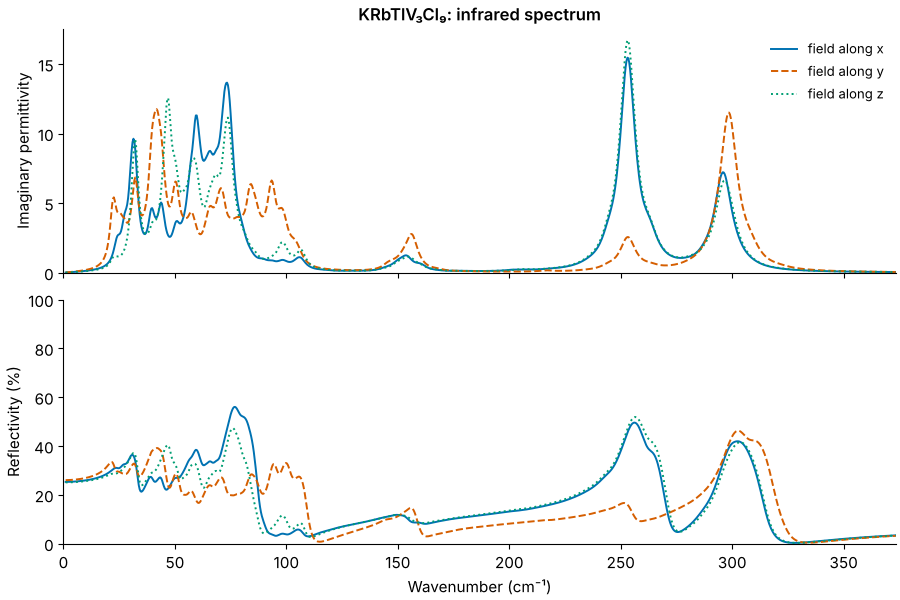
The imaginary permittivity (top) and the reflectivity at normal incidence (bottom) of ordering F1-1996 (P1), for light polarised along each Cartesian axis. Each line has an assumed width of 3 cm⁻¹ plus 2% of its frequency.

Without damping, the widest bands of negative permittivity are 302–315 cm⁻¹ along x; 309–319 cm⁻¹ along y; 299–315 cm⁻¹ along z.

#### Error bars

The whole strength is 1637 ± 1 km/mol per formula unit. Worked out again, it changes by 0.7 with the field's response from the other k-mesh.

The error bars are numerical, and rounded up. They leave out the functional's own error, which is usually the larger, and all effects of temperature.

### Ordering F1-975 (P1)

#### The lines

A vibration absorbs infrared light if it moves charge. Its dipole p is the sum over the atoms of the Born charge times the mass-weighted eigenvector over the root of the mass. The modes are from r²SCAN+rVV10 with a Hubbard U of 3.74 eV on V and the Born charges from HSE06, both in our DFT code. A line's strength, averaged over directions, is 974.88 |p|² in km/mol of cells, with p in e/√amu. For the strongest, at 254 cm⁻¹ (A), that is 974.88 × 0.94216 = 918.5 km/mol, or 229.6 for each of the cell's 4 formula units.

The log of the vibrations tells of the spins and the U.

| cm⁻¹ | µm | Symmetry | Strength (km/mol per formula unit) | Share of all (%) | Share along x, y, z (%) | Kinetic energy and motion |
| --- | --- | --- | --- | --- | --- | --- |
| 23.1 | 432.3 | A | 3.53 | 0.2 | 23 60 18 | Tl 88% |
| 23.8 | 419.3 | A | 0.310 | 0.0 | 75 5 20 | Tl 82%, Cl 16% |
| 24.6 | 407.2 | A | 0.419 | 0.0 | 94 1 5 | Tl 56%, Cl 42% |
| 25.5 | 392.4 | A | 0.0953 | 0.0 | 4 4 92 | Tl 57%, Cl 41% |
| 27.2 | 367.3 | A | 3.18 | 0.2 | 19 77 4 | Tl 83% |
| 29.5 | 338.8 | A | 1.85 | 0.1 | 31 58 11 | Tl 82% |
| 30.3 | 329.6 | A | 2.44 | 0.1 | 57 1 42 | Tl 87% |
| 32.0 | 312.9 | A | 1.04 | 0.1 | 1 88 11 | Tl 84% |
| 32.5 | 308.1 | A | 18.0 | 1.1 | 57 0 43 | Tl 71%, Cl 16% |
| 36.1 | 277.3 | A | 0.849 | 0.1 | 21 64 15 | Tl 34%, Rb 33%, Cl 21% |
| 36.7 | 272.3 | A | 1.83 | 0.1 | 17 52 31 | Tl 72% |
| 38.5 | 259.8 | A | 6.10 | 0.4 | 2 76 22 | Tl 51%, Cl 20% |
| 39.8 | 251.3 | A | 2.30 | 0.1 | 1 81 17 | Cl 35%, Rb 34%, V 17% |
| 40.7 | 245.5 | A | 2.74 | 0.2 | 29 71 0 | Tl 56%, Cl 19% |
| 41.5 | 240.8 | A | 3.29 | 0.2 | 54 23 22 | Cl 31%, Tl 28%, Rb 21% |
| 43.0 | 232.4 | A | 6.03 | 0.4 | 4 0 96 | Rb 39%, Cl 31% |
| 44.7 | 223.7 | A | 15.2 | 0.9 | 14 52 34 | Tl 49%, Cl 27% |
| 45.7 | 218.6 | A | 6.99 | 0.4 | 10 83 7 | Rb 46%, Cl 20% |
| 47.1 | 212.4 | A | 5.68 | 0.3 | 29 0 71 | Rb 29%, Cl 28%, Tl 26% |
| 49.0 | 203.9 | A | 3.98 | 0.2 | 37 62 0 | Cl 29%, Rb 22%, Tl 21% |
| 50.7 | 197.2 | A | 2.11 | 0.1 | 64 25 11 | Cl 67%, Rb 20% |
| 51.5 | 194.2 | A | 3.57 | 0.2 | 12 25 64 | K 32%, Rb 28%, Cl 26% |
| 52.3 | 191.2 | A | 1.79 | 0.1 | 4 25 72 | Cl 36%, K 29%, Rb 26% |
| 55.6 | 179.8 | A | 13.2 | 0.8 | 61 10 29 | K 44%, Rb 21%, Cl 21% |
| 56.3 | 177.7 | A | 3.14 | 0.2 | 2 64 33 | Cl 38%, Rb 29%, K 19% |
| 57.1 | 175.3 | A | 6.47 | 0.4 | 0 39 61 | Cl 48%, Rb 21%, K 18% |
| 59.0 | 169.6 | A | 2.22 | 0.1 | 87 3 10 | K 38%, Cl 33%, Rb 19% |
| 60.2 | 166.2 | A | 19.1 | 1.2 | 47 49 4 | Cl 36%, Rb 32%, K 16% |
| 61.8 | 161.9 | A | 14.8 | 0.9 | 18 69 13 | Cl 41%, K 35% |
| 62.5 | 160.0 | A | 13.5 | 0.8 | 44 22 34 | Cl 36%, K 32%, Rb 19% |
| 64.3 | 155.6 | A | 6.10 | 0.4 | 4 61 35 | Cl 66%, Rb 18% |
| 65.3 | 153.1 | A | 6.03 | 0.4 | 16 8 75 | Cl 45%, Rb 28%, V 15% |
| 66.2 | 151.0 | A | 6.62 | 0.4 | 86 12 2 | Cl 42%, Rb 27%, K 24% |
| 67.0 | 149.2 | A | 0.880 | 0.1 | 2 72 26 | Cl 61%, Rb 22% |
| 67.9 | 147.3 | A | 9.93 | 0.6 | 36 1 63 | Cl 45%, Rb 35% |
| 68.6 | 145.7 | A | 8.34 | 0.5 | 54 0 45 | Rb 38%, Cl 36%, K 19% |
| 69.3 | 144.4 | A | 1.58 | 0.1 | 1 84 16 | Cl 34%, Rb 34%, K 26% |
| 70.8 | 141.2 | A | 2.21 | 0.1 | 0 25 75 | Cl 40%, K 36% |
| 72.2 | 138.5 | A | 6.51 | 0.4 | 28 63 9 | Cl 43%, Rb 41% |
| 73.8 | 135.6 | A | 9.55 | 0.6 | 52 5 43 | Cl 36%, K 34%, Rb 23% |
| 74.5 | 134.3 | A | 24.6 | 1.5 | 59 12 30 | K 48%, Rb 24%, Cl 21% |
| 76.6 | 130.6 | A | 18.7 | 1.1 | 57 7 37 | Cl 35%, K 32%, Rb 23% |
| 77.1 | 129.7 | A | 11.1 | 0.7 | 53 26 20 | Cl 43%, V 20%, K 19% |
| 78.9 | 126.8 | A | 2.75 | 0.2 | 9 75 16 | Cl 36%, Rb 28%, K 25% |
| 79.2 | 126.3 | A | 2.79 | 0.2 | 16 54 30 | K 38%, Cl 30%, Rb 23% |
| 79.7 | 125.4 | A | 0.226 | 0.0 | 77 4 19 | K 46%, Cl 24%, Rb 22% |
| 82.2 | 121.6 | A | 2.70 | 0.2 | 41 0 59 | Cl 36%, Rb 32%, K 22% |
| 82.9 | 120.6 | A | 1.08 | 0.1 | 6 32 62 | Cl 42%, Rb 30%, K 16% |
| 83.3 | 120.0 | A | 19.6 | 1.2 | 4 81 14 | Cl 41%, Rb 40% |
| 86.3 | 115.9 | A | 6.89 | 0.4 | 4 70 26 | Cl 63%, V 18% |
| 87.8 | 113.9 | A | 0.461 | 0.0 | 21 76 3 | Cl 69%, V 19% |
| 88.5 | 113.0 | A | 0.221 | 0.0 | 64 10 26 | Cl 63%, V 20% |
| 88.9 | 112.4 | A | 1.76 | 0.1 | 17 82 1 | Cl 74%, V 18% |
| 91.2 | 109.7 | A | 0.0755 | 0.0 | 4 41 54 | Cl 54%, V 18%, K 15% |
| 91.9 | 108.8 | A | 3.38 | 0.2 | 2 94 4 | Cl 52%, V 19%, K 17% |
| 92.8 | 107.7 | A | 6.93 | 0.4 | 2 95 3 | Cl 52%, K 24%, V 16% |
| 93.6 | 106.9 | A | 0.0668 | 0.0 | 16 75 9 | Cl 71%, V 20% |
| 94.5 | 105.9 | A | 0.812 | 0.0 | 17 83 0 | Cl 69%, V 19% |
| 95.0 | 105.3 | A | 2.30 | 0.1 | 6 70 23 | Cl 64%, V 19% |
| 95.3 | 104.9 | A | 2.06 | 0.1 | 4 71 24 | Cl 58%, V 21% |
| 96.2 | 104.0 | A | 1.31 | 0.1 | 8 59 32 | Cl 67%, V 18% |
| 97.6 | 102.4 | A | 5.39 | 0.3 | 4 62 34 | Cl 56%, V 19%, K 17% |
| 99.0 | 101.0 | A | 1.84 | 0.1 | 44 6 51 | Cl 95% |
| 100.1 | 99.9 | A | 1.47 | 0.1 | 30 38 32 | Cl 85% |
| 101.1 | 98.9 | A | 0.685 | 0.0 | 25 6 69 | Cl 91% |
| 102.4 | 97.7 | A | 0.158 | 0.0 | 59 35 6 | Cl 65%, K 29% |
| 102.7 | 97.4 | A | 0.198 | 0.0 | 0 98 2 | Cl 89% |
| 105.3 | 94.9 | A | 8.18 | 0.5 | 34 17 49 | K 57%, Cl 33% |
| 106.4 | 94.0 | A | 12.5 | 0.8 | 23 26 51 | K 66%, Cl 24% |
| 107.9 | 92.7 | A | 8.86 | 0.5 | 14 38 47 | K 50%, Cl 38% |
| 110.5 | 90.5 | A | 0.0835 | 0.0 | 2 21 78 | Cl 98% |
| 116.5 | 85.8 | A | 0.0694 | 0.0 | 31 1 68 | Cl 92% |
| 117.4 | 85.2 | A | 0.157 | 0.0 | 76 18 6 | Cl 95% |
| 122.6 | 81.6 | A | 0.0704 | 0.0 | 70 4 26 | Cl 89% |
| 126.4 | 79.1 | A | 0.0045 | 0.0 | 62 1 37 | Cl 61%, V 39% |
| 129.0 | 77.5 | A | 0.198 | 0.0 | 39 4 57 | Cl 73%, V 26% |
| 129.3 | 77.4 | A | 0.0043 | 0.0 | 74 13 13 | Cl 68%, V 32% |
| 132.3 | 75.6 | A | 0.137 | 0.0 | 43 24 32 | Cl 64%, V 35% |
| 138.0 | 72.5 | A | 0.0512 | 0.0 | 57 0 43 | Cl 83%, V 17% |
| 143.3 | 69.8 | A | 1.56 | 0.1 | 41 3 56 | Cl 83%, V 16% |
| 145.3 | 68.8 | A | 0.407 | 0.0 | 45 48 8 | Cl 79%, V 20% |
| 145.7 | 68.6 | A | 0.509 | 0.0 | 2 92 7 | Cl 80%, V 19% |
| 146.4 | 68.3 | A | 2.00 | 0.1 | 25 42 34 | Cl 80%, V 19% |
| 147.5 | 67.8 | A | 0.417 | 0.0 | 8 65 27 | Cl 81%, V 19% |
| 148.3 | 67.5 | A | 1.08 | 0.1 | 56 1 43 | Cl 81%, V 19% |
| 148.5 | 67.4 | A | 1.19 | 0.1 | 37 9 55 | Cl 80%, V 19% |
| 150.1 | 66.6 | A | 1.70 | 0.1 | 62 13 24 | Cl 81%, V 18% |
| 150.3 | 66.5 | A | 0.523 | 0.0 | 8 91 0 | Cl 80%, V 19% |
| 150.7 | 66.3 | A | 0.765 | 0.0 | 37 0 63 | Cl 79%, V 20% |
| 151.0 | 66.2 | A | 1.23 | 0.1 | 60 17 22 | Cl 81%, V 18% |
| 152.4 | 65.6 | A | 1.38 | 0.1 | 53 3 45 | Cl 78%, V 21% |
| 153.0 | 65.4 | A | 0.999 | 0.1 | 52 1 48 | Cl 77%, V 22% |
| 153.6 | 65.1 | A | 3.11 | 0.2 | 35 60 5 | Cl 79%, V 20% |
| 153.9 | 65.0 | A | 5.89 | 0.4 | 53 11 36 | Cl 83%, V 16% |
| 154.2 | 64.9 | A | 0.165 | 0.0 | 7 32 62 | Cl 80%, V 20% |
| 154.6 | 64.7 | A | 1.69 | 0.1 | 34 5 61 | Cl 81%, V 19% |
| 155.0 | 64.5 | A | 0.851 | 0.1 | 57 3 40 | Cl 79%, V 20% |
| 156.2 | 64.0 | A | 21.2 | 1.3 | 0 88 12 | Cl 87% |
| 158.3 | 63.2 | A | 0.0748 | 0.0 | 1 90 10 | Cl 80%, V 19% |
| 158.9 | 62.9 | A | 1.31 | 0.1 | 43 42 16 | Cl 83%, V 16% |
| 159.8 | 62.6 | A | 0.0938 | 0.0 | 43 21 36 | Cl 78%, V 21% |
| 159.9 | 62.5 | A | 0.183 | 0.0 | 71 7 21 | Cl 82%, V 17% |
| 160.5 | 62.3 | A | 3.85 | 0.2 | 56 2 42 | Cl 96% |
| 160.7 | 62.2 | A | 0.0406 | 0.0 | 1 91 8 | Cl 87% |
| 161.9 | 61.8 | A | 0 | 0.0 | 32 28 40 | Cl 97% |
| 167.4 | 59.7 | A | 0.919 | 0.1 | 0 82 17 | Cl 96% |
| 168.6 | 59.3 | A | 0.0430 | 0.0 | 2 93 5 | Cl 99% |
| 176.4 | 56.7 | A | 0.117 | 0.0 | 51 22 28 | Cl 96% |
| 176.6 | 56.6 | A | 0.267 | 0.0 | 43 19 38 | Cl 95%; stretches V–Cl |
| 177.7 | 56.3 | A | 0.202 | 0.0 | 65 3 31 | Cl 95% |
| 178.2 | 56.1 | A | 0.0393 | 0.0 | 66 34 0 | Cl 95% |
| 182.0 | 54.9 | A | 0.0762 | 0.0 | 19 0 81 | Cl 94%; stretches V–Cl |
| 182.2 | 54.9 | A | 0.0822 | 0.0 | 3 15 82 | Cl 93%; stretches V–Cl |
| 182.9 | 54.7 | A | 0.107 | 0.0 | 56 10 34 | Cl 93%; stretches V–Cl |
| 183.4 | 54.5 | A | 0.0594 | 0.0 | 14 58 28 | Cl 93%; stretches V–Cl |
| 187.5 | 53.3 | A | 0.0246 | 0.0 | 14 42 44 | Cl 65%, V 34% |
| 195.0 | 51.3 | A | 0.0533 | 0.0 | 0 88 12 | Cl 60%, V 40% |
| 200.0 | 50.0 | A | 0.291 | 0.0 | 49 26 25 | Cl 88%; stretches V–Cl |
| 201.1 | 49.7 | A | 0.264 | 0.0 | 48 36 15 | Cl 90%; stretches V–Cl |
| 201.6 | 49.6 | A | 0.0162 | 0.0 | 33 26 41 | Cl 91%; stretches V–Cl |
| 202.3 | 49.4 | A | 0.103 | 0.0 | 0 64 36 | Cl 88%; stretches V–Cl |
| 205.9 | 48.6 | A | 0.231 | 0.0 | 61 17 22 | Cl 89%; stretches V–Cl |
| 206.1 | 48.5 | A | 0.0343 | 0.0 | 83 16 0 | Cl 89%; stretches V–Cl |
| 207.4 | 48.2 | A | 0.367 | 0.0 | 4 3 93 | Cl 88%; stretches V–Cl |
| 207.7 | 48.1 | A | 0.0572 | 0.0 | 42 0 58 | Cl 88%; stretches V–Cl |
| 213.3 | 46.9 | A | 0.0240 | 0.0 | 78 17 5 | Cl 99%; stretches V–Cl |
| 215.6 | 46.4 | A | 0.435 | 0.0 | 0 14 86 | Cl 99%; stretches V–Cl |
| 215.8 | 46.3 | A | 0.559 | 0.0 | 83 5 12 | Cl 98%; stretches V–Cl |
| 216.7 | 46.1 | A | 1.00 | 0.1 | 9 55 36 | Cl 99% |
| 219.5 | 45.6 | A | 0.737 | 0.0 | 19 17 64 | Cl 99%; stretches V–Cl |
| 232.6 | 43.0 | A | 0.0943 | 0.0 | 6 76 18 | Cl 92% |
| 233.3 | 42.9 | A | 0.139 | 0.0 | 66 17 18 | Cl 92% |
| 234.1 | 42.7 | A | 0.151 | 0.0 | 14 24 62 | Cl 91% |
| 234.9 | 42.6 | A | 0.0128 | 0.0 | 1 30 69 | Cl 90%; stretches V–Cl |
| 236.2 | 42.3 | A | 2.53 | 0.2 | 40 13 46 | Cl 90%; stretches V–Cl |
| 238.2 | 42.0 | A | 0.291 | 0.0 | 56 8 37 | V 59%, Cl 41%; stretches V–Cl |
| 238.5 | 41.9 | A | 0.0413 | 0.0 | 5 14 81 | V 59%, Cl 41%; stretches V–Cl |
| 242.3 | 41.3 | A | 0.212 | 0.0 | 5 46 49 | V 57%, Cl 43%; stretches V–Cl |
| 244.6 | 40.9 | A | 34.0 | 2.1 | 45 9 46 | Cl 53%, V 47%; stretches V–Cl |
| 251.2 | 39.8 | A | 0.576 | 0.0 | 15 51 34 | Cl 91%; stretches V–Cl |
| 252.0 | 39.7 | A | 127 | 7.8 | 47 5 48 | Cl 78%, V 22%; stretches V–Cl |
| 253.5 | 39.5 | A | 60.5 | 3.7 | 46 9 45 | Cl 76%, V 24%; stretches V–Cl |
| 253.6 | 39.4 | A | 230 | 14.0 | 44 8 48 | Cl 57%, V 43%; stretches V–Cl |
| 254.0 | 39.4 | A | 120 | 7.3 | 43 6 51 | Cl 64%, V 36%; stretches V–Cl |
| 255.1 | 39.2 | A | 0.0673 | 0.0 | 0 97 3 | Cl 76%, V 23%; stretches V–Cl |
| 260.2 | 38.4 | A | 3.76 | 0.2 | 60 1 39 | Cl 66%, V 34%; stretches V–Cl |
| 260.8 | 38.3 | A | 2.81 | 0.2 | 40 7 53 | Cl 51%, V 49%; stretches V–Cl |
| 261.1 | 38.3 | A | 0.909 | 0.1 | 60 7 32 | Cl 64%, V 36%; stretches V–Cl |
| 261.5 | 38.2 | A | 1.74 | 0.1 | 60 1 39 | Cl 53%, V 47%; stretches V–Cl |
| 263.6 | 37.9 | A | 37.3 | 2.3 | 47 8 46 | Cl 62%, V 38%; stretches V–Cl |
| 265.3 | 37.7 | A | 0.784 | 0.0 | 45 6 50 | Cl 52%, V 48%; stretches V–Cl |
| 265.7 | 37.6 | A | 0.425 | 0.0 | 50 4 46 | Cl 52%, V 48%; stretches V–Cl |
| 266.4 | 37.5 | A | 0.535 | 0.0 | 21 12 66 | Cl 53%, V 47%; stretches V–Cl |
| 267.1 | 37.4 | A | 0.852 | 0.1 | 30 6 64 | Cl 53%, V 47%; stretches V–Cl |
| 270.1 | 37.0 | A | 0.247 | 0.0 | 44 1 54 | Cl 96%; stretches V–Cl |
| 277.4 | 36.0 | A | 1.95 | 0.1 | 6 93 2 | V 58%, Cl 41%; stretches V–Cl |
| 278.6 | 35.9 | A | 2.65 | 0.2 | 5 94 1 | V 57%, Cl 43%; stretches V–Cl |
| 280.6 | 35.6 | A | 0.370 | 0.0 | 61 1 39 | V 57%, Cl 43%; stretches V–Cl |
| 281.3 | 35.5 | A | 3.20 | 0.2 | 2 3 94 | V 57%, Cl 43%; stretches V–Cl |
| 287.9 | 34.7 | A | 3.12 | 0.2 | 56 0 44 | V 53%, Cl 47%; stretches V–Cl |
| 288.4 | 34.7 | A | 3.15 | 0.2 | 42 1 58 | V 53%, Cl 46%; stretches V–Cl |
| 291.1 | 34.3 | A | 1.61 | 0.1 | 36 45 19 | V 50%, Cl 49%; stretches V–Cl |
| 291.6 | 34.3 | A | 8.54 | 0.5 | 25 25 49 | V 51%, Cl 49%; stretches V–Cl |
| 295.4 | 33.9 | A | 151 | 9.2 | 55 11 34 | V 55%, Cl 45%; stretches V–Cl |
| 296.2 | 33.8 | A | 105 | 6.4 | 55 2 42 | V 55%, Cl 45%; stretches V–Cl |
| 298.1 | 33.5 | A | 171 | 10.4 | 1 93 6 | V 53%, Cl 47%; stretches V–Cl |
| 299.2 | 33.4 | A | 44.2 | 2.7 | 1 79 20 | V 55%, Cl 45%; stretches V–Cl |
| 300.1 | 33.3 | A | 9.14 | 0.6 | 18 36 46 | V 54%, Cl 46%; stretches V–Cl |
| 300.5 | 33.3 | A | 5.76 | 0.4 | 0 94 6 | V 53%, Cl 47%; stretches V–Cl |
| 301.6 | 33.2 | A | 46.7 | 2.9 | 10 53 36 | V 53%, Cl 46%; stretches V–Cl |
| 304.8 | 32.8 | A | 5.45 | 0.3 | 3 65 31 | V 57%, Cl 43%; stretches V–Cl |
| 305.1 | 32.8 | A | 2.29 | 0.1 | 49 47 4 | V 57%, Cl 43%; stretches V–Cl |
| 308.0 | 32.5 | A | 0.423 | 0.0 | 0 0 99 | V 56%, Cl 43%; stretches V–Cl |
| 308.6 | 32.4 | A | 10.2 | 0.6 | 9 87 4 | V 58%, Cl 42%; stretches V–Cl |
| 311.8 | 32.1 | A | 3.83 | 0.2 | 3 89 9 | V 60%, Cl 39%; stretches V–Cl |
| 321.3 | 31.1 | A | 1.98 | 0.1 | 0 84 16 | V 59%, Cl 41%; stretches V–Cl |
| 324.5 | 30.8 | A | 0.0748 | 0.0 | 3 93 3 | V 50%, Cl 50%; stretches V–Cl |

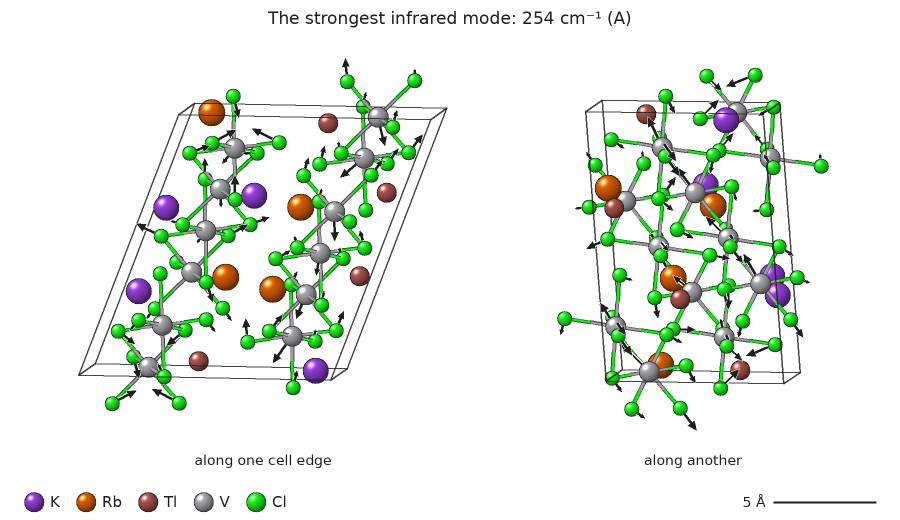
The strongest infrared mode of ordering F1-975 (P1), at 254 cm⁻¹ (A). Its kinetic energy and motion: Cl 57%, V 43%; stretches V–Cl. The arrows give the atoms' displacements, much enlarged and seen along two edges of the cell. Those under 15% of the largest are left out.

#### The spectrum

A line's oscillator tensor is S(αβ) = 4π(e²/4πε₀) p(α) p(β)/V, with e²/4πε₀ = 14.400 eV Å and V = 1532.90 Å³, times 521.47² to put it in cm⁻². With ε∞, from the permittivity's run, in the last row:

| cm⁻¹ | S xx | yy | zz | yz | xz | xy |
| --- | --- | --- | --- | --- | --- | --- |
| 23.1 | 106 | 277 | 82 | -150 | 93 | -172 |
| 23.8 | 31 | 2 | 8 | -4 | 16 | -8 |
| 24.6 | 52 | 0 | 3 | 1 | -12 | -4 |
| 25.5 | 0 | 1 | 12 | -2 | -2 | 1 |
| 27.2 | 78 | 322 | 18 | -76 | -38 | 159 |
| 29.5 | 75 | 141 | 27 | -62 | 45 | -103 |
| 30.3 | 184 | 3 | 134 | -20 | -157 | 23 |
| 32.0 | 1 | 120 | 15 | -43 | 5 | -13 |
| 32.5 | 1341 | 1 | 1024 | -32 | -1172 | 37 |
| 36.1 | 24 | 71 | 17 | 35 | 20 | 41 |
| 36.7 | 41 | 124 | 75 | 97 | 56 | 71 |
| 38.5 | 19 | 608 | 176 | 327 | 58 | 109 |
| 39.8 | 4 | 247 | 53 | 114 | -15 | -32 |
| 40.7 | 104 | 257 | 0 | -5 | -3 | 163 |
| 41.5 | 236 | 101 | 97 | -99 | -151 | 154 |
| 43.0 | 30 | 4 | 761 | -52 | 150 | -10 |
| 44.7 | 280 | 1037 | 679 | -839 | 436 | -539 |
| 45.7 | 92 | 768 | 61 | -216 | 75 | -266 |
| 47.1 | 218 | 0 | 530 | -7 | 340 | -4 |
| 49.0 | 197 | 326 | 2 | 28 | -22 | -253 |
| 50.7 | 179 | 69 | 31 | 46 | -74 | -111 |
| 51.5 | 55 | 116 | 299 | -186 | 129 | -80 |
| 52.3 | 9 | 58 | 168 | -99 | -38 | 23 |
| 55.6 | 1065 | 173 | 499 | -294 | 729 | -429 |
| 56.3 | 10 | 266 | 137 | 191 | -37 | -52 |
| 57.1 | 0 | 336 | 516 | 416 | 11 | 9 |
| 59.0 | 255 | 8 | 29 | 15 | 85 | 46 |
| 60.2 | 1190 | 1241 | 90 | -335 | -328 | 1215 |
| 61.8 | 357 | 1336 | 251 | 579 | 299 | 690 |
| 62.5 | 779 | 385 | 611 | 485 | 690 | 547 |
| 64.3 | 32 | 491 | 280 | 371 | -95 | -125 |
| 65.3 | 131 | 67 | 597 | 199 | -279 | -93 |
| 66.2 | 747 | 103 | 21 | 46 | 125 | 278 |
| 67.0 | 2 | 83 | 31 | -51 | 8 | -13 |
| 67.9 | 476 | 10 | 822 | 91 | -626 | -69 |
| 68.6 | 597 | 4 | 497 | 45 | -545 | -50 |
| 69.3 | 1 | 174 | 32 | 75 | 7 | 15 |
| 70.8 | 1 | 73 | 217 | 126 | -15 | -9 |
| 72.2 | 240 | 541 | 77 | 204 | -136 | -360 |
| 73.8 | 654 | 67 | 537 | -190 | -593 | 210 |
| 74.5 | 1902 | 379 | 964 | 604 | -1354 | -849 |
| 76.6 | 1396 | 167 | 899 | 388 | -1120 | -483 |
| 77.1 | 783 | 387 | 296 | 338 | -481 | -550 |
| 78.9 | 31 | 273 | 58 | -125 | -42 | 92 |
| 79.2 | 59 | 200 | 109 | 148 | -80 | -108 |
| 79.7 | 23 | 1 | 6 | 3 | -11 | -5 |
| 82.2 | 146 | 1 | 208 | 14 | -174 | -11 |
| 82.9 | 9 | 45 | 88 | 63 | -28 | -20 |
| 83.3 | 113 | 2100 | 371 | -883 | -205 | 488 |
| 86.3 | 38 | 637 | 233 | -385 | -94 | 155 |
| 87.8 | 13 | 46 | 2 | 9 | -5 | -24 |
| 88.5 | 19 | 3 | 8 | 5 | 12 | 7 |
| 88.9 | 40 | 190 | 2 | -19 | 9 | -87 |
| 91.2 | 0 | 4 | 5 | 5 | 2 | 1 |
| 91.9 | 9 | 421 | 16 | -82 | -12 | 62 |
| 92.8 | 16 | 870 | 26 | -151 | -21 | 119 |
| 93.6 | 1 | 7 | 1 | 2 | 1 | 3 |
| 94.5 | 18 | 88 | 0 | -1 | 0 | 40 |
| 95.0 | 20 | 213 | 71 | -123 | 37 | -64 |
| 95.3 | 12 | 193 | 66 | 113 | 28 | 49 |
| 96.2 | 14 | 102 | 55 | -75 | -28 | 38 |
| 97.6 | 28 | 437 | 244 | -327 | 83 | -112 |
| 99.0 | 106 | 13 | 123 | 41 | -114 | -38 |
| 100.1 | 58 | 74 | 61 | -68 | 60 | -66 |
| 101.1 | 23 | 5 | 62 | -18 | -38 | 11 |
| 102.4 | 12 | 7 | 1 | -3 | -4 | 9 |
| 102.7 | 0 | 26 | 0 | -3 | 0 | 0 |
| 105.3 | 362 | 187 | 529 | -314 | 438 | -260 |
| 106.4 | 373 | 434 | 840 | -604 | 560 | -402 |
| 107.9 | 167 | 448 | 552 | -497 | 304 | -274 |
| 110.5 | 0 | 2 | 9 | -4 | 1 | -1 |
| 116.5 | 3 | 0 | 6 | -1 | -4 | 0 |
| 117.4 | 16 | 4 | 1 | 2 | -4 | -8 |
| 122.6 | 6 | 0 | 2 | 1 | 4 | 2 |
| 126.4 | 0 | 0 | 0 | 0 | 0 | 0 |
| 129.0 | 10 | 1 | 15 | -4 | 12 | -3 |
| 129.3 | 0 | 0 | 0 | 0 | 0 | 0 |
| 132.3 | 8 | 4 | 6 | 5 | 7 | 6 |
| 138.0 | 4 | 0 | 3 | 0 | 3 | 0 |
| 143.3 | 84 | 7 | 115 | 28 | -98 | -24 |
| 145.3 | 24 | 26 | 4 | 10 | -10 | -25 |
| 145.7 | 1 | 61 | 5 | -17 | 2 | -8 |
| 146.4 | 65 | 110 | 89 | -99 | -76 | 85 |
| 147.5 | 4 | 36 | 15 | -23 | 8 | -12 |
| 148.3 | 80 | 1 | 61 | 9 | -70 | -11 |
| 148.5 | 57 | 14 | 85 | -34 | -70 | 28 |
| 150.1 | 139 | 29 | 55 | 40 | -87 | -64 |
| 150.3 | 6 | 63 | 0 | -3 | 1 | -19 |
| 150.7 | 37 | 0 | 63 | 3 | -49 | -2 |
| 151.0 | 98 | 28 | 36 | 32 | -60 | -53 |
| 152.4 | 95 | 5 | 81 | 20 | -88 | -21 |
| 153.0 | 68 | 1 | 63 | -7 | -65 | 7 |
| 153.6 | 145 | 246 | 19 | 68 | -52 | -189 |
| 153.9 | 410 | 88 | 277 | 156 | -337 | -190 |
| 154.2 | 1 | 7 | 13 | -10 | 4 | -3 |
| 154.6 | 76 | 11 | 136 | -39 | -102 | 29 |
| 155.0 | 64 | 3 | 45 | -12 | -54 | 14 |
| 156.2 | 4 | 2446 | 342 | -915 | -36 | 96 |
| 158.3 | 0 | 9 | 1 | -3 | 0 | -1 |
| 158.9 | 73 | 72 | 27 | 44 | -45 | -72 |
| 159.8 | 5 | 3 | 4 | 3 | -5 | -4 |
| 159.9 | 17 | 2 | 5 | 3 | -9 | -6 |
| 160.5 | 282 | 11 | 214 | 49 | -246 | -57 |
| 160.7 | 0 | 5 | 0 | -1 | 0 | 0 |
| 161.9 | 0 | 0 | 0 | 0 | 0 | 0 |
| 167.4 | 0 | 100 | 21 | -46 | 3 | -6 |
| 168.6 | 0 | 5 | 0 | -1 | 0 | 1 |
| 176.4 | 8 | 3 | 4 | 4 | 6 | 5 |
| 176.6 | 15 | 7 | 13 | 9 | 14 | 10 |
| 177.7 | 17 | 1 | 8 | -3 | 12 | -4 |
| 178.2 | 3 | 2 | 0 | 0 | 0 | 2 |
| 182.0 | 2 | 0 | 8 | 0 | 4 | 0 |
| 182.2 | 0 | 2 | 9 | 4 | -2 | -1 |
| 182.9 | 8 | 1 | 5 | 3 | 6 | 3 |
| 183.4 | 1 | 5 | 2 | 3 | 2 | 2 |
| 187.5 | 0 | 1 | 1 | -1 | 1 | -1 |
| 195.0 | 0 | 6 | 1 | -2 | 0 | 0 |
| 200.0 | 19 | 10 | 10 | 10 | 14 | 14 |
| 201.1 | 17 | 13 | 5 | 8 | 9 | 15 |
| 201.6 | 1 | 1 | 1 | 1 | -1 | -1 |
| 202.3 | 0 | 9 | 5 | 7 | 0 | -1 |
| 205.9 | 19 | 5 | 7 | -6 | 11 | -10 |
| 206.1 | 4 | 1 | 0 | 0 | 0 | -2 |
| 207.4 | 2 | 1 | 45 | 8 | 10 | 2 |
| 207.7 | 3 | 0 | 4 | 0 | 4 | 0 |
| 213.3 | 2 | 1 | 0 | 0 | -1 | -1 |
| 215.6 | 0 | 8 | 49 | 20 | 3 | 1 |
| 215.8 | 61 | 4 | 9 | 6 | 23 | 15 |
| 216.7 | 11 | 73 | 48 | -59 | 23 | -29 |
| 219.5 | 18 | 17 | 62 | -32 | 34 | -18 |
| 232.6 | 1 | 9 | 2 | 5 | -1 | -3 |
| 233.3 | 12 | 3 | 3 | 3 | -6 | -6 |
| 234.1 | 3 | 5 | 12 | 8 | 6 | 4 |
| 234.9 | 0 | 1 | 1 | 1 | 0 | 0 |
| 236.2 | 135 | 44 | 154 | 83 | 144 | 78 |
| 238.2 | 21 | 3 | 14 | 6 | -17 | -8 |
| 238.5 | 0 | 1 | 4 | 2 | -1 | 0 |
| 242.3 | 1 | 13 | 14 | -13 | 4 | -4 |
| 244.6 | 2015 | 385 | 2074 | 893 | 2045 | 880 |
| 251.2 | 12 | 39 | 26 | 31 | 17 | 21 |
| 252.0 | 7846 | 922 | 8018 | 2720 | 7932 | 2690 |
| 253.5 | 3655 | 750 | 3557 | 1633 | 3606 | 1656 |
| 253.6 | 13291 | 2448 | 14504 | 5959 | 13884 | 5705 |
| 254.0 | 6793 | 977 | 7983 | 2792 | 7364 | 2576 |
| 255.1 | 0 | 9 | 0 | 1 | 0 | 0 |
| 260.2 | 299 | 3 | 193 | 23 | 240 | 29 |
| 260.8 | 148 | 25 | 197 | 70 | 171 | 61 |
| 261.1 | 72 | 9 | 39 | 18 | 53 | 25 |
| 261.5 | 138 | 1 | 90 | 11 | 111 | 14 |
| 263.6 | 2291 | 370 | 2252 | 913 | 2271 | 921 |
| 265.3 | 46 | 6 | 51 | 18 | 49 | 17 |
| 265.7 | 28 | 2 | 26 | 7 | 27 | 8 |
| 266.4 | 15 | 9 | 47 | -20 | 26 | -11 |
| 267.1 | 33 | 7 | 72 | 22 | 49 | 15 |
| 270.1 | 14 | 0 | 18 | 3 | 16 | 2 |
| 277.4 | 14 | 238 | 5 | -34 | 8 | -58 |
| 278.6 | 18 | 327 | 3 | 33 | 8 | 78 |
| 280.6 | 30 | 0 | 19 | -3 | -24 | 3 |
| 281.3 | 10 | 14 | 398 | -76 | -62 | 12 |
| 287.9 | 231 | 0 | 179 | -9 | -203 | 10 |
| 288.4 | 174 | 2 | 239 | -23 | -204 | 20 |
| 291.1 | 77 | 95 | 40 | -62 | 56 | -86 |
| 291.6 | 286 | 284 | 555 | -397 | -399 | 285 |
| 295.4 | 10861 | 2190 | 6773 | 3852 | -8577 | -4877 |
| 296.2 | 7710 | 342 | 5840 | 1413 | -6710 | -1624 |
| 298.1 | 234 | 20834 | 1446 | -5488 | 581 | -2206 |
| 299.2 | 55 | 4574 | 1193 | -2336 | -257 | 503 |
| 300.1 | 216 | 429 | 560 | -490 | -348 | 304 |
| 300.5 | 0 | 714 | 45 | -178 | -3 | 11 |
| 301.6 | 631 | 3287 | 2232 | -2709 | -1187 | 1440 |
| 304.8 | 25 | 470 | 223 | -324 | -74 | 107 |
| 305.1 | 147 | 143 | 12 | 42 | -43 | -145 |
| 308.0 | 0 | 0 | 55 | 2 | 4 | 0 |
| 308.6 | 124 | 1166 | 54 | -251 | 82 | -380 |
| 311.8 | 13 | 448 | 44 | -140 | 24 | -76 |
| 321.3 | 1 | 219 | 41 | -94 | 5 | -13 |
| 324.5 | 0 | 9 | 0 | -2 | 0 | 2 |
| ε∞ | 3.128 | 3.010 | 3.135 | 0.052 | 0.144 | 0.059 |

Each line is a damped oscillator, which adds S/(ω₀² − ω² − iγω) to ε∞. A harmonic calculation gives no γ, so for drawing and tabulating the curves it is set to 3 cm⁻¹ plus 2% of ω₀, which is a setting and not a result. The peaks' heights rest on that, and their areas don't. With the complex index N = √ε, the reflectivity at normal incidence is |(N − 1)/(N + 1)|² and the absorption coefficient is 4πω Im N, with ω in cm⁻¹. Where a line is strong enough for its longitudinal frequency to lie well above it compared with the damping, the real part of the permittivity along its polarisation is negative over much of the range between the two, so light of that polarisation is strongly reflected there (a reststrahlen band), with a peak reflectivity that depends on the assumed damping. The permittivity has off-diagonal entries, which mix the polarisations, so these curves from its diagonal are approximate.

| cm⁻¹ | ε xx (real, imaginary) | ε yy (real, imaginary) | ε zz (real, imaginary) | Reflectivity along x, y, z (%) | Mean absorption (cm⁻¹) |
| --- | --- | --- | --- | --- | --- |
| 4 | 9.37, 0.05 | 9.40, 0.05 | 9.03, 0.04 | 25.8 25.8 25.1 | 0.407 |
| 8 | 9.53, 0.11 | 9.59, 0.12 | 9.17, 0.09 | 26.1 26.2 25.4 | 1.77 |
| 12 | 9.85, 0.20 | 9.94, 0.22 | 9.43, 0.16 | 26.7 26.9 25.9 | 4.71 |
| 16 | 10.42, 0.37 | 10.59, 0.44 | 9.88, 0.29 | 27.8 28.1 26.8 | 11.4 |
| 20 | 11.52, 0.92 | 11.95, 1.30 | 10.70, 0.65 | 29.8 30.6 28.3 | 35.4 |
| 24 | 11.49, 3.00 | 10.35, 4.00 | 10.87, 1.76 | 30.6 29.8 29.0 | 132 |
| 28 | 12.98, 3.95 | 9.20, 4.64 | 12.77, 2.58 | 33.3 28.8 32.3 | 193 |
| 32 | 9.93, 12.54 | 9.50, 3.12 | 11.05, 9.83 | 40.5 27.6 37.4 | 484 |
| 36 | 4.49, 3.73 | 12.27, 4.66 | 7.49, 3.94 | 20.1 32.9 25.2 | 328 |
| 40 | 7.59, 3.25 | 8.87, 8.14 | 9.65, 4.59 | 24.4 33.7 29.4 | 428 |
| 44 | 7.72, 3.97 | 9.26, 9.98 | 7.15, 9.29 | 25.7 36.7 34.9 | 678 |
| 48 | 7.37, 3.93 | 3.19, 6.07 | 3.75, 5.43 | 25.0 27.4 25.1 | 653 |
| 52 | 8.43, 3.73 | 5.19, 3.96 | 5.73, 4.67 | 26.5 21.7 24.2 | 514 |
| 56 | 8.45, 7.23 | 7.89, 5.89 | 6.00, 6.25 | 31.9 29.1 28.2 | 774 |
| 60 | 7.58, 9.61 | 7.09, 10.58 | 5.95, 4.71 | 35.5 37.1 24.5 | 1034 |
| 64 | 4.08, 7.33 | -0.33, 7.65 | 5.26, 6.72 | 30.6 38.7 29.0 | 1272 |
| 68 | 3.55, 7.80 | 1.52, 3.73 | 3.36, 7.48 | 32.1 20.3 31.3 | 1213 |
| 72 | 5.53, 7.65 | 3.17, 4.34 | 3.42, 5.72 | 31.2 21.3 26.1 | 1122 |
| 76 | -1.08, 11.56 | 3.17, 4.41 | 0.49, 7.15 | 46.6 21.6 35.2 | 1722 |
| 80 | -3.75, 4.17 | 3.42, 4.57 | -0.32, 3.36 | 54.8 22.2 27.8 | 1538 |
| 84 | -1.57, 1.94 | 1.02, 7.03 | 0.20, 2.69 | 44.0 33.6 21.1 | 1508 |
| 88 | -0.07, 1.08 | 0.34, 3.87 | 0.87, 1.35 | 18.9 25.4 7.9 | 995 |
| 92 | 0.94, 0.75 | 1.23, 4.45 | 2.10, 0.99 | 3.1 24.3 5.5 | 769 |
| 96 | 1.68, 0.75 | -0.33, 3.39 | 2.74, 1.44 | 3.4 27.9 9.0 | 833 |
| 100 | 2.08, 0.92 | -0.06, 1.80 | 2.77, 1.53 | 5.2 20.0 9.4 | 719 |
| 104 | 2.54, 1.33 | 1.12, 1.62 | 3.50, 2.34 | 8.1 8.9 14.0 | 720 |
| 108 | 1.50, 1.31 | 0.34, 1.90 | 1.06, 2.78 | 6.2 15.8 16.7 | 1071 |
| 112 | 1.85, 0.45 | 0.64, 0.66 | 1.26, 0.84 | 2.9 4.2 3.3 | 422 |
| 116 | 2.30, 0.27 | 1.28, 0.35 | 1.96, 0.40 | 4.3 0.9 3.2 | 186 |
| 120 | 2.59, 0.20 | 1.71, 0.24 | 2.40, 0.25 | 5.5 2.0 4.8 | 118 |
| 124 | 2.84, 0.16 | 2.05, 0.19 | 2.73, 0.20 | 6.5 3.2 6.1 | 91.3 |
| 128 | 3.05, 0.16 | 2.33, 0.18 | 2.99, 0.18 | 7.4 4.4 7.2 | 83.0 |
| 132 | 3.24, 0.16 | 2.58, 0.18 | 3.20, 0.17 | 8.2 5.5 8.0 | 80.9 |
| 136 | 3.44, 0.17 | 2.83, 0.19 | 3.42, 0.18 | 9.0 6.5 8.9 | 85.8 |
| 140 | 3.68, 0.24 | 3.12, 0.26 | 3.67, 0.26 | 9.9 7.8 9.9 | 118 |
| 144 | 3.86, 0.44 | 3.44, 0.48 | 3.83, 0.46 | 10.8 9.2 10.7 | 216 |
| 148 | 3.96, 0.74 | 3.61, 0.77 | 3.89, 0.69 | 11.4 10.2 11.1 | 348 |
| 152 | 3.74, 1.15 | 3.97, 1.43 | 3.83, 0.97 | 11.3 12.7 11.3 | 569 |
| 156 | 3.13, 0.92 | 2.72, 2.96 | 3.30, 1.05 | 8.8 15.5 9.6 | 882 |
| 160 | 3.18, 0.66 | 1.39, 1.26 | 3.19, 0.63 | 8.5 5.9 8.4 | 573 |
| 164 | 3.22, 0.32 | 1.90, 0.51 | 3.30, 0.31 | 8.2 3.2 8.5 | 248 |
| 168 | 3.45, 0.18 | 2.21, 0.34 | 3.52, 0.20 | 9.0 4.1 9.3 | 153 |
| 172 | 3.64, 0.15 | 2.43, 0.20 | 3.70, 0.15 | 9.8 4.8 10.0 | 101 |
| 176 | 3.78, 0.15 | 2.62, 0.15 | 3.85, 0.15 | 10.3 5.6 10.6 | 89.2 |
| 180 | 3.88, 0.14 | 2.76, 0.12 | 3.97, 0.14 | 10.7 6.2 11.0 | 78.7 |
| 184 | 4.01, 0.12 | 2.88, 0.10 | 4.09, 0.13 | 11.1 6.7 11.4 | 72.2 |
| 188 | 4.14, 0.12 | 2.99, 0.09 | 4.22, 0.13 | 11.6 7.1 11.9 | 67.5 |
| 192 | 4.27, 0.13 | 3.09, 0.09 | 4.36, 0.13 | 12.1 7.6 12.4 | 69.0 |
| 196 | 4.41, 0.14 | 3.18, 0.09 | 4.50, 0.15 | 12.6 7.9 12.9 | 76.0 |
| 200 | 4.55, 0.17 | 3.27, 0.10 | 4.65, 0.17 | 13.1 8.3 13.5 | 90.0 |
| 204 | 4.69, 0.19 | 3.34, 0.10 | 4.81, 0.20 | 13.6 8.6 14.0 | 99.0 |
| 208 | 4.85, 0.21 | 3.43, 0.10 | 4.98, 0.24 | 14.1 9.0 14.6 | 111 |
| 212 | 5.06, 0.24 | 3.54, 0.11 | 5.19, 0.27 | 14.8 9.4 15.2 | 127 |
| 216 | 5.27, 0.31 | 3.61, 0.15 | 5.41, 0.35 | 15.5 9.7 15.9 | 165 |
| 220 | 5.51, 0.34 | 3.68, 0.15 | 5.64, 0.40 | 16.3 9.9 16.7 | 178 |
| 224 | 5.85, 0.40 | 3.80, 0.14 | 5.99, 0.44 | 17.3 10.4 17.7 | 197 |
| 228 | 6.29, 0.53 | 3.94, 0.16 | 6.46, 0.57 | 18.6 10.9 19.1 | 245 |
| 232 | 6.86, 0.75 | 4.10, 0.21 | 7.07, 0.80 | 20.2 11.5 20.7 | 336 |
| 236 | 7.60, 1.16 | 4.28, 0.29 | 7.84, 1.24 | 22.2 12.2 22.8 | 495 |
| 240 | 8.64, 1.92 | 4.52, 0.42 | 8.95, 2.04 | 25.0 13.1 25.7 | 766 |
| 244 | 9.75, 3.68 | 4.77, 0.72 | 10.15, 3.90 | 28.5 14.2 29.3 | 1375 |
| 248 | 10.97, 6.65 | 5.04, 1.18 | 11.48, 7.08 | 33.4 15.5 34.4 | 2315 |
| 252 | 7.86, 14.29 | 4.69, 2.43 | 8.20, 15.32 | 42.7 16.9 44.0 | 5004 |
| 256 | -2.78, 11.22 | 3.04, 1.99 | -3.37, 12.10 | 50.0 11.8 52.0 | 6480 |
| 260 | -2.47, 5.23 | 3.24, 1.01 | -3.07, 5.52 | 45.0 9.3 48.4 | 4874 |
| 264 | -1.40, 3.40 | 3.61, 0.76 | -1.82, 3.52 | 37.4 10.2 41.1 | 3863 |
| 268 | -0.50, 1.93 | 3.97, 0.59 | -0.85, 2.02 | 26.8 11.3 32.2 | 2808 |
| 272 | 0.62, 1.26 | 4.42, 0.60 | 0.30, 1.31 | 8.9 12.9 12.7 | 1696 |
| 276 | 1.56, 1.04 | 4.87, 0.80 | 1.28, 1.08 | 4.6 14.5 4.8 | 1181 |
| 280 | 2.41, 1.07 | 5.26, 1.00 | 2.08, 1.16 | 6.8 15.9 6.2 | 1106 |
| 284 | 3.30, 1.40 | 5.99, 1.30 | 2.81, 1.38 | 10.5 18.3 9.0 | 1238 |
| 288 | 4.26, 2.34 | 7.07, 2.16 | 3.68, 2.09 | 15.7 21.9 13.6 | 1783 |
| 292 | 4.75, 4.73 | 8.27, 4.40 | 4.18, 3.92 | 23.4 27.2 20.4 | 3193 |
| 296 | 1.00, 7.48 | 7.20, 9.42 | 1.75, 6.29 | 34.8 35.1 29.8 | 6050 |
| 300 | -1.99, 4.26 | -0.35, 10.50 | -1.06, 4.62 | 42.0 43.7 35.8 | 7368 |
| 304 | -1.51, 2.07 | -2.82, 5.54 | -1.45, 2.53 | 42.1 47.0 39.2 | 6406 |
| 308 | -0.76, 1.14 | -2.04, 2.98 | -0.84, 1.31 | 36.3 44.4 36.3 | 4910 |
| 312 | -0.17, 0.70 | -1.28, 1.75 | -0.24, 0.77 | 24.3 40.8 25.7 | 3534 |
| 316 | 0.27, 0.47 | -0.57, 1.04 | 0.23, 0.50 | 9.4 32.6 10.9 | 2260 |
| 320 | 0.61, 0.34 | 0.00, 0.71 | 0.57, 0.37 | 2.4 17.9 3.0 | 1391 |
| 324 | 0.87, 0.26 | 0.38, 0.50 | 0.83, 0.28 | 0.6 6.8 0.8 | 872 |
| 328 | 1.08, 0.21 | 0.70, 0.36 | 1.04, 0.22 | 0.3 1.8 0.3 | 566 |
| 332 | 1.24, 0.17 | 0.96, 0.27 | 1.22, 0.18 | 0.4 0.5 0.4 | 404 |
| 336 | 1.39, 0.14 | 1.16, 0.21 | 1.36, 0.15 | 0.8 0.4 0.7 | 310 |
| 340 | 1.51, 0.12 | 1.33, 0.17 | 1.49, 0.12 | 1.1 0.6 1.0 | 248 |
| 344 | 1.61, 0.10 | 1.47, 0.14 | 1.59, 0.11 | 1.5 1.0 1.4 | 205 |
| 348 | 1.71, 0.09 | 1.59, 0.12 | 1.69, 0.09 | 1.8 1.4 1.7 | 173 |
| 352 | 1.79, 0.08 | 1.69, 0.10 | 1.77, 0.08 | 2.1 1.7 2.0 | 149 |
| 356 | 1.86, 0.07 | 1.78, 0.09 | 1.84, 0.07 | 2.4 2.1 2.3 | 130 |
| 360 | 1.92, 0.06 | 1.85, 0.08 | 1.91, 0.07 | 2.6 2.4 2.6 | 115 |
| 364 | 1.98, 0.06 | 1.92, 0.07 | 1.97, 0.06 | 2.9 2.6 2.8 | 102 |
| 368 | 2.04, 0.05 | 1.98, 0.06 | 2.02, 0.05 | 3.1 2.9 3.1 | 92.1 |
| 372 | 2.09, 0.05 | 2.03, 0.06 | 2.07, 0.05 | 3.3 3.1 3.3 | 83.4 |
| 376 | 2.13, 0.04 | 2.08, 0.05 | 2.12, 0.05 | 3.5 3.3 3.5 | 76.0 |

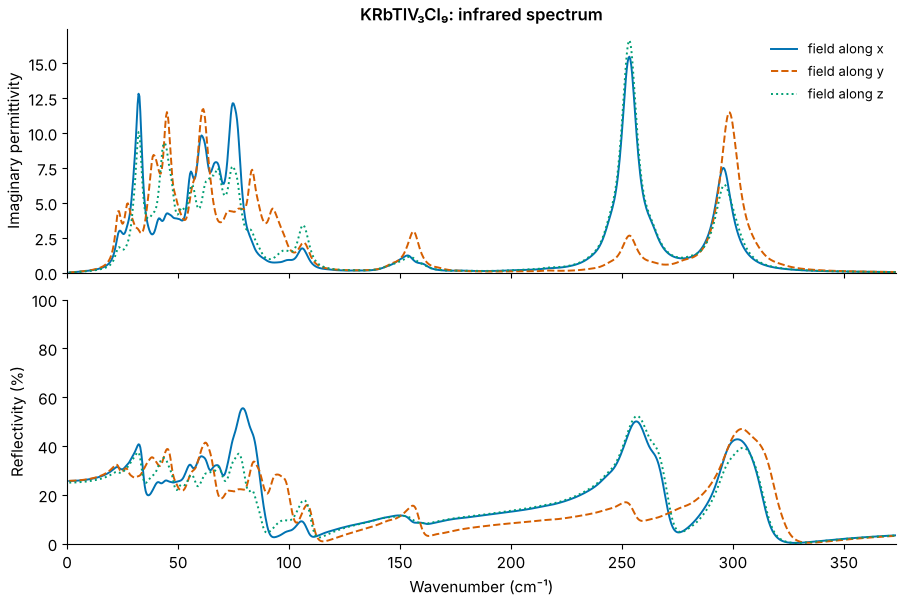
The imaginary permittivity (top) and the reflectivity at normal incidence (bottom) of ordering F1-975 (P1), for light polarised along each Cartesian axis. Each line has an assumed width of 3 cm⁻¹ plus 2% of its frequency.

Without damping, the widest bands of negative permittivity are 305–314 cm⁻¹ along x; 312–319 cm⁻¹ along y; 264–272 cm⁻¹ along z.

#### Error bars

The whole strength is 1638 ± 1 km/mol per formula unit. Worked out again, it changes by 0.7 with the field's response from the other k-mesh.

The error bars are numerical, and rounded up. They leave out the functional's own error, which is usually the larger, and all effects of temperature.

### Ordering F1-355 (P1)

#### The lines

A vibration absorbs infrared light if it moves charge. Its dipole p is the sum over the atoms of the Born charge times the mass-weighted eigenvector over the root of the mass. The modes are from r²SCAN+rVV10 with a Hubbard U of 3.74 eV on V and the Born charges from HSE06, both in our DFT code. A line's strength, averaged over directions, is 974.88 |p|² in km/mol of cells, with p in e/√amu. For the strongest, at 254 cm⁻¹ (A), that is 974.88 × 1.42367 = 1387.9 km/mol, or 347.0 for each of the cell's 4 formula units.

The log of the vibrations tells of the spins and the U.

| cm⁻¹ | µm | Symmetry | Strength (km/mol per formula unit) | Share of all (%) | Share along x, y, z (%) | Kinetic energy and motion |
| --- | --- | --- | --- | --- | --- | --- |
| 22.0 | 453.5 | A | 0.990 | 0.1 | 3 95 3 | Cl 68%, Tl 29% |
| 22.7 | 440.1 | A | 3.87 | 0.2 | 8 91 0 | Tl 91% |
| 24.0 | 417.4 | A | 0.605 | 0.0 | 0 74 26 | Tl 75%, Cl 21% |
| 24.9 | 402.2 | A | 3.17 | 0.2 | 5 81 14 | Tl 82% |
| 27.4 | 365.1 | A | 2.69 | 0.2 | 20 10 71 | Tl 80% |
| 29.0 | 345.2 | A | 0.0988 | 0.0 | 29 54 17 | Tl 93% |
| 29.7 | 337.1 | A | 2.10 | 0.1 | 93 7 0 | Tl 84% |
| 32.0 | 312.3 | A | 9.86 | 0.6 | 50 8 42 | Tl 61%, Cl 16% |
| 32.3 | 309.8 | A | 5.46 | 0.3 | 25 0 75 | Tl 88% |
| 35.4 | 282.2 | A | 0.857 | 0.1 | 48 19 33 | Tl 81% |
| 36.8 | 271.8 | A | 4.82 | 0.3 | 94 2 4 | Tl 58%, Rb 19%, Cl 16% |
| 38.9 | 257.3 | A | 1.84 | 0.1 | 23 33 43 | Tl 45%, Rb 26%, Cl 19% |
| 39.9 | 250.7 | A | 3.49 | 0.2 | 20 67 12 | Cl 40%, V 19% |
| 40.5 | 246.7 | A | 3.23 | 0.2 | 18 1 81 | Cl 33%, Rb 31%, Tl 17% |
| 42.4 | 235.8 | A | 6.47 | 0.4 | 91 3 6 | Cl 33%, Tl 32%, Rb 20% |
| 43.1 | 231.8 | A | 2.38 | 0.1 | 39 1 60 | Cl 41%, Rb 23%, V 17% |
| 44.5 | 224.5 | A | 4.19 | 0.3 | 18 39 43 | Tl 37%, Rb 33%, Cl 21% |
| 45.0 | 222.4 | A | 15.8 | 1.0 | 14 72 14 | Tl 41%, Cl 23%, Rb 19% |
| 46.3 | 216.1 | A | 4.80 | 0.3 | 9 88 3 | Rb 39%, Tl 26%, Cl 21% |
| 47.4 | 210.8 | A | 4.40 | 0.3 | 1 57 42 | Rb 32%, Cl 25%, Tl 25% |
| 49.6 | 201.8 | A | 16.1 | 1.0 | 1 87 12 | Cl 45%, K 23%, Rb 18% |
| 50.6 | 197.5 | A | 0.489 | 0.0 | 3 84 13 | Cl 56%, Rb 19% |
| 53.5 | 186.9 | A | 1.25 | 0.1 | 10 5 85 | Cl 43%, Rb 42% |
| 55.4 | 180.6 | A | 8.71 | 0.5 | 16 64 19 | K 44%, Cl 27%, Rb 17% |
| 55.7 | 179.4 | A | 15.9 | 1.0 | 36 10 54 | K 36%, Cl 29%, Rb 24% |
| 59.0 | 169.5 | A | 2.73 | 0.2 | 13 22 65 | Cl 38%, K 35% |
| 60.5 | 165.2 | A | 6.25 | 0.4 | 36 3 62 | Rb 35%, Cl 31%, K 21% |
| 61.3 | 163.1 | A | 4.21 | 0.3 | 25 39 36 | Cl 42%, Rb 27%, K 19% |
| 62.0 | 161.2 | A | 0.871 | 0.1 | 74 1 24 | K 47%, Cl 25%, Rb 20% |
| 63.2 | 158.1 | A | 13.8 | 0.8 | 27 21 53 | Cl 39%, Rb 28%, K 19% |
| 63.6 | 157.2 | A | 15.1 | 0.9 | 66 2 32 | K 40%, Cl 31%, Rb 20% |
| 65.3 | 153.2 | A | 2.36 | 0.1 | 85 14 0 | Cl 60% |
| 65.8 | 152.0 | A | 12.0 | 0.7 | 57 14 29 | Rb 37%, Cl 27%, K 26% |
| 66.5 | 150.3 | A | 0.0660 | 0.0 | 97 0 3 | Cl 70%, Rb 18% |
| 67.2 | 148.9 | A | 5.42 | 0.3 | 59 29 13 | Cl 50%, Rb 30% |
| 68.9 | 145.2 | A | 14.1 | 0.9 | 83 0 17 | Cl 59%, Rb 26% |
| 70.5 | 141.9 | A | 1.04 | 0.1 | 71 1 29 | Cl 49%, Rb 28% |
| 72.0 | 138.9 | A | 6.48 | 0.4 | 25 1 73 | Cl 38%, Rb 36%, K 16% |
| 73.3 | 136.4 | A | 2.99 | 0.2 | 65 10 25 | K 48%, Rb 25%, Cl 21% |
| 73.4 | 136.3 | A | 12.7 | 0.8 | 24 3 73 | Cl 43%, Rb 37% |
| 74.9 | 133.6 | A | 16.8 | 1.0 | 47 14 39 | Cl 42%, K 32%, Rb 16% |
| 77.3 | 129.3 | A | 16.8 | 1.0 | 48 6 46 | K 41%, Rb 28%, Cl 28% |
| 78.0 | 128.3 | A | 1.54 | 0.1 | 5 43 52 | K 36%, Cl 30%, Rb 23% |
| 78.2 | 127.8 | A | 0.188 | 0.0 | 12 62 27 | Cl 48%, V 25%, Rb 16% |
| 78.9 | 126.7 | A | 2.25 | 0.1 | 37 57 6 | K 41%, Cl 25%, Rb 24% |
| 80.4 | 124.3 | A | 5.41 | 0.3 | 30 0 70 | Cl 34%, K 30%, Rb 26% |
| 81.0 | 123.4 | A | 12.9 | 0.8 | 33 10 58 | Cl 35%, K 28%, Rb 24% |
| 82.4 | 121.3 | A | 15.0 | 0.9 | 18 82 0 | Rb 34%, Cl 30%, K 27% |
| 84.8 | 117.9 | A | 10.7 | 0.7 | 4 74 23 | Cl 58%, Rb 17% |
| 85.4 | 117.1 | A | 1.99 | 0.1 | 55 5 40 | Cl 45%, Rb 40% |
| 87.0 | 115.0 | A | 0.403 | 0.0 | 11 28 62 | Cl 63%, V 19% |
| 88.4 | 113.2 | A | 5.64 | 0.3 | 0 89 11 | Cl 57%, V 20%, K 16% |
| 89.8 | 111.4 | A | 0.468 | 0.0 | 0 25 75 | Cl 73%, V 19% |
| 91.0 | 109.9 | A | 3.82 | 0.2 | 3 82 15 | Cl 68%, V 20% |
| 92.1 | 108.6 | A | 2.93 | 0.2 | 1 95 5 | Cl 67%, V 21% |
| 93.1 | 107.4 | A | 3.55 | 0.2 | 4 75 21 | Cl 57%, V 18%, K 18% |
| 93.4 | 107.1 | A | 4.58 | 0.3 | 0 97 2 | Cl 66%, V 19% |
| 94.1 | 106.3 | A | 0.674 | 0.0 | 1 19 79 | Cl 74%, V 18% |
| 95.2 | 105.1 | A | 1.38 | 0.1 | 2 80 18 | Cl 73%, V 19% |
| 95.3 | 105.0 | A | 1.96 | 0.1 | 3 69 28 | Cl 63%, V 22% |
| 96.5 | 103.6 | A | 4.38 | 0.3 | 13 34 53 | Cl 59%, K 21%, V 16% |
| 98.1 | 101.9 | A | 0.920 | 0.1 | 39 52 9 | Cl 75% |
| 98.7 | 101.3 | A | 3.17 | 0.2 | 69 0 31 | Cl 51%, K 23% |
| 100.4 | 99.6 | A | 1.01 | 0.1 | 54 16 30 | Cl 89% |
| 101.3 | 98.7 | A | 1.37 | 0.1 | 3 4 92 | Cl 90% |
| 103.3 | 96.8 | A | 0.413 | 0.0 | 0 97 3 | Cl 60%, K 33% |
| 104.5 | 95.7 | A | 0.495 | 0.0 | 59 24 17 | Cl 54%, K 36% |
| 104.9 | 95.3 | A | 0.0121 | 0.0 | 8 86 5 | Cl 88% |
| 107.7 | 92.9 | A | 24.1 | 1.5 | 17 80 2 | K 76%, Cl 17% |
| 109.0 | 91.7 | A | 3.87 | 0.2 | 18 69 12 | K 68%, Cl 24% |
| 110.7 | 90.3 | A | 0.213 | 0.0 | 15 85 0 | Cl 97% |
| 116.7 | 85.7 | A | 0.152 | 0.0 | 30 17 53 | Cl 93% |
| 117.3 | 85.2 | A | 0.0922 | 0.0 | 68 13 19 | Cl 93% |
| 122.7 | 81.5 | A | 0.0715 | 0.0 | 6 68 26 | Cl 89% |
| 126.4 | 79.1 | A | 0.0070 | 0.0 | 69 9 22 | Cl 61%, V 39% |
| 128.9 | 77.6 | A | 0.211 | 0.0 | 40 47 13 | Cl 73%, V 26% |
| 129.2 | 77.4 | A | 0.0064 | 0.0 | 22 65 12 | Cl 68%, V 32% |
| 132.3 | 75.6 | A | 0.118 | 0.0 | 28 13 59 | Cl 64%, V 35% |
| 137.9 | 72.5 | A | 0.0617 | 0.0 | 38 19 43 | Cl 83%, V 17% |
| 143.8 | 69.5 | A | 1.35 | 0.1 | 40 38 22 | Cl 83%, V 17% |
| 144.7 | 69.1 | A | 0.753 | 0.0 | 22 78 0 | Cl 80%, V 20% |
| 144.9 | 69.0 | A | 0.864 | 0.1 | 38 23 39 | Cl 81%, V 18% |
| 145.9 | 68.5 | A | 2.14 | 0.1 | 26 74 0 | Cl 79%, V 19% |
| 147.2 | 67.9 | A | 0.957 | 0.1 | 33 7 61 | Cl 80%, V 20% |
| 148.3 | 67.4 | A | 0.408 | 0.0 | 14 27 59 | Cl 80%, V 19% |
| 149.3 | 67.0 | A | 0.0358 | 0.0 | 15 13 72 | Cl 81%, V 18% |
| 149.9 | 66.7 | A | 1.31 | 0.1 | 34 1 66 | Cl 82%, V 17% |
| 150.5 | 66.4 | A | 0.0870 | 0.0 | 28 19 53 | Cl 79%, V 21% |
| 150.9 | 66.3 | A | 0.836 | 0.1 | 8 65 27 | Cl 78%, V 21% |
| 151.3 | 66.1 | A | 2.16 | 0.1 | 46 15 38 | Cl 81%, V 18% |
| 152.6 | 65.5 | A | 0.0652 | 0.0 | 55 2 43 | Cl 79%, V 20% |
| 153.0 | 65.4 | A | 3.73 | 0.2 | 58 0 42 | Cl 81%, V 18% |
| 153.5 | 65.1 | A | 2.68 | 0.2 | 44 4 53 | Cl 79%, V 20% |
| 153.9 | 65.0 | A | 4.21 | 0.3 | 69 5 26 | Cl 82%, V 17% |
| 154.0 | 64.9 | A | 2.12 | 0.1 | 43 0 56 | Cl 79%, V 20% |
| 154.7 | 64.7 | A | 0.0651 | 0.0 | 13 81 7 | Cl 78%, V 22% |
| 155.0 | 64.5 | A | 0.735 | 0.0 | 6 77 17 | Cl 80%, V 19% |
| 156.4 | 63.9 | A | 20.8 | 1.3 | 0 88 12 | Cl 87% |
| 158.9 | 62.9 | A | 0.0287 | 0.0 | 27 34 39 | Cl 79%, V 20% |
| 159.2 | 62.8 | A | 0.633 | 0.0 | 36 55 9 | Cl 81%, V 19% |
| 159.9 | 62.6 | A | 0.790 | 0.0 | 28 42 30 | Cl 80%, V 19% |
| 160.0 | 62.5 | A | 1.25 | 0.1 | 51 33 16 | Cl 82%, V 17% |
| 160.5 | 62.3 | A | 3.72 | 0.2 | 50 4 45 | Cl 96% |
| 160.8 | 62.2 | A | 0.0533 | 0.0 | 41 23 37 | Cl 87% |
| 161.9 | 61.8 | A | 0.0010 | 0.0 | 33 66 0 | Cl 97% |
| 167.7 | 59.6 | A | 0.978 | 0.1 | 1 90 9 | Cl 95% |
| 168.7 | 59.3 | A | 0.0537 | 0.0 | 1 95 5 | Cl 99% |
| 176.0 | 56.8 | A | 0.0424 | 0.0 | 21 52 26 | Cl 96%; stretches V–Cl |
| 177.4 | 56.4 | A | 0.0976 | 0.0 | 43 11 45 | Cl 95% |
| 177.8 | 56.3 | A | 0.0187 | 0.0 | 24 73 3 | Cl 95% |
| 178.3 | 56.1 | A | 0.0765 | 0.0 | 51 12 38 | Cl 94% |
| 181.0 | 55.3 | A | 0.0866 | 0.0 | 65 28 7 | Cl 93%; stretches V–Cl |
| 181.7 | 55.0 | A | 0.243 | 0.0 | 9 10 81 | Cl 94%; stretches V–Cl |
| 183.6 | 54.5 | A | 0.162 | 0.0 | 9 28 64 | Cl 94% |
| 184.0 | 54.3 | A | 0.0612 | 0.0 | 59 0 41 | Cl 93%; stretches V–Cl |
| 187.5 | 53.3 | A | 0.0212 | 0.0 | 3 90 7 | Cl 65%, V 34% |
| 194.9 | 51.3 | A | 0.0607 | 0.0 | 3 70 27 | Cl 60%, V 40% |
| 199.9 | 50.0 | A | 0.391 | 0.0 | 71 11 18 | Cl 88%; stretches V–Cl |
| 200.6 | 49.8 | A | 0.186 | 0.0 | 51 18 30 | Cl 90%; stretches V–Cl |
| 201.1 | 49.7 | A | 0.0203 | 0.0 | 4 56 40 | Cl 90%; stretches V–Cl |
| 202.2 | 49.5 | A | 0.468 | 0.0 | 40 33 27 | Cl 89%; stretches V–Cl |
| 205.5 | 48.7 | A | 0.0426 | 0.0 | 63 5 32 | Cl 89%; stretches V–Cl |
| 206.5 | 48.4 | A | 0.119 | 0.0 | 60 2 38 | Cl 88%; stretches V–Cl |
| 207.8 | 48.1 | A | 0.537 | 0.0 | 30 12 58 | Cl 88%; stretches V–Cl |
| 208.7 | 47.9 | A | 0.144 | 0.0 | 24 71 5 | Cl 89%; stretches V–Cl |
| 213.2 | 46.9 | A | 0.0209 | 0.0 | 37 62 2 | Cl 99%; stretches V–Cl |
| 215.6 | 46.4 | A | 0.398 | 0.0 | 100 0 0 | Cl 99%; stretches V–Cl |
| 216.0 | 46.3 | A | 0.926 | 0.1 | 17 46 37 | Cl 98%; stretches V–Cl |
| 216.9 | 46.1 | A | 0.711 | 0.0 | 4 88 8 | Cl 99% |
| 219.5 | 45.6 | A | 0.656 | 0.0 | 18 73 9 | Cl 99%; stretches V–Cl |
| 232.4 | 43.0 | A | 0.662 | 0.0 | 52 0 48 | Cl 92% |
| 232.8 | 43.0 | A | 0.160 | 0.0 | 94 6 0 | Cl 90%; stretches V–Cl |
| 234.0 | 42.7 | A | 0.248 | 0.0 | 88 2 10 | Cl 90% |
| 234.7 | 42.6 | A | 0.152 | 0.0 | 10 13 78 | Cl 87%; stretches V–Cl |
| 236.9 | 42.2 | A | 4.05 | 0.2 | 51 4 45 | Cl 90%; stretches V–Cl |
| 238.3 | 42.0 | A | 0.268 | 0.0 | 49 15 36 | V 58%, Cl 42%; stretches V–Cl |
| 239.0 | 41.8 | A | 0.150 | 0.0 | 11 0 89 | V 55%, Cl 45%; stretches V–Cl |
| 242.6 | 41.2 | A | 0.599 | 0.0 | 42 49 9 | V 57%, Cl 42%; stretches V–Cl |
| 244.7 | 40.9 | A | 37.1 | 2.3 | 46 6 48 | Cl 52%, V 48%; stretches V–Cl |
| 251.2 | 39.8 | A | 0.0321 | 0.0 | 1 12 87 | Cl 92%; stretches V–Cl |
| 252.3 | 39.6 | A | 7.41 | 0.5 | 38 1 60 | Cl 90%; stretches V–Cl |
| 253.6 | 39.4 | A | 347 | 21.2 | 45 8 47 | V 54%, Cl 46%; stretches V–Cl |
| 253.8 | 39.4 | A | 81.7 | 5.0 | 41 8 51 | Cl 83%, V 17%; stretches V–Cl |
| 254.4 | 39.3 | A | 90.8 | 5.5 | 44 9 48 | V 54%, Cl 46%; stretches V–Cl |
| 254.7 | 39.3 | A | 23.6 | 1.4 | 52 7 41 | Cl 84%, V 15%; stretches V–Cl |
| 259.5 | 38.5 | A | 4.11 | 0.3 | 29 28 43 | Cl 54%, V 46%; stretches V–Cl |
| 260.8 | 38.3 | A | 2.77 | 0.2 | 37 6 57 | Cl 57%, V 43%; stretches V–Cl |
| 261.4 | 38.3 | A | 0.255 | 0.0 | 54 40 6 | Cl 51%, V 49%; stretches V–Cl |
| 262.1 | 38.2 | A | 18.5 | 1.1 | 45 8 47 | Cl 84%, V 16%; stretches V–Cl |
| 262.9 | 38.0 | A | 0.654 | 0.0 | 21 35 44 | Cl 52%, V 48%; stretches V–Cl |
| 265.2 | 37.7 | A | 1.99 | 0.1 | 67 0 33 | Cl 51%, V 48%; stretches V–Cl |
| 265.6 | 37.6 | A | 0.369 | 0.0 | 55 26 19 | Cl 52%, V 48%; stretches V–Cl |
| 266.4 | 37.5 | A | 1.82 | 0.1 | 65 1 34 | Cl 53%, V 47%; stretches V–Cl |
| 267.3 | 37.4 | A | 0.422 | 0.0 | 4 30 67 | Cl 52%, V 47%; stretches V–Cl |
| 270.1 | 37.0 | A | 0.0309 | 0.0 | 1 99 0 | Cl 97%; stretches V–Cl |
| 277.3 | 36.1 | A | 1.28 | 0.1 | 8 66 26 | V 58%, Cl 42%; stretches V–Cl |
| 279.1 | 35.8 | A | 2.81 | 0.2 | 16 75 9 | V 58%, Cl 42%; stretches V–Cl |
| 279.8 | 35.7 | A | 1.36 | 0.1 | 24 41 35 | V 57%, Cl 43%; stretches V–Cl |
| 282.3 | 35.4 | A | 1.58 | 0.1 | 52 30 19 | V 57%, Cl 43%; stretches V–Cl |
| 287.2 | 34.8 | A | 1.95 | 0.1 | 32 6 62 | V 53%, Cl 47%; stretches V–Cl |
| 288.7 | 34.6 | A | 1.04 | 0.1 | 8 2 90 | V 53%, Cl 47%; stretches V–Cl |
| 290.3 | 34.4 | A | 16.3 | 1.0 | 39 14 47 | V 52%, Cl 48%; stretches V–Cl |
| 291.8 | 34.3 | A | 2.38 | 0.1 | 66 0 34 | V 51%, Cl 49%; stretches V–Cl |
| 295.5 | 33.8 | A | 192 | 11.7 | 56 7 37 | V 55%, Cl 45%; stretches V–Cl |
| 296.5 | 33.7 | A | 59.0 | 3.6 | 54 11 36 | V 55%, Cl 45%; stretches V–Cl |
| 298.2 | 33.5 | A | 64.4 | 3.9 | 0 86 14 | V 52%, Cl 48%; stretches V–Cl |
| 298.8 | 33.5 | A | 146 | 8.9 | 0 90 9 | V 55%, Cl 45%; stretches V–Cl |
| 299.4 | 33.4 | A | 7.13 | 0.4 | 34 49 17 | V 55%, Cl 45%; stretches V–Cl |
| 301.1 | 33.2 | A | 8.77 | 0.5 | 16 78 6 | V 53%, Cl 47%; stretches V–Cl |
| 302.4 | 33.1 | A | 50.4 | 3.1 | 5 58 37 | V 55%, Cl 45%; stretches V–Cl |
| 304.8 | 32.8 | A | 4.52 | 0.3 | 55 4 41 | V 57%, Cl 43%; stretches V–Cl |
| 305.7 | 32.7 | A | 17.4 | 1.1 | 0 92 8 | V 55%, Cl 44%; stretches V–Cl |
| 308.3 | 32.4 | A | 0.653 | 0.0 | 23 13 64 | V 56%, Cl 44%; stretches V–Cl |
| 309.0 | 32.4 | A | 0.889 | 0.1 | 16 62 21 | V 57%, Cl 43%; stretches V–Cl |
| 311.0 | 32.2 | A | 0.0958 | 0.0 | 4 30 65 | V 62%, Cl 38%; stretches V–Cl |
| 321.3 | 31.1 | A | 1.74 | 0.1 | 0 92 8 | V 59%, Cl 41%; stretches V–Cl |
| 324.5 | 30.8 | A | 0.183 | 0.0 | 3 77 20 | V 50%, Cl 50%; stretches V–Cl |

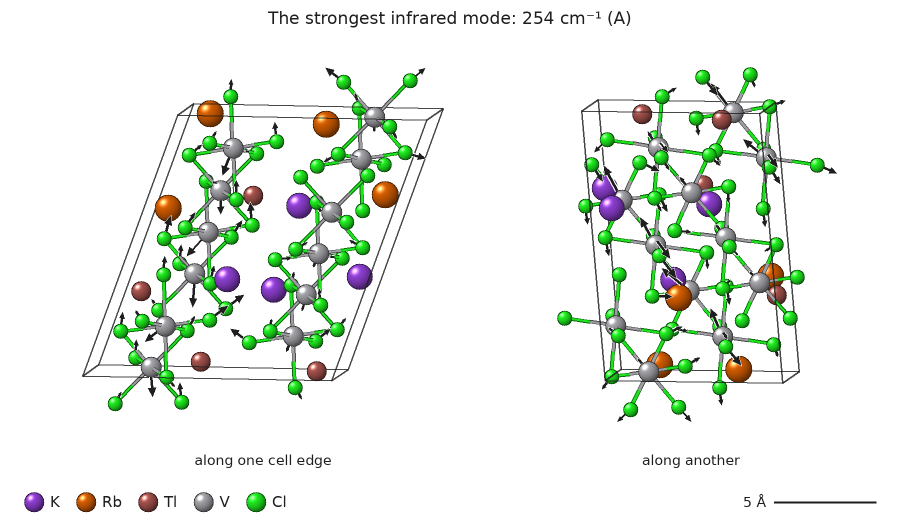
The strongest infrared mode of ordering F1-355 (P1), at 254 cm⁻¹ (A). Its kinetic energy and motion: V 54%, Cl 46%; stretches V–Cl. The arrows give the atoms' displacements, much enlarged and seen along two edges of the cell. Those under 15% of the largest are left out.

#### The spectrum

A line's oscillator tensor is S(αβ) = 4π(e²/4πε₀) p(α) p(β)/V, with e²/4πε₀ = 14.400 eV Å and V = 1532.75 Å³, times 521.47² to put it in cm⁻². With ε∞, from the permittivity's run, in the last row:

| cm⁻¹ | S xx | yy | zz | yz | xz | xy |
| --- | --- | --- | --- | --- | --- | --- |
| 22.0 | 4 | 123 | 3 | 21 | -4 | -21 |
| 22.7 | 41 | 466 | 2 | -34 | 10 | -139 |
| 24.0 | 0 | 59 | 20 | 35 | 1 | 2 |
| 24.9 | 22 | 337 | 59 | -141 | -36 | 85 |
| 27.4 | 69 | 35 | 250 | -94 | 132 | -49 |
| 29.0 | 4 | 7 | 2 | 4 | -3 | -5 |
| 29.7 | 258 | 19 | 0 | 1 | -5 | -69 |
| 32.0 | 646 | 106 | 547 | 240 | -594 | -261 |
| 32.3 | 180 | 0 | 539 | 0 | -311 | 0 |
| 35.4 | 55 | 21 | 37 | -28 | 45 | -34 |
| 36.8 | 599 | 11 | 25 | 16 | -123 | -79 |
| 38.9 | 56 | 81 | 105 | -92 | 77 | -67 |
| 39.9 | 94 | 310 | 56 | -132 | 73 | -171 |
| 40.5 | 77 | 2 | 345 | -29 | -163 | 14 |
| 42.4 | 778 | 26 | 48 | -35 | -194 | 142 |
| 43.1 | 123 | 3 | 188 | -24 | 152 | -19 |
| 44.5 | 99 | 215 | 238 | 226 | 154 | 146 |
| 45.0 | 290 | 1506 | 282 | -652 | -286 | 661 |
| 46.3 | 59 | 556 | 17 | -98 | -32 | 182 |
| 47.4 | 4 | 329 | 246 | -284 | 33 | -38 |
| 49.6 | 30 | 1839 | 252 | 681 | 87 | 235 |
| 50.6 | 2 | 54 | 8 | 21 | 4 | 11 |
| 53.5 | 17 | 8 | 140 | -33 | 49 | -12 |
| 55.4 | 184 | 739 | 223 | -406 | 203 | -369 |
| 55.7 | 750 | 209 | 1141 | 488 | 925 | 396 |
| 59.0 | 47 | 80 | 233 | -137 | -104 | 61 |
| 60.5 | 293 | 22 | 508 | 106 | 386 | 81 |
| 61.3 | 138 | 214 | 202 | -208 | 167 | -172 |
| 62.0 | 85 | 2 | 28 | -7 | -49 | 12 |
| 63.2 | 486 | 375 | 954 | 598 | -681 | -427 |
| 63.6 | 1304 | 42 | 640 | -164 | 913 | -235 |
| 65.3 | 266 | 44 | 1 | -7 | 17 | -108 |
| 65.8 | 904 | 220 | 454 | -316 | 640 | -445 |
| 66.5 | 8 | 0 | 0 | 0 | 1 | 0 |
| 67.2 | 419 | 206 | 89 | 136 | -194 | -293 |
| 68.9 | 1542 | 0 | 314 | 0 | -695 | 1 |
| 70.5 | 96 | 1 | 39 | -7 | -61 | 11 |
| 72.0 | 217 | 10 | 627 | 79 | -368 | -46 |
| 73.3 | 255 | 39 | 100 | 62 | -160 | -99 |
| 73.4 | 402 | 58 | 1215 | -266 | -698 | 153 |
| 74.9 | 1029 | 308 | 870 | 518 | -946 | -563 |
| 77.3 | 1074 | 136 | 1010 | 370 | -1041 | -382 |
| 78.0 | 11 | 87 | 106 | 96 | -34 | -30 |
| 78.2 | 3 | 15 | 7 | -10 | -4 | 7 |
| 78.9 | 110 | 170 | 17 | 54 | -43 | -137 |
| 80.4 | 210 | 4 | 498 | -42 | -324 | 27 |
| 81.0 | 554 | 165 | 983 | -403 | -738 | 303 |
| 82.4 | 349 | 1625 | 6 | -96 | 44 | -753 |
| 84.8 | 50 | 1042 | 324 | -581 | 127 | -228 |
| 85.4 | 145 | 12 | 105 | -36 | 124 | -42 |
| 87.0 | 6 | 15 | 33 | 22 | 14 | 9 |
| 88.4 | 0 | 659 | 85 | -237 | 0 | 0 |
| 89.8 | 0 | 16 | 46 | 27 | -2 | -1 |
| 91.0 | 14 | 415 | 75 | -176 | -32 | 75 |
| 92.1 | 3 | 365 | 18 | -81 | 8 | -35 |
| 93.1 | 18 | 350 | 100 | -187 | 42 | -79 |
| 93.4 | 2 | 587 | 15 | -93 | -5 | 33 |
| 94.1 | 1 | 17 | 71 | 35 | -9 | -4 |
| 95.2 | 3 | 146 | 33 | -69 | -10 | 22 |
| 95.3 | 8 | 179 | 71 | -113 | -24 | 38 |
| 96.5 | 77 | 196 | 303 | -244 | -153 | 123 |
| 98.1 | 48 | 63 | 10 | -26 | 22 | -55 |
| 98.7 | 287 | 2 | 129 | 16 | 192 | 24 |
| 100.4 | 72 | 21 | 40 | 29 | -54 | -39 |
| 101.3 | 6 | 8 | 167 | -37 | -31 | 7 |
| 103.3 | 0 | 53 | 1 | 9 | 0 | 1 |
| 104.5 | 38 | 16 | 11 | -13 | -21 | 25 |
| 104.9 | 0 | 1 | 0 | 0 | 0 | 0 |
| 107.7 | 555 | 2555 | 65 | 407 | 190 | 1191 |
| 109.0 | 94 | 352 | 63 | 149 | 77 | 182 |
| 110.7 | 4 | 24 | 0 | 2 | 1 | 10 |
| 116.7 | 6 | 3 | 11 | 6 | -8 | -4 |
| 117.3 | 8 | 2 | 2 | 2 | -4 | -4 |
| 122.7 | 1 | 6 | 2 | -4 | 1 | -2 |
| 126.4 | 1 | 0 | 0 | 0 | 0 | 0 |
| 128.9 | 11 | 13 | 4 | 7 | 6 | 12 |
| 129.2 | 0 | 1 | 0 | 0 | 0 | 0 |
| 132.3 | 4 | 2 | 9 | -4 | 6 | -3 |
| 137.9 | 3 | 2 | 3 | 2 | 3 | 2 |
| 143.8 | 71 | 68 | 39 | 51 | -53 | -69 |
| 144.7 | 22 | 77 | 0 | 2 | -1 | -41 |
| 144.9 | 43 | 27 | 44 | -34 | -44 | 34 |
| 145.9 | 73 | 209 | 0 | 0 | 0 | -123 |
| 147.2 | 41 | 8 | 77 | -25 | -56 | 18 |
| 148.3 | 8 | 14 | 32 | -21 | -16 | 11 |
| 149.3 | 1 | 1 | 3 | -1 | -2 | 1 |
| 149.9 | 58 | 1 | 113 | -11 | -81 | 8 |
| 150.5 | 3 | 2 | 6 | -4 | -4 | 3 |
| 150.9 | 9 | 72 | 29 | -46 | -16 | 25 |
| 151.3 | 132 | 44 | 109 | 69 | -120 | -76 |
| 152.6 | 5 | 0 | 4 | -1 | -4 | 1 |
| 153.0 | 284 | 2 | 205 | 20 | -241 | -24 |
| 153.5 | 154 | 13 | 186 | 49 | -170 | -44 |
| 153.9 | 383 | 25 | 147 | 61 | -237 | -99 |
| 154.0 | 121 | 1 | 158 | 10 | -138 | -9 |
| 154.7 | 1 | 7 | 1 | 2 | -1 | -3 |
| 155.0 | 6 | 74 | 16 | -35 | 10 | -21 |
| 156.4 | 6 | 2409 | 330 | -892 | 43 | -116 |
| 158.9 | 1 | 1 | 1 | -1 | 1 | -1 |
| 159.2 | 30 | 46 | 8 | 19 | -15 | -37 |
| 159.9 | 29 | 44 | 32 | -37 | -30 | 35 |
| 160.0 | 84 | 54 | 27 | 38 | -47 | -68 |
| 160.5 | 247 | 21 | 222 | 68 | -234 | -72 |
| 160.8 | 3 | 2 | 3 | 2 | -3 | -2 |
| 161.9 | 0 | 0 | 0 | 0 | 0 | 0 |
| 167.7 | 1 | 116 | 12 | -37 | -3 | 10 |
| 168.7 | 0 | 7 | 0 | -2 | 0 | -1 |
| 176.0 | 1 | 3 | 1 | 2 | 1 | 2 |
| 177.4 | 6 | 1 | 6 | 3 | 6 | 3 |
| 177.8 | 1 | 2 | 0 | 0 | 0 | -1 |
| 178.3 | 5 | 1 | 4 | 2 | 4 | 2 |
| 181.0 | 7 | 3 | 1 | 2 | 2 | 5 |
| 181.7 | 3 | 3 | 26 | 9 | 9 | 3 |
| 183.6 | 2 | 6 | 14 | 9 | 5 | 3 |
| 184.0 | 5 | 0 | 3 | 0 | 4 | 0 |
| 187.5 | 0 | 2 | 0 | -1 | 0 | 0 |
| 194.9 | 0 | 6 | 2 | -3 | 1 | -1 |
| 199.9 | 36 | 6 | 9 | -7 | 18 | -14 |
| 200.6 | 13 | 5 | 7 | 6 | 10 | 8 |
| 201.1 | 0 | 1 | 1 | 1 | 0 | 0 |
| 202.2 | 25 | 20 | 17 | 18 | 20 | 22 |
| 205.5 | 4 | 0 | 2 | 1 | 3 | 1 |
| 206.5 | 9 | 0 | 6 | -1 | 8 | -2 |
| 207.8 | 21 | 9 | 41 | -19 | 29 | -13 |
| 208.7 | 5 | 13 | 1 | -3 | -2 | 8 |
| 213.2 | 1 | 2 | 0 | 0 | 0 | -1 |
| 215.6 | 52 | 0 | 0 | 0 | 0 | 1 |
| 216.0 | 21 | 56 | 45 | 50 | 31 | 34 |
| 216.9 | 4 | 82 | 8 | -25 | -5 | 17 |
| 219.5 | 15 | 63 | 8 | 22 | 11 | 31 |
| 232.4 | 46 | 0 | 41 | -1 | 44 | -1 |
| 232.8 | 20 | 1 | 0 | 0 | -1 | -5 |
| 234.0 | 29 | 1 | 3 | 1 | 10 | 4 |
| 234.7 | 2 | 3 | 16 | -6 | -5 | 2 |
| 236.9 | 272 | 21 | 241 | 71 | 256 | 76 |
| 238.3 | 17 | 5 | 13 | 8 | -15 | -10 |
| 239.0 | 2 | 0 | 17 | 0 | 6 | 0 |
| 242.6 | 33 | 39 | 7 | 16 | 15 | 36 |
| 244.7 | 2227 | 309 | 2356 | 854 | 2291 | 830 |
| 251.2 | 0 | 1 | 4 | -1 | 0 | 0 |
| 252.3 | 374 | 14 | 589 | 90 | 469 | 72 |
| 253.6 | 20738 | 3500 | 21466 | 8668 | 21099 | 8520 |
| 253.8 | 4426 | 825 | 5508 | 2132 | 4938 | 1911 |
| 254.4 | 5243 | 1030 | 5682 | 2419 | 5458 | 2324 |
| 254.7 | 1616 | 229 | 1263 | 538 | 1429 | 609 |
| 259.5 | 159 | 151 | 232 | 187 | 192 | 155 |
| 260.8 | 133 | 23 | 209 | 69 | 167 | 55 |
| 261.4 | 18 | 13 | 2 | 5 | -6 | -16 |
| 262.1 | 1093 | 204 | 1141 | 483 | 1117 | 472 |
| 262.9 | 18 | 30 | 38 | -34 | 26 | -23 |
| 265.2 | 174 | 0 | 87 | -2 | 123 | -2 |
| 265.6 | 27 | 13 | 9 | 11 | 16 | 18 |
| 266.4 | 155 | 3 | 81 | 17 | 112 | 23 |
| 267.3 | 2 | 17 | 37 | 25 | 9 | 6 |
| 270.1 | 0 | 4 | 0 | 0 | 0 | 0 |
| 277.3 | 13 | 112 | 44 | 70 | 24 | 38 |
| 279.1 | 58 | 278 | 34 | -98 | -45 | 127 |
| 279.8 | 44 | 73 | 62 | -67 | -52 | 56 |
| 282.3 | 108 | 62 | 38 | -49 | 64 | -81 |
| 287.2 | 82 | 16 | 158 | -51 | -114 | 37 |
| 288.7 | 11 | 3 | 124 | -18 | -36 | 5 |
| 290.3 | 834 | 305 | 1006 | -554 | -916 | 505 |
| 291.8 | 206 | 0 | 108 | -4 | -149 | 5 |
| 295.5 | 14114 | 1719 | 9480 | 4037 | -11567 | -4926 |
| 296.5 | 4172 | 829 | 2772 | 1516 | -3401 | -1860 |
| 298.2 | 4 | 7271 | 1214 | -2971 | -69 | 169 |
| 298.8 | 78 | 17307 | 1798 | -5578 | 374 | -1160 |
| 299.4 | 321 | 459 | 159 | 270 | -226 | -384 |
| 301.1 | 189 | 896 | 70 | -250 | 115 | -412 |
| 302.4 | 363 | 3833 | 2447 | -3063 | -942 | 1179 |
| 304.8 | 328 | 24 | 243 | 77 | -282 | -90 |
| 305.7 | 1 | 2116 | 172 | -603 | -10 | 35 |
| 308.3 | 19 | 11 | 55 | 25 | -33 | -15 |
| 309.0 | 19 | 73 | 25 | 43 | 22 | 37 |
| 311.0 | 1 | 4 | 8 | 6 | 2 | 1 |
| 321.3 | 0 | 211 | 18 | -61 | 2 | -7 |
| 324.5 | 1 | 19 | 5 | -9 | 2 | -4 |
| ε∞ | 3.125 | 3.016 | 3.135 | 0.056 | 0.145 | 0.054 |

Each line is a damped oscillator, which adds S/(ω₀² − ω² − iγω) to ε∞. A harmonic calculation gives no γ, so for drawing and tabulating the curves it is set to 3 cm⁻¹ plus 2% of ω₀, which is a setting and not a result. The peaks' heights rest on that, and their areas don't. With the complex index N = √ε, the reflectivity at normal incidence is |(N − 1)/(N + 1)|² and the absorption coefficient is 4πω Im N, with ω in cm⁻¹. Where a line is strong enough for its longitudinal frequency to lie well above it compared with the damping, the real part of the permittivity along its polarisation is negative over much of the range between the two, so light of that polarisation is strongly reflected there (a reststrahlen band), with a peak reflectivity that depends on the assumed damping. The permittivity has off-diagonal entries, which mix the polarisations, so these curves from its diagonal are approximate.

| cm⁻¹ | ε xx (real, imaginary) | ε yy (real, imaginary) | ε zz (real, imaginary) | Reflectivity along x, y, z (%) | Mean absorption (cm⁻¹) |
| --- | --- | --- | --- | --- | --- |
| 4 | 9.22, 0.05 | 9.82, 0.08 | 9.09, 0.04 | 25.5 26.6 25.2 | 0.449 |
| 8 | 9.37, 0.10 | 10.08, 0.17 | 9.24, 0.10 | 25.8 27.2 25.5 | 1.98 |
| 12 | 9.64, 0.17 | 10.62, 0.35 | 9.51, 0.17 | 26.3 28.2 26.0 | 5.43 |
| 16 | 10.11, 0.30 | 11.73, 0.80 | 9.97, 0.29 | 27.2 30.1 26.9 | 14.0 |
| 20 | 10.95, 0.65 | 14.30, 3.24 | 10.81, 0.61 | 28.8 34.6 28.5 | 51.7 |
| 24 | 11.71, 1.55 | 7.51, 8.69 | 12.04, 2.04 | 30.3 33.9 31.0 | 194 |
| 28 | 13.40, 3.78 | 6.21, 2.69 | 11.40, 4.29 | 33.7 20.8 31.5 | 195 |
| 32 | 9.87, 9.19 | 8.28, 2.21 | 9.35, 10.14 | 35.9 24.5 37.0 | 431 |
| 36 | 8.67, 6.65 | 10.38, 2.11 | 6.72, 3.34 | 31.2 28.3 22.9 | 304 |
| 40 | 7.87, 5.66 | 11.96, 5.03 | 8.49, 4.88 | 28.7 32.9 28.2 | 415 |
| 44 | 4.24, 6.57 | 14.21, 11.95 | 7.52, 5.59 | 28.5 41.5 28.2 | 696 |
| 48 | 4.93, 2.51 | 4.64, 12.71 | 6.60, 4.22 | 17.6 41.4 24.4 | 692 |
| 52 | 8.04, 2.37 | -0.87, 6.62 | 8.47, 3.71 | 24.1 38.5 26.5 | 649 |
| 56 | 7.96, 5.72 | 0.32, 5.81 | 6.94, 8.02 | 28.9 32.1 32.4 | 931 |
| 60 | 9.90, 5.77 | 2.13, 3.12 | 7.17, 6.99 | 31.2 16.3 30.5 | 750 |
| 64 | 7.00, 11.75 | 2.31, 3.43 | 3.39, 8.81 | 39.1 17.7 34.7 | 1213 |
| 68 | 2.52, 10.40 | 2.40, 2.21 | 3.78, 5.25 | 38.9 11.8 24.5 | 1093 |
| 72 | 1.50, 7.21 | 4.31, 1.78 | 5.43, 8.03 | 33.0 14.4 32.1 | 1083 |
| 76 | -0.22, 7.43 | 5.08, 2.75 | 0.84, 7.93 | 37.9 18.5 36.3 | 1412 |
| 80 | -1.29, 5.16 | 6.14, 4.41 | -0.30, 6.47 | 38.0 24.1 36.1 | 1508 |
| 84 | -1.68, 2.77 | 2.71, 6.60 | -1.32, 3.46 | 41.2 29.4 36.6 | 1633 |
| 88 | -0.34, 1.18 | 2.06, 4.55 | -0.24, 1.86 | 25.2 23.0 22.7 | 1152 |
| 92 | 0.93, 0.79 | 1.73, 4.94 | 0.87, 1.51 | 3.4 25.1 9.1 | 911 |
| 96 | 1.76, 0.98 | 0.15, 3.19 | 1.12, 1.69 | 4.6 23.7 9.4 | 910 |
| 100 | 1.63, 1.12 | 1.44, 1.66 | 1.10, 1.18 | 5.2 8.5 5.8 | 645 |
| 104 | 2.16, 0.83 | 3.15, 2.30 | 1.41, 0.63 | 5.1 13.2 2.3 | 501 |
| 108 | 1.94, 1.39 | 0.91, 5.43 | 1.86, 0.51 | 7.0 29.0 3.1 | 984 |
| 112 | 1.83, 0.52 | -0.60, 1.73 | 2.12, 0.29 | 3.0 28.7 3.6 | 654 |
| 116 | 2.28, 0.27 | 0.56, 0.68 | 2.45, 0.21 | 4.3 5.1 4.9 | 269 |
| 120 | 2.58, 0.19 | 1.28, 0.39 | 2.70, 0.16 | 5.5 1.1 6.0 | 141 |
| 124 | 2.83, 0.16 | 1.75, 0.28 | 2.92, 0.14 | 6.5 2.2 6.9 | 101 |
| 128 | 3.05, 0.15 | 2.12, 0.24 | 3.12, 0.14 | 7.4 3.6 7.7 | 88.4 |
| 132 | 3.23, 0.15 | 2.42, 0.22 | 3.30, 0.14 | 8.2 4.8 8.4 | 83.5 |
| 136 | 3.44, 0.16 | 2.72, 0.23 | 3.49, 0.15 | 9.0 6.1 9.2 | 87.7 |
| 140 | 3.67, 0.23 | 3.05, 0.32 | 3.70, 0.20 | 9.9 7.5 10.0 | 120 |
| 144 | 3.85, 0.46 | 3.30, 0.64 | 3.92, 0.37 | 10.7 8.9 10.9 | 233 |
| 148 | 3.92, 0.62 | 3.33, 0.74 | 4.05, 0.63 | 11.2 9.1 11.6 | 319 |
| 152 | 3.87, 1.17 | 3.77, 1.19 | 3.94, 1.11 | 11.8 11.5 11.9 | 557 |
| 156 | 3.13, 0.92 | 2.96, 2.79 | 3.30, 1.07 | 8.7 14.9 9.7 | 843 |
| 160 | 3.19, 0.68 | 1.45, 1.35 | 3.19, 0.68 | 8.5 6.5 8.5 | 600 |
| 164 | 3.21, 0.33 | 1.89, 0.54 | 3.28, 0.32 | 8.2 3.3 8.5 | 259 |
| 168 | 3.45, 0.18 | 2.21, 0.37 | 3.51, 0.19 | 9.0 4.1 9.3 | 158 |
| 172 | 3.63, 0.14 | 2.41, 0.21 | 3.69, 0.15 | 9.7 4.8 10.0 | 102 |
| 176 | 3.78, 0.13 | 2.61, 0.15 | 3.85, 0.14 | 10.3 5.6 10.6 | 83.6 |
| 180 | 3.90, 0.13 | 2.76, 0.12 | 3.98, 0.14 | 10.8 6.2 11.0 | 78.8 |
| 184 | 4.02, 0.12 | 2.89, 0.11 | 4.08, 0.14 | 11.2 6.7 11.4 | 74.7 |
| 188 | 4.15, 0.12 | 3.00, 0.09 | 4.20, 0.13 | 11.7 7.2 11.9 | 68.9 |
| 192 | 4.29, 0.13 | 3.10, 0.09 | 4.34, 0.13 | 12.2 7.6 12.4 | 70.4 |
| 196 | 4.43, 0.15 | 3.20, 0.09 | 4.49, 0.15 | 12.7 8.0 12.9 | 78.6 |
| 200 | 4.56, 0.19 | 3.29, 0.10 | 4.63, 0.17 | 13.1 8.4 13.4 | 95.9 |
| 204 | 4.69, 0.20 | 3.37, 0.11 | 4.78, 0.20 | 13.6 8.7 13.9 | 104 |
| 208 | 4.85, 0.22 | 3.47, 0.12 | 4.95, 0.23 | 14.1 9.1 14.4 | 117 |
| 212 | 5.05, 0.25 | 3.57, 0.14 | 5.14, 0.25 | 14.8 9.5 15.1 | 131 |
| 216 | 5.26, 0.31 | 3.64, 0.20 | 5.37, 0.30 | 15.5 9.8 15.8 | 169 |
| 220 | 5.51, 0.34 | 3.66, 0.19 | 5.64, 0.35 | 16.3 9.9 16.7 | 181 |
| 224 | 5.86, 0.41 | 3.78, 0.16 | 6.00, 0.42 | 17.3 10.3 17.7 | 198 |
| 228 | 6.30, 0.55 | 3.93, 0.16 | 6.46, 0.56 | 18.6 10.9 19.1 | 249 |
| 232 | 6.86, 0.81 | 4.10, 0.20 | 7.05, 0.82 | 20.2 11.5 20.7 | 347 |
| 236 | 7.54, 1.24 | 4.30, 0.27 | 7.79, 1.27 | 22.1 12.2 22.7 | 510 |
| 240 | 8.50, 1.94 | 4.54, 0.41 | 8.81, 2.03 | 24.7 13.2 25.4 | 771 |
| 244 | 9.52, 3.59 | 4.80, 0.69 | 9.90, 3.80 | 28.1 14.2 28.9 | 1351 |
| 248 | 10.73, 6.04 | 5.13, 1.13 | 11.19, 6.43 | 32.5 15.7 33.4 | 2144 |
| 252 | 9.33, 13.67 | 5.01, 2.48 | 9.63, 14.58 | 41.9 17.7 43.0 | 4665 |
| 256 | -2.70, 12.65 | 3.04, 2.37 | -3.19, 13.43 | 51.0 13.3 52.5 | 6807 |
| 260 | -3.23, 5.53 | 3.04, 1.19 | -3.77, 5.88 | 49.2 9.1 51.8 | 5283 |
| 264 | -1.73, 2.99 | 3.43, 0.76 | -2.21, 3.11 | 41.2 9.5 45.7 | 3925 |
| 268 | -0.43, 1.76 | 3.87, 0.58 | -0.78, 1.79 | 25.7 10.9 31.8 | 2665 |
| 272 | 0.70, 1.20 | 4.33, 0.58 | 0.38, 1.22 | 7.9 12.5 11.1 | 1594 |
| 276 | 1.63, 1.04 | 4.80, 0.74 | 1.32, 1.03 | 4.7 14.2 4.5 | 1134 |
| 280 | 2.45, 1.12 | 5.23, 0.98 | 2.12, 1.07 | 7.0 15.8 5.9 | 1077 |
| 284 | 3.31, 1.45 | 5.90, 1.27 | 2.95, 1.34 | 10.7 18.0 9.3 | 1225 |
| 288 | 4.27, 2.42 | 6.92, 2.07 | 3.79, 2.18 | 15.9 21.5 14.1 | 1802 |
| 292 | 4.62, 4.82 | 8.13, 4.08 | 4.12, 3.98 | 23.5 26.5 20.5 | 3190 |
| 296 | 0.89, 7.39 | 7.55, 8.84 | 1.71, 6.20 | 34.8 34.2 29.6 | 5919 |
| 300 | -1.98, 4.19 | 0.41, 10.75 | -0.94, 4.51 | 42.0 42.7 34.8 | 7235 |
| 304 | -1.49, 2.08 | -2.75, 6.24 | -1.32, 2.66 | 41.7 46.5 37.2 | 6460 |
| 308 | -0.77, 1.13 | -2.47, 3.17 | -0.87, 1.40 | 36.8 48.0 36.1 | 5106 |
| 312 | -0.17, 0.68 | -1.44, 1.64 | -0.27, 0.79 | 24.5 44.7 26.5 | 3594 |
| 316 | 0.28, 0.46 | -0.59, 0.98 | 0.21, 0.51 | 9.3 34.0 11.4 | 2255 |
| 320 | 0.61, 0.34 | 0.00, 0.69 | 0.56, 0.37 | 2.4 18.1 3.1 | 1379 |
| 324 | 0.87, 0.26 | 0.38, 0.50 | 0.83, 0.28 | 0.6 6.9 0.8 | 868 |
| 328 | 1.07, 0.21 | 0.70, 0.36 | 1.04, 0.22 | 0.3 1.8 0.3 | 566 |
| 332 | 1.24, 0.17 | 0.95, 0.27 | 1.22, 0.18 | 0.4 0.5 0.4 | 405 |
| 336 | 1.39, 0.14 | 1.16, 0.21 | 1.37, 0.15 | 0.7 0.4 0.7 | 310 |
| 340 | 1.51, 0.12 | 1.33, 0.17 | 1.49, 0.12 | 1.1 0.6 1.0 | 249 |
| 344 | 1.61, 0.10 | 1.47, 0.14 | 1.60, 0.11 | 1.4 1.0 1.4 | 205 |
| 348 | 1.70, 0.09 | 1.59, 0.12 | 1.69, 0.09 | 1.8 1.4 1.7 | 174 |
| 352 | 1.78, 0.08 | 1.69, 0.10 | 1.77, 0.08 | 2.1 1.7 2.0 | 149 |
| 356 | 1.86, 0.07 | 1.78, 0.09 | 1.85, 0.07 | 2.4 2.1 2.3 | 130 |
| 360 | 1.92, 0.06 | 1.85, 0.08 | 1.91, 0.07 | 2.6 2.4 2.6 | 115 |
| 364 | 1.98, 0.06 | 1.92, 0.07 | 1.97, 0.06 | 2.9 2.6 2.8 | 103 |
| 368 | 2.03, 0.05 | 1.98, 0.06 | 2.03, 0.05 | 3.1 2.9 3.1 | 92.2 |
| 372 | 2.08, 0.05 | 2.03, 0.06 | 2.08, 0.05 | 3.3 3.1 3.3 | 83.5 |
| 376 | 2.13, 0.04 | 2.08, 0.05 | 2.12, 0.05 | 3.5 3.3 3.5 | 76.1 |

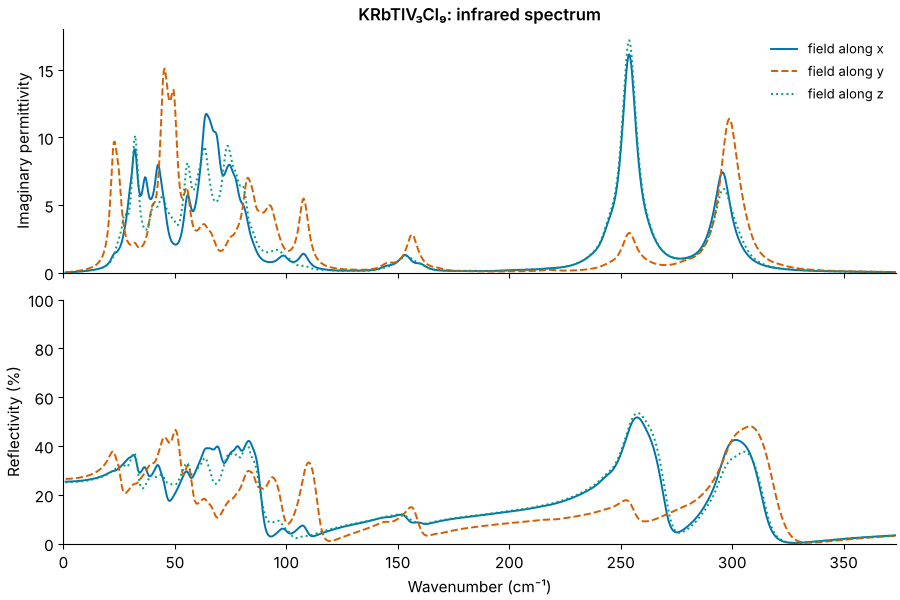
The imaginary permittivity (top) and the reflectivity at normal incidence (bottom) of ordering F1-355 (P1), for light polarised along each Cartesian axis. Each line has an assumed width of 3 cm⁻¹ plus 2% of its frequency.

Without damping, the widest bands of negative permittivity are 262–270 cm⁻¹ along x; 306–319 cm⁻¹ along y; 262–271 cm⁻¹ along z.

#### Error bars

The whole strength is 1638 ± 1 km/mol per formula unit. Worked out again, it changes by 0.7 with the field's response from the other k-mesh.

The error bars are numerical, and rounded up. They leave out the functional's own error, which is usually the larger, and all effects of temperature.

### The polymorph's average

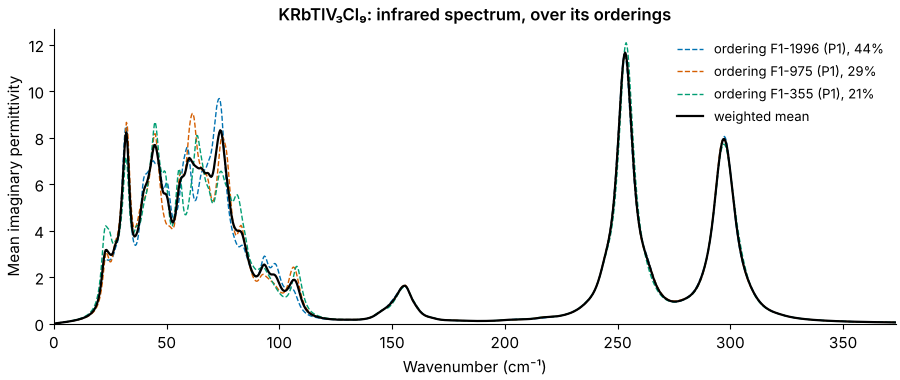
The infrared spectrum of each ordering that was calculated, with the share of the polymorph that it stands for at 300 K, and their mean, weighted by those shares alone. Real disorder would also widen the lines.

### Limits

Widths are assumed. Overtones, combinations, free carriers and the shifts that a powder's grains cause are left out.

## Phonon polaritons: polymorph F1 of KRbTlV3Cl9

### Ordering F1-1996 (P1)

It stands for 44% of the polymorph at 300 K. Its modes are its own, so what follows isn't averaged with other orderings.

The modes are from r²SCAN+rVV10 with a Hubbard U of 3.74 eV on V, and the response to a field from HSE06, in our DFT code. The log of the vibrations tells of the spins and the U.

Light and a polar vibration of the same frequency mix into a phonon polariton. Its wave vector is k = 2πν√ε(ν), where ε(ν) is ε∞ plus each mode's S/(ν₀² − ν²). The strengths S follow from the Born charges and the modes, and are printed in the log of the infrared spectrum.

With ε∞ of 3.127, 3.005 and 3.137 along x, y and z, and without damping, these give the following. A dash marks a negative permittivity, at which no wave travels. Only the diagonal is used, which is approximate in a crystal of this low symmetry.

| cm⁻¹ | ε xx | ε yy | ε zz | k/2π along x, y, z's fields (cm⁻¹) |
| --- | --- | --- | --- | --- |
| 5.4 | 9.21 | 9.61 | 9.10 | 16 17 16 |
| 10.4 | 9.48 | 10.00 | 9.32 | 32 33 32 |
| 15.4 | 10.02 | 10.92 | 9.77 | 49 51 48 |
| 20.4 | 11.33 | 14.66 | 10.85 | 69 78 67 |
| 25.4 | 11.47 | 32.13 | 12.05 | 86 144 88 |
| 30.4 | 36.76 | 14.60 | 21.48 | 184 116 141 |
| 35.4 | 6.30 | 12.60 | 7.83 | 89 126 99 |
| 40.4 | 4.30 | 17.57 | 35.51 | 84 169 241 |
| 45.4 | 4.41 | 3.48 | 39.43 | 95 85 285 |
| 50.4 | 48.81 | 60.83 | 45.96 | 352 393 342 |
| 55.4 | 14.93 | 2.56 | 4.56 | 214 89 118 |
| 60.4 | -3.71 | 2.56 | -2.82 | – 97 – |
| 65.4 | 22.51 | 11.55 | 3.69 | 310 222 126 |
| 70.4 | 9.76 | 3.17 | 4.95 | 220 125 157 |
| 75.4 | 62.72 | 35.93 | 37.85 | 597 452 464 |
| 80.4 | -6.39 | -5.21 | -1.37 | – – – |
| 85.4 | -1.26 | 3.25 | 0.55 | – 154 63 |
| 90.4 | -0.64 | -10.41 | -0.08 | – – – |
| 95.4 | 0.22 | -8.11 | 2.42 | 44 – 148 |
| 100.4 | 1.37 | -3.93 | -0.71 | 118 – – |
| 105.4 | -0.39 | -6.12 | 3.22 | – – 189 |
| 110.4 | 2.05 | 0.24 | 1.35 | 158 54 128 |
| 115.4 | 2.43 | 1.16 | 2.21 | 180 124 172 |
| 120.4 | 2.66 | 1.73 | 2.61 | 196 159 195 |
| 125.4 | 2.97 | 2.12 | 2.95 | 216 183 215 |
| 130.4 | 3.18 | 2.48 | 3.16 | 232 205 232 |
| 135.4 | 3.43 | 2.83 | 3.43 | 251 228 251 |
| 140.4 | 3.76 | 3.28 | 3.75 | 272 254 272 |
| 145.4 | 5.09 | 9.73 | 4.25 | 328 454 300 |
| 150.4 | 3.60 | 4.56 | 3.64 | 285 321 287 |
| 155.4 | 1.13 | 9.10 | 3.19 | 165 469 278 |
| 160.4 | 18.40 | 1.59 | 17.20 | 688 202 665 |
| 165.4 | 3.26 | 1.98 | 3.41 | 299 233 305 |
| 170.4 | 3.54 | 2.25 | 3.59 | 321 256 323 |
| 175.4 | 3.79 | 2.57 | 3.85 | 341 281 344 |
| 180.4 | 3.91 | 2.76 | 3.99 | 357 300 360 |
| 185.4 | 4.06 | 2.87 | 4.15 | 373 314 378 |
| 190.4 | 4.23 | 3.02 | 4.32 | 392 331 396 |
| 195.4 | 4.42 | 3.11 | 4.50 | 411 344 415 |
| 200.4 | 4.71 | 3.26 | 4.72 | 435 362 435 |
| 205.4 | 4.32 | 3.36 | 4.55 | 427 377 438 |
| 210.4 | 4.94 | 3.49 | 5.05 | 468 393 473 |
| 215.4 | 5.52 | 3.87 | 5.84 | 506 424 520 |
| 220.4 | 5.52 | 3.62 | 5.72 | 518 419 527 |
| 225.4 | 6.06 | 3.82 | 6.27 | 555 440 564 |
| 230.4 | 6.76 | 4.02 | 7.01 | 599 462 610 |
| 235.4 | 7.86 | 4.23 | 8.27 | 660 484 677 |
| 240.4 | 9.60 | 4.70 | 10.02 | 745 521 761 |
| 245.4 | 7.67 | 4.23 | 8.07 | 680 505 697 |
| 250.4 | 28.12 | 7.65 | 30.17 | 1328 692 1375 |
| 255.4 | -26.45 | -1.00 | -29.85 | – – – |
| 260.4 | 9.43 | 3.88 | 8.67 | 800 513 767 |
| 265.4 | -3.50 | 3.42 | -4.24 | – 490 – |
| 270.4 | -0.21 | 4.21 | -0.50 | – 555 – |
| 275.4 | 1.41 | 4.90 | 1.17 | 327 610 298 |
| 280.4 | 4.08 | 6.47 | 2.97 | 566 713 484 |
| 285.4 | 4.37 | 7.11 | 3.78 | 597 761 555 |
| 290.4 | 6.50 | 10.14 | 5.73 | 741 925 695 |
| 295.4 | 2.36 | 13.60 | 9.02 | 453 1089 887 |
| 300.4 | -6.02 | -44.07 | -14.52 | – – – |
| 305.4 | -1.95 | -1.89 | -2.10 | – – – |
| 310.4 | -0.69 | -3.56 | -0.77 | – – – |
| 315.4 | 0.08 | -1.05 | 0.03 | 87 – 54 |
| 320.4 | 0.57 | 0.28 | 0.60 | 242 169 249 |
| 325.4 | 0.91 | 0.35 | 0.84 | 310 194 299 |
| 330.4 | 1.16 | 0.82 | 1.12 | 355 299 349 |
| 335.4 | 1.35 | 1.12 | 1.32 | 390 354 385 |
| 340.4 | 1.51 | 1.34 | 1.48 | 418 394 414 |
| 345.4 | 1.64 | 1.51 | 1.61 | 442 424 438 |
| 350.4 | 1.75 | 1.65 | 1.72 | 463 450 460 |
| 355.4 | 1.84 | 1.76 | 1.82 | 482 472 480 |
| 360.4 | 1.93 | 1.86 | 1.91 | 500 491 498 |
| 365.4 | 2.00 | 1.94 | 1.98 | 517 509 514 |
| 370.4 | 2.06 | 2.01 | 2.05 | 532 526 530 |
| 375.4 | 2.12 | 2.08 | 2.11 | 547 541 545 |
| 380.4 | 2.17 | 2.13 | 2.16 | 561 555 559 |
| 385.4 | 2.22 | 2.18 | 2.21 | 574 569 573 |
| 390.4 | 2.26 | 2.23 | 2.25 | 587 582 586 |
| 395.4 | 2.30 | 2.27 | 2.29 | 600 595 599 |
| 400.4 | 2.34 | 2.30 | 2.33 | 612 608 611 |
| 405.4 | 2.37 | 2.34 | 2.36 | 625 620 623 |

Where some of the whole tensor's principal values are negative and others positive the crystal is hyperbolic, and guides light on cones. These are the ranges over which the number of negative values stays the same, leaving out those narrower than 3 cm⁻¹:

| From (cm⁻¹) | To (cm⁻¹) | Signs |
| --- | --- | --- |
| 32 | 35 | one principal value negative |
| 254 | 260 | one principal value negative |
| 263 | 280 | one principal value negative |
| 281 | 288 | one principal value negative |
| 288 | 292 | one principal value negative |
| 302 | 306 | two negative |
| 309 | 318 | two negative |

A flat face binds a surface polariton near where ε rises through −1, and a small sphere resonates where it rises through −2. Taking each axis as if it were isotropic, and leaving out crossings that lie within 1 cm⁻¹ of a mode with strength along that axis:

| Axis | ε = −1 (cm⁻¹) | ε = −2 (cm⁻¹) |
| --- | --- | --- |
| x | 33, 269, 310 | 33 |
| y | 52, 85, 316 | 313 |
| z | 34, 48, 108, 269, 310 | 34, 48 |

With a break of under 0.5 cm⁻¹ taken as none, the widest band in which ε is under −1 is 296.5–309.6 cm⁻¹ along x, 298.4–307.3 cm⁻¹ along y and 298.4–309.7 cm⁻¹ along z. Such a band can end within 1 cm⁻¹ of a mode, and so at a crossing that the table leaves out.

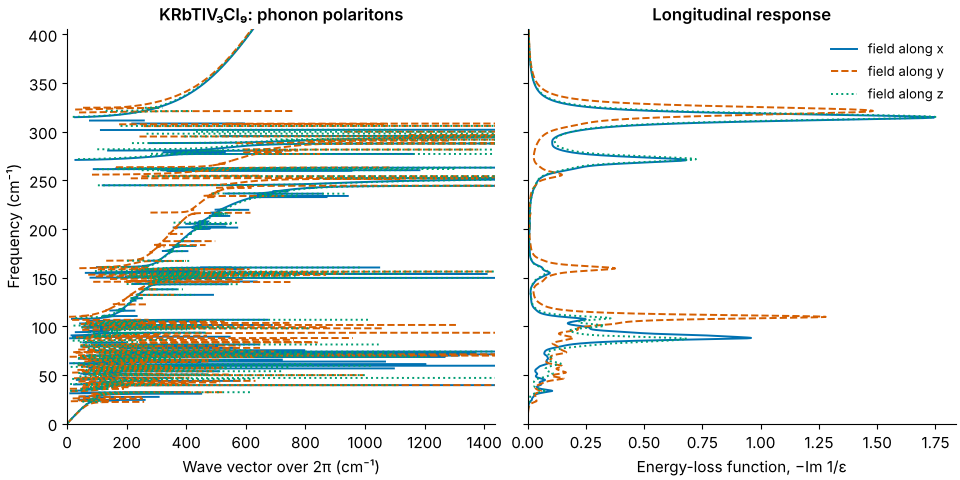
Left: the dispersion of light in ordering F1-1996 (P1), without damping, for a field along each Cartesian axis. No wave travels where a curve is missing. Right: the energy-loss function with the assumed widths, which peaks at the longitudinal frequencies.

The widest ranges over which it is hyperbolic without a break, on a grid with steps of 0.07 cm⁻¹, are 263–292, 302–320 and 81–92 cm⁻¹.

### Ordering F1-975 (P1)

It stands for 29% of the polymorph at 300 K. Its modes are its own, so what follows isn't averaged with other orderings.

The modes are from r²SCAN+rVV10 with a Hubbard U of 3.74 eV on V, and the response to a field from HSE06, in our DFT code. The log of the vibrations tells of the spins and the U.

Light and a polar vibration of the same frequency mix into a phonon polariton. Its wave vector is k = 2πν√ε(ν), where ε(ν) is ε∞ plus each mode's S/(ν₀² − ν²). The strengths S follow from the Born charges and the modes, and are printed in the log of the infrared spectrum.

With ε∞ of 3.128, 3.010 and 3.135 along x, y and z, and without damping, these give the following. A dash marks a negative permittivity, at which no wave travels. Only the diagonal is used, which is approximate in a crystal of this low symmetry.

| cm⁻¹ | ε xx | ε yy | ε zz | k/2π along x, y, z's fields (cm⁻¹) |
| --- | --- | --- | --- | --- |
| 5.4 | 9.41 | 9.45 | 9.07 | 17 17 16 |
| 10.4 | 9.71 | 9.78 | 9.31 | 32 33 32 |
| 15.4 | 10.34 | 10.51 | 9.82 | 50 50 48 |
| 20.4 | 12.04 | 12.82 | 11.05 | 71 73 68 |
| 25.4 | 10.76 | 11.57 | 13.93 | 83 86 95 |
| 30.4 | -34.42 | 6.41 | -20.63 | – 77 – |
| 35.4 | 2.65 | 14.91 | 6.53 | 58 137 90 |
| 40.4 | 13.19 | 12.48 | 10.55 | 147 143 131 |
| 45.4 | 6.99 | 13.66 | -2.40 | 120 168 – |
| 50.4 | 12.58 | 5.26 | 8.50 | 179 116 147 |
| 55.4 | 54.63 | 18.81 | 30.11 | 409 240 304 |
| 60.4 | -33.95 | -32.20 | 4.83 | – – 133 |
| 65.4 | -0.80 | -8.78 | -47.64 | – – – |
| 70.4 | 3.43 | 4.34 | 4.19 | 130 147 144 |
| 75.4 | -5.60 | 2.12 | -1.86 | – 110 – |
| 80.4 | -5.08 | 3.46 | -0.73 | – 150 – |
| 85.4 | -1.20 | 0.77 | 0.84 | – 75 78 |
| 90.4 | 0.36 | 2.60 | 1.63 | 55 146 115 |
| 95.4 | 0.69 | -14.53 | -1.33 | 79 – – |
| 100.4 | 1.18 | -1.51 | 1.95 | 109 – 140 |
| 105.4 | -23.73 | -10.98 | -33.40 | – – – |
| 110.4 | 1.27 | -0.20 | 0.34 | 124 – 64 |
| 115.4 | 2.23 | 1.14 | 1.81 | 172 123 155 |
| 120.4 | 2.60 | 1.72 | 2.41 | 194 158 187 |
| 125.4 | 2.91 | 2.14 | 2.82 | 214 183 211 |
| 130.4 | 3.15 | 2.48 | 3.09 | 232 206 229 |
| 135.4 | 3.42 | 2.80 | 3.40 | 250 227 250 |
| 140.4 | 3.78 | 3.21 | 3.79 | 273 251 273 |
| 145.4 | 3.63 | 4.10 | 4.13 | 277 294 296 |
| 150.4 | 3.07 | 2.34 | 4.13 | 264 230 306 |
| 155.4 | 1.32 | 11.38 | 3.05 | 179 524 271 |
| 160.4 | 9.41 | 0.90 | 7.92 | 492 152 451 |
| 165.4 | 3.22 | 2.05 | 3.34 | 297 237 302 |
| 170.4 | 3.55 | 2.25 | 3.60 | 321 255 324 |
| 175.4 | 3.83 | 2.60 | 3.87 | 343 283 345 |
| 180.4 | 3.88 | 2.77 | 4.00 | 356 300 361 |
| 185.4 | 4.04 | 2.91 | 4.12 | 373 316 376 |
| 190.4 | 4.22 | 3.05 | 4.30 | 391 333 395 |
| 195.4 | 4.40 | 3.14 | 4.48 | 410 346 414 |
| 200.4 | 4.51 | 3.27 | 4.65 | 426 362 432 |
| 205.4 | 4.85 | 3.40 | 4.96 | 453 379 457 |
| 210.4 | 4.99 | 3.50 | 5.10 | 470 394 475 |
| 215.4 | 5.62 | 3.84 | 6.06 | 511 422 530 |
| 220.4 | 5.52 | 3.63 | 5.52 | 518 420 518 |
| 225.4 | 6.05 | 3.85 | 6.19 | 554 442 561 |
| 230.4 | 6.74 | 4.07 | 6.94 | 598 465 607 |
| 235.4 | 8.06 | 4.40 | 8.35 | 668 494 680 |
| 240.4 | 9.62 | 4.71 | 9.99 | 746 522 760 |
| 245.4 | 6.84 | 4.17 | 7.23 | 642 501 660 |
| 250.4 | 27.45 | 7.65 | 28.95 | 1312 693 1347 |
| 255.4 | -28.12 | -1.26 | -31.23 | – – – |
| 260.4 | -5.40 | 3.19 | -5.11 | – 465 – |
| 265.4 | -4.54 | 3.24 | -4.92 | – 478 – |
| 270.4 | -0.28 | 4.25 | -0.66 | – 557 – |
| 275.4 | 1.38 | 5.17 | 1.10 | 324 626 289 |
| 280.4 | 2.92 | 5.16 | 3.18 | 479 637 500 |
| 285.4 | 4.30 | 6.78 | 3.60 | 592 743 541 |
| 290.4 | 7.50 | 10.18 | 6.44 | 795 927 737 |
| 295.4 | 2670.59 | 554.43 | 1669.90 | 15266 6956 12071 |
| 300.4 | -5.76 | -1.17 | -4.82 | – – – |
| 305.4 | -2.93 | -7.05 | -3.13 | – – – |
| 310.4 | -0.72 | -2.71 | -0.81 | – – – |
| 315.4 | 0.10 | -1.10 | 0.03 | 99 – 54 |
| 320.4 | 0.58 | 0.26 | 0.61 | 245 163 249 |
| 325.4 | 0.91 | 0.36 | 0.86 | 311 196 302 |
| 330.4 | 1.16 | 0.81 | 1.13 | 356 298 351 |
| 335.4 | 1.35 | 1.11 | 1.33 | 390 353 386 |
| 340.4 | 1.51 | 1.33 | 1.49 | 418 392 415 |
| 345.4 | 1.64 | 1.50 | 1.62 | 442 423 440 |
| 350.4 | 1.75 | 1.64 | 1.73 | 463 449 461 |
| 355.4 | 1.84 | 1.76 | 1.83 | 483 471 481 |
| 360.4 | 1.93 | 1.85 | 1.91 | 500 491 498 |
| 365.4 | 2.00 | 1.94 | 1.99 | 517 509 515 |
| 370.4 | 2.06 | 2.01 | 2.05 | 532 525 531 |
| 375.4 | 2.12 | 2.07 | 2.11 | 547 540 545 |
| 380.4 | 2.17 | 2.13 | 2.16 | 561 555 560 |
| 385.4 | 2.22 | 2.18 | 2.21 | 574 569 573 |
| 390.4 | 2.26 | 2.22 | 2.26 | 587 582 586 |
| 395.4 | 2.30 | 2.26 | 2.30 | 600 595 599 |
| 400.4 | 2.34 | 2.30 | 2.33 | 613 607 612 |
| 405.4 | 2.37 | 2.33 | 2.37 | 625 619 624 |

Where some of the whole tensor's principal values are negative and others positive the crystal is hyperbolic, and guides light on cones. These are the ranges over which the number of negative values stays the same, leaving out those narrower than 3 cm⁻¹:

| From (cm⁻¹) | To (cm⁻¹) | Signs |
| --- | --- | --- |
| 33 | 36 | one principal value negative |
| 108 | 114 | one principal value negative |
| 254 | 260 | one principal value negative |
| 264 | 277 | one principal value negative |
| 281 | 288 | one principal value negative |
| 292 | 295 | one principal value negative |
| 312 | 318 | two negative |

A flat face binds a surface polariton near where ε rises through −1, and a small sphere resonates where it rises through −2. Taking each axis as if it were isotropic, and leaving out crossings that lie within 1 cm⁻¹ of a mode with strength along that axis:

| Axis | ε = −1 (cm⁻¹) | ε = −2 (cm⁻¹) |
| --- | --- | --- |
| x | 35, 269 | 34, 76, 85 |
| y | 47, 85, 316 | 47, 85, 109, 308, 313 |
| z | 34, 85, 109, 310 | 34, 84, 109, 307 |

With a break of under 0.5 cm⁻¹ taken as none, the widest band in which ε is under −1 is 295.4–307.9 cm⁻¹ along x, 298.1–307.8 cm⁻¹ along y and 253.5–262.3 cm⁻¹ along z. Such a band can end within 1 cm⁻¹ of a mode, and so at a crossing that the table leaves out.

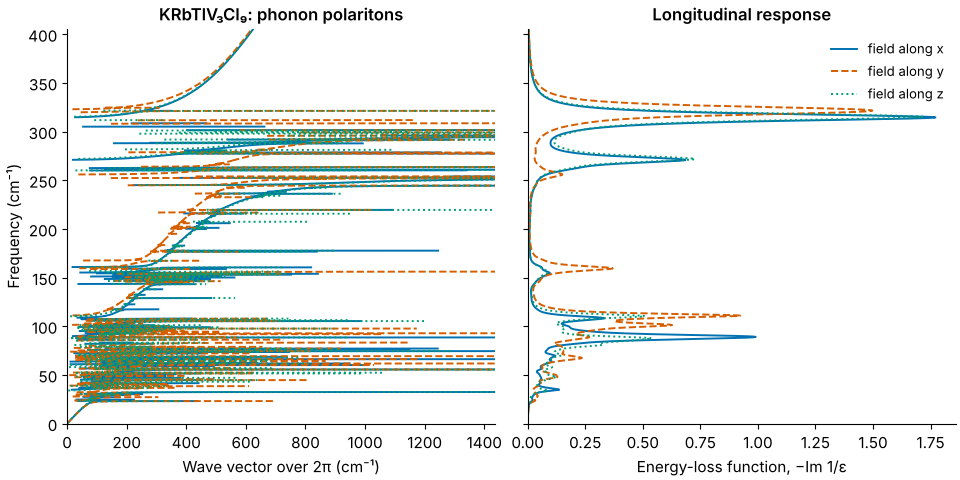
Left: the dispersion of light in ordering F1-975 (P1), without damping, for a field along each Cartesian axis. No wave travels where a curve is missing. Right: the energy-loss function with the assumed widths, which peaks at the longitudinal frequencies.

The widest ranges over which it is hyperbolic without a break, on a grid with steps of 0.07 cm⁻¹, are 264–291, 301–320 and 82–97 cm⁻¹.

### Ordering F1-355 (P1)

It stands for 21% of the polymorph at 300 K. Its modes are its own, so what follows isn't averaged with other orderings.

The modes are from r²SCAN+rVV10 with a Hubbard U of 3.74 eV on V, and the response to a field from HSE06, in our DFT code. The log of the vibrations tells of the spins and the U.

Light and a polar vibration of the same frequency mix into a phonon polariton. Its wave vector is k = 2πν√ε(ν), where ε(ν) is ε∞ plus each mode's S/(ν₀² − ν²). The strengths S follow from the Born charges and the modes, and are printed in the log of the infrared spectrum.

With ε∞ of 3.125, 3.016 and 3.135 along x, y and z, and without damping, these give the following. A dash marks a negative permittivity, at which no wave travels. Only the diagonal is used, which is approximate in a crystal of this low symmetry.

| cm⁻¹ | ε xx | ε yy | ε zz | k/2π along x, y, z's fields (cm⁻¹) |
| --- | --- | --- | --- | --- |
| 5.4 | 9.26 | 9.89 | 9.13 | 16 17 16 |
| 10.4 | 9.52 | 10.38 | 9.38 | 32 34 32 |
| 15.4 | 10.04 | 11.61 | 9.90 | 49 52 48 |
| 20.4 | 11.29 | 17.29 | 11.08 | 69 85 68 |
| 25.4 | 12.01 | -7.88 | 11.17 | 88 – 85 |
| 30.4 | 11.91 | 7.71 | 17.48 | 105 84 127 |
| 35.4 | 35.23 | 19.34 | 21.15 | 210 156 163 |
| 40.4 | 14.37 | 5.55 | 37.49 | 153 95 247 |
| 45.4 | -5.07 | -22.53 | -2.59 | – – – |
| 50.4 | 6.59 | -18.61 | 4.99 | 129 – 113 |
| 55.4 | -14.38 | -166.25 | -14.02 | – – – |
| 60.4 | 32.07 | 5.20 | 42.40 | 342 138 393 |
| 65.4 | 6.24 | 3.91 | 8.42 | 163 129 190 |
| 70.4 | 9.87 | 3.67 | 12.73 | 221 135 251 |
| 75.4 | -11.21 | 1.81 | -9.57 | – 101 – |
| 80.4 | 29.91 | 10.49 | 71.37 | 440 260 679 |
| 85.4 | -35.86 | -11.04 | -28.55 | – – – |
| 90.4 | 0.52 | 6.10 | 0.68 | 65 223 75 |
| 95.4 | 1.76 | -10.56 | -1.29 | 127 – – |
| 100.4 | -11.24 | -1.98 | -5.29 | – – – |
| 105.4 | 2.76 | 6.35 | 1.55 | 175 266 131 |
| 110.4 | 1.00 | -3.67 | 1.74 | 110 – 146 |
| 115.4 | 2.19 | 0.22 | 2.42 | 171 54 179 |
| 120.4 | 2.58 | 1.28 | 2.71 | 194 136 198 |
| 125.4 | 2.91 | 1.87 | 2.99 | 214 172 217 |
| 130.4 | 3.14 | 2.27 | 3.24 | 231 196 235 |
| 135.4 | 3.42 | 2.69 | 3.47 | 250 222 252 |
| 140.4 | 3.76 | 3.19 | 3.78 | 272 251 273 |
| 145.4 | 3.95 | 4.08 | 3.81 | 289 294 284 |
| 150.4 | 4.67 | 4.50 | 4.40 | 325 319 315 |
| 155.4 | 1.80 | 9.47 | 3.19 | 208 478 277 |
| 160.4 | 15.85 | 1.15 | 14.90 | 639 172 619 |
| 165.4 | 3.22 | 2.03 | 3.30 | 297 235 301 |
| 170.4 | 3.55 | 2.21 | 3.60 | 321 253 323 |
| 175.4 | 3.77 | 2.58 | 3.84 | 341 282 344 |
| 180.4 | 3.95 | 2.79 | 4.04 | 359 301 363 |
| 185.4 | 4.05 | 2.92 | 4.09 | 373 317 375 |
| 190.4 | 4.23 | 3.06 | 4.29 | 392 333 394 |
| 195.4 | 4.42 | 3.16 | 4.46 | 411 347 413 |
| 200.4 | 4.56 | 3.35 | 4.71 | 428 367 435 |
| 205.4 | 4.85 | 3.42 | 4.92 | 453 380 456 |
| 210.4 | 4.97 | 3.52 | 5.05 | 469 395 473 |
| 215.4 | 5.89 | 3.97 | 5.53 | 523 429 507 |
| 220.4 | 5.53 | 3.48 | 5.68 | 518 411 525 |
| 225.4 | 6.06 | 3.83 | 6.21 | 555 441 562 |
| 230.4 | 6.81 | 4.04 | 6.96 | 601 463 608 |
| 235.4 | 7.94 | 4.33 | 8.17 | 663 490 673 |
| 240.4 | 9.41 | 4.73 | 9.77 | 738 523 751 |
| 245.4 | 5.00 | 4.26 | 5.16 | 548 507 557 |
| 250.4 | 22.11 | 7.15 | 23.42 | 1177 670 1212 |
| 255.4 | -39.32 | -3.31 | -41.52 | – – – |
| 260.4 | -4.27 | 2.69 | -4.74 | – 427 – |
| 265.4 | -3.30 | 3.52 | -3.30 | – 498 – |
| 270.4 | -0.03 | 4.12 | -0.36 | – 549 – |
| 275.4 | 1.49 | 4.97 | 1.18 | 336 614 299 |
| 280.4 | 2.53 | 4.88 | 2.09 | 446 620 405 |
| 285.4 | 4.25 | 6.64 | 3.90 | 588 735 564 |
| 290.4 | -13.26 | 1.71 | -18.93 | – 380 – |
| 295.4 | 259.77 | 49.11 | 176.74 | 4761 2070 3927 |
| 300.4 | -5.10 | -16.61 | -3.95 | – – – |
| 305.4 | -2.93 | 4.27 | -2.60 | – 631 – |
| 310.4 | -0.69 | -3.00 | -0.91 | – – – |
| 315.4 | 0.11 | -1.00 | 0.01 | 104 – 36 |
| 320.4 | 0.59 | 0.25 | 0.56 | 245 161 240 |
| 325.4 | 0.91 | 0.35 | 0.86 | 311 192 302 |
| 330.4 | 1.16 | 0.81 | 1.13 | 356 297 351 |
| 335.4 | 1.35 | 1.10 | 1.33 | 390 352 387 |
| 340.4 | 1.51 | 1.32 | 1.49 | 418 392 416 |
| 345.4 | 1.64 | 1.50 | 1.62 | 442 423 440 |
| 350.4 | 1.75 | 1.64 | 1.74 | 463 449 462 |
| 355.4 | 1.84 | 1.76 | 1.83 | 482 471 481 |
| 360.4 | 1.92 | 1.85 | 1.92 | 500 491 499 |
| 365.4 | 2.00 | 1.94 | 1.99 | 516 509 516 |
| 370.4 | 2.06 | 2.01 | 2.06 | 532 525 531 |
| 375.4 | 2.12 | 2.07 | 2.12 | 546 541 546 |
| 380.4 | 2.17 | 2.13 | 2.17 | 560 555 560 |
| 385.4 | 2.22 | 2.18 | 2.22 | 574 569 574 |
| 390.4 | 2.26 | 2.22 | 2.26 | 587 582 587 |
| 395.4 | 2.30 | 2.27 | 2.30 | 600 595 600 |
| 400.4 | 2.34 | 2.30 | 2.34 | 612 608 612 |
| 405.4 | 2.37 | 2.34 | 2.37 | 624 620 624 |

Where some of the whole tensor's principal values are negative and others positive the crystal is hyperbolic, and guides light on cones. These are the ranges over which the number of negative values stays the same, leaving out those narrower than 3 cm⁻¹:

| From (cm⁻¹) | To (cm⁻¹) | Signs |
| --- | --- | --- |
| 109 | 115 | one principal value negative |
| 254 | 261 | one principal value negative |
| 262 | 265 | one principal value negative |
| 266 | 277 | one principal value negative |
| 280 | 290 | one principal value negative |
| 291 | 295 | one principal value negative |
| 306 | 309 | two negative |
| 309 | 318 | two negative |

A flat face binds a surface polariton near where ε rises through −1, and a small sphere resonates where it rises through −2. Taking each axis as if it were isotropic, and leaving out crossings that lie within 1 cm⁻¹ of a mode with strength along that axis:

| Axis | ε = −1 (cm⁻¹) | ε = −2 (cm⁻¹) |
| --- | --- | --- |
| x | 76 | 76 |
| y | 26, 58, 83, 113, 256, 315 | 52, 57, 256, 312 |
| z | 34, 57, 76, 84, 269 | 34, 57, 76, 83, 307 |

With a break of under 0.5 cm⁻¹ taken as none, the widest band in which ε is under −1 is 295.5–309.4 cm⁻¹ along x, 305.7–315.4 cm⁻¹ along y and 253.7–268.9 cm⁻¹ along z. Such a band can end within 1 cm⁻¹ of a mode, and so at a crossing that the table leaves out.

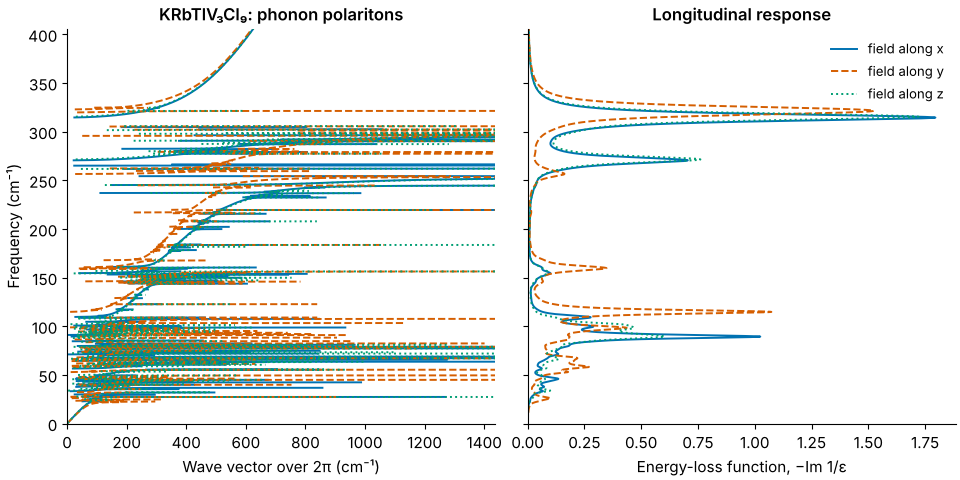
Left: the dispersion of light in ordering F1-355 (P1), without damping, for a field along each Cartesian axis. No wave travels where a curve is missing. Right: the energy-loss function with the assumed widths, which peaks at the longitudinal frequencies.

The widest ranges over which it is hyperbolic without a break, on a grid with steps of 0.07 cm⁻¹, are 277–298, 86–103 and 266–277 cm⁻¹.

## Raman spectrum: polymorph F1 of KRbTlV3Cl9

Polymorph F1 of KRbTlV3Cl9 has several orderings, and each that is calculated stands for those nearest to it. At 300 K, ordering F1-1996 (P1) stands for 44%, ordering F1-975 (P1) stands for 29% and ordering F1-355 (P1) stands for 21% of the polymorph. Orderings that stand for the other 6% weren't taken further.

### Ordering F1-1996 (P1)

#### The Raman tensors

A vibration scatters light if it changes the polarisability. The modes are from r²SCAN+rVV10 with a Hubbard U of 3.74 eV on V. Each allowed mode was frozen in, by 0.03 Å for the atom that moves most and in both senses, and ε∞ was calculated for both in HSE06, in our DFT code, on a mesh of 2×2×1 k-points. The slope of the polarisability is V/4π times that of ε∞, and was averaged over the symmetry. This took the place of third-order perturbation theory, whose estimate of its own error was 49% of the largest entry, and so over the 25% that is accepted.

The log of the vibrations tells of the spins and the U.

Our DFT code returned these values of ε∞, as xx, yy, zz, yz, xz and xy, with the normal coordinate Q in Å √amu:

| cm⁻¹ | Symmetry | Q | At +Q | At −Q |
| --- | --- | --- | --- | --- |
| 22.4 | A | 0.6302 | 3.116688 3.000379 3.117104 0.044878 0.142846 0.042862 | 3.115728 3.001697 3.117009 0.043274 0.143580 0.044087 |
| 23.7 | A | 0.9539 | 3.115644 3.001696 3.116958 0.044144 0.143471 0.043483 | 3.116762 3.000471 3.117096 0.044013 0.142899 0.043404 |
| 24.4 | A | 1.0433 | 3.115884 3.001722 3.116814 0.044523 0.143432 0.042791 | 3.116522 3.000405 3.117281 0.043612 0.142846 0.044098 |
| 25.5 | A | 0.6092 | 3.116374 3.001167 3.116864 0.044471 0.143070 0.043237 | 3.116041 3.000931 3.117241 0.043691 0.143365 0.043697 |
| 27.5 | A | 0.6859 | 3.115804 3.001772 3.116802 0.044118 0.143723 0.042999 | 3.116607 3.000316 3.117296 0.044050 0.142718 0.043938 |
| 29.9 | A | 0.7410 | 3.115817 2.999986 3.118490 0.043012 0.142638 0.045042 | 3.116554 3.002138 3.115583 0.045140 0.143825 0.041932 |
| 30.7 | A | 0.6872 | 3.116583 3.000973 3.116691 0.043635 0.143360 0.043704 | 3.115819 3.001131 3.117413 0.044518 0.143088 0.043235 |
| 31.7 | A | 0.6601 | 3.115945 3.001353 3.116826 0.044140 0.143452 0.043136 | 3.116460 3.000736 3.117253 0.044047 0.143002 0.043813 |
| 32.3 | A | 0.8051 | 3.116102 3.001129 3.117154 0.044306 0.143179 0.043333 | 3.116303 3.000959 3.116933 0.043859 0.143267 0.043636 |
| 35.7 | A | 0.6985 | 3.116931 3.000394 3.117229 0.044538 0.143261 0.042967 | 3.115499 3.001693 3.116895 0.043648 0.143170 0.043984 |
| 37.4 | A | 0.6443 | 3.116744 2.999963 3.117604 0.044350 0.143056 0.043476 | 3.115691 3.002088 3.116521 0.043834 0.143396 0.043457 |
| 39.6 | A | 1.0574 | 3.116762 3.001146 3.116698 0.043353 0.143212 0.043839 | 3.115704 3.000904 3.117392 0.044818 0.143220 0.043082 |
| 40.0 | A | 0.7756 | 3.116454 3.001233 3.116700 0.044732 0.142359 0.042859 | 3.115970 3.000853 3.117400 0.043447 0.144087 0.044105 |
| 40.5 | A | 0.7905 | 3.117004 3.000005 3.117470 0.044723 0.143558 0.043596 | 3.115434 3.002083 3.116652 0.043461 0.142877 0.043348 |
| 41.4 | A | 0.7208 | 3.115463 3.001838 3.116998 0.043696 0.144062 0.043039 | 3.116933 3.000261 3.117116 0.044462 0.142402 0.043910 |
| 42.3 | A | 0.7108 | 3.116646 3.000607 3.117041 0.044204 0.143650 0.042814 | 3.115801 3.001464 3.117087 0.043965 0.142781 0.044116 |
| 44.0 | A | 0.8553 | 3.117064 3.000133 3.117231 0.045606 0.142550 0.043203 | 3.115347 3.001926 3.116863 0.042611 0.143899 0.043786 |
| 45.7 | A | 0.6388 | 3.116733 3.000504 3.117374 0.043898 0.142182 0.043702 | 3.115691 3.001590 3.116724 0.044279 0.144258 0.043244 |
| 47.0 | A | 0.6915 | 3.116097 3.001371 3.116876 0.043868 0.142962 0.043526 | 3.116343 3.000721 3.117220 0.044315 0.143482 0.043409 |
| 49.8 | A | 0.5667 | 3.116037 3.001778 3.116647 0.044407 0.142920 0.043263 | 3.116380 3.000323 3.117466 0.043766 0.143519 0.043681 |
| 50.5 | A | 0.6618 | 3.115928 3.001004 3.117172 0.044227 0.143798 0.043441 | 3.116490 3.001140 3.116935 0.043914 0.142602 0.043496 |
| 51.2 | A | 0.6360 | 3.116387 3.001276 3.116948 0.044631 0.142940 0.042788 | 3.116036 3.000871 3.117154 0.043526 0.143466 0.044141 |
| 53.8 | A | 0.3924 | 3.116348 3.000995 3.116888 0.044020 0.143328 0.043478 | 3.116076 3.001103 3.117224 0.044144 0.143108 0.043461 |
| 54.8 | A | 0.5866 | 3.116182 3.001432 3.116536 0.044287 0.143230 0.042976 | 3.116239 3.000665 3.117566 0.043879 0.143191 0.043966 |
| 56.7 | A | 0.4161 | 3.116019 3.001129 3.116897 0.044092 0.143297 0.043677 | 3.116396 3.000959 3.117203 0.044077 0.143140 0.043262 |
| 57.6 | A | 0.3142 | 3.116324 3.000960 3.117183 0.044237 0.143150 0.043469 | 3.116097 3.001136 3.116923 0.043930 0.143290 0.043475 |
| 59.0 | A | 0.6821 | 3.116010 3.000856 3.117149 0.044227 0.143550 0.043176 | 3.116421 3.001235 3.116949 0.043934 0.142844 0.043763 |
| 59.5 | A | 0.5993 | 3.116510 3.000845 3.117090 0.043820 0.142934 0.043888 | 3.115906 3.001258 3.117023 0.044350 0.143495 0.043051 |
| 61.2 | A | 0.6467 | 3.116692 3.000460 3.117270 0.044035 0.142980 0.043558 | 3.115740 3.001648 3.116832 0.044128 0.143441 0.043365 |
| 63.4 | A | 0.5471 | 3.116056 3.001107 3.117224 0.043956 0.143169 0.043509 | 3.116406 3.001013 3.116907 0.044210 0.143217 0.043442 |
| 63.8 | A | 0.5994 | 3.116299 3.000543 3.117467 0.044321 0.142690 0.043284 | 3.116151 3.001556 3.116644 0.043853 0.143698 0.043648 |
| 65.0 | A | 0.6857 | 3.116743 3.000423 3.116966 0.043641 0.143089 0.043449 | 3.115691 3.001675 3.117121 0.044533 0.143313 0.043470 |
| 65.8 | A | 0.5015 | 3.115994 3.001411 3.116859 0.044360 0.143336 0.043415 | 3.116426 3.000686 3.117240 0.043806 0.143097 0.043518 |
| 66.8 | A | 0.4451 | 3.116387 3.000926 3.117054 0.044284 0.143035 0.043385 | 3.116043 3.001175 3.117056 0.043883 0.143389 0.043554 |
| 67.2 | A | 0.4654 | 3.116046 3.001075 3.117211 0.044421 0.143382 0.042982 | 3.116383 3.001045 3.116910 0.043744 0.143039 0.043946 |
| 68.5 | A | 0.5702 | 3.115985 3.000767 3.117542 0.044128 0.142907 0.043632 | 3.116442 3.001328 3.116567 0.044049 0.143505 0.043301 |
| 69.9 | A | 0.5759 | 3.115721 3.001226 3.117512 0.043945 0.143273 0.043716 | 3.116697 3.000880 3.116594 0.044219 0.143147 0.043218 |
| 71.2 | A | 0.6069 | 3.116284 3.001481 3.116594 0.044063 0.143458 0.043344 | 3.116173 3.000648 3.117512 0.044114 0.142926 0.043563 |
| 72.3 | A | 0.4976 | 3.116377 3.000991 3.117051 0.043875 0.143376 0.043431 | 3.116029 3.001093 3.117047 0.044299 0.143057 0.043502 |
| 73.2 | A | 0.5449 | 3.115824 3.001126 3.117290 0.043552 0.143267 0.043924 | 3.116600 3.000964 3.116799 0.044615 0.143170 0.043006 |
| 74.1 | A | 0.4734 | 3.116222 3.000821 3.117110 0.043673 0.143050 0.043660 | 3.116186 3.001262 3.116984 0.044497 0.143396 0.043280 |
| 75.5 | A | 0.3506 | 3.116207 3.001091 3.116912 0.044178 0.143250 0.043146 | 3.116206 3.000996 3.117190 0.043990 0.143196 0.043796 |
| 77.7 | A | 0.4584 | 3.116074 3.000952 3.117319 0.043697 0.143271 0.042977 | 3.116335 3.001135 3.116784 0.044470 0.143173 0.043965 |
| 77.8 | A | 0.6271 | 3.116268 3.000869 3.117329 0.043322 0.143456 0.042893 | 3.116165 3.001211 3.116798 0.044853 0.142982 0.044044 |
| 79.7 | A | 0.4003 | 3.116243 3.001098 3.117078 0.043829 0.143415 0.043084 | 3.116176 3.000989 3.117023 0.044343 0.143037 0.043858 |
| 80.2 | A | 0.5737 | 3.115822 3.001279 3.117118 0.043568 0.143362 0.043528 | 3.116597 3.000825 3.116979 0.044604 0.143066 0.043401 |
| 81.3 | A | 0.5593 | 3.116284 3.001170 3.116773 0.044454 0.143199 0.043529 | 3.116153 3.000927 3.117361 0.043722 0.143244 0.043394 |
| 83.4 | A | 0.6157 | 3.116135 3.000739 3.117461 0.044078 0.142889 0.043268 | 3.116305 3.001380 3.116657 0.044089 0.143558 0.043667 |
| 83.9 | A | 0.6481 | 3.116255 3.001362 3.116653 0.043645 0.143189 0.043307 | 3.116197 3.000760 3.117469 0.044523 0.143248 0.043626 |
| 86.2 | A | 0.6925 | 3.116349 3.001536 3.116772 0.043818 0.143623 0.043648 | 3.116121 3.000677 3.117386 0.044344 0.142837 0.043265 |
| 87.9 | A | 0.7684 | 3.115783 3.001040 3.117721 0.044130 0.143022 0.043447 | 3.116704 3.001208 3.116472 0.044009 0.143419 0.043477 |
| 89.3 | A | 0.7102 | 3.116363 3.001373 3.116791 0.043650 0.143312 0.043802 | 3.116126 3.000839 3.117398 0.044439 0.143056 0.043186 |
| 89.8 | A | 0.8569 | 3.116884 3.001038 3.116590 0.043918 0.142745 0.044129 | 3.115593 3.001207 3.117610 0.044249 0.143611 0.042816 |
| 90.3 | A | 0.4039 | 3.116350 3.000609 3.117212 0.044175 0.142764 0.043577 | 3.116093 3.001493 3.116930 0.043999 0.143694 0.043365 |
| 92.1 | A | 0.6224 | 3.116380 3.000841 3.117180 0.043827 0.142493 0.043621 | 3.116116 3.001314 3.117034 0.044323 0.143906 0.043329 |
| 92.9 | A | 0.6895 | 3.115721 3.001486 3.117113 0.044073 0.142698 0.043264 | 3.116779 3.000683 3.117096 0.044087 0.143758 0.043696 |
| 93.4 | A | 0.4962 | 3.116093 3.000956 3.117306 0.044005 0.143151 0.043925 | 3.116375 3.001163 3.116835 0.044163 0.143311 0.043010 |
| 94.2 | A | 0.6613 | 3.115546 3.001119 3.117581 0.043761 0.142691 0.043389 | 3.116950 3.001069 3.116634 0.044376 0.143662 0.043548 |
| 94.7 | A | 0.8151 | 3.117065 3.000689 3.116970 0.044155 0.143577 0.043102 | 3.115448 3.001586 3.117246 0.043995 0.142803 0.043766 |
| 95.3 | A | 0.6865 | 3.116596 3.001030 3.116842 0.044399 0.142945 0.043166 | 3.115890 3.001210 3.117322 0.043763 0.143482 0.043727 |
| 96.8 | A | 0.7181 | 3.116345 3.001396 3.116939 0.044405 0.143586 0.043193 | 3.116164 3.000850 3.117265 0.043756 0.142861 0.043708 |
| 98.0 | A | 0.3879 | 3.116061 3.001173 3.117100 0.044085 0.143552 0.043311 | 3.116370 3.000928 3.117012 0.044086 0.142893 0.043634 |
| 99.2 | A | 0.5949 | 3.116145 3.001490 3.116922 0.043921 0.143315 0.043864 | 3.116323 3.000710 3.117237 0.044247 0.143119 0.043052 |
| 99.6 | A | 0.4266 | 3.115918 3.001576 3.116850 0.043804 0.143103 0.043647 | 3.116515 3.000540 3.117274 0.044365 0.143340 0.043295 |
| 100.0 | A | 0.5426 | 3.116197 3.001018 3.117154 0.044099 0.143409 0.043729 | 3.116280 3.001175 3.117011 0.044048 0.142988 0.043196 |
| 101.4 | A | 0.5682 | 3.115875 3.001597 3.117036 0.043907 0.143200 0.043859 | 3.116607 3.000599 3.117114 0.044250 0.143210 0.043064 |
| 102.9 | A | 0.5245 | 3.116433 3.001123 3.116859 0.044071 0.142983 0.043268 | 3.116025 3.001060 3.117290 0.044081 0.143432 0.043675 |
| 103.5 | A | 0.4580 | 3.116190 3.001114 3.117036 0.044120 0.143141 0.043420 | 3.116274 3.001022 3.117099 0.044052 0.143291 0.043515 |
| 105.1 | A | 0.4613 | 3.116421 3.000891 3.117053 0.044309 0.143119 0.043353 | 3.116040 3.001243 3.117083 0.043862 0.143306 0.043586 |
| 106.7 | A | 0.3900 | 3.116226 3.000954 3.116963 0.044180 0.143105 0.043292 | 3.116207 3.001148 3.117153 0.043991 0.143340 0.043654 |
| 110.6 | A | 0.6881 | 3.115327 3.001354 3.117907 0.044583 0.143140 0.043382 | 3.117293 3.000991 3.116368 0.043569 0.143236 0.043543 |
| 116.1 | A | 0.5316 | 3.116317 2.999329 3.118803 0.042094 0.142160 0.046155 | 3.116263 3.002881 3.115436 0.046081 0.144219 0.040759 |
| 117.5 | A | 0.4884 | 3.116231 3.002085 3.116141 0.045296 0.143787 0.041869 | 3.116294 3.000110 3.118064 0.042870 0.142631 0.045059 |
| 122.5 | A | 0.8582 | 3.112569 3.007855 3.115635 0.040435 0.146950 0.045141 | 3.120127 2.994698 3.118753 0.047649 0.139402 0.041771 |
| 126.4 | A | 1.0045 | 3.116501 3.001533 3.117186 0.044486 0.143238 0.042966 | 3.116685 3.001006 3.117567 0.043739 0.143026 0.043865 |
| 128.8 | A | 1.0361 | 3.115599 3.002692 3.116787 0.043297 0.143221 0.043326 | 3.117270 3.000040 3.117798 0.044763 0.143223 0.043612 |
| 129.3 | A | 1.0871 | 3.118742 2.999618 3.117215 0.041817 0.142337 0.045639 | 3.114516 3.003085 3.117601 0.046375 0.143900 0.041188 |
| 132.3 | A | 0.9574 | 3.117057 2.998829 3.117699 0.044755 0.142502 0.042557 | 3.115741 3.004008 3.116828 0.043225 0.143877 0.044344 |
| 138.0 | A | 0.8772 | 3.116146 3.002270 3.117256 0.043521 0.142752 0.043311 | 3.116677 3.000479 3.117274 0.044511 0.143571 0.043573 |
| 143.3 | A | 0.5845 | 3.117787 3.001015 3.116133 0.043210 0.143218 0.043766 | 3.114968 3.001330 3.118298 0.044959 0.143150 0.043174 |
| 145.5 | A | 0.5516 | 3.116836 3.000887 3.117146 0.044842 0.142811 0.043064 | 3.115827 3.001512 3.117171 0.043319 0.143640 0.043806 |
| 146.0 | A | 0.6511 | 3.115249 3.001913 3.117679 0.044185 0.143287 0.043563 | 3.117530 3.000487 3.116746 0.043967 0.143144 0.043405 |
| 146.3 | A | 0.6919 | 3.115264 3.001909 3.117709 0.043817 0.143718 0.043163 | 3.117623 3.000582 3.116771 0.044319 0.142727 0.043731 |
| 147.2 | A | 0.6836 | 3.116315 3.000905 3.117268 0.043735 0.143194 0.043735 | 3.116493 3.001451 3.117224 0.044405 0.143221 0.043246 |
| 148.3 | A | 0.5725 | 3.115969 3.001345 3.117165 0.044001 0.143436 0.043772 | 3.116749 3.001023 3.117224 0.044166 0.142978 0.043157 |
| 148.5 | A | 0.6400 | 3.116400 3.000890 3.117545 0.044269 0.143380 0.042698 | 3.116324 3.001463 3.116872 0.043905 0.143092 0.044258 |
| 149.1 | A | 0.6320 | 3.116886 3.000905 3.116893 0.043830 0.143002 0.043232 | 3.115900 3.001450 3.117586 0.044353 0.143526 0.043751 |
| 149.8 | A | 0.6544 | 3.116199 3.000890 3.117755 0.044333 0.143047 0.043202 | 3.116596 3.001553 3.116689 0.043846 0.143417 0.043770 |
| 151.1 | A | 0.7330 | 3.116283 3.001333 3.117180 0.044397 0.143286 0.043082 | 3.116569 3.001161 3.117351 0.043797 0.143191 0.043848 |
| 151.5 | A | 0.7707 | 3.115663 3.001681 3.117512 0.044607 0.143302 0.043162 | 3.117268 3.000800 3.117088 0.043611 0.143298 0.043846 |
| 151.9 | A | 0.7090 | 3.115805 3.001062 3.117555 0.044389 0.143167 0.043602 | 3.117009 3.001386 3.116999 0.043802 0.143362 0.043342 |
| 152.8 | A | 0.5507 | 3.115822 3.001289 3.117716 0.043888 0.143361 0.043329 | 3.116851 3.001068 3.116630 0.044269 0.143133 0.043600 |
| 153.3 | A | 0.6501 | 3.115736 3.000650 3.118498 0.043710 0.143077 0.043180 | 3.117055 3.001720 3.116065 0.044509 0.143499 0.043803 |
| 153.7 | A | 0.6499 | 3.115875 3.001262 3.117733 0.044279 0.142973 0.043598 | 3.116920 3.001204 3.116736 0.043909 0.143512 0.043348 |
| 154.0 | A | 0.6177 | 3.116594 3.001893 3.116610 0.044301 0.143455 0.043229 | 3.116138 3.000512 3.117865 0.043872 0.143025 0.043702 |
| 154.6 | A | 0.7714 | 3.117468 3.000803 3.116907 0.043765 0.143464 0.043667 | 3.115533 3.001665 3.117879 0.044463 0.143145 0.043370 |
| 155.2 | A | 0.6470 | 3.116288 3.000755 3.116827 0.044432 0.144209 0.042840 | 3.116504 3.001663 3.117703 0.043731 0.142251 0.044118 |
| 156.3 | A | 0.6262 | 3.116338 3.000897 3.117423 0.044153 0.143034 0.043346 | 3.116390 3.001500 3.116988 0.044012 0.143343 0.043574 |
| 158.5 | A | 0.6215 | 3.116342 3.000721 3.117921 0.043749 0.143661 0.043121 | 3.116417 3.001743 3.116508 0.044401 0.142805 0.043839 |
| 158.7 | A | 0.5865 | 3.114670 3.001570 3.118325 0.044524 0.143492 0.042933 | 3.118037 3.000832 3.116067 0.043645 0.142984 0.044015 |
| 159.9 | A | 0.7400 | 3.117039 3.001401 3.116201 0.044061 0.143199 0.043583 | 3.115839 3.001223 3.118332 0.044113 0.143326 0.043353 |
| 160.3 | A | 0.6624 | 3.115983 3.001872 3.116910 0.044379 0.142528 0.044098 | 3.116771 3.000619 3.117503 0.043793 0.143964 0.042839 |
| 160.4 | A | 0.6801 | 3.115983 3.000969 3.117490 0.044339 0.143536 0.043091 | 3.116669 3.001300 3.116820 0.043835 0.142942 0.043846 |
| 160.9 | A | 0.7395 | 3.117290 2.999185 3.118494 0.043184 0.143979 0.042212 | 3.115598 3.003519 3.116076 0.044948 0.142481 0.044713 |
| 162.0 | A | 0.7293 | 3.118189 3.001142 3.115444 0.043649 0.143569 0.043285 | 3.114511 3.001123 3.118910 0.044536 0.142903 0.043636 |
| 167.2 | A | 0.6299 | 3.116104 3.001298 3.117467 0.043820 0.143496 0.043336 | 3.116447 3.000973 3.116784 0.044313 0.142959 0.043592 |
| 168.5 | A | 0.5711 | 3.115886 3.001983 3.115823 0.044997 0.142527 0.044628 | 3.116621 3.000263 3.118389 0.043131 0.143933 0.042309 |
| 176.2 | A | 0.5549 | 3.116769 3.000996 3.117216 0.044141 0.143340 0.043543 | 3.115829 3.001168 3.117024 0.044054 0.143119 0.043403 |
| 177.3 | A | 0.5589 | 3.116042 3.001112 3.117130 0.044435 0.143106 0.043359 | 3.116497 3.001055 3.117102 0.043754 0.143366 0.043588 |
| 177.6 | A | 0.6140 | 3.116696 3.000815 3.117564 0.043576 0.143639 0.043073 | 3.115905 3.001398 3.116720 0.044627 0.142836 0.043867 |
| 178.5 | A | 0.5022 | 3.116249 3.000954 3.117331 0.044149 0.143287 0.043527 | 3.116256 3.001198 3.116917 0.044032 0.143164 0.043435 |
| 181.4 | A | 0.5440 | 3.115802 3.001370 3.117339 0.043597 0.143628 0.043069 | 3.116724 3.000817 3.116966 0.044531 0.142850 0.043882 |
| 181.8 | A | 0.5435 | 3.116959 3.001085 3.117015 0.044060 0.143322 0.043698 | 3.115595 3.001103 3.117234 0.044098 0.143166 0.043257 |
| 182.6 | A | 0.5603 | 3.116049 3.001099 3.117000 0.044049 0.143158 0.043155 | 3.116521 3.001169 3.117239 0.044122 0.143337 0.043774 |
| 183.5 | A | 0.5551 | 3.115604 3.001599 3.117267 0.044959 0.142692 0.044221 | 3.116959 3.000681 3.116963 0.043205 0.143819 0.042698 |
| 187.5 | A | 1.1558 | 3.116983 3.002277 3.117934 0.044352 0.143673 0.044034 | 3.118253 3.000702 3.118934 0.044678 0.144123 0.043427 |
| 195.0 | A | 1.1422 | 3.117435 3.001575 3.118464 0.044366 0.144051 0.043720 | 3.117709 3.001967 3.118449 0.044408 0.143855 0.043771 |
| 200.2 | A | 0.6798 | 3.115715 3.001487 3.118200 0.044175 0.143524 0.043437 | 3.117105 3.000731 3.116202 0.044025 0.143027 0.043515 |
| 201.0 | A | 0.7535 | 3.115982 3.000504 3.117701 0.043025 0.143493 0.043657 | 3.116834 3.001771 3.116836 0.045164 0.143096 0.043329 |
| 201.5 | A | 0.7467 | 3.115895 3.001489 3.116939 0.043691 0.143551 0.043252 | 3.116956 3.000755 3.117607 0.044511 0.143021 0.043718 |
| 202.5 | A | 0.7761 | 3.116255 3.000186 3.119496 0.043791 0.143477 0.043191 | 3.116618 3.002094 3.115061 0.044410 0.143066 0.043795 |
| 205.2 | A | 0.7217 | 3.117221 3.001739 3.116678 0.044083 0.143363 0.043327 | 3.115572 3.000606 3.117760 0.044098 0.143155 0.043669 |
| 206.4 | A | 0.5984 | 3.115800 3.002422 3.116955 0.043464 0.143889 0.043780 | 3.116884 2.999897 3.117380 0.044715 0.142627 0.043185 |
| 207.6 | A | 0.7317 | 3.115330 3.000394 3.118507 0.043940 0.143021 0.044024 | 3.117442 3.002025 3.115957 0.044257 0.143506 0.042943 |
| 207.8 | A | 0.7778 | 3.116360 3.002576 3.117421 0.044370 0.143439 0.043380 | 3.116470 2.999971 3.117061 0.043853 0.143145 0.043507 |
| 213.4 | A | 0.7338 | 3.116402 3.000329 3.118208 0.043612 0.142729 0.044668 | 3.116524 3.002080 3.116446 0.044666 0.144094 0.042422 |
| 215.4 | A | 0.6700 | 3.117932 3.000147 3.117480 0.045277 0.142595 0.042319 | 3.115343 3.002352 3.117402 0.042939 0.144193 0.044673 |
| 215.7 | A | 0.7524 | 3.117494 3.003804 3.113542 0.046828 0.145306 0.039303 | 3.115390 2.998759 3.121230 0.041431 0.141547 0.047807 |
| 216.7 | A | 0.6687 | 3.116670 3.002823 3.116844 0.044882 0.143283 0.044518 | 3.116556 2.999802 3.118090 0.043416 0.143575 0.042585 |
| 219.7 | A | 0.7070 | 3.113446 3.005142 3.116326 0.041181 0.146717 0.044105 | 3.119634 2.997201 3.118354 0.047235 0.139928 0.042972 |
| 232.8 | A | 0.8391 | 3.117034 3.001876 3.117381 0.044291 0.143433 0.043773 | 3.116935 3.001093 3.118358 0.044097 0.143827 0.043532 |
| 232.8 | A | 0.7559 | 3.116243 3.001414 3.118559 0.044239 0.143819 0.043161 | 3.117554 3.001369 3.116908 0.044105 0.143313 0.044060 |
| 233.9 | A | 0.8186 | 3.117309 3.001941 3.116181 0.044558 0.143513 0.043510 | 3.116697 3.001133 3.119348 0.043906 0.143770 0.043670 |
| 234.9 | A | 0.7930 | 3.117004 3.001274 3.117141 0.043969 0.143255 0.043458 | 3.116868 3.001767 3.118378 0.044440 0.144017 0.043692 |
| 236.3 | A | 0.5940 | 3.116399 3.000700 3.117077 0.044195 0.142109 0.043058 | 3.116457 3.001781 3.117491 0.044004 0.144516 0.043955 |
| 238.1 | A | 0.6938 | 3.117133 3.001408 3.116217 0.044204 0.143409 0.042976 | 3.115588 3.000914 3.118147 0.043970 0.142933 0.043917 |
| 238.6 | A | 0.6668 | 3.115415 3.000920 3.118262 0.044134 0.142972 0.043825 | 3.117250 3.001447 3.116080 0.044014 0.143440 0.043102 |
| 242.2 | A | 0.8546 | 3.117232 2.999777 3.117673 0.045356 0.142268 0.043620 | 3.115554 3.002900 3.116794 0.042723 0.144124 0.043318 |
| 244.5 | A | 0.9526 | 3.116300 3.001436 3.117336 0.044190 0.144119 0.043927 | 3.116708 3.001622 3.117374 0.043849 0.142306 0.043029 |
| 251.4 | A | 0.8096 | 3.117737 3.002408 3.118599 0.043991 0.143196 0.043623 | 3.116214 3.000767 3.117057 0.044374 0.143839 0.043587 |
| 251.9 | A | 0.7158 | 3.116800 3.001851 3.118077 0.044434 0.142695 0.043165 | 3.116704 3.000965 3.117198 0.043898 0.144154 0.043971 |
| 253.3 | A | 0.6362 | 3.117775 3.001192 3.118090 0.044246 0.143679 0.043686 | 3.115229 3.001243 3.116566 0.044012 0.142972 0.043343 |
| 253.5 | A | 0.7972 | 3.118422 3.003019 3.119338 0.044407 0.144152 0.042863 | 3.115072 2.999912 3.115931 0.043881 0.142783 0.044169 |
| 254.3 | A | 0.7918 | 3.115828 3.001838 3.117976 0.044174 0.143602 0.042995 | 3.117938 3.001277 3.117648 0.044193 0.143479 0.044082 |
| 254.8 | A | 0.6828 | 3.115648 3.001245 3.116021 0.044436 0.143092 0.043368 | 3.117535 3.001405 3.118913 0.043850 0.143682 0.043694 |
| 259.9 | A | 0.7420 | 3.117215 3.000643 3.117170 0.044699 0.143355 0.043602 | 3.115873 3.001883 3.117575 0.043537 0.143164 0.043386 |
| 260.4 | A | 0.6524 | 3.116920 3.001434 3.117646 0.044333 0.143487 0.043738 | 3.116278 3.001161 3.117163 0.043957 0.143032 0.043223 |
| 261.6 | A | 0.7095 | 3.117094 3.000639 3.116887 0.044153 0.143668 0.043867 | 3.115911 3.001890 3.117787 0.044052 0.142860 0.043149 |
| 261.9 | A | 0.7468 | 3.116698 3.000727 3.117126 0.044614 0.143076 0.043757 | 3.116446 3.001811 3.117650 0.043617 0.143435 0.043277 |
| 263.2 | A | 0.6670 | 3.116133 3.001697 3.117224 0.043944 0.144019 0.043875 | 3.116970 3.000855 3.117502 0.044302 0.142514 0.043086 |
| 265.2 | A | 0.7222 | 3.116160 3.000528 3.117227 0.044202 0.143628 0.043869 | 3.116922 3.002080 3.117593 0.043975 0.142907 0.043157 |
| 265.8 | A | 0.7381 | 3.116638 3.000564 3.118006 0.044351 0.143199 0.043610 | 3.116413 3.002227 3.116720 0.043916 0.143419 0.043332 |
| 266.5 | A | 0.7590 | 3.116177 2.999888 3.119665 0.043974 0.143374 0.044374 | 3.116990 3.002812 3.115205 0.044190 0.143176 0.042661 |
| 266.9 | A | 0.6950 | 3.117202 3.003789 3.118007 0.044365 0.142443 0.043139 | 3.115823 2.998963 3.116612 0.043882 0.144163 0.043789 |
| 270.1 | A | 0.8935 | 3.106035 2.986063 3.107067 0.047525 0.150238 0.046845 | 3.128114 3.017534 3.128745 0.040727 0.136390 0.040157 |
| 277.1 | A | 0.6204 | 3.115623 3.000696 3.117841 0.044372 0.143455 0.043437 | 3.117417 3.001790 3.116858 0.043900 0.143255 0.043586 |
| 278.6 | A | 0.6101 | 3.116007 3.000772 3.116987 0.044350 0.143382 0.043793 | 3.117014 3.001677 3.117712 0.043913 0.143320 0.043230 |
| 280.5 | A | 0.6180 | 3.116677 3.000588 3.116974 0.044025 0.143250 0.043472 | 3.116442 3.001947 3.117735 0.044248 0.143459 0.043566 |
| 281.6 | A | 0.7134 | 3.117593 3.001377 3.117777 0.044363 0.144024 0.043962 | 3.115716 3.001281 3.117157 0.043921 0.142783 0.043121 |
| 287.9 | A | 0.7026 | 3.118346 3.000543 3.117399 0.043743 0.143894 0.042637 | 3.114914 3.002266 3.117557 0.044544 0.142832 0.044358 |
| 288.1 | A | 0.7414 | 3.117869 2.999983 3.117725 0.043766 0.143900 0.042509 | 3.115577 3.002838 3.117313 0.044566 0.142838 0.044503 |
| 290.8 | A | 0.6907 | 3.117285 3.001417 3.117167 0.044396 0.143597 0.044286 | 3.116161 3.001280 3.117934 0.043821 0.142993 0.042820 |
| 291.8 | A | 0.6475 | 3.116334 3.001294 3.117372 0.044177 0.142856 0.043310 | 3.116978 3.001336 3.117610 0.044016 0.143708 0.043728 |
| 294.8 | A | 0.7041 | 3.118614 3.000918 3.115985 0.043634 0.143589 0.043809 | 3.114907 3.001884 3.119193 0.044755 0.143173 0.043228 |
| 296.5 | A | 0.7120 | 3.117305 3.001165 3.117494 0.043928 0.143333 0.043317 | 3.116175 3.001618 3.117710 0.044430 0.143400 0.043729 |
| 298.4 | A | 0.6929 | 3.116751 3.001414 3.117336 0.043855 0.143797 0.043299 | 3.116639 3.001466 3.117810 0.044405 0.143021 0.043776 |
| 299.3 | A | 0.6202 | 3.116787 3.001214 3.117617 0.043899 0.143358 0.043298 | 3.116400 3.001581 3.117231 0.044431 0.143308 0.043660 |
| 300.1 | A | 0.5786 | 3.117119 3.000787 3.116985 0.044130 0.143737 0.043926 | 3.115998 3.001791 3.118000 0.044080 0.142857 0.043112 |
| 300.2 | A | 0.6894 | 3.116922 3.001823 3.117353 0.044172 0.143356 0.043592 | 3.116505 3.001092 3.117785 0.044164 0.143316 0.043430 |
| 302.0 | A | 0.6212 | 3.116888 3.001361 3.117484 0.044256 0.143810 0.043545 | 3.116327 3.001299 3.117647 0.043988 0.142808 0.043474 |
| 304.6 | A | 0.5972 | 3.116634 3.001985 3.117160 0.044512 0.143310 0.043738 | 3.116462 3.000662 3.117642 0.043740 0.143346 0.043288 |
| 306.0 | A | 0.6809 | 3.116638 3.001798 3.116441 0.044375 0.143044 0.043431 | 3.116698 3.001086 3.118595 0.043910 0.143674 0.043548 |
| 308.0 | A | 0.5965 | 3.116401 3.001367 3.117498 0.044121 0.142839 0.043547 | 3.116749 3.001263 3.117344 0.044102 0.143802 0.043452 |
| 308.5 | A | 0.6246 | 3.115528 3.001540 3.118401 0.043845 0.143738 0.042704 | 3.117666 3.001125 3.116499 0.044392 0.142971 0.044325 |
| 311.6 | A | 0.5978 | 3.116558 3.001176 3.117315 0.044403 0.143516 0.043579 | 3.116424 3.001363 3.117391 0.043823 0.143092 0.043408 |
| 321.3 | A | 0.8663 | 3.116630 3.001857 3.117022 0.044572 0.142997 0.044016 | 3.117052 3.001250 3.118365 0.043689 0.143776 0.043027 |
| 324.5 | A | 0.9388 | 3.118590 3.000458 3.119287 0.045205 0.144258 0.043705 | 3.116198 3.004572 3.117373 0.042789 0.142897 0.043505 |

The mean of a mode's two senses misses the relaxed cell's ε∞ by up to 0.020. Some may also be the change of ε∞ in second order. What the two senses share cancels in their difference.

So the Raman tensors, in Å²/√amu, are as follows, with one for each partner of a degenerate mode.

| cm⁻¹ | Symmetry | xx | yy | zz | yz | xz | xy |
| --- | --- | --- | --- | --- | --- | --- | --- |
| 22.4 | A | 0.093 | -0.128 | 0.009 | 0.155 | -0.071 | -0.119 |
| 23.7 | A | -0.071 | 0.078 | -0.009 | 0.008 | 0.037 | 0.005 |
| 24.4 | A | -0.037 | 0.077 | -0.027 | 0.053 | 0.034 | -0.076 |
| 25.5 | A | 0.033 | 0.024 | -0.038 | 0.078 | -0.030 | -0.046 |
| 27.5 | A | -0.071 | 0.130 | -0.044 | 0.006 | 0.089 | -0.084 |
| 29.9 | A | -0.061 | -0.177 | 0.239 | -0.175 | -0.098 | 0.256 |
| 30.7 | A | 0.068 | -0.014 | -0.064 | -0.078 | 0.024 | 0.042 |
| 31.7 | A | -0.048 | 0.057 | -0.039 | 0.009 | 0.042 | -0.063 |
| 32.3 | A | -0.015 | 0.013 | 0.017 | 0.034 | -0.007 | -0.023 |
| 35.7 | A | 0.125 | -0.113 | 0.029 | 0.078 | 0.008 | -0.089 |
| 37.4 | A | 0.100 | -0.201 | 0.103 | 0.049 | -0.032 | 0.002 |
| 39.6 | A | 0.061 | 0.014 | -0.040 | -0.085 | 0.000 | 0.044 |
| 40.0 | A | 0.038 | 0.030 | -0.055 | 0.101 | -0.136 | -0.098 |
| 40.5 | A | 0.121 | -0.160 | 0.063 | 0.097 | 0.053 | 0.019 |
| 41.4 | A | -0.124 | 0.133 | -0.010 | -0.065 | 0.140 | -0.074 |
| 42.3 | A | 0.073 | -0.074 | -0.004 | 0.020 | 0.075 | -0.112 |
| 44.0 | A | 0.122 | -0.128 | 0.026 | 0.214 | -0.096 | -0.042 |
| 45.7 | A | 0.099 | -0.104 | 0.062 | -0.036 | -0.198 | 0.044 |
| 47.0 | A | -0.022 | 0.057 | -0.030 | -0.039 | -0.046 | 0.010 |
| 49.8 | A | -0.037 | 0.157 | -0.088 | 0.069 | -0.064 | -0.045 |
| 50.5 | A | -0.052 | -0.013 | 0.022 | 0.029 | 0.110 | -0.005 |
| 51.2 | A | 0.034 | 0.039 | -0.020 | 0.106 | -0.050 | -0.130 |
| 53.8 | A | 0.042 | -0.017 | -0.052 | -0.019 | 0.034 | 0.003 |
| 54.8 | A | -0.006 | 0.080 | -0.107 | 0.042 | 0.004 | -0.103 |
| 56.7 | A | -0.055 | 0.025 | -0.045 | 0.002 | 0.023 | 0.061 |
| 57.6 | A | 0.044 | -0.034 | 0.051 | 0.060 | -0.027 | -0.001 |
| 59.0 | A | -0.037 | -0.034 | 0.018 | 0.026 | 0.063 | -0.052 |
| 59.5 | A | 0.062 | -0.042 | 0.007 | -0.054 | -0.057 | 0.085 |
| 61.2 | A | 0.090 | -0.112 | 0.041 | -0.009 | -0.044 | 0.018 |
| 63.4 | A | -0.039 | 0.010 | 0.035 | -0.028 | -0.005 | 0.007 |
| 63.8 | A | 0.015 | -0.103 | 0.084 | 0.048 | -0.103 | -0.037 |
| 65.0 | A | 0.094 | -0.111 | -0.014 | -0.079 | -0.020 | -0.002 |
| 65.8 | A | -0.053 | 0.088 | -0.046 | 0.067 | 0.029 | -0.013 |
| 66.8 | A | 0.047 | -0.034 | 0.000 | 0.055 | -0.048 | -0.023 |
| 67.2 | A | -0.044 | 0.004 | 0.039 | 0.089 | 0.045 | -0.126 |
| 68.5 | A | -0.049 | -0.060 | 0.104 | 0.008 | -0.064 | 0.035 |
| 69.9 | A | -0.103 | 0.037 | 0.097 | -0.029 | 0.013 | 0.053 |
| 71.2 | A | 0.011 | 0.084 | -0.092 | -0.005 | 0.053 | -0.022 |
| 72.3 | A | 0.043 | -0.012 | 0.001 | -0.052 | 0.039 | -0.009 |
| 73.2 | A | -0.087 | 0.018 | 0.055 | -0.119 | 0.011 | 0.103 |
| 74.1 | A | 0.005 | -0.057 | 0.016 | -0.106 | -0.045 | 0.049 |
| 75.5 | A | 0.000 | 0.016 | -0.048 | 0.033 | 0.009 | -0.113 |
| 77.7 | A | -0.035 | -0.024 | 0.071 | -0.103 | 0.013 | -0.132 |
| 77.8 | A | 0.010 | -0.033 | 0.052 | -0.149 | 0.046 | -0.112 |
| 79.7 | A | 0.010 | 0.017 | 0.008 | -0.078 | 0.058 | -0.118 |
| 80.2 | A | -0.082 | 0.048 | 0.015 | -0.110 | 0.032 | 0.014 |
| 81.3 | A | 0.014 | 0.027 | -0.064 | 0.080 | -0.005 | 0.015 |
| 83.4 | A | -0.017 | -0.064 | 0.080 | -0.001 | -0.066 | -0.040 |
| 83.9 | A | 0.005 | 0.057 | -0.077 | -0.083 | -0.006 | -0.030 |
| 86.2 | A | 0.020 | 0.076 | -0.054 | -0.046 | 0.069 | 0.034 |
| 87.9 | A | -0.073 | -0.013 | 0.099 | 0.010 | -0.032 | -0.002 |
| 89.3 | A | 0.020 | 0.046 | -0.052 | -0.068 | 0.022 | 0.053 |
| 89.8 | A | 0.092 | -0.012 | -0.073 | -0.024 | -0.062 | 0.093 |
| 90.3 | A | 0.039 | -0.134 | 0.043 | 0.027 | -0.140 | 0.032 |
| 92.1 | A | 0.026 | -0.046 | 0.014 | -0.049 | -0.138 | 0.029 |
| 92.9 | A | -0.094 | 0.071 | 0.001 | -0.001 | -0.094 | -0.038 |
| 93.4 | A | -0.035 | -0.025 | 0.058 | -0.019 | -0.020 | 0.113 |
| 94.2 | A | -0.130 | 0.005 | 0.087 | -0.057 | -0.090 | -0.015 |
| 94.7 | A | 0.121 | -0.067 | -0.021 | 0.012 | 0.058 | -0.050 |
| 95.3 | A | 0.063 | -0.016 | -0.043 | 0.057 | -0.048 | -0.050 |
| 96.8 | A | 0.015 | 0.046 | -0.028 | 0.055 | 0.062 | -0.044 |
| 98.0 | A | -0.049 | 0.039 | 0.014 | 0.000 | 0.104 | -0.051 |
| 99.2 | A | -0.018 | 0.080 | -0.032 | -0.033 | 0.020 | 0.083 |
| 99.6 | A | -0.085 | 0.148 | -0.061 | -0.080 | -0.034 | 0.050 |
| 100.0 | A | -0.009 | -0.018 | 0.016 | 0.006 | 0.047 | 0.060 |
| 101.4 | A | -0.079 | 0.107 | -0.008 | -0.037 | -0.001 | 0.085 |
| 102.9 | A | 0.047 | 0.007 | -0.050 | -0.001 | -0.052 | -0.047 |
| 103.5 | A | -0.011 | 0.012 | -0.008 | 0.009 | -0.020 | -0.013 |
| 105.1 | A | 0.050 | -0.046 | -0.004 | 0.059 | -0.025 | -0.031 |
| 106.7 | A | 0.003 | -0.030 | -0.030 | 0.030 | -0.037 | -0.057 |
| 110.6 | A | -0.174 | 0.032 | 0.136 | 0.090 | -0.008 | -0.014 |
| 116.1 | A | 0.006 | -0.408 | 0.386 | -0.458 | -0.236 | 0.619 |
| 117.5 | A | -0.008 | 0.247 | -0.240 | 0.303 | 0.144 | -0.398 |
| 122.5 | A | -0.537 | 0.935 | -0.222 | -0.513 | 0.537 | 0.240 |
| 126.4 | A | -0.011 | 0.032 | -0.023 | 0.045 | 0.013 | -0.055 |
| 128.8 | A | -0.098 | 0.156 | -0.060 | -0.086 | 0.000 | -0.017 |
| 129.3 | A | 0.237 | -0.195 | -0.022 | -0.256 | -0.088 | 0.250 |
| 132.3 | A | 0.084 | -0.330 | 0.056 | 0.097 | -0.088 | -0.114 |
| 138.0 | A | -0.037 | 0.125 | -0.001 | -0.069 | -0.057 | -0.018 |
| 143.3 | A | 0.294 | -0.033 | -0.226 | -0.183 | 0.007 | 0.062 |
| 145.5 | A | 0.111 | -0.069 | -0.003 | 0.168 | -0.092 | -0.082 |
| 146.0 | A | -0.214 | 0.134 | 0.087 | 0.020 | 0.013 | 0.015 |
| 146.3 | A | -0.208 | 0.117 | 0.083 | -0.044 | 0.087 | -0.050 |
| 147.2 | A | -0.016 | -0.049 | 0.004 | -0.060 | -0.002 | 0.044 |
| 148.3 | A | -0.083 | 0.034 | -0.006 | -0.018 | 0.049 | 0.066 |
| 148.5 | A | 0.007 | -0.055 | 0.064 | 0.035 | 0.027 | -0.149 |
| 149.1 | A | 0.095 | -0.053 | -0.067 | -0.050 | -0.051 | -0.050 |
| 149.8 | A | -0.037 | -0.062 | 0.099 | 0.045 | -0.035 | -0.053 |
| 151.1 | A | -0.024 | 0.014 | -0.014 | 0.050 | 0.008 | -0.064 |
| 151.5 | A | -0.127 | 0.070 | 0.034 | 0.079 | 0.000 | -0.054 |
| 151.9 | A | -0.104 | -0.028 | 0.048 | 0.050 | -0.017 | 0.022 |
| 152.8 | A | -0.114 | 0.024 | 0.120 | -0.042 | 0.025 | -0.030 |
| 153.3 | A | -0.124 | -0.100 | 0.228 | -0.075 | -0.040 | -0.058 |
| 153.7 | A | -0.098 | 0.005 | 0.094 | 0.035 | -0.051 | 0.024 |
| 154.0 | A | 0.045 | 0.136 | -0.124 | 0.042 | 0.042 | -0.047 |
| 154.6 | A | 0.153 | -0.068 | -0.077 | -0.055 | 0.025 | 0.024 |
| 155.2 | A | -0.020 | -0.086 | -0.083 | 0.066 | 0.185 | -0.120 |
| 156.3 | A | -0.005 | -0.059 | 0.042 | 0.014 | -0.030 | -0.022 |
| 158.5 | A | -0.007 | -0.100 | 0.139 | -0.064 | 0.084 | -0.070 |
| 158.7 | A | -0.350 | 0.077 | 0.235 | 0.091 | 0.053 | -0.113 |
| 159.9 | A | 0.099 | 0.015 | -0.176 | -0.004 | -0.011 | 0.019 |
| 160.3 | A | -0.073 | 0.115 | -0.055 | 0.054 | -0.132 | 0.116 |
| 160.4 | A | -0.061 | -0.030 | 0.060 | 0.045 | 0.053 | -0.068 |
| 160.9 | A | 0.140 | -0.358 | 0.199 | -0.146 | 0.124 | -0.206 |
| 162.0 | A | 0.308 | 0.002 | -0.290 | -0.074 | 0.056 | -0.029 |
| 167.2 | A | -0.033 | 0.031 | 0.066 | -0.048 | 0.052 | -0.025 |
| 168.5 | A | -0.078 | 0.184 | -0.274 | 0.199 | -0.150 | 0.248 |
| 176.2 | A | 0.103 | -0.019 | 0.021 | 0.010 | 0.024 | 0.015 |
| 177.3 | A | -0.050 | 0.006 | 0.003 | 0.074 | -0.028 | -0.025 |
| 177.6 | A | 0.079 | -0.058 | 0.084 | -0.104 | 0.080 | -0.079 |
| 178.5 | A | -0.001 | -0.030 | 0.050 | 0.014 | 0.015 | 0.011 |
| 181.4 | A | -0.103 | 0.062 | 0.042 | -0.105 | 0.087 | -0.091 |
| 181.8 | A | 0.153 | -0.002 | -0.025 | -0.004 | 0.018 | 0.050 |
| 182.6 | A | -0.051 | -0.008 | -0.026 | -0.008 | -0.020 | -0.067 |
| 183.5 | A | -0.149 | 0.101 | 0.033 | 0.193 | -0.124 | 0.167 |
| 187.5 | A | -0.067 | 0.083 | -0.053 | -0.017 | -0.024 | 0.032 |
| 195.0 | A | -0.015 | -0.021 | 0.001 | -0.002 | 0.010 | -0.003 |
| 200.2 | A | -0.125 | 0.068 | 0.179 | 0.014 | 0.045 | -0.007 |
| 201.0 | A | -0.069 | -0.103 | 0.070 | -0.173 | 0.032 | 0.027 |
| 201.5 | A | -0.087 | 0.060 | -0.055 | -0.067 | 0.043 | -0.038 |
| 202.5 | A | -0.029 | -0.150 | 0.349 | -0.049 | 0.032 | -0.048 |
| 205.2 | A | 0.139 | 0.096 | -0.092 | -0.001 | 0.018 | -0.029 |
| 206.4 | A | -0.111 | 0.257 | -0.043 | -0.128 | 0.129 | 0.061 |
| 207.6 | A | -0.176 | -0.136 | 0.213 | -0.026 | -0.040 | 0.090 |
| 207.8 | A | -0.009 | 0.204 | 0.028 | 0.041 | 0.023 | -0.010 |
| 213.4 | A | -0.010 | -0.146 | 0.146 | -0.088 | -0.114 | 0.187 |
| 215.4 | A | 0.236 | -0.201 | 0.007 | 0.213 | -0.146 | -0.214 |
| 215.7 | A | 0.171 | 0.409 | -0.623 | 0.438 | 0.305 | -0.690 |
| 216.7 | A | 0.010 | 0.276 | -0.114 | 0.134 | -0.027 | 0.176 |
| 219.7 | A | -0.534 | 0.685 | -0.175 | -0.522 | 0.586 | 0.098 |
| 232.8 | A | 0.007 | 0.057 | -0.071 | 0.014 | -0.029 | 0.018 |
| 232.8 | A | -0.106 | 0.004 | 0.133 | 0.011 | 0.041 | -0.073 |
| 233.9 | A | 0.046 | 0.060 | -0.236 | 0.049 | -0.019 | -0.012 |
| 234.9 | A | 0.010 | -0.038 | -0.095 | -0.036 | -0.059 | -0.018 |
| 236.3 | A | -0.006 | -0.111 | -0.043 | 0.020 | -0.247 | -0.092 |
| 238.1 | A | 0.136 | 0.043 | -0.170 | 0.021 | 0.042 | -0.083 |
| 238.6 | A | -0.168 | -0.048 | 0.200 | 0.011 | -0.043 | 0.066 |
| 242.2 | A | 0.120 | -0.223 | 0.063 | 0.188 | -0.132 | 0.022 |
| 244.5 | A | -0.026 | -0.012 | -0.002 | 0.022 | 0.116 | 0.057 |
| 251.4 | A | 0.115 | 0.124 | 0.116 | -0.029 | -0.048 | 0.003 |
| 251.9 | A | 0.008 | 0.076 | 0.075 | 0.046 | -0.124 | -0.069 |
| 253.3 | A | 0.244 | -0.005 | 0.146 | 0.023 | 0.068 | 0.033 |
| 253.5 | A | 0.256 | 0.238 | 0.261 | 0.040 | 0.105 | -0.100 |
| 254.3 | A | -0.163 | 0.043 | 0.025 | -0.001 | 0.009 | -0.084 |
| 254.8 | A | -0.169 | -0.014 | -0.258 | 0.052 | -0.053 | -0.029 |
| 259.9 | A | 0.110 | -0.102 | -0.033 | 0.096 | 0.016 | 0.018 |
| 260.4 | A | 0.060 | 0.026 | 0.045 | 0.035 | 0.043 | 0.048 |
| 261.6 | A | 0.102 | -0.108 | -0.077 | 0.009 | 0.069 | 0.062 |
| 261.9 | A | 0.021 | -0.089 | -0.043 | 0.082 | -0.029 | 0.039 |
| 263.2 | A | -0.077 | 0.077 | -0.025 | -0.033 | 0.138 | 0.072 |
| 265.2 | A | -0.064 | -0.131 | -0.031 | 0.019 | 0.061 | 0.060 |
| 265.8 | A | 0.019 | -0.137 | 0.106 | 0.036 | -0.018 | 0.023 |
| 266.5 | A | -0.065 | -0.235 | 0.358 | -0.017 | 0.016 | 0.138 |
| 266.9 | A | 0.121 | 0.424 | 0.122 | 0.042 | -0.151 | -0.057 |
| 270.1 | A | -1.507 | -2.149 | -1.480 | 0.464 | 0.946 | 0.457 |
| 277.1 | A | -0.176 | -0.108 | 0.097 | 0.046 | 0.020 | -0.015 |
| 278.6 | A | -0.101 | -0.090 | -0.073 | 0.044 | 0.006 | 0.056 |
| 280.5 | A | 0.023 | -0.134 | -0.075 | -0.022 | -0.021 | -0.009 |
| 281.6 | A | 0.161 | 0.008 | 0.053 | 0.038 | 0.106 | 0.072 |
| 287.9 | A | 0.298 | -0.150 | -0.014 | -0.070 | 0.092 | -0.149 |
| 288.1 | A | 0.189 | -0.235 | 0.034 | -0.066 | 0.087 | -0.164 |
| 290.8 | A | 0.099 | 0.012 | -0.068 | 0.051 | 0.053 | 0.129 |
| 291.8 | A | -0.061 | -0.004 | -0.022 | 0.015 | -0.080 | -0.039 |
| 294.8 | A | 0.321 | -0.084 | -0.278 | -0.097 | 0.036 | 0.050 |
| 296.5 | A | 0.097 | -0.039 | -0.018 | -0.043 | -0.006 | -0.035 |
| 298.4 | A | 0.010 | -0.005 | -0.042 | -0.048 | 0.068 | -0.042 |
| 299.3 | A | 0.038 | -0.036 | 0.038 | -0.052 | 0.005 | -0.036 |
| 300.1 | A | 0.118 | -0.106 | -0.107 | 0.005 | 0.093 | 0.086 |
| 300.2 | A | 0.037 | 0.065 | -0.038 | 0.001 | 0.004 | 0.014 |
| 302.0 | A | 0.055 | 0.006 | -0.016 | 0.026 | 0.098 | 0.007 |
| 304.6 | A | 0.018 | 0.135 | -0.049 | 0.079 | -0.004 | 0.046 |
| 306.0 | A | -0.005 | 0.064 | -0.193 | 0.042 | -0.056 | -0.011 |
| 308.0 | A | -0.036 | 0.011 | 0.016 | 0.002 | -0.098 | 0.010 |
| 308.5 | A | -0.209 | 0.041 | 0.186 | -0.053 | 0.075 | -0.158 |
| 311.6 | A | 0.014 | -0.019 | -0.008 | 0.059 | 0.043 | 0.017 |
| 321.3 | A | -0.030 | 0.043 | -0.095 | 0.062 | -0.055 | 0.070 |
| 324.5 | A | 0.155 | -0.267 | 0.124 | 0.157 | 0.088 | 0.013 |

#### The lines of a powder

A powder sees only a tensor's mean a and its anisotropy γ, summed in squares over any partners. The activity, here for each primitive cell, is 45a² + 7γ², and the depolarisation ratio is 3γ²/(45a² + 4γ²), which is 0.75 unless the mode keeps the whole symmetry. For the strongest line, at 30 cm⁻¹ (A), a² = 0.0000 and γ² = 0.4560 Å⁴/amu, so 45a² + 7γ² = 3.19. A line's area is the activity times (ν₀ − ν)⁴ (n + 1)/ν, where ν₀ is the laser's 18,797 cm⁻¹ and n is the mode's occupation, here 6.479 at 300 K. These modes include polar ones. Light that is sent straight back makes a wave along its own path, whose field mixes those modes and moves some of their scattering to other frequencies. So the waves were found for 300 directions, and each one's scattering was shared among the modes that it is made of, with a weight of 1/(1 + (Δ/15 cm⁻¹)⁴) for its distance Δ from each. That usually lowers a polar line's activity, and mixing can raise it. The depolarisation ratios are those of the plain tensors. For this line the activity that is seen becomes 3.18. As the share of the light that is sent straight back, this line's is 37.5 × 10⁻⁹ per cm and steradian.

| cm⁻¹ | Symmetry | a² | γ² | Activity (Å⁴/amu) | Activity seen | Depolarisation | Area (strongest = 100) | Kinetic energy and motion |
| --- | --- | --- | --- | --- | --- | --- | --- | --- |
| 22.4 | A | 0.0001 | 0.167 | 1.17 | 1.15 | 0.75 | 63.4 | Tl 89% |
| 23.7 | A | 0 | 0.0213 | 0.149 | 0.200 | 0.75 | 9.9 | Tl 58%, Cl 39% |
| 24.4 | A | 0 | 0.0416 | 0.292 | 0.283 | 0.75 | 13.3 | Cl 52%, Tl 46% |
| 25.5 | A | 0 | 0.0318 | 0.224 | 0.202 | 0.74 | 8.7 | Tl 93% |
| 27.5 | A | 0 | 0.0806 | 0.565 | 0.578 | 0.75 | 21.4 | Tl 84% |
| 29.9 | A | 0 | 0.456 | 3.19 | 3.18 | 0.75 | 100.0 | Tl 81% |
| 30.7 | A | 0 | 0.0387 | 0.271 | 0.263 | 0.75 | 7.9 | Tl 74% |
| 31.7 | A | 0.0001 | 0.0273 | 0.196 | 0.188 | 0.72 | 5.3 | Tl 91% |
| 32.3 | A | 0 | 0.0061 | 0.0435 | 0.132 | 0.72 | 3.6 | Tl 73% |
| 35.7 | A | 0.0002 | 0.0852 | 0.605 | 0.597 | 0.73 | 13.4 | Rb 32%, Tl 30%, Cl 24% |
| 37.4 | A | 0 | 0.102 | 0.711 | 0.732 | 0.75 | 15.0 | Tl 67%, Rb 19% |
| 39.6 | A | 0.0001 | 0.0348 | 0.250 | 0.423 | 0.72 | 7.8 | Tl 41%, Cl 28% |
| 40.0 | A | 0 | 0.123 | 0.861 | 0.699 | 0.75 | 12.6 | Tl 31%, Cl 28%, Rb 22% |
| 40.5 | A | 0.0001 | 0.104 | 0.731 | 0.558 | 0.74 | 9.8 | Cl 31%, Tl 28%, Rb 16% |
| 41.4 | A | 0 | 0.138 | 0.967 | 1.12 | 0.75 | 19.0 | Cl 33%, Tl 24%, Rb 19% |
| 42.3 | A | 0 | 0.0715 | 0.500 | 0.709 | 0.75 | 11.5 | Tl 39%, Rb 28%, Cl 22% |
| 44.0 | A | 0 | 0.218 | 1.53 | 1.19 | 0.75 | 17.8 | Tl 52%, Cl 21% |
| 45.7 | A | 0.0004 | 0.163 | 1.16 | 0.946 | 0.73 | 13.2 | Cl 31%, Rb 25%, Tl 19% |
| 47.0 | A | 0 | 0.0183 | 0.128 | 0.393 | 0.75 | 5.2 | Rb 34%, Tl 29%, Cl 24% |
| 49.8 | A | 0.0001 | 0.0828 | 0.585 | 0.530 | 0.74 | 6.3 | Rb 41%, Cl 21%, K 18% |
| 50.5 | A | 0.0002 | 0.0431 | 0.311 | 0.441 | 0.71 | 5.1 | Cl 49%, Rb 24%, K 19% |
| 51.2 | A | 0.0003 | 0.0950 | 0.679 | 0.493 | 0.72 | 5.6 | Cl 46%, Rb 27%, K 20% |
| 53.8 | A | 0.0001 | 0.0115 | 0.0839 | 0.141 | 0.70 | 1.4 | K 32%, Cl 31%, Rb 19% |
| 54.8 | A | 0.0001 | 0.0635 | 0.450 | 0.411 | 0.73 | 4.1 | Cl 41%, K 23%, Rb 20% |
| 56.7 | A | 0.0006 | 0.0184 | 0.157 | 0.162 | 0.54 | 1.5 | K 41%, Rb 25%, Cl 23% |
| 57.6 | A | 0.0004 | 0.0195 | 0.155 | 0.204 | 0.61 | 1.8 | K 45%, Cl 25%, Rb 18% |
| 59.0 | A | 0.0003 | 0.0251 | 0.190 | 0.171 | 0.66 | 1.5 | Cl 46%, K 22%, Rb 18% |
| 59.5 | A | 0.0001 | 0.0484 | 0.342 | 0.329 | 0.74 | 2.8 | Cl 35%, Rb 31%, K 19% |
| 61.2 | A | 0 | 0.0402 | 0.283 | 0.336 | 0.74 | 2.7 | Rb 35%, Cl 34%, K 18% |
| 63.4 | A | 0 | 0.0070 | 0.0489 | 0.103 | 0.74 | 0.8 | Cl 68% |
| 63.8 | A | 0 | 0.0692 | 0.485 | 0.383 | 0.75 | 2.8 | Cl 49%, Rb 24%, K 17% |
| 65.0 | A | 0.0001 | 0.0516 | 0.366 | 0.385 | 0.73 | 2.8 | Cl 42%, K 23%, Rb 20% |
| 65.8 | A | 0 | 0.0356 | 0.250 | 0.302 | 0.75 | 2.1 | K 34%, Cl 31%, Rb 27% |
| 66.8 | A | 0 | 0.0227 | 0.160 | 0.179 | 0.74 | 1.2 | Cl 44%, Rb 30%, K 22% |
| 67.2 | A | 0 | 0.0829 | 0.580 | 0.491 | 0.75 | 3.3 | Cl 54%, K 21%, Rb 16% |
| 68.5 | A | 0 | 0.0416 | 0.291 | 0.370 | 0.75 | 2.4 | Cl 40%, Rb 38%, K 17% |
| 69.9 | A | 0.0001 | 0.0431 | 0.307 | 0.265 | 0.73 | 1.7 | Cl 42%, Rb 37% |
| 71.2 | A | 0 | 0.0336 | 0.235 | 0.225 | 0.75 | 1.4 | Cl 63%, Rb 24% |
| 72.3 | A | 0.0001 | 0.0154 | 0.113 | 0.222 | 0.70 | 1.3 | Cl 40%, K 32% |
| 73.2 | A | 0 | 0.0907 | 0.636 | 0.575 | 0.75 | 3.3 | Cl 35%, Rb 33%, K 25% |
| 74.1 | A | 0.0001 | 0.0517 | 0.368 | 0.352 | 0.73 | 2.0 | K 39%, Rb 32%, Cl 23% |
| 75.5 | A | 0.0001 | 0.0453 | 0.322 | 0.280 | 0.73 | 1.5 | K 51%, Rb 22%, Cl 20% |
| 77.7 | A | 0 | 0.0945 | 0.662 | 0.620 | 0.75 | 3.2 | Cl 41%, K 28%, V 16% |
| 77.8 | A | 0.0001 | 0.116 | 0.815 | 0.709 | 0.74 | 3.6 | Cl 39%, K 25%, Rb 19% |
| 79.7 | A | 0.0001 | 0.0702 | 0.497 | 0.553 | 0.73 | 2.7 | K 46%, Cl 25%, Rb 18% |
| 80.2 | A | 0 | 0.0537 | 0.378 | 0.366 | 0.74 | 1.8 | Rb 36%, Cl 33%, K 26% |
| 81.3 | A | 0.0001 | 0.0271 | 0.193 | 0.214 | 0.73 | 1.0 | Cl 39%, Rb 37% |
| 83.4 | A | 0 | 0.0338 | 0.237 | 0.233 | 0.75 | 1.1 | Rb 41%, Cl 39% |
| 83.9 | A | 0 | 0.0369 | 0.260 | 0.275 | 0.74 | 1.2 | Cl 44%, Rb 38% |
| 86.2 | A | 0.0002 | 0.0369 | 0.267 | 0.319 | 0.71 | 1.4 | Cl 64%, V 18% |
| 87.9 | A | 0 | 0.0262 | 0.184 | 0.219 | 0.74 | 0.9 | Cl 71%, V 20% |
| 89.3 | A | 0 | 0.0314 | 0.221 | 0.210 | 0.74 | 0.8 | Cl 70%, V 17% |
| 89.8 | A | 0 | 0.0601 | 0.421 | 0.376 | 0.75 | 1.5 | Cl 65%, V 19% |
| 90.3 | A | 0.0003 | 0.0948 | 0.677 | 0.659 | 0.72 | 2.6 | Cl 46%, K 31%, V 19% |
| 92.1 | A | 0 | 0.0716 | 0.501 | 0.514 | 0.75 | 1.9 | Cl 65%, V 21% |
| 92.9 | A | 0 | 0.0513 | 0.361 | 0.340 | 0.74 | 1.3 | Cl 60%, V 18% |
| 93.4 | A | 0 | 0.0481 | 0.337 | 0.317 | 0.75 | 1.2 | Cl 45%, K 26%, V 18% |
| 94.2 | A | 0.0002 | 0.0703 | 0.499 | 0.471 | 0.73 | 1.7 | Cl 73%, V 20% |
| 94.7 | A | 0.0001 | 0.0468 | 0.333 | 0.317 | 0.73 | 1.1 | Cl 68%, V 20% |
| 95.3 | A | 0 | 0.0329 | 0.230 | 0.242 | 0.75 | 0.9 | Cl 69%, V 18% |
| 96.8 | A | 0.0001 | 0.0304 | 0.219 | 0.256 | 0.72 | 0.9 | Cl 66%, V 18% |
| 98.0 | A | 0 | 0.0460 | 0.322 | 0.315 | 0.75 | 1.1 | K 56%, Cl 31% |
| 99.2 | A | 0.0001 | 0.0366 | 0.260 | 0.303 | 0.73 | 1.0 | Cl 80% |
| 99.6 | A | 0 | 0.0798 | 0.558 | 0.434 | 0.75 | 1.4 | Cl 51%, K 40% |
| 100.0 | A | 0 | 0.0185 | 0.130 | 0.181 | 0.74 | 0.6 | Cl 86% |
| 101.4 | A | 0 | 0.0523 | 0.368 | 0.375 | 0.74 | 1.2 | Cl 85% |
| 102.9 | A | 0 | 0.0221 | 0.155 | 0.141 | 0.75 | 0.4 | Cl 75%, K 17% |
| 103.5 | A | 0 | 0.0024 | 0.0171 | 0.0762 | 0.73 | 0.2 | Cl 62%, K 27% |
| 105.1 | A | 0 | 0.0222 | 0.156 | 0.135 | 0.75 | 0.4 | Cl 57%, K 33% |
| 106.7 | A | 0.0004 | 0.0174 | 0.138 | 0.192 | 0.61 | 0.6 | K 51%, Cl 35% |
| 110.6 | A | 0 | 0.100 | 0.701 | 0.655 | 0.75 | 1.8 | Cl 98% |
| 116.1 | A | 0 | 2.42 | 16.9 | 16.8 | 0.75 | 41.8 | Cl 93% |
| 117.5 | A | 0 | 0.992 | 6.95 | 7.03 | 0.75 | 17.2 | Cl 94% |
| 122.5 | A | 0.0035 | 3.63 | 25.6 | 25.5 | 0.74 | 57.8 | Cl 89% |
| 126.4 | A | 0 | 0.0181 | 0.127 | 0.127 | 0.75 | 0.3 | Cl 61%, V 39% |
| 128.8 | A | 0 | 0.0796 | 0.557 | 0.567 | 0.75 | 1.2 | Cl 73%, V 26% |
| 129.3 | A | 0 | 0.548 | 3.84 | 3.83 | 0.75 | 7.9 | Cl 67%, V 32% |
| 132.3 | A | 0.0040 | 0.251 | 1.94 | 1.95 | 0.63 | 3.9 | Cl 64%, V 35% |
| 138.0 | A | 0.0008 | 0.0465 | 0.363 | 0.361 | 0.62 | 0.7 | Cl 82%, V 17% |
| 143.3 | A | 0.0001 | 0.319 | 2.24 | 2.22 | 0.75 | 3.8 | Cl 83%, V 17% |
| 145.5 | A | 0.0002 | 0.156 | 1.10 | 1.03 | 0.74 | 1.7 | Cl 80%, V 20% |
| 146.0 | A | 0 | 0.109 | 0.765 | 0.739 | 0.75 | 1.2 | Cl 81%, V 19% |
| 146.3 | A | 0 | 0.132 | 0.925 | 1.06 | 0.75 | 1.8 | Cl 80%, V 19% |
| 147.2 | A | 0.0004 | 0.0186 | 0.148 | 0.150 | 0.60 | 0.2 | Cl 80%, V 19% |
| 148.3 | A | 0.0003 | 0.0316 | 0.237 | 0.225 | 0.67 | 0.4 | Cl 82%, V 18% |
| 148.5 | A | 0 | 0.0828 | 0.581 | 0.571 | 0.75 | 0.9 | Cl 80%, V 19% |
| 149.1 | A | 0.0001 | 0.0470 | 0.332 | 0.320 | 0.74 | 0.5 | Cl 79%, V 20% |
| 149.8 | A | 0 | 0.0408 | 0.285 | 0.327 | 0.75 | 0.5 | Cl 81%, V 18% |
| 151.1 | A | 0.0001 | 0.0210 | 0.150 | 0.148 | 0.73 | 0.2 | Cl 81%, V 18% |
| 151.5 | A | 0.0001 | 0.0604 | 0.425 | 0.424 | 0.74 | 0.7 | Cl 78%, V 21% |
| 151.9 | A | 0.0008 | 0.0272 | 0.225 | 0.257 | 0.57 | 0.4 | Cl 79%, V 20% |
| 152.8 | A | 0.0001 | 0.0515 | 0.366 | 0.417 | 0.73 | 0.6 | Cl 81%, V 19% |
| 153.3 | A | 0 | 0.148 | 1.04 | 0.959 | 0.75 | 1.5 | Cl 77%, V 22% |
| 153.7 | A | 0 | 0.0406 | 0.284 | 0.386 | 0.75 | 0.6 | Cl 82%, V 18% |
| 154.0 | A | 0.0004 | 0.0697 | 0.504 | 0.397 | 0.71 | 0.6 | Cl 82%, V 18% |
| 154.6 | A | 0 | 0.0637 | 0.446 | 0.526 | 0.75 | 0.8 | Cl 77%, V 22% |
| 155.2 | A | 0.0040 | 0.163 | 1.32 | 1.22 | 0.59 | 1.8 | Cl 81%, V 18% |
| 156.3 | A | 0.0001 | 0.0124 | 0.0893 | 0.439 | 0.72 | 0.7 | Cl 87% |
| 158.5 | A | 0.0001 | 0.0919 | 0.648 | 1.05 | 0.74 | 1.5 | Cl 82%, V 17% |
| 158.7 | A | 0.0002 | 0.346 | 2.43 | 1.70 | 0.75 | 2.5 | Cl 82%, V 18% |
| 159.9 | A | 0.0004 | 0.0608 | 0.445 | 0.431 | 0.70 | 0.6 | Cl 80%, V 20% |
| 160.3 | A | 0 | 0.134 | 0.938 | 0.949 | 0.75 | 1.4 | Cl 83%, V 16% |
| 160.4 | A | 0.0001 | 0.0403 | 0.287 | 0.516 | 0.73 | 0.7 | Cl 94% |
| 160.9 | A | 0 | 0.518 | 3.62 | 3.34 | 0.75 | 4.7 | Cl 87% |
| 162.0 | A | 0 | 0.296 | 2.08 | 2.09 | 0.75 | 2.9 | Cl 96% |
| 167.2 | A | 0.0005 | 0.0244 | 0.192 | 0.197 | 0.62 | 0.3 | Cl 96% |
| 168.5 | A | 0.0032 | 0.529 | 3.85 | 3.84 | 0.70 | 5.0 | Cl 99% |
| 176.2 | A | 0.0012 | 0.0144 | 0.157 | 0.157 | 0.38 | 0.2 | Cl 95%; stretches V–Cl |
| 177.3 | A | 0.0002 | 0.0238 | 0.175 | 0.180 | 0.69 | 0.2 | Cl 95% |
| 177.6 | A | 0.0012 | 0.0899 | 0.684 | 0.678 | 0.65 | 0.8 | Cl 95% |
| 178.5 | A | 0 | 0.0066 | 0.0478 | 0.0477 | 0.70 | 0.1 | Cl 95% |
| 181.4 | A | 0 | 0.105 | 0.736 | 0.736 | 0.75 | 0.9 | Cl 94%; stretches V–Cl |
| 181.8 | A | 0.0018 | 0.0364 | 0.335 | 0.334 | 0.48 | 0.4 | Cl 93%; stretches V–Cl |
| 182.6 | A | 0.0008 | 0.0164 | 0.151 | 0.152 | 0.48 | 0.2 | Cl 94%; stretches V–Cl |
| 183.5 | A | 0 | 0.292 | 2.04 | 2.04 | 0.75 | 2.3 | Cl 93%; stretches V–Cl |
| 187.5 | A | 0.0002 | 0.0263 | 0.191 | 0.191 | 0.70 | 0.2 | Cl 65%, V 34% |
| 195.0 | A | 0.0001 | 0.0007 | 0.0112 | 0.0112 | 0.25 | 0.0 | Cl 60%, V 40% |
| 200.2 | A | 0.0017 | 0.0777 | 0.619 | 0.615 | 0.60 | 0.6 | Cl 89%; stretches V–Cl |
| 201.0 | A | 0.0011 | 0.120 | 0.894 | 0.885 | 0.68 | 0.9 | Cl 90%; stretches V–Cl |
| 201.5 | A | 0.0007 | 0.0413 | 0.322 | 0.325 | 0.62 | 0.3 | Cl 90%; stretches V–Cl |
| 202.5 | A | 0.0032 | 0.220 | 1.68 | 1.68 | 0.64 | 1.6 | Cl 89%; stretches V–Cl |
| 205.2 | A | 0.0023 | 0.0486 | 0.443 | 0.450 | 0.49 | 0.4 | Cl 87%; stretches V–Cl |
| 206.4 | A | 0.0012 | 0.225 | 1.63 | 1.62 | 0.71 | 1.5 | Cl 89%; stretches V–Cl |
| 207.6 | A | 0.0011 | 0.169 | 1.23 | 1.23 | 0.70 | 1.1 | Cl 88%; stretches V–Cl |
| 207.8 | A | 0.0056 | 0.0457 | 0.570 | 0.571 | 0.32 | 0.5 | Cl 89%; stretches V–Cl |
| 213.4 | A | 0 | 0.230 | 1.61 | 1.61 | 0.75 | 1.4 | Cl 99%; stretches V–Cl |
| 215.4 | A | 0.0002 | 0.480 | 3.37 | 3.40 | 0.75 | 3.0 | Cl 98% |
| 215.7 | A | 0.0002 | 3.16 | 22.1 | 22.1 | 0.75 | 19.2 | Cl 99%; stretches V–Cl |
| 216.7 | A | 0.0033 | 0.268 | 2.02 | 2.03 | 0.66 | 1.8 | Cl 99% |
| 219.7 | A | 0.0001 | 3.05 | 21.4 | 21.3 | 0.75 | 18.0 | Cl 99%; stretches V–Cl |
| 232.8 | A | 0 | 0.0165 | 0.115 | 0.127 | 0.75 | 0.1 | Cl 91% |
| 232.8 | A | 0.0001 | 0.0641 | 0.453 | 0.443 | 0.74 | 0.3 | Cl 91% |
| 233.9 | A | 0.0019 | 0.0923 | 0.731 | 0.730 | 0.61 | 0.6 | Cl 91%; stretches V–Cl |
| 234.9 | A | 0.0017 | 0.0236 | 0.240 | 0.237 | 0.42 | 0.2 | Cl 91% |
| 236.3 | A | 0.0028 | 0.219 | 1.66 | 1.67 | 0.65 | 1.3 | Cl 90%; stretches V–Cl |
| 238.1 | A | 0 | 0.101 | 0.706 | 0.710 | 0.75 | 0.5 | V 59%, Cl 41%; stretches V–Cl |
| 238.6 | A | 0 | 0.124 | 0.872 | 0.866 | 0.75 | 0.6 | V 58%, Cl 42%; stretches V–Cl |
| 242.2 | A | 0.0002 | 0.261 | 1.84 | 1.83 | 0.74 | 1.3 | V 57%, Cl 43%; stretches V–Cl |
| 244.5 | A | 0.0002 | 0.0522 | 0.373 | 0.349 | 0.72 | 0.2 | Cl 53%, V 47%; stretches V–Cl |
| 251.4 | A | 0.0140 | 0.0096 | 0.696 | 0.769 | 0.04 | 0.5 | Cl 90%; stretches V–Cl |
| 251.9 | A | 0.0028 | 0.0713 | 0.625 | 0.561 | 0.52 | 0.4 | Cl 83%, V 17%; stretches V–Cl |
| 253.3 | A | 0.0165 | 0.0658 | 1.20 | 1.04 | 0.20 | 0.7 | V 53%, Cl 47%; stretches V–Cl |
| 253.5 | A | 0.0633 | 0.0682 | 3.33 | 3.54 | 0.07 | 2.4 | Cl 66%, V 34%; stretches V–Cl |
| 254.3 | A | 0.0010 | 0.0603 | 0.466 | 0.676 | 0.63 | 0.5 | Cl 90%; stretches V–Cl |
| 254.8 | A | 0.0216 | 0.0648 | 1.43 | 1.26 | 0.16 | 0.8 | Cl 66%, V 34%; stretches V–Cl |
| 259.9 | A | 0.0001 | 0.0643 | 0.453 | 0.395 | 0.74 | 0.3 | Cl 51%, V 49%; stretches V–Cl |
| 260.4 | A | 0.0019 | 0.0170 | 0.204 | 0.274 | 0.33 | 0.2 | Cl 77%, V 23%; stretches V–Cl |
| 261.6 | A | 0.0008 | 0.0645 | 0.486 | 0.545 | 0.66 | 0.3 | V 50%, Cl 50%; stretches V–Cl |
| 261.9 | A | 0.0014 | 0.0361 | 0.314 | 0.385 | 0.53 | 0.2 | Cl 53%, V 47%; stretches V–Cl |
| 263.2 | A | 0.0001 | 0.0940 | 0.661 | 0.589 | 0.74 | 0.4 | Cl 66%, V 33%; stretches V–Cl |
| 265.2 | A | 0.0057 | 0.0309 | 0.473 | 0.473 | 0.24 | 0.3 | Cl 52%, V 48%; stretches V–Cl |
| 265.8 | A | 0 | 0.0522 | 0.366 | 0.381 | 0.75 | 0.2 | Cl 51%, V 49%; stretches V–Cl |
| 266.5 | A | 0.0004 | 0.339 | 2.39 | 2.32 | 0.74 | 1.4 | Cl 53%, V 47%; stretches V–Cl |
| 266.9 | A | 0.0494 | 0.175 | 3.45 | 3.41 | 0.18 | 2.1 | Cl 52%, V 48%; stretches V–Cl |
| 270.1 | A | 2.93 | 4.38 | 163 | 162 | 0.09 | 99.0 | Cl 97%; stretches V–Cl |
| 277.1 | A | 0.0039 | 0.0688 | 0.657 | 0.645 | 0.46 | 0.4 | V 58%, Cl 42%; stretches V–Cl |
| 278.6 | A | 0.0077 | 0.0160 | 0.460 | 0.458 | 0.12 | 0.3 | V 57%, Cl 43%; stretches V–Cl |
| 280.5 | A | 0.0038 | 0.0219 | 0.327 | 0.314 | 0.25 | 0.2 | V 57%, Cl 43%; stretches V–Cl |
| 281.6 | A | 0.0055 | 0.0720 | 0.750 | 0.769 | 0.40 | 0.4 | V 57%, Cl 43%; stretches V–Cl |
| 287.9 | A | 0.0020 | 0.265 | 1.95 | 1.60 | 0.69 | 0.9 | V 53%, Cl 46%; stretches V–Cl |
| 288.1 | A | 0 | 0.255 | 1.78 | 1.99 | 0.75 | 1.1 | V 53%, Cl 47%; stretches V–Cl |
| 290.8 | A | 0.0002 | 0.0875 | 0.622 | 0.624 | 0.73 | 0.3 | V 51%, Cl 48%; stretches V–Cl |
| 291.8 | A | 0.0008 | 0.0272 | 0.228 | 0.239 | 0.56 | 0.1 | V 51%, Cl 49%; stretches V–Cl |
| 294.8 | A | 0.0002 | 0.320 | 2.25 | 1.94 | 0.75 | 1.0 | V 55%, Cl 45%; stretches V–Cl |
| 296.5 | A | 0.0002 | 0.0254 | 0.186 | 0.385 | 0.70 | 0.2 | V 55%, Cl 45%; stretches V–Cl |
| 298.4 | A | 0.0001 | 0.0284 | 0.206 | 0.276 | 0.71 | 0.1 | V 54%, Cl 46%; stretches V–Cl |
| 299.3 | A | 0.0002 | 0.0176 | 0.131 | 0.137 | 0.67 | 0.1 | V 55%, Cl 45%; stretches V–Cl |
| 300.1 | A | 0.0010 | 0.0984 | 0.734 | 0.540 | 0.67 | 0.3 | V 53%, Cl 47%; stretches V–Cl |
| 300.2 | A | 0.0004 | 0.0092 | 0.0841 | 0.280 | 0.48 | 0.1 | V 54%, Cl 46%; stretches V–Cl |
| 302.0 | A | 0.0002 | 0.0352 | 0.257 | 0.253 | 0.70 | 0.1 | V 54%, Cl 46%; stretches V–Cl |
| 304.6 | A | 0.0012 | 0.0512 | 0.412 | 0.397 | 0.59 | 0.2 | V 57%, Cl 43%; stretches V–Cl |
| 306.0 | A | 0.0020 | 0.0681 | 0.567 | 0.513 | 0.56 | 0.3 | V 55%, Cl 45%; stretches V–Cl |
| 308.0 | A | 0 | 0.0318 | 0.223 | 0.706 | 0.75 | 0.4 | V 57%, Cl 43%; stretches V–Cl |
| 308.5 | A | 0 | 0.220 | 1.54 | 1.10 | 0.75 | 0.5 | V 57%, Cl 43%; stretches V–Cl |
| 311.6 | A | 0 | 0.0179 | 0.126 | 0.130 | 0.74 | 0.1 | V 61%, Cl 39%; stretches V–Cl |
| 321.3 | A | 0.0007 | 0.0493 | 0.378 | 0.365 | 0.64 | 0.2 | V 59%, Cl 41%; stretches V–Cl |
| 324.5 | A | 0 | 0.264 | 1.85 | 1.84 | 0.75 | 0.8 | V 50%, Cl 50%; stretches V–Cl |

The Raman tensors are static ones, which hold for a laser well below the crystal's electronic transitions. The laser's 2.33 eV is 1.64 eV below the smallest calculated gap. A band gap doesn't give the energies of any transitions within the d shell of V, which can lie below it. One near the laser's energy could change the lines' strengths.

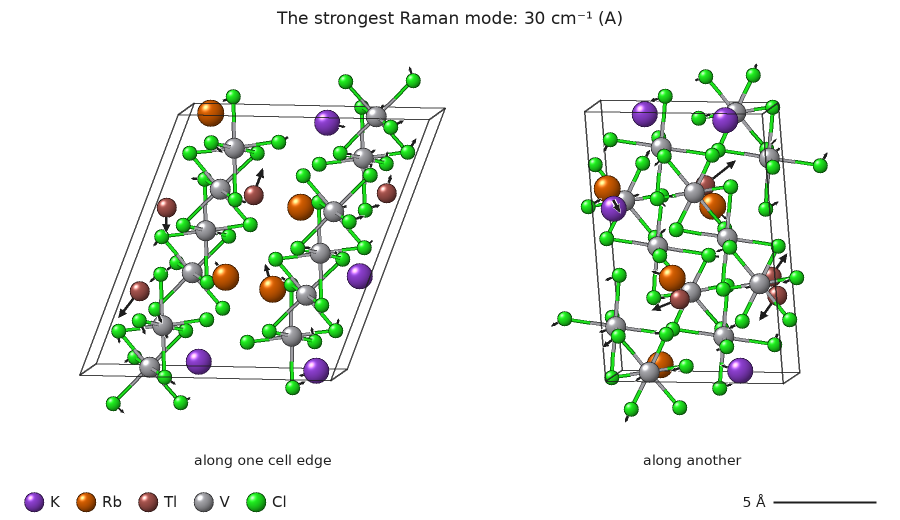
The strongest Raman mode of ordering F1-1996 (P1), at 30 cm⁻¹ (A). Its kinetic energy and motion: Tl 81%. The arrows give the atoms' displacements, much enlarged and seen along two edges of the cell. Those under 15% of the largest are left out.

With each line a Lorentzian of 6 cm⁻¹, an assumed width, the spectrum's peaks are as follows, in % of the tallest.

| cm⁻¹ | Height |
| --- | --- |
| 24 | 75.2 |
| 30 | 100.0 |
| 41 | 60.7 |
| 66 | 14.2 |
| 73 | 12.2 |
| 78 | 12.4 |
| 92 | 10.1 |
| 117 | 45.9 |
| 122 | 47.7 |
| 146 | 8.3 |
| 160 | 10.8 |
| 168 | 5.9 |
| 183 | 3.6 |
| 216 | 21.3 |
| 237 | 3.6 |
| 254 | 6.0 |
| 270 | 65.9 |
| 287 | 3.7 |
| 307 | 1.5 |
| 324 | 1.0 |

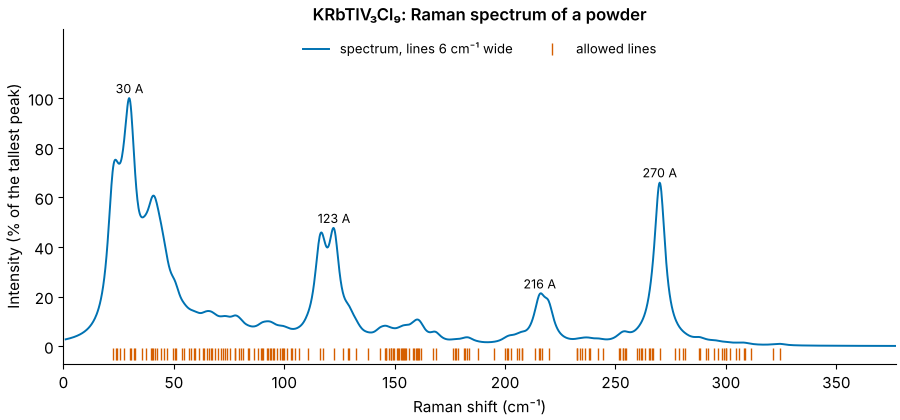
The Stokes Raman spectrum of a powder of ordering F1-1996 (P1), for a laser at 532 nm and 300 K, with resonance left out, with an assumed width of 6 cm⁻¹. The ticks mark every real line that symmetry allows.

#### Error bars

Strong modes were repeated from a mesh of 3×2×2, which returned:

| cm⁻¹ | Symmetry | Q | At +Q | At −Q |
| --- | --- | --- | --- | --- |
| 270.1 | A | 0.8935 | 3.115326 2.989403 3.125883 0.053034 0.155282 0.048438 | 3.137152 3.020810 3.147279 0.046029 0.141006 0.041571 |
| 122.5 | A | 0.8582 | 3.121698 3.011166 3.134248 0.045804 0.151792 0.046654 | 3.129273 2.997987 3.137402 0.053065 0.144185 0.043255 |

For the mode at 270 cm⁻¹ (A), the tensor above, which is averaged over the symmetry, has a summed square of 11.72 Å⁴/amu. Times (8πQ/V)², with V = 1533.25 Å³, that is 0.002513 for the change in ε∞. The repeat gives 0.002521, which differs by 1%, rounded up. For the mode at 123 cm⁻¹ (A), the tensor above, which is averaged over the symmetry, has a summed square of 2.429 Å⁴/amu. Times (8πQ/V)², with V = 1533.25 Å³, that is 0.0004807 for the change in ε∞. The repeat gives 0.0004853, which differs by 1%, rounded up. The areas are uncertain by about as much.

The error bars are numerical, and rounded up. They leave out the functional's own error, which is usually the larger, and all effects of temperature.

### Ordering F1-975 (P1)

#### The Raman tensors

A vibration scatters light if it changes the polarisability. The modes are from r²SCAN+rVV10 with a Hubbard U of 3.74 eV on V. Each allowed mode was frozen in, by 0.03 Å for the atom that moves most and in both senses, and ε∞ was calculated for both in HSE06, in our DFT code, on a mesh of 2×2×1 k-points. The slope of the polarisability is V/4π times that of ε∞, and was averaged over the symmetry. This took the place of third-order perturbation theory, whose estimate of its own error was 36% of the largest entry, and so over the 25% that is accepted.

The log of the vibrations tells of the spins and the U.

Our DFT code returned these values of ε∞, as xx, yy, zz, yz, xz and xy, with the normal coordinate Q in Å √amu:

| cm⁻¹ | Symmetry | Q | At +Q | At −Q |
| --- | --- | --- | --- | --- |
| 23.1 | A | 0.5565 | 3.117265 3.005266 3.115624 0.045858 0.137840 0.056999 | 3.116872 3.006419 3.114858 0.045654 0.138511 0.056766 |
| 23.8 | A | 0.5996 | 3.117474 3.005131 3.115509 0.045870 0.137793 0.056758 | 3.116650 3.006549 3.114992 0.045618 0.138539 0.057015 |
| 24.6 | A | 1.0444 | 3.116920 3.006880 3.114498 0.046336 0.138714 0.055919 | 3.117264 3.004823 3.115930 0.045201 0.137514 0.057745 |
| 25.5 | A | 0.7971 | 3.116984 3.006233 3.114890 0.046185 0.138374 0.056402 | 3.117152 3.005468 3.115584 0.045301 0.137914 0.057318 |
| 27.2 | A | 0.7246 | 3.117689 3.005340 3.115225 0.046394 0.137733 0.056917 | 3.116446 3.006342 3.115259 0.045110 0.138608 0.056836 |
| 29.5 | A | 0.7066 | 3.116584 3.005743 3.115833 0.045660 0.138004 0.057246 | 3.117539 3.005943 3.114638 0.045848 0.138358 0.056521 |
| 30.3 | A | 0.7566 | 3.117118 3.006051 3.115079 0.045139 0.138289 0.057560 | 3.117001 3.005612 3.115392 0.046368 0.138084 0.056209 |
| 32.0 | A | 0.7117 | 3.117145 3.006327 3.114665 0.046787 0.138535 0.055731 | 3.116971 3.005342 3.115806 0.044706 0.137847 0.058031 |
| 32.5 | A | 0.7779 | 3.116833 3.004938 3.116485 0.044761 0.137463 0.058535 | 3.117250 3.006746 3.113947 0.046752 0.138930 0.055234 |
| 36.1 | A | 0.6654 | 3.116602 3.005851 3.115337 0.045652 0.138051 0.056954 | 3.117553 3.005814 3.115164 0.045868 0.138300 0.056814 |
| 36.7 | A | 0.5927 | 3.118055 3.004451 3.115756 0.046302 0.137564 0.056584 | 3.116100 3.007193 3.114749 0.045221 0.138804 0.057164 |
| 38.5 | A | 0.6698 | 3.117065 3.005663 3.115378 0.045583 0.137742 0.056695 | 3.117080 3.005991 3.115127 0.045935 0.138623 0.057074 |
| 39.8 | A | 0.6798 | 3.116341 3.006766 3.114972 0.045429 0.137867 0.056601 | 3.117805 3.004915 3.115521 0.046081 0.138489 0.057159 |
| 40.7 | A | 0.7822 | 3.117038 3.005917 3.114962 0.045301 0.137749 0.056791 | 3.117133 3.005744 3.115523 0.046233 0.138601 0.056962 |
| 41.5 | A | 0.7959 | 3.117169 3.005202 3.115739 0.046500 0.138229 0.056857 | 3.116951 3.006480 3.114716 0.045013 0.138157 0.056919 |
| 43.0 | A | 0.6491 | 3.117085 3.006057 3.115162 0.045924 0.137964 0.056323 | 3.117062 3.005639 3.115322 0.045587 0.138369 0.057443 |
| 44.7 | A | 0.9006 | 3.118119 3.005050 3.115171 0.047089 0.136742 0.056753 | 3.116050 3.006553 3.115284 0.044475 0.139595 0.057032 |
| 45.7 | A | 0.5426 | 3.116914 3.006149 3.115208 0.045348 0.137921 0.056845 | 3.117232 3.005521 3.115278 0.046167 0.138427 0.056915 |
| 47.1 | A | 0.7900 | 3.117461 3.004828 3.115652 0.045950 0.138010 0.057244 | 3.116705 3.006833 3.114849 0.045575 0.138333 0.056518 |
| 49.0 | A | 0.5871 | 3.116932 3.005814 3.115296 0.045785 0.138427 0.056863 | 3.117213 3.005859 3.115189 0.045727 0.137934 0.056900 |
| 50.7 | A | 0.7510 | 3.116933 3.005419 3.115925 0.045187 0.137686 0.056933 | 3.117202 3.006363 3.114562 0.046283 0.138602 0.056798 |
| 51.5 | A | 0.4357 | 3.117360 3.005558 3.115503 0.045979 0.137629 0.056743 | 3.116791 3.006120 3.114984 0.045534 0.138721 0.057018 |
| 52.3 | A | 0.4606 | 3.117014 3.005952 3.115212 0.045810 0.138384 0.056974 | 3.117134 3.005736 3.115278 0.045696 0.137956 0.056781 |
| 55.6 | A | 0.4588 | 3.117046 3.006034 3.115169 0.045491 0.137827 0.057018 | 3.117090 3.005635 3.115312 0.046020 0.138521 0.056743 |
| 56.3 | A | 0.5068 | 3.117085 3.005328 3.115614 0.045970 0.137921 0.056586 | 3.117066 3.006350 3.114865 0.045539 0.138423 0.057179 |
| 57.1 | A | 0.5431 | 3.116985 3.005775 3.115311 0.045828 0.138251 0.056607 | 3.117161 3.005915 3.115159 0.045681 0.138080 0.057153 |
| 59.0 | A | 0.5134 | 3.117252 3.005604 3.115033 0.045785 0.138156 0.056919 | 3.116895 3.006067 3.115459 0.045727 0.138180 0.056836 |
| 60.2 | A | 0.8161 | 3.117137 3.004937 3.115974 0.045925 0.137689 0.057578 | 3.117016 3.006765 3.114503 0.045573 0.138632 0.056178 |
| 61.8 | A | 0.3695 | 3.116864 3.006055 3.115096 0.045865 0.138300 0.056501 | 3.117289 3.005628 3.115393 0.045646 0.138043 0.057257 |
| 62.5 | A | 0.4783 | 3.116835 3.005823 3.115286 0.045788 0.138192 0.057240 | 3.117310 3.005857 3.115201 0.045726 0.138149 0.056514 |
| 64.3 | A | 0.5600 | 3.117634 3.005497 3.115024 0.045985 0.137906 0.056799 | 3.116539 3.006197 3.115471 0.045522 0.138401 0.056937 |
| 65.3 | A | 0.6021 | 3.116941 3.005776 3.115489 0.045900 0.138223 0.057116 | 3.117195 3.005908 3.115003 0.045603 0.138113 0.056626 |
| 66.2 | A | 0.5475 | 3.117105 3.005831 3.115079 0.045576 0.138314 0.056937 | 3.117051 3.005856 3.115420 0.045931 0.138007 0.056813 |
| 67.0 | A | 0.5626 | 3.117111 3.006116 3.114948 0.045635 0.138277 0.056832 | 3.117060 3.005589 3.115554 0.045863 0.138033 0.056925 |
| 67.9 | A | 0.5831 | 3.116810 3.005452 3.115840 0.045250 0.138119 0.057180 | 3.117368 3.006242 3.114646 0.046270 0.138194 0.056554 |
| 68.6 | A | 0.4702 | 3.116733 3.006056 3.115362 0.045827 0.138492 0.056643 | 3.117412 3.005624 3.115129 0.045680 0.137850 0.057113 |
| 69.3 | A | 0.4890 | 3.116765 3.005719 3.115630 0.045609 0.138172 0.056785 | 3.117383 3.005939 3.114854 0.045903 0.138163 0.056976 |
| 70.8 | A | 0.4380 | 3.117569 3.005689 3.114895 0.046003 0.138246 0.056604 | 3.116575 3.005995 3.115586 0.045503 0.138106 0.057149 |
| 72.2 | A | 0.5361 | 3.116914 3.006055 3.115185 0.045880 0.138213 0.056823 | 3.117236 3.005626 3.115301 0.045625 0.138129 0.056931 |
| 73.8 | A | 0.4690 | 3.117072 3.006122 3.114872 0.045492 0.138335 0.056895 | 3.117070 3.005553 3.115595 0.046028 0.138010 0.056852 |
| 74.5 | A | 0.4502 | 3.117146 3.006003 3.114951 0.046053 0.138160 0.056433 | 3.116977 3.005656 3.115518 0.045459 0.138197 0.057334 |
| 76.6 | A | 0.4776 | 3.117342 3.005402 3.115504 0.045564 0.138196 0.056798 | 3.116810 3.006275 3.114987 0.045952 0.138154 0.056958 |
| 77.1 | A | 0.5216 | 3.117160 3.005561 3.115463 0.045267 0.138375 0.056228 | 3.116988 3.006105 3.115025 0.046247 0.137978 0.057527 |
| 78.9 | A | 0.5059 | 3.116869 3.005829 3.115485 0.045570 0.138467 0.056475 | 3.117276 3.005835 3.115002 0.045951 0.137884 0.057283 |
| 79.2 | A | 0.4399 | 3.117115 3.005986 3.115113 0.045780 0.138320 0.057392 | 3.117015 3.005687 3.115370 0.045730 0.138040 0.056373 |
| 79.7 | A | 0.3417 | 3.117120 3.006015 3.115057 0.046034 0.138072 0.056771 | 3.117023 3.005664 3.115429 0.045480 0.138286 0.056990 |
| 82.2 | A | 0.5098 | 3.117473 3.005060 3.115689 0.045512 0.137866 0.056956 | 3.116668 3.006617 3.114809 0.045998 0.138489 0.056799 |
| 82.9 | A | 0.6094 | 3.117041 3.006009 3.115257 0.046069 0.138256 0.056860 | 3.117118 3.005684 3.115218 0.045450 0.138095 0.056880 |
| 83.3 | A | 0.5997 | 3.117167 3.005463 3.115448 0.045736 0.137852 0.056769 | 3.116997 3.006241 3.115043 0.045776 0.138503 0.056985 |
| 86.3 | A | 0.6437 | 3.117685 3.005622 3.114756 0.046094 0.137735 0.056819 | 3.116497 3.006175 3.115765 0.045423 0.138629 0.056918 |
| 87.8 | A | 0.7139 | 3.117643 3.005775 3.115036 0.045688 0.138882 0.056640 | 3.116547 3.006051 3.115506 0.045803 0.137451 0.057095 |
| 88.5 | A | 0.6972 | 3.116923 3.005604 3.115573 0.045876 0.137770 0.057116 | 3.117308 3.006151 3.114989 0.045630 0.138602 0.056648 |
| 88.9 | A | 0.5854 | 3.116923 3.005876 3.115256 0.045752 0.138059 0.056445 | 3.117246 3.005872 3.115320 0.045709 0.138249 0.057344 |
| 91.2 | A | 0.7776 | 3.117104 3.005949 3.115329 0.046497 0.138672 0.056586 | 3.117131 3.005822 3.115248 0.045015 0.137683 0.057198 |
| 91.9 | A | 0.7059 | 3.117195 3.005700 3.115421 0.046132 0.137979 0.057311 | 3.117029 3.006024 3.115149 0.045395 0.138394 0.056479 |
| 92.8 | A | 0.4229 | 3.117062 3.005994 3.115254 0.045440 0.138549 0.056647 | 3.117100 3.005706 3.115264 0.046068 0.137803 0.057115 |
| 93.6 | A | 0.7037 | 3.116609 3.006506 3.115207 0.046419 0.138471 0.056886 | 3.117632 3.005265 3.115418 0.045049 0.137799 0.056869 |
| 94.5 | A | 0.6797 | 3.116769 3.006293 3.115164 0.045841 0.138420 0.056869 | 3.117447 3.005539 3.115368 0.045676 0.137889 0.056846 |
| 95.0 | A | 0.6894 | 3.116865 3.005873 3.115387 0.045799 0.137582 0.056204 | 3.117349 3.005949 3.115158 0.045696 0.138765 0.057516 |
| 95.3 | A | 0.7376 | 3.117106 3.006480 3.114590 0.045617 0.137733 0.057049 | 3.117133 3.005310 3.116016 0.045871 0.138618 0.056714 |
| 96.2 | A | 0.6213 | 3.116890 3.005936 3.115373 0.046026 0.137896 0.056884 | 3.117324 3.005852 3.115188 0.045467 0.138426 0.056867 |
| 97.6 | A | 0.6283 | 3.116988 3.005997 3.115050 0.045948 0.137907 0.056692 | 3.117241 3.005772 3.115478 0.045565 0.138459 0.057065 |
| 99.0 | A | 0.7124 | 3.117300 3.005789 3.115189 0.045729 0.138102 0.057079 | 3.116913 3.006036 3.115389 0.045736 0.138222 0.056691 |
| 100.1 | A | 0.5469 | 3.117319 3.005363 3.115463 0.045702 0.137751 0.057288 | 3.116890 3.006416 3.115066 0.045787 0.138575 0.056434 |
| 101.1 | A | 0.5753 | 3.116892 3.006248 3.115042 0.045747 0.138416 0.056918 | 3.117323 3.005559 3.115510 0.045752 0.137887 0.056800 |
| 102.4 | A | 0.4100 | 3.116913 3.006044 3.115234 0.045686 0.138248 0.057038 | 3.117258 3.005672 3.115277 0.045830 0.138097 0.056713 |
| 102.7 | A | 0.4677 | 3.117366 3.005559 3.115478 0.045734 0.138023 0.057464 | 3.116824 3.006193 3.115058 0.045757 0.138301 0.056276 |
| 105.3 | A | 0.2563 | 3.116955 3.006101 3.115124 0.045774 0.138246 0.056857 | 3.117198 3.005582 3.115369 0.045740 0.138111 0.056907 |
| 106.4 | A | 0.2466 | 3.117090 3.005713 3.115453 0.045719 0.138155 0.057042 | 3.117060 3.005965 3.115038 0.045798 0.138201 0.056723 |
| 107.9 | A | 0.2890 | 3.117151 3.005480 3.115532 0.045780 0.138071 0.056888 | 3.117001 3.006201 3.114957 0.045732 0.138284 0.056876 |
| 110.5 | A | 0.5894 | 3.116313 3.006626 3.115361 0.046658 0.138393 0.055920 | 3.117970 3.005226 3.115253 0.044839 0.137914 0.057826 |
| 116.5 | A | 0.4891 | 3.117337 3.004268 3.116816 0.044094 0.137169 0.059286 | 3.116940 3.007510 3.113786 0.047423 0.139132 0.054452 |
| 117.4 | A | 0.5364 | 3.117519 3.006820 3.113957 0.046805 0.138796 0.055324 | 3.116752 3.004971 3.116646 0.044708 0.137529 0.058423 |
| 122.6 | A | 0.8714 | 3.121175 2.999520 3.116765 0.049452 0.134238 0.055431 | 3.113254 3.012631 3.114003 0.041962 0.142026 0.058302 |
| 126.4 | A | 1.0283 | 3.115968 3.006719 3.116431 0.046611 0.138220 0.056236 | 3.118977 3.005451 3.114728 0.044990 0.137934 0.057443 |
| 129.0 | A | 1.0625 | 3.116359 3.008615 3.114056 0.045679 0.137739 0.057979 | 3.118265 3.003741 3.116923 0.045730 0.138624 0.055765 |
| 129.3 | A | 1.0633 | 3.117373 3.004574 3.117111 0.044272 0.137221 0.059071 | 3.117560 3.007701 3.114042 0.047278 0.138927 0.054606 |
| 132.3 | A | 0.9492 | 3.118064 3.004055 3.115435 0.046785 0.137257 0.056631 | 3.116459 3.008388 3.115453 0.044556 0.139033 0.057106 |
| 138.0 | A | 0.9339 | 3.117067 3.007331 3.115321 0.045128 0.137696 0.056869 | 3.117539 3.005117 3.115625 0.046242 0.138520 0.056843 |
| 143.3 | A | 0.7161 | 3.115330 3.006401 3.117038 0.046380 0.138118 0.056879 | 3.119329 3.005699 3.113886 0.045183 0.138154 0.056818 |
| 145.3 | A | 0.6163 | 3.117180 3.005758 3.116159 0.045196 0.137937 0.057109 | 3.117336 3.006241 3.114648 0.046266 0.138376 0.056667 |
| 145.7 | A | 0.6475 | 3.117846 3.005034 3.116180 0.046106 0.137409 0.056967 | 3.116653 3.006954 3.114658 0.045376 0.138888 0.056851 |
| 146.4 | A | 0.6819 | 3.115869 3.006612 3.115937 0.045717 0.138277 0.056947 | 3.118649 3.005459 3.114898 0.045796 0.138063 0.056797 |
| 147.5 | A | 0.6386 | 3.116110 3.006301 3.115938 0.046259 0.138044 0.056966 | 3.118370 3.005656 3.114854 0.045265 0.138335 0.056795 |
| 148.3 | A | 0.5716 | 3.116907 3.006454 3.115339 0.045267 0.138479 0.057014 | 3.117514 3.005457 3.115413 0.046248 0.137907 0.056745 |
| 148.5 | A | 0.5602 | 3.117550 3.006192 3.115018 0.046279 0.138185 0.056604 | 3.116848 3.005733 3.115706 0.045247 0.138162 0.057172 |
| 150.1 | A | 0.6102 | 3.117394 3.006048 3.115215 0.045518 0.138376 0.056567 | 3.117062 3.005906 3.115563 0.045969 0.138017 0.057190 |
| 150.3 | A | 0.6930 | 3.117301 3.006578 3.115139 0.045825 0.138236 0.057267 | 3.117255 3.005481 3.115749 0.045686 0.138160 0.056529 |
| 150.7 | A | 0.5686 | 3.116997 3.005873 3.116014 0.046045 0.138384 0.057112 | 3.117444 3.006019 3.114740 0.045493 0.138055 0.056668 |
| 151.0 | A | 0.5690 | 3.117408 3.006418 3.115031 0.045940 0.138426 0.056288 | 3.116992 3.005510 3.115708 0.045580 0.137962 0.057465 |
| 152.4 | A | 0.7916 | 3.117543 3.006129 3.115170 0.045284 0.138547 0.056988 | 3.117147 3.005982 3.115854 0.046237 0.137925 0.056813 |
| 153.0 | A | 0.7504 | 3.118354 3.005813 3.114702 0.045553 0.138240 0.057092 | 3.116298 3.006247 3.116330 0.046016 0.138284 0.056696 |
| 153.6 | A | 0.6290 | 3.117714 3.006016 3.114703 0.045706 0.138650 0.057057 | 3.116777 3.005940 3.116195 0.045856 0.137791 0.056749 |
| 153.9 | A | 0.5483 | 3.117249 3.006515 3.115044 0.045943 0.138057 0.056453 | 3.117136 3.005418 3.115675 0.045555 0.138300 0.057296 |
| 154.2 | A | 0.7034 | 3.116446 3.005934 3.115747 0.045811 0.138411 0.057516 | 3.118150 3.006153 3.115205 0.045724 0.138025 0.056247 |
| 154.6 | A | 0.5627 | 3.116409 3.006590 3.115716 0.045947 0.138172 0.056504 | 3.117998 3.005320 3.115085 0.045592 0.138227 0.057284 |
| 155.0 | A | 0.7096 | 3.117163 3.006352 3.115214 0.046294 0.138193 0.057067 | 3.117449 3.005694 3.115843 0.045239 0.138236 0.056714 |
| 156.2 | A | 0.5738 | 3.117235 3.006016 3.115236 0.045804 0.138022 0.056979 | 3.117161 3.005929 3.115499 0.045714 0.138275 0.056756 |
| 158.3 | A | 0.7442 | 3.117309 3.005417 3.115982 0.046257 0.138417 0.058019 | 3.117331 3.006765 3.114956 0.045204 0.137991 0.055836 |
| 158.9 | A | 0.6740 | 3.118138 3.006193 3.114635 0.045196 0.138233 0.056552 | 3.116370 3.005914 3.116201 0.046304 0.138129 0.057271 |
| 159.8 | A | 0.6718 | 3.116921 3.006003 3.115878 0.045945 0.138169 0.056986 | 3.117618 3.006135 3.114957 0.045604 0.138285 0.056747 |
| 159.9 | A | 0.6417 | 3.118096 3.005866 3.114500 0.045850 0.138544 0.056866 | 3.116368 3.006203 3.116287 0.045678 0.137862 0.056872 |
| 160.5 | A | 0.7574 | 3.118430 3.005874 3.114229 0.045748 0.138477 0.056856 | 3.115996 3.006009 3.116525 0.045781 0.137902 0.056912 |
| 160.7 | A | 0.9372 | 3.117056 3.004489 3.117501 0.044040 0.139006 0.054932 | 3.117837 3.008075 3.113749 0.047393 0.137370 0.058836 |
| 161.9 | A | 0.7482 | 3.115204 3.006075 3.117075 0.046486 0.138074 0.056956 | 3.119205 3.005792 3.113653 0.045060 0.138309 0.056799 |
| 167.4 | A | 0.5460 | 3.116984 3.006440 3.115115 0.045753 0.138337 0.057184 | 3.117263 3.005383 3.115465 0.045744 0.138019 0.056591 |
| 168.6 | A | 0.5747 | 3.117256 3.006892 3.114387 0.046846 0.137652 0.058199 | 3.116978 3.004950 3.116198 0.044634 0.138714 0.055569 |
| 176.4 | A | 0.5847 | 3.116927 3.006347 3.115533 0.045780 0.138471 0.056847 | 3.117399 3.005429 3.115089 0.045765 0.137913 0.056934 |
| 176.6 | A | 0.5711 | 3.117339 3.006167 3.114743 0.045818 0.138115 0.057081 | 3.116942 3.005607 3.115867 0.045740 0.138264 0.056682 |
| 177.7 | A | 0.7115 | 3.116504 3.005708 3.115523 0.045543 0.137842 0.056914 | 3.117836 3.006126 3.115166 0.046027 0.138553 0.056871 |
| 178.2 | A | 0.5101 | 3.116950 3.006083 3.114919 0.045744 0.138058 0.057007 | 3.117299 3.005653 3.115728 0.045793 0.138301 0.056778 |
| 182.0 | A | 0.5967 | 3.116264 3.005494 3.116111 0.045649 0.138283 0.056003 | 3.118028 3.006321 3.114582 0.045827 0.138102 0.057805 |
| 182.2 | A | 0.6716 | 3.116633 3.005790 3.115321 0.046318 0.137620 0.057005 | 3.117686 3.006040 3.115370 0.045166 0.138802 0.056780 |
| 182.9 | A | 0.6935 | 3.117018 3.006223 3.115169 0.045769 0.138103 0.056853 | 3.117337 3.005730 3.115512 0.045734 0.138329 0.056915 |
| 183.4 | A | 0.6227 | 3.116783 3.005657 3.115170 0.045544 0.137899 0.056552 | 3.117565 3.006231 3.115463 0.045998 0.138531 0.057174 |
| 187.5 | A | 1.1370 | 3.118339 3.006297 3.116649 0.045917 0.139099 0.057017 | 3.118541 3.006260 3.116491 0.046450 0.138564 0.057260 |
| 195.0 | A | 1.1316 | 3.118663 3.006360 3.117089 0.046547 0.139683 0.057458 | 3.118157 3.006765 3.116123 0.045586 0.138098 0.056878 |
| 200.0 | A | 0.7386 | 3.116750 3.006521 3.114120 0.045608 0.138080 0.057553 | 3.117847 3.005351 3.116716 0.045957 0.138370 0.056239 |
| 201.1 | A | 0.6777 | 3.117500 3.005342 3.115083 0.045198 0.138485 0.056928 | 3.116954 3.006483 3.115736 0.046355 0.137981 0.056863 |
| 201.6 | A | 0.7796 | 3.116827 3.007488 3.114748 0.046550 0.138697 0.057422 | 3.117752 3.004368 3.116166 0.045020 0.137784 0.056409 |
| 202.3 | A | 0.7478 | 3.118854 3.005413 3.114722 0.045029 0.138049 0.056885 | 3.115748 3.006420 3.116164 0.046519 0.138428 0.056926 |
| 205.9 | A | 0.7029 | 3.116889 3.005823 3.115366 0.045253 0.138683 0.056227 | 3.117643 3.006161 3.115455 0.046265 0.137730 0.057620 |
| 206.1 | A | 0.7414 | 3.118081 3.005224 3.115232 0.046411 0.137666 0.057382 | 3.116471 3.006723 3.115605 0.045116 0.138765 0.056469 |
| 207.4 | A | 0.8034 | 3.116996 3.006968 3.114641 0.046065 0.138515 0.057021 | 3.117548 3.005211 3.116241 0.045549 0.138002 0.056713 |
| 207.7 | A | 0.6793 | 3.116056 3.005076 3.116466 0.046268 0.138144 0.056115 | 3.118410 3.006936 3.114277 0.045294 0.138299 0.057641 |
| 213.3 | A | 0.6846 | 3.118250 3.006723 3.113982 0.046418 0.138853 0.055788 | 3.116353 3.005230 3.116963 0.045186 0.137839 0.058106 |
| 215.6 | A | 0.7950 | 3.117166 3.004031 3.118373 0.042904 0.137263 0.060584 | 3.117514 3.008286 3.113176 0.048833 0.139510 0.053389 |
| 215.8 | A | 0.7958 | 3.117403 3.007890 3.114522 0.047465 0.139569 0.053728 | 3.117930 3.004381 3.116700 0.044122 0.137250 0.060233 |
| 216.7 | A | 0.7087 | 3.117688 3.006181 3.116861 0.044430 0.138935 0.056166 | 3.117367 3.006075 3.114543 0.047201 0.137888 0.057760 |
| 219.5 | A | 0.6708 | 3.120384 3.001469 3.117053 0.048499 0.135120 0.055734 | 3.114332 3.010368 3.113971 0.043194 0.141439 0.058086 |
| 232.6 | A | 0.8385 | 3.117608 3.006186 3.116246 0.046449 0.138492 0.056285 | 3.118131 3.006404 3.115880 0.045322 0.138646 0.057867 |
| 233.3 | A | 0.7772 | 3.117277 3.005951 3.116508 0.046438 0.138482 0.057107 | 3.118309 3.006494 3.115352 0.045282 0.138600 0.056992 |
| 234.1 | A | 0.8879 | 3.118655 3.005787 3.116414 0.045382 0.139135 0.056625 | 3.117318 3.007112 3.115826 0.046497 0.138218 0.057468 |
| 234.9 | A | 0.7646 | 3.118206 3.005679 3.115527 0.046249 0.138039 0.057051 | 3.117297 3.006888 3.116218 0.045510 0.139065 0.056954 |
| 236.2 | A | 0.6284 | 3.117295 3.006077 3.114626 0.046364 0.136942 0.056943 | 3.117331 3.006009 3.116356 0.045168 0.139604 0.056886 |
| 238.2 | A | 0.6962 | 3.116308 3.005845 3.116531 0.045739 0.137922 0.057346 | 3.118157 3.006082 3.114223 0.045790 0.138340 0.056375 |
| 238.5 | A | 0.7036 | 3.116642 3.006273 3.115434 0.046137 0.138294 0.056387 | 3.117770 3.005693 3.115302 0.045346 0.138027 0.057351 |
| 242.3 | A | 0.9003 | 3.116104 3.007915 3.114964 0.044709 0.138779 0.057067 | 3.118439 3.004394 3.115918 0.046701 0.137516 0.056689 |
| 244.6 | A | 0.9499 | 3.117249 3.006472 3.115140 0.046108 0.139097 0.057587 | 3.117488 3.006158 3.115946 0.045275 0.137239 0.056196 |
| 251.2 | A | 0.7425 | 3.117355 3.005584 3.114880 0.045353 0.138913 0.056475 | 3.118071 3.007036 3.116923 0.046374 0.137904 0.057559 |
| 252.0 | A | 0.7519 | 3.118733 3.006089 3.116461 0.046173 0.138498 0.056291 | 3.116590 3.006312 3.115185 0.045494 0.138298 0.057672 |
| 253.5 | A | 0.8274 | 3.118792 3.007559 3.116724 0.045975 0.138686 0.056598 | 3.116651 3.005135 3.115183 0.045750 0.138231 0.057332 |
| 253.6 | A | 0.7434 | 3.116271 3.005348 3.114633 0.045414 0.138194 0.056488 | 3.118758 3.006911 3.116719 0.046239 0.138502 0.057421 |
| 254.0 | A | 0.6853 | 3.115702 3.005538 3.114469 0.045831 0.137864 0.056791 | 3.119177 3.006708 3.116832 0.045755 0.138843 0.057070 |
| 255.1 | A | 0.8277 | 3.118111 3.006901 3.117070 0.045819 0.138472 0.056900 | 3.117342 3.005778 3.114825 0.045916 0.138447 0.057042 |
| 260.2 | A | 0.6327 | 3.117108 3.006140 3.115674 0.045814 0.138394 0.057039 | 3.117642 3.005935 3.115403 0.045800 0.138038 0.056742 |
| 260.8 | A | 0.7730 | 3.117173 3.006001 3.116691 0.045755 0.138213 0.056586 | 3.117659 3.006203 3.114425 0.045853 0.138257 0.057220 |
| 261.1 | A | 0.6136 | 3.118104 3.005660 3.115764 0.045984 0.137918 0.056812 | 3.116625 3.006373 3.115254 0.045587 0.138466 0.056992 |
| 261.5 | A | 0.6977 | 3.118223 3.005634 3.115581 0.046314 0.138339 0.057057 | 3.116577 3.006436 3.115487 0.045239 0.138076 0.056783 |
| 263.6 | A | 0.7298 | 3.118322 3.006908 3.115720 0.045393 0.138924 0.057466 | 3.116601 3.005320 3.115464 0.046192 0.137569 0.056348 |
| 265.3 | A | 0.7078 | 3.117817 3.006750 3.115237 0.045377 0.137238 0.057402 | 3.116953 3.005491 3.115879 0.046173 0.139233 0.056427 |
| 265.7 | A | 0.7010 | 3.116702 3.004963 3.115397 0.045214 0.138288 0.057602 | 3.118044 3.007302 3.115685 0.046368 0.138189 0.056181 |
| 266.4 | A | 0.6654 | 3.116720 3.005097 3.116067 0.046290 0.138188 0.057219 | 3.117991 3.007048 3.114988 0.045218 0.138252 0.056625 |
| 267.1 | A | 0.7114 | 3.116353 3.003809 3.114070 0.045946 0.139627 0.057492 | 3.118444 3.008555 3.116981 0.045646 0.136890 0.056260 |
| 270.1 | A | 0.8183 | 3.127687 3.021156 3.125427 0.043149 0.131749 0.054338 | 3.107897 2.991780 3.106466 0.048441 0.144757 0.059485 |
| 277.4 | A | 0.6343 | 3.117512 3.006361 3.116356 0.045523 0.138679 0.056750 | 3.117270 3.005737 3.114759 0.046096 0.137953 0.057104 |
| 278.6 | A | 0.6872 | 3.117359 3.006957 3.116117 0.045745 0.138170 0.057064 | 3.117551 3.005186 3.115087 0.045880 0.138509 0.056819 |
| 280.6 | A | 0.6521 | 3.118220 3.005966 3.116090 0.045446 0.138760 0.056334 | 3.116712 3.006189 3.115068 0.046186 0.137880 0.057536 |
| 281.3 | A | 0.6319 | 3.117780 3.005775 3.115238 0.045321 0.138203 0.056281 | 3.117081 3.006342 3.115892 0.046290 0.138436 0.057601 |
| 287.9 | A | 0.6601 | 3.117885 3.006035 3.115315 0.045304 0.137671 0.056472 | 3.117045 3.006241 3.115912 0.046348 0.138924 0.057316 |
| 288.4 | A | 0.6855 | 3.117409 3.006299 3.115704 0.045747 0.137943 0.057087 | 3.117530 3.006069 3.115572 0.045859 0.138683 0.056757 |
| 291.1 | A | 0.7148 | 3.118461 3.006030 3.114965 0.046587 0.138488 0.057310 | 3.116761 3.006292 3.116599 0.044964 0.138002 0.056588 |
| 291.6 | A | 0.6698 | 3.115566 3.006347 3.116676 0.045167 0.138303 0.056827 | 3.119571 3.005898 3.114733 0.046373 0.138187 0.057073 |
| 295.4 | A | 0.6546 | 3.116117 3.006204 3.117257 0.046197 0.137894 0.057132 | 3.119002 3.006053 3.114168 0.045513 0.138741 0.056719 |
| 296.2 | A | 0.7002 | 3.116825 3.006823 3.115814 0.046515 0.138426 0.056361 | 3.118363 3.005569 3.115676 0.045153 0.138209 0.057504 |
| 298.1 | A | 0.7092 | 3.117792 3.006477 3.115308 0.045343 0.138438 0.056968 | 3.117378 3.006090 3.116236 0.046347 0.138255 0.056929 |
| 299.2 | A | 0.5865 | 3.116109 3.006677 3.115679 0.045780 0.138186 0.057193 | 3.118708 3.005595 3.115517 0.045841 0.138369 0.056627 |
| 300.1 | A | 0.6150 | 3.116988 3.006741 3.115331 0.046124 0.137980 0.056259 | 3.117937 3.005643 3.115912 0.045550 0.138590 0.057540 |
| 300.5 | A | 0.6516 | 3.118559 3.006338 3.115314 0.046350 0.138225 0.057174 | 3.116506 3.005968 3.116361 0.045225 0.138302 0.056701 |
| 301.6 | A | 0.6175 | 3.117858 3.005851 3.115139 0.045858 0.137746 0.057204 | 3.117099 3.006353 3.116339 0.045716 0.138781 0.056682 |
| 304.8 | A | 0.6641 | 3.117740 3.006408 3.115012 0.045546 0.138307 0.056025 | 3.117276 3.006011 3.116286 0.046111 0.138305 0.057827 |
| 305.1 | A | 0.5763 | 3.117562 3.006079 3.115705 0.045479 0.138828 0.057024 | 3.117209 3.006115 3.115400 0.046113 0.137705 0.056812 |
| 308.0 | A | 0.5811 | 3.117445 3.006163 3.115702 0.045445 0.138172 0.056887 | 3.117342 3.006046 3.115479 0.046121 0.138388 0.056963 |
| 308.6 | A | 0.6221 | 3.117584 3.006200 3.115557 0.045486 0.138361 0.057056 | 3.117308 3.006041 3.115723 0.046086 0.138233 0.056785 |
| 311.8 | A | 0.5491 | 3.117251 3.005763 3.116217 0.045631 0.138349 0.056905 | 3.117389 3.006305 3.114768 0.045953 0.138139 0.056900 |
| 321.3 | A | 0.8277 | 3.118528 3.005303 3.117160 0.045805 0.140206 0.056843 | 3.116776 3.007318 3.114499 0.045798 0.136448 0.057035 |
| 324.5 | A | 0.9383 | 3.118195 3.006909 3.116267 0.045832 0.138613 0.057174 | 3.118319 3.007706 3.116748 0.045510 0.138424 0.056888 |

So the Raman tensors, in Å²/√amu, are as follows, with one for each partner of a degenerate mode.

| cm⁻¹ | Symmetry | xx | yy | zz | yz | xz | xy |
| --- | --- | --- | --- | --- | --- | --- | --- |
| 23.1 | A | 0.043 | -0.126 | 0.084 | 0.022 | -0.074 | 0.025 |
| 23.8 | A | 0.084 | -0.144 | 0.053 | 0.026 | -0.076 | -0.026 |
| 24.6 | A | -0.020 | 0.120 | -0.084 | 0.066 | 0.070 | -0.107 |
| 25.5 | A | -0.013 | 0.059 | -0.053 | 0.068 | 0.035 | -0.070 |
| 27.2 | A | 0.105 | -0.084 | -0.003 | 0.108 | -0.074 | 0.007 |
| 29.5 | A | -0.082 | -0.017 | 0.103 | -0.016 | -0.031 | 0.063 |
| 30.3 | A | 0.009 | 0.035 | -0.025 | -0.099 | 0.017 | 0.109 |
| 32.0 | A | 0.015 | 0.084 | -0.098 | 0.178 | 0.059 | -0.197 |
| 32.5 | A | -0.033 | -0.142 | 0.199 | -0.156 | -0.115 | 0.259 |
| 36.1 | A | -0.087 | 0.003 | 0.016 | -0.020 | -0.023 | 0.013 |
| 36.7 | A | 0.201 | -0.282 | 0.104 | 0.111 | -0.128 | -0.060 |
| 38.5 | A | -0.001 | -0.030 | 0.023 | -0.032 | -0.080 | -0.035 |
| 39.8 | A | -0.131 | 0.166 | -0.049 | -0.058 | -0.056 | -0.050 |
| 40.7 | A | -0.007 | 0.014 | -0.044 | -0.073 | -0.066 | -0.013 |
| 41.5 | A | 0.017 | -0.098 | 0.078 | 0.114 | 0.006 | -0.005 |
| 43.0 | A | 0.002 | 0.039 | -0.015 | 0.032 | -0.038 | -0.105 |
| 44.7 | A | 0.140 | -0.102 | -0.008 | 0.177 | -0.193 | -0.019 |
| 45.7 | A | -0.036 | 0.071 | -0.008 | -0.092 | -0.057 | -0.008 |
| 47.1 | A | 0.058 | -0.155 | 0.062 | 0.029 | -0.025 | 0.056 |
| 49.0 | A | -0.029 | -0.005 | 0.011 | 0.006 | 0.051 | -0.004 |
| 50.7 | A | -0.022 | -0.077 | 0.111 | -0.089 | -0.074 | 0.011 |
| 51.5 | A | 0.080 | -0.079 | 0.073 | 0.062 | -0.153 | -0.039 |
| 52.3 | A | -0.016 | 0.029 | -0.009 | 0.015 | 0.057 | 0.026 |
| 55.6 | A | -0.006 | 0.053 | -0.019 | -0.070 | -0.092 | 0.037 |
| 56.3 | A | 0.002 | -0.123 | 0.090 | 0.052 | -0.060 | -0.071 |
| 57.1 | A | -0.020 | -0.016 | 0.017 | 0.016 | 0.019 | -0.061 |
| 59.0 | A | 0.042 | -0.055 | -0.051 | 0.007 | -0.003 | 0.010 |
| 60.2 | A | 0.009 | -0.137 | 0.110 | 0.026 | -0.070 | 0.105 |
| 61.8 | A | -0.070 | 0.071 | -0.049 | 0.036 | 0.043 | -0.125 |
| 62.5 | A | -0.061 | -0.004 | 0.011 | 0.008 | 0.005 | 0.093 |
| 64.3 | A | 0.119 | -0.076 | -0.049 | 0.051 | -0.054 | -0.015 |
| 65.3 | A | -0.026 | -0.013 | 0.049 | 0.030 | 0.011 | 0.050 |
| 66.2 | A | 0.006 | -0.003 | -0.038 | -0.039 | 0.034 | 0.014 |
| 67.0 | A | 0.006 | 0.057 | -0.066 | -0.025 | 0.026 | -0.010 |
| 67.9 | A | -0.058 | -0.083 | 0.125 | -0.107 | -0.008 | 0.065 |
| 68.6 | A | -0.088 | 0.056 | 0.030 | 0.019 | 0.083 | -0.061 |
| 69.3 | A | -0.077 | -0.027 | 0.097 | -0.037 | 0.001 | -0.024 |
| 70.8 | A | 0.138 | -0.043 | -0.096 | 0.070 | 0.020 | -0.076 |
| 72.2 | A | -0.037 | 0.049 | -0.013 | 0.029 | 0.010 | -0.012 |
| 73.8 | A | 0.000 | 0.074 | -0.094 | -0.070 | 0.042 | 0.006 |
| 74.5 | A | 0.023 | 0.047 | -0.077 | 0.080 | -0.005 | -0.122 |
| 76.6 | A | 0.068 | -0.111 | 0.066 | -0.050 | 0.005 | -0.021 |
| 77.1 | A | 0.020 | -0.064 | 0.051 | -0.115 | 0.046 | -0.152 |
| 78.9 | A | -0.049 | -0.001 | 0.058 | -0.046 | 0.070 | -0.097 |
| 79.2 | A | 0.014 | 0.041 | -0.036 | 0.007 | 0.039 | 0.141 |
| 79.7 | A | 0.017 | 0.063 | -0.066 | 0.099 | -0.038 | -0.039 |
| 82.2 | A | 0.096 | -0.186 | 0.105 | -0.058 | -0.074 | 0.019 |
| 82.9 | A | -0.008 | 0.033 | 0.004 | 0.062 | 0.016 | -0.002 |
| 83.3 | A | 0.017 | -0.079 | 0.041 | -0.004 | -0.066 | -0.022 |
| 86.3 | A | 0.113 | -0.052 | -0.096 | 0.064 | -0.085 | -0.009 |
| 87.8 | A | 0.094 | -0.024 | -0.040 | -0.010 | 0.122 | -0.039 |
| 88.5 | A | -0.034 | -0.048 | 0.051 | 0.022 | -0.073 | 0.041 |
| 88.9 | A | -0.034 | 0.000 | -0.007 | 0.005 | -0.020 | -0.094 |
| 91.2 | A | -0.002 | 0.010 | 0.006 | 0.116 | 0.078 | -0.048 |
| 91.9 | A | 0.014 | -0.028 | 0.023 | 0.064 | -0.036 | 0.072 |
| 92.8 | A | -0.006 | 0.042 | -0.001 | -0.090 | 0.108 | -0.067 |
| 93.6 | A | -0.089 | 0.108 | -0.018 | 0.119 | 0.058 | 0.001 |
| 94.5 | A | -0.061 | 0.068 | -0.018 | 0.015 | 0.048 | 0.002 |
| 95.0 | A | -0.043 | -0.007 | 0.020 | 0.009 | -0.105 | -0.116 |
| 95.3 | A | -0.002 | 0.097 | -0.118 | -0.021 | -0.073 | 0.028 |
| 96.2 | A | -0.043 | 0.008 | 0.018 | 0.055 | -0.052 | 0.002 |
| 97.6 | A | -0.025 | 0.022 | -0.042 | 0.037 | -0.054 | -0.036 |
| 99.0 | A | 0.033 | -0.021 | -0.017 | -0.001 | -0.010 | 0.033 |
| 100.1 | A | 0.048 | -0.117 | 0.044 | -0.010 | -0.092 | 0.095 |
| 101.1 | A | -0.046 | 0.073 | -0.050 | -0.001 | 0.056 | 0.012 |
| 102.4 | A | -0.051 | 0.055 | -0.006 | -0.021 | 0.022 | 0.048 |
| 102.7 | A | 0.071 | -0.083 | 0.055 | -0.003 | -0.036 | 0.155 |
| 105.3 | A | -0.058 | 0.124 | -0.058 | 0.008 | 0.032 | -0.012 |
| 106.4 | A | 0.007 | -0.062 | 0.102 | -0.019 | -0.011 | 0.079 |
| 107.9 | A | 0.032 | -0.152 | 0.121 | 0.010 | -0.045 | 0.003 |
| 110.5 | A | -0.171 | 0.145 | 0.011 | 0.188 | 0.049 | -0.197 |
| 116.5 | A | 0.050 | -0.404 | 0.378 | -0.415 | -0.245 | 0.603 |
| 117.4 | A | 0.087 | 0.210 | -0.306 | 0.238 | 0.144 | -0.352 |
| 122.6 | A | 0.554 | -0.918 | 0.193 | 0.524 | -0.545 | -0.201 |
| 126.4 | A | -0.178 | 0.075 | 0.101 | 0.096 | 0.017 | -0.072 |
| 129.0 | A | -0.109 | 0.280 | -0.165 | -0.003 | -0.051 | 0.127 |
| 129.3 | A | -0.011 | -0.179 | 0.176 | -0.172 | -0.098 | 0.256 |
| 132.3 | A | 0.103 | -0.278 | -0.001 | 0.143 | -0.114 | -0.031 |
| 138.0 | A | -0.031 | 0.145 | -0.020 | -0.073 | -0.054 | 0.002 |
| 143.3 | A | -0.341 | 0.060 | 0.268 | 0.102 | -0.003 | 0.005 |
| 145.3 | A | -0.016 | -0.048 | 0.150 | -0.106 | -0.043 | 0.044 |
| 145.7 | A | 0.112 | -0.181 | 0.143 | 0.069 | -0.139 | 0.011 |
| 146.4 | A | -0.249 | 0.103 | 0.093 | -0.007 | 0.019 | 0.013 |
| 147.5 | A | -0.216 | 0.062 | 0.103 | 0.095 | -0.028 | 0.016 |
| 148.3 | A | -0.065 | 0.106 | -0.008 | -0.105 | 0.061 | 0.029 |
| 148.5 | A | 0.076 | 0.050 | -0.075 | 0.112 | 0.002 | -0.062 |
| 150.1 | A | 0.033 | 0.014 | -0.035 | -0.045 | 0.036 | -0.062 |
| 150.3 | A | 0.004 | 0.097 | -0.054 | 0.012 | 0.007 | 0.065 |
| 150.7 | A | -0.048 | -0.016 | 0.137 | 0.059 | 0.035 | 0.048 |
| 151.0 | A | 0.045 | 0.097 | -0.073 | 0.039 | 0.050 | -0.126 |
| 152.4 | A | 0.030 | 0.011 | -0.053 | -0.073 | 0.048 | 0.014 |
| 153.0 | A | 0.167 | -0.035 | -0.132 | -0.038 | -0.004 | 0.032 |
| 153.6 | A | 0.091 | 0.007 | -0.145 | -0.014 | 0.083 | 0.030 |
| 153.9 | A | 0.013 | 0.122 | -0.070 | 0.043 | -0.027 | -0.094 |
| 154.2 | A | -0.148 | -0.019 | 0.047 | 0.008 | 0.033 | 0.110 |
| 154.6 | A | -0.172 | 0.138 | 0.068 | 0.038 | -0.006 | -0.084 |
| 155.0 | A | -0.025 | 0.057 | -0.054 | 0.091 | -0.004 | 0.030 |
| 156.2 | A | 0.008 | 0.009 | -0.028 | 0.010 | -0.027 | 0.024 |
| 158.3 | A | -0.002 | -0.111 | 0.084 | 0.086 | 0.035 | 0.179 |
| 158.9 | A | 0.160 | 0.025 | -0.142 | -0.100 | 0.009 | -0.065 |
| 159.8 | A | -0.063 | -0.012 | 0.084 | 0.031 | -0.011 | 0.022 |
| 159.9 | A | 0.164 | -0.032 | -0.170 | 0.016 | 0.065 | -0.001 |
| 160.5 | A | 0.196 | -0.011 | -0.185 | -0.003 | 0.046 | -0.004 |
| 160.7 | A | -0.051 | -0.233 | 0.244 | -0.218 | 0.106 | -0.254 |
| 161.9 | A | -0.326 | 0.023 | 0.279 | 0.116 | -0.019 | 0.013 |
| 167.4 | A | -0.031 | 0.118 | -0.039 | 0.001 | 0.036 | 0.066 |
| 168.6 | A | 0.030 | 0.206 | -0.192 | 0.235 | -0.113 | 0.279 |
| 176.4 | A | -0.049 | 0.096 | 0.046 | 0.002 | 0.058 | -0.009 |
| 176.6 | A | 0.042 | 0.060 | -0.120 | 0.008 | -0.016 | 0.043 |
| 177.7 | A | -0.114 | -0.036 | 0.031 | -0.042 | -0.061 | 0.004 |
| 178.2 | A | -0.042 | 0.051 | -0.097 | -0.006 | -0.029 | 0.027 |
| 182.0 | A | -0.180 | -0.085 | 0.156 | -0.018 | 0.019 | -0.184 |
| 182.2 | A | -0.096 | -0.023 | -0.004 | 0.105 | -0.107 | 0.020 |
| 182.9 | A | -0.028 | 0.043 | -0.030 | 0.003 | -0.020 | -0.005 |
| 183.4 | A | -0.077 | -0.056 | -0.029 | -0.044 | -0.062 | -0.061 |
| 187.5 | A | -0.011 | 0.002 | 0.008 | -0.029 | 0.029 | -0.013 |
| 195.0 | A | 0.027 | -0.022 | 0.052 | 0.052 | 0.085 | 0.031 |
| 200.0 | A | -0.091 | 0.097 | -0.214 | -0.029 | -0.024 | 0.109 |
| 201.1 | A | 0.049 | -0.103 | -0.059 | -0.104 | 0.045 | 0.006 |
| 201.6 | A | -0.072 | 0.244 | -0.111 | 0.120 | 0.071 | 0.079 |
| 202.3 | A | 0.253 | -0.082 | -0.118 | -0.121 | -0.031 | -0.003 |
| 205.9 | A | -0.065 | -0.029 | -0.008 | -0.088 | 0.083 | -0.121 |
| 206.1 | A | 0.132 | -0.123 | -0.031 | 0.107 | -0.090 | 0.075 |
| 207.4 | A | -0.042 | 0.133 | -0.122 | 0.039 | 0.039 | 0.023 |
| 207.7 | A | -0.211 | -0.167 | 0.197 | 0.087 | -0.014 | -0.137 |
| 213.3 | A | 0.169 | 0.133 | -0.266 | 0.110 | 0.090 | -0.207 |
| 215.6 | A | -0.027 | -0.326 | 0.399 | -0.455 | -0.172 | 0.552 |
| 215.8 | A | -0.040 | 0.269 | -0.167 | 0.256 | 0.178 | -0.499 |
| 216.7 | A | 0.028 | 0.009 | 0.200 | -0.238 | 0.090 | -0.137 |
| 219.5 | A | 0.550 | -0.809 | 0.280 | 0.482 | -0.575 | -0.214 |
| 232.6 | A | -0.038 | -0.016 | 0.027 | 0.082 | -0.011 | -0.115 |
| 233.3 | A | -0.081 | -0.043 | 0.091 | 0.091 | -0.009 | 0.009 |
| 234.1 | A | 0.092 | -0.091 | 0.040 | -0.077 | 0.063 | -0.058 |
| 234.9 | A | 0.073 | -0.096 | -0.055 | 0.059 | -0.082 | 0.008 |
| 236.2 | A | -0.003 | 0.007 | -0.168 | 0.116 | -0.258 | 0.006 |
| 238.2 | A | -0.162 | -0.021 | 0.202 | -0.004 | -0.037 | 0.085 |
| 238.5 | A | -0.098 | 0.050 | 0.011 | 0.069 | 0.023 | -0.084 |
| 242.3 | A | -0.158 | 0.239 | -0.065 | -0.135 | 0.086 | 0.026 |
| 244.6 | A | -0.015 | 0.020 | -0.052 | 0.053 | 0.119 | 0.089 |
| 251.2 | A | -0.059 | -0.119 | -0.168 | -0.084 | 0.083 | -0.089 |
| 252.0 | A | 0.174 | -0.018 | 0.104 | 0.055 | 0.016 | -0.112 |
| 253.5 | A | 0.158 | 0.179 | 0.114 | 0.017 | 0.034 | -0.054 |
| 253.6 | A | -0.204 | -0.128 | -0.171 | -0.068 | -0.025 | -0.077 |
| 254.0 | A | -0.309 | -0.104 | -0.210 | 0.007 | -0.087 | -0.025 |
| 255.1 | A | 0.057 | 0.083 | 0.165 | -0.007 | 0.002 | -0.010 |
| 260.2 | A | -0.051 | 0.020 | 0.026 | 0.001 | 0.034 | 0.029 |
| 260.8 | A | -0.038 | -0.016 | 0.179 | -0.008 | -0.004 | -0.050 |
| 261.1 | A | 0.147 | -0.071 | 0.051 | 0.039 | -0.054 | -0.018 |
| 261.5 | A | 0.144 | -0.070 | 0.008 | 0.094 | 0.023 | 0.024 |
| 263.6 | A | 0.144 | 0.133 | 0.021 | -0.067 | 0.113 | 0.093 |
| 265.3 | A | 0.074 | 0.108 | -0.055 | -0.069 | -0.172 | 0.084 |
| 265.7 | A | -0.117 | -0.203 | -0.025 | -0.100 | 0.009 | 0.124 |
| 266.4 | A | -0.117 | -0.179 | 0.099 | 0.098 | -0.006 | 0.054 |
| 267.1 | A | -0.179 | -0.407 | -0.250 | 0.026 | 0.235 | 0.106 |
| 270.1 | A | 1.475 | 2.189 | 1.413 | -0.394 | -0.969 | -0.384 |
| 277.4 | A | 0.023 | 0.060 | 0.154 | -0.055 | 0.070 | -0.034 |
| 278.6 | A | -0.017 | 0.157 | 0.091 | -0.012 | -0.030 | 0.022 |
| 280.6 | A | 0.141 | -0.021 | 0.096 | -0.069 | 0.082 | -0.112 |
| 281.3 | A | 0.067 | -0.055 | -0.063 | -0.093 | -0.022 | -0.127 |
| 287.9 | A | 0.078 | -0.019 | -0.055 | -0.097 | -0.116 | -0.078 |
| 288.4 | A | -0.011 | 0.021 | 0.012 | -0.010 | -0.066 | 0.029 |
| 291.1 | A | 0.145 | -0.022 | -0.139 | 0.139 | 0.041 | 0.062 |
| 291.6 | A | -0.365 | 0.041 | 0.177 | -0.110 | 0.011 | -0.022 |
| 295.4 | A | -0.269 | 0.014 | 0.288 | 0.064 | -0.079 | 0.038 |
| 296.2 | A | -0.134 | 0.109 | 0.012 | 0.119 | 0.019 | -0.100 |
| 298.1 | A | 0.036 | 0.033 | -0.080 | -0.086 | 0.016 | 0.003 |
| 299.2 | A | -0.270 | 0.112 | 0.017 | -0.006 | -0.019 | 0.059 |
| 300.1 | A | -0.094 | 0.109 | -0.058 | 0.057 | -0.060 | -0.127 |
| 300.5 | A | 0.192 | 0.035 | -0.098 | 0.105 | -0.007 | 0.044 |
| 301.6 | A | 0.075 | -0.050 | -0.119 | 0.014 | -0.102 | 0.052 |
| 304.8 | A | 0.043 | 0.036 | -0.117 | -0.052 | 0.000 | -0.166 |
| 305.1 | A | 0.037 | -0.004 | 0.032 | -0.067 | 0.119 | 0.022 |
| 308.0 | A | 0.011 | 0.012 | 0.023 | -0.071 | -0.023 | -0.008 |
| 308.6 | A | 0.027 | 0.016 | -0.016 | -0.059 | 0.013 | 0.027 |
| 311.8 | A | -0.015 | -0.060 | 0.161 | -0.036 | 0.023 | 0.001 |
| 321.3 | A | 0.129 | -0.148 | 0.196 | 0.001 | 0.277 | -0.014 |
| 324.5 | A | -0.008 | -0.052 | -0.031 | 0.021 | 0.012 | 0.019 |

#### The lines of a powder

A powder sees only a tensor's mean a and its anisotropy γ, summed in squares over any partners. The activity, here for each primitive cell, is 45a² + 7γ², and the depolarisation ratio is 3γ²/(45a² + 4γ²), which is 0.75 unless the mode keeps the whole symmetry. For the strongest line, at 270 cm⁻¹ (A), a² = 2.8648 and γ² = 4.2861 Å⁴/amu, so 45a² + 7γ² = 158.92. A line's area is the activity times (ν₀ − ν)⁴ (n + 1)/ν, where ν₀ is the laser's 18,797 cm⁻¹ and n is the mode's occupation, here 0.377 at 300 K. These modes include polar ones. Light that is sent straight back makes a wave along its own path, whose field mixes those modes and moves some of their scattering to other frequencies. So the waves were found for 300 directions, and each one's scattering was shared among the modes that it is made of, with a weight of 1/(1 + (Δ/15 cm⁻¹)⁴) for its distance Δ from each. That usually lowers a polar line's activity, and mixing can raise it. The depolarisation ratios are those of the plain tensors. For this line the activity that is seen becomes 156.51. As the share of the light that is sent straight back, this line's is 35.8 × 10⁻⁹ per cm and steradian.

| cm⁻¹ | Symmetry | a² | γ² | Activity (Å⁴/amu) | Activity seen | Depolarisation | Area (strongest = 100) | Kinetic energy and motion |
| --- | --- | --- | --- | --- | --- | --- | --- | --- |
| 23.1 | A | 0 | 0.0570 | 0.399 | 0.498 | 0.75 | 27.1 | Tl 88% |
| 23.8 | A | 0 | 0.0672 | 0.470 | 0.394 | 0.75 | 20.2 | Tl 82%, Cl 16% |
| 24.6 | A | 0 | 0.0946 | 0.664 | 0.586 | 0.75 | 28.4 | Tl 56%, Cl 42% |
| 25.5 | A | 0 | 0.0418 | 0.293 | 0.288 | 0.75 | 13.0 | Tl 57%, Cl 41% |
| 27.2 | A | 0 | 0.0784 | 0.550 | 0.518 | 0.75 | 20.5 | Tl 83% |
| 29.5 | A | 0 | 0.0419 | 0.294 | 0.282 | 0.75 | 9.6 | Tl 82% |
| 30.3 | A | 0 | 0.0686 | 0.482 | 0.691 | 0.74 | 22.2 | Tl 87% |
| 32.0 | A | 0 | 0.248 | 1.73 | 1.78 | 0.75 | 51.8 | Tl 84% |
| 32.5 | A | 0.0001 | 0.405 | 2.83 | 2.26 | 0.75 | 63.6 | Tl 71%, Cl 16% |
| 36.1 | A | 0.0005 | 0.0127 | 0.112 | 0.231 | 0.52 | 5.3 | Tl 34%, Rb 33%, Cl 21% |
| 36.7 | A | 0.0001 | 0.293 | 2.05 | 2.11 | 0.75 | 46.9 | Tl 72% |
| 38.5 | A | 0 | 0.0280 | 0.197 | 0.392 | 0.75 | 8.0 | Tl 51%, Cl 20% |
| 39.8 | A | 0 | 0.0979 | 0.687 | 0.558 | 0.75 | 10.6 | Cl 35%, Rb 34%, V 17% |
| 40.7 | A | 0.0002 | 0.0321 | 0.232 | 0.217 | 0.71 | 4.0 | Tl 56%, Cl 19% |
| 41.5 | A | 0 | 0.0632 | 0.442 | 0.419 | 0.75 | 7.4 | Cl 31%, Tl 28%, Rb 21% |
| 43.0 | A | 0.0001 | 0.0428 | 0.303 | 0.472 | 0.74 | 7.7 | Rb 39%, Cl 31% |
| 44.7 | A | 0.0001 | 0.252 | 1.77 | 1.11 | 0.75 | 16.9 | Tl 49%, Cl 27% |
| 45.7 | A | 0.0001 | 0.0445 | 0.315 | 0.517 | 0.73 | 7.5 | Rb 46%, Cl 20% |
| 47.1 | A | 0.0001 | 0.0600 | 0.426 | 0.442 | 0.73 | 6.1 | Rb 29%, Cl 28%, Tl 26% |
| 49.0 | A | 0.0001 | 0.0093 | 0.0674 | 0.125 | 0.70 | 1.6 | Cl 29%, Rb 22%, Tl 21% |
| 50.7 | A | 0 | 0.0686 | 0.481 | 0.364 | 0.75 | 4.4 | Cl 67%, Rb 20% |
| 51.5 | A | 0.0006 | 0.110 | 0.799 | 0.697 | 0.71 | 8.1 | K 32%, Rb 28%, Cl 26% |
| 52.3 | A | 0 | 0.0140 | 0.0980 | 0.327 | 0.75 | 3.7 | Cl 36%, K 29%, Rb 26% |
| 55.6 | A | 0.0001 | 0.0489 | 0.346 | 0.350 | 0.74 | 3.5 | K 44%, Rb 21%, Cl 21% |
| 56.3 | A | 0.0001 | 0.0688 | 0.486 | 0.461 | 0.74 | 4.5 | Cl 38%, Rb 29%, K 19% |
| 57.1 | A | 0 | 0.0144 | 0.103 | 0.163 | 0.73 | 1.6 | Cl 48%, Rb 21%, K 18% |
| 59.0 | A | 0.0004 | 0.0095 | 0.0868 | 0.134 | 0.49 | 1.2 | K 38%, Cl 33%, Rb 19% |
| 60.2 | A | 0 | 0.0959 | 0.673 | 0.626 | 0.75 | 5.4 | Cl 36%, Rb 32%, K 16% |
| 61.8 | A | 0.0003 | 0.0733 | 0.525 | 0.529 | 0.72 | 4.4 | Cl 41%, K 35% |
| 62.5 | A | 0.0003 | 0.0303 | 0.227 | 0.332 | 0.67 | 2.7 | Cl 36%, K 32%, Rb 19% |
| 64.3 | A | 0 | 0.0506 | 0.354 | 0.298 | 0.75 | 2.3 | Cl 66%, Rb 18% |
| 65.3 | A | 0 | 0.0153 | 0.108 | 0.131 | 0.74 | 1.0 | Cl 45%, Rb 28%, V 15% |
| 66.2 | A | 0.0001 | 0.0104 | 0.0788 | 0.152 | 0.65 | 1.1 | Cl 42%, Rb 27%, K 24% |
| 67.0 | A | 0 | 0.0156 | 0.109 | 0.140 | 0.75 | 1.0 | Cl 61%, Rb 22% |
| 67.9 | A | 0 | 0.0859 | 0.602 | 0.464 | 0.75 | 3.2 | Cl 45%, Rb 35% |
| 68.6 | A | 0 | 0.0508 | 0.356 | 0.426 | 0.75 | 2.9 | Rb 38%, Cl 36%, K 19% |
| 69.3 | A | 0 | 0.0298 | 0.209 | 0.261 | 0.75 | 1.7 | Cl 34%, Rb 34%, K 26% |
| 70.8 | A | 0 | 0.0784 | 0.549 | 0.437 | 0.75 | 2.8 | Cl 40%, K 36% |
| 72.2 | A | 0 | 0.0091 | 0.0638 | 0.108 | 0.75 | 0.7 | Cl 43%, Rb 41% |
| 73.8 | A | 0 | 0.0413 | 0.291 | 0.328 | 0.74 | 1.9 | Cl 36%, K 34%, Rb 23% |
| 74.5 | A | 0 | 0.0771 | 0.540 | 0.350 | 0.75 | 2.0 | K 48%, Rb 24%, Cl 21% |
| 76.6 | A | 0.0001 | 0.0405 | 0.286 | 0.435 | 0.74 | 2.4 | Cl 35%, K 32%, Rb 23% |
| 77.1 | A | 0 | 0.126 | 0.880 | 0.732 | 0.75 | 4.0 | Cl 43%, V 20%, K 19% |
| 78.9 | A | 0 | 0.0583 | 0.409 | 0.479 | 0.75 | 2.5 | Cl 36%, Rb 28%, K 25% |
| 79.2 | A | 0 | 0.0691 | 0.486 | 0.506 | 0.74 | 2.6 | K 38%, Cl 30%, Rb 23% |
| 79.7 | A | 0 | 0.0511 | 0.359 | 0.354 | 0.75 | 1.8 | K 46%, Cl 24%, Rb 22% |
| 82.2 | A | 0 | 0.110 | 0.773 | 0.652 | 0.75 | 3.2 | Cl 36%, Rb 32%, K 22% |
| 82.9 | A | 0.0001 | 0.0136 | 0.0992 | 0.139 | 0.70 | 0.7 | Cl 42%, Rb 30%, K 16% |
| 83.3 | A | 0 | 0.0268 | 0.189 | 0.267 | 0.74 | 1.3 | Cl 41%, Rb 40% |
| 86.3 | A | 0.0001 | 0.0701 | 0.497 | 0.425 | 0.73 | 1.9 | Cl 63%, V 18% |
| 87.8 | A | 0.0001 | 0.0656 | 0.464 | 0.448 | 0.74 | 1.9 | Cl 69%, V 19% |
| 88.5 | A | 0.0001 | 0.0309 | 0.221 | 0.213 | 0.72 | 0.9 | Cl 63%, V 20% |
| 88.9 | A | 0.0002 | 0.0285 | 0.208 | 0.227 | 0.70 | 1.0 | Cl 74%, V 18% |
| 91.2 | A | 0 | 0.0656 | 0.460 | 0.457 | 0.75 | 1.8 | Cl 54%, V 18%, K 15% |
| 91.9 | A | 0 | 0.0338 | 0.237 | 0.379 | 0.75 | 1.5 | Cl 52%, V 19%, K 17% |
| 92.8 | A | 0.0001 | 0.0750 | 0.531 | 0.380 | 0.74 | 1.5 | Cl 52%, K 24%, V 16% |
| 93.6 | A | 0 | 0.0822 | 0.575 | 0.566 | 0.75 | 2.2 | Cl 71%, V 20% |
| 94.5 | A | 0 | 0.0203 | 0.143 | 0.281 | 0.74 | 1.1 | Cl 69%, V 19% |
| 95.0 | A | 0.0001 | 0.0765 | 0.540 | 0.409 | 0.74 | 1.5 | Cl 64%, V 19% |
| 95.3 | A | 0.0001 | 0.0544 | 0.383 | 0.355 | 0.74 | 1.3 | Cl 58%, V 21% |
| 96.2 | A | 0 | 0.0204 | 0.144 | 0.195 | 0.74 | 0.7 | Cl 67%, V 18% |
| 97.6 | A | 0.0002 | 0.0199 | 0.149 | 0.158 | 0.67 | 0.6 | Cl 56%, V 19%, K 17% |
| 99.0 | A | 0 | 0.0064 | 0.0448 | 0.0992 | 0.75 | 0.3 | Cl 95% |
| 100.1 | A | 0.0001 | 0.0796 | 0.560 | 0.526 | 0.74 | 1.8 | Cl 85% |
| 101.1 | A | 0.0001 | 0.0245 | 0.174 | 0.188 | 0.73 | 0.6 | Cl 91% |
| 102.4 | A | 0 | 0.0186 | 0.130 | 0.146 | 0.75 | 0.5 | Cl 65%, K 29% |
| 102.7 | A | 0.0002 | 0.0972 | 0.690 | 0.673 | 0.73 | 2.2 | Cl 89% |
| 105.3 | A | 0 | 0.0367 | 0.257 | 0.430 | 0.75 | 1.3 | K 57%, Cl 33% |
| 106.4 | A | 0.0003 | 0.0408 | 0.297 | 0.322 | 0.70 | 1.0 | K 66%, Cl 24% |
| 107.9 | A | 0 | 0.0647 | 0.453 | 0.404 | 0.75 | 1.2 | K 50%, Cl 38% |
| 110.5 | A | 0 | 0.306 | 2.14 | 2.03 | 0.75 | 5.8 | Cl 98% |
| 116.5 | A | 0.0001 | 2.25 | 15.7 | 15.8 | 0.75 | 41.0 | Cl 92% |
| 117.4 | A | 0 | 0.823 | 5.76 | 5.66 | 0.75 | 14.5 | Cl 95% |
| 122.6 | A | 0.0032 | 3.60 | 25.4 | 25.3 | 0.74 | 60.2 | Cl 89% |
| 126.4 | A | 0 | 0.116 | 0.809 | 0.810 | 0.75 | 1.8 | Cl 61%, V 39% |
| 129.0 | A | 0 | 0.232 | 1.63 | 1.63 | 0.75 | 3.5 | Cl 73%, V 26% |
| 129.3 | A | 0 | 0.410 | 2.87 | 2.87 | 0.75 | 6.2 | Cl 68%, V 32% |
| 132.3 | A | 0.0035 | 0.220 | 1.70 | 1.72 | 0.64 | 3.6 | Cl 64%, V 35% |
| 138.0 | A | 0.0010 | 0.0536 | 0.419 | 0.417 | 0.62 | 0.8 | Cl 83%, V 17% |
| 143.3 | A | 0 | 0.319 | 2.23 | 2.21 | 0.75 | 4.0 | Cl 83%, V 16% |
| 145.3 | A | 0.0008 | 0.0787 | 0.588 | 0.610 | 0.67 | 1.1 | Cl 79%, V 20% |
| 145.7 | A | 0.0006 | 0.169 | 1.21 | 1.16 | 0.72 | 2.0 | Cl 80%, V 19% |
| 146.4 | A | 0.0003 | 0.122 | 0.868 | 0.984 | 0.73 | 1.7 | Cl 80%, V 19% |
| 147.5 | A | 0.0003 | 0.120 | 0.856 | 0.793 | 0.73 | 1.4 | Cl 81%, V 19% |
| 148.3 | A | 0.0001 | 0.0693 | 0.491 | 0.546 | 0.73 | 0.9 | Cl 81%, V 19% |
| 148.5 | A | 0.0003 | 0.0690 | 0.496 | 0.431 | 0.72 | 0.7 | Cl 80%, V 19% |
| 150.1 | A | 0 | 0.0253 | 0.178 | 0.186 | 0.74 | 0.3 | Cl 81%, V 18% |
| 150.3 | A | 0.0002 | 0.0305 | 0.224 | 0.193 | 0.69 | 0.3 | Cl 80%, V 19% |
| 150.7 | A | 0.0006 | 0.0502 | 0.378 | 0.364 | 0.66 | 0.6 | Cl 79%, V 20% |
| 151.0 | A | 0.0005 | 0.0823 | 0.600 | 0.683 | 0.70 | 1.1 | Cl 81%, V 18% |
| 152.4 | A | 0 | 0.0293 | 0.206 | 0.214 | 0.75 | 0.3 | Cl 78%, V 21% |
| 153.0 | A | 0 | 0.0774 | 0.542 | 0.558 | 0.75 | 0.9 | Cl 77%, V 22% |
| 153.6 | A | 0.0002 | 0.0669 | 0.479 | 0.423 | 0.72 | 0.7 | Cl 79%, V 20% |
| 153.9 | A | 0.0005 | 0.0620 | 0.455 | 0.523 | 0.69 | 0.8 | Cl 83%, V 16% |
| 154.2 | A | 0.0016 | 0.0693 | 0.557 | 0.578 | 0.60 | 0.9 | Cl 80%, V 20% |
| 154.6 | A | 0.0001 | 0.105 | 0.743 | 0.632 | 0.74 | 1.0 | Cl 81%, V 19% |
| 155.0 | A | 0.0001 | 0.0373 | 0.264 | 0.279 | 0.74 | 0.4 | Cl 79%, V 20% |
| 156.2 | A | 0 | 0.0055 | 0.0389 | 0.275 | 0.73 | 0.4 | Cl 87% |
| 158.3 | A | 0.0001 | 0.151 | 1.06 | 1.04 | 0.75 | 1.6 | Cl 80%, V 19% |
| 158.9 | A | 0.0002 | 0.112 | 0.791 | 0.658 | 0.73 | 1.0 | Cl 83%, V 16% |
| 159.8 | A | 0 | 0.0213 | 0.149 | 0.151 | 0.75 | 0.2 | Cl 78%, V 21% |
| 159.9 | A | 0.0002 | 0.0980 | 0.693 | 0.792 | 0.74 | 1.2 | Cl 82%, V 17% |
| 160.5 | A | 0 | 0.116 | 0.809 | 0.842 | 0.75 | 1.3 | Cl 96% |
| 160.7 | A | 0.0002 | 0.545 | 3.82 | 3.59 | 0.75 | 5.3 | Cl 87% |
| 161.9 | A | 0.0001 | 0.319 | 2.24 | 2.23 | 0.75 | 3.3 | Cl 97% |
| 167.4 | A | 0.0003 | 0.0405 | 0.295 | 0.310 | 0.70 | 0.4 | Cl 96% |
| 168.6 | A | 0.0002 | 0.556 | 3.90 | 3.90 | 0.75 | 5.3 | Cl 99% |
| 176.4 | A | 0.0010 | 0.0267 | 0.230 | 0.227 | 0.53 | 0.3 | Cl 96% |
| 176.6 | A | 0 | 0.0359 | 0.253 | 0.253 | 0.74 | 0.3 | Cl 95%; stretches V–Cl |
| 177.7 | A | 0.0016 | 0.0321 | 0.296 | 0.296 | 0.48 | 0.4 | Cl 95% |
| 178.2 | A | 0.0008 | 0.0217 | 0.190 | 0.192 | 0.52 | 0.2 | Cl 95% |
| 182.0 | A | 0.0013 | 0.194 | 1.42 | 1.42 | 0.70 | 1.7 | Cl 94%; stretches V–Cl |
| 182.2 | A | 0.0017 | 0.0756 | 0.605 | 0.602 | 0.60 | 0.7 | Cl 93%; stretches V–Cl |
| 182.9 | A | 0 | 0.0066 | 0.0470 | 0.0466 | 0.72 | 0.1 | Cl 93%; stretches V–Cl |
| 183.4 | A | 0.0029 | 0.0303 | 0.342 | 0.342 | 0.36 | 0.4 | Cl 93%; stretches V–Cl |
| 187.5 | A | 0 | 0.0057 | 0.0400 | 0.0401 | 0.75 | 0.0 | Cl 65%, V 34% |
| 195.0 | A | 0.0004 | 0.0371 | 0.276 | 0.276 | 0.67 | 0.3 | Cl 60%, V 40% |
| 200.0 | A | 0.0048 | 0.113 | 1.01 | 1.01 | 0.51 | 1.0 | Cl 88%; stretches V–Cl |
| 201.1 | A | 0.0014 | 0.0571 | 0.463 | 0.465 | 0.59 | 0.5 | Cl 90%; stretches V–Cl |
| 201.6 | A | 0.0004 | 0.191 | 1.36 | 1.36 | 0.73 | 1.4 | Cl 91%; stretches V–Cl |
| 202.3 | A | 0.0003 | 0.173 | 1.22 | 1.22 | 0.73 | 1.2 | Cl 88%; stretches V–Cl |
| 205.9 | A | 0.0012 | 0.0900 | 0.683 | 0.688 | 0.65 | 0.7 | Cl 89%; stretches V–Cl |
| 206.1 | A | 0.0001 | 0.126 | 0.883 | 0.875 | 0.75 | 0.9 | Cl 89%; stretches V–Cl |
| 207.4 | A | 0.0001 | 0.0618 | 0.437 | 0.437 | 0.74 | 0.4 | Cl 88%; stretches V–Cl |
| 207.7 | A | 0.0037 | 0.230 | 1.78 | 1.78 | 0.64 | 1.7 | Cl 88%; stretches V–Cl |
| 213.3 | A | 0.0001 | 0.363 | 2.55 | 2.54 | 0.75 | 2.4 | Cl 99%; stretches V–Cl |
| 215.6 | A | 0.0002 | 2.02 | 14.2 | 14.8 | 0.75 | 13.5 | Cl 99%; stretches V–Cl |
| 215.8 | A | 0.0004 | 1.19 | 8.34 | 7.70 | 0.75 | 7.0 | Cl 98%; stretches V–Cl |
| 216.7 | A | 0.0062 | 0.284 | 2.27 | 2.32 | 0.60 | 2.1 | Cl 99% |
| 219.5 | A | 0.0001 | 3.38 | 23.7 | 23.6 | 0.75 | 20.9 | Cl 99%; stretches V–Cl |
| 232.6 | A | 0.0001 | 0.0635 | 0.448 | 0.450 | 0.74 | 0.4 | Cl 92% |
| 233.3 | A | 0.0001 | 0.0495 | 0.352 | 0.351 | 0.73 | 0.3 | Cl 92% |
| 234.1 | A | 0.0002 | 0.0663 | 0.472 | 0.469 | 0.73 | 0.4 | Cl 91% |
| 234.9 | A | 0.0007 | 0.0540 | 0.409 | 0.407 | 0.66 | 0.3 | Cl 90%; stretches V–Cl |
| 236.2 | A | 0.0030 | 0.270 | 2.02 | 2.04 | 0.67 | 1.6 | Cl 90%; stretches V–Cl |
| 238.2 | A | 0 | 0.127 | 0.890 | 0.887 | 0.75 | 0.7 | V 59%, Cl 41%; stretches V–Cl |
| 238.5 | A | 0.0001 | 0.0543 | 0.387 | 0.387 | 0.73 | 0.3 | V 59%, Cl 41%; stretches V–Cl |
| 242.3 | A | 0 | 0.208 | 1.45 | 1.45 | 0.75 | 1.1 | V 57%, Cl 43%; stretches V–Cl |
| 244.6 | A | 0.0002 | 0.0791 | 0.565 | 0.551 | 0.72 | 0.4 | Cl 53%, V 47%; stretches V–Cl |
| 251.2 | A | 0.0133 | 0.0745 | 1.12 | 1.13 | 0.25 | 0.8 | Cl 91%; stretches V–Cl |
| 252.0 | A | 0.0075 | 0.0758 | 0.867 | 0.930 | 0.36 | 0.7 | Cl 78%, V 22%; stretches V–Cl |
| 253.5 | A | 0.0225 | 0.0163 | 1.13 | 1.62 | 0.05 | 1.1 | Cl 76%, V 24%; stretches V–Cl |
| 253.6 | A | 0.0282 | 0.0376 | 1.53 | 1.73 | 0.08 | 1.2 | Cl 57%, V 43%; stretches V–Cl |
| 254.0 | A | 0.0432 | 0.0563 | 2.34 | 2.22 | 0.08 | 1.6 | Cl 64%, V 36%; stretches V–Cl |
| 255.1 | A | 0.0103 | 0.0102 | 0.536 | 0.536 | 0.06 | 0.4 | Cl 76%, V 23%; stretches V–Cl |
| 260.2 | A | 0 | 0.0115 | 0.0808 | 0.151 | 0.75 | 0.1 | Cl 66%, V 34%; stretches V–Cl |
| 260.8 | A | 0.0017 | 0.0505 | 0.431 | 0.468 | 0.54 | 0.3 | Cl 51%, V 49%; stretches V–Cl |
| 261.1 | A | 0.0018 | 0.0503 | 0.432 | 0.442 | 0.54 | 0.3 | Cl 64%, V 36%; stretches V–Cl |
| 261.5 | A | 0.0007 | 0.0650 | 0.489 | 0.492 | 0.66 | 0.3 | Cl 53%, V 47%; stretches V–Cl |
| 263.6 | A | 0.0099 | 0.0917 | 1.09 | 1.64 | 0.34 | 1.1 | Cl 62%, V 38%; stretches V–Cl |
| 265.3 | A | 0.0018 | 0.146 | 1.11 | 1.09 | 0.66 | 0.7 | Cl 52%, V 48%; stretches V–Cl |
| 265.7 | A | 0.0133 | 0.100 | 1.30 | 1.30 | 0.30 | 0.9 | Cl 52%, V 48%; stretches V–Cl |
| 266.4 | A | 0.0043 | 0.102 | 0.905 | 0.935 | 0.51 | 0.6 | Cl 53%, V 47%; stretches V–Cl |
| 267.1 | A | 0.0776 | 0.241 | 5.18 | 4.97 | 0.16 | 3.2 | Cl 53%, V 47%; stretches V–Cl |
| 270.1 | A | 2.86 | 4.29 | 159 | 157 | 0.09 | 100.0 | Cl 96%; stretches V–Cl |
| 277.4 | A | 0.0062 | 0.0407 | 0.566 | 0.559 | 0.28 | 0.3 | V 58%, Cl 41%; stretches V–Cl |
| 278.6 | A | 0.0059 | 0.0278 | 0.462 | 0.492 | 0.22 | 0.3 | V 57%, Cl 43%; stretches V–Cl |
| 280.6 | A | 0.0052 | 0.0935 | 0.887 | 0.913 | 0.46 | 0.6 | V 57%, Cl 43%; stretches V–Cl |
| 281.3 | A | 0.0003 | 0.0924 | 0.660 | 0.610 | 0.72 | 0.4 | V 57%, Cl 43%; stretches V–Cl |
| 287.9 | A | 0 | 0.101 | 0.704 | 0.692 | 0.75 | 0.4 | V 53%, Cl 47%; stretches V–Cl |
| 288.4 | A | 0.0001 | 0.0167 | 0.119 | 0.114 | 0.73 | 0.1 | V 53%, Cl 46%; stretches V–Cl |
| 291.1 | A | 0 | 0.135 | 0.950 | 0.964 | 0.75 | 0.5 | V 50%, Cl 49%; stretches V–Cl |
| 291.6 | A | 0.0024 | 0.276 | 2.04 | 2.00 | 0.68 | 1.1 | V 51%, Cl 49%; stretches V–Cl |
| 295.4 | A | 0.0001 | 0.268 | 1.88 | 1.49 | 0.75 | 0.8 | V 55%, Cl 45%; stretches V–Cl |
| 296.2 | A | 0 | 0.118 | 0.827 | 0.896 | 0.75 | 0.5 | V 55%, Cl 45%; stretches V–Cl |
| 298.1 | A | 0 | 0.0362 | 0.254 | 0.506 | 0.75 | 0.3 | V 53%, Cl 47%; stretches V–Cl |
| 299.2 | A | 0.0022 | 0.131 | 1.01 | 0.888 | 0.63 | 0.5 | V 55%, Cl 45%; stretches V–Cl |
| 300.1 | A | 0.0002 | 0.104 | 0.739 | 0.747 | 0.73 | 0.4 | V 54%, Cl 46%; stretches V–Cl |
| 300.5 | A | 0.0018 | 0.102 | 0.800 | 0.716 | 0.62 | 0.4 | V 53%, Cl 47%; stretches V–Cl |
| 301.6 | A | 0.0010 | 0.0688 | 0.525 | 0.474 | 0.65 | 0.3 | V 53%, Cl 46%; stretches V–Cl |
| 304.8 | A | 0.0002 | 0.115 | 0.811 | 0.767 | 0.74 | 0.4 | V 57%, Cl 43%; stretches V–Cl |
| 305.1 | A | 0.0005 | 0.0589 | 0.434 | 0.456 | 0.69 | 0.2 | V 57%, Cl 43%; stretches V–Cl |
| 308.0 | A | 0.0002 | 0.0170 | 0.130 | 0.143 | 0.65 | 0.1 | V 56%, Cl 43%; stretches V–Cl |
| 308.6 | A | 0.0001 | 0.0145 | 0.105 | 0.175 | 0.71 | 0.1 | V 58%, Cl 42%; stretches V–Cl |
| 311.8 | A | 0.0008 | 0.0465 | 0.362 | 0.438 | 0.63 | 0.2 | V 60%, Cl 39%; stretches V–Cl |
| 321.3 | A | 0.0035 | 0.331 | 2.47 | 1.99 | 0.67 | 1.0 | V 59%, Cl 41%; stretches V–Cl |
| 324.5 | A | 0.0009 | 0.0042 | 0.0712 | 0.0891 | 0.22 | 0.0 | V 50%, Cl 50%; stretches V–Cl |

The Raman tensors are static ones, which hold for a laser well below the crystal's electronic transitions. The laser's 2.33 eV is 1.64 eV below the smallest calculated gap. A band gap doesn't give the energies of any transitions within the d shell of V, which can lie below it. One near the laser's energy could change the lines' strengths.

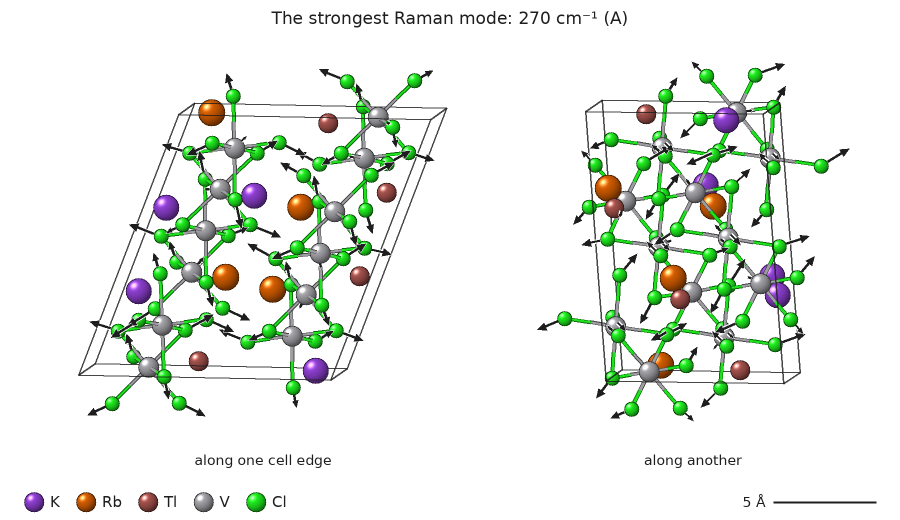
The strongest Raman mode of ordering F1-975 (P1), at 270 cm⁻¹ (A). Its kinetic energy and motion: Cl 96%; stretches V–Cl. The arrows give the atoms' displacements, much enlarged and seen along two edges of the cell. Those under 15% of the largest are left out.

With each line a Lorentzian of 6 cm⁻¹, an assumed width, the spectrum's peaks are as follows, in % of the tallest.

| cm⁻¹ | Height |
| --- | --- |
| 25 | 69.3 |
| 32 | 100.0 |
| 60 | 14.8 |
| 68 | 12.3 |
| 78 | 11.8 |
| 94 | 9.2 |
| 117 | 40.5 |
| 122 | 43.5 |
| 146 | 8.0 |
| 154 | 7.0 |
| 160 | 9.3 |
| 168 | 5.4 |
| 182 | 2.9 |
| 202 | 4.3 |
| 216 | 19.3 |
| 236 | 3.4 |
| 242 | 2.8 |
| 254 | 5.6 |
| 270 | 58.6 |
| 291 | 2.8 |
| 321 | 0.9 |

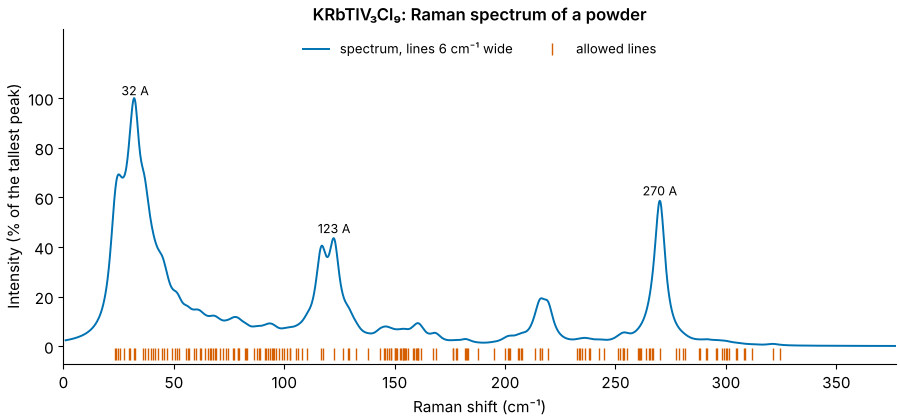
The Stokes Raman spectrum of a powder of ordering F1-975 (P1), for a laser at 532 nm and 300 K, with resonance left out, with an assumed width of 6 cm⁻¹. The ticks mark every real line that symmetry allows.

#### Error bars

Strong modes were repeated from a mesh of 3×2×2, which returned:

| cm⁻¹ | Symmetry | Q | At +Q | At −Q |
| --- | --- | --- | --- | --- |
| 270.1 | A | 0.8183 | 3.136680 3.024889 3.143382 0.048975 0.136148 0.056171 | 3.117125 2.995532 3.124731 0.054410 0.149555 0.061469 |
| 122.6 | A | 0.8714 | 3.130275 3.003241 3.134858 0.055356 0.138793 0.057320 | 3.122333 3.016382 3.132057 0.047830 0.146640 0.060217 |

For the mode at 270 cm⁻¹ (A), the tensor above, which is averaged over the symmetry, has a summed square of 11.45 Å⁴/amu. Times (8πQ/V)², with V = 1532.90 Å³, that is 0.002061 for the change in ε∞. The repeat gives 0.002067, which differs by 1%, rounded up. For the mode at 123 cm⁻¹ (A), the tensor above, which is averaged over the symmetry, has a summed square of 2.412 Å⁴/amu. Times (8πQ/V)², with V = 1532.90 Å³, that is 0.0004922 for the change in ε∞. The repeat gives 0.0004969, which differs by 1%, rounded up. The areas are uncertain by about as much.

The error bars are numerical, and rounded up. They leave out the functional's own error, which is usually the larger, and all effects of temperature.

### Ordering F1-355 (P1)

#### The Raman tensors

A vibration scatters light if it changes the polarisability. The modes are from r²SCAN+rVV10 with a Hubbard U of 3.74 eV on V. Each allowed mode was frozen in, by 0.03 Å for the atom that moves most and in both senses, and ε∞ was calculated for both in HSE06, in our DFT code, on a mesh of 2×2×1 k-points. The slope of the polarisability is V/4π times that of ε∞, and was averaged over the symmetry. This took the place of third-order perturbation theory, whose estimate of its own error was 49% of the largest entry, and so over the 25% that is accepted.

The log of the vibrations tells of the spins and the U.

Our DFT code returned these values of ε∞, as xx, yy, zz, yz, xz and xy, with the normal coordinate Q in Å √amu:

| cm⁻¹ | Symmetry | Q | At +Q | At −Q |
| --- | --- | --- | --- | --- |
| 22.0 | A | 0.8963 | 3.114276 3.012934 3.114688 0.050311 0.139203 0.051016 | 3.114351 3.011652 3.115770 0.049645 0.138293 0.052225 |
| 22.7 | A | 0.6068 | 3.114029 3.012557 3.115277 0.049588 0.139006 0.051919 | 3.114605 3.011951 3.115206 0.050382 0.138625 0.051391 |
| 24.0 | A | 0.5594 | 3.113925 3.012814 3.115042 0.049498 0.139183 0.051665 | 3.114709 3.011702 3.115448 0.050457 0.138434 0.051660 |
| 24.9 | A | 0.6181 | 3.114604 3.011465 3.115669 0.049892 0.138418 0.051998 | 3.114035 3.013057 3.114804 0.050088 0.139210 0.051289 |
| 27.4 | A | 0.8590 | 3.113672 3.012380 3.115489 0.049630 0.138808 0.052690 | 3.114960 3.012155 3.114981 0.050339 0.138826 0.050615 |
| 29.0 | A | 0.8065 | 3.114779 3.011549 3.115632 0.049039 0.138388 0.052804 | 3.113817 3.012955 3.114838 0.050932 0.139273 0.050510 |
| 29.7 | A | 0.7297 | 3.113667 3.011948 3.115846 0.049453 0.138750 0.052071 | 3.114944 3.012566 3.114626 0.050527 0.138899 0.051255 |
| 32.0 | A | 0.7211 | 3.114066 3.012741 3.115190 0.050685 0.138886 0.050836 | 3.114557 3.011757 3.115282 0.049286 0.138769 0.052478 |
| 32.3 | A | 0.6725 | 3.114172 3.011580 3.116158 0.048967 0.138338 0.052800 | 3.114434 3.012942 3.114313 0.051002 0.139328 0.050517 |
| 35.4 | A | 0.6832 | 3.113479 3.013781 3.114567 0.048996 0.139509 0.051728 | 3.115171 3.010707 3.115917 0.051031 0.138135 0.051596 |
| 36.8 | A | 0.9086 | 3.114695 3.011547 3.115490 0.049971 0.138533 0.052161 | 3.113935 3.012954 3.115021 0.050005 0.139120 0.051157 |
| 38.9 | A | 0.7069 | 3.114481 3.011913 3.115411 0.050136 0.139165 0.051277 | 3.114187 3.012579 3.115068 0.049862 0.138466 0.052038 |
| 39.9 | A | 0.7249 | 3.114589 3.011823 3.115550 0.050489 0.139334 0.051744 | 3.114048 3.012694 3.114936 0.049495 0.138304 0.051578 |
| 40.5 | A | 0.7247 | 3.114385 3.012740 3.114818 0.050041 0.139160 0.051093 | 3.114251 3.011791 3.115648 0.049923 0.138498 0.052219 |
| 42.4 | A | 0.9102 | 3.114871 3.011783 3.114923 0.050164 0.139123 0.051926 | 3.113773 3.012688 3.115562 0.049801 0.138526 0.051357 |
| 43.1 | A | 0.7313 | 3.114009 3.012119 3.115584 0.049701 0.139622 0.052484 | 3.114644 3.012401 3.114914 0.050283 0.137998 0.050811 |
| 44.5 | A | 0.6991 | 3.114712 3.011491 3.115666 0.050514 0.138985 0.051385 | 3.113945 3.012982 3.114842 0.049468 0.138658 0.051915 |
| 45.0 | A | 0.8086 | 3.115072 3.011129 3.115755 0.050703 0.138026 0.050932 | 3.113586 3.013313 3.114739 0.049294 0.139619 0.052362 |
| 46.3 | A | 0.6896 | 3.114981 3.011270 3.115314 0.049969 0.138665 0.052204 | 3.113674 3.013229 3.115181 0.050013 0.138969 0.051097 |
| 47.4 | A | 0.6277 | 3.113748 3.012844 3.114991 0.050198 0.139550 0.051731 | 3.114899 3.011666 3.115502 0.049780 0.138077 0.051584 |
| 49.6 | A | 0.4962 | 3.113878 3.013080 3.114972 0.049779 0.139232 0.052055 | 3.114763 3.011442 3.115523 0.050194 0.138385 0.051249 |
| 50.6 | A | 0.7118 | 3.114207 3.012552 3.115002 0.049677 0.139013 0.052132 | 3.114449 3.012023 3.115489 0.050277 0.138581 0.051164 |
| 53.5 | A | 0.7386 | 3.114135 3.012568 3.115571 0.049770 0.138378 0.052118 | 3.114518 3.011967 3.114897 0.050190 0.139216 0.051171 |
| 55.4 | A | 0.3302 | 3.114415 3.011973 3.115218 0.050132 0.138837 0.051531 | 3.114223 3.012537 3.115264 0.049846 0.138796 0.051778 |
| 55.7 | A | 0.4344 | 3.114407 3.012263 3.114991 0.049996 0.138884 0.051787 | 3.114238 3.012257 3.115497 0.049979 0.138742 0.051521 |
| 59.0 | A | 0.4047 | 3.114321 3.012549 3.114994 0.049927 0.138679 0.051516 | 3.114323 3.011968 3.115486 0.050048 0.138948 0.051794 |
| 60.5 | A | 0.5340 | 3.113963 3.012298 3.115289 0.049879 0.138764 0.051996 | 3.114686 3.012222 3.115194 0.050099 0.138859 0.051314 |
| 61.3 | A | 0.5089 | 3.114103 3.012196 3.115530 0.049220 0.138785 0.052183 | 3.114536 3.012338 3.114960 0.050754 0.138839 0.051117 |
| 62.0 | A | 0.3358 | 3.114136 3.012335 3.115201 0.050088 0.138894 0.051597 | 3.114504 3.012179 3.115285 0.049893 0.138742 0.051710 |
| 63.2 | A | 0.6402 | 3.114529 3.012075 3.115160 0.049978 0.138650 0.051321 | 3.114098 3.012449 3.115326 0.049999 0.138974 0.051980 |
| 63.6 | A | 0.3789 | 3.114421 3.012159 3.115391 0.050176 0.138590 0.051655 | 3.114222 3.012358 3.115094 0.049797 0.139040 0.051653 |
| 65.3 | A | 0.6316 | 3.114805 3.012155 3.114936 0.050114 0.138922 0.051430 | 3.113878 3.012381 3.115568 0.049845 0.138657 0.051853 |
| 65.8 | A | 0.5602 | 3.114389 3.011948 3.115441 0.049728 0.138829 0.051797 | 3.114247 3.012568 3.115049 0.050244 0.138795 0.051507 |
| 66.5 | A | 0.5420 | 3.114704 3.012155 3.114919 0.050201 0.138600 0.051479 | 3.113968 3.012372 3.115589 0.049769 0.138980 0.051815 |
| 67.2 | A | 0.6573 | 3.114148 3.012284 3.115443 0.049759 0.139071 0.051767 | 3.114514 3.012244 3.115051 0.050206 0.138528 0.051527 |
| 68.9 | A | 0.4794 | 3.114514 3.012512 3.114792 0.050236 0.138695 0.051673 | 3.114151 3.012011 3.115718 0.049743 0.138901 0.051619 |
| 70.5 | A | 0.7569 | 3.113421 3.013554 3.114960 0.050202 0.139416 0.051449 | 3.115245 3.011021 3.115558 0.049786 0.138161 0.051808 |
| 72.0 | A | 0.6091 | 3.114321 3.012279 3.115413 0.050197 0.138773 0.051235 | 3.114325 3.012236 3.115078 0.049789 0.138844 0.052060 |
| 73.3 | A | 0.3417 | 3.114447 3.012352 3.115051 0.050265 0.138781 0.051369 | 3.114184 3.012157 3.115429 0.049714 0.138858 0.051941 |
| 73.4 | A | 0.5046 | 3.114338 3.012012 3.115436 0.049746 0.138819 0.051211 | 3.114301 3.012516 3.115043 0.050230 0.138807 0.052089 |
| 74.9 | A | 0.3723 | 3.114159 3.012369 3.115324 0.049951 0.138950 0.051809 | 3.114481 3.012139 3.115159 0.050029 0.138677 0.051496 |
| 77.3 | A | 0.3606 | 3.114165 3.012202 3.115416 0.049810 0.138582 0.052023 | 3.114468 3.012310 3.115061 0.050169 0.139056 0.051288 |
| 78.0 | A | 0.4195 | 3.114492 3.012109 3.115201 0.049953 0.138711 0.051525 | 3.114150 3.012402 3.115295 0.050027 0.138933 0.051782 |
| 78.2 | A | 0.8381 | 3.114345 3.013240 3.114212 0.050619 0.138609 0.052439 | 3.114337 3.011261 3.116297 0.049371 0.139019 0.050875 |
| 78.9 | A | 0.4409 | 3.114170 3.012482 3.115188 0.049980 0.138681 0.052023 | 3.114469 3.012015 3.115297 0.050003 0.138959 0.051292 |
| 80.4 | A | 0.3947 | 3.114237 3.012509 3.115034 0.049625 0.139175 0.051320 | 3.114402 3.012007 3.115445 0.050353 0.138465 0.051987 |
| 81.0 | A | 0.4959 | 3.114649 3.012064 3.115133 0.050336 0.138533 0.051675 | 3.113994 3.012449 3.115347 0.049648 0.139109 0.051636 |
| 82.4 | A | 0.5020 | 3.114461 3.012084 3.115378 0.050019 0.138990 0.051584 | 3.114178 3.012415 3.115107 0.049965 0.138652 0.051724 |
| 84.8 | A | 0.6707 | 3.114119 3.013120 3.114763 0.049850 0.139098 0.051988 | 3.114530 3.011515 3.115736 0.050125 0.138526 0.051265 |
| 85.4 | A | 0.5356 | 3.114157 3.012350 3.115335 0.050126 0.138791 0.051722 | 3.114509 3.012198 3.115173 0.049849 0.138846 0.051586 |
| 87.0 | A | 0.7283 | 3.114451 3.012182 3.115412 0.049582 0.139109 0.051452 | 3.114242 3.012492 3.115115 0.050410 0.138521 0.051851 |
| 88.4 | A | 0.6417 | 3.113838 3.012614 3.115514 0.049734 0.138724 0.052027 | 3.114867 3.011953 3.115047 0.050257 0.138946 0.051298 |
| 89.8 | A | 0.5476 | 3.114646 3.011875 3.115306 0.049865 0.138865 0.051621 | 3.114029 3.012714 3.115256 0.050077 0.138760 0.051699 |
| 91.0 | A | 0.6590 | 3.114818 3.012176 3.115165 0.050000 0.138888 0.052160 | 3.113894 3.012398 3.115423 0.049932 0.138709 0.051189 |
| 92.1 | A | 0.7969 | 3.114668 3.012280 3.115290 0.050281 0.139572 0.051805 | 3.114078 3.012352 3.115317 0.049657 0.138015 0.051503 |
| 93.1 | A | 0.7473 | 3.114188 3.012382 3.115131 0.049849 0.138587 0.051961 | 3.114534 3.012223 3.115453 0.050126 0.139032 0.051357 |
| 93.4 | A | 0.6726 | 3.114378 3.011854 3.115599 0.049874 0.137857 0.051879 | 3.114343 3.012763 3.114948 0.050099 0.139780 0.051422 |
| 94.1 | A | 0.6817 | 3.114320 3.012158 3.115175 0.049500 0.138342 0.051974 | 3.114372 3.012467 3.115444 0.050431 0.139236 0.051351 |
| 95.2 | A | 0.6238 | 3.114007 3.012989 3.114965 0.050853 0.138690 0.051645 | 3.114696 3.011639 3.115588 0.049114 0.138902 0.051631 |
| 95.3 | A | 0.7628 | 3.114373 3.012587 3.115089 0.050476 0.138991 0.051808 | 3.114362 3.012084 3.115496 0.049529 0.138623 0.051440 |
| 96.5 | A | 0.5604 | 3.114511 3.012519 3.114782 0.049985 0.138646 0.051504 | 3.114181 3.012065 3.115756 0.049994 0.138987 0.051796 |
| 98.1 | A | 0.5077 | 3.114544 3.011981 3.115472 0.050028 0.139024 0.051868 | 3.114136 3.012634 3.115037 0.049932 0.138596 0.051412 |
| 98.7 | A | 0.4419 | 3.114532 3.011803 3.115637 0.049710 0.139094 0.051874 | 3.114140 3.012753 3.114874 0.050266 0.138552 0.051439 |
| 100.4 | A | 0.5795 | 3.114499 3.012273 3.115114 0.049930 0.139040 0.051437 | 3.114219 3.012363 3.115416 0.050026 0.138555 0.051855 |
| 101.3 | A | 0.5045 | 3.114838 3.011710 3.115243 0.050255 0.138583 0.051336 | 3.113845 3.012882 3.115292 0.049706 0.139022 0.051960 |
| 103.3 | A | 0.4733 | 3.114138 3.012608 3.115286 0.049647 0.139100 0.051917 | 3.114513 3.011940 3.115229 0.050329 0.138531 0.051377 |
| 104.5 | A | 0.4389 | 3.114256 3.012362 3.115256 0.049933 0.138821 0.051883 | 3.114417 3.012185 3.115256 0.050043 0.138809 0.051421 |
| 104.9 | A | 0.5344 | 3.114590 3.012367 3.115020 0.050263 0.138647 0.051554 | 3.114129 3.012234 3.115527 0.049704 0.138944 0.051741 |
| 107.7 | A | 0.2554 | 3.114432 3.011977 3.115356 0.049975 0.138782 0.051689 | 3.114214 3.012532 3.115137 0.050005 0.138861 0.051620 |
| 109.0 | A | 0.3752 | 3.114369 3.012637 3.114892 0.050084 0.138898 0.051525 | 3.114285 3.011870 3.115605 0.049896 0.138748 0.051785 |
| 110.7 | A | 0.6298 | 3.113433 3.011843 3.116653 0.049509 0.138263 0.052567 | 3.115358 3.012858 3.113983 0.050443 0.139328 0.050715 |
| 116.7 | A | 0.4953 | 3.114151 3.010985 3.116793 0.048708 0.137955 0.053666 | 3.114618 3.013625 3.113810 0.051279 0.139628 0.049623 |
| 117.3 | A | 0.5028 | 3.114656 3.010971 3.116318 0.048485 0.138094 0.053658 | 3.114095 3.013646 3.114275 0.051496 0.139514 0.049641 |
| 122.7 | A | 0.8284 | 3.118034 3.006213 3.116860 0.053451 0.135219 0.050204 | 3.110849 3.018752 3.113888 0.046437 0.142345 0.053064 |
| 126.4 | A | 1.0223 | 3.113226 3.012381 3.117103 0.050166 0.138410 0.051984 | 3.116190 3.012606 3.114059 0.049894 0.139029 0.051248 |
| 128.9 | A | 1.0149 | 3.113695 3.013114 3.115749 0.047941 0.139173 0.050692 | 3.115377 3.012025 3.115168 0.051968 0.138457 0.052633 |
| 129.2 | A | 1.0545 | 3.114700 3.011164 3.117026 0.048503 0.137868 0.053924 | 3.114702 3.013938 3.114137 0.051514 0.139570 0.049296 |
| 132.3 | A | 0.9541 | 3.115270 3.010504 3.115533 0.050913 0.138005 0.051273 | 3.113742 3.014781 3.115352 0.048899 0.139569 0.052010 |
| 137.9 | A | 0.9257 | 3.114817 3.011565 3.115703 0.050517 0.139088 0.051936 | 3.114278 3.013724 3.115250 0.049304 0.138422 0.051314 |
| 143.8 | A | 0.6514 | 3.113001 3.012692 3.116625 0.050904 0.138673 0.051175 | 3.116042 3.012148 3.114225 0.049098 0.138902 0.052099 |
| 144.7 | A | 0.5972 | 3.115010 3.012088 3.115337 0.049608 0.138861 0.051544 | 3.113972 3.012765 3.115419 0.050358 0.138742 0.051781 |
| 144.9 | A | 0.6234 | 3.113449 3.012949 3.116077 0.050257 0.138933 0.051576 | 3.115526 3.011873 3.114758 0.049719 0.138656 0.051709 |
| 145.9 | A | 0.7422 | 3.113965 3.013411 3.115123 0.049472 0.139354 0.052087 | 3.115104 3.011565 3.115749 0.050495 0.138272 0.051185 |
| 147.2 | A | 0.6302 | 3.115163 3.012261 3.115231 0.050071 0.138914 0.051693 | 3.113791 3.012572 3.115552 0.049879 0.138708 0.051628 |
| 148.3 | A | 0.5918 | 3.114633 3.012398 3.115126 0.049707 0.138815 0.051714 | 3.114267 3.012336 3.115633 0.050295 0.138877 0.051620 |
| 149.3 | A | 0.6135 | 3.114693 3.011658 3.116149 0.049899 0.138258 0.051847 | 3.114237 3.013121 3.114657 0.050070 0.139391 0.051464 |
| 149.9 | A | 0.6093 | 3.113877 3.012837 3.115454 0.049627 0.139110 0.052041 | 3.115057 3.011965 3.115347 0.050354 0.138524 0.051270 |
| 150.5 | A | 0.7629 | 3.113311 3.012282 3.116966 0.049851 0.138668 0.052093 | 3.115837 3.012628 3.114037 0.050118 0.139154 0.051239 |
| 150.9 | A | 0.7497 | 3.114713 3.012810 3.115015 0.050682 0.138968 0.051545 | 3.114446 3.012054 3.115982 0.049344 0.138796 0.051858 |
| 151.3 | A | 0.6787 | 3.113976 3.012423 3.115476 0.050137 0.139432 0.050945 | 3.115074 3.012452 3.115371 0.049849 0.138227 0.052358 |
| 152.6 | A | 0.7039 | 3.113999 3.012120 3.115763 0.050232 0.138340 0.052620 | 3.115066 3.012719 3.115121 0.049767 0.139411 0.050734 |
| 153.0 | A | 0.7977 | 3.115235 3.012782 3.114988 0.050225 0.138512 0.051743 | 3.113919 3.012261 3.116030 0.049730 0.139176 0.051557 |
| 153.5 | A | 0.6203 | 3.115128 3.012691 3.114532 0.050102 0.138788 0.051729 | 3.113853 3.012096 3.116341 0.049933 0.138933 0.051610 |
| 153.9 | A | 0.6799 | 3.114741 3.012067 3.115298 0.049967 0.139021 0.051999 | 3.114315 3.012865 3.115588 0.049998 0.138633 0.051312 |
| 154.0 | A | 0.6744 | 3.115109 3.012522 3.114474 0.050156 0.138954 0.051991 | 3.113895 3.012306 3.116426 0.049893 0.138753 0.051338 |
| 154.7 | A | 0.5972 | 3.114631 3.012570 3.115398 0.049704 0.138853 0.051360 | 3.114350 3.012193 3.115455 0.050314 0.138865 0.052000 |
| 155.0 | A | 0.6635 | 3.115005 3.011910 3.115140 0.048988 0.139290 0.052062 | 3.114051 3.012967 3.115829 0.051053 0.138397 0.051264 |
| 156.4 | A | 0.6701 | 3.114663 3.012501 3.115317 0.050022 0.138737 0.051840 | 3.114357 3.012376 3.115491 0.049935 0.138828 0.051446 |
| 158.9 | A | 0.7134 | 3.114258 3.012428 3.115703 0.050267 0.138675 0.051746 | 3.114802 3.012622 3.115211 0.049705 0.138995 0.051620 |
| 159.2 | A | 0.6848 | 3.114861 3.012487 3.115292 0.049063 0.138890 0.051430 | 3.114208 3.012460 3.115568 0.050878 0.138791 0.051937 |
| 159.9 | A | 0.6430 | 3.114703 3.012461 3.115130 0.049636 0.138150 0.051818 | 3.114281 3.012498 3.115696 0.050352 0.139538 0.051460 |
| 160.0 | A | 0.7002 | 3.115120 3.012513 3.115280 0.049606 0.138912 0.051187 | 3.113902 3.012421 3.115533 0.050401 0.138817 0.052101 |
| 160.5 | A | 0.7827 | 3.112709 3.012778 3.116251 0.051127 0.138775 0.051852 | 3.116239 3.011970 3.114513 0.048897 0.138877 0.051477 |
| 160.8 | A | 0.6772 | 3.114881 3.013491 3.113958 0.050879 0.138288 0.053058 | 3.114161 3.011477 3.116902 0.049065 0.139363 0.050267 |
| 161.9 | A | 0.7265 | 3.116333 3.011920 3.113704 0.049414 0.139081 0.051809 | 3.112554 3.012767 3.117000 0.050596 0.138574 0.051502 |
| 167.7 | A | 0.6139 | 3.114527 3.012284 3.115021 0.050429 0.138419 0.051872 | 3.114238 3.012394 3.115597 0.049522 0.139225 0.051435 |
| 168.7 | A | 0.5383 | 3.114200 3.013269 3.114240 0.050949 0.138381 0.052876 | 3.114516 3.011399 3.116332 0.048997 0.139268 0.050437 |
| 176.0 | A | 0.5094 | 3.113790 3.012532 3.115330 0.049390 0.138824 0.052037 | 3.114974 3.012061 3.115261 0.050627 0.138837 0.051289 |
| 177.4 | A | 0.6629 | 3.114544 3.012463 3.115349 0.050277 0.138688 0.051709 | 3.114279 3.012159 3.115353 0.049744 0.138973 0.051621 |
| 177.8 | A | 0.6699 | 3.113751 3.012383 3.115878 0.049786 0.138764 0.052103 | 3.115083 3.012253 3.114774 0.050243 0.138896 0.051216 |
| 178.3 | A | 0.5111 | 3.114558 3.012403 3.114604 0.049848 0.138791 0.051588 | 3.114189 3.012186 3.116023 0.050142 0.138860 0.051734 |
| 181.0 | A | 0.6808 | 3.114219 3.012787 3.115558 0.049663 0.139466 0.051153 | 3.114630 3.011894 3.115142 0.050294 0.138218 0.052194 |
| 181.7 | A | 0.5375 | 3.114530 3.012851 3.115172 0.050236 0.139118 0.052160 | 3.114222 3.011791 3.115482 0.049720 0.138558 0.051171 |
| 183.6 | A | 0.4467 | 3.114680 3.012028 3.114811 0.049980 0.138708 0.051582 | 3.114047 3.012584 3.115749 0.050005 0.138965 0.051721 |
| 184.0 | A | 0.5254 | 3.114246 3.012196 3.115568 0.049840 0.138952 0.051242 | 3.114529 3.012477 3.115037 0.050149 0.138730 0.052070 |
| 187.5 | A | 1.1274 | 3.115835 3.012400 3.116787 0.050265 0.139412 0.051683 | 3.115499 3.012946 3.116334 0.050532 0.139512 0.052131 |
| 194.9 | A | 1.1317 | 3.115335 3.013300 3.116190 0.049960 0.138757 0.051544 | 3.115979 3.012626 3.117034 0.050616 0.140312 0.052316 |
| 199.9 | A | 0.7217 | 3.114824 3.011976 3.114977 0.049377 0.138745 0.051516 | 3.114206 3.012708 3.115844 0.050636 0.139004 0.051805 |
| 200.6 | A | 0.7026 | 3.113033 3.012898 3.114892 0.051169 0.138278 0.052629 | 3.115996 3.011755 3.115957 0.048882 0.139484 0.050719 |
| 201.1 | A | 0.7428 | 3.114028 3.012132 3.116588 0.049774 0.139312 0.051446 | 3.115001 3.012564 3.114267 0.050246 0.138445 0.051912 |
| 202.2 | A | 0.7148 | 3.114661 3.012397 3.115264 0.049721 0.139128 0.050993 | 3.114378 3.012266 3.115618 0.050292 0.138599 0.052363 |
| 205.5 | A | 0.6722 | 3.114897 3.012629 3.114209 0.049039 0.139768 0.051125 | 3.114036 3.012102 3.116626 0.050947 0.137951 0.052236 |
| 206.5 | A | 0.7685 | 3.114092 3.012329 3.115590 0.049712 0.139237 0.051162 | 3.114999 3.012520 3.115247 0.050279 0.138458 0.052234 |
| 207.8 | A | 0.5872 | 3.113917 3.012929 3.115075 0.050730 0.138781 0.051774 | 3.114957 3.011814 3.115653 0.049286 0.138949 0.051528 |
| 208.7 | A | 0.7090 | 3.114239 3.011667 3.116033 0.050430 0.138422 0.051648 | 3.114753 3.013254 3.114767 0.049597 0.139304 0.051655 |
| 213.2 | A | 0.7041 | 3.113619 3.013294 3.115545 0.051207 0.139465 0.050304 | 3.115525 3.011493 3.115426 0.048858 0.138540 0.053140 |
| 215.6 | A | 0.7260 | 3.114628 3.010579 3.117792 0.047355 0.137611 0.055524 | 3.114833 3.014360 3.113183 0.052626 0.140433 0.047944 |
| 216.0 | A | 0.8246 | 3.114657 3.011160 3.117052 0.048691 0.138269 0.054145 | 3.114765 3.014136 3.114708 0.051507 0.139853 0.049340 |
| 216.9 | A | 0.8306 | 3.114751 3.010050 3.116954 0.048762 0.139345 0.051308 | 3.115148 3.015251 3.114792 0.051441 0.138899 0.052237 |
| 219.5 | A | 0.7171 | 3.111384 3.017121 3.113982 0.047138 0.142256 0.052839 | 3.117910 3.007570 3.117109 0.053050 0.135602 0.050566 |
| 232.4 | A | 0.8549 | 3.115730 3.012767 3.115431 0.049711 0.139046 0.051973 | 3.114691 3.012676 3.116754 0.050547 0.139474 0.051769 |
| 232.8 | A | 0.6892 | 3.115418 3.012602 3.115097 0.049575 0.138392 0.051131 | 3.114199 3.012491 3.116424 0.050556 0.139746 0.052372 |
| 234.0 | A | 0.8073 | 3.114853 3.011728 3.115607 0.049966 0.138299 0.052191 | 3.115332 3.013791 3.116271 0.050277 0.140170 0.051400 |
| 234.7 | A | 0.7664 | 3.115944 3.012172 3.116603 0.049884 0.139066 0.051238 | 3.113953 3.013208 3.115103 0.050327 0.139275 0.052298 |
| 236.9 | A | 0.6335 | 3.114362 3.011352 3.115738 0.049763 0.138222 0.050773 | 3.114826 3.013619 3.115279 0.050257 0.139632 0.052628 |
| 238.3 | A | 0.6777 | 3.113732 3.012589 3.115572 0.050641 0.138758 0.051099 | 3.115227 3.012154 3.115187 0.049353 0.138805 0.052172 |
| 239.0 | A | 0.6849 | 3.114984 3.012902 3.114280 0.049935 0.139013 0.051389 | 3.113958 3.011937 3.116525 0.050039 0.138629 0.051917 |
| 242.6 | A | 0.9095 | 3.116043 3.010633 3.116040 0.051074 0.138090 0.051417 | 3.113030 3.014519 3.114858 0.048790 0.139498 0.051860 |
| 244.7 | A | 0.9822 | 3.114287 3.012137 3.115941 0.049644 0.140055 0.051717 | 3.114999 3.013342 3.115217 0.050166 0.137581 0.051560 |
| 251.2 | A | 0.6604 | 3.115287 3.012666 3.115726 0.050493 0.138957 0.051001 | 3.114423 3.012570 3.115822 0.049646 0.139044 0.052493 |
| 252.3 | A | 0.6951 | 3.114314 3.012340 3.115073 0.050110 0.139526 0.052070 | 3.115430 3.012977 3.116566 0.050028 0.138547 0.051490 |
| 253.6 | A | 0.6844 | 3.115810 3.013012 3.116260 0.050282 0.139413 0.051797 | 3.113462 3.011870 3.114837 0.049819 0.138465 0.051594 |
| 253.8 | A | 0.7194 | 3.115149 3.012185 3.117133 0.050119 0.138828 0.051340 | 3.114528 3.013151 3.114511 0.049986 0.139280 0.052079 |
| 254.4 | A | 0.6700 | 3.112924 3.011251 3.113788 0.049812 0.138599 0.051327 | 3.116274 3.013664 3.117276 0.050237 0.139291 0.052083 |
| 254.7 | A | 0.8174 | 3.115017 3.012147 3.115926 0.049972 0.139009 0.051972 | 3.115020 3.013478 3.116075 0.050249 0.139231 0.051496 |
| 259.5 | A | 0.6701 | 3.114195 3.012270 3.115361 0.049902 0.138303 0.051457 | 3.114994 3.012641 3.115643 0.050148 0.139441 0.051868 |
| 260.8 | A | 0.7906 | 3.114514 3.012433 3.114970 0.049249 0.138971 0.051877 | 3.114958 3.012646 3.116327 0.050805 0.138779 0.051503 |
| 261.4 | A | 0.6626 | 3.114229 3.011692 3.115874 0.050165 0.138638 0.051443 | 3.114983 3.013117 3.115140 0.049846 0.139055 0.051930 |
| 262.1 | A | 0.6758 | 3.114431 3.013158 3.115781 0.049397 0.139384 0.051761 | 3.115088 3.011920 3.115543 0.050681 0.138309 0.051581 |
| 262.9 | A | 0.7105 | 3.113515 3.012087 3.115671 0.050648 0.138527 0.051679 | 3.115764 3.012869 3.115356 0.049400 0.139202 0.051640 |
| 265.2 | A | 0.7690 | 3.115262 3.012783 3.117539 0.050044 0.138962 0.051894 | 3.114088 3.012326 3.113764 0.049895 0.138797 0.051525 |
| 265.6 | A | 0.6804 | 3.113526 3.012214 3.115080 0.050176 0.138641 0.052506 | 3.115674 3.012927 3.115905 0.049875 0.139170 0.050783 |
| 266.4 | A | 0.6864 | 3.113604 3.010683 3.115747 0.050102 0.139174 0.052323 | 3.115642 3.014296 3.115391 0.049904 0.138545 0.051035 |
| 267.3 | A | 0.7727 | 3.113848 3.010857 3.113993 0.049629 0.139251 0.052141 | 3.115550 3.014417 3.117171 0.050423 0.138591 0.051166 |
| 270.1 | A | 0.8613 | 3.125362 3.028577 3.125963 0.047241 0.131827 0.049123 | 3.104896 2.997348 3.106095 0.052812 0.145973 0.054244 |
| 277.3 | A | 0.5842 | 3.115201 3.012656 3.114552 0.050015 0.138496 0.051959 | 3.114036 3.012208 3.116467 0.050061 0.139379 0.051432 |
| 279.1 | A | 0.6777 | 3.114942 3.012697 3.115442 0.050182 0.139218 0.051908 | 3.114411 3.012292 3.115783 0.049921 0.138733 0.051513 |
| 279.8 | A | 0.5891 | 3.113843 3.011872 3.115557 0.049848 0.139476 0.051303 | 3.115403 3.013027 3.115464 0.050216 0.138411 0.052120 |
| 282.3 | A | 0.7055 | 3.115666 3.012100 3.114961 0.049502 0.138676 0.051870 | 3.113854 3.012981 3.116310 0.050595 0.139301 0.051568 |
| 287.2 | A | 0.7702 | 3.114228 3.012804 3.115726 0.050100 0.139273 0.052405 | 3.115463 3.012550 3.115775 0.050020 0.138693 0.050963 |
| 288.7 | A | 0.6870 | 3.114662 3.012705 3.115631 0.049902 0.139140 0.051274 | 3.114836 3.012442 3.115704 0.050230 0.138743 0.052056 |
| 290.3 | A | 0.6893 | 3.113439 3.012945 3.115663 0.050226 0.138688 0.051187 | 3.116185 3.012170 3.115778 0.049777 0.139118 0.052275 |
| 291.8 | A | 0.6606 | 3.115814 3.012804 3.114996 0.050453 0.138847 0.051910 | 3.113762 3.012267 3.116401 0.049560 0.138927 0.051517 |
| 295.5 | A | 0.6545 | 3.116249 3.011766 3.114957 0.049216 0.138872 0.052226 | 3.113352 3.013306 3.116463 0.050932 0.139029 0.051183 |
| 296.5 | A | 0.6713 | 3.113516 3.012754 3.116835 0.050194 0.138460 0.051842 | 3.116101 3.012386 3.114648 0.049923 0.139443 0.051562 |
| 298.2 | A | 0.6467 | 3.114930 3.012834 3.115871 0.050335 0.139698 0.051604 | 3.114586 3.012456 3.115534 0.049785 0.138183 0.051757 |
| 298.8 | A | 0.6898 | 3.115815 3.011717 3.116503 0.050269 0.139006 0.051404 | 3.113752 3.013574 3.114966 0.049851 0.138975 0.052001 |
| 299.4 | A | 0.6455 | 3.114204 3.013174 3.116549 0.050049 0.138965 0.051370 | 3.115242 3.012106 3.114803 0.050090 0.138883 0.051943 |
| 301.1 | A | 0.6309 | 3.115078 3.012223 3.115250 0.050319 0.138862 0.052407 | 3.114395 3.012910 3.116319 0.049730 0.138961 0.050987 |
| 302.4 | A | 0.5153 | 3.114841 3.012488 3.115810 0.049760 0.138748 0.051768 | 3.114380 3.012388 3.115318 0.050273 0.139023 0.051645 |
| 304.8 | A | 0.5958 | 3.114609 3.012592 3.115764 0.049798 0.139552 0.051386 | 3.114734 3.012458 3.115438 0.050266 0.138303 0.051998 |
| 305.7 | A | 0.6788 | 3.115062 3.012361 3.115650 0.049409 0.138957 0.051571 | 3.114477 3.012882 3.115750 0.050668 0.138941 0.051825 |
| 308.3 | A | 0.6117 | 3.114912 3.012704 3.115618 0.050190 0.138696 0.052152 | 3.114480 3.012440 3.115634 0.049872 0.139183 0.051222 |
| 309.0 | A | 0.5127 | 3.114199 3.012301 3.116161 0.049823 0.138054 0.051596 | 3.114941 3.012622 3.114858 0.050210 0.139724 0.051781 |
| 311.0 | A | 0.5921 | 3.114432 3.012368 3.115548 0.049980 0.139275 0.051470 | 3.114771 3.012565 3.115499 0.050052 0.138504 0.051902 |
| 321.3 | A | 0.8542 | 3.114208 3.012861 3.115414 0.048862 0.137560 0.050411 | 3.115665 3.012661 3.116305 0.051222 0.140384 0.053022 |
| 324.5 | A | 0.9973 | 3.115565 3.013463 3.116550 0.049941 0.139401 0.051711 | 3.115769 3.014363 3.116823 0.049816 0.139034 0.051871 |

The mean of a mode's two senses misses the relaxed cell's ε∞ by up to 0.020. Some may also be the change of ε∞ in second order. What the two senses share cancels in their difference.

So the Raman tensors, in Å²/√amu, are as follows, with one for each partner of a degenerate mode.

| cm⁻¹ | Symmetry | xx | yy | zz | yz | xz | xy |
| --- | --- | --- | --- | --- | --- | --- | --- |
| 22.0 | A | -0.005 | 0.087 | -0.074 | 0.045 | 0.062 | -0.082 |
| 22.7 | A | -0.058 | 0.061 | 0.007 | -0.080 | 0.038 | 0.053 |
| 24.0 | A | -0.086 | 0.121 | -0.044 | -0.105 | 0.082 | 0.001 |
| 24.9 | A | 0.056 | -0.157 | 0.085 | -0.019 | -0.078 | 0.070 |
| 27.4 | A | -0.091 | 0.016 | 0.036 | -0.050 | -0.001 | 0.147 |
| 29.0 | A | 0.073 | -0.106 | 0.060 | -0.143 | -0.067 | 0.173 |
| 29.7 | A | -0.107 | -0.052 | 0.102 | -0.090 | -0.012 | 0.068 |
| 32.0 | A | -0.042 | 0.083 | -0.008 | 0.118 | 0.010 | -0.139 |
| 32.3 | A | -0.024 | -0.123 | 0.167 | -0.185 | -0.090 | 0.207 |
| 35.4 | A | -0.151 | 0.274 | -0.120 | -0.182 | 0.123 | 0.012 |
| 36.8 | A | 0.051 | -0.094 | 0.031 | -0.002 | -0.039 | 0.067 |
| 38.9 | A | 0.025 | -0.057 | 0.030 | 0.024 | 0.060 | -0.066 |
| 39.9 | A | 0.045 | -0.073 | 0.052 | 0.084 | 0.087 | 0.014 |
| 40.5 | A | 0.011 | 0.080 | -0.070 | 0.010 | 0.056 | -0.095 |
| 42.4 | A | 0.074 | -0.061 | -0.043 | 0.024 | 0.040 | 0.038 |
| 43.1 | A | -0.053 | -0.023 | 0.056 | -0.049 | 0.135 | 0.140 |
| 44.5 | A | 0.067 | -0.130 | 0.072 | 0.091 | 0.029 | -0.046 |
| 45.0 | A | 0.112 | -0.165 | 0.077 | 0.106 | -0.120 | -0.108 |
| 46.3 | A | 0.116 | -0.173 | 0.012 | -0.004 | -0.027 | 0.098 |
| 47.4 | A | -0.112 | 0.114 | -0.050 | 0.041 | 0.143 | 0.014 |
| 49.6 | A | -0.109 | 0.201 | -0.068 | -0.051 | 0.104 | 0.099 |
| 50.6 | A | -0.021 | 0.045 | -0.042 | -0.051 | 0.037 | 0.083 |
| 53.5 | A | -0.032 | 0.050 | 0.056 | -0.035 | -0.069 | 0.078 |
| 55.4 | A | 0.035 | -0.104 | -0.008 | 0.053 | 0.008 | -0.046 |
| 55.7 | A | 0.024 | 0.001 | -0.071 | 0.002 | 0.020 | 0.037 |
| 59.0 | A | 0.000 | 0.087 | -0.074 | -0.018 | -0.041 | -0.042 |
| 60.5 | A | -0.083 | 0.009 | 0.011 | -0.025 | -0.011 | 0.078 |
| 61.3 | A | -0.052 | -0.017 | 0.068 | -0.184 | -0.006 | 0.128 |
| 62.0 | A | -0.067 | 0.028 | -0.015 | 0.035 | 0.028 | -0.021 |
| 63.2 | A | 0.041 | -0.036 | -0.016 | -0.002 | -0.031 | -0.063 |
| 63.6 | A | 0.032 | -0.032 | 0.048 | 0.061 | -0.072 | 0.000 |
| 65.3 | A | 0.090 | -0.022 | -0.061 | 0.026 | 0.026 | -0.041 |
| 65.8 | A | 0.016 | -0.067 | 0.043 | -0.056 | 0.004 | 0.032 |
| 66.5 | A | 0.083 | -0.024 | -0.075 | 0.049 | -0.043 | -0.038 |
| 67.2 | A | -0.034 | 0.004 | 0.036 | -0.042 | 0.050 | 0.022 |
| 68.9 | A | 0.046 | 0.064 | -0.118 | 0.063 | -0.026 | 0.007 |
| 70.5 | A | -0.147 | 0.204 | -0.048 | 0.034 | 0.101 | -0.029 |
| 72.0 | A | 0.000 | 0.004 | 0.034 | 0.041 | -0.007 | -0.083 |
| 73.3 | A | 0.047 | 0.035 | -0.067 | 0.098 | -0.014 | -0.102 |
| 73.4 | A | 0.004 | -0.061 | 0.048 | -0.059 | 0.002 | -0.106 |
| 74.9 | A | -0.053 | 0.038 | 0.027 | -0.013 | 0.045 | 0.051 |
| 77.3 | A | -0.051 | -0.018 | 0.060 | -0.061 | -0.080 | 0.124 |
| 78.0 | A | 0.050 | -0.043 | -0.014 | -0.011 | -0.032 | -0.037 |
| 78.2 | A | 0.001 | 0.144 | -0.152 | 0.091 | -0.030 | 0.114 |
| 78.9 | A | -0.041 | 0.065 | -0.015 | -0.003 | -0.038 | 0.101 |
| 80.4 | A | -0.025 | 0.078 | -0.063 | -0.113 | 0.110 | -0.103 |
| 81.0 | A | 0.081 | -0.047 | -0.026 | 0.085 | -0.071 | 0.005 |
| 82.4 | A | 0.034 | -0.040 | 0.033 | 0.007 | 0.041 | -0.017 |
| 84.8 | A | -0.037 | 0.146 | -0.088 | -0.025 | 0.052 | 0.066 |
| 85.4 | A | -0.040 | 0.017 | 0.018 | 0.032 | -0.006 | 0.015 |
| 87.0 | A | 0.018 | -0.026 | 0.025 | -0.069 | 0.049 | -0.033 |
| 88.4 | A | -0.098 | 0.063 | 0.044 | -0.050 | -0.021 | 0.069 |
| 89.8 | A | 0.069 | -0.093 | 0.006 | -0.024 | 0.012 | -0.009 |
| 91.0 | A | 0.086 | -0.021 | -0.024 | 0.006 | 0.017 | 0.090 |
| 92.1 | A | 0.045 | -0.006 | -0.002 | 0.048 | 0.119 | 0.023 |
| 93.1 | A | -0.028 | 0.013 | -0.026 | -0.023 | -0.036 | 0.049 |
| 93.4 | A | 0.003 | -0.082 | 0.059 | -0.020 | -0.174 | 0.041 |
| 94.1 | A | -0.005 | -0.028 | -0.024 | -0.083 | -0.080 | 0.056 |
| 95.2 | A | -0.067 | 0.132 | -0.061 | 0.170 | -0.021 | 0.001 |
| 95.3 | A | 0.001 | 0.040 | -0.033 | 0.076 | 0.029 | 0.029 |
| 96.5 | A | 0.036 | 0.049 | -0.106 | -0.001 | -0.037 | -0.032 |
| 98.1 | A | 0.049 | -0.078 | 0.052 | 0.011 | 0.051 | 0.055 |
| 98.7 | A | 0.054 | -0.131 | 0.105 | -0.077 | 0.075 | 0.060 |
| 100.4 | A | 0.030 | -0.009 | -0.032 | -0.010 | 0.051 | -0.044 |
| 101.3 | A | 0.120 | -0.142 | -0.006 | 0.066 | -0.053 | -0.076 |
| 103.3 | A | -0.048 | 0.086 | 0.007 | -0.088 | 0.073 | 0.070 |
| 104.5 | A | -0.022 | 0.025 | 0.000 | -0.015 | 0.002 | 0.064 |
| 104.9 | A | 0.053 | 0.015 | -0.058 | 0.064 | -0.034 | -0.021 |
| 107.7 | A | 0.052 | -0.133 | 0.052 | -0.007 | -0.019 | 0.017 |
| 109.0 | A | 0.014 | 0.125 | -0.116 | 0.031 | 0.024 | -0.042 |
| 110.7 | A | -0.186 | -0.098 | 0.259 | -0.090 | -0.103 | 0.179 |
| 116.7 | A | -0.058 | -0.325 | 0.367 | -0.317 | -0.206 | 0.498 |
| 117.3 | A | 0.068 | -0.324 | 0.248 | -0.365 | -0.172 | 0.487 |
| 122.7 | A | 0.529 | -0.923 | 0.219 | 0.516 | -0.525 | -0.211 |
| 126.4 | A | -0.177 | -0.013 | 0.182 | 0.016 | -0.037 | 0.044 |
| 128.9 | A | -0.101 | 0.065 | 0.035 | -0.242 | 0.043 | -0.117 |
| 129.2 | A | 0.000 | -0.160 | 0.167 | -0.174 | -0.098 | 0.268 |
| 132.3 | A | 0.098 | -0.273 | 0.012 | 0.129 | -0.100 | -0.047 |
| 137.9 | A | 0.035 | -0.142 | 0.030 | 0.080 | 0.044 | 0.041 |
| 143.8 | A | -0.285 | 0.051 | 0.225 | 0.169 | -0.021 | -0.086 |
| 144.7 | A | 0.106 | -0.069 | -0.008 | -0.077 | 0.012 | -0.024 |
| 144.9 | A | -0.203 | 0.105 | 0.129 | 0.053 | 0.027 | -0.013 |
| 145.9 | A | -0.094 | 0.152 | -0.051 | -0.084 | 0.089 | 0.074 |
| 147.2 | A | 0.133 | -0.030 | -0.031 | 0.019 | 0.020 | 0.006 |
| 148.3 | A | 0.038 | 0.006 | -0.052 | -0.061 | -0.006 | 0.010 |
| 149.3 | A | 0.045 | -0.145 | 0.148 | -0.017 | -0.113 | 0.038 |
| 149.9 | A | -0.118 | 0.087 | 0.011 | -0.073 | 0.059 | 0.077 |
| 150.5 | A | -0.202 | -0.028 | 0.234 | -0.021 | -0.039 | 0.068 |
| 150.9 | A | 0.022 | 0.062 | -0.079 | 0.109 | 0.014 | -0.025 |
| 151.3 | A | -0.099 | -0.003 | 0.009 | 0.026 | 0.108 | -0.127 |
| 152.6 | A | -0.092 | -0.052 | 0.056 | 0.040 | -0.093 | 0.163 |
| 153.0 | A | 0.101 | 0.040 | -0.080 | 0.038 | -0.051 | 0.014 |
| 153.5 | A | 0.125 | 0.058 | -0.178 | 0.017 | -0.014 | 0.012 |
| 153.9 | A | 0.038 | -0.072 | -0.026 | -0.003 | 0.035 | 0.062 |
| 154.0 | A | 0.110 | 0.020 | -0.177 | 0.024 | 0.018 | 0.059 |
| 154.7 | A | 0.029 | 0.038 | -0.006 | -0.062 | -0.001 | -0.065 |
| 155.0 | A | 0.088 | -0.097 | -0.063 | -0.190 | 0.082 | 0.073 |
| 156.4 | A | 0.028 | 0.011 | -0.016 | 0.008 | -0.008 | 0.036 |
| 158.9 | A | -0.047 | -0.017 | 0.042 | 0.048 | -0.027 | 0.011 |
| 159.2 | A | 0.058 | 0.002 | -0.025 | -0.162 | 0.009 | -0.045 |
| 159.9 | A | 0.040 | -0.003 | -0.054 | -0.068 | -0.132 | 0.034 |
| 160.0 | A | 0.106 | 0.008 | -0.022 | -0.069 | 0.008 | -0.080 |
| 160.5 | A | -0.275 | 0.063 | 0.135 | 0.174 | -0.008 | 0.029 |
| 160.8 | A | 0.065 | 0.181 | -0.265 | 0.163 | -0.097 | 0.251 |
| 161.9 | A | 0.317 | -0.071 | -0.277 | -0.099 | 0.043 | 0.026 |
| 167.7 | A | 0.029 | -0.011 | -0.057 | 0.090 | -0.080 | 0.043 |
| 168.7 | A | -0.036 | 0.212 | -0.237 | 0.221 | -0.101 | 0.276 |
| 176.0 | A | -0.142 | 0.056 | 0.008 | -0.148 | -0.002 | 0.089 |
| 177.4 | A | 0.024 | 0.028 | 0.000 | 0.049 | -0.026 | 0.008 |
| 177.8 | A | -0.121 | 0.012 | 0.100 | -0.042 | -0.012 | 0.081 |
| 178.3 | A | 0.044 | 0.026 | -0.169 | -0.035 | -0.008 | -0.017 |
| 181.0 | A | -0.037 | 0.080 | 0.037 | -0.056 | 0.112 | -0.093 |
| 181.7 | A | 0.035 | 0.120 | -0.035 | 0.059 | 0.064 | 0.112 |
| 183.6 | A | 0.086 | -0.076 | -0.128 | -0.003 | -0.035 | -0.019 |
| 184.0 | A | -0.033 | -0.033 | 0.062 | -0.036 | 0.026 | -0.096 |
| 187.5 | A | 0.018 | -0.030 | 0.025 | -0.014 | -0.005 | -0.024 |
| 194.9 | A | -0.035 | 0.036 | -0.045 | -0.035 | -0.084 | -0.042 |
| 199.9 | A | 0.052 | -0.062 | -0.073 | -0.106 | -0.022 | -0.024 |
| 200.6 | A | -0.257 | 0.099 | -0.092 | 0.199 | -0.105 | 0.166 |
| 201.1 | A | -0.080 | -0.035 | 0.191 | -0.039 | 0.071 | -0.038 |
| 202.2 | A | 0.024 | 0.011 | -0.030 | -0.049 | 0.045 | -0.117 |
| 205.5 | A | 0.078 | 0.048 | -0.219 | -0.173 | 0.165 | -0.101 |
| 206.5 | A | -0.072 | -0.015 | 0.027 | -0.045 | 0.062 | -0.085 |
| 207.8 | A | -0.108 | 0.116 | -0.060 | 0.150 | -0.017 | 0.025 |
| 208.7 | A | -0.044 | -0.136 | 0.109 | 0.072 | -0.076 | -0.001 |
| 213.2 | A | -0.165 | 0.156 | 0.010 | 0.203 | 0.080 | -0.246 |
| 215.6 | A | -0.017 | -0.318 | 0.387 | -0.443 | -0.237 | 0.637 |
| 216.0 | A | -0.008 | -0.220 | 0.173 | -0.208 | -0.117 | 0.355 |
| 216.9 | A | -0.029 | -0.382 | 0.159 | -0.197 | 0.033 | -0.068 |
| 219.5 | A | -0.555 | 0.812 | -0.266 | -0.503 | 0.566 | 0.193 |
| 232.4 | A | 0.074 | 0.006 | -0.094 | -0.060 | -0.031 | 0.015 |
| 232.8 | A | 0.108 | 0.010 | -0.117 | -0.087 | -0.120 | -0.110 |
| 234.0 | A | -0.036 | -0.156 | -0.050 | -0.023 | -0.141 | 0.060 |
| 234.7 | A | 0.158 | -0.082 | 0.119 | -0.035 | -0.017 | -0.084 |
| 236.9 | A | -0.045 | -0.218 | 0.044 | -0.048 | -0.136 | -0.179 |
| 238.3 | A | -0.135 | 0.039 | 0.035 | 0.116 | -0.004 | -0.097 |
| 239.0 | A | 0.091 | 0.086 | -0.200 | -0.009 | 0.034 | -0.047 |
| 242.6 | A | 0.202 | -0.261 | 0.079 | 0.153 | -0.094 | -0.030 |
| 244.7 | A | -0.044 | -0.075 | 0.045 | -0.032 | 0.154 | 0.010 |
| 251.2 | A | 0.080 | 0.009 | -0.009 | 0.078 | -0.008 | -0.138 |
| 252.3 | A | -0.098 | -0.056 | -0.131 | 0.007 | 0.086 | 0.051 |
| 253.6 | A | 0.209 | 0.102 | 0.127 | 0.041 | 0.084 | 0.018 |
| 253.8 | A | 0.053 | -0.082 | 0.222 | 0.011 | -0.038 | -0.063 |
| 254.4 | A | -0.305 | -0.220 | -0.317 | -0.039 | -0.063 | -0.069 |
| 254.7 | A | 0.000 | -0.099 | -0.011 | -0.021 | -0.017 | 0.036 |
| 259.5 | A | -0.073 | -0.034 | -0.026 | -0.022 | -0.104 | -0.037 |
| 260.8 | A | -0.034 | -0.016 | -0.105 | -0.120 | 0.015 | 0.029 |
| 261.4 | A | -0.069 | -0.131 | 0.068 | 0.029 | -0.038 | -0.045 |
| 262.1 | A | -0.059 | 0.112 | 0.021 | -0.116 | 0.097 | 0.016 |
| 262.9 | A | -0.193 | -0.067 | 0.027 | 0.107 | -0.058 | 0.003 |
| 265.2 | A | 0.093 | 0.036 | 0.299 | 0.012 | 0.013 | 0.029 |
| 265.6 | A | -0.193 | -0.064 | -0.074 | 0.027 | -0.047 | 0.154 |
| 266.4 | A | -0.181 | -0.321 | 0.032 | 0.018 | 0.056 | 0.114 |
| 267.3 | A | -0.134 | -0.281 | -0.251 | -0.063 | 0.052 | 0.077 |
| 270.1 | A | 1.449 | 2.211 | 1.407 | -0.394 | -1.002 | -0.363 |
| 277.3 | A | 0.122 | 0.047 | -0.200 | -0.005 | -0.092 | 0.055 |
| 279.1 | A | 0.048 | 0.036 | -0.031 | 0.023 | 0.044 | 0.036 |
| 279.8 | A | -0.161 | -0.120 | 0.010 | -0.038 | 0.110 | -0.085 |
| 282.3 | A | 0.157 | -0.076 | -0.117 | -0.095 | -0.054 | 0.026 |
| 287.2 | A | -0.098 | 0.020 | -0.004 | 0.006 | 0.046 | 0.114 |
| 288.7 | A | -0.015 | 0.023 | -0.007 | -0.029 | 0.035 | -0.069 |
| 290.3 | A | -0.243 | 0.069 | -0.010 | 0.040 | -0.038 | -0.096 |
| 291.8 | A | 0.189 | 0.050 | -0.130 | 0.082 | -0.007 | 0.036 |
| 295.5 | A | 0.270 | -0.143 | -0.140 | -0.160 | -0.015 | 0.097 |
| 296.5 | A | -0.235 | 0.033 | 0.199 | 0.025 | -0.089 | 0.025 |
| 298.2 | A | 0.032 | 0.036 | 0.032 | 0.052 | 0.143 | -0.014 |
| 298.8 | A | 0.182 | -0.164 | 0.136 | 0.037 | 0.003 | -0.053 |
| 299.4 | A | -0.098 | 0.101 | 0.165 | -0.004 | 0.008 | -0.054 |
| 301.1 | A | 0.066 | -0.066 | -0.103 | 0.057 | -0.010 | 0.137 |
| 302.4 | A | 0.054 | 0.012 | 0.058 | -0.061 | -0.033 | 0.015 |
| 304.8 | A | -0.013 | 0.014 | 0.033 | -0.048 | 0.128 | -0.063 |
| 305.7 | A | 0.053 | -0.047 | -0.009 | -0.113 | 0.001 | -0.023 |
| 308.3 | A | 0.043 | 0.026 | -0.002 | 0.032 | -0.049 | 0.093 |
| 309.0 | A | -0.088 | -0.038 | 0.155 | -0.046 | -0.199 | -0.022 |
| 311.0 | A | -0.035 | -0.020 | 0.005 | -0.007 | 0.079 | -0.045 |
| 321.3 | A | -0.104 | 0.014 | -0.064 | -0.168 | -0.202 | -0.186 |
| 324.5 | A | -0.012 | -0.055 | -0.017 | 0.008 | 0.022 | -0.010 |

#### The lines of a powder

A powder sees only a tensor's mean a and its anisotropy γ, summed in squares over any partners. The activity, here for each primitive cell, is 45a² + 7γ², and the depolarisation ratio is 3γ²/(45a² + 4γ²), which is 0.75 unless the mode keeps the whole symmetry. For the strongest line, at 270 cm⁻¹ (A), a² = 2.8527 and γ² = 4.4857 Å⁴/amu, so 45a² + 7γ² = 159.77. A line's area is the activity times (ν₀ − ν)⁴ (n + 1)/ν, where ν₀ is the laser's 18,797 cm⁻¹ and n is the mode's occupation, here 0.377 at 300 K. These modes include polar ones. Light that is sent straight back makes a wave along its own path, whose field mixes those modes and moves some of their scattering to other frequencies. So the waves were found for 300 directions, and each one's scattering was shared among the modes that it is made of, with a weight of 1/(1 + (Δ/15 cm⁻¹)⁴) for its distance Δ from each. That usually lowers a polar line's activity, and mixing can raise it. The depolarisation ratios are those of the plain tensors. For this line the activity that is seen becomes 159.01. As the share of the light that is sent straight back, this line's is 36.4 × 10⁻⁹ per cm and steradian.

| cm⁻¹ | Symmetry | a² | γ² | Activity (Å⁴/amu) | Activity seen | Depolarisation | Area (strongest = 100) | Kinetic energy and motion |
| --- | --- | --- | --- | --- | --- | --- | --- | --- |
| 22.0 | A | 0 | 0.0575 | 0.403 | 0.388 | 0.75 | 22.8 | Cl 68%, Tl 29% |
| 22.7 | A | 0 | 0.0425 | 0.298 | 0.327 | 0.75 | 18.1 | Tl 91% |
| 24.0 | A | 0 | 0.0887 | 0.621 | 0.634 | 0.75 | 31.7 | Tl 75%, Cl 21% |
| 24.9 | A | 0 | 0.0867 | 0.608 | 0.494 | 0.75 | 23.0 | Tl 82% |
| 27.4 | A | 0.0002 | 0.0868 | 0.615 | 0.723 | 0.73 | 27.9 | Tl 80% |
| 29.0 | A | 0.0001 | 0.195 | 1.37 | 1.34 | 0.75 | 46.2 | Tl 93% |
| 29.7 | A | 0.0004 | 0.0737 | 0.532 | 0.604 | 0.71 | 20.0 | Tl 84% |
| 32.0 | A | 0.0001 | 0.113 | 0.794 | 0.970 | 0.74 | 27.6 | Tl 61%, Cl 16% |
| 32.3 | A | 0 | 0.321 | 2.25 | 1.62 | 0.75 | 45.4 | Tl 88% |
| 35.4 | A | 0 | 0.313 | 2.19 | 2.25 | 0.75 | 52.7 | Tl 81% |
| 36.8 | A | 0 | 0.0370 | 0.260 | 0.326 | 0.75 | 7.1 | Tl 58%, Rb 19%, Cl 16% |
| 38.9 | A | 0 | 0.0327 | 0.229 | 0.310 | 0.75 | 6.1 | Tl 45%, Rb 26%, Cl 19% |
| 39.9 | A | 0.0001 | 0.0590 | 0.416 | 0.351 | 0.74 | 6.6 | Cl 40%, V 19% |
| 40.5 | A | 0.0001 | 0.0534 | 0.376 | 0.468 | 0.74 | 8.5 | Cl 33%, Rb 31%, Tl 17% |
| 42.4 | A | 0.0001 | 0.0269 | 0.193 | 0.288 | 0.72 | 4.8 | Cl 33%, Tl 32%, Rb 20% |
| 43.1 | A | 0 | 0.130 | 0.912 | 0.907 | 0.75 | 14.6 | Cl 41%, Rb 23%, V 17% |
| 44.5 | A | 0 | 0.0737 | 0.516 | 0.556 | 0.75 | 8.4 | Tl 37%, Rb 33%, Cl 21% |
| 45.0 | A | 0.0001 | 0.180 | 1.26 | 0.817 | 0.75 | 12.1 | Tl 41%, Cl 23%, Rb 19% |
| 46.3 | A | 0.0002 | 0.0951 | 0.677 | 0.824 | 0.73 | 11.6 | Rb 39%, Tl 26%, Cl 21% |
| 47.4 | A | 0.0002 | 0.108 | 0.767 | 0.649 | 0.73 | 8.7 | Rb 32%, Cl 25%, Tl 25% |
| 49.6 | A | 0.0001 | 0.155 | 1.09 | 0.965 | 0.75 | 11.9 | Cl 45%, K 23%, Rb 18% |
| 50.6 | A | 0 | 0.0389 | 0.274 | 0.363 | 0.74 | 4.3 | Cl 56%, Rb 19% |
| 53.5 | A | 0.0006 | 0.0434 | 0.331 | 0.337 | 0.65 | 3.6 | Cl 43%, Rb 42% |
| 55.4 | A | 0.0007 | 0.0301 | 0.240 | 0.276 | 0.60 | 2.8 | K 44%, Cl 27%, Rb 17% |
| 55.7 | A | 0.0002 | 0.0127 | 0.1000 | 0.195 | 0.62 | 1.9 | K 36%, Cl 29%, Rb 24% |
| 59.0 | A | 0 | 0.0309 | 0.217 | 0.212 | 0.74 | 1.9 | Cl 38%, K 35% |
| 60.5 | A | 0.0004 | 0.0290 | 0.223 | 0.414 | 0.64 | 3.5 | Rb 35%, Cl 31%, K 21% |
| 61.3 | A | 0 | 0.162 | 1.13 | 0.836 | 0.75 | 6.9 | Cl 42%, Rb 27%, K 19% |
| 62.0 | A | 0.0003 | 0.0142 | 0.113 | 0.180 | 0.60 | 1.5 | K 47%, Cl 25%, Rb 20% |
| 63.2 | A | 0 | 0.0194 | 0.137 | 0.192 | 0.74 | 1.5 | Cl 39%, Rb 28%, K 19% |
| 63.6 | A | 0.0003 | 0.0323 | 0.237 | 0.245 | 0.69 | 1.9 | K 40%, Cl 31%, Rb 20% |
| 65.3 | A | 0 | 0.0273 | 0.191 | 0.183 | 0.75 | 1.3 | Cl 60% |
| 65.8 | A | 0 | 0.0224 | 0.157 | 0.216 | 0.75 | 1.6 | Rb 37%, Cl 27%, K 26% |
| 66.5 | A | 0 | 0.0364 | 0.256 | 0.261 | 0.74 | 1.9 | Cl 70%, Rb 18% |
| 67.2 | A | 0 | 0.0180 | 0.126 | 0.151 | 0.75 | 1.1 | Cl 50%, Rb 30% |
| 68.9 | A | 0 | 0.0441 | 0.309 | 0.308 | 0.75 | 2.0 | Cl 59%, Rb 26% |
| 70.5 | A | 0 | 0.135 | 0.944 | 0.916 | 0.75 | 5.8 | Cl 49%, Rb 28% |
| 72.0 | A | 0.0002 | 0.0267 | 0.194 | 0.137 | 0.70 | 0.8 | Cl 38%, Rb 36%, K 16% |
| 73.3 | A | 0 | 0.0728 | 0.510 | 0.447 | 0.75 | 2.6 | K 48%, Rb 25%, Cl 21% |
| 73.4 | A | 0 | 0.0531 | 0.372 | 0.352 | 0.75 | 2.1 | Cl 43%, Rb 37% |
| 74.9 | A | 0 | 0.0217 | 0.153 | 0.262 | 0.74 | 1.5 | Cl 42%, K 32%, Rb 16% |
| 77.3 | A | 0 | 0.0866 | 0.606 | 0.420 | 0.75 | 2.3 | K 41%, Rb 28%, Cl 28% |
| 78.0 | A | 0 | 0.0143 | 0.101 | 0.239 | 0.75 | 1.3 | K 36%, Cl 30%, Rb 23% |
| 78.2 | A | 0 | 0.132 | 0.923 | 0.872 | 0.75 | 4.6 | Cl 48%, V 25%, Rb 16% |
| 78.9 | A | 0 | 0.0443 | 0.310 | 0.328 | 0.75 | 1.7 | K 41%, Cl 25%, Rb 24% |
| 80.4 | A | 0 | 0.122 | 0.855 | 0.817 | 0.75 | 4.1 | Cl 34%, K 30%, Rb 26% |
| 81.0 | A | 0 | 0.0507 | 0.355 | 0.421 | 0.75 | 2.1 | Cl 35%, K 28%, Rb 24% |
| 82.4 | A | 0.0001 | 0.0115 | 0.0843 | 0.176 | 0.69 | 0.8 | Rb 34%, Cl 30%, K 27% |
| 84.8 | A | 0 | 0.0686 | 0.482 | 0.320 | 0.74 | 1.5 | Cl 58%, Rb 17% |
| 85.4 | A | 0 | 0.0072 | 0.0503 | 0.122 | 0.75 | 0.5 | Cl 45%, Rb 40% |
| 87.0 | A | 0 | 0.0273 | 0.192 | 0.179 | 0.74 | 0.8 | Cl 63%, V 19% |
| 88.4 | A | 0 | 0.0463 | 0.325 | 0.330 | 0.75 | 1.4 | Cl 57%, V 20%, K 16% |
| 89.8 | A | 0 | 0.0223 | 0.158 | 0.186 | 0.73 | 0.8 | Cl 73%, V 19% |
| 91.0 | A | 0.0002 | 0.0368 | 0.266 | 0.203 | 0.71 | 0.8 | Cl 68%, V 20% |
| 92.1 | A | 0.0002 | 0.0534 | 0.381 | 0.448 | 0.73 | 1.7 | Cl 67%, V 21% |
| 93.1 | A | 0.0002 | 0.0144 | 0.109 | 0.304 | 0.65 | 1.2 | Cl 57%, V 18%, K 18% |
| 93.4 | A | 0 | 0.113 | 0.792 | 0.523 | 0.75 | 2.0 | Cl 66%, V 19% |
| 94.1 | A | 0.0004 | 0.0498 | 0.364 | 0.440 | 0.69 | 1.7 | Cl 74%, V 18% |
| 95.2 | A | 0 | 0.126 | 0.885 | 0.506 | 0.75 | 1.9 | Cl 73%, V 19% |
| 95.3 | A | 0 | 0.0264 | 0.185 | 0.363 | 0.75 | 1.3 | Cl 63%, V 22% |
| 96.5 | A | 0 | 0.0294 | 0.208 | 0.329 | 0.74 | 1.2 | Cl 59%, K 21%, V 16% |
| 98.1 | A | 0.0001 | 0.0339 | 0.240 | 0.285 | 0.74 | 1.0 | Cl 75% |
| 98.7 | A | 0.0001 | 0.0917 | 0.646 | 0.617 | 0.74 | 2.1 | Cl 51%, K 23% |
| 100.4 | A | 0 | 0.0168 | 0.118 | 0.236 | 0.74 | 0.8 | Cl 89% |
| 101.3 | A | 0.0001 | 0.0902 | 0.635 | 0.554 | 0.74 | 1.8 | Cl 90% |
| 103.3 | A | 0.0002 | 0.0675 | 0.483 | 0.511 | 0.72 | 1.6 | Cl 60%, K 33% |
| 104.5 | A | 0 | 0.0147 | 0.103 | 0.125 | 0.75 | 0.4 | Cl 54%, K 36% |
| 104.9 | A | 0 | 0.0265 | 0.186 | 0.192 | 0.75 | 0.6 | Cl 88% |
| 107.7 | A | 0.0001 | 0.0362 | 0.257 | 0.323 | 0.73 | 1.0 | K 76%, Cl 17% |
| 109.0 | A | 0.0001 | 0.0534 | 0.376 | 0.360 | 0.74 | 1.0 | K 68%, Cl 24% |
| 110.7 | A | 0.0001 | 0.319 | 2.24 | 2.11 | 0.75 | 5.9 | Cl 97% |
| 116.7 | A | 0 | 1.54 | 10.8 | 11.0 | 0.75 | 28.1 | Cl 93% |
| 117.3 | A | 0 | 1.46 | 10.2 | 9.90 | 0.75 | 25.0 | Cl 93% |
| 122.7 | A | 0.0034 | 3.51 | 24.7 | 24.8 | 0.74 | 57.8 | Cl 89% |
| 126.4 | A | 0 | 0.107 | 0.751 | 0.750 | 0.75 | 1.7 | Cl 61%, V 39% |
| 128.9 | A | 0 | 0.246 | 1.72 | 1.72 | 0.75 | 3.7 | Cl 73%, V 26% |
| 129.2 | A | 0 | 0.415 | 2.91 | 2.91 | 0.75 | 6.2 | Cl 68%, V 32% |
| 132.3 | A | 0.0030 | 0.199 | 1.53 | 1.55 | 0.64 | 3.2 | Cl 64%, V 35% |
| 137.9 | A | 0.0007 | 0.0606 | 0.454 | 0.451 | 0.67 | 0.9 | Cl 83%, V 17% |
| 143.8 | A | 0 | 0.311 | 2.18 | 2.19 | 0.75 | 3.9 | Cl 83%, V 17% |
| 144.7 | A | 0.0001 | 0.0435 | 0.309 | 0.274 | 0.73 | 0.5 | Cl 80%, V 20% |
| 144.9 | A | 0.0001 | 0.114 | 0.803 | 0.839 | 0.74 | 1.5 | Cl 81%, V 18% |
| 145.9 | A | 0 | 0.113 | 0.791 | 0.776 | 0.75 | 1.3 | Cl 79%, V 19% |
| 147.2 | A | 0.0006 | 0.0290 | 0.229 | 0.255 | 0.61 | 0.4 | Cl 80%, V 20% |
| 148.3 | A | 0 | 0.0177 | 0.124 | 0.117 | 0.75 | 0.2 | Cl 80%, V 19% |
| 149.3 | A | 0.0003 | 0.110 | 0.781 | 0.785 | 0.73 | 1.3 | Cl 81%, V 18% |
| 149.9 | A | 0 | 0.0765 | 0.537 | 0.532 | 0.75 | 0.9 | Cl 82%, V 17% |
| 150.5 | A | 0 | 0.164 | 1.15 | 1.17 | 0.75 | 1.9 | Cl 79%, V 21% |
| 150.9 | A | 0 | 0.0538 | 0.376 | 0.378 | 0.75 | 0.6 | Cl 78%, V 21% |
| 151.3 | A | 0.0009 | 0.0960 | 0.714 | 0.700 | 0.68 | 1.1 | Cl 81%, V 18% |
| 152.6 | A | 0.0009 | 0.128 | 0.939 | 0.940 | 0.70 | 1.5 | Cl 79%, V 20% |
| 153.0 | A | 0.0004 | 0.0379 | 0.284 | 0.222 | 0.67 | 0.4 | Cl 81%, V 18% |
| 153.5 | A | 0 | 0.0780 | 0.546 | 0.600 | 0.75 | 0.9 | Cl 79%, V 20% |
| 153.9 | A | 0.0004 | 0.0242 | 0.187 | 0.340 | 0.63 | 0.5 | Cl 82%, V 17% |
| 154.0 | A | 0.0002 | 0.0774 | 0.553 | 0.452 | 0.72 | 0.7 | Cl 79%, V 20% |
| 154.7 | A | 0.0004 | 0.0261 | 0.201 | 0.202 | 0.64 | 0.3 | Cl 78%, V 22% |
| 155.0 | A | 0.0006 | 0.173 | 1.24 | 1.19 | 0.72 | 1.9 | Cl 80%, V 19% |
| 156.4 | A | 0.0001 | 0.0057 | 0.0427 | 0.209 | 0.67 | 0.3 | Cl 87% |
| 158.9 | A | 0 | 0.0156 | 0.112 | 0.113 | 0.72 | 0.2 | Cl 79%, V 20% |
| 159.2 | A | 0.0001 | 0.0901 | 0.637 | 0.634 | 0.74 | 0.9 | Cl 81%, V 19% |
| 159.9 | A | 0 | 0.0759 | 0.532 | 0.601 | 0.75 | 0.9 | Cl 80%, V 19% |
| 160.0 | A | 0.0009 | 0.0470 | 0.372 | 0.680 | 0.61 | 1.0 | Cl 82%, V 17% |
| 160.5 | A | 0.0007 | 0.237 | 1.69 | 1.30 | 0.73 | 1.9 | Cl 96% |
| 160.8 | A | 0 | 0.459 | 3.21 | 3.03 | 0.75 | 4.4 | Cl 87% |
| 161.9 | A | 0.0001 | 0.310 | 2.17 | 2.18 | 0.75 | 3.1 | Cl 97% |
| 167.7 | A | 0.0002 | 0.0548 | 0.392 | 0.411 | 0.72 | 0.6 | Cl 95% |
| 168.7 | A | 0.0004 | 0.558 | 3.92 | 3.90 | 0.74 | 5.3 | Cl 99% |
| 176.0 | A | 0.0007 | 0.122 | 0.883 | 0.883 | 0.71 | 1.1 | Cl 96%; stretches V–Cl |
| 177.4 | A | 0.0003 | 0.0102 | 0.0849 | 0.0848 | 0.56 | 0.1 | Cl 95% |
| 177.8 | A | 0 | 0.0625 | 0.438 | 0.439 | 0.75 | 0.5 | Cl 95% |
| 178.3 | A | 0.0011 | 0.0467 | 0.377 | 0.375 | 0.59 | 0.5 | Cl 94% |
| 181.0 | A | 0.0007 | 0.0837 | 0.618 | 0.617 | 0.68 | 0.7 | Cl 93%; stretches V–Cl |
| 181.7 | A | 0.0016 | 0.0784 | 0.621 | 0.621 | 0.61 | 0.7 | Cl 94%; stretches V–Cl |
| 183.6 | A | 0.0015 | 0.0423 | 0.366 | 0.365 | 0.53 | 0.4 | Cl 94% |
| 184.0 | A | 0 | 0.0425 | 0.297 | 0.298 | 0.75 | 0.3 | Cl 93%; stretches V–Cl |
| 187.5 | A | 0 | 0.0051 | 0.0365 | 0.0366 | 0.72 | 0.0 | Cl 65%, V 34% |
| 194.9 | A | 0.0002 | 0.0359 | 0.261 | 0.262 | 0.70 | 0.3 | Cl 60%, V 40% |
| 199.9 | A | 0.0008 | 0.0516 | 0.395 | 0.391 | 0.64 | 0.4 | Cl 88%; stretches V–Cl |
| 200.6 | A | 0.0070 | 0.329 | 2.62 | 2.63 | 0.61 | 2.7 | Cl 90%; stretches V–Cl |
| 201.1 | A | 0.0006 | 0.0872 | 0.639 | 0.636 | 0.69 | 0.6 | Cl 90%; stretches V–Cl |
| 202.2 | A | 0 | 0.0567 | 0.397 | 0.387 | 0.75 | 0.4 | Cl 89%; stretches V–Cl |
| 205.5 | A | 0.0010 | 0.282 | 2.02 | 2.01 | 0.72 | 2.0 | Cl 89%; stretches V–Cl |
| 206.5 | A | 0.0004 | 0.0467 | 0.345 | 0.344 | 0.68 | 0.3 | Cl 88%; stretches V–Cl |
| 207.8 | A | 0.0003 | 0.112 | 0.798 | 0.798 | 0.73 | 0.8 | Cl 88%; stretches V–Cl |
| 208.7 | A | 0.0006 | 0.0788 | 0.577 | 0.574 | 0.69 | 0.5 | Cl 89%; stretches V–Cl |
| 213.2 | A | 0 | 0.402 | 2.81 | 2.81 | 0.75 | 2.6 | Cl 99%; stretches V–Cl |
| 215.6 | A | 0.0003 | 2.35 | 16.5 | 16.7 | 0.75 | 15.0 | Cl 99%; stretches V–Cl |
| 216.0 | A | 0.0003 | 0.666 | 4.68 | 4.45 | 0.75 | 4.0 | Cl 98%; stretches V–Cl |
| 216.9 | A | 0.0071 | 0.359 | 2.83 | 2.86 | 0.61 | 2.5 | Cl 99% |
| 219.5 | A | 0 | 3.39 | 23.7 | 23.7 | 0.75 | 20.7 | Cl 99%; stretches V–Cl |
| 232.4 | A | 0 | 0.0357 | 0.251 | 0.258 | 0.75 | 0.2 | Cl 92% |
| 232.8 | A | 0 | 0.140 | 0.981 | 0.974 | 0.75 | 0.8 | Cl 90%; stretches V–Cl |
| 234.0 | A | 0.0065 | 0.0852 | 0.890 | 0.896 | 0.40 | 0.7 | Cl 90% |
| 234.7 | A | 0.0042 | 0.0760 | 0.723 | 0.719 | 0.46 | 0.6 | Cl 87%; stretches V–Cl |
| 236.9 | A | 0.0053 | 0.211 | 1.72 | 1.72 | 0.58 | 1.3 | Cl 90%; stretches V–Cl |
| 238.3 | A | 0.0004 | 0.0977 | 0.703 | 0.701 | 0.72 | 0.5 | V 58%, Cl 42%; stretches V–Cl |
| 239.0 | A | 0.0001 | 0.0937 | 0.659 | 0.660 | 0.74 | 0.5 | V 55%, Cl 45%; stretches V–Cl |
| 242.6 | A | 0 | 0.272 | 1.91 | 1.89 | 0.75 | 1.4 | V 57%, Cl 42%; stretches V–Cl |
| 244.7 | A | 0.0006 | 0.0859 | 0.628 | 0.648 | 0.69 | 0.5 | Cl 52%, V 48%; stretches V–Cl |
| 251.2 | A | 0.0007 | 0.0821 | 0.606 | 0.606 | 0.68 | 0.4 | Cl 92%; stretches V–Cl |
| 252.3 | A | 0.0090 | 0.0343 | 0.645 | 0.685 | 0.19 | 0.5 | Cl 90%; stretches V–Cl |
| 253.6 | A | 0.0213 | 0.0370 | 1.22 | 1.36 | 0.10 | 0.9 | V 54%, Cl 46%; stretches V–Cl |
| 253.8 | A | 0.0041 | 0.0863 | 0.790 | 1.06 | 0.49 | 0.7 | Cl 83%, V 17%; stretches V–Cl |
| 254.4 | A | 0.0788 | 0.0391 | 3.82 | 3.58 | 0.03 | 2.5 | V 54%, Cl 46%; stretches V–Cl |
| 254.7 | A | 0.0014 | 0.0148 | 0.165 | 0.252 | 0.37 | 0.2 | Cl 84%, V 15%; stretches V–Cl |
| 259.5 | A | 0.0019 | 0.0398 | 0.366 | 0.360 | 0.48 | 0.2 | Cl 54%, V 46%; stretches V–Cl |
| 260.8 | A | 0.0027 | 0.0529 | 0.491 | 0.452 | 0.48 | 0.3 | Cl 57%, V 43%; stretches V–Cl |
| 261.4 | A | 0.0020 | 0.0441 | 0.397 | 0.428 | 0.50 | 0.3 | Cl 51%, V 49%; stretches V–Cl |
| 262.1 | A | 0.0006 | 0.0913 | 0.666 | 0.760 | 0.70 | 0.5 | Cl 84%, V 16%; stretches V–Cl |
| 262.9 | A | 0.0060 | 0.0811 | 0.840 | 0.827 | 0.41 | 0.5 | Cl 52%, V 48%; stretches V–Cl |
| 265.2 | A | 0.0204 | 0.0610 | 1.35 | 1.31 | 0.16 | 0.8 | Cl 51%, V 48%; stretches V–Cl |
| 265.6 | A | 0.0121 | 0.0959 | 1.22 | 1.21 | 0.31 | 0.8 | Cl 52%, V 48%; stretches V–Cl |
| 266.4 | A | 0.0246 | 0.144 | 2.12 | 2.07 | 0.26 | 1.3 | Cl 53%, V 47%; stretches V–Cl |
| 267.3 | A | 0.0493 | 0.0557 | 2.61 | 2.64 | 0.07 | 1.7 | Cl 52%, V 47%; stretches V–Cl |
| 270.1 | A | 2.85 | 4.49 | 160 | 159 | 0.09 | 100.0 | Cl 97%; stretches V–Cl |
| 277.3 | A | 0.0001 | 0.120 | 0.842 | 0.814 | 0.74 | 0.5 | V 58%, Cl 42%; stretches V–Cl |
| 279.1 | A | 0.0003 | 0.0166 | 0.130 | 0.150 | 0.62 | 0.1 | V 58%, Cl 42%; stretches V–Cl |
| 279.8 | A | 0.0082 | 0.0861 | 0.972 | 0.960 | 0.36 | 0.6 | V 57%, Cl 43%; stretches V–Cl |
| 282.3 | A | 0.0001 | 0.103 | 0.726 | 0.724 | 0.74 | 0.4 | V 57%, Cl 43%; stretches V–Cl |
| 287.2 | A | 0.0007 | 0.0572 | 0.434 | 0.442 | 0.65 | 0.3 | V 53%, Cl 47%; stretches V–Cl |
| 288.7 | A | 0 | 0.0219 | 0.154 | 0.155 | 0.75 | 0.1 | V 53%, Cl 47%; stretches V–Cl |
| 290.3 | A | 0.0038 | 0.116 | 0.980 | 0.823 | 0.55 | 0.5 | V 52%, Cl 48%; stretches V–Cl |
| 291.8 | A | 0.0013 | 0.101 | 0.768 | 0.776 | 0.65 | 0.4 | V 51%, Cl 49%; stretches V–Cl |
| 295.5 | A | 0 | 0.275 | 1.93 | 1.52 | 0.75 | 0.8 | V 55%, Cl 45%; stretches V–Cl |
| 296.5 | A | 0 | 0.171 | 1.20 | 1.37 | 0.75 | 0.7 | V 55%, Cl 45%; stretches V–Cl |
| 298.2 | A | 0.0011 | 0.0699 | 0.540 | 0.577 | 0.64 | 0.3 | V 52%, Cl 48%; stretches V–Cl |
| 298.8 | A | 0.0026 | 0.119 | 0.949 | 0.721 | 0.60 | 0.4 | V 55%, Cl 45%; stretches V–Cl |
| 299.4 | A | 0.0031 | 0.0655 | 0.599 | 0.637 | 0.49 | 0.3 | V 55%, Cl 45%; stretches V–Cl |
| 301.1 | A | 0.0012 | 0.0903 | 0.686 | 0.715 | 0.65 | 0.4 | V 53%, Cl 47%; stretches V–Cl |
| 302.4 | A | 0.0017 | 0.0169 | 0.196 | 0.400 | 0.35 | 0.2 | V 55%, Cl 45%; stretches V–Cl |
| 304.8 | A | 0.0001 | 0.0693 | 0.491 | 0.495 | 0.73 | 0.3 | V 57%, Cl 43%; stretches V–Cl |
| 305.7 | A | 0 | 0.0475 | 0.333 | 0.402 | 0.75 | 0.2 | V 55%, Cl 44%; stretches V–Cl |
| 308.3 | A | 0.0005 | 0.0374 | 0.285 | 0.292 | 0.65 | 0.2 | V 56%, Cl 44%; stretches V–Cl |
| 309.0 | A | 0.0001 | 0.176 | 1.23 | 1.20 | 0.75 | 0.6 | V 57%, Cl 43%; stretches V–Cl |
| 311.0 | A | 0.0003 | 0.0263 | 0.197 | 0.210 | 0.67 | 0.1 | V 62%, Cl 38%; stretches V–Cl |
| 321.3 | A | 0.0026 | 0.322 | 2.37 | 1.91 | 0.69 | 0.9 | V 59%, Cl 41%; stretches V–Cl |
| 324.5 | A | 0.0008 | 0.0036 | 0.0607 | 0.0949 | 0.22 | 0.0 | V 50%, Cl 50%; stretches V–Cl |

The Raman tensors are static ones, which hold for a laser well below the crystal's electronic transitions. The laser's 2.33 eV is 1.62 eV below the smallest calculated gap. A band gap doesn't give the energies of any transitions within the d shell of V, which can lie below it. One near the laser's energy could change the lines' strengths.

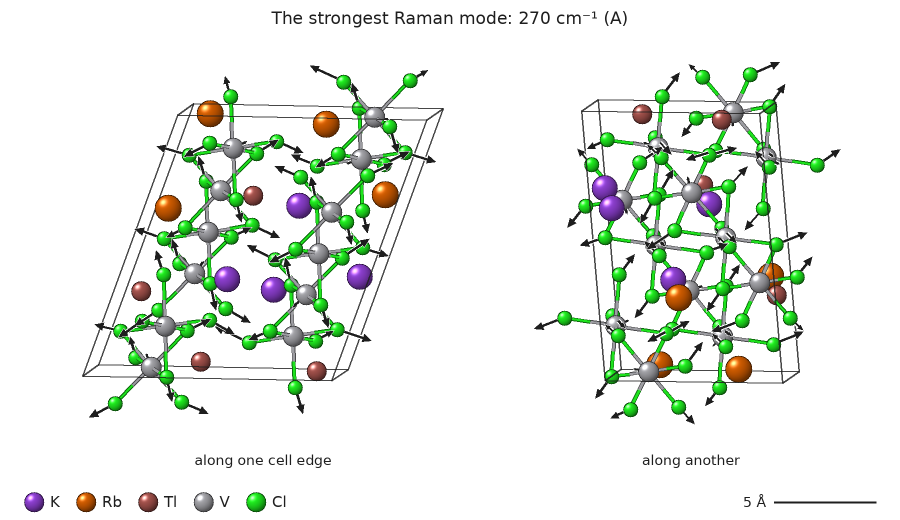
The strongest Raman mode of ordering F1-355 (P1), at 270 cm⁻¹ (A). Its kinetic energy and motion: Cl 97%; stretches V–Cl. The arrows give the atoms' displacements, much enlarged and seen along two edges of the cell. Those under 15% of the largest are left out.

With each line a Lorentzian of 6 cm⁻¹, an assumed width, the spectrum's peaks are as follows, in % of the tallest.

| cm⁻¹ | Height |
| --- | --- |
| 30 | 100.0 |
| 44 | 47.9 |
| 61 | 16.7 |
| 70 | 13.1 |
| 78 | 13.4 |
| 94 | 10.3 |
| 117 | 43.2 |
| 122 | 46.2 |
| 145 | 7.8 |
| 152 | 8.6 |
| 160 | 9.8 |
| 168 | 5.9 |
| 177 | 3.2 |
| 202 | 4.6 |
| 217 | 20.6 |
| 236 | 3.8 |
| 242 | 3.3 |
| 254 | 6.0 |
| 270 | 63.9 |
| 296 | 2.7 |
| 321 | 1.0 |

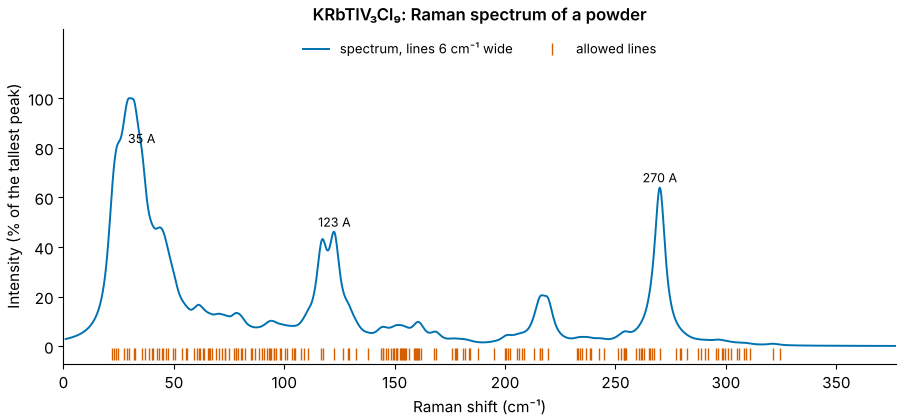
The Stokes Raman spectrum of a powder of ordering F1-355 (P1), for a laser at 532 nm and 300 K, with resonance left out, with an assumed width of 6 cm⁻¹. The ticks mark every real line that symmetry allows.

#### Error bars

Strong modes were repeated from a mesh of 3×2×2, which returned:

| cm⁻¹ | Symmetry | Q | At +Q | At −Q |
| --- | --- | --- | --- | --- |
| 270.1 | A | 0.8613 | 3.134245 3.032417 3.144451 0.053080 0.136178 0.051010 | 3.114048 3.001204 3.124910 0.058800 0.150766 0.056285 |
| 122.7 | A | 0.8284 | 3.127036 3.010038 3.135496 0.059372 0.139751 0.052151 | 3.119834 3.022607 3.132475 0.052317 0.146925 0.055032 |

For the mode at 270 cm⁻¹ (A), the tensor above, which is averaged over the symmetry, has a summed square of 11.55 Å⁴/amu. Times (8πQ/V)², with V = 1532.75 Å³, that is 0.002304 for the change in ε∞. The repeat gives 0.002311, which differs by 1%, rounded up. For the mode at 123 cm⁻¹ (A), the tensor above, which is averaged over the symmetry, has a summed square of 2.352 Å⁴/amu. Times (8πQ/V)², with V = 1532.75 Å³, that is 0.000434 for the change in ε∞. The repeat gives 0.0004381, which differs by 1%, rounded up. The areas are uncertain by about as much.

The error bars are numerical, and rounded up. They leave out the functional's own error, which is usually the larger, and all effects of temperature.

### The polymorph's average

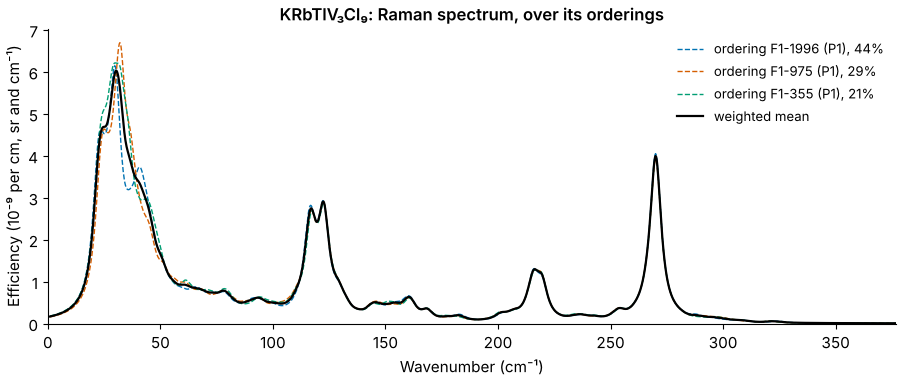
The Raman spectrum of each ordering that was calculated, with the share of the polymorph that it stands for at 300 K, and their mean, weighted by those shares alone. Real disorder would also widen the lines.

```
Our DFT code, HSE06 with spin, the Raman tensors by third-order perturbation theory: 60 atoms (P1 at rest), 2×2×1 k-points as a start, which the program refines itself where it can, 429 eV, 4.4 min on one NVIDIA H100 GPU
Our DFT code, HSE06 with spin, ε∞ of a frozen mode: 60 atoms (P1 at rest), 2×2×1 k-points, 429 eV, 18 s (median of 354 runs) on one NVIDIA H100 GPU
Our DFT code, HSE06 with spin, ε∞ of a frozen mode, from a finer mesh: 60 atoms (P1 at rest), 3×2×2 k-points, 429 eV, 39 s (median of 4 runs) on one NVIDIA H100 GPU
Our DFT code, HSE06 with spin, the Raman tensors by third-order perturbation theory: 60 atoms (P1 at rest), 2×2×1 k-points as a start, which the program refines itself where it can, 429 eV, 4.4 min on one NVIDIA H100 GPU
Our DFT code, HSE06 with spin, ε∞ of a frozen mode: 60 atoms (P1 at rest), 2×2×1 k-points, 429 eV, 18 s (median of 354 runs) on one NVIDIA H100 GPU
Our DFT code, HSE06 with spin, ε∞ of a frozen mode, from a finer mesh: 60 atoms (P1 at rest), 3×2×2 k-points, 429 eV, 38 s (median of 4 runs) on one NVIDIA H100 GPU
Our DFT code, HSE06 with spin, the Raman tensors by third-order perturbation theory: 60 atoms (P1 at rest), 2×2×1 k-points as a start, which the program refines itself where it can, 429 eV, 4.3 min on one NVIDIA H100 GPU
Our DFT code, HSE06 with spin, ε∞ of a frozen mode: 60 atoms (P1 at rest), 2×2×1 k-points, 429 eV, 18 s (median of 354 runs) on one NVIDIA H100 GPU
Our DFT code, HSE06 with spin, ε∞ of a frozen mode, from a finer mesh: 60 atoms (P1 at rest), 3×2×2 k-points, 429 eV, 38 s (median of 4 runs) on one NVIDIA H100 GPU
```

### Limits

The polarisability is the static one. Widths are assumed, and overtones and longitudinal lines are left out.

## Raman spectra of a single crystal: polymorph F1 of KRbTlV3Cl9

### Ordering F1-1996 (P1)

It stands for 44% of the polymorph at 300 K. Its modes are its own, so what follows isn't averaged with other orderings.

The modes are from r²SCAN+rVV10 with a Hubbard U of 3.74 eV on V, and the response to a field from HSE06, in our DFT code. The log of the vibrations tells of the spins and the U.

A single crystal shows a mode's Raman tensor entry by entry. With the laser polarised along i and the analyser along j, a line's area goes as the square of the entry ij, summed over a degenerate mode's partners, times (ν₀ − ν)⁴ (n + 1)/ν, as in a powder. The tensors are those calculated for the Raman spectrum, in the Cartesian axes of the relaxed cell, and are printed in its log.

The largest area is that of the mode at 270 cm⁻¹ (A) in the geometry yy, where the squared entry is 4.6169 Å⁴/amu. With that as 100, at 532 nm and 300 K, the areas are:

| cm⁻¹ | Symmetry | xx | yy | zz | yz | xz | xy |
| --- | --- | --- | --- | --- | --- | --- | --- |
| 22.4 | A | 17.0 | 32.0 | 0.2 | 47.4 | 9.9 | 27.6 |
| 23.7 | A | 9.0 | 10.8 | 0.1 | 0.1 | 2.4 | 0.0 |
| 24.4 | A | 2.3 | 9.9 | 1.2 | 4.7 | 2.0 | 9.7 |
| 25.5 | A | 1.7 | 0.8 | 2.2 | 9.3 | 1.3 | 3.2 |
| 27.5 | A | 6.7 | 22.1 | 2.5 | 0.0 | 10.5 | 9.2 |
| 29.9 | A | 4.1 | 35.1 | 64.0 | 34.3 | 10.7 | 73.3 |
| 30.7 | A | 4.9 | 0.2 | 4.4 | 6.5 | 0.6 | 1.8 |
| 31.7 | A | 2.3 | 3.2 | 1.5 | 0.1 | 1.7 | 3.9 |
| 32.3 | A | 0.2 | 0.2 | 0.3 | 1.1 | 0.0 | 0.5 |
| 35.7 | A | 12.5 | 10.2 | 0.7 | 4.8 | 0.1 | 6.3 |
| 37.4 | A | 7.2 | 29.4 | 7.6 | 1.7 | 0.8 | 0.0 |
| 39.6 | A | 2.4 | 0.1 | 1.0 | 4.7 | 0.0 | 1.2 |
| 40.0 | A | 0.9 | 0.6 | 1.9 | 6.5 | 11.8 | 6.1 |
| 40.5 | A | 9.2 | 16.1 | 2.5 | 5.9 | 1.7 | 0.2 |
| 41.4 | A | 9.3 | 10.7 | 0.1 | 2.5 | 11.8 | 3.3 |
| 42.3 | A | 3.0 | 3.1 | 0.0 | 0.2 | 3.2 | 7.2 |
| 44.0 | A | 8.0 | 8.7 | 0.4 | 24.3 | 4.9 | 0.9 |
| 45.7 | A | 4.9 | 5.3 | 1.9 | 0.7 | 19.5 | 0.9 |
| 47.0 | A | 0.2 | 1.5 | 0.4 | 0.7 | 1.0 | 0.1 |
| 49.8 | A | 0.6 | 10.3 | 3.3 | 2.0 | 1.7 | 0.9 |
| 50.5 | A | 1.1 | 0.1 | 0.2 | 0.3 | 5.0 | 0.0 |
| 51.2 | A | 0.5 | 0.6 | 0.2 | 4.5 | 1.0 | 6.7 |
| 53.8 | A | 0.6 | 0.1 | 1.0 | 0.1 | 0.4 | 0.0 |
| 54.8 | A | 0.0 | 2.2 | 4.0 | 0.6 | 0.0 | 3.7 |
| 56.7 | A | 1.0 | 0.2 | 0.7 | 0.0 | 0.2 | 1.2 |
| 57.6 | A | 0.6 | 0.4 | 0.8 | 1.1 | 0.2 | 0.0 |
| 59.0 | A | 0.4 | 0.4 | 0.1 | 0.2 | 1.2 | 0.8 |
| 59.5 | A | 1.1 | 0.5 | 0.0 | 0.9 | 1.0 | 2.2 |
| 61.2 | A | 2.3 | 3.6 | 0.5 | 0.0 | 0.5 | 0.1 |
| 63.4 | A | 0.4 | 0.0 | 0.3 | 0.2 | 0.0 | 0.0 |
| 63.8 | A | 0.1 | 2.8 | 1.9 | 0.6 | 2.8 | 0.4 |
| 65.0 | A | 2.2 | 3.2 | 0.0 | 1.6 | 0.1 | 0.0 |
| 65.8 | A | 0.7 | 1.9 | 0.5 | 1.1 | 0.2 | 0.0 |
| 66.8 | A | 0.5 | 0.3 | 0.0 | 0.7 | 0.6 | 0.1 |
| 67.2 | A | 0.5 | 0.0 | 0.4 | 1.9 | 0.5 | 3.8 |
| 68.5 | A | 0.6 | 0.8 | 2.5 | 0.0 | 0.9 | 0.3 |
| 69.9 | A | 2.4 | 0.3 | 2.1 | 0.2 | 0.0 | 0.6 |
| 71.2 | A | 0.0 | 1.5 | 1.8 | 0.0 | 0.6 | 0.1 |
| 72.3 | A | 0.4 | 0.0 | 0.0 | 0.6 | 0.3 | 0.0 |
| 73.2 | A | 1.5 | 0.1 | 0.6 | 2.9 | 0.0 | 2.2 |
| 74.1 | A | 0.0 | 0.6 | 0.1 | 2.3 | 0.4 | 0.5 |
| 75.5 | A | 0.0 | 0.1 | 0.4 | 0.2 | 0.0 | 2.5 |
| 77.7 | A | 0.2 | 0.1 | 0.9 | 1.9 | 0.0 | 3.2 |
| 77.8 | A | 0.0 | 0.2 | 0.5 | 4.0 | 0.4 | 2.3 |
| 79.7 | A | 0.0 | 0.0 | 0.0 | 1.1 | 0.6 | 2.4 |
| 80.2 | A | 1.2 | 0.4 | 0.0 | 2.1 | 0.2 | 0.0 |
| 81.3 | A | 0.0 | 0.1 | 0.7 | 1.1 | 0.0 | 0.0 |
| 83.4 | A | 0.0 | 0.6 | 1.0 | 0.0 | 0.7 | 0.3 |
| 83.9 | A | 0.0 | 0.5 | 0.9 | 1.1 | 0.0 | 0.1 |
| 86.2 | A | 0.1 | 0.9 | 0.4 | 0.3 | 0.7 | 0.2 |
| 87.9 | A | 0.8 | 0.0 | 1.4 | 0.0 | 0.1 | 0.0 |
| 89.3 | A | 0.1 | 0.3 | 0.4 | 0.7 | 0.1 | 0.4 |
| 89.8 | A | 1.2 | 0.0 | 0.7 | 0.1 | 0.5 | 1.2 |
| 90.3 | A | 0.2 | 2.5 | 0.3 | 0.1 | 2.7 | 0.1 |
| 92.1 | A | 0.1 | 0.3 | 0.0 | 0.3 | 2.6 | 0.1 |
| 92.9 | A | 1.2 | 0.7 | 0.0 | 0.0 | 1.2 | 0.2 |
| 93.4 | A | 0.2 | 0.1 | 0.4 | 0.0 | 0.1 | 1.7 |
| 94.2 | A | 2.2 | 0.0 | 1.0 | 0.4 | 1.0 | 0.0 |
| 94.7 | A | 1.9 | 0.6 | 0.1 | 0.0 | 0.4 | 0.3 |
| 95.3 | A | 0.5 | 0.0 | 0.2 | 0.4 | 0.3 | 0.3 |
| 96.8 | A | 0.0 | 0.3 | 0.1 | 0.4 | 0.5 | 0.2 |
| 98.0 | A | 0.3 | 0.2 | 0.0 | 0.0 | 1.3 | 0.3 |
| 99.2 | A | 0.0 | 0.8 | 0.1 | 0.1 | 0.0 | 0.8 |
| 99.6 | A | 0.8 | 2.6 | 0.4 | 0.8 | 0.1 | 0.3 |
| 100.0 | A | 0.0 | 0.0 | 0.0 | 0.0 | 0.3 | 0.4 |
| 101.4 | A | 0.7 | 1.3 | 0.0 | 0.2 | 0.0 | 0.8 |
| 102.9 | A | 0.2 | 0.0 | 0.3 | 0.0 | 0.3 | 0.2 |
| 103.5 | A | 0.0 | 0.0 | 0.0 | 0.0 | 0.0 | 0.0 |
| 105.1 | A | 0.3 | 0.2 | 0.0 | 0.4 | 0.1 | 0.1 |
| 106.7 | A | 0.0 | 0.1 | 0.1 | 0.1 | 0.1 | 0.3 |
| 110.6 | A | 2.9 | 0.1 | 1.8 | 0.8 | 0.0 | 0.0 |
| 116.1 | A | 0.0 | 14.7 | 13.2 | 18.5 | 4.9 | 34.0 |
| 117.5 | A | 0.0 | 5.3 | 5.0 | 8.0 | 1.8 | 13.8 |
| 122.5 | A | 23.2 | 70.4 | 4.0 | 21.2 | 23.2 | 4.6 |
| 126.4 | A | 0.0 | 0.1 | 0.0 | 0.2 | 0.0 | 0.2 |
| 128.8 | A | 0.7 | 1.8 | 0.3 | 0.5 | 0.0 | 0.0 |
| 129.3 | A | 4.1 | 2.8 | 0.0 | 4.8 | 0.6 | 4.6 |
| 132.3 | A | 0.5 | 7.7 | 0.2 | 0.7 | 0.5 | 0.9 |
| 138.0 | A | 0.1 | 1.0 | 0.0 | 0.3 | 0.2 | 0.0 |
| 143.3 | A | 5.3 | 0.1 | 3.1 | 2.0 | 0.0 | 0.2 |
| 145.5 | A | 0.7 | 0.3 | 0.0 | 1.7 | 0.5 | 0.4 |
| 146.0 | A | 2.7 | 1.1 | 0.5 | 0.0 | 0.0 | 0.0 |
| 146.3 | A | 2.6 | 0.8 | 0.4 | 0.1 | 0.5 | 0.1 |
| 147.2 | A | 0.0 | 0.1 | 0.0 | 0.2 | 0.0 | 0.1 |
| 148.3 | A | 0.4 | 0.1 | 0.0 | 0.0 | 0.1 | 0.2 |
| 148.5 | A | 0.0 | 0.2 | 0.2 | 0.1 | 0.0 | 1.3 |
| 149.1 | A | 0.5 | 0.2 | 0.3 | 0.1 | 0.1 | 0.1 |
| 149.8 | A | 0.1 | 0.2 | 0.6 | 0.1 | 0.1 | 0.2 |
| 151.1 | A | 0.0 | 0.0 | 0.0 | 0.1 | 0.0 | 0.2 |
| 151.5 | A | 0.9 | 0.3 | 0.1 | 0.3 | 0.0 | 0.2 |
| 151.9 | A | 0.6 | 0.0 | 0.1 | 0.1 | 0.0 | 0.0 |
| 152.8 | A | 0.7 | 0.0 | 0.8 | 0.1 | 0.0 | 0.0 |
| 153.3 | A | 0.8 | 0.6 | 2.8 | 0.3 | 0.1 | 0.2 |
| 153.7 | A | 0.5 | 0.0 | 0.5 | 0.1 | 0.1 | 0.0 |
| 154.0 | A | 0.1 | 1.0 | 0.8 | 0.1 | 0.1 | 0.1 |
| 154.6 | A | 1.3 | 0.3 | 0.3 | 0.2 | 0.0 | 0.0 |
| 155.2 | A | 0.0 | 0.4 | 0.4 | 0.2 | 1.8 | 0.8 |
| 156.3 | A | 0.0 | 0.2 | 0.1 | 0.0 | 0.0 | 0.0 |
| 158.5 | A | 0.0 | 0.5 | 1.0 | 0.2 | 0.4 | 0.3 |
| 158.7 | A | 6.3 | 0.3 | 2.8 | 0.4 | 0.1 | 0.7 |
| 159.9 | A | 0.5 | 0.0 | 1.6 | 0.0 | 0.0 | 0.0 |
| 160.3 | A | 0.3 | 0.7 | 0.2 | 0.1 | 0.9 | 0.7 |
| 160.4 | A | 0.2 | 0.0 | 0.2 | 0.1 | 0.1 | 0.2 |
| 160.9 | A | 1.0 | 6.4 | 2.0 | 1.1 | 0.8 | 2.1 |
| 162.0 | A | 4.7 | 0.0 | 4.2 | 0.3 | 0.2 | 0.0 |
| 167.2 | A | 0.1 | 0.0 | 0.2 | 0.1 | 0.1 | 0.0 |
| 168.5 | A | 0.3 | 1.6 | 3.5 | 1.8 | 1.0 | 2.9 |
| 176.2 | A | 0.5 | 0.0 | 0.0 | 0.0 | 0.0 | 0.0 |
| 177.3 | A | 0.1 | 0.0 | 0.0 | 0.2 | 0.0 | 0.0 |
| 177.6 | A | 0.3 | 0.1 | 0.3 | 0.5 | 0.3 | 0.3 |
| 178.5 | A | 0.0 | 0.0 | 0.1 | 0.0 | 0.0 | 0.0 |
| 181.4 | A | 0.4 | 0.2 | 0.1 | 0.5 | 0.3 | 0.3 |
| 181.8 | A | 1.0 | 0.0 | 0.0 | 0.0 | 0.0 | 0.1 |
| 182.6 | A | 0.1 | 0.0 | 0.0 | 0.0 | 0.0 | 0.2 |
| 183.5 | A | 0.9 | 0.4 | 0.0 | 1.5 | 0.6 | 1.1 |
| 187.5 | A | 0.2 | 0.3 | 0.1 | 0.0 | 0.0 | 0.0 |
| 195.0 | A | 0.0 | 0.0 | 0.0 | 0.0 | 0.0 | 0.0 |
| 200.2 | A | 0.5 | 0.2 | 1.1 | 0.0 | 0.1 | 0.0 |
| 201.0 | A | 0.2 | 0.4 | 0.2 | 1.0 | 0.0 | 0.0 |
| 201.5 | A | 0.3 | 0.1 | 0.1 | 0.2 | 0.1 | 0.1 |
| 202.5 | A | 0.0 | 0.8 | 4.2 | 0.1 | 0.0 | 0.1 |
| 205.2 | A | 0.7 | 0.3 | 0.3 | 0.0 | 0.0 | 0.0 |
| 206.4 | A | 0.4 | 2.2 | 0.1 | 0.5 | 0.5 | 0.1 |
| 207.6 | A | 1.0 | 0.6 | 1.5 | 0.0 | 0.1 | 0.3 |
| 207.8 | A | 0.0 | 1.4 | 0.0 | 0.1 | 0.0 | 0.0 |
| 213.4 | A | 0.0 | 0.7 | 0.7 | 0.2 | 0.4 | 1.1 |
| 215.4 | A | 1.7 | 1.2 | 0.0 | 1.4 | 0.7 | 1.4 |
| 215.7 | A | 0.9 | 5.2 | 12.0 | 5.9 | 2.9 | 14.7 |
| 216.7 | A | 0.0 | 2.3 | 0.4 | 0.5 | 0.0 | 1.0 |
| 219.7 | A | 8.6 | 14.1 | 0.9 | 8.2 | 10.3 | 0.3 |
| 232.8 | A | 0.0 | 0.1 | 0.1 | 0.0 | 0.0 | 0.0 |
| 232.8 | A | 0.3 | 0.0 | 0.5 | 0.0 | 0.0 | 0.1 |
| 233.9 | A | 0.1 | 0.1 | 1.5 | 0.1 | 0.0 | 0.0 |
| 234.9 | A | 0.0 | 0.0 | 0.2 | 0.0 | 0.1 | 0.0 |
| 236.3 | A | 0.0 | 0.3 | 0.0 | 0.0 | 1.6 | 0.2 |
| 238.1 | A | 0.5 | 0.0 | 0.8 | 0.0 | 0.0 | 0.2 |
| 238.6 | A | 0.7 | 0.1 | 1.0 | 0.0 | 0.0 | 0.1 |
| 242.2 | A | 0.4 | 1.3 | 0.1 | 0.9 | 0.5 | 0.0 |
| 244.5 | A | 0.0 | 0.0 | 0.0 | 0.0 | 0.3 | 0.1 |
| 251.4 | A | 0.3 | 0.4 | 0.3 | 0.0 | 0.1 | 0.0 |
| 251.9 | A | 0.0 | 0.1 | 0.1 | 0.1 | 0.4 | 0.1 |
| 253.3 | A | 1.4 | 0.0 | 0.5 | 0.0 | 0.1 | 0.0 |
| 253.5 | A | 1.6 | 1.4 | 1.6 | 0.0 | 0.3 | 0.2 |
| 254.3 | A | 0.6 | 0.0 | 0.0 | 0.0 | 0.0 | 0.2 |
| 254.8 | A | 0.7 | 0.0 | 1.6 | 0.1 | 0.1 | 0.0 |
| 259.9 | A | 0.3 | 0.2 | 0.0 | 0.2 | 0.0 | 0.0 |
| 260.4 | A | 0.1 | 0.0 | 0.0 | 0.0 | 0.0 | 0.1 |
| 261.6 | A | 0.2 | 0.3 | 0.1 | 0.0 | 0.1 | 0.1 |
| 261.9 | A | 0.0 | 0.2 | 0.0 | 0.2 | 0.0 | 0.0 |
| 263.2 | A | 0.1 | 0.1 | 0.0 | 0.0 | 0.4 | 0.1 |
| 265.2 | A | 0.1 | 0.4 | 0.0 | 0.0 | 0.1 | 0.1 |
| 265.8 | A | 0.0 | 0.4 | 0.3 | 0.0 | 0.0 | 0.0 |
| 266.5 | A | 0.1 | 1.2 | 2.8 | 0.0 | 0.0 | 0.4 |
| 266.9 | A | 0.3 | 4.0 | 0.3 | 0.0 | 0.5 | 0.1 |
| 270.1 | A | 49.2 | 100.0 | 47.4 | 4.7 | 19.4 | 4.5 |
| 277.1 | A | 0.6 | 0.2 | 0.2 | 0.0 | 0.0 | 0.0 |
| 278.6 | A | 0.2 | 0.2 | 0.1 | 0.0 | 0.0 | 0.1 |
| 280.5 | A | 0.0 | 0.4 | 0.1 | 0.0 | 0.0 | 0.0 |
| 281.6 | A | 0.5 | 0.0 | 0.1 | 0.0 | 0.2 | 0.1 |
| 287.9 | A | 1.7 | 0.4 | 0.0 | 0.1 | 0.2 | 0.4 |
| 288.1 | A | 0.7 | 1.1 | 0.0 | 0.1 | 0.1 | 0.5 |
| 290.8 | A | 0.2 | 0.0 | 0.1 | 0.0 | 0.1 | 0.3 |
| 291.8 | A | 0.1 | 0.0 | 0.0 | 0.0 | 0.1 | 0.0 |
| 294.8 | A | 2.0 | 0.1 | 1.5 | 0.2 | 0.0 | 0.0 |
| 296.5 | A | 0.2 | 0.0 | 0.0 | 0.0 | 0.0 | 0.0 |
| 298.4 | A | 0.0 | 0.0 | 0.0 | 0.0 | 0.1 | 0.0 |
| 299.3 | A | 0.0 | 0.0 | 0.0 | 0.1 | 0.0 | 0.0 |
| 300.1 | A | 0.3 | 0.2 | 0.2 | 0.0 | 0.2 | 0.1 |
| 300.2 | A | 0.0 | 0.1 | 0.0 | 0.0 | 0.0 | 0.0 |
| 302.0 | A | 0.1 | 0.0 | 0.0 | 0.0 | 0.2 | 0.0 |
| 304.6 | A | 0.0 | 0.3 | 0.0 | 0.1 | 0.0 | 0.0 |
| 306.0 | A | 0.0 | 0.1 | 0.7 | 0.0 | 0.1 | 0.0 |
| 308.0 | A | 0.0 | 0.0 | 0.0 | 0.0 | 0.2 | 0.0 |
| 308.5 | A | 0.8 | 0.0 | 0.6 | 0.1 | 0.1 | 0.4 |
| 311.6 | A | 0.0 | 0.0 | 0.0 | 0.1 | 0.0 | 0.0 |
| 321.3 | A | 0.0 | 0.0 | 0.1 | 0.1 | 0.1 | 0.1 |
| 324.5 | A | 0.4 | 1.2 | 0.3 | 0.4 | 0.1 | 0.0 |

The polar modes' values are for transverse waves, and a geometry that makes a longitudinal or an oblique wave would shift them.

The Raman tensors are static ones, which hold for a laser well below the crystal's electronic transitions. The laser's 2.33 eV is 1.64 eV below the smallest calculated gap. A band gap doesn't give the energies of any transitions within the d shell of V, which can lie below it. One near the laser's energy could change the lines' strengths.

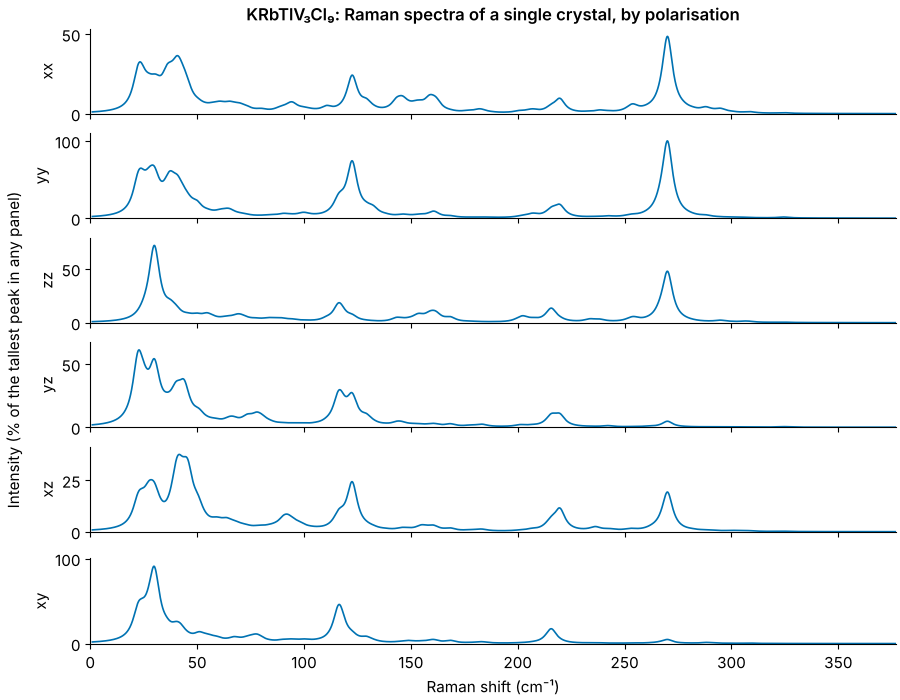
The Raman spectra of a single crystal of ordering F1-1996 (P1) at 532 nm and 300 K, with resonance left out. Each panel's two letters are the Cartesian axes along which the incoming and the scattered light are polarised, and each has its own scale. Lines are drawn 6 cm⁻¹ wide.

### Ordering F1-975 (P1)

It stands for 29% of the polymorph at 300 K. Its modes are its own, so what follows isn't averaged with other orderings.

The modes are from r²SCAN+rVV10 with a Hubbard U of 3.74 eV on V, and the response to a field from HSE06, in our DFT code. The log of the vibrations tells of the spins and the U.

A single crystal shows a mode's Raman tensor entry by entry. With the laser polarised along i and the analyser along j, a line's area goes as the square of the entry ij, summed over a degenerate mode's partners, times (ν₀ − ν)⁴ (n + 1)/ν, as in a powder. The tensors are those calculated for the Raman spectrum, in the Cartesian axes of the relaxed cell, and are printed in its log.

The largest area is that of the mode at 270 cm⁻¹ (A) in the geometry yy, where the squared entry is 4.7937 Å⁴/amu. With that as 100, at 532 nm and 300 K, the areas are:

| cm⁻¹ | Symmetry | xx | yy | zz | yz | xz | xy |
| --- | --- | --- | --- | --- | --- | --- | --- |
| 23.1 | A | 3.3 | 28.3 | 12.5 | 0.9 | 9.6 | 1.2 |
| 23.8 | A | 11.8 | 34.8 | 4.6 | 1.1 | 9.6 | 1.1 |
| 24.6 | A | 0.6 | 22.8 | 11.1 | 6.9 | 7.8 | 18.0 |
| 25.5 | A | 0.2 | 5.0 | 4.2 | 6.7 | 1.8 | 7.2 |
| 27.2 | A | 14.2 | 9.2 | 0.0 | 15.1 | 7.0 | 0.1 |
| 29.5 | A | 7.5 | 0.3 | 11.8 | 0.3 | 1.0 | 4.3 |
| 30.3 | A | 0.1 | 1.3 | 0.7 | 10.3 | 0.3 | 12.4 |
| 32.0 | A | 0.2 | 6.8 | 9.1 | 30.2 | 3.3 | 36.9 |
| 32.5 | A | 1.0 | 18.5 | 36.5 | 22.4 | 12.2 | 61.7 |
| 36.1 | A | 5.7 | 0.0 | 0.2 | 0.3 | 0.4 | 0.1 |
| 36.7 | A | 29.4 | 57.7 | 7.8 | 9.0 | 11.8 | 2.6 |
| 38.5 | A | 0.0 | 0.6 | 0.3 | 0.7 | 4.3 | 0.8 |
| 39.8 | A | 10.7 | 17.2 | 1.5 | 2.1 | 1.9 | 1.6 |
| 40.7 | A | 0.0 | 0.1 | 1.1 | 3.1 | 2.6 | 0.1 |
| 41.5 | A | 0.2 | 5.5 | 3.5 | 7.4 | 0.0 | 0.0 |
| 43.0 | A | 0.0 | 0.8 | 0.1 | 0.5 | 0.8 | 5.9 |
| 44.7 | A | 9.8 | 5.2 | 0.0 | 15.6 | 18.6 | 0.2 |
| 45.7 | A | 0.6 | 2.4 | 0.0 | 4.0 | 1.5 | 0.0 |
| 47.1 | A | 1.5 | 10.8 | 1.7 | 0.4 | 0.3 | 1.4 |
| 49.0 | A | 0.4 | 0.0 | 0.1 | 0.0 | 1.1 | 0.0 |
| 50.7 | A | 0.2 | 2.3 | 4.8 | 3.1 | 2.2 | 0.0 |
| 51.5 | A | 2.4 | 2.4 | 2.0 | 1.5 | 8.9 | 0.6 |
| 52.3 | A | 0.1 | 0.3 | 0.0 | 0.1 | 1.2 | 0.2 |
| 55.6 | A | 0.0 | 0.9 | 0.1 | 1.6 | 2.8 | 0.4 |
| 56.3 | A | 0.0 | 4.9 | 2.6 | 0.9 | 1.2 | 1.6 |
| 57.1 | A | 0.1 | 0.1 | 0.1 | 0.1 | 0.1 | 1.2 |
| 59.0 | A | 0.5 | 0.9 | 0.8 | 0.0 | 0.0 | 0.0 |
| 60.2 | A | 0.0 | 5.3 | 3.4 | 0.2 | 1.4 | 3.1 |
| 61.8 | A | 1.3 | 1.3 | 0.6 | 0.4 | 0.5 | 4.2 |
| 62.5 | A | 1.0 | 0.0 | 0.0 | 0.0 | 0.0 | 2.3 |
| 64.3 | A | 3.6 | 1.5 | 0.6 | 0.6 | 0.7 | 0.1 |
| 65.3 | A | 0.2 | 0.0 | 0.6 | 0.2 | 0.0 | 0.6 |
| 66.2 | A | 0.0 | 0.0 | 0.3 | 0.4 | 0.3 | 0.0 |
| 67.0 | A | 0.0 | 0.8 | 1.0 | 0.1 | 0.2 | 0.0 |
| 67.9 | A | 0.8 | 1.5 | 3.5 | 2.6 | 0.0 | 1.0 |
| 68.6 | A | 1.7 | 0.7 | 0.2 | 0.1 | 1.5 | 0.8 |
| 69.3 | A | 1.3 | 0.2 | 2.0 | 0.3 | 0.0 | 0.1 |
| 70.8 | A | 4.0 | 0.4 | 1.9 | 1.0 | 0.1 | 1.2 |
| 72.2 | A | 0.3 | 0.5 | 0.0 | 0.2 | 0.0 | 0.0 |
| 73.8 | A | 0.0 | 1.1 | 1.7 | 0.9 | 0.3 | 0.0 |
| 74.5 | A | 0.1 | 0.4 | 1.1 | 1.2 | 0.0 | 2.8 |
| 76.6 | A | 0.8 | 2.3 | 0.8 | 0.4 | 0.0 | 0.1 |
| 77.1 | A | 0.1 | 0.7 | 0.5 | 2.3 | 0.4 | 4.1 |
| 78.9 | A | 0.4 | 0.0 | 0.6 | 0.4 | 0.8 | 1.6 |
| 79.2 | A | 0.0 | 0.3 | 0.2 | 0.0 | 0.3 | 3.4 |
| 79.7 | A | 0.1 | 0.7 | 0.7 | 1.6 | 0.2 | 0.3 |
| 82.2 | A | 1.5 | 5.5 | 1.8 | 0.5 | 0.9 | 0.1 |
| 82.9 | A | 0.0 | 0.2 | 0.0 | 0.6 | 0.0 | 0.0 |
| 83.3 | A | 0.0 | 1.0 | 0.3 | 0.0 | 0.7 | 0.1 |
| 86.3 | A | 1.8 | 0.4 | 1.3 | 0.6 | 1.0 | 0.0 |
| 87.8 | A | 1.2 | 0.1 | 0.2 | 0.0 | 2.1 | 0.2 |
| 88.5 | A | 0.2 | 0.3 | 0.4 | 0.1 | 0.7 | 0.2 |
| 88.9 | A | 0.2 | 0.0 | 0.0 | 0.0 | 0.1 | 1.2 |
| 91.2 | A | 0.0 | 0.0 | 0.0 | 1.8 | 0.8 | 0.3 |
| 91.9 | A | 0.0 | 0.1 | 0.1 | 0.5 | 0.2 | 0.7 |
| 92.8 | A | 0.0 | 0.2 | 0.0 | 1.0 | 1.5 | 0.6 |
| 93.6 | A | 1.0 | 1.5 | 0.0 | 1.8 | 0.4 | 0.0 |
| 94.5 | A | 0.5 | 0.6 | 0.0 | 0.0 | 0.3 | 0.0 |
| 95.0 | A | 0.2 | 0.0 | 0.1 | 0.0 | 1.3 | 1.6 |
| 95.3 | A | 0.0 | 1.1 | 1.7 | 0.1 | 0.7 | 0.1 |
| 96.2 | A | 0.2 | 0.0 | 0.0 | 0.4 | 0.3 | 0.0 |
| 97.6 | A | 0.1 | 0.1 | 0.2 | 0.2 | 0.3 | 0.2 |
| 99.0 | A | 0.1 | 0.1 | 0.0 | 0.0 | 0.0 | 0.1 |
| 100.1 | A | 0.3 | 1.5 | 0.2 | 0.0 | 0.9 | 1.0 |
| 101.1 | A | 0.2 | 0.6 | 0.3 | 0.0 | 0.3 | 0.0 |
| 102.4 | A | 0.3 | 0.3 | 0.0 | 0.0 | 0.1 | 0.3 |
| 102.7 | A | 0.5 | 0.7 | 0.3 | 0.0 | 0.1 | 2.5 |
| 105.3 | A | 0.3 | 1.6 | 0.3 | 0.0 | 0.1 | 0.0 |
| 106.4 | A | 0.0 | 0.4 | 1.0 | 0.0 | 0.0 | 0.6 |
| 107.9 | A | 0.1 | 2.3 | 1.4 | 0.0 | 0.2 | 0.0 |
| 110.5 | A | 2.7 | 2.0 | 0.0 | 3.3 | 0.2 | 3.6 |
| 116.5 | A | 0.2 | 13.9 | 12.1 | 14.6 | 5.1 | 30.8 |
| 117.4 | A | 0.6 | 3.7 | 7.8 | 4.8 | 1.7 | 10.4 |
| 122.6 | A | 23.8 | 65.3 | 2.9 | 21.3 | 23.0 | 3.1 |
| 126.4 | A | 2.3 | 0.4 | 0.7 | 0.7 | 0.0 | 0.4 |
| 129.0 | A | 0.8 | 5.6 | 1.9 | 0.0 | 0.2 | 1.1 |
| 129.3 | A | 0.0 | 2.3 | 2.2 | 2.1 | 0.7 | 4.6 |
| 132.3 | A | 0.7 | 5.3 | 0.0 | 1.4 | 0.9 | 0.1 |
| 138.0 | A | 0.1 | 1.3 | 0.0 | 0.3 | 0.2 | 0.0 |
| 143.3 | A | 6.8 | 0.2 | 4.3 | 0.6 | 0.0 | 0.0 |
| 145.3 | A | 0.0 | 0.1 | 1.3 | 0.6 | 0.1 | 0.1 |
| 145.7 | A | 0.7 | 1.9 | 1.2 | 0.3 | 1.1 | 0.0 |
| 146.4 | A | 3.5 | 0.6 | 0.5 | 0.0 | 0.0 | 0.0 |
| 147.5 | A | 2.6 | 0.2 | 0.6 | 0.5 | 0.0 | 0.0 |
| 148.3 | A | 0.2 | 0.6 | 0.0 | 0.6 | 0.2 | 0.0 |
| 148.5 | A | 0.3 | 0.1 | 0.3 | 0.7 | 0.0 | 0.2 |
| 150.1 | A | 0.1 | 0.0 | 0.1 | 0.1 | 0.1 | 0.2 |
| 150.3 | A | 0.0 | 0.5 | 0.2 | 0.0 | 0.0 | 0.2 |
| 150.7 | A | 0.1 | 0.0 | 1.0 | 0.2 | 0.1 | 0.1 |
| 151.0 | A | 0.1 | 0.5 | 0.3 | 0.1 | 0.1 | 0.9 |
| 152.4 | A | 0.0 | 0.0 | 0.1 | 0.3 | 0.1 | 0.0 |
| 153.0 | A | 1.5 | 0.1 | 0.9 | 0.1 | 0.0 | 0.1 |
| 153.6 | A | 0.4 | 0.0 | 1.1 | 0.0 | 0.4 | 0.0 |
| 153.9 | A | 0.0 | 0.8 | 0.3 | 0.1 | 0.0 | 0.5 |
| 154.2 | A | 1.1 | 0.0 | 0.1 | 0.0 | 0.1 | 0.6 |
| 154.6 | A | 1.5 | 1.0 | 0.2 | 0.1 | 0.0 | 0.4 |
| 155.0 | A | 0.0 | 0.2 | 0.2 | 0.4 | 0.0 | 0.0 |
| 156.2 | A | 0.0 | 0.0 | 0.0 | 0.0 | 0.0 | 0.0 |
| 158.3 | A | 0.0 | 0.6 | 0.4 | 0.4 | 0.1 | 1.6 |
| 158.9 | A | 1.3 | 0.0 | 1.0 | 0.5 | 0.0 | 0.2 |
| 159.8 | A | 0.2 | 0.0 | 0.3 | 0.0 | 0.0 | 0.0 |
| 159.9 | A | 1.3 | 0.1 | 1.4 | 0.0 | 0.2 | 0.0 |
| 160.5 | A | 1.9 | 0.0 | 1.7 | 0.0 | 0.1 | 0.0 |
| 160.7 | A | 0.1 | 2.6 | 2.9 | 2.3 | 0.6 | 3.1 |
| 161.9 | A | 5.1 | 0.0 | 3.7 | 0.6 | 0.0 | 0.0 |
| 167.4 | A | 0.0 | 0.6 | 0.1 | 0.0 | 0.1 | 0.2 |
| 168.6 | A | 0.0 | 1.9 | 1.7 | 2.5 | 0.6 | 3.5 |
| 176.4 | A | 0.1 | 0.4 | 0.1 | 0.0 | 0.1 | 0.0 |
| 176.6 | A | 0.1 | 0.1 | 0.6 | 0.0 | 0.0 | 0.1 |
| 177.7 | A | 0.5 | 0.1 | 0.0 | 0.1 | 0.2 | 0.0 |
| 178.2 | A | 0.1 | 0.1 | 0.4 | 0.0 | 0.0 | 0.0 |
| 182.0 | A | 1.3 | 0.3 | 1.0 | 0.0 | 0.0 | 1.3 |
| 182.2 | A | 0.4 | 0.0 | 0.0 | 0.4 | 0.5 | 0.0 |
| 182.9 | A | 0.0 | 0.1 | 0.0 | 0.0 | 0.0 | 0.0 |
| 183.4 | A | 0.2 | 0.1 | 0.0 | 0.1 | 0.1 | 0.1 |
| 187.5 | A | 0.0 | 0.0 | 0.0 | 0.0 | 0.0 | 0.0 |
| 195.0 | A | 0.0 | 0.0 | 0.1 | 0.1 | 0.3 | 0.0 |
| 200.0 | A | 0.3 | 0.3 | 1.5 | 0.0 | 0.0 | 0.4 |
| 201.1 | A | 0.1 | 0.4 | 0.1 | 0.4 | 0.1 | 0.0 |
| 201.6 | A | 0.2 | 2.0 | 0.4 | 0.5 | 0.2 | 0.2 |
| 202.3 | A | 2.1 | 0.2 | 0.5 | 0.5 | 0.0 | 0.0 |
| 205.9 | A | 0.1 | 0.0 | 0.0 | 0.2 | 0.2 | 0.5 |
| 206.1 | A | 0.6 | 0.5 | 0.0 | 0.4 | 0.3 | 0.2 |
| 207.4 | A | 0.1 | 0.6 | 0.5 | 0.0 | 0.0 | 0.0 |
| 207.7 | A | 1.4 | 0.9 | 1.2 | 0.2 | 0.0 | 0.6 |
| 213.3 | A | 0.9 | 0.5 | 2.1 | 0.4 | 0.2 | 1.3 |
| 215.6 | A | 0.0 | 3.2 | 4.7 | 6.2 | 0.9 | 9.1 |
| 215.8 | A | 0.0 | 2.2 | 0.8 | 2.0 | 0.9 | 7.4 |
| 216.7 | A | 0.0 | 0.0 | 1.2 | 1.7 | 0.2 | 0.6 |
| 219.5 | A | 8.8 | 19.0 | 2.3 | 6.7 | 9.6 | 1.3 |
| 232.6 | A | 0.0 | 0.0 | 0.0 | 0.2 | 0.0 | 0.3 |
| 233.3 | A | 0.2 | 0.0 | 0.2 | 0.2 | 0.0 | 0.0 |
| 234.1 | A | 0.2 | 0.2 | 0.0 | 0.2 | 0.1 | 0.1 |
| 234.9 | A | 0.1 | 0.2 | 0.1 | 0.1 | 0.2 | 0.0 |
| 236.2 | A | 0.0 | 0.0 | 0.7 | 0.3 | 1.7 | 0.0 |
| 238.2 | A | 0.7 | 0.0 | 1.0 | 0.0 | 0.0 | 0.2 |
| 238.5 | A | 0.2 | 0.1 | 0.0 | 0.1 | 0.0 | 0.2 |
| 242.3 | A | 0.6 | 1.4 | 0.1 | 0.4 | 0.2 | 0.0 |
| 244.6 | A | 0.0 | 0.0 | 0.1 | 0.1 | 0.3 | 0.2 |
| 251.2 | A | 0.1 | 0.3 | 0.7 | 0.2 | 0.2 | 0.2 |
| 252.0 | A | 0.7 | 0.0 | 0.2 | 0.1 | 0.0 | 0.3 |
| 253.5 | A | 0.6 | 0.7 | 0.3 | 0.0 | 0.0 | 0.1 |
| 253.6 | A | 1.0 | 0.4 | 0.7 | 0.1 | 0.0 | 0.1 |
| 254.0 | A | 2.2 | 0.2 | 1.0 | 0.0 | 0.2 | 0.0 |
| 255.1 | A | 0.1 | 0.2 | 0.6 | 0.0 | 0.0 | 0.0 |
| 260.2 | A | 0.1 | 0.0 | 0.0 | 0.0 | 0.0 | 0.0 |
| 260.8 | A | 0.0 | 0.0 | 0.7 | 0.0 | 0.0 | 0.1 |
| 261.1 | A | 0.5 | 0.1 | 0.1 | 0.0 | 0.1 | 0.0 |
| 261.5 | A | 0.5 | 0.1 | 0.0 | 0.2 | 0.0 | 0.0 |
| 263.6 | A | 0.4 | 0.4 | 0.0 | 0.1 | 0.3 | 0.2 |
| 265.3 | A | 0.1 | 0.3 | 0.1 | 0.1 | 0.6 | 0.2 |
| 265.7 | A | 0.3 | 0.9 | 0.0 | 0.2 | 0.0 | 0.3 |
| 266.4 | A | 0.3 | 0.7 | 0.2 | 0.2 | 0.0 | 0.1 |
| 267.1 | A | 0.7 | 3.5 | 1.3 | 0.0 | 1.2 | 0.2 |
| 270.1 | A | 45.4 | 100.0 | 41.7 | 3.2 | 19.6 | 3.1 |
| 277.4 | A | 0.0 | 0.1 | 0.5 | 0.1 | 0.1 | 0.0 |
| 278.6 | A | 0.0 | 0.5 | 0.2 | 0.0 | 0.0 | 0.0 |
| 280.6 | A | 0.4 | 0.0 | 0.2 | 0.1 | 0.1 | 0.2 |
| 281.3 | A | 0.1 | 0.1 | 0.1 | 0.2 | 0.0 | 0.3 |
| 287.9 | A | 0.1 | 0.0 | 0.1 | 0.2 | 0.3 | 0.1 |
| 288.4 | A | 0.0 | 0.0 | 0.0 | 0.0 | 0.1 | 0.0 |
| 291.1 | A | 0.4 | 0.0 | 0.4 | 0.4 | 0.0 | 0.1 |
| 291.6 | A | 2.5 | 0.0 | 0.6 | 0.2 | 0.0 | 0.0 |
| 295.4 | A | 1.3 | 0.0 | 1.5 | 0.1 | 0.1 | 0.0 |
| 296.2 | A | 0.3 | 0.2 | 0.0 | 0.3 | 0.0 | 0.2 |
| 298.1 | A | 0.0 | 0.0 | 0.1 | 0.1 | 0.0 | 0.0 |
| 299.2 | A | 1.3 | 0.2 | 0.0 | 0.0 | 0.0 | 0.1 |
| 300.1 | A | 0.2 | 0.2 | 0.1 | 0.1 | 0.1 | 0.3 |
| 300.5 | A | 0.7 | 0.0 | 0.2 | 0.2 | 0.0 | 0.0 |
| 301.6 | A | 0.1 | 0.0 | 0.2 | 0.0 | 0.2 | 0.0 |
| 304.8 | A | 0.0 | 0.0 | 0.2 | 0.0 | 0.0 | 0.5 |
| 305.1 | A | 0.0 | 0.0 | 0.0 | 0.1 | 0.2 | 0.0 |
| 308.0 | A | 0.0 | 0.0 | 0.0 | 0.1 | 0.0 | 0.0 |
| 308.6 | A | 0.0 | 0.0 | 0.0 | 0.1 | 0.0 | 0.0 |
| 311.8 | A | 0.0 | 0.1 | 0.4 | 0.0 | 0.0 | 0.0 |
| 321.3 | A | 0.3 | 0.4 | 0.6 | 0.0 | 1.2 | 0.0 |
| 324.5 | A | 0.0 | 0.0 | 0.0 | 0.0 | 0.0 | 0.0 |

The polar modes' values are for transverse waves, and a geometry that makes a longitudinal or an oblique wave would shift them.

The Raman tensors are static ones, which hold for a laser well below the crystal's electronic transitions. The laser's 2.33 eV is 1.64 eV below the smallest calculated gap. A band gap doesn't give the energies of any transitions within the d shell of V, which can lie below it. One near the laser's energy could change the lines' strengths.

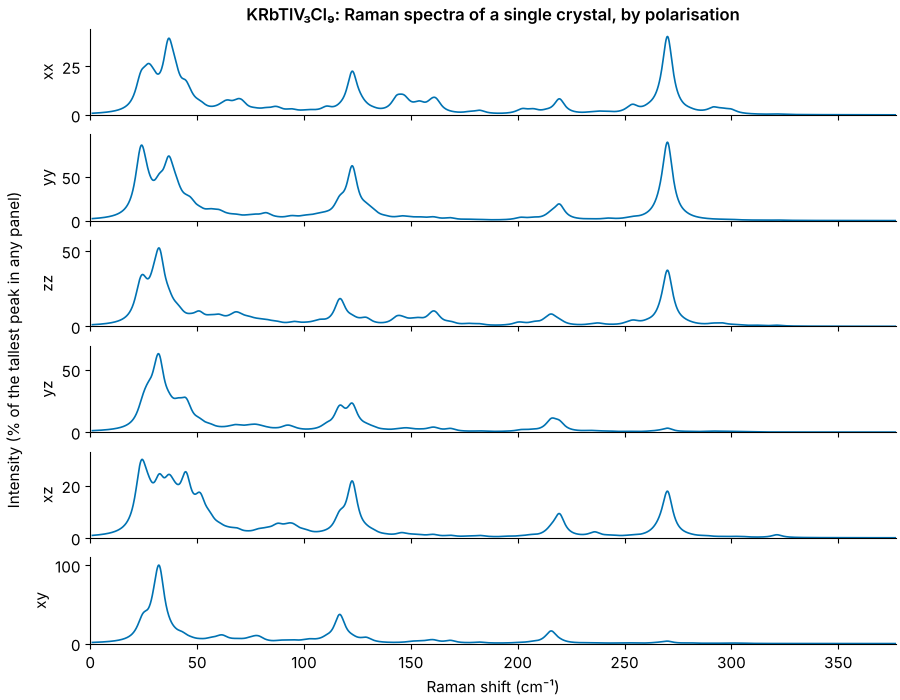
The Raman spectra of a single crystal of ordering F1-975 (P1) at 532 nm and 300 K, with resonance left out. Each panel's two letters are the Cartesian axes along which the incoming and the scattered light are polarised, and each has its own scale. Lines are drawn 6 cm⁻¹ wide.

### Ordering F1-355 (P1)

It stands for 21% of the polymorph at 300 K. Its modes are its own, so what follows isn't averaged with other orderings.

The modes are from r²SCAN+rVV10 with a Hubbard U of 3.74 eV on V, and the response to a field from HSE06, in our DFT code. The log of the vibrations tells of the spins and the U.

A single crystal shows a mode's Raman tensor entry by entry. With the laser polarised along i and the analyser along j, a line's area goes as the square of the entry ij, summed over a degenerate mode's partners, times (ν₀ − ν)⁴ (n + 1)/ν, as in a powder. The tensors are those calculated for the Raman spectrum, in the Cartesian axes of the relaxed cell, and are printed in its log.

The largest area is that of the mode at 270 cm⁻¹ (A) in the geometry yy, where the squared entry is 4.8893 Å⁴/amu. With that as 100, at 532 nm and 300 K, the areas are:

| cm⁻¹ | Symmetry | xx | yy | zz | yz | xz | xy |
| --- | --- | --- | --- | --- | --- | --- | --- |
| 22.0 | A | 0.0 | 14.6 | 10.4 | 3.9 | 7.3 | 12.9 |
| 22.7 | A | 6.1 | 6.7 | 0.1 | 11.5 | 2.6 | 5.1 |
| 24.0 | A | 11.9 | 23.9 | 3.2 | 17.8 | 10.8 | 0.0 |
| 24.9 | A | 4.8 | 37.4 | 11.0 | 0.6 | 9.2 | 7.4 |
| 27.4 | A | 10.5 | 0.3 | 1.6 | 3.2 | 0.0 | 27.2 |
| 29.0 | A | 5.9 | 12.7 | 4.1 | 23.0 | 5.0 | 33.8 |
| 29.7 | A | 12.2 | 2.9 | 11.2 | 8.6 | 0.2 | 5.0 |
| 32.0 | A | 1.6 | 6.4 | 0.1 | 13.0 | 0.1 | 17.9 |
| 32.3 | A | 0.5 | 13.9 | 25.5 | 31.0 | 7.3 | 39.1 |
| 35.4 | A | 17.4 | 57.4 | 11.1 | 25.1 | 11.5 | 0.1 |
| 36.8 | A | 1.8 | 6.3 | 0.7 | 0.0 | 1.1 | 3.2 |
| 38.9 | A | 0.4 | 2.1 | 0.6 | 0.4 | 2.3 | 2.7 |
| 39.9 | A | 1.3 | 3.3 | 1.6 | 4.2 | 4.6 | 0.1 |
| 40.5 | A | 0.1 | 3.8 | 2.9 | 0.1 | 1.8 | 5.3 |
| 42.4 | A | 2.9 | 2.0 | 1.0 | 0.3 | 0.9 | 0.8 |
| 43.1 | A | 1.5 | 0.3 | 1.6 | 1.2 | 9.6 | 10.2 |
| 44.5 | A | 2.2 | 8.3 | 2.5 | 4.1 | 0.4 | 1.0 |
| 45.0 | A | 6.1 | 13.1 | 2.8 | 5.4 | 7.0 | 5.6 |
| 46.3 | A | 6.1 | 13.7 | 0.1 | 0.0 | 0.3 | 4.4 |
| 47.4 | A | 5.4 | 5.7 | 1.1 | 0.7 | 8.9 | 0.1 |
| 49.6 | A | 4.7 | 16.3 | 1.8 | 1.0 | 4.3 | 3.9 |
| 50.6 | A | 0.2 | 0.8 | 0.7 | 1.0 | 0.5 | 2.6 |
| 53.5 | A | 0.3 | 0.9 | 1.1 | 0.4 | 1.7 | 2.1 |
| 55.4 | A | 0.4 | 3.5 | 0.0 | 0.9 | 0.0 | 0.7 |
| 55.7 | A | 0.2 | 0.0 | 1.6 | 0.0 | 0.1 | 0.4 |
| 59.0 | A | 0.0 | 2.2 | 1.6 | 0.1 | 0.5 | 0.5 |
| 60.5 | A | 1.9 | 0.0 | 0.0 | 0.2 | 0.0 | 1.7 |
| 61.3 | A | 0.7 | 0.1 | 1.3 | 9.1 | 0.0 | 4.4 |
| 62.0 | A | 1.2 | 0.2 | 0.1 | 0.3 | 0.2 | 0.1 |
| 63.2 | A | 0.4 | 0.3 | 0.1 | 0.0 | 0.2 | 1.0 |
| 63.6 | A | 0.3 | 0.3 | 0.6 | 0.9 | 1.3 | 0.0 |
| 65.3 | A | 1.9 | 0.1 | 0.9 | 0.2 | 0.2 | 0.4 |
| 65.8 | A | 0.1 | 1.1 | 0.4 | 0.7 | 0.0 | 0.2 |
| 66.5 | A | 1.6 | 0.1 | 1.3 | 0.5 | 0.4 | 0.3 |
| 67.2 | A | 0.3 | 0.0 | 0.3 | 0.4 | 0.6 | 0.1 |
| 68.9 | A | 0.5 | 0.9 | 3.0 | 0.9 | 0.1 | 0.0 |
| 70.5 | A | 4.5 | 8.6 | 0.5 | 0.2 | 2.1 | 0.2 |
| 72.0 | A | 0.0 | 0.0 | 0.2 | 0.3 | 0.0 | 1.4 |
| 73.3 | A | 0.4 | 0.2 | 0.9 | 1.9 | 0.0 | 2.0 |
| 73.4 | A | 0.0 | 0.7 | 0.4 | 0.7 | 0.0 | 2.2 |
| 74.9 | A | 0.5 | 0.3 | 0.1 | 0.0 | 0.4 | 0.5 |
| 77.3 | A | 0.5 | 0.1 | 0.6 | 0.6 | 1.1 | 2.7 |
| 78.0 | A | 0.4 | 0.3 | 0.0 | 0.0 | 0.2 | 0.2 |
| 78.2 | A | 0.0 | 3.5 | 3.9 | 1.4 | 0.2 | 2.2 |
| 78.9 | A | 0.3 | 0.7 | 0.0 | 0.0 | 0.2 | 1.7 |
| 80.4 | A | 0.1 | 1.0 | 0.7 | 2.1 | 2.0 | 1.7 |
| 81.0 | A | 1.0 | 0.4 | 0.1 | 1.1 | 0.8 | 0.0 |
| 82.4 | A | 0.2 | 0.3 | 0.2 | 0.0 | 0.3 | 0.0 |
| 84.8 | A | 0.2 | 3.1 | 1.2 | 0.1 | 0.4 | 0.6 |
| 85.4 | A | 0.2 | 0.0 | 0.0 | 0.1 | 0.0 | 0.0 |
| 87.0 | A | 0.0 | 0.1 | 0.1 | 0.7 | 0.3 | 0.2 |
| 88.4 | A | 1.3 | 0.5 | 0.3 | 0.3 | 0.1 | 0.7 |
| 89.8 | A | 0.6 | 1.2 | 0.0 | 0.1 | 0.0 | 0.0 |
| 91.0 | A | 0.9 | 0.1 | 0.1 | 0.0 | 0.0 | 1.0 |
| 92.1 | A | 0.3 | 0.0 | 0.0 | 0.3 | 1.8 | 0.1 |
| 93.1 | A | 0.1 | 0.0 | 0.1 | 0.1 | 0.2 | 0.3 |
| 93.4 | A | 0.0 | 0.8 | 0.4 | 0.1 | 3.8 | 0.2 |
| 94.1 | A | 0.0 | 0.1 | 0.1 | 0.8 | 0.8 | 0.4 |
| 95.2 | A | 0.5 | 2.1 | 0.4 | 3.4 | 0.1 | 0.0 |
| 95.3 | A | 0.0 | 0.2 | 0.1 | 0.7 | 0.1 | 0.1 |
| 96.5 | A | 0.1 | 0.3 | 1.3 | 0.0 | 0.2 | 0.1 |
| 98.1 | A | 0.3 | 0.7 | 0.3 | 0.0 | 0.3 | 0.3 |
| 98.7 | A | 0.3 | 1.9 | 1.2 | 0.7 | 0.6 | 0.4 |
| 100.4 | A | 0.1 | 0.0 | 0.1 | 0.0 | 0.3 | 0.2 |
| 101.3 | A | 1.5 | 2.1 | 0.0 | 0.5 | 0.3 | 0.6 |
| 103.3 | A | 0.2 | 0.8 | 0.0 | 0.8 | 0.6 | 0.5 |
| 104.5 | A | 0.1 | 0.1 | 0.0 | 0.0 | 0.0 | 0.4 |
| 104.9 | A | 0.3 | 0.0 | 0.3 | 0.4 | 0.1 | 0.0 |
| 107.7 | A | 0.3 | 1.7 | 0.3 | 0.0 | 0.0 | 0.0 |
| 109.0 | A | 0.0 | 1.5 | 1.3 | 0.1 | 0.1 | 0.2 |
| 110.7 | A | 3.2 | 0.9 | 6.1 | 0.7 | 1.0 | 2.9 |
| 116.7 | A | 0.3 | 8.8 | 11.2 | 8.3 | 3.5 | 20.5 |
| 117.3 | A | 0.4 | 8.6 | 5.0 | 11.0 | 2.4 | 19.5 |
| 122.7 | A | 21.2 | 64.7 | 3.6 | 20.2 | 20.9 | 3.4 |
| 126.4 | A | 2.3 | 0.0 | 2.4 | 0.0 | 0.1 | 0.1 |
| 128.9 | A | 0.7 | 0.3 | 0.1 | 4.1 | 0.1 | 0.9 |
| 129.2 | A | 0.0 | 1.8 | 1.9 | 2.1 | 0.7 | 5.0 |
| 132.3 | A | 0.6 | 5.0 | 0.0 | 1.1 | 0.7 | 0.1 |
| 137.9 | A | 0.1 | 1.3 | 0.1 | 0.4 | 0.1 | 0.1 |
| 143.8 | A | 4.7 | 0.1 | 2.9 | 1.6 | 0.0 | 0.4 |
| 144.7 | A | 0.6 | 0.3 | 0.0 | 0.3 | 0.0 | 0.0 |
| 144.9 | A | 2.3 | 0.6 | 0.9 | 0.2 | 0.0 | 0.0 |
| 145.9 | A | 0.5 | 1.3 | 0.1 | 0.4 | 0.4 | 0.3 |
| 147.2 | A | 1.0 | 0.0 | 0.1 | 0.0 | 0.0 | 0.0 |
| 148.3 | A | 0.1 | 0.0 | 0.1 | 0.2 | 0.0 | 0.0 |
| 149.3 | A | 0.1 | 1.1 | 1.2 | 0.0 | 0.7 | 0.1 |
| 149.9 | A | 0.7 | 0.4 | 0.0 | 0.3 | 0.2 | 0.3 |
| 150.5 | A | 2.2 | 0.0 | 2.9 | 0.0 | 0.1 | 0.2 |
| 150.9 | A | 0.0 | 0.2 | 0.3 | 0.6 | 0.0 | 0.0 |
| 151.3 | A | 0.5 | 0.0 | 0.0 | 0.0 | 0.6 | 0.8 |
| 152.6 | A | 0.4 | 0.1 | 0.2 | 0.1 | 0.4 | 1.4 |
| 153.0 | A | 0.5 | 0.1 | 0.3 | 0.1 | 0.1 | 0.0 |
| 153.5 | A | 0.8 | 0.2 | 1.6 | 0.0 | 0.0 | 0.0 |
| 153.9 | A | 0.1 | 0.3 | 0.0 | 0.0 | 0.1 | 0.2 |
| 154.0 | A | 0.6 | 0.0 | 1.6 | 0.0 | 0.0 | 0.2 |
| 154.7 | A | 0.0 | 0.1 | 0.0 | 0.2 | 0.0 | 0.2 |
| 155.0 | A | 0.4 | 0.5 | 0.2 | 1.8 | 0.3 | 0.3 |
| 156.4 | A | 0.0 | 0.0 | 0.0 | 0.0 | 0.0 | 0.1 |
| 158.9 | A | 0.1 | 0.0 | 0.1 | 0.1 | 0.0 | 0.0 |
| 159.2 | A | 0.2 | 0.0 | 0.0 | 1.3 | 0.0 | 0.1 |
| 159.9 | A | 0.1 | 0.0 | 0.1 | 0.2 | 0.8 | 0.1 |
| 160.0 | A | 0.5 | 0.0 | 0.0 | 0.2 | 0.0 | 0.3 |
| 160.5 | A | 3.6 | 0.2 | 0.9 | 1.4 | 0.0 | 0.0 |
| 160.8 | A | 0.2 | 1.6 | 3.3 | 1.3 | 0.4 | 3.0 |
| 161.9 | A | 4.7 | 0.2 | 3.6 | 0.5 | 0.1 | 0.0 |
| 167.7 | A | 0.0 | 0.0 | 0.1 | 0.4 | 0.3 | 0.1 |
| 168.7 | A | 0.1 | 2.0 | 2.5 | 2.1 | 0.4 | 3.3 |
| 176.0 | A | 0.8 | 0.1 | 0.0 | 0.9 | 0.0 | 0.3 |
| 177.4 | A | 0.0 | 0.0 | 0.0 | 0.1 | 0.0 | 0.0 |
| 177.8 | A | 0.6 | 0.0 | 0.4 | 0.1 | 0.0 | 0.3 |
| 178.3 | A | 0.1 | 0.0 | 1.1 | 0.0 | 0.0 | 0.0 |
| 181.0 | A | 0.1 | 0.2 | 0.1 | 0.1 | 0.5 | 0.3 |
| 181.7 | A | 0.0 | 0.6 | 0.0 | 0.1 | 0.2 | 0.5 |
| 183.6 | A | 0.3 | 0.2 | 0.6 | 0.0 | 0.0 | 0.0 |
| 184.0 | A | 0.0 | 0.0 | 0.1 | 0.0 | 0.0 | 0.3 |
| 187.5 | A | 0.0 | 0.0 | 0.0 | 0.0 | 0.0 | 0.0 |
| 194.9 | A | 0.0 | 0.0 | 0.1 | 0.0 | 0.2 | 0.1 |
| 199.9 | A | 0.1 | 0.1 | 0.2 | 0.4 | 0.0 | 0.0 |
| 200.6 | A | 2.2 | 0.3 | 0.3 | 1.3 | 0.4 | 0.9 |
| 201.1 | A | 0.2 | 0.0 | 1.2 | 0.0 | 0.2 | 0.0 |
| 202.2 | A | 0.0 | 0.0 | 0.0 | 0.1 | 0.1 | 0.4 |
| 205.5 | A | 0.2 | 0.1 | 1.5 | 0.9 | 0.9 | 0.3 |
| 206.5 | A | 0.2 | 0.0 | 0.0 | 0.1 | 0.1 | 0.2 |
| 207.8 | A | 0.4 | 0.4 | 0.1 | 0.7 | 0.0 | 0.0 |
| 208.7 | A | 0.1 | 0.6 | 0.4 | 0.2 | 0.2 | 0.0 |
| 213.2 | A | 0.8 | 0.7 | 0.0 | 1.2 | 0.2 | 1.8 |
| 215.6 | A | 0.0 | 2.9 | 4.4 | 5.7 | 1.6 | 11.8 |
| 216.0 | A | 0.0 | 1.4 | 0.9 | 1.3 | 0.4 | 3.7 |
| 216.9 | A | 0.0 | 4.2 | 0.7 | 1.1 | 0.0 | 0.1 |
| 219.5 | A | 8.7 | 18.7 | 2.0 | 7.2 | 9.1 | 1.1 |
| 232.4 | A | 0.1 | 0.0 | 0.2 | 0.1 | 0.0 | 0.0 |
| 232.8 | A | 0.3 | 0.0 | 0.4 | 0.2 | 0.4 | 0.3 |
| 234.0 | A | 0.0 | 0.6 | 0.1 | 0.0 | 0.5 | 0.1 |
| 234.7 | A | 0.6 | 0.2 | 0.4 | 0.0 | 0.0 | 0.2 |
| 236.9 | A | 0.0 | 1.2 | 0.0 | 0.1 | 0.5 | 0.8 |
| 238.3 | A | 0.5 | 0.0 | 0.0 | 0.3 | 0.0 | 0.2 |
| 239.0 | A | 0.2 | 0.2 | 1.0 | 0.0 | 0.0 | 0.1 |
| 242.6 | A | 1.0 | 1.6 | 0.2 | 0.6 | 0.2 | 0.0 |
| 244.7 | A | 0.0 | 0.1 | 0.0 | 0.0 | 0.6 | 0.0 |
| 251.2 | A | 0.1 | 0.0 | 0.0 | 0.1 | 0.0 | 0.4 |
| 252.3 | A | 0.2 | 0.1 | 0.4 | 0.0 | 0.2 | 0.1 |
| 253.6 | A | 1.0 | 0.2 | 0.4 | 0.0 | 0.2 | 0.0 |
| 253.8 | A | 0.1 | 0.2 | 1.1 | 0.0 | 0.0 | 0.1 |
| 254.4 | A | 2.1 | 1.1 | 2.3 | 0.0 | 0.1 | 0.1 |
| 254.7 | A | 0.0 | 0.2 | 0.0 | 0.0 | 0.0 | 0.0 |
| 259.5 | A | 0.1 | 0.0 | 0.0 | 0.0 | 0.2 | 0.0 |
| 260.8 | A | 0.0 | 0.0 | 0.2 | 0.3 | 0.0 | 0.0 |
| 261.4 | A | 0.1 | 0.4 | 0.1 | 0.0 | 0.0 | 0.0 |
| 262.1 | A | 0.1 | 0.3 | 0.0 | 0.3 | 0.2 | 0.0 |
| 262.9 | A | 0.8 | 0.1 | 0.0 | 0.2 | 0.1 | 0.0 |
| 265.2 | A | 0.2 | 0.0 | 1.9 | 0.0 | 0.0 | 0.0 |
| 265.6 | A | 0.8 | 0.1 | 0.1 | 0.0 | 0.0 | 0.5 |
| 266.4 | A | 0.7 | 2.2 | 0.0 | 0.0 | 0.1 | 0.3 |
| 267.3 | A | 0.4 | 1.6 | 1.3 | 0.1 | 0.1 | 0.1 |
| 270.1 | A | 42.9 | 100.0 | 40.5 | 3.2 | 20.5 | 2.7 |
| 277.3 | A | 0.3 | 0.0 | 0.8 | 0.0 | 0.2 | 0.1 |
| 279.1 | A | 0.0 | 0.0 | 0.0 | 0.0 | 0.0 | 0.0 |
| 279.8 | A | 0.5 | 0.3 | 0.0 | 0.0 | 0.2 | 0.1 |
| 282.3 | A | 0.5 | 0.1 | 0.3 | 0.2 | 0.1 | 0.0 |
| 287.2 | A | 0.2 | 0.0 | 0.0 | 0.0 | 0.0 | 0.2 |
| 288.7 | A | 0.0 | 0.0 | 0.0 | 0.0 | 0.0 | 0.1 |
| 290.3 | A | 1.1 | 0.1 | 0.0 | 0.0 | 0.0 | 0.2 |
| 291.8 | A | 0.7 | 0.0 | 0.3 | 0.1 | 0.0 | 0.0 |
| 295.5 | A | 1.3 | 0.4 | 0.4 | 0.5 | 0.0 | 0.2 |
| 296.5 | A | 1.0 | 0.0 | 0.7 | 0.0 | 0.1 | 0.0 |
| 298.2 | A | 0.0 | 0.0 | 0.0 | 0.0 | 0.4 | 0.0 |
| 298.8 | A | 0.6 | 0.5 | 0.3 | 0.0 | 0.0 | 0.0 |
| 299.4 | A | 0.2 | 0.2 | 0.5 | 0.0 | 0.0 | 0.1 |
| 301.1 | A | 0.1 | 0.1 | 0.2 | 0.1 | 0.0 | 0.3 |
| 302.4 | A | 0.1 | 0.0 | 0.1 | 0.1 | 0.0 | 0.0 |
| 304.8 | A | 0.0 | 0.0 | 0.0 | 0.0 | 0.3 | 0.1 |
| 305.7 | A | 0.0 | 0.0 | 0.0 | 0.2 | 0.0 | 0.0 |
| 308.3 | A | 0.0 | 0.0 | 0.0 | 0.0 | 0.0 | 0.1 |
| 309.0 | A | 0.1 | 0.0 | 0.4 | 0.0 | 0.7 | 0.0 |
| 311.0 | A | 0.0 | 0.0 | 0.0 | 0.0 | 0.1 | 0.0 |
| 321.3 | A | 0.2 | 0.0 | 0.1 | 0.4 | 0.6 | 0.5 |
| 324.5 | A | 0.0 | 0.0 | 0.0 | 0.0 | 0.0 | 0.0 |

The polar modes' values are for transverse waves, and a geometry that makes a longitudinal or an oblique wave would shift them.

The Raman tensors are static ones, which hold for a laser well below the crystal's electronic transitions. The laser's 2.33 eV is 1.62 eV below the smallest calculated gap. A band gap doesn't give the energies of any transitions within the d shell of V, which can lie below it. One near the laser's energy could change the lines' strengths.

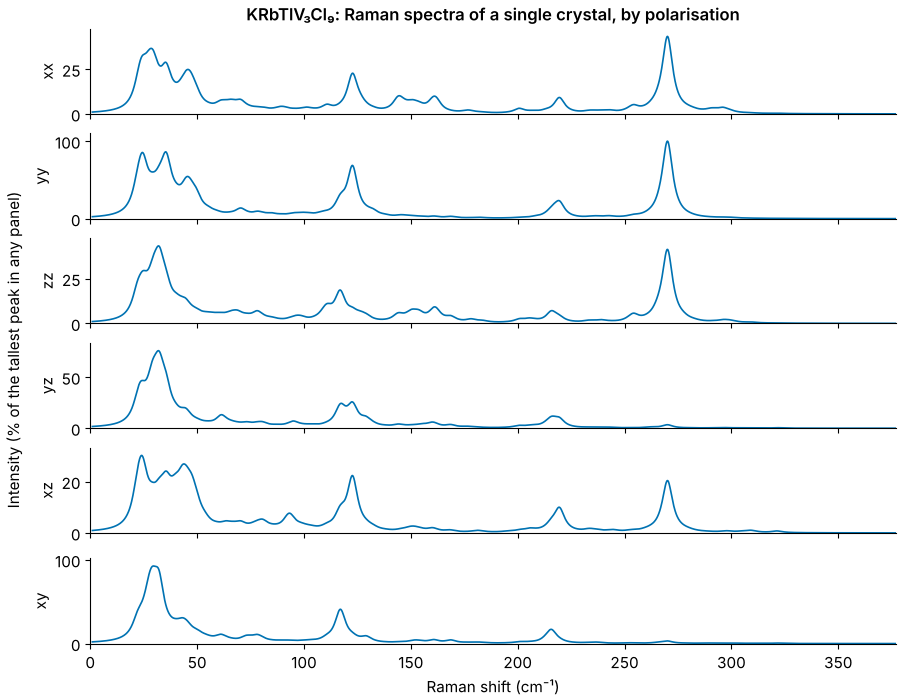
The Raman spectra of a single crystal of ordering F1-355 (P1) at 532 nm and 300 K, with resonance left out. Each panel's two letters are the Cartesian axes along which the incoming and the scattered light are polarised, and each has its own scale. Lines are drawn 6 cm⁻¹ wide.

## Isotope shifts of the vibrations: polymorph F1 of KRbTlV3Cl9

### Ordering F1-1996 (P1)

It stands for 44% of the polymorph at 300 K. Its modes are its own, so what follows isn't averaged with other orderings.

The modes are from r²SCAN+rVV10 with a Hubbard U of 3.74 eV on V, in our DFT code. The log of the vibrations tells of the spins and the U.

Changing an isotope changes the masses and leaves the force constants alone, so the shifts show which atoms each line belongs to. The dynamical matrix was built again from the force constants that were calculated for the vibrations at Γ, with each of the elements below in turn given another mass, and modes were paired by the overlap of their eigenvectors. A star marks a pair whose squared overlap is under 0.7, where the new mass mixes neighbouring modes and the shift means little. The masses are physical constants.

| Element | Usual mass (amu) | Substituted mass (amu) |
| --- | --- | --- |
| Cl | 35.450 | 36.966 |
| Rb | 85.468 | 86.909 |
| K | 39.098 | 40.962 |

| cm⁻¹ | Symmetry | Cl's share (%), and shift with ³⁷Cl (cm⁻¹) | Rb's share (%), and shift with ⁸⁷Rb (cm⁻¹) | K's share (%), and shift with ⁴¹K (cm⁻¹) |
| --- | --- | --- | --- | --- |
| 22.4 | A | 8, -0.04 | 1, 0.00 | 1, 0.00 |
| 23.7 | A | 39, -0.26 | 0, 0.00 | 1, -0.01 |
| 24.4 | A | 52, -0.20 | 1, 0.00 | 1, 0.00 |
| 25.5 | A | 3, -0.02 | 2, 0.00 | 0, 0.00 |
| 27.5 | A | 8, -0.04 | 4, -0.01 | 1, -0.01 |
| 29.9 | A | 10, -0.06 | 5, -0.01 | 1, -0.01 |
| 30.7 | A | 12, -0.08 | 6, -0.02 | 2, -0.01 |
| 31.7 | A | 3, -0.02 | 2, -0.01 | 2, -0.02 |
| 32.3 | A | 13, -0.09 | 6, -0.02 | 2, -0.01 |
| 35.7 | A | 24, -0.18 | 32, -0.10 | 6, -0.05 |
| 37.4 | A | 9, -0.07 | 19, -0.06 | 2, -0.01 |
| 39.6 | A | 28, -0.25 | 12, -0.04 | 7, -0.07 |
| 40.0 | A | 28, -0.26 | 22, -0.07 | 5, -0.05 |
| 40.5 | A | 31, -0.23 | 16, -0.05 | 11, -0.10 |
| 41.4 | A | 33, -0.29 | 19, -0.07 | 11, -0.11 |
| 42.3 | A | 22, -0.20 | 28, -0.10 | 2, -0.02 |
| 44.0 | A | 21, -0.20 | 13, -0.05 | 6, -0.06 |
| 45.7 | A | 31, -0.29 | 25, -0.10 | 11, -0.13 |
| 47.0 | A | 24, -0.24 | 34, -0.13 | 4, -0.05 |
| 49.8 | A | 21, -0.25 | 41, -0.17 | 18, -0.22 |
| 50.5 | A | 49, -0.61 | 24, -0.10 | 19, -0.28 |
| 51.2 | A | 46, -0.38 | 27, -0.11 | 20, -0.20 |
| 53.8 | A | 31, -0.36 | 19, -0.09 | 32, -0.43 |
| 54.8 | A | 41, -0.47 | 20, -0.09 | 23, -0.30 |
| 56.7 | A | 23, -0.29 | 25, -0.12 | 41, -0.52 |
| 57.6 | A | 25, -0.29 | 18, -0.09 | 45, -0.59 |
| 59.0 | A | 46, -0.57 | 18, -0.09 | 22, -0.30 |
| 59.5 | A | 35, -0.44 | 31, -0.16 | 19, -0.27 |
| 61.2 | A | 34, -0.44 | 35, -0.18 | 18, -0.24 |
| 63.4 | A | 68, -0.95 | 9, -0.05 | 13, -0.22 |
| 63.8 | A | 49, -0.69 | 24, -0.13 | 17, -0.25 |
| 65.0 | A | 42, -0.59 | 20, -0.11 | 23, -0.38 |
| 65.8 | A | 31, -0.44 | 27, -0.15 | 34, -0.51 |
| 66.8 | A | 44, -0.60 | 30, -0.17 | 22, -0.32 |
| 67.2 | A | 54, -0.77 | 16, -0.09 | 21, -0.33 |
| 68.5 | A | 40, -0.56 | 38, -0.22 | 17, -0.25 |
| 69.9 | A | 42, -0.63 | 37, -0.21 | 10, -0.18 |
| 71.2 | A | 63, -0.88 | 24, -0.14 | 4, -0.07 |
| 72.3 | A | 40, -0.61 | 13, -0.08 | 32, -0.64 |
| 73.2 | A | 35, -0.54 | 33, -0.20 | 25, -0.57 |
| 74.1 | A | 23, -0.33 | 32, -0.19 | 39, -0.53 |
| 75.5 | A | 20, -0.30 | 22, -0.13 | 51, -0.74 |
| 77.7 | A | 41, -0.84* | 15, -0.12 | 28, -0.68* |
| 77.8 | A | 39, -0.48* | 19, -0.10 | 25, -0.34* |
| 79.7 | A | 25, -0.44 | 18, -0.14 | 46, -0.96 |
| 80.2 | A | 33, -0.49 | 36, -0.22 | 26, -0.27 |
| 81.3 | A | 39, -0.66 | 37, -0.24 | 13, -0.20 |
| 83.4 | A | 39, -0.74 | 41, -0.29 | 8, -0.16 |
| 83.9 | A | 44, -0.74 | 38, -0.26 | 5, -0.10 |
| 86.2 | A | 64, -1.13 | 14, -0.09 | 5, -0.10 |
| 87.9 | A | 71, -1.31 | 4, -0.03 | 5, -0.12 |
| 89.3 | A | 70, -1.32 | 8, -0.06 | 4, -0.23* |
| 89.8 | A | 65, -1.25 | 5, -0.04 | 11, -0.37* |
| 90.3 | A | 46, -0.85 | 4, -0.03 | 31, -0.46* |
| 92.1 | A | 65, -1.30 | 7, -0.06 | 7, -0.20 |
| 92.9 | A | 60, -1.11 | 11, -0.08 | 11, -0.21 |
| 93.4 | A | 45, -0.95 | 10, -0.07 | 26, -0.65 |
| 94.2 | A | 73, -1.40 | 1, -0.01 | 6, -0.13 |
| 94.7 | A | 68, -1.38 | 5, -0.04 | 6, -0.17 |
| 95.3 | A | 69, -1.35 | 6, -0.04 | 7, -0.15 |
| 96.8 | A | 66, -1.36 | 6, -0.05 | 10, -0.36* |
| 98.0 | A | 31, -0.80* | 3, -0.03 | 56, -1.08* |
| 99.2 | A | 80, -1.60* | 4, -0.03 | 10, 0.02 |
| 99.6 | A | 51, -0.77* | 2, -0.02 | 40, -1.12* |
| 100.0 | A | 86, -1.95* | 2, -0.02 | 6, -0.06 |
| 101.4 | A | 85, -1.73 | 4, -0.03 | 6, -0.14 |
| 102.9 | A | 75, -1.78 | 3, -0.03 | 17, -0.66 |
| 103.5 | A | 62, -1.27 | 4, -0.03 | 27, -0.41 |
| 105.1 | A | 57, -1.15 | 5, -0.04 | 33, -0.88 |
| 106.7 | A | 35, -0.63 | 6, -0.05 | 51, -0.94 |
| 110.6 | A | 98, -2.25 | 0, 0.00 | 0, -0.01 |
| 116.1 | A | 93, -2.26 | 1, -0.01 | 0, 0.00 |
| 117.5 | A | 94, -2.29 | 2, -0.02 | 0, -0.01 |
| 122.5 | A | 89, -2.29 | 2, -0.02 | 1, -0.01 |
| 126.4 | A | 61, -1.62 | 0, 0.00 | 0, 0.00 |
| 128.8 | A | 73, -2.01 | 0, 0.00 | 0, -0.01 |
| 129.3 | A | 67, -1.82 | 0, 0.00 | 0, 0.00 |
| 132.3 | A | 64, -1.78 | 0, 0.00 | 0, -0.01 |
| 138.0 | A | 82, -2.33 | 0, 0.00 | 0, -0.01 |
| 143.3 | A | 83, -2.47 | 0, 0.00 | 0, -0.02 |
| 145.5 | A | 80, -2.41 | 0, 0.00 | 0, -0.01 |
| 146.0 | A | 81, -2.46 | 0, 0.00 | 0, -0.01 |
| 146.3 | A | 80, -2.45 | 0, 0.00 | 0, -0.01 |
| 147.2 | A | 80, -2.44 | 0, -0.01 | 0, -0.01 |
| 148.3 | A | 82, -2.54 | 0, 0.00 | 0, -0.01 |
| 148.5 | A | 80, -2.47 | 0, 0.00 | 1, -0.02 |
| 149.1 | A | 79, -2.47 | 0, 0.00 | 0, -0.01 |
| 149.8 | A | 81, -2.54 | 0, 0.00 | 0, -0.01 |
| 151.1 | A | 81, -2.56 | 0, 0.00 | 0, -0.02 |
| 151.5 | A | 78, -2.48 | 0, 0.00 | 1, -0.02 |
| 151.9 | A | 79, -2.52 | 0, -0.01 | 0, -0.01 |
| 152.8 | A | 81, -2.57 | 0, 0.00 | 0, -0.01 |
| 153.3 | A | 77, -2.47 | 0, 0.00 | 0, -0.01 |
| 153.7 | A | 82, -2.64 | 0, 0.00 | 0, 0.00 |
| 154.0 | A | 82, -2.60 | 0, 0.00 | 0, 0.00 |
| 154.6 | A | 77, -2.49 | 0, 0.00 | 0, -0.01 |
| 155.2 | A | 81, -2.63 | 0, 0.00 | 0, -0.01 |
| 156.3 | A | 87, -2.83 | 0, 0.00 | 0, 0.00 |
| 158.5 | A | 82, -2.71 | 0, 0.00 | 1, -0.02 |
| 158.7 | A | 82, -2.71 | 0, 0.00 | 0, -0.01 |
| 159.9 | A | 80, -2.59* | 0, 0.00 | 0, -0.02 |
| 160.3 | A | 83, -2.66 | 0, 0.00 | 1, -0.02 |
| 160.4 | A | 94, -3.34* | 0, 0.00 | 0, -0.01 |
| 160.9 | A | 87, -2.88 | 0, -0.01 | 0, -0.01 |
| 162.0 | A | 96, -3.21 | 0, 0.00 | 0, -0.01 |
| 167.2 | A | 96, -3.32 | 1, -0.01 | 1, -0.04 |
| 168.5 | A | 99, -3.46 | 0, 0.00 | 0, -0.01 |
| 176.2 | A | 95, -3.48 | 0, 0.00 | 0, -0.02 |
| 177.3 | A | 95, -3.50 | 0, 0.00 | 1, -0.02 |
| 177.6 | A | 95, -3.50 | 1, -0.01 | 0, 0.00 |
| 178.5 | A | 95, -3.50 | 1, -0.01 | 0, -0.01 |
| 181.4 | A | 94, -3.53 | 0, 0.00 | 0, -0.01 |
| 181.8 | A | 93, -3.52 | 0, 0.00 | 1, -0.04 |
| 182.6 | A | 94, -3.55 | 0, 0.00 | 0, -0.02 |
| 183.5 | A | 93, -3.55 | 1, -0.01 | 0, -0.01 |
| 187.5 | A | 65, -2.59 | 0, 0.00 | 0, -0.01 |
| 195.0 | A | 60, -2.47 | 0, 0.00 | 0, 0.00 |
| 200.2 | A | 89, -3.70 | 0, 0.00 | 0, 0.00 |
| 201.0 | A | 90, -3.76 | 0, 0.00 | 0, -0.01 |
| 201.5 | A | 90, -3.76 | 0, 0.00 | 0, 0.00 |
| 202.5 | A | 89, -3.74 | 0, 0.00 | 0, 0.00 |
| 205.2 | A | 87, -3.73 | 0, 0.00 | 0, 0.00 |
| 206.4 | A | 89, -3.81 | 0, 0.00 | 0, 0.00 |
| 207.6 | A | 88, -3.81 | 0, 0.00 | 0, 0.00 |
| 207.8 | A | 89, -3.83 | 0, 0.00 | 0, 0.00 |
| 213.4 | A | 99, -4.38 | 0, 0.00 | 0, 0.00 |
| 215.4 | A | 98, -4.37 | 0, 0.00 | 0, -0.01 |
| 215.7 | A | 99, -4.44 | 0, 0.00 | 0, 0.00 |
| 216.7 | A | 99, -4.45 | 0, 0.00 | 0, 0.00 |
| 219.7 | A | 99, -4.50 | 0, 0.00 | 0, 0.00 |
| 232.8 | A | 91, -4.43 | 0, 0.00 | 0, -0.01 |
| 232.8 | A | 91, -4.43 | 0, 0.00 | 0, -0.01 |
| 233.9 | A | 91, -4.42 | 0, 0.00 | 0, 0.00 |
| 234.9 | A | 91, -4.44 | 0, 0.00 | 0, 0.00 |
| 236.3 | A | 90, -4.49 | 0, 0.00 | 0, -0.02 |
| 238.1 | A | 41, -1.97 | 0, 0.00 | 0, 0.00 |
| 238.6 | A | 42, -2.02 | 0, 0.00 | 0, 0.00 |
| 242.2 | A | 43, -2.10 | 0, 0.00 | 0, 0.00 |
| 244.5 | A | 53, -2.56 | 0, 0.00 | 0, 0.00 |
| 251.4 | A | 90, -4.78 | 0, 0.00 | 0, -0.01 |
| 251.9 | A | 83, -4.68 | 0, 0.00 | 0, -0.01 |
| 253.3 | A | 47, -1.96 | 0, 0.00 | 0, 0.00 |
| 253.5 | A | 66, -4.40* | 0, 0.00 | 0, 0.00 |
| 254.3 | A | 90, -4.96* | 0, 0.00 | 0, -0.02 |
| 254.8 | A | 66, -2.51* | 0, 0.00 | 0, 0.00 |
| 259.9 | A | 51, -2.60 | 0, 0.00 | 0, 0.00 |
| 260.4 | A | 77, -4.74 | 0, 0.00 | 0, -0.01 |
| 261.6 | A | 50, -2.66 | 0, 0.00 | 0, 0.00 |
| 261.9 | A | 53, -2.76 | 0, 0.00 | 0, 0.00 |
| 263.2 | A | 66, -3.13 | 0, -0.01 | 0, 0.00 |
| 265.2 | A | 52, -2.82 | 0, 0.00 | 0, 0.00 |
| 265.8 | A | 51, -2.78 | 0, 0.00 | 0, 0.00 |
| 266.5 | A | 53, -2.88 | 0, 0.00 | 0, 0.00 |
| 266.9 | A | 52, -2.99 | 0, 0.00 | 0, 0.00 |
| 270.1 | A | 97, -5.27 | 0, 0.00 | 0, 0.00 |
| 277.1 | A | 42, -2.32 | 0, 0.00 | 0, -0.01 |
| 278.6 | A | 43, -2.40 | 0, 0.00 | 0, 0.00 |
| 280.5 | A | 43, -2.42 | 0, 0.00 | 0, -0.01 |
| 281.6 | A | 43, -2.45 | 0, 0.00 | 0, -0.01 |
| 287.9 | A | 46, -2.74 | 0, 0.00 | 0, 0.00 |
| 288.1 | A | 47, -2.79 | 0, 0.00 | 0, 0.00 |
| 290.8 | A | 48, -2.89 | 0, 0.00 | 0, -0.01 |
| 291.8 | A | 49, -2.94 | 0, 0.00 | 0, -0.01 |
| 294.8 | A | 45, -2.72 | 0, 0.00 | 0, 0.00 |
| 296.5 | A | 45, -2.75 | 0, 0.00 | 0, 0.00 |
| 298.4 | A | 46, -2.80 | 0, 0.00 | 0, 0.00 |
| 299.3 | A | 45, -2.78 | 0, 0.00 | 0, -0.01 |
| 300.1 | A | 47, -2.91 | 0, 0.00 | 0, 0.00 |
| 300.2 | A | 46, -2.82 | 0, 0.00 | 0, -0.01 |
| 302.0 | A | 46, -2.83 | 0, 0.00 | 0, -0.01 |
| 304.6 | A | 43, -2.63 | 0, 0.00 | 0, -0.01 |
| 306.0 | A | 45, -2.76 | 0, 0.00 | 0, -0.01 |
| 308.0 | A | 43, -2.69 | 0, 0.00 | 0, -0.01 |
| 308.5 | A | 43, -2.68 | 0, 0.00 | 0, -0.01 |
| 311.6 | A | 39, -2.45 | 0, 0.00 | 0, 0.00 |
| 321.3 | A | 41, -2.68 | 0, 0.00 | 0, 0.00 |
| 324.5 | A | 50, -3.31 | 0, 0.00 | 0, -0.01 |

For a small change of mass, or a mode that the element dominates, and unless the mode mixes with a near one of its own symmetry, a shift is close to ω[√(1 − s(1 − m/m′)) − 1], where m and m′ are the two masses and s is the element's share of the kinetic energy. That is exact for a diatomic molecule, and for any mode to first order in the change of mass. For the mode at 270 cm⁻¹ (A) with ³⁷Cl that is 270.1 × [√(1 − 0.974 × 0.0410) − 1] = -5.45 cm⁻¹, against -5.27 from the whole matrix. The shifts are harmonic, and leave out the change of volume and the disorder of a mixture of isotopes.

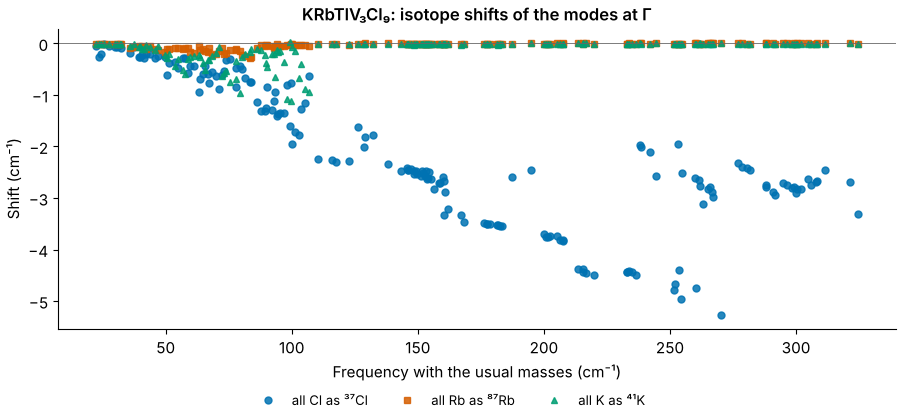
How far each real mode at Γ of ordering F1-1996 (P1) moves when all atoms of one element are given another isotope's mass.

### Ordering F1-975 (P1)

It stands for 29% of the polymorph at 300 K. Its modes are its own, so what follows isn't averaged with other orderings.

The modes are from r²SCAN+rVV10 with a Hubbard U of 3.74 eV on V, in our DFT code. The log of the vibrations tells of the spins and the U.

Changing an isotope changes the masses and leaves the force constants alone, so the shifts show which atoms each line belongs to. The dynamical matrix was built again from the force constants that were calculated for the vibrations at Γ, with each of the elements below in turn given another mass, and modes were paired by the overlap of their eigenvectors. A star marks a pair whose squared overlap is under 0.7, where the new mass mixes neighbouring modes and the shift means little. The masses are physical constants.

| Element | Usual mass (amu) | Substituted mass (amu) |
| --- | --- | --- |
| Cl | 35.450 | 36.966 |
| Rb | 85.468 | 86.909 |
| K | 39.098 | 40.962 |

| cm⁻¹ | Symmetry | Cl's share (%), and shift with ³⁷Cl (cm⁻¹) | Rb's share (%), and shift with ⁸⁷Rb (cm⁻¹) | K's share (%), and shift with ⁴¹K (cm⁻¹) |
| --- | --- | --- | --- | --- |
| 23.1 | A | 6, -0.03 | 3, -0.01 | 1, -0.01 |
| 23.8 | A | 16, -0.12 | 1, 0.00 | 1, 0.00 |
| 24.6 | A | 42, -0.22 | 1, 0.00 | 1, 0.00 |
| 25.5 | A | 41, -0.17 | 1, 0.00 | 0, 0.00 |
| 27.2 | A | 7, -0.04 | 4, -0.01 | 2, -0.02 |
| 29.5 | A | 8, -0.05 | 5, -0.01 | 1, -0.01 |
| 30.3 | A | 5, -0.04 | 3, -0.01 | 2, -0.01 |
| 32.0 | A | 7, -0.04 | 4, -0.01 | 3, -0.02 |
| 32.5 | A | 16, -0.11 | 5, -0.01 | 2, -0.01 |
| 36.1 | A | 21, -0.16 | 33, -0.10 | 4, -0.03 |
| 36.7 | A | 10, -0.08 | 10, -0.03 | 4, -0.03 |
| 38.5 | A | 20, -0.17 | 11, -0.04 | 9, -0.08 |
| 39.8 | A | 35, -0.30 | 34, -0.12 | 1, -0.01 |
| 40.7 | A | 19, -0.18 | 13, -0.04 | 4, -0.04 |
| 41.5 | A | 31, -0.26 | 21, -0.08 | 5, -0.05 |
| 43.0 | A | 31, -0.29 | 39, -0.14 | 6, -0.07 |
| 44.7 | A | 27, -0.26 | 8, -0.03 | 4, -0.05 |
| 45.7 | A | 20, -0.19 | 46, -0.17 | 13, -0.16 |
| 47.1 | A | 28, -0.28 | 29, -0.11 | 7, -0.08 |
| 49.0 | A | 29, -0.31 | 22, -0.09 | 17, -0.21 |
| 50.7 | A | 67, -0.74 | 20, -0.08 | 4, -0.07 |
| 51.5 | A | 26, -0.28 | 28, -0.12 | 32, -0.38 |
| 52.3 | A | 36, -0.37 | 26, -0.12 | 29, -0.37 |
| 55.6 | A | 21, -0.25 | 21, -0.10 | 44, -0.57 |
| 56.3 | A | 38, -0.44 | 29, -0.14 | 19, -0.25 |
| 57.1 | A | 48, -0.56 | 21, -0.10 | 18, -0.24 |
| 59.0 | A | 33, -0.41 | 19, -0.10 | 38, -0.51 |
| 60.2 | A | 36, -0.47 | 32, -0.16 | 16, -0.25 |
| 61.8 | A | 41, -0.58 | 14, -0.07 | 35, -0.51 |
| 62.5 | A | 36, -0.48 | 19, -0.10 | 32, -0.46 |
| 64.3 | A | 66, -0.86 | 18, -0.10 | 9, -0.13 |
| 65.3 | A | 45, -0.63 | 28, -0.16 | 9, -0.13 |
| 66.2 | A | 42, -0.58 | 27, -0.15 | 24, -0.35 |
| 67.0 | A | 61, -0.89 | 22, -0.13 | 10, -0.17 |
| 67.9 | A | 45, -0.68 | 35, -0.19 | 14, -0.27 |
| 68.6 | A | 36, -0.50 | 38, -0.22 | 19, -0.30 |
| 69.3 | A | 34, -0.43 | 34, -0.18 | 26, -0.43 |
| 70.8 | A | 40, -0.59 | 11, -0.07 | 36, -0.58 |
| 72.2 | A | 43, -0.64 | 41, -0.24 | 7, -0.13 |
| 73.8 | A | 36, -0.54 | 23, -0.15 | 34, -0.76 |
| 74.5 | A | 21, -0.31 | 24, -0.14 | 48, -0.63 |
| 76.6 | A | 35, -0.58 | 23, -0.15 | 32, -0.54 |
| 77.1 | A | 43, -0.68 | 17, -0.11 | 19, -0.43 |
| 78.9 | A | 36, -0.58 | 28, -0.22 | 25, -0.71 |
| 79.2 | A | 30, -0.49 | 23, -0.13 | 38, -0.68 |
| 79.7 | A | 24, -0.38 | 22, -0.13 | 46, -0.48* |
| 82.2 | A | 36, -0.63 | 32, -0.22 | 22, -0.39 |
| 82.9 | A | 42, -0.77 | 30, -0.20 | 16, -0.31 |
| 83.3 | A | 41, -0.68 | 40, -0.27 | 6, -0.11 |
| 86.3 | A | 63, -1.13 | 8, -0.06 | 10, -0.23 |
| 87.8 | A | 69, -1.27 | 4, -0.03 | 8, -0.18 |
| 88.5 | A | 63, -1.19 | 6, -0.04 | 11, -0.25 |
| 88.9 | A | 74, -1.36 | 2, -0.02 | 6, -0.11 |
| 91.2 | A | 54, -1.06 | 12, -0.09 | 15, -0.35 |
| 91.9 | A | 52, -1.02 | 11, -0.08 | 17, -0.46 |
| 92.8 | A | 52, -1.10 | 8, -0.06 | 24, -0.50 |
| 93.6 | A | 71, -1.35 | 4, -0.03 | 4, -0.07 |
| 94.5 | A | 69, -1.35 | 6, -0.05 | 6, -0.13 |
| 95.0 | A | 64, -1.28 | 7, -0.06 | 9, -0.19 |
| 95.3 | A | 58, -1.10 | 10, -0.07 | 10, -0.19 |
| 96.2 | A | 67, -1.32 | 2, -0.02 | 12, -0.20 |
| 97.6 | A | 56, -1.12 | 8, -0.06 | 17, -0.36 |
| 99.0 | A | 95, -1.93 | 1, -0.01 | 2, -0.04 |
| 100.1 | A | 85, -1.75 | 3, -0.02 | 5, -0.13 |
| 101.1 | A | 91, -1.91 | 2, -0.02 | 3, -0.08 |
| 102.4 | A | 65, -1.44 | 2, -0.01 | 29, -0.76 |
| 102.7 | A | 89, -1.92 | 3, -0.02 | 5, -0.16 |
| 105.3 | A | 33, -0.71 | 3, -0.03 | 57, -1.42 |
| 106.4 | A | 24, -0.49 | 3, -0.02 | 66, -1.48 |
| 107.9 | A | 38, -0.76 | 5, -0.04 | 50, -1.05 |
| 110.5 | A | 98, -2.25 | 0, 0.00 | 0, -0.01 |
| 116.5 | A | 92, -2.24 | 2, -0.02 | 0, -0.01 |
| 117.4 | A | 95, -2.31 | 1, -0.01 | 0, -0.01 |
| 122.6 | A | 89, -2.28 | 2, -0.02 | 1, -0.03 |
| 126.4 | A | 61, -1.62 | 0, 0.00 | 0, 0.00 |
| 129.0 | A | 73, -2.01 | 0, 0.00 | 0, -0.01 |
| 129.3 | A | 68, -1.82 | 0, 0.00 | 0, 0.00 |
| 132.3 | A | 64, -1.77 | 0, 0.00 | 0, -0.01 |
| 138.0 | A | 83, -2.34 | 0, 0.00 | 0, -0.01 |
| 143.3 | A | 83, -2.48 | 0, 0.00 | 0, -0.02 |
| 145.3 | A | 79, -2.41 | 0, 0.00 | 0, -0.01 |
| 145.7 | A | 80, -2.43 | 0, 0.00 | 1, -0.04 |
| 146.4 | A | 80, -2.44 | 0, 0.00 | 0, -0.01 |
| 147.5 | A | 81, -2.48 | 0, 0.00 | 0, -0.01 |
| 148.3 | A | 81, -2.50 | 0, 0.00 | 0, -0.01 |
| 148.5 | A | 80, -2.47 | 0, -0.01 | 1, -0.03 |
| 150.1 | A | 81, -2.56 | 0, 0.00 | 0, -0.01 |
| 150.3 | A | 80, -2.51 | 0, -0.01 | 0, -0.01 |
| 150.7 | A | 79, -2.50 | 0, 0.00 | 0, -0.01 |
| 151.0 | A | 81, -2.55 | 0, 0.00 | 1, -0.02 |
| 152.4 | A | 78, -2.50 | 0, -0.01 | 0, -0.01 |
| 153.0 | A | 77, -2.48 | 0, 0.00 | 0, -0.01 |
| 153.6 | A | 79, -2.53 | 0, 0.00 | 0, -0.01 |
| 153.9 | A | 83, -2.67 | 0, 0.00 | 0, -0.01 |
| 154.2 | A | 80, -2.56 | 0, 0.00 | 0, 0.00 |
| 154.6 | A | 81, -2.59 | 0, 0.00 | 0, -0.01 |
| 155.0 | A | 79, -2.56 | 0, 0.00 | 0, -0.01 |
| 156.2 | A | 87, -2.84 | 0, 0.00 | 0, 0.00 |
| 158.3 | A | 80, -2.65 | 0, 0.00 | 1, -0.02 |
| 158.9 | A | 83, -2.76 | 0, 0.00 | 1, -0.03 |
| 159.8 | A | 78, -2.60* | 0, 0.00 | 1, -0.02 |
| 159.9 | A | 82, -2.80* | 0, 0.00 | 1, -0.02 |
| 160.5 | A | 96, -3.10 | 0, 0.00 | 0, 0.00 |
| 160.7 | A | 87, -2.91 | 0, -0.01 | 0, -0.01 |
| 161.9 | A | 97, -3.22 | 0, 0.00 | 0, -0.01 |
| 167.4 | A | 96, -3.31 | 1, -0.01 | 1, -0.05 |
| 168.6 | A | 99, -3.46 | 0, 0.00 | 0, -0.01 |
| 176.4 | A | 96, -3.50 | 0, 0.00 | 0, -0.01 |
| 176.6 | A | 95, -3.48 | 0, 0.00 | 1, -0.02 |
| 177.7 | A | 95, -3.50 | 0, -0.01 | 0, -0.01 |
| 178.2 | A | 95, -3.50 | 1, -0.01 | 0, -0.01 |
| 182.0 | A | 94, -3.53 | 0, 0.00 | 1, -0.02 |
| 182.2 | A | 93, -3.53 | 0, 0.00 | 1, -0.04 |
| 182.9 | A | 93, -3.54 | 0, -0.01 | 1, -0.02 |
| 183.4 | A | 93, -3.55 | 1, -0.01 | 0, -0.01 |
| 187.5 | A | 65, -2.59 | 0, 0.00 | 0, -0.01 |
| 195.0 | A | 60, -2.47 | 0, 0.00 | 0, 0.00 |
| 200.0 | A | 88, -3.68 | 0, 0.00 | 0, 0.00 |
| 201.1 | A | 90, -3.75 | 0, 0.00 | 0, -0.01 |
| 201.6 | A | 91, -3.79 | 0, 0.00 | 0, 0.00 |
| 202.3 | A | 88, -3.72 | 0, 0.00 | 0, 0.00 |
| 205.9 | A | 89, -3.80 | 0, 0.00 | 0, 0.00 |
| 206.1 | A | 89, -3.81 | 0, 0.00 | 0, 0.00 |
| 207.4 | A | 88, -3.81 | 0, 0.00 | 0, 0.00 |
| 207.7 | A | 88, -3.79 | 0, 0.00 | 0, 0.00 |
| 213.3 | A | 99, -4.39 | 0, 0.00 | 0, 0.00 |
| 215.6 | A | 99, -4.42 | 0, 0.00 | 0, 0.00 |
| 215.8 | A | 98, -4.39 | 0, 0.00 | 0, 0.00 |
| 216.7 | A | 99, -4.45 | 0, 0.00 | 0, 0.00 |
| 219.5 | A | 99, -4.50 | 0, 0.00 | 0, 0.00 |
| 232.6 | A | 92, -4.44 | 0, 0.00 | 0, 0.00 |
| 233.3 | A | 92, -4.45 | 0, 0.00 | 0, -0.01 |
| 234.1 | A | 91, -4.44 | 0, 0.00 | 0, -0.01 |
| 234.9 | A | 90, -4.42 | 0, 0.00 | 0, -0.01 |
| 236.2 | A | 90, -4.48 | 0, 0.00 | 0, -0.02 |
| 238.2 | A | 41, -1.99 | 0, 0.00 | 0, 0.00 |
| 238.5 | A | 41, -2.00 | 0, 0.00 | 0, 0.00 |
| 242.3 | A | 43, -2.10 | 0, 0.00 | 0, -0.01 |
| 244.6 | A | 53, -2.56 | 0, 0.00 | 0, 0.00 |
| 251.2 | A | 91, -4.79 | 0, 0.00 | 0, -0.01 |
| 252.0 | A | 78, -4.58 | 0, 0.00 | 0, -0.01 |
| 253.5 | A | 76, -4.73 | 0, 0.00 | 0, -0.01 |
| 253.6 | A | 57, -2.00* | 0, 0.00 | 0, -0.01 |
| 254.0 | A | 64, -4.39* | 0, 0.00 | 0, -0.01 |
| 255.1 | A | 76, -2.80* | 0, 0.00 | 0, -0.01 |
| 260.2 | A | 66, -4.48* | 0, 0.00 | 0, 0.00 |
| 260.8 | A | 51, -2.58* | 0, 0.00 | 0, 0.00 |
| 261.1 | A | 64, -3.06* | 0, 0.00 | 0, -0.01 |
| 261.5 | A | 53, -2.71 | 0, 0.00 | 0, 0.00 |
| 263.6 | A | 62, -3.04 | 0, 0.00 | 0, 0.00 |
| 265.3 | A | 52, -2.81 | 0, 0.00 | 0, 0.00 |
| 265.7 | A | 52, -2.83 | 0, 0.00 | 0, 0.00 |
| 266.4 | A | 53, -2.88 | 0, 0.00 | 0, 0.00 |
| 267.1 | A | 53, -3.10 | 0, 0.00 | 0, 0.00 |
| 270.1 | A | 96, -5.14 | 0, 0.00 | 0, 0.00 |
| 277.4 | A | 41, -2.32 | 0, 0.00 | 0, -0.01 |
| 278.6 | A | 43, -2.40 | 0, 0.00 | 0, -0.01 |
| 280.6 | A | 43, -2.43 | 0, 0.00 | 0, -0.01 |
| 281.3 | A | 43, -2.43 | 0, 0.00 | 0, -0.01 |
| 287.9 | A | 47, -2.77 | 0, 0.00 | 0, 0.00 |
| 288.4 | A | 46, -2.75 | 0, 0.00 | 0, 0.00 |
| 291.1 | A | 49, -2.94 | 0, 0.00 | 0, -0.01 |
| 291.6 | A | 49, -2.91 | 0, 0.00 | 0, -0.01 |
| 295.4 | A | 45, -2.74 | 0, 0.00 | 0, 0.00 |
| 296.2 | A | 45, -2.73 | 0, 0.00 | 0, -0.01 |
| 298.1 | A | 47, -2.85 | 0, 0.00 | 0, 0.00 |
| 299.2 | A | 45, -2.76 | 0, 0.00 | 0, -0.01 |
| 300.1 | A | 46, -2.86 | 0, 0.00 | 0, -0.01 |
| 300.5 | A | 47, -2.87 | 0, 0.00 | 0, -0.01 |
| 301.6 | A | 46, -2.87 | 0, 0.00 | 0, -0.01 |
| 304.8 | A | 43, -2.67 | 0, 0.00 | 0, -0.01 |
| 305.1 | A | 43, -2.63 | 0, 0.00 | 0, -0.01 |
| 308.0 | A | 43, -2.71 | 0, 0.00 | 0, -0.01 |
| 308.6 | A | 42, -2.65 | 0, 0.00 | 0, -0.01 |
| 311.8 | A | 39, -2.48 | 0, 0.00 | 0, 0.00 |
| 321.3 | A | 41, -2.69 | 0, 0.00 | 0, 0.00 |
| 324.5 | A | 50, -3.31 | 0, 0.00 | 0, -0.01 |

For a small change of mass, or a mode that the element dominates, and unless the mode mixes with a near one of its own symmetry, a shift is close to ω[√(1 − s(1 − m/m′)) − 1], where m and m′ are the two masses and s is the element's share of the kinetic energy. That is exact for a diatomic molecule, and for any mode to first order in the change of mass. For the mode at 270 cm⁻¹ (A) with ³⁷Cl that is 270.1 × [√(1 − 0.964 × 0.0410) − 1] = -5.39 cm⁻¹, against -5.14 from the whole matrix. The shifts are harmonic, and leave out the change of volume and the disorder of a mixture of isotopes.

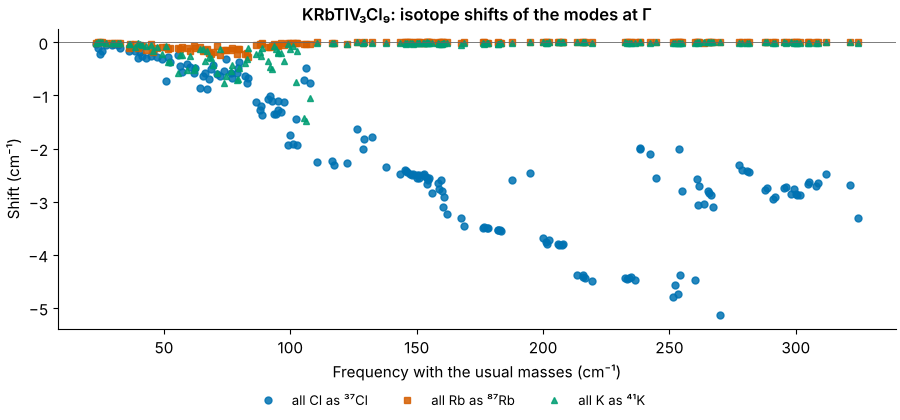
How far each real mode at Γ of ordering F1-975 (P1) moves when all atoms of one element are given another isotope's mass.

### Ordering F1-355 (P1)

It stands for 21% of the polymorph at 300 K. Its modes are its own, so what follows isn't averaged with other orderings.

The modes are from r²SCAN+rVV10 with a Hubbard U of 3.74 eV on V, in our DFT code. The log of the vibrations tells of the spins and the U.

Changing an isotope changes the masses and leaves the force constants alone, so the shifts show which atoms each line belongs to. The dynamical matrix was built again from the force constants that were calculated for the vibrations at Γ, with each of the elements below in turn given another mass, and modes were paired by the overlap of their eigenvectors. A star marks a pair whose squared overlap is under 0.7, where the new mass mixes neighbouring modes and the shift means little. The masses are physical constants.

| Element | Usual mass (amu) | Substituted mass (amu) |
| --- | --- | --- |
| Cl | 35.450 | 36.966 |
| Rb | 85.468 | 86.909 |
| K | 39.098 | 40.962 |

| cm⁻¹ | Symmetry | Cl's share (%), and shift with ³⁷Cl (cm⁻¹) | Rb's share (%), and shift with ⁸⁷Rb (cm⁻¹) | K's share (%), and shift with ⁴¹K (cm⁻¹) |
| --- | --- | --- | --- | --- |
| 22.0 | A | 68, -0.33 | 1, 0.00 | 1, 0.00 |
| 22.7 | A | 5, -0.02 | 2, 0.00 | 1, 0.00 |
| 24.0 | A | 21, -0.10 | 2, 0.00 | 1, 0.00 |
| 24.9 | A | 13, -0.06 | 2, 0.00 | 1, 0.00 |
| 27.4 | A | 7, -0.04 | 7, -0.02 | 3, -0.02 |
| 29.0 | A | 3, -0.02 | 1, 0.00 | 1, -0.01 |
| 29.7 | A | 7, -0.04 | 6, -0.01 | 1, -0.01 |
| 32.0 | A | 16, -0.11 | 13, -0.04 | 3, -0.02 |
| 32.3 | A | 6, -0.04 | 3, -0.01 | 2, -0.02 |
| 35.4 | A | 7, -0.05 | 7, -0.02 | 2, -0.02 |
| 36.8 | A | 16, -0.13 | 19, -0.06 | 2, -0.02 |
| 38.9 | A | 19, -0.16 | 26, -0.08 | 2, -0.02 |
| 39.9 | A | 40, -0.33 | 13, -0.04 | 14, -0.14 |
| 40.5 | A | 33, -0.28 | 31, -0.11 | 5, -0.05 |
| 42.4 | A | 33, -0.31 | 20, -0.07 | 3, -0.04 |
| 43.1 | A | 41, -0.36 | 23, -0.09 | 11, -0.12 |
| 44.5 | A | 21, -0.20 | 33, -0.13 | 2, -0.02 |
| 45.0 | A | 23, -0.21 | 19, -0.06 | 8, -0.09 |
| 46.3 | A | 21, -0.21 | 39, -0.15 | 5, -0.06 |
| 47.4 | A | 25, -0.26 | 32, -0.13 | 9, -0.11 |
| 49.6 | A | 45, -0.49 | 18, -0.07 | 23, -0.29 |
| 50.6 | A | 56, -0.57 | 19, -0.08 | 11, -0.14 |
| 53.5 | A | 43, -0.48 | 42, -0.19 | 2, -0.02 |
| 55.4 | A | 27, -0.30 | 17, -0.08 | 44, -0.57 |
| 55.7 | A | 29, -0.34 | 24, -0.11 | 36, -0.50 |
| 59.0 | A | 38, -0.48 | 14, -0.07 | 35, -0.47 |
| 60.5 | A | 31, -0.39 | 35, -0.19 | 21, -0.34 |
| 61.3 | A | 42, -0.57 | 27, -0.14 | 19, -0.39 |
| 62.0 | A | 25, -0.35 | 20, -0.10 | 47, -0.57 |
| 63.2 | A | 39, -0.54 | 28, -0.15 | 19, -0.33 |
| 63.6 | A | 31, -0.38 | 20, -0.11 | 40, -0.52* |
| 65.3 | A | 60, -0.85 | 15, -0.08 | 11, -0.19 |
| 65.8 | A | 27, -0.42 | 37, -0.21 | 26, -0.33 |
| 66.5 | A | 70, -0.98 | 18, -0.10 | 5, -0.07 |
| 67.2 | A | 50, -0.65 | 30, -0.16 | 12, -0.20 |
| 68.9 | A | 59, -0.83 | 26, -0.15 | 9, -0.13 |
| 70.5 | A | 49, -0.79 | 28, -0.17 | 15, -0.29 |
| 72.0 | A | 38, -0.54 | 36, -0.20 | 16, -0.30 |
| 73.3 | A | 21, -0.28 | 25, -0.11* | 48, -0.85 |
| 73.4 | A | 43, -0.68 | 37, -0.27* | 10, -0.18 |
| 74.9 | A | 42, -0.62 | 16, -0.10 | 32, -0.53 |
| 77.3 | A | 28, -0.44 | 28, -0.20 | 41, -0.89 |
| 78.0 | A | 30, -0.50 | 23, -0.14 | 36, -0.61 |
| 78.2 | A | 48, -0.80 | 16, -0.11 | 11, -0.31 |
| 78.9 | A | 25, -0.38 | 24, -0.14 | 41, -0.52* |
| 80.4 | A | 34, -0.59 | 26, -0.18 | 30, -0.73 |
| 81.0 | A | 35, -0.57 | 24, -0.15 | 28, -0.36 |
| 82.4 | A | 30, -0.53 | 34, -0.23 | 27, -0.38 |
| 84.8 | A | 58, -1.09 | 17, -0.14 | 11, -0.23 |
| 85.4 | A | 45, -0.76 | 40, -0.27 | 3, -0.06 |
| 87.0 | A | 63, -1.15 | 6, -0.04 | 11, -0.22 |
| 88.4 | A | 57, -1.05 | 7, -0.05 | 16, -0.33 |
| 89.8 | A | 73, -1.36 | 5, -0.03 | 3, -0.07 |
| 91.0 | A | 68, -1.30 | 3, -0.02 | 8, -0.18 |
| 92.1 | A | 67, -1.31 | 4, -0.03 | 9, -0.23 |
| 93.1 | A | 57, -1.15 | 8, -0.06 | 18, -0.40 |
| 93.4 | A | 66, -1.27 | 6, -0.05 | 9, -0.21 |
| 94.1 | A | 74, -1.46 | 4, -0.03 | 3, -0.06 |
| 95.2 | A | 73, -1.43 | 2, -0.01 | 7, -0.27* |
| 95.3 | A | 63, -1.27 | 5, -0.04 | 10, -0.18* |
| 96.5 | A | 59, -1.20 | 3, -0.03 | 21, -0.39 |
| 98.1 | A | 75, -1.51 | 3, -0.02 | 9, -0.27 |
| 98.7 | A | 51, -1.09 | 12, -0.09 | 23, -0.39 |
| 100.4 | A | 89, -1.79 | 2, -0.02 | 6, -0.18 |
| 101.3 | A | 90, -1.86 | 2, -0.02 | 5, -0.10 |
| 103.3 | A | 60, -1.52 | 3, -0.03 | 33, -1.07 |
| 104.5 | A | 54, -0.78 | 3, -0.02 | 36, -0.48 |
| 104.9 | A | 88, -2.02 | 5, -0.05 | 2, -0.03 |
| 107.7 | A | 17, -0.38 | 2, -0.01 | 76, -1.83 |
| 109.0 | A | 24, -0.72* | 0, 0.00 | 68, -1.68 |
| 110.7 | A | 97, -2.03* | 0, 0.00 | 2, -0.02 |
| 116.7 | A | 93, -2.28 | 1, -0.01 | 1, -0.01 |
| 117.3 | A | 93, -2.26 | 1, -0.01 | 0, -0.01 |
| 122.7 | A | 89, -2.27 | 3, -0.03 | 1, -0.03 |
| 126.4 | A | 61, -1.62 | 0, 0.00 | 0, 0.00 |
| 128.9 | A | 73, -2.01 | 0, 0.00 | 0, -0.01 |
| 129.2 | A | 68, -1.82 | 0, 0.00 | 0, 0.00 |
| 132.3 | A | 64, -1.76 | 0, 0.00 | 1, -0.02 |
| 137.9 | A | 83, -2.33 | 0, 0.00 | 0, -0.01 |
| 143.8 | A | 83, -2.48 | 0, 0.00 | 1, -0.02 |
| 144.7 | A | 80, -2.40 | 0, 0.00 | 0, -0.01 |
| 144.9 | A | 81, -2.44 | 0, 0.00 | 0, -0.01 |
| 145.9 | A | 79, -2.42 | 0, 0.00 | 1, -0.03 |
| 147.2 | A | 80, -2.44 | 0, 0.00 | 0, -0.02 |
| 148.3 | A | 80, -2.48 | 0, 0.00 | 1, -0.02 |
| 149.3 | A | 81, -2.53 | 0, 0.00 | 0, -0.01 |
| 149.9 | A | 82, -2.56 | 0, 0.00 | 0, -0.01 |
| 150.5 | A | 79, -2.48 | 0, -0.01 | 0, 0.00 |
| 150.9 | A | 78, -2.47 | 1, -0.01 | 1, -0.02 |
| 151.3 | A | 81, -2.57 | 0, 0.00 | 0, -0.02 |
| 152.6 | A | 79, -2.53 | 0, -0.01 | 1, -0.02 |
| 153.0 | A | 81, -2.59 | 0, 0.00 | 1, -0.02 |
| 153.5 | A | 79, -2.53 | 0, 0.00 | 0, -0.01 |
| 153.9 | A | 82, -2.66 | 0, 0.00 | 0, -0.01 |
| 154.0 | A | 79, -2.52 | 0, 0.00 | 0, -0.01 |
| 154.7 | A | 78, -2.51 | 0, 0.00 | 0, 0.00 |
| 155.0 | A | 80, -2.59 | 0, 0.00 | 1, -0.02 |
| 156.4 | A | 87, -2.84 | 0, -0.01 | 0, -0.01 |
| 158.9 | A | 79, -2.62 | 0, 0.00 | 1, -0.03 |
| 159.2 | A | 81, -2.67 | 0, 0.00 | 0, -0.02 |
| 159.9 | A | 80, -2.64 | 0, 0.00 | 1, -0.02 |
| 160.0 | A | 82, -2.96* | 0, 0.00 | 1, -0.02 |
| 160.5 | A | 96, -3.00* | 0, 0.00 | 0, -0.01 |
| 160.8 | A | 87, -2.91 | 0, 0.00 | 0, -0.01 |
| 161.9 | A | 97, -3.25 | 0, 0.00 | 0, -0.01 |
| 167.7 | A | 95, -3.30 | 1, -0.01 | 1, -0.05 |
| 168.7 | A | 99, -3.47 | 0, 0.00 | 0, -0.01 |
| 176.0 | A | 96, -3.51 | 0, 0.00 | 0, -0.01 |
| 177.4 | A | 95, -3.48 | 0, 0.00 | 1, -0.03 |
| 177.8 | A | 95, -3.50 | 0, 0.00 | 1, -0.04 |
| 178.3 | A | 94, -3.48 | 0, -0.01 | 0, -0.02 |
| 181.0 | A | 93, -3.50 | 0, 0.00 | 1, -0.02 |
| 181.7 | A | 94, -3.53 | 0, -0.01 | 0, 0.00 |
| 183.6 | A | 94, -3.56 | 1, -0.01 | 0, -0.02 |
| 184.0 | A | 93, -3.56 | 0, -0.01 | 1, -0.02 |
| 187.5 | A | 65, -2.59 | 0, 0.00 | 0, -0.02 |
| 194.9 | A | 60, -2.47 | 0, 0.00 | 0, 0.00 |
| 199.9 | A | 88, -3.67 | 0, 0.00 | 0, -0.01 |
| 200.6 | A | 90, -3.75 | 0, 0.00 | 0, -0.01 |
| 201.1 | A | 90, -3.75 | 0, 0.00 | 0, -0.01 |
| 202.2 | A | 89, -3.75 | 0, 0.00 | 0, -0.01 |
| 205.5 | A | 89, -3.81 | 0, 0.00 | 0, 0.00 |
| 206.5 | A | 88, -3.77 | 0, 0.00 | 0, 0.00 |
| 207.8 | A | 88, -3.80 | 0, 0.00 | 0, 0.00 |
| 208.7 | A | 89, -3.84 | 0, 0.00 | 0, 0.00 |
| 213.2 | A | 99, -4.38 | 0, 0.00 | 0, 0.00 |
| 215.6 | A | 99, -4.42 | 0, 0.00 | 0, 0.00 |
| 216.0 | A | 98, -4.38 | 0, 0.00 | 0, -0.01 |
| 216.9 | A | 99, -4.44 | 0, 0.00 | 0, 0.00 |
| 219.5 | A | 99, -4.51 | 0, 0.00 | 0, 0.00 |
| 232.4 | A | 92, -4.45 | 0, 0.00 | 0, -0.01 |
| 232.8 | A | 90, -4.40 | 0, 0.00 | 0, -0.01 |
| 234.0 | A | 90, -4.39 | 0, 0.00 | 0, 0.00 |
| 234.7 | A | 87, -4.32 | 0, 0.00 | 0, 0.00 |
| 236.9 | A | 90, -4.54 | 0, 0.00 | 0, -0.01 |
| 238.3 | A | 42, -2.02 | 0, 0.00 | 0, 0.00 |
| 239.0 | A | 45, -2.12 | 0, 0.00 | 0, 0.00 |
| 242.6 | A | 42, -2.09 | 0, 0.00 | 0, 0.00 |
| 244.7 | A | 52, -2.52 | 0, 0.00 | 0, 0.00 |
| 251.2 | A | 92, -4.82 | 0, 0.00 | 0, -0.01 |
| 252.3 | A | 90, -4.81 | 0, 0.00 | 0, -0.01 |
| 253.6 | A | 46, -1.84 | 0, 0.00 | 0, -0.01 |
| 253.8 | A | 83, -4.97 | 0, 0.00 | 0, -0.02 |
| 254.4 | A | 46, -1.93 | 0, 0.00 | 0, 0.00 |
| 254.7 | A | 84, -4.94 | 0, 0.00 | 0, 0.00 |
| 259.5 | A | 54, -3.65* | 0, 0.00 | 0, 0.00 |
| 260.8 | A | 57, -3.34* | 0, 0.00 | 0, 0.00 |
| 261.4 | A | 51, -2.66 | 0, 0.00 | 0, 0.00 |
| 262.1 | A | 84, -3.53* | 0, 0.00 | 0, -0.01 |
| 262.9 | A | 52, -2.73 | 0, 0.00 | 0, 0.00 |
| 265.2 | A | 51, -2.80 | 0, 0.00 | 0, 0.00 |
| 265.6 | A | 52, -2.81 | 0, 0.00 | 0, 0.00 |
| 266.4 | A | 53, -2.95 | 0, 0.00 | 0, 0.00 |
| 267.3 | A | 52, -3.04 | 0, 0.00 | 0, 0.00 |
| 270.1 | A | 97, -5.15* | 0, 0.00 | 0, 0.00 |
| 277.3 | A | 42, -2.35 | 0, 0.00 | 0, 0.00 |
| 279.1 | A | 42, -2.35 | 0, 0.00 | 0, 0.00 |
| 279.8 | A | 43, -2.40 | 0, 0.00 | 0, -0.01 |
| 282.3 | A | 43, -2.46 | 0, 0.00 | 0, -0.01 |
| 287.2 | A | 47, -2.77 | 0, 0.00 | 0, 0.00 |
| 288.7 | A | 47, -2.79 | 0, 0.00 | 0, 0.00 |
| 290.3 | A | 48, -2.86 | 0, 0.00 | 0, 0.00 |
| 291.8 | A | 49, -2.94 | 0, 0.00 | 0, -0.01 |
| 295.5 | A | 45, -2.74 | 0, 0.00 | 0, 0.00 |
| 296.5 | A | 45, -2.72 | 0, 0.00 | 0, -0.01 |
| 298.2 | A | 48, -2.92 | 0, 0.00 | 0, -0.01 |
| 298.8 | A | 45, -2.77 | 0, 0.00 | 0, 0.00 |
| 299.4 | A | 45, -2.78 | 0, 0.00 | 0, -0.01 |
| 301.1 | A | 47, -2.88 | 0, 0.00 | 0, -0.01 |
| 302.4 | A | 45, -2.81 | 0, 0.00 | 0, -0.01 |
| 304.8 | A | 43, -2.68 | 0, 0.00 | 0, -0.01 |
| 305.7 | A | 44, -2.73 | 0, 0.00 | 0, -0.01 |
| 308.3 | A | 44, -2.74 | 0, 0.00 | 0, -0.01 |
| 309.0 | A | 43, -2.70 | 0, 0.00 | 0, -0.01 |
| 311.0 | A | 38, -2.39 | 0, 0.00 | 0, 0.00 |
| 321.3 | A | 41, -2.69 | 0, 0.00 | 0, 0.00 |
| 324.5 | A | 50, -3.31 | 0, 0.00 | 0, -0.01 |

For a small change of mass, or a mode that the element dominates, and unless the mode mixes with a near one of its own symmetry, a shift is close to ω[√(1 − s(1 − m/m′)) − 1], where m and m′ are the two masses and s is the element's share of the kinetic energy. That is exact for a diatomic molecule, and for any mode to first order in the change of mass. For the mode at 254 cm⁻¹ (A) with ³⁷Cl that is 253.8 × [√(1 − 0.828 × 0.0410) − 1] = -4.35 cm⁻¹, against -4.97 from the whole matrix. The shifts are harmonic, and leave out the change of volume and the disorder of a mixture of isotopes.

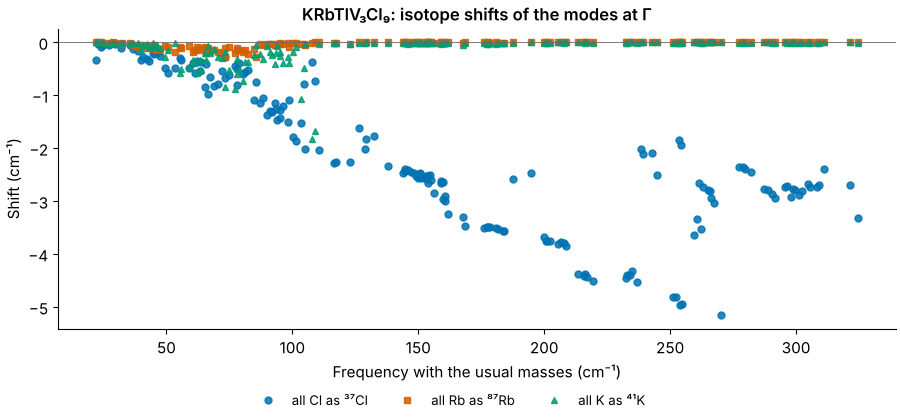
How far each real mode at Γ of ordering F1-355 (P1) moves when all atoms of one element are given another isotope's mass.
